# Simulated properties of Rb3SrCaCdCl9, polymorph F4 (part 3 of 7)

The nominal charges in Rb3SrCaCdCl9 are Rb +1, Sr +2, Ca +2, Cd +2 and Cl -1. A structure search gave the polymorphs and their orderings their names. “The learned potential” is the interatomic potential of that search. Our DFT code, like VASP, is a plane-wave DFT code. These logs supplement a report on the compound, whose other calculations supply the inputs that aren't derived here.

F4-294, an ordering of polymorph F4, as relaxed in r²SCAN+rVV10 with no U, in fractional coordinates:
P1; a 10.451, b 12.120, c 16.546, α 82.1, β 71.6, γ 64.5
Rb 0.828 0.007 0.337
Rb 0.009 0.998 0.999
Rb 0.626 0.000 0.668
Rb 0.913 0.506 0.669
Rb 0.250 0.508 0.998
Rb 0.081 0.502 0.333
Rb 0.341 0.003 0.337
Rb 0.502 0.995 0.999
Rb 0.164 0.999 0.668
Rb 0.419 0.509 0.664
Rb 0.733 0.507 0.004
Rb 0.575 0.502 0.330
Sr 0.124 0.754 0.496
Sr 0.784 0.759 0.172
Sr 0.703 0.254 0.837
Sr 0.044 0.246 0.165
Ca 0.208 0.253 0.831
Ca 0.957 0.749 0.834
Ca 0.375 0.248 0.499
Ca 0.870 0.259 0.502
Cd 0.292 0.747 0.162
Cd 0.534 0.258 0.170
Cd 0.622 0.752 0.505
Cd 0.453 0.756 0.834
Cl 0.835 0.996 0.841
Cl 0.006 0.011 0.493
Cl 0.170 0.989 0.163
Cl 0.430 0.752 0.999
Cl 0.715 0.757 0.797
Cl 0.073 0.750 0.120
Cl 0.143 0.749 0.322
Cl 0.838 0.756 0.547
Cl 0.102 0.752 0.670
Cl 0.415 0.504 0.167
Cl 0.084 0.502 0.828
Cl 0.253 0.495 0.500
Cl 0.143 0.256 0.456
Cl 0.937 0.256 0.885
Cl 0.520 0.253 0.331
Cl 0.545 0.258 0.011
Cl 0.229 0.244 0.665
Cl 0.277 0.253 0.215
Cl 0.328 0.999 0.836
Cl 0.495 0.998 0.500
Cl 0.657 0.016 0.169
Cl 0.813 0.745 0.998
Cl 0.193 0.752 0.870
Cl 0.503 0.754 0.208
Cl 0.767 0.755 0.346
Cl 0.411 0.748 0.459
Cl 0.478 0.761 0.669
Cl 0.912 0.503 0.170
Cl 0.575 0.516 0.832
Cl 0.743 0.509 0.508
Cl 0.603 0.248 0.542
Cl 0.476 0.253 0.782
Cl 0.881 0.260 0.338
Cl 0.204 0.252 0.993
Cl 0.865 0.254 0.665
Cl 0.797 0.254 0.124
Rb has 8 Cl at 3.27–3.94 Å; Sr has 6 Cl at 2.80–2.86 Å; Ca has 6 Cl at 2.66–2.78 Å; Cd has 6 Cl at 2.58–2.70 Å.
By those neighbours, the Rb polyhedra share corners, edges and faces with one another and form a three-dimensional network; the Sr polyhedra share corners with one another and form isolated groups; the Ca polyhedra share corners with one another and form chains; the Cd polyhedra share corners with one another and form isolated groups. All the bonds between cations and anions together form a three-dimensional network.

F4-1518, an ordering of polymorph F4, as relaxed in r²SCAN+rVV10 with no U, in fractional coordinates:
P1; a 10.495, b 12.033, c 16.583, α 82.0, β 72.1, γ 64.3
Rb 0.147 0.983 0.688
Rb 0.002 0.986 0.009
Rb 0.340 0.989 0.334
Rb 0.098 0.502 0.316
Rb 0.744 0.512 0.000
Rb 0.927 0.514 0.663
Rb 0.621 0.989 0.676
Rb 0.490 0.986 0.013
Rb 0.829 0.993 0.334
Rb 0.596 0.499 0.316
Rb 0.248 0.511 0.995
Rb 0.436 0.511 0.653
Sr 0.202 0.250 0.833
Sr 0.133 0.744 0.499
Sr 0.699 0.249 0.835
Sr 0.883 0.252 0.500
Ca 0.383 0.238 0.496
Ca 0.541 0.248 0.168
Ca 0.793 0.747 0.168
Ca 0.044 0.245 0.164
Cd 0.293 0.747 0.162
Cd 0.948 0.750 0.836
Cd 0.451 0.749 0.833
Cd 0.628 0.751 0.499
Cl 0.673 0.996 0.173
Cl 0.503 0.989 0.483
Cl 0.338 0.987 0.846
Cl 0.198 0.249 0.004
Cl 0.275 0.239 0.208
Cl 0.927 0.241 0.893
Cl 0.240 0.219 0.660
Cl 0.162 0.259 0.440
Cl 0.528 0.254 0.332
Cl 0.061 0.511 0.847
Cl 0.418 0.502 0.166
Cl 0.256 0.486 0.509
Cl 0.840 0.771 0.535
Cl 0.065 0.738 0.134
Cl 0.092 0.729 0.677
Cl 0.824 0.760 0.999
Cl 0.163 0.751 0.323
Cl 0.718 0.738 0.806
Cl 0.165 0.991 0.161
Cl 0.050 0.996 0.504
Cl 0.818 0.987 0.824
Cl 0.546 0.244 0.006
Cl 0.809 0.253 0.124
Cl 0.476 0.262 0.771
Cl 0.875 0.260 0.671
Cl 0.614 0.228 0.541
Cl 0.896 0.245 0.328
Cl 0.557 0.513 0.832
Cl 0.916 0.498 0.163
Cl 0.757 0.513 0.513
Cl 0.425 0.721 0.460
Cl 0.521 0.754 0.192
Cl 0.484 0.768 0.667
Cl 0.418 0.741 0.000
Cl 0.770 0.736 0.335
Cl 0.179 0.764 0.864
Rb has 6 to 9 Cl at 3.27–3.97 Å (uncounted ones from 3.97); Sr has 6 Cl at 2.78–2.86 Å; Ca has 6 Cl at 2.66–2.75 Å; Cd has 6 Cl at 2.57–2.71 Å.
By those neighbours, the Rb polyhedra share corners, edges and faces with one another and form a three-dimensional network; the Sr polyhedra share corners with one another and form chains; the Ca polyhedra share corners with one another and form sheets; the Cd polyhedra share corners with one another and form chains. All the bonds between cations and anions together form a three-dimensional network.

F4-916, an ordering of polymorph F4, as relaxed in r²SCAN+rVV10 with no U, in fractional coordinates:
P1; a 10.531, b 12.037, c 16.603, α 81.9, β 71.6, γ 64.2
Rb 0.174 0.992 0.662
Rb 0.023 0.989 0.999
Rb 0.305 0.990 0.340
Rb 0.583 0.515 0.336
Rb 0.212 0.524 0.002
Rb 0.413 0.516 0.665
Rb 0.644 0.994 0.666
Rb 0.509 0.981 0.997
Rb 0.827 0.989 0.362
Rb 0.071 0.527 0.336
Rb 0.747 0.499 0.984
Rb 0.921 0.510 0.663
Sr 0.543 0.255 0.166
Sr 0.372 0.257 0.501
Sr 0.047 0.250 0.165
Sr 0.711 0.250 0.831
Ca 0.961 0.745 0.833
Ca 0.459 0.753 0.833
Ca 0.789 0.756 0.167
Ca 0.874 0.256 0.500
Cd 0.121 0.759 0.501
Cd 0.213 0.250 0.833
Cd 0.294 0.750 0.169
Cd 0.623 0.752 0.500
Cl 0.187 0.988 0.154
Cl 0.998 0.000 0.508
Cl 0.828 0.991 0.852
Cl 0.844 0.719 0.000
Cl 0.520 0.759 0.199
Cl 0.197 0.748 0.861
Cl 0.086 0.753 0.664
Cl 0.387 0.752 0.475
Cl 0.159 0.774 0.337
Cl 0.087 0.496 0.825
Cl 0.400 0.517 0.193
Cl 0.240 0.519 0.498
Cl 0.607 0.254 0.551
Cl 0.824 0.256 0.106
Cl 0.227 0.243 0.675
Cl 0.208 0.253 0.990
Cl 0.554 0.245 0.334
Cl 0.473 0.251 0.784
Cl 0.685 0.998 0.134
Cl 0.498 0.994 0.502
Cl 0.337 0.001 0.839
Cl 0.423 0.734 0.003
Cl 0.059 0.752 0.142
Cl 0.723 0.755 0.801
Cl 0.496 0.762 0.663
Cl 0.859 0.757 0.526
Cl 0.739 0.765 0.337
Cl 0.604 0.510 0.811
Cl 0.913 0.509 0.183
Cl 0.746 0.511 0.499
Cl 0.139 0.260 0.452
Cl 0.268 0.248 0.225
Cl 0.877 0.250 0.661
Cl 0.531 0.308 0.998
Cl 0.895 0.237 0.338
Cl 0.958 0.241 0.874
Rb has 7 to 10 Cl at 3.22–4.04 Å (uncounted ones from 3.99); Sr has 6 Cl at 2.79–2.87 Å; Ca has 6 Cl at 2.66–2.77 Å; Cd has 6 Cl at 2.56–2.70 Å.
By those neighbours, the Rb polyhedra share corners, edges and faces with one another and form a three-dimensional network; the Sr polyhedra share corners with one another and form chains; the Ca polyhedra share corners with one another and form isolated groups and chains; the Cd polyhedra share corners with one another and form isolated groups and chains. All the bonds between cations and anions together form a three-dimensional network.

A calculation below may use another cell or other axes, or relax the structure again.

## Vibrations at the zone centre, in DFT: polymorph F4 of Rb3SrCaCdCl9

Polymorph F4 of Rb3SrCaCdCl9 has several orderings, and each that is calculated stands for those nearest to it. At 300 K, ordering F4-294 (P1) stands for 46%, ordering F4-1518 (P1) stands for 21% and ordering F4-916 (P1) stands for 17% of the polymorph. Orderings that stand for the other 16% weren't taken further.

### Ordering F4-916 (P1)

#### The relaxed cell

Frequencies are curvatures of the energy at its minimum, and a low one moves a lot with a small error in the structure. So the cell and the atoms were relaxed again with the settings that give the forces: r²SCAN+rVV10 in our DFT code, with projector-augmented waves up to 500 eV and a mesh of 3×2×2 k-points through Γ. All the runs here are without spin polarisation or spin–orbit coupling. Our DFT code's steps follow, between which the energy can also shift slightly as the basis follows the cell. The aim was forces under 0.004 eV/Å and stresses under 0.01 GPa.

| Step | Energy above the lowest (meV/atom) | Largest force component (eV/Å) | Pressure (GPa) |
| --- | --- | --- | --- |
| 1 | 0.341 | 0.0155 | -0.006 |
| 2 | 0.324 | 0.0099 | 0.003 |
| 3 | 0.242 | 0.0212 | 0.005 |
| 4 | 0.120 | 0.0321 | 0.002 |
| 5 | 0.042 | 0.0252 | -0.001 |
| 6 | 0.015 | 0.0071 | 0.000 |
| 7 | 0.005 | 0.0065 | 0.000 |
| 8 | 0.002 | 0.0066 | 0.001 |
| 9 | 0.000 | 0.0014 | 0.000 |
| 10 | 0.000 | 0.0004 | 0.000 |

The volume went from 29.970 to 29.930 Å³ per atom. The total energy at rest is -2216.7227 eV per atom, which compares only with runs of the same build and settings. The space group is P1 and the point group 1. The gap on this mesh is 4.45 eV. The primitive cell that it returned, averaged over that symmetry, has these vectors, as rows in Å. They fix the Cartesian axes x, y and z of every tensor below:

```
10.4958   0.0243   0.0125
 5.2403  10.8804   0.0114
 5.2499   0.0682  15.7489
```

| Atom | Fractional coordinates in the primitive cell |
| --- | --- |
| Cl1 | 0.15385 0.99003 0.17352 |
| Cl2 | 1.00441 -0.00154 0.50159 |
| Cl3 | 0.81884 0.99217 0.83423 |
| Cl4 | 0.83515 0.73743 -0.00020 |
| Cl5 | 0.51593 0.77270 0.19759 |
| Cl6 | 0.18598 0.76305 0.86291 |
| Cl7 | 0.08766 0.75543 0.66288 |
| Cl8 | 0.39045 0.74813 0.47281 |
| Cl9 | 0.16753 0.75379 0.33638 |
| Cl10 | 0.08775 0.49764 0.83247 |
| Cl11 | 0.42834 0.51785 0.17228 |
| Cl12 | 0.23838 0.51589 0.50215 |
| Cl13 | 0.60873 0.24977 0.55285 |
| Cl14 | 0.82250 0.26171 0.10216 |
| Cl15 | 0.21122 0.25621 0.67538 |
| Cl16 | 0.20434 0.24109 0.99047 |
| Cl17 | 0.54744 0.25104 0.33602 |
| Cl18 | 0.46725 0.25706 0.78315 |
| Cl19 | 0.70157 0.99716 0.15109 |
| Cl20 | 0.49624 0.99066 0.50585 |
| Cl21 | 0.34280 0.00451 0.82589 |
| Cl22 | 0.41528 0.76382 0.00242 |
| Cl23 | 0.07403 0.73450 0.13776 |
| Cl24 | 0.72968 0.73998 0.79853 |
| Cl25 | 0.49997 0.74634 0.66345 |
| Cl26 | 0.85815 0.75895 0.52700 |
| Cl27 | 0.74515 0.75969 0.33784 |
| Cl28 | 0.56859 0.51165 0.83679 |
| Cl29 | 0.90743 0.50947 0.17624 |
| Cl30 | 0.75034 0.50885 0.49750 |
| Cl31 | 0.14071 0.25797 0.45200 |
| Cl32 | 0.26888 0.24602 0.22449 |
| Cl33 | 0.87019 0.25326 0.66137 |
| Cl34 | 0.52971 0.26419 1.00079 |
| Cl35 | 0.88347 0.24939 0.33825 |
| Cl36 | 0.95184 0.24412 0.87566 |
| Ca1 | 0.95973 0.74605 0.83149 |
| Ca2 | 0.45503 0.75775 0.83291 |
| Ca3 | 0.79423 0.75468 0.16734 |
| Ca4 | 0.87452 0.25431 0.49974 |
| Rb1 | 0.17351 0.99375 0.66900 |
| Rb2 | 0.03117 0.99189 1.00355 |
| Rb3 | 0.31457 0.99053 0.34339 |
| Rb4 | 0.57950 0.52007 0.33237 |
| Rb5 | 0.23283 0.51234 -0.01000 |
| Rb6 | 0.40893 0.51271 0.66220 |
| Rb7 | 0.66809 0.99164 0.66940 |
| Rb8 | 0.51411 0.99151 1.00262 |
| Rb9 | 0.83845 0.98798 0.34886 |
| Rb10 | 0.07330 0.51997 0.33452 |
| Rb11 | 0.74244 0.51254 0.98792 |
| Rb12 | 0.91432 0.51185 0.65842 |
| Sr1 | 0.54528 0.25595 0.16728 |
| Sr2 | 0.37376 0.25305 0.50361 |
| Sr3 | 0.04385 0.25078 0.16577 |
| Sr4 | 0.70648 0.25144 0.83222 |
| Cd1 | 0.12334 0.75625 0.50024 |
| Cd2 | 0.20976 0.25098 0.83224 |
| Cd3 | 0.29460 0.75307 0.16812 |
| Cd4 | 0.62443 0.75024 0.50093 |

#### Displaced cells and force constants

Each atom that symmetry doesn't relate to an earlier one was moved by 0.015 Å, in as many directions as its site's symmetry needs, and in both senses unless symmetry turns one into the other. That takes 360 cells, where there would be 360 without symmetry. Our DFT code returned these energies in eV (at zero smearing) and forces along x, y and z in eV/Å, with the shifts in Å:

```
at rest; energy -133003.364664
Cl1 0.00002 0.00001 -0.00018
Cl2 -0.00005 -0.00001 -0.00001
Cl3 -0.00001 0.00007 0.00008
Cl4 -0.00007 0.00005 0.00009
Cl5 0.00002 -0.00002 -0.00017
Cl6 -0.00004 0.00003 -0.00003
Cl7 -0.00006 0.00001 0.00017
Cl8 -0.00017 0.00003 0.00002
Cl9 0.00004 -0.00012 -0.00020
Cl10 0.00000 -0.00003 0.00009
Cl11 0.00004 -0.00004 -0.00009
Cl12 -0.00007 0.00009 -0.00001
Cl13 0.00004 0.00003 0.00002
Cl14 -0.00002 0.00002 0.00000
Cl15 0.00005 -0.00001 0.00022
Cl16 0.00002 0.00000 -0.00002
Cl17 0.00011 -0.00005 -0.00021
Cl18 0.00011 0.00001 0.00008
Cl19 -0.00009 -0.00001 -0.00018
Cl20 -0.00002 0.00008 0.00007
Cl21 -0.00003 0.00008 0.00008
Cl22 -0.00004 0.00002 -0.00034
Cl23 0.00002 0.00005 0.00003
Cl24 0.00004 -0.00001 -0.00002
Cl25 -0.00004 0.00003 0.00005
Cl26 0.00011 0.00000 -0.00003
Cl27 0.00014 0.00000 -0.00017
Cl28 0.00004 -0.00004 0.00010
Cl29 0.00005 0.00007 -0.00010
Cl30 0.00000 0.00002 0.00005
Cl31 -0.00012 0.00004 0.00002
Cl32 -0.00010 0.00005 -0.00014
Cl33 -0.00003 -0.00006 0.00022
Cl34 -0.00003 -0.00008 -0.00001
Cl35 -0.00002 -0.00003 -0.00028
Cl36 0.00001 0.00001 0.00005
Ca1 0.00009 -0.00005 -0.00006
Ca2 0.00011 -0.00006 0.00036
Ca3 -0.00004 -0.00009 -0.00003
Ca4 0.00005 -0.00013 -0.00004
Rb1 0.00002 0.00002 -0.00012
Rb2 0.00005 -0.00004 0.00001
Rb3 0.00010 0.00006 0.00013
Rb4 0.00006 0.00001 0.00012
Rb5 0.00000 -0.00001 0.00004
Rb6 0.00001 -0.00001 -0.00017
Rb7 -0.00004 0.00004 -0.00011
Rb8 0.00006 -0.00007 -0.00002
Rb9 -0.00011 -0.00002 0.00010
Rb10 -0.00008 -0.00007 0.00011
Rb11 0.00003 0.00005 0.00004
Rb12 -0.00002 0.00002 -0.00015
Sr1 -0.00013 0.00013 0.00031
Sr2 -0.00005 -0.00004 0.00000
Sr3 0.00012 -0.00015 0.00045
Sr4 -0.00006 0.00004 -0.00034
Cd1 0.00014 0.00009 0.00002
Cd2 -0.00007 -0.00004 -0.00025
Cd3 -0.00011 0.00008 0.00038
Cd4 0.00001 -0.00007 -0.00007

Cl1 moved by 0.01500 0.00003 0.00002; energy -133003.364568
Cl1 -0.01287 0.00221 -0.00274
Cl2 -0.00033 -0.00002 0.00002
Cl3 0.00026 0.00008 0.00003
Cl4 0.00038 -0.00004 -0.00003
Cl5 0.00631 -0.00478 0.00066
Cl6 -0.00008 0.00026 0.00021
Cl7 -0.00006 0.00001 0.00021
Cl8 -0.00022 -0.00013 0.00021
Cl9 -0.00112 0.00026 -0.00065
Cl10 0.00000 0.00005 0.00005
Cl11 -0.00018 -0.00011 -0.00016
Cl12 -0.00007 0.00014 -0.00004
Cl13 0.00004 -0.00002 -0.00004
Cl14 0.00097 -0.00219 0.00049
Cl15 0.00004 -0.00002 0.00026
Cl16 -0.00044 0.00060 -0.00078
Cl17 0.00046 -0.00031 -0.00031
Cl18 0.00017 0.00003 0.00001
Cl19 0.00121 0.00008 -0.00021
Cl20 0.00026 0.00009 0.00006
Cl21 -0.00026 0.00009 0.00008
Cl22 -0.00090 -0.00095 -0.00197
Cl23 0.00375 0.00438 0.00091
Cl24 0.00009 -0.00004 -0.00008
Cl25 -0.00004 0.00003 0.00004
Cl26 0.00011 0.00008 -0.00008
Cl27 0.00067 0.00017 -0.00017
Cl28 0.00002 -0.00011 0.00005
Cl29 0.00051 0.00024 -0.00022
Cl30 0.00000 -0.00002 0.00003
Cl31 -0.00015 0.00022 0.00025
Cl32 0.00138 0.00232 0.00019
Cl33 -0.00004 -0.00006 0.00023
Cl34 0.00030 0.00007 -0.00009
Cl35 -0.00064 -0.00068 -0.00084
Cl36 -0.00014 -0.00022 0.00029
Ca1 -0.00017 -0.00007 -0.00006
Ca2 0.00044 -0.00012 0.00067
Ca3 -0.00335 -0.00033 0.00054
Ca4 0.00038 -0.00016 0.00011
Rb1 0.00002 0.00002 -0.00021
Rb2 0.00217 -0.00010 0.00109
Rb3 0.00030 0.00009 -0.00107
Rb4 0.00009 0.00051 -0.00008
Rb5 -0.00001 -0.00042 -0.00012
Rb6 0.00001 -0.00001 -0.00019
Rb7 -0.00004 0.00003 -0.00005
Rb8 -0.00092 -0.00005 0.00146
Rb9 0.00019 -0.00013 0.00072
Rb10 -0.00007 -0.00049 0.00016
Rb11 0.00000 0.00048 0.00006
Rb12 -0.00003 0.00002 -0.00016
Sr1 -0.00226 0.00043 0.00073
Sr2 -0.00034 -0.00003 0.00003
Sr3 0.00226 0.00217 0.00049
Sr4 -0.00034 0.00008 -0.00035
Cd1 0.00037 0.00012 0.00013
Cd2 0.00028 0.00000 0.00002
Cd3 0.00185 -0.00367 0.00026
Cd4 -0.00022 -0.00008 -0.00006

Cl1 moved by -0.01500 -0.00003 -0.00002; energy -133003.364566
Cl1 0.01305 -0.00212 0.00239
Cl2 0.00024 -0.00001 -0.00003
Cl3 -0.00028 0.00007 0.00012
Cl4 -0.00052 0.00013 0.00020
Cl5 -0.00620 0.00463 -0.00097
Cl6 0.00000 -0.00020 -0.00026
Cl7 -0.00006 0.00001 0.00013
Cl8 -0.00012 0.00019 -0.00017
Cl9 0.00120 -0.00047 0.00020
Cl10 0.00001 -0.00010 0.00012
Cl11 0.00026 0.00002 -0.00001
Cl12 -0.00007 0.00004 0.00001
Cl13 0.00003 0.00007 0.00008
Cl14 -0.00102 0.00225 -0.00050
Cl15 0.00006 -0.00001 0.00017
Cl16 0.00048 -0.00060 0.00075
Cl17 -0.00023 0.00022 -0.00010
Cl18 0.00005 -0.00001 0.00015
Cl19 -0.00138 -0.00010 -0.00014
Cl20 -0.00030 0.00007 0.00007
Cl21 0.00019 0.00007 0.00007
Cl22 0.00081 0.00102 0.00134
Cl23 -0.00371 -0.00435 -0.00086
Cl24 -0.00001 0.00002 0.00004
Cl25 -0.00003 0.00003 0.00007
Cl26 0.00011 -0.00009 0.00003
Cl27 -0.00039 -0.00017 -0.00016
Cl28 0.00006 0.00004 0.00016
Cl29 -0.00041 -0.00011 0.00001
Cl30 0.00001 0.00005 0.00007
Cl31 -0.00008 -0.00013 -0.00020
Cl32 -0.00157 -0.00219 -0.00045
Cl33 -0.00002 -0.00005 0.00020
Cl34 -0.00035 -0.00021 0.00007
Cl35 0.00061 0.00062 0.00027
Cl36 0.00015 0.00025 -0.00019
Ca1 0.00034 -0.00002 -0.00005
Ca2 -0.00022 0.00001 0.00004
Ca3 0.00326 0.00016 -0.00060
Ca4 -0.00028 -0.00011 -0.00019
Rb1 0.00002 0.00002 -0.00002
Rb2 -0.00214 0.00002 -0.00119
Rb3 -0.00006 0.00003 0.00138
Rb4 0.00004 -0.00048 0.00033
Rb5 0.00001 0.00039 0.00020
Rb6 0.00001 -0.00002 -0.00014
Rb7 -0.00004 0.00004 -0.00017
Rb8 0.00107 -0.00008 -0.00152
Rb9 -0.00047 0.00009 -0.00046
Rb10 -0.00009 0.00036 0.00005
Rb11 0.00006 -0.00039 0.00003
Rb12 -0.00002 0.00002 -0.00014
Sr1 0.00199 -0.00017 -0.00011
Sr2 0.00025 -0.00006 -0.00004
Sr3 -0.00206 -0.00269 0.00042
Sr4 0.00021 0.00000 -0.00032
Cd1 -0.00008 0.00006 -0.00008
Cd2 -0.00044 -0.00008 -0.00052
Cd3 -0.00215 0.00409 0.00050
Cd4 0.00023 -0.00005 -0.00009

Cl1 moved by 0.00651 0.01351 0.00001; energy -133003.363993
Cl1 -0.00360 -0.09760 -0.00124
Cl2 -0.00018 -0.00140 0.00001
Cl3 0.00010 -0.00030 0.00000
Cl4 0.00021 0.00016 0.00061
Cl5 -0.00762 0.00111 -0.00102
Cl6 0.00032 0.00005 0.00030
Cl7 -0.00008 -0.00002 0.00011
Cl8 -0.00090 -0.00007 -0.00014
Cl9 0.00027 0.00370 -0.01128
Cl10 -0.00003 0.00086 -0.00014
Cl11 -0.00011 0.00072 -0.00007
Cl12 -0.00016 0.00141 -0.00047
Cl13 -0.00023 0.00001 0.00031
Cl14 -0.00327 0.00126 -0.00107
Cl15 0.00005 0.00001 0.00014
Cl16 0.00032 0.00155 -0.00449
Cl17 0.00009 -0.00001 0.00029
Cl18 0.00049 0.00004 -0.00031
Cl19 0.00036 -0.00150 -0.00016
Cl20 0.00011 -0.00044 0.00010
Cl21 -0.00012 -0.00107 0.00003
Cl22 -0.00189 0.00266 0.00831
Cl23 0.01162 0.00687 0.00212
Cl24 -0.00032 0.00000 0.00032
Cl25 0.00001 0.00004 0.00028
Cl26 0.00087 -0.00003 -0.00049
Cl27 0.00025 0.00018 -0.00077
Cl28 0.00009 0.00074 0.00033
Cl29 0.00035 0.00709 0.00015
Cl30 0.00007 0.00093 0.00026
Cl31 0.00022 0.00018 0.00052
Cl32 0.00411 0.00260 0.00088
Cl33 0.00003 -0.00005 0.00040
Cl34 0.00018 0.00014 -0.00053
Cl35 -0.00091 0.00208 0.00416
Cl36 -0.00042 -0.00009 -0.00023
Ca1 0.00002 -0.00021 -0.00028
Ca2 -0.00029 0.00024 -0.00177
Ca3 -0.00169 -0.00088 0.00027
Ca4 -0.00034 0.00001 -0.00212
Rb1 0.00002 0.00030 -0.00012
Rb2 0.00140 0.00235 0.00115
Rb3 -0.00020 0.00230 -0.00089
Rb4 0.00082 -0.00134 0.00010
Rb5 -0.00059 -0.00169 -0.00026
Rb6 0.00003 -0.00032 -0.00012
Rb7 -0.00005 0.00038 -0.00003
Rb8 -0.00071 0.00193 0.00093
Rb9 0.00042 0.00212 -0.00016
Rb10 -0.00082 -0.00182 0.00004
Rb11 0.00065 -0.00131 0.00025
Rb12 -0.00005 -0.00031 -0.00011
Sr1 -0.00089 -0.00030 0.00046
Sr2 -0.00015 -0.00033 -0.00045
Sr3 0.00300 0.03224 -0.00125
Sr4 -0.00014 -0.00015 0.00006
Cd1 0.00082 0.00065 0.00302
Cd2 0.00049 0.00009 0.00191
Cd3 -0.00193 0.03448 0.00193
Cd4 -0.00011 -0.00026 0.00019

Cl1 moved by -0.00651 -0.01351 -0.00001; energy -133003.363991
Cl1 0.00329 0.09814 0.00106
Cl2 0.00009 0.00138 -0.00003
Cl3 -0.00012 0.00045 0.00015
Cl4 -0.00035 -0.00006 -0.00044
Cl5 0.00767 -0.00110 0.00069
Cl6 -0.00040 0.00002 -0.00035
Cl7 -0.00004 0.00004 0.00024
Cl8 0.00057 0.00014 0.00017
Cl9 -0.00019 -0.00398 0.01106
Cl10 0.00003 -0.00091 0.00031
Cl11 0.00020 -0.00073 -0.00011
Cl12 0.00002 -0.00125 0.00044
Cl13 0.00030 0.00005 -0.00027
Cl14 0.00321 -0.00126 0.00107
Cl15 0.00005 -0.00004 0.00029
Cl16 -0.00027 -0.00155 0.00441
Cl17 0.00014 -0.00009 -0.00071
Cl18 -0.00026 -0.00002 0.00047
Cl19 -0.00053 0.00148 -0.00020
Cl20 -0.00015 0.00061 0.00003
Cl21 0.00004 0.00123 0.00013
Cl22 0.00185 -0.00262 -0.00908
Cl23 -0.01185 -0.00693 -0.00212
Cl24 0.00041 -0.00002 -0.00036
Cl25 -0.00008 0.00002 -0.00017
Cl26 -0.00066 0.00003 0.00044
Cl27 0.00004 -0.00017 0.00044
Cl28 -0.00001 -0.00081 -0.00012
Cl29 -0.00027 -0.00686 -0.00034
Cl30 -0.00006 -0.00090 -0.00015
Cl31 -0.00045 -0.00010 -0.00047
Cl32 -0.00424 -0.00247 -0.00113
Cl33 -0.00008 -0.00007 0.00003
Cl34 -0.00023 -0.00029 0.00051
Cl35 0.00086 -0.00214 -0.00468
Cl36 0.00043 0.00011 0.00034
Ca1 0.00015 0.00011 0.00017
Ca2 0.00051 -0.00036 0.00249
Ca3 0.00164 0.00066 -0.00035
Ca4 0.00044 -0.00028 0.00203
Rb1 0.00001 -0.00027 -0.00012
Rb2 -0.00132 -0.00243 -0.00117
Rb3 0.00042 -0.00216 0.00118
Rb4 -0.00069 0.00136 0.00014
Rb5 0.00058 0.00166 0.00034
Rb6 -0.00001 0.00029 -0.00022
Rb7 -0.00004 -0.00031 -0.00019
Rb8 0.00086 -0.00205 -0.00100
Rb9 -0.00067 -0.00217 0.00040
Rb10 0.00064 0.00168 0.00016
Rb11 -0.00058 0.00141 -0.00016
Rb12 0.00001 0.00035 -0.00019
Sr1 0.00060 0.00056 0.00016
Sr2 0.00006 0.00026 0.00045
Sr3 -0.00272 -0.03018 0.00202
Sr4 0.00001 0.00023 -0.00073
Cd1 -0.00054 -0.00048 -0.00300
Cd2 -0.00063 -0.00016 -0.00241
Cd3 0.00221 -0.03718 -0.00128
Cd4 0.00012 0.00012 -0.00033

Cl1 moved by 0.00474 0.00006 0.01423; energy -133003.364539
Cl1 -0.00637 0.00031 -0.01528
Cl2 -0.00011 0.00003 0.00065
Cl3 0.00009 0.00010 0.00048
Cl4 -0.00003 0.00013 -0.00026
Cl5 0.00280 -0.00205 -0.00129
Cl6 0.00024 0.00036 0.00051
Cl7 -0.00004 -0.00004 0.00108
Cl8 0.00026 -0.00020 0.00042
Cl9 -0.00078 -0.00470 0.00435
Cl10 0.00002 -0.00022 0.00041
Cl11 0.00002 -0.00014 -0.00082
Cl12 -0.00002 -0.00037 0.00046
Cl13 -0.00011 0.00008 0.00040
Cl14 0.00089 -0.00143 -0.00055
Cl15 0.00007 -0.00007 0.00102
Cl16 -0.00044 -0.00184 0.00097
Cl17 -0.00002 0.00007 -0.00058
Cl18 -0.00006 -0.00003 0.00046
Cl19 0.00040 0.00001 -0.00091
Cl20 0.00004 0.00006 0.00047
Cl21 -0.00015 -0.00002 0.00074
Cl22 -0.00134 0.00378 0.00345
Cl23 0.00239 0.00233 -0.00090
Cl24 -0.00019 0.00004 0.00043
Cl25 -0.00004 0.00008 0.00108
Cl26 -0.00030 -0.00007 0.00041
Cl27 0.00016 -0.00013 -0.00063
Cl28 0.00008 0.00025 0.00050
Cl29 0.00029 0.00001 -0.00057
Cl30 0.00004 0.00020 0.00033
Cl31 0.00007 0.00029 0.00034
Cl32 0.00085 0.00132 -0.00083
Cl33 0.00001 -0.00001 0.00100
Cl34 -0.00008 -0.00017 -0.00032
Cl35 -0.00054 0.00252 0.00086
Cl36 0.00015 -0.00032 0.00046
Ca1 -0.00006 -0.00012 -0.00072
Ca2 0.00002 -0.00033 -0.00151
Ca3 -0.00155 -0.00017 0.00128
Ca4 -0.00006 -0.00054 -0.00144
Rb1 -0.00011 -0.00001 -0.00078
Rb2 0.00203 -0.00007 0.00310
Rb3 -0.00067 0.00012 -0.00013
Rb4 0.00003 0.00013 0.00038
Rb5 -0.00002 -0.00012 0.00017
Rb6 -0.00002 0.00002 -0.00071
Rb7 0.00007 0.00001 -0.00080
Rb8 0.00141 -0.00007 0.00015
Rb9 0.00083 0.00000 0.00079
Rb10 0.00011 -0.00006 0.00046
Rb11 0.00019 0.00003 0.00023
Rb12 -0.00001 0.00005 -0.00069
Sr1 -0.00122 0.00027 0.00178
Sr2 -0.00012 -0.00004 -0.00065
Sr3 0.00089 -0.00096 0.00313
Sr4 -0.00021 0.00007 -0.00098
Cd1 -0.00004 0.00031 -0.00196
Cd2 -0.00008 0.00030 -0.00162
Cd3 0.00039 0.00101 0.00278
Cd4 -0.00006 0.00001 -0.00062

Cl1 moved by -0.00474 -0.00006 -0.01423; energy -133003.364543
Cl1 0.00664 -0.00024 0.01504
Cl2 0.00001 -0.00006 -0.00067
Cl3 -0.00011 0.00005 -0.00032
Cl4 -0.00011 -0.00004 0.00044
Cl5 -0.00279 0.00202 0.00093
Cl6 -0.00032 -0.00030 -0.00056
Cl7 -0.00008 0.00006 -0.00073
Cl8 -0.00060 0.00026 -0.00038
Cl9 0.00084 0.00437 -0.00471
Cl10 -0.00001 0.00017 -0.00023
Cl11 0.00006 0.00005 0.00064
Cl12 -0.00012 0.00054 -0.00049
Cl13 0.00019 -0.00002 -0.00036
Cl14 -0.00093 0.00147 0.00055
Cl15 0.00002 0.00004 -0.00060
Cl16 0.00049 0.00187 -0.00102
Cl17 0.00024 -0.00017 0.00016
Cl18 0.00028 0.00005 -0.00030
Cl19 -0.00058 -0.00004 0.00056
Cl20 -0.00008 0.00011 -0.00033
Cl21 0.00009 0.00018 -0.00059
Cl22 0.00129 -0.00380 -0.00414
Cl23 -0.00232 -0.00222 0.00098
Cl24 0.00028 -0.00005 -0.00047
Cl25 -0.00003 -0.00002 -0.00097
Cl26 0.00052 0.00006 -0.00046
Cl27 0.00013 0.00014 0.00029
Cl28 0.00000 -0.00033 -0.00029
Cl29 -0.00019 0.00012 0.00036
Cl30 -0.00003 -0.00017 -0.00023
Cl31 -0.00031 -0.00021 -0.00029
Cl32 -0.00106 -0.00122 0.00055
Cl33 -0.00007 -0.00011 -0.00057
Cl34 0.00003 0.00002 0.00031
Cl35 0.00049 -0.00254 -0.00141
Cl36 -0.00013 0.00035 -0.00036
Ca1 0.00024 0.00003 0.00060
Ca2 0.00020 0.00022 0.00223
Ca3 0.00147 -0.00001 -0.00134
Ca4 0.00017 0.00026 0.00136
Rb1 0.00014 0.00005 0.00054
Rb2 -0.00217 -0.00001 -0.00337
Rb3 0.00095 0.00000 0.00048
Rb4 0.00009 -0.00011 -0.00013
Rb5 0.00002 0.00009 -0.00010
Rb6 0.00004 -0.00004 0.00038
Rb7 -0.00016 0.00006 0.00058
Rb8 -0.00128 -0.00006 -0.00021
Rb9 -0.00108 -0.00004 -0.00055
Rb10 -0.00028 -0.00008 -0.00024
Rb11 -0.00013 0.00007 -0.00015
Rb12 -0.00004 -0.00001 0.00039
Sr1 0.00096 -0.00001 -0.00117
Sr2 0.00003 -0.00005 0.00065
Sr3 -0.00065 0.00044 -0.00221
Sr4 0.00009 0.00001 0.00031
Cd1 0.00032 -0.00013 0.00199
Cd2 -0.00007 -0.00038 0.00112
Cd3 -0.00064 -0.00056 -0.00201
Cd4 0.00007 -0.00014 0.00049

Cl2 moved by 0.01500 0.00003 0.00002; energy -133003.364544
Cl1 -0.00027 -0.00001 -0.00015
Cl2 -0.01598 -0.00002 0.00088
Cl3 -0.00025 0.00007 0.00005
Cl4 -0.00006 0.00005 0.00010
Cl5 -0.00009 -0.00029 -0.00043
Cl6 -0.00002 -0.00003 0.00004
Cl7 -0.00107 -0.00068 0.00097
Cl8 0.00362 -0.00362 -0.00056
Cl9 -0.00091 0.00050 0.00078
Cl10 0.00001 -0.00007 0.00012
Cl11 0.00002 0.00004 -0.00003
Cl12 -0.00013 0.00010 0.00004
Cl13 0.00211 -0.00320 -0.00061
Cl14 0.00000 -0.00001 0.00006
Cl15 0.00039 0.00016 0.00032
Cl16 0.00002 0.00000 -0.00003
Cl17 0.00052 -0.00030 -0.00010
Cl18 0.00016 -0.00014 -0.00015
Cl19 0.00015 -0.00002 -0.00012
Cl20 0.00117 0.00003 0.00009
Cl21 0.00030 0.00008 0.00006
Cl22 -0.00005 0.00003 -0.00036
Cl23 0.00006 0.00010 0.00009
Cl24 0.00001 0.00013 -0.00019
Cl25 0.00048 -0.00010 0.00005
Cl26 0.00464 0.00391 -0.00058
Cl27 0.00073 0.00017 -0.00011
Cl28 0.00003 0.00001 0.00013
Cl29 0.00004 0.00002 -0.00006
Cl30 0.00035 0.00005 0.00014
Cl31 0.00169 0.00302 -0.00049
Cl32 -0.00013 0.00033 -0.00044
Cl33 -0.00066 0.00085 0.00098
Cl34 -0.00002 -0.00007 0.00000
Cl35 -0.00064 -0.00096 0.00057
Cl36 0.00003 0.00005 0.00013
Ca1 0.00033 -0.00008 -0.00023
Ca2 -0.00011 -0.00007 0.00036
Ca3 -0.00032 -0.00009 -0.00007
Ca4 0.00374 -0.00050 -0.00002
Rb1 -0.00015 0.00007 -0.00102
Rb2 0.00005 -0.00004 -0.00006
Rb3 0.00258 0.00011 -0.00104
Rb4 0.00007 0.00046 0.00026
Rb5 0.00000 -0.00001 0.00005
Rb6 0.00001 0.00047 -0.00016
Rb7 -0.00030 -0.00003 0.00127
Rb8 0.00006 -0.00007 0.00006
Rb9 0.00093 -0.00004 0.00035
Rb10 -0.00008 -0.00055 0.00010
Rb11 0.00003 0.00005 0.00006
Rb12 -0.00002 -0.00047 -0.00003
Sr1 -0.00049 0.00013 0.00027
Sr2 -0.00249 -0.00010 -0.00040
Sr3 0.00053 -0.00018 0.00025
Sr4 0.00028 0.00008 -0.00054
Cd1 0.00247 0.00058 0.00001
Cd2 -0.00036 -0.00003 -0.00030
Cd3 0.00020 0.00012 0.00012
Cd4 -0.00320 -0.00001 -0.00049

Cl2 moved by -0.01500 -0.00003 -0.00002; energy -133003.364546
Cl1 0.00031 0.00003 -0.00022
Cl2 0.01587 -0.00002 -0.00073
Cl3 0.00023 0.00008 0.00011
Cl4 -0.00007 0.00004 0.00008
Cl5 0.00012 0.00025 0.00010
Cl6 -0.00006 0.00009 -0.00009
Cl7 0.00094 0.00072 -0.00067
Cl8 -0.00394 0.00362 0.00059
Cl9 0.00100 -0.00072 -0.00113
Cl10 -0.00001 0.00002 0.00005
Cl11 0.00006 -0.00011 -0.00014
Cl12 -0.00001 0.00007 -0.00006
Cl13 -0.00205 0.00331 0.00066
Cl14 -0.00004 0.00004 -0.00006
Cl15 -0.00029 -0.00019 0.00011
Cl16 0.00002 0.00001 -0.00001
Cl17 -0.00030 0.00020 -0.00032
Cl18 0.00006 0.00016 0.00031
Cl19 -0.00032 -0.00001 -0.00024
Cl20 -0.00121 0.00013 0.00004
Cl21 -0.00037 0.00009 0.00010
Cl22 -0.00003 0.00002 -0.00032
Cl23 -0.00002 0.00001 -0.00003
Cl24 0.00008 -0.00015 0.00015
Cl25 -0.00055 0.00016 0.00006
Cl26 -0.00446 -0.00399 0.00054
Cl27 -0.00044 -0.00016 -0.00022
Cl28 0.00005 -0.00009 0.00007
Cl29 0.00006 0.00012 -0.00014
Cl30 -0.00034 -0.00004 -0.00003
Cl31 -0.00191 -0.00290 0.00053
Cl32 -0.00007 -0.00023 0.00016
Cl33 0.00060 -0.00098 -0.00057
Cl34 -0.00003 -0.00008 -0.00002
Cl35 0.00061 0.00090 -0.00111
Cl36 -0.00002 -0.00002 -0.00002
Ca1 -0.00016 -0.00002 0.00013
Ca2 0.00034 -0.00004 0.00036
Ca3 0.00024 -0.00008 0.00001
Ca4 -0.00364 0.00009 -0.00006
Rb1 0.00024 -0.00004 0.00083
Rb2 0.00006 -0.00004 0.00008
Rb3 -0.00226 0.00001 0.00115
Rb4 0.00006 -0.00043 -0.00001
Rb5 0.00000 -0.00002 0.00003
Rb6 0.00001 -0.00050 -0.00018
Rb7 0.00017 0.00010 -0.00145
Rb8 0.00006 -0.00006 -0.00010
Rb9 -0.00127 -0.00001 -0.00027
Rb10 -0.00009 0.00042 0.00011
Rb11 0.00003 0.00006 0.00003
Rb12 -0.00003 0.00050 -0.00027
Sr1 0.00023 0.00013 0.00035
Sr2 0.00240 0.00001 0.00040
Sr3 -0.00028 -0.00013 0.00064
Sr4 -0.00041 0.00000 -0.00013
Cd1 -0.00218 -0.00019 0.00003
Cd2 0.00021 -0.00006 -0.00021
Cd3 -0.00042 0.00005 0.00062
Cd4 0.00322 -0.00012 0.00035

Cl2 moved by 0.00651 0.01351 0.00001; energy -133003.364123
Cl1 -0.00010 -0.00138 -0.00012
Cl2 -0.00675 -0.07661 0.00059
Cl3 -0.00009 -0.00095 0.00008
Cl4 0.00001 0.00007 -0.00018
Cl5 -0.00055 -0.00026 -0.00005
Cl6 -0.00044 -0.00007 -0.00040
Cl7 -0.00184 0.00398 -0.00949
Cl8 -0.00764 0.00197 0.00071
Cl9 0.00069 0.00378 0.01001
Cl10 0.00007 0.00097 -0.00015
Cl11 -0.00012 0.00124 0.00033
Cl12 -0.00005 0.00131 0.00004
Cl13 -0.00388 0.00140 0.00092
Cl14 -0.00023 0.00004 -0.00023
Cl15 0.00031 0.00015 0.00087
Cl16 0.00004 0.00000 -0.00024
Cl17 0.00010 -0.00007 -0.00071
Cl18 -0.00024 0.00000 0.00038
Cl19 0.00002 -0.00041 -0.00017
Cl20 0.00055 -0.00208 0.00004
Cl21 0.00010 -0.00046 0.00013
Cl22 -0.00007 -0.00001 -0.00024
Cl23 0.00062 0.00009 0.00054
Cl24 0.00045 0.00005 -0.00033
Cl25 0.00029 0.00006 -0.00078
Cl26 0.01156 0.00506 -0.00109
Cl27 0.00025 0.00012 0.00067
Cl28 -0.00004 0.00069 0.00033
Cl29 0.00012 0.00083 -0.00031
Cl30 0.00015 0.00657 0.00006
Cl31 0.00534 0.00420 -0.00125
Cl32 0.00021 0.00018 -0.00070
Cl33 0.00072 0.00326 0.00558
Cl34 -0.00009 -0.00002 0.00025
Cl35 -0.00150 0.00235 -0.00519
Cl36 0.00032 0.00002 0.00039
Ca1 -0.00044 0.00019 0.00231
Ca2 0.00010 -0.00010 0.00066
Ca3 -0.00025 -0.00026 -0.00034
Ca4 0.00137 0.01676 -0.00026
Rb1 -0.00051 0.00224 -0.00094
Rb2 0.00005 0.00031 -0.00007
Rb3 0.00067 0.00256 0.00030
Rb4 0.00073 -0.00137 0.00005
Rb5 0.00001 -0.00036 0.00002
Rb6 0.00068 -0.00153 -0.00030
Rb7 0.00021 0.00209 0.00007
Rb8 0.00007 0.00023 -0.00002
Rb9 0.00086 0.00244 0.00064
Rb10 -0.00074 -0.00190 0.00031
Rb11 0.00004 -0.00026 0.00001
Rb12 -0.00068 -0.00185 0.00000
Sr1 -0.00037 -0.00019 0.00078
Sr2 -0.00109 -0.00031 -0.00023
Sr3 -0.00006 0.00008 0.00243
Sr4 0.00062 0.00020 -0.00252
Cd1 0.00145 0.02559 0.00035
Cd2 -0.00016 -0.00027 -0.00075
Cd3 0.00059 0.00053 -0.00252
Cd4 -0.00141 -0.00087 -0.00025

Cl2 moved by -0.00651 -0.01351 -0.00001; energy -133003.364120
Cl1 0.00014 0.00141 -0.00024
Cl2 0.00670 0.07747 -0.00056
Cl3 0.00007 0.00110 0.00007
Cl4 -0.00014 0.00002 0.00035
Cl5 0.00059 0.00023 -0.00028
Cl6 0.00036 0.00014 0.00035
Cl7 0.00176 -0.00399 0.00998
Cl8 0.00734 -0.00188 -0.00067
Cl9 -0.00062 -0.00407 -0.01058
Cl10 -0.00007 -0.00102 0.00033
Cl11 0.00020 -0.00133 -0.00051
Cl12 -0.00008 -0.00107 -0.00007
Cl13 0.00394 -0.00139 -0.00088
Cl14 0.00019 -0.00001 0.00023
Cl15 -0.00021 -0.00019 -0.00044
Cl16 0.00000 0.00000 0.00020
Cl17 0.00012 -0.00003 0.00030
Cl18 0.00047 0.00001 -0.00022
Cl19 -0.00019 0.00039 -0.00018
Cl20 -0.00060 0.00226 0.00009
Cl21 -0.00017 0.00063 0.00003
Cl22 0.00000 0.00006 -0.00043
Cl23 -0.00058 0.00001 -0.00048
Cl24 -0.00036 -0.00006 0.00030
Cl25 -0.00038 0.00001 0.00091
Cl26 -0.01159 -0.00517 0.00106
Cl27 0.00003 -0.00010 -0.00101
Cl28 0.00012 -0.00077 -0.00012
Cl29 -0.00002 -0.00068 0.00011
Cl30 -0.00014 -0.00648 0.00004
Cl31 -0.00548 -0.00404 0.00127
Cl32 -0.00041 -0.00009 0.00043
Cl33 -0.00077 -0.00334 -0.00507
Cl34 0.00004 -0.00014 -0.00027
Cl35 0.00145 -0.00241 0.00460
Cl36 -0.00031 0.00000 -0.00028
Ca1 0.00061 -0.00029 -0.00243
Ca2 0.00012 -0.00001 0.00006
Ca3 0.00017 0.00008 0.00027
Ca4 -0.00136 -0.01524 0.00017
Rb1 0.00057 -0.00220 0.00073
Rb2 0.00006 -0.00039 0.00009
Rb3 -0.00045 -0.00244 -0.00007
Rb4 -0.00060 0.00139 0.00020
Rb5 -0.00001 0.00033 0.00006
Rb6 -0.00065 0.00150 -0.00003
Rb7 -0.00033 -0.00202 -0.00026
Rb8 0.00006 -0.00036 -0.00002
Rb9 -0.00113 -0.00248 -0.00049
Rb10 0.00057 0.00176 -0.00009
Rb11 0.00003 0.00036 0.00008
Rb12 0.00063 0.00188 -0.00030
Sr1 0.00011 0.00046 -0.00016
Sr2 0.00097 0.00023 0.00022
Sr3 0.00031 -0.00039 -0.00153
Sr4 -0.00075 -0.00011 0.00184
Cd1 -0.00102 -0.02809 -0.00035
Cd2 0.00001 0.00020 0.00025
Cd3 -0.00083 -0.00036 0.00328
Cd4 0.00146 0.00070 0.00012

Cl2 moved by 0.00474 0.00006 0.01423; energy -133003.364540
Cl1 -0.00005 0.00001 0.00048
Cl2 -0.00429 -0.00006 -0.01599
Cl3 -0.00014 0.00010 0.00074
Cl4 -0.00009 0.00002 0.00096
Cl5 -0.00032 0.00013 0.00016
Cl6 0.00022 -0.00004 0.00043
Cl7 0.00035 -0.00462 0.00422
Cl8 0.00029 -0.00062 -0.00126
Cl9 0.00037 0.00375 0.00349
Cl10 -0.00003 -0.00036 0.00049
Cl11 -0.00003 0.00036 0.00033
Cl12 -0.00016 0.00005 -0.00068
Cl13 -0.00017 -0.00010 -0.00099
Cl14 0.00009 -0.00004 0.00042
Cl15 0.00032 0.00019 -0.00004
Cl16 0.00004 -0.00005 0.00083
Cl17 0.00047 -0.00034 -0.00053
Cl18 -0.00012 0.00012 0.00027
Cl19 0.00001 -0.00001 0.00023
Cl20 0.00033 0.00004 -0.00064
Cl21 0.00006 0.00010 0.00051
Cl22 -0.00005 0.00006 0.00052
Cl23 0.00033 0.00014 0.00047
Cl24 -0.00026 -0.00011 0.00026
Cl25 0.00025 -0.00017 -0.00037
Cl26 0.00074 0.00075 -0.00134
Cl27 0.00044 0.00029 -0.00064
Cl28 0.00001 0.00016 0.00042
Cl29 0.00001 -0.00014 0.00020
Cl30 0.00003 0.00007 -0.00041
Cl31 -0.00013 0.00031 -0.00101
Cl32 -0.00030 -0.00014 0.00007
Cl33 0.00029 0.00334 0.00194
Cl34 -0.00005 -0.00002 0.00073
Cl35 0.00042 -0.00342 0.00149
Cl36 0.00019 0.00007 0.00043
Ca1 0.00040 0.00027 -0.00192
Ca2 0.00004 0.00003 -0.00023
Ca3 -0.00007 -0.00017 -0.00060
Ca4 0.00118 -0.00075 0.00406
Rb1 -0.00122 0.00008 -0.00017
Rb2 -0.00004 -0.00004 -0.00069
Rb3 -0.00066 0.00010 0.00244
Rb4 0.00007 0.00020 0.00045
Rb5 -0.00002 -0.00003 -0.00046
Rb6 -0.00016 0.00026 0.00009
Rb7 0.00093 0.00008 0.00027
Rb8 0.00018 -0.00003 -0.00060
Rb9 0.00014 -0.00007 0.00171
Rb10 -0.00024 -0.00033 0.00040
Rb11 0.00008 0.00004 -0.00046
Rb12 -0.00003 -0.00021 0.00018
Sr1 -0.00019 0.00013 -0.00034
Sr2 -0.00041 -0.00003 0.00119
Sr3 0.00038 0.00021 -0.00112
Sr4 0.00028 -0.00038 -0.00188
Cd1 0.00085 0.00107 0.00291
Cd2 -0.00013 -0.00003 -0.00088
Cd3 0.00013 -0.00017 -0.00144
Cd4 -0.00053 -0.00006 0.00090

Cl2 moved by -0.00474 -0.00006 -0.01423; energy -133003.364540
Cl1 0.00009 0.00001 -0.00085
Cl2 0.00422 0.00003 0.01604
Cl3 0.00011 0.00005 -0.00059
Cl4 -0.00005 0.00007 -0.00078
Cl5 0.00036 -0.00016 -0.00050
Cl6 -0.00030 0.00011 -0.00048
Cl7 -0.00047 0.00455 -0.00384
Cl8 -0.00066 0.00070 0.00130
Cl9 -0.00030 -0.00406 -0.00391
Cl10 0.00004 0.00030 -0.00031
Cl11 0.00011 -0.00044 -0.00051
Cl12 0.00002 0.00011 0.00065
Cl13 0.00026 0.00014 0.00103
Cl14 -0.00013 0.00007 -0.00042
Cl15 -0.00022 -0.00022 0.00047
Cl16 0.00001 0.00005 -0.00087
Cl17 -0.00024 0.00025 0.00013
Cl18 0.00035 -0.00010 -0.00011
Cl19 -0.00018 -0.00002 -0.00058
Cl20 -0.00038 0.00012 0.00077
Cl21 -0.00012 0.00006 -0.00035
Cl22 -0.00002 -0.00001 -0.00119
Cl23 -0.00029 -0.00004 -0.00041
Cl24 0.00035 0.00010 -0.00030
Cl25 -0.00032 0.00022 0.00047
Cl26 -0.00048 -0.00074 0.00129
Cl27 -0.00016 -0.00028 0.00032
Cl28 0.00007 -0.00024 -0.00022
Cl29 0.00009 0.00029 -0.00041
Cl30 -0.00002 -0.00005 0.00051
Cl31 -0.00012 -0.00024 0.00106
Cl32 0.00010 0.00024 -0.00034
Cl33 -0.00034 -0.00341 -0.00149
Cl34 0.00000 -0.00013 -0.00075
Cl35 -0.00047 0.00341 -0.00206
Cl36 -0.00018 -0.00005 -0.00032
Ca1 -0.00022 -0.00036 0.00180
Ca2 0.00018 -0.00014 0.00095
Ca3 -0.00001 -0.00001 0.00053
Ca4 -0.00107 0.00034 -0.00413
Rb1 0.00133 -0.00004 0.00002
Rb2 0.00015 -0.00005 0.00071
Rb3 0.00092 0.00002 -0.00222
Rb4 0.00005 -0.00018 -0.00021
Rb5 0.00002 0.00000 0.00054
Rb6 0.00017 -0.00028 -0.00042
Rb7 -0.00103 -0.00001 -0.00047
Rb8 -0.00006 -0.00010 0.00056
Rb9 -0.00053 0.00001 -0.00167
Rb10 0.00007 0.00020 -0.00019
Rb11 -0.00001 0.00006 0.00055
Rb12 -0.00002 0.00024 -0.00047
Sr1 -0.00007 0.00013 0.00096
Sr2 0.00032 -0.00005 -0.00120
Sr3 -0.00014 -0.00052 0.00201
Sr4 -0.00041 0.00046 0.00121
Cd1 -0.00057 -0.00067 -0.00286
Cd2 -0.00002 -0.00005 0.00038
Cd3 -0.00035 0.00034 0.00219
Cd4 0.00054 -0.00007 -0.00104

Cl3 moved by 0.01500 0.00003 0.00002; energy -133003.364579
Cl1 0.00029 0.00001 -0.00017
Cl2 -0.00029 0.00001 -0.00006
Cl3 -0.01129 0.00046 0.00065
Cl4 -0.00099 0.00047 -0.00021
Cl5 0.00002 0.00008 -0.00028
Cl6 0.00348 -0.00382 0.00049
Cl7 -0.00081 -0.00077 -0.00090
Cl8 -0.00009 0.00000 -0.00006
Cl9 0.00003 -0.00012 -0.00021
Cl10 0.00018 -0.00037 0.00002
Cl11 0.00004 -0.00004 -0.00012
Cl12 -0.00009 -0.00004 -0.00009
Cl13 -0.00007 -0.00021 0.00026
Cl14 -0.00002 0.00017 0.00022
Cl15 0.00047 0.00011 0.00014
Cl16 0.00047 -0.00027 -0.00003
Cl17 0.00011 -0.00005 -0.00022
Cl18 0.00174 -0.00265 0.00055
Cl19 -0.00039 -0.00002 -0.00014
Cl20 0.00031 0.00010 0.00008
Cl21 0.00120 0.00009 0.00004
Cl22 0.00051 0.00023 -0.00040
Cl23 0.00005 -0.00003 0.00018
Cl24 0.00276 0.00420 0.00066
Cl25 0.00042 -0.00005 -0.00003
Cl26 0.00000 0.00018 0.00017
Cl27 0.00015 0.00001 -0.00018
Cl28 0.00051 0.00029 0.00005
Cl29 0.00004 0.00011 -0.00013
Cl30 0.00000 0.00008 0.00000
Cl31 -0.00007 0.00007 -0.00006
Cl32 -0.00009 -0.00001 -0.00021
Cl33 -0.00045 0.00070 -0.00053
Cl34 -0.00059 -0.00068 -0.00032
Cl35 -0.00004 -0.00003 -0.00032
Cl36 0.00193 0.00218 0.00030
Ca1 0.00375 -0.00251 -0.00016
Ca2 -0.00306 -0.00029 0.00079
Ca3 0.00021 -0.00006 0.00008
Ca4 0.00044 -0.00012 0.00029
Rb1 -0.00099 0.00003 0.00139
Rb2 -0.00121 -0.00006 -0.00182
Rb3 0.00008 0.00006 0.00023
Rb4 0.00006 0.00001 0.00014
Rb5 0.00003 0.00048 -0.00014
Rb6 0.00000 0.00044 -0.00015
Rb7 0.00084 0.00005 -0.00058
Rb8 0.00128 -0.00009 -0.00042
Rb9 -0.00010 -0.00002 0.00004
Rb10 -0.00008 -0.00007 0.00011
Rb11 0.00005 -0.00043 0.00007
Rb12 -0.00003 -0.00043 -0.00030
Sr1 0.00019 0.00010 0.00043
Sr2 -0.00035 0.00002 -0.00001
Sr3 -0.00017 -0.00011 0.00051
Sr4 0.00225 0.00243 -0.00061
Cd1 0.00043 0.00006 0.00042
Cd2 -0.00252 0.00023 0.00013
Cd3 -0.00036 0.00005 0.00048
Cd4 -0.00022 -0.00012 -0.00004

Cl3 moved by -0.01500 -0.00003 -0.00002; energy -133003.364579
Cl1 -0.00025 0.00002 -0.00020
Cl2 0.00019 -0.00004 0.00005
Cl3 0.01146 -0.00025 -0.00048
Cl4 0.00085 -0.00036 0.00036
Cl5 0.00002 -0.00011 -0.00006
Cl6 -0.00351 0.00380 -0.00053
Cl7 0.00068 0.00081 0.00127
Cl8 -0.00026 0.00007 0.00010
Cl9 0.00004 -0.00012 -0.00018
Cl10 -0.00017 0.00035 0.00015
Cl11 0.00004 -0.00004 -0.00006
Cl12 -0.00005 0.00022 0.00006
Cl13 0.00014 0.00027 -0.00022
Cl14 -0.00003 -0.00014 -0.00022
Cl15 -0.00037 -0.00014 0.00029
Cl16 -0.00042 0.00028 -0.00001
Cl17 0.00011 -0.00004 -0.00020
Cl18 -0.00153 0.00271 -0.00040
Cl19 0.00022 0.00000 -0.00021
Cl20 -0.00036 0.00007 0.00005
Cl21 -0.00128 0.00007 0.00012
Cl22 -0.00058 -0.00019 -0.00027
Cl23 -0.00001 0.00014 -0.00012
Cl24 -0.00270 -0.00430 -0.00071
Cl25 -0.00049 0.00011 0.00013
Cl26 0.00022 -0.00019 -0.00023
Cl27 0.00014 0.00000 -0.00015
Cl28 -0.00043 -0.00040 0.00016
Cl29 0.00005 0.00004 -0.00007
Cl30 0.00001 -0.00005 0.00010
Cl31 -0.00017 0.00002 0.00011
Cl32 -0.00011 0.00010 -0.00006
Cl33 0.00039 -0.00083 0.00097
Cl34 0.00054 0.00052 0.00030
Cl35 0.00000 -0.00003 -0.00024
Cl36 -0.00191 -0.00211 -0.00019
Ca1 -0.00362 0.00264 0.00006
Ca2 0.00328 0.00019 -0.00007
Ca3 -0.00029 -0.00012 -0.00013
Ca4 -0.00035 -0.00015 -0.00037
Rb1 0.00106 0.00001 -0.00165
Rb2 0.00134 -0.00002 0.00184
Rb3 0.00011 0.00006 0.00004
Rb4 0.00006 0.00002 0.00011
Rb5 -0.00003 -0.00050 0.00021
Rb6 0.00002 -0.00047 -0.00018
Rb7 -0.00101 0.00002 0.00027
Rb8 -0.00124 -0.00004 0.00049
Rb9 -0.00012 -0.00002 0.00016
Rb10 -0.00008 -0.00006 0.00011
Rb11 0.00001 0.00053 0.00002
Rb12 -0.00002 0.00047 0.00001
Sr1 -0.00046 0.00016 0.00019
Sr2 0.00026 -0.00010 0.00000
Sr3 0.00041 -0.00020 0.00038
Sr4 -0.00242 -0.00257 -0.00006
Cd1 -0.00016 0.00012 -0.00039
Cd2 0.00237 -0.00032 -0.00063
Cd3 0.00013 0.00012 0.00027
Cd4 0.00023 -0.00001 -0.00010

Cl3 moved by 0.00651 0.01351 0.00001; energy -133003.363978
Cl1 0.00014 -0.00037 -0.00016
Cl2 -0.00015 -0.00103 0.00000
Cl3 -0.00452 -0.09955 0.00002
Cl4 -0.00004 0.00270 -0.00489
Cl5 0.00035 -0.00004 -0.00046
Cl6 -0.00365 0.00047 -0.00043
Cl7 -0.00117 0.00168 0.00496
Cl8 -0.00059 0.00001 0.00029
Cl9 0.00004 -0.00014 -0.00013
Cl10 -0.00003 0.00637 -0.00002
Cl11 0.00010 0.00059 0.00005
Cl12 -0.00002 0.00088 0.00023
Cl13 -0.00030 -0.00007 -0.00019
Cl14 0.00027 0.00015 0.00039
Cl15 0.00025 0.00026 -0.00030
Cl16 0.00013 0.00005 0.00044
Cl17 0.00017 -0.00003 -0.00001
Cl18 -0.00374 0.00101 -0.00032
Cl19 -0.00022 -0.00089 -0.00014
Cl20 0.00013 -0.00031 0.00005
Cl21 0.00049 -0.00141 0.00005
Cl22 0.00023 0.00017 -0.00077
Cl23 -0.00033 0.00003 -0.00012
Cl24 0.00669 0.00513 0.00119
Cl25 0.00022 0.00011 0.00039
Cl26 0.00050 0.00005 0.00029
Cl27 0.00012 0.00000 -0.00035
Cl28 0.00018 0.00654 0.00024
Cl29 -0.00002 0.00072 -0.00040
Cl30 -0.00003 0.00074 -0.00013
Cl31 0.00013 0.00007 -0.00029
Cl32 -0.00029 0.00000 0.00009
Cl33 0.00059 0.00166 -0.00371
Cl34 -0.00105 0.00141 0.00343
Cl35 -0.00007 -0.00003 -0.00048
Cl36 0.00498 0.00228 0.00050
Ca1 -0.00028 0.03254 0.00047
Ca2 -0.00157 -0.00094 0.00066
Ca3 0.00046 0.00033 0.00188
Ca4 0.00063 0.00002 0.00184
Rb1 -0.00051 0.00195 0.00064
Rb2 -0.00057 0.00153 -0.00085
Rb3 0.00010 0.00033 0.00015
Rb4 0.00006 -0.00022 0.00012
Rb5 0.00089 -0.00122 0.00011
Rb6 0.00069 -0.00108 -0.00003
Rb7 0.00038 0.00222 -0.00021
Rb8 0.00067 0.00221 -0.00032
Rb9 -0.00011 0.00020 0.00005
Rb10 -0.00008 -0.00031 0.00010
Rb11 -0.00080 -0.00152 0.00005
Rb12 -0.00070 -0.00151 -0.00042
Sr1 -0.00051 0.00024 -0.00127
Sr2 -0.00015 -0.00020 0.00032
Sr3 0.00003 -0.00031 0.00012
Sr4 0.00326 0.03779 -0.00106
Cd1 -0.00010 0.00035 -0.00189
Cd2 -0.00094 -0.00131 -0.00015
Cd3 -0.00020 -0.00006 0.00062
Cd4 -0.00011 -0.00023 -0.00024

Cl3 moved by -0.00651 -0.01351 -0.00001; energy -133003.363977
Cl1 -0.00010 0.00039 -0.00022
Cl2 0.00006 0.00100 -0.00001
Cl3 0.00424 0.09962 0.00023
Cl4 -0.00010 -0.00262 0.00512
Cl5 -0.00031 0.00001 0.00013
Cl6 0.00356 -0.00036 0.00038
Cl7 0.00106 -0.00165 -0.00463
Cl8 0.00026 0.00005 -0.00025
Cl9 0.00003 -0.00011 -0.00026
Cl10 0.00004 -0.00649 0.00020
Cl11 -0.00003 -0.00067 -0.00022
Cl12 -0.00011 -0.00070 -0.00026
Cl13 0.00038 0.00013 0.00023
Cl14 -0.00031 -0.00012 -0.00040
Cl15 -0.00015 -0.00029 0.00071
Cl16 -0.00008 -0.00005 -0.00046
Cl17 0.00006 -0.00006 -0.00040
Cl18 0.00396 -0.00103 0.00048
Cl19 0.00005 0.00087 -0.00022
Cl20 -0.00018 0.00047 0.00009
Cl21 -0.00055 0.00157 0.00011
Cl22 -0.00031 -0.00011 0.00010
Cl23 0.00038 0.00008 0.00019
Cl24 -0.00673 -0.00527 -0.00126
Cl25 -0.00030 -0.00004 -0.00029
Cl26 -0.00029 -0.00005 -0.00034
Cl27 0.00017 0.00001 0.00002
Cl28 -0.00011 -0.00653 -0.00003
Cl29 0.00012 -0.00057 0.00020
Cl30 0.00004 -0.00071 0.00024
Cl31 -0.00036 0.00001 0.00033
Cl32 0.00009 0.00009 -0.00037
Cl33 -0.00064 -0.00178 0.00410
Cl34 0.00099 -0.00157 -0.00342
Cl35 0.00004 -0.00003 -0.00008
Cl36 -0.00492 -0.00223 -0.00039
Ca1 0.00080 -0.03508 -0.00063
Ca2 0.00182 0.00080 0.00005
Ca3 -0.00054 -0.00052 -0.00195
Ca4 -0.00053 -0.00028 -0.00191
Rb1 0.00057 -0.00190 -0.00090
Rb2 0.00070 -0.00161 0.00090
Rb3 0.00009 -0.00021 0.00011
Rb4 0.00007 0.00024 0.00013
Rb5 -0.00089 0.00119 -0.00004
Rb6 -0.00067 0.00106 -0.00030
Rb7 -0.00050 -0.00215 -0.00005
Rb8 -0.00058 -0.00234 0.00031
Rb9 -0.00011 -0.00024 0.00015
Rb10 -0.00008 0.00017 0.00011
Rb11 0.00086 0.00162 0.00003
Rb12 0.00065 0.00155 0.00013
Sr1 0.00024 0.00003 0.00189
Sr2 0.00006 0.00013 -0.00032
Sr3 0.00021 0.00001 0.00077
Sr4 -0.00338 -0.03512 0.00035
Cd1 0.00038 -0.00019 0.00192
Cd2 0.00077 0.00127 -0.00035
Cd3 -0.00003 0.00022 0.00013
Cd4 0.00012 0.00009 0.00010

Cl3 moved by 0.00474 0.00006 0.01423; energy -133003.364587
Cl1 0.00007 -0.00005 0.00024
Cl2 -0.00015 0.00001 0.00065
Cl3 -0.00295 -0.00052 -0.00989
Cl4 -0.00056 -0.00325 0.00190
Cl5 -0.00025 -0.00009 0.00025
Cl6 0.00170 -0.00168 -0.00104
Cl7 -0.00096 0.00313 0.00230
Cl8 -0.00045 0.00008 0.00039
Cl9 0.00003 -0.00007 0.00074
Cl10 0.00014 -0.00007 -0.00045
Cl11 0.00007 0.00015 0.00020
Cl12 -0.00003 0.00038 0.00037
Cl13 0.00020 -0.00030 0.00039
Cl14 0.00020 0.00023 0.00027
Cl15 0.00006 -0.00011 -0.00022
Cl16 -0.00007 0.00016 -0.00050
Cl17 0.00015 0.00000 0.00054
Cl18 0.00130 -0.00145 -0.00061
Cl19 -0.00007 -0.00002 0.00066
Cl20 0.00013 0.00014 0.00049
Cl21 0.00040 0.00007 -0.00068
Cl22 -0.00009 -0.00017 -0.00072
Cl23 0.00035 -0.00009 0.00039
Cl24 0.00169 0.00210 -0.00100
Cl25 0.00003 0.00015 -0.00035
Cl26 0.00041 0.00025 0.00043
Cl27 0.00015 -0.00004 0.00080
Cl28 0.00029 0.00005 -0.00032
Cl29 0.00009 -0.00019 0.00032
Cl30 0.00003 -0.00016 0.00033
Cl31 -0.00024 0.00000 0.00038
Cl32 -0.00023 0.00010 0.00026
Cl33 -0.00056 -0.00196 0.00086
Cl34 -0.00046 0.00197 0.00069
Cl35 0.00001 -0.00008 0.00047
Cl36 0.00117 0.00111 -0.00064
Ca1 0.00118 0.00015 0.00389
Ca2 -0.00132 -0.00012 0.00170
Ca3 -0.00021 0.00035 -0.00175
Ca4 0.00005 0.00024 -0.00134
Rb1 0.00141 0.00003 0.00017
Rb2 -0.00197 -0.00003 -0.00103
Rb3 0.00019 0.00007 -0.00052
Rb4 0.00007 0.00001 -0.00038
Rb5 -0.00001 0.00012 0.00028
Rb6 0.00015 0.00000 0.00009
Rb7 0.00005 0.00006 0.00076
Rb8 0.00050 -0.00002 0.00148
Rb9 -0.00023 0.00000 -0.00053
Rb10 -0.00011 -0.00009 -0.00040
Rb11 0.00019 0.00003 0.00038
Rb12 -0.00002 -0.00012 0.00001
Sr1 -0.00027 -0.00041 -0.00108
Sr2 -0.00021 0.00003 -0.00057
Sr3 0.00006 -0.00018 -0.00017
Sr4 0.00043 0.00032 0.00255
Cd1 0.00007 -0.00021 -0.00168
Cd2 -0.00134 0.00003 0.00117
Cd3 -0.00013 0.00015 -0.00026
Cd4 -0.00013 -0.00018 -0.00062

Cl3 moved by -0.00474 -0.00006 -0.01423; energy -133003.364584
Cl1 -0.00002 0.00007 -0.00060
Cl2 0.00006 -0.00004 -0.00066
Cl3 0.00315 0.00072 0.01015
Cl4 0.00041 0.00329 -0.00171
Cl5 0.00029 0.00006 -0.00058
Cl6 -0.00179 0.00174 0.00097
Cl7 0.00086 -0.00317 -0.00198
Cl8 0.00012 -0.00002 -0.00035
Cl9 0.00004 -0.00017 -0.00113
Cl10 -0.00013 0.00004 0.00062
Cl11 0.00001 -0.00023 -0.00038
Cl12 -0.00011 -0.00020 -0.00039
Cl13 -0.00013 0.00036 -0.00035
Cl14 -0.00024 -0.00020 -0.00028
Cl15 0.00004 0.00009 0.00066
Cl16 0.00012 -0.00015 0.00045
Cl17 0.00007 -0.00009 -0.00095
Cl18 -0.00108 0.00147 0.00078
Cl19 -0.00011 0.00000 -0.00101
Cl20 -0.00017 0.00002 -0.00035
Cl21 -0.00047 0.00009 0.00083
Cl22 0.00001 0.00022 0.00004
Cl23 -0.00030 0.00019 -0.00033
Cl24 -0.00159 -0.00212 0.00098
Cl25 -0.00011 -0.00009 0.00047
Cl26 -0.00019 -0.00027 -0.00048
Cl27 0.00013 0.00005 -0.00113
Cl28 -0.00021 -0.00015 0.00053
Cl29 0.00001 0.00033 -0.00053
Cl30 -0.00002 0.00019 -0.00022
Cl31 0.00001 0.00008 -0.00033
Cl32 0.00003 0.00000 -0.00053
Cl33 0.00051 0.00187 -0.00043
Cl34 0.00040 -0.00210 -0.00070
Cl35 -0.00005 0.00002 -0.00103
Cl36 -0.00116 -0.00108 0.00074
Ca1 -0.00102 0.00000 -0.00400
Ca2 0.00154 0.00002 -0.00098
Ca3 0.00013 -0.00053 0.00169
Ca4 0.00005 -0.00051 0.00126
Rb1 -0.00136 0.00001 -0.00043
Rb2 0.00208 -0.00005 0.00107
Rb3 0.00000 0.00005 0.00079
Rb4 0.00005 0.00001 0.00063
Rb5 0.00001 -0.00015 -0.00020
Rb6 -0.00013 -0.00002 -0.00043
Rb7 -0.00030 0.00001 -0.00114
Rb8 -0.00043 -0.00011 -0.00147
Rb9 0.00001 -0.00004 0.00074
Rb10 -0.00006 -0.00004 0.00062
Rb11 -0.00012 0.00007 -0.00029
Rb12 -0.00003 0.00015 -0.00031
Sr1 0.00001 0.00067 0.00169
Sr2 0.00013 -0.00011 0.00056
Sr3 0.00019 -0.00013 0.00107
Sr4 -0.00057 -0.00049 -0.00322
Cd1 0.00021 0.00039 0.00172
Cd2 0.00119 -0.00011 -0.00168
Cd3 -0.00010 0.00002 0.00101
Cd4 0.00014 0.00005 0.00048

Cl4 moved by 0.01500 0.00003 0.00002; energy -133003.364513
Cl1 0.00047 0.00011 -0.00029
Cl2 -0.00004 0.00007 -0.00003
Cl3 -0.00093 0.00054 -0.00012
Cl4 -0.01999 -0.00321 -0.00045
Cl5 0.00121 -0.00036 -0.00342
Cl6 0.00439 0.00042 -0.00335
Cl7 -0.00011 0.00003 -0.00045
Cl8 -0.00016 0.00004 -0.00007
Cl9 0.00036 -0.00009 -0.00001
Cl10 -0.00095 -0.00097 -0.00052
Cl11 0.00060 -0.00010 -0.00031
Cl12 -0.00008 0.00001 -0.00002
Cl13 0.00004 0.00000 0.00004
Cl14 -0.00007 0.00051 -0.00029
Cl15 0.00002 -0.00006 0.00023
Cl16 0.00016 -0.00049 0.00002
Cl17 0.00012 0.00003 -0.00022
Cl18 0.00015 -0.00007 0.00011
Cl19 -0.00083 0.00128 0.00062
Cl20 -0.00003 0.00016 0.00010
Cl21 0.00038 0.00009 0.00020
Cl22 0.00201 -0.00010 -0.00050
Cl23 0.00411 0.00014 0.00245
Cl24 0.00123 -0.00005 0.00296
Cl25 0.00033 0.00001 -0.00002
Cl26 0.00014 -0.00001 0.00009
Cl27 0.00010 0.00000 0.00067
Cl28 0.00067 -0.00008 0.00030
Cl29 -0.00088 -0.00073 0.00050
Cl30 0.00000 -0.00007 0.00009
Cl31 -0.00012 0.00001 0.00002
Cl32 -0.00012 -0.00006 -0.00018
Cl33 -0.00002 -0.00001 0.00028
Cl34 0.00006 -0.00042 -0.00005
Cl35 -0.00003 -0.00007 -0.00029
Cl36 -0.00011 0.00041 0.00023
Ca1 0.00466 0.00009 -0.00706
Ca2 -0.00280 0.00009 -0.00017
Ca3 0.00446 0.00045 0.00753
Ca4 0.00004 -0.00013 -0.00008
Rb1 -0.00002 -0.00020 0.00003
Rb2 -0.00120 -0.00150 -0.00005
Rb3 0.00013 0.00026 0.00034
Rb4 0.00016 -0.00018 0.00031
Rb5 -0.00080 0.00168 0.00015
Rb6 -0.00006 0.00016 -0.00003
Rb7 0.00001 0.00025 -0.00032
Rb8 0.00213 -0.00134 -0.00008
Rb9 -0.00020 -0.00015 -0.00002
Rb10 -0.00016 0.00012 -0.00008
Rb11 0.00449 0.00377 0.00049
Rb12 0.00005 -0.00018 -0.00037
Sr1 -0.00025 -0.00029 0.00051
Sr2 -0.00004 -0.00005 -0.00002
Sr3 0.00024 0.00019 0.00066
Sr4 -0.00020 -0.00019 -0.00050
Cd1 0.00019 0.00008 0.00017
Cd2 0.00003 0.00031 -0.00044
Cd3 -0.00302 -0.00008 0.00100
Cd4 0.00006 -0.00006 -0.00030

Cl4 moved by -0.01500 -0.00003 -0.00002; energy -133003.364513
Cl1 -0.00043 -0.00008 -0.00008
Cl2 -0.00005 -0.00009 0.00001
Cl3 0.00091 -0.00042 0.00030
Cl4 0.02023 0.00345 0.00061
Cl5 -0.00118 0.00034 0.00314
Cl6 -0.00439 -0.00035 0.00322
Cl7 -0.00001 -0.00001 0.00082
Cl8 -0.00018 0.00003 0.00011
Cl9 -0.00029 -0.00015 -0.00037
Cl10 0.00095 0.00094 0.00072
Cl11 -0.00052 0.00001 0.00014
Cl12 -0.00006 0.00016 0.00000
Cl13 0.00003 0.00006 0.00000
Cl14 0.00003 -0.00048 0.00029
Cl15 0.00008 0.00004 0.00020
Cl16 -0.00011 0.00050 -0.00006
Cl17 0.00010 -0.00012 -0.00019
Cl18 0.00008 0.00009 0.00005
Cl19 0.00064 -0.00132 -0.00098
Cl20 -0.00002 0.00001 0.00003
Cl21 -0.00045 0.00008 -0.00005
Cl22 -0.00211 0.00015 -0.00018
Cl23 -0.00400 -0.00004 -0.00233
Cl24 -0.00115 0.00003 -0.00303
Cl25 -0.00040 0.00005 0.00012
Cl26 0.00008 0.00000 -0.00015
Cl27 0.00018 0.00001 -0.00103
Cl28 -0.00059 0.00000 -0.00009
Cl29 0.00097 0.00090 -0.00072
Cl30 0.00001 0.00010 0.00001
Cl31 -0.00011 0.00008 0.00003
Cl32 -0.00008 0.00015 -0.00009
Cl33 -0.00004 -0.00010 0.00015
Cl34 -0.00010 0.00027 0.00003
Cl35 -0.00001 0.00001 -0.00027
Cl36 0.00013 -0.00038 -0.00013
Ca1 -0.00460 -0.00019 0.00707
Ca2 0.00302 -0.00020 0.00090
Ca3 -0.00466 -0.00065 -0.00767
Ca4 0.00006 -0.00014 0.00000
Rb1 0.00006 0.00024 -0.00027
Rb2 0.00131 0.00140 0.00008
Rb3 0.00006 -0.00014 -0.00008
Rb4 -0.00004 0.00021 -0.00006
Rb5 0.00085 -0.00174 -0.00007
Rb6 0.00008 -0.00018 -0.00031
Rb7 -0.00010 -0.00018 0.00010
Rb8 -0.00209 0.00134 0.00004
Rb9 -0.00002 0.00011 0.00021
Rb10 0.00000 -0.00025 0.00030
Rb11 -0.00460 -0.00391 -0.00042
Rb12 -0.00010 0.00022 0.00007
Sr1 -0.00002 0.00057 0.00010
Sr2 -0.00005 -0.00004 0.00001
Sr3 0.00000 -0.00051 0.00023
Sr4 0.00008 0.00028 -0.00017
Cd1 0.00009 0.00009 -0.00014
Cd2 -0.00018 -0.00041 -0.00006
Cd3 0.00278 0.00025 -0.00026
Cd4 -0.00005 -0.00007 0.00017

Cl4 moved by 0.00651 0.01351 0.00001; energy -133003.364487
Cl1 0.00014 0.00020 -0.00012
Cl2 -0.00004 0.00005 -0.00004
Cl3 -0.00004 0.00278 -0.00328
Cl4 -0.01145 -0.02053 -0.00247
Cl5 0.00005 -0.00099 -0.00109
Cl6 0.00225 -0.00070 -0.00171
Cl7 -0.00007 -0.00016 -0.00018
Cl8 -0.00018 -0.00002 0.00000
Cl9 0.00014 -0.00018 -0.00007
Cl10 -0.00105 0.00235 0.00349
Cl11 0.00042 -0.00007 -0.00037
Cl12 -0.00008 0.00000 0.00003
Cl13 0.00002 0.00008 0.00004
Cl14 0.00033 0.00097 -0.00037
Cl15 0.00011 0.00027 0.00058
Cl16 -0.00025 0.00071 -0.00011
Cl17 0.00017 0.00022 0.00002
Cl18 -0.00040 0.00042 0.00011
Cl19 0.00052 0.00358 0.00361
Cl20 -0.00004 0.00016 0.00013
Cl21 0.00002 0.00024 0.00001
Cl22 0.00075 -0.00058 -0.00046
Cl23 0.00184 -0.00064 0.00104
Cl24 0.00055 -0.00086 0.00128
Cl25 0.00013 -0.00005 0.00002
Cl26 0.00013 -0.00007 0.00005
Cl27 0.00015 -0.00020 0.00055
Cl28 0.00047 -0.00001 0.00044
Cl29 -0.00096 0.00171 -0.00350
Cl30 0.00000 -0.00008 0.00005
Cl31 -0.00013 0.00008 0.00003
Cl32 -0.00049 0.00039 -0.00012
Cl33 0.00005 0.00019 0.00009
Cl34 -0.00001 0.00066 -0.00009
Cl35 0.00003 0.00020 -0.00051
Cl36 0.00033 0.00083 0.00023
Ca1 0.00222 0.00326 -0.00416
Ca2 -0.00123 0.00039 0.00020
Ca3 0.00230 0.00373 0.00538
Ca4 0.00010 -0.00022 0.00012
Rb1 -0.00022 -0.00012 0.00010
Rb2 -0.00181 -0.00133 0.00003
Rb3 0.00026 0.00010 0.00002
Rb4 -0.00013 0.00003 0.00043
Rb5 0.00109 0.00034 0.00008
Rb6 0.00018 0.00013 -0.00035
Rb7 0.00021 0.00012 0.00003
Rb8 -0.00027 0.00220 0.00007
Rb9 -0.00035 -0.00009 -0.00017
Rb10 0.00009 0.00008 0.00022
Rb11 0.00547 0.00629 0.00068
Rb12 -0.00019 -0.00001 -0.00049
Sr1 -0.00035 -0.00164 0.00038
Sr2 0.00003 -0.00015 -0.00028
Sr3 0.00036 -0.00152 0.00064
Sr4 -0.00037 -0.00165 -0.00037
Cd1 0.00016 0.00019 0.00007
Cd2 0.00012 -0.00147 -0.00033
Cd3 -0.00114 0.00034 0.00067
Cd4 0.00005 0.00004 -0.00028

Cl4 moved by -0.00651 -0.01351 -0.00001; energy -133003.364484
Cl1 -0.00010 -0.00018 -0.00024
Cl2 -0.00005 -0.00008 0.00003
Cl3 0.00002 -0.00260 0.00337
Cl4 0.01191 0.02113 0.00264
Cl5 0.00001 0.00096 0.00075
Cl6 -0.00233 0.00075 0.00165
Cl7 -0.00006 0.00018 0.00055
Cl8 -0.00016 0.00009 0.00004
Cl9 -0.00007 -0.00006 -0.00032
Cl10 0.00107 -0.00243 -0.00336
Cl11 -0.00035 0.00000 0.00020
Cl12 -0.00006 0.00017 -0.00006
Cl13 0.00005 -0.00002 0.00000
Cl14 -0.00037 -0.00095 0.00038
Cl15 -0.00001 -0.00030 -0.00016
Cl16 0.00030 -0.00070 0.00007
Cl17 0.00006 -0.00032 -0.00042
Cl18 0.00062 -0.00040 0.00005
Cl19 -0.00068 -0.00355 -0.00388
Cl20 -0.00001 0.00001 0.00000
Cl21 -0.00009 -0.00008 0.00015
Cl22 -0.00083 0.00063 -0.00021
Cl23 -0.00181 0.00074 -0.00098
Cl24 -0.00045 0.00085 -0.00131
Cl25 -0.00020 0.00012 0.00008
Cl26 0.00008 0.00006 -0.00010
Cl27 0.00013 0.00021 -0.00090
Cl28 -0.00039 -0.00006 -0.00024
Cl29 0.00107 -0.00158 0.00334
Cl30 0.00001 0.00012 0.00006
Cl31 -0.00011 0.00000 0.00001
Cl32 0.00029 -0.00029 -0.00015
Cl33 -0.00010 -0.00031 0.00034
Cl34 -0.00005 -0.00081 0.00007
Cl35 -0.00007 -0.00026 -0.00004
Cl36 -0.00032 -0.00081 -0.00013
Ca1 -0.00211 -0.00342 0.00423
Ca2 0.00145 -0.00050 0.00053
Ca3 -0.00245 -0.00398 -0.00559
Ca4 0.00000 -0.00005 -0.00020
Rb1 0.00026 0.00016 -0.00033
Rb2 0.00191 0.00124 -0.00001
Rb3 -0.00007 0.00003 0.00024
Rb4 0.00025 -0.00001 -0.00018
Rb5 -0.00108 -0.00038 0.00000
Rb6 -0.00016 -0.00016 0.00001
Rb7 -0.00029 -0.00005 -0.00025
Rb8 0.00033 -0.00226 -0.00011
Rb9 0.00013 0.00005 0.00036
Rb10 -0.00026 -0.00021 -0.00001
Rb11 -0.00586 -0.00665 -0.00064
Rb12 0.00014 0.00004 0.00020
Sr1 0.00009 0.00190 0.00023
Sr2 -0.00012 0.00007 0.00028
Sr3 -0.00012 0.00121 0.00025
Sr4 0.00024 0.00173 -0.00029
Cd1 0.00012 -0.00002 -0.00005
Cd2 -0.00027 0.00140 -0.00017
Cd3 0.00092 -0.00017 0.00008
Cd4 -0.00004 -0.00017 0.00015

Cl4 moved by 0.00474 0.00006 0.01423; energy -133003.363944
Cl1 0.00005 0.00065 -0.00054
Cl2 -0.00003 -0.00027 0.00085
Cl3 -0.00055 -0.00489 0.00191
Cl4 -0.00738 -0.00363 -0.09895
Cl5 -0.00497 0.00049 0.00251
Cl6 -0.00358 -0.00024 -0.00034
Cl7 -0.00059 -0.00015 0.00597
Cl8 -0.00088 0.00005 0.00107
Cl9 0.00000 -0.00008 0.00161
Cl10 -0.00103 0.00586 0.00240
Cl11 0.00020 -0.00073 -0.00044
Cl12 -0.00005 0.00029 0.00085
Cl13 -0.00001 -0.00001 0.00062
Cl14 -0.00004 0.00024 -0.00082
Cl15 0.00012 0.00032 0.00137
Cl16 -0.00004 -0.00001 -0.00191
Cl17 0.00004 0.00015 0.00064
Cl18 -0.00005 0.00010 0.00007
Cl19 0.00059 0.00574 0.00164
Cl20 -0.00006 0.00045 0.00093
Cl21 0.00015 -0.00050 -0.00020
Cl22 0.00065 -0.00002 -0.00321
Cl23 0.00616 0.00004 0.00120
Cl24 0.00502 -0.00006 0.00424
Cl25 0.00017 0.00005 0.00143
Cl26 0.00079 0.00000 0.00111
Cl27 0.00044 0.00000 0.00598
Cl28 0.00032 0.00030 -0.00020
Cl29 0.00058 -0.00581 0.00320
Cl30 0.00000 -0.00032 0.00091
Cl31 -0.00009 0.00004 0.00062
Cl32 -0.00006 -0.00004 -0.00017
Cl33 0.00002 -0.00025 0.00111
Cl34 -0.00006 -0.00014 -0.00157
Cl35 0.00002 -0.00033 0.00065
Cl36 0.00006 0.00024 -0.00039
Ca1 -0.00339 -0.00077 0.03110
Ca2 -0.00129 0.00013 0.00133
Ca3 0.00743 0.00255 0.03626
Ca4 0.00000 0.00012 -0.00163
Rb1 0.00043 0.00030 -0.00090
Rb2 -0.00049 -0.00051 0.00215
Rb3 0.00040 -0.00038 -0.00089
Rb4 0.00055 0.00043 -0.00093
Rb5 -0.00006 0.00046 0.00267
Rb6 0.00047 -0.00029 -0.00106
Rb7 -0.00043 0.00061 -0.00131
Rb8 0.00072 -0.00056 0.00257
Rb9 -0.00052 -0.00037 -0.00080
Rb10 -0.00061 0.00035 -0.00095
Rb11 0.00159 0.00140 0.00275
Rb12 -0.00038 -0.00053 -0.00133
Sr1 -0.00003 -0.00141 0.00107
Sr2 0.00004 -0.00028 -0.00163
Sr3 0.00013 0.00167 0.00159
Sr4 -0.00005 0.00149 0.00039
Cd1 -0.00015 0.00009 -0.00336
Cd2 -0.00009 -0.00199 0.00056
Cd3 -0.00053 0.00000 0.00160
Cd4 0.00030 -0.00004 -0.00344

Cl4 moved by -0.00474 -0.00006 -0.01423; energy -133003.363947
Cl1 -0.00001 -0.00062 0.00016
Cl2 -0.00006 0.00025 -0.00087
Cl3 0.00054 0.00508 -0.00175
Cl4 0.00612 0.00344 0.09850
Cl5 0.00496 -0.00051 -0.00284
Cl6 0.00348 0.00030 0.00034
Cl7 0.00047 0.00017 -0.00568
Cl8 0.00054 0.00002 -0.00103
Cl9 0.00007 -0.00016 -0.00200
Cl10 0.00105 -0.00597 -0.00222
Cl11 -0.00012 0.00064 0.00025
Cl12 -0.00009 -0.00013 -0.00088
Cl13 0.00008 0.00006 -0.00058
Cl14 0.00000 -0.00021 0.00080
Cl15 -0.00003 -0.00035 -0.00093
Cl16 0.00009 0.00001 0.00187
Cl17 0.00018 -0.00024 -0.00106
Cl18 0.00028 -0.00008 0.00009
Cl19 -0.00076 -0.00570 -0.00199
Cl20 0.00001 -0.00028 -0.00079
Cl21 -0.00022 0.00067 0.00037
Cl22 -0.00070 0.00007 0.00253
Cl23 -0.00603 0.00007 -0.00113
Cl24 -0.00502 0.00005 -0.00438
Cl25 -0.00025 0.00001 -0.00131
Cl26 -0.00057 -0.00001 -0.00116
Cl27 -0.00015 0.00001 -0.00622
Cl28 -0.00024 -0.00038 0.00042
Cl29 -0.00048 0.00587 -0.00338
Cl30 0.00001 0.00035 -0.00080
Cl31 -0.00015 0.00005 -0.00057
Cl32 -0.00014 0.00013 -0.00011
Cl33 -0.00008 0.00013 -0.00067
Cl34 0.00000 -0.00001 0.00155
Cl35 -0.00005 0.00027 -0.00121
Cl36 -0.00006 -0.00021 0.00050
Ca1 0.00414 0.00076 -0.03360
Ca2 0.00154 -0.00024 -0.00064
Ca3 -0.00697 -0.00249 -0.03337
Ca4 0.00010 -0.00039 0.00155
Rb1 -0.00040 -0.00027 0.00066
Rb2 0.00061 0.00044 -0.00212
Rb3 -0.00021 0.00049 0.00116
Rb4 -0.00042 -0.00040 0.00118
Rb5 0.00009 -0.00051 -0.00259
Rb6 -0.00045 0.00027 0.00072
Rb7 0.00034 -0.00054 0.00109
Rb8 -0.00061 0.00046 -0.00260
Rb9 0.00029 0.00032 0.00100
Rb10 0.00044 -0.00047 0.00116
Rb11 -0.00156 -0.00134 -0.00264
Rb12 0.00034 0.00058 0.00102
Sr1 -0.00023 0.00166 -0.00043
Sr2 -0.00013 0.00020 0.00162
Sr3 0.00011 -0.00197 -0.00068
Sr4 -0.00008 -0.00141 -0.00108
Cd1 0.00043 0.00008 0.00341
Cd2 -0.00006 0.00191 -0.00108
Cd3 0.00029 0.00017 -0.00082
Cd4 -0.00028 -0.00009 0.00327

Cl5 moved by 0.01500 0.00003 0.00002; energy -133003.363960
Cl1 0.00624 -0.01137 0.00071
Cl2 -0.00015 -0.00059 -0.00032
Cl3 -0.00001 0.00044 -0.00021
Cl4 0.00112 -0.00051 -0.00556
Cl5 -0.09392 -0.00001 0.00027
Cl6 0.00092 0.00010 -0.00009
Cl7 -0.00004 0.00001 -0.00015
Cl8 -0.00162 0.00006 0.00011
Cl9 0.00553 0.00012 -0.00947
Cl10 0.00003 -0.00048 -0.00019
Cl11 0.00407 0.01149 0.00061
Cl12 -0.00017 0.00068 -0.00039
Cl13 0.00004 0.00001 0.00001
Cl14 0.00014 0.00000 0.00009
Cl15 0.00005 -0.00002 0.00020
Cl16 -0.00005 -0.00044 0.00013
Cl17 0.00008 0.00044 -0.00030
Cl18 0.00010 -0.00001 0.00008
Cl19 0.00334 0.00600 -0.00130
Cl20 -0.00005 0.00061 0.00045
Cl21 -0.00001 -0.00034 0.00034
Cl22 0.00205 0.00007 0.00863
Cl23 0.00640 -0.00017 -0.00047
Cl24 -0.00067 0.00002 -0.00001
Cl25 0.00002 0.00005 0.00042
Cl26 0.00172 0.00002 -0.00013
Cl27 0.00467 -0.00032 0.00616
Cl28 0.00010 0.00037 0.00035
Cl29 0.00223 -0.00565 -0.00047
Cl30 -0.00003 -0.00055 0.00041
Cl31 -0.00011 0.00001 0.00001
Cl32 -0.00011 0.00007 -0.00015
Cl33 -0.00003 -0.00009 0.00020
Cl34 0.00001 0.00048 0.00010
Cl35 -0.00003 -0.00064 -0.00045
Cl36 0.00003 -0.00001 0.00006
Ca1 -0.00018 -0.00012 0.00202
Ca2 -0.00029 -0.00014 -0.00178
Ca3 0.02940 -0.00161 -0.00433
Ca4 0.00006 0.00039 0.00002
Rb1 0.00004 0.00001 -0.00013
Rb2 -0.00133 -0.00007 -0.00009
Rb3 0.00182 -0.00072 -0.00057
Rb4 0.00214 0.00059 -0.00025
Rb5 -0.00100 0.00023 0.00021
Rb6 0.00003 0.00000 -0.00016
Rb7 -0.00005 0.00005 -0.00010
Rb8 0.00202 -0.00044 0.00045
Rb9 -0.00173 -0.00010 0.00016
Rb10 -0.00166 0.00003 -0.00001
Rb11 0.00150 0.00023 0.00010
Rb12 -0.00006 0.00001 -0.00014
Sr1 -0.00003 -0.00445 0.00006
Sr2 -0.00006 -0.00054 0.00002
Sr3 0.00055 0.00443 0.00045
Sr4 -0.00008 -0.00036 -0.00032
Cd1 0.00096 0.00012 0.00300
Cd2 -0.00008 0.00041 -0.00029
Cd3 0.02568 0.00221 0.00500
Cd4 0.00046 0.00001 -0.00299

Cl5 moved by -0.01500 -0.00003 -0.00002; energy -133003.363957
Cl1 -0.00629 0.01164 -0.00109
Cl2 0.00006 0.00057 0.00031
Cl3 -0.00002 -0.00029 0.00036
Cl4 -0.00128 0.00059 0.00570
Cl5 0.09436 0.00047 0.00055
Cl6 -0.00100 -0.00004 0.00004
Cl7 -0.00007 0.00001 0.00049
Cl8 0.00129 0.00000 -0.00009
Cl9 -0.00555 -0.00037 0.00928
Cl10 -0.00002 0.00042 0.00036
Cl11 -0.00401 -0.01177 -0.00080
Cl12 0.00003 -0.00052 0.00036
Cl13 0.00003 0.00005 0.00003
Cl14 -0.00018 0.00003 -0.00010
Cl15 0.00005 -0.00001 0.00023
Cl16 0.00010 0.00045 -0.00018
Cl17 0.00015 -0.00053 -0.00011
Cl18 0.00012 0.00003 0.00008
Cl19 -0.00349 -0.00596 0.00093
Cl20 0.00000 -0.00043 -0.00032
Cl21 -0.00006 0.00051 -0.00019
Cl22 -0.00211 -0.00002 -0.00942
Cl23 -0.00619 0.00028 0.00053
Cl24 0.00076 -0.00004 -0.00002
Cl25 -0.00009 0.00002 -0.00031
Cl26 -0.00151 -0.00003 0.00008
Cl27 -0.00432 0.00032 -0.00639
Cl28 -0.00002 -0.00045 -0.00014
Cl29 -0.00213 0.00575 0.00027
Cl30 0.00004 0.00057 -0.00030
Cl31 -0.00013 0.00007 0.00003
Cl32 -0.00009 0.00001 -0.00011
Cl33 -0.00003 -0.00003 0.00023
Cl34 -0.00006 -0.00063 -0.00012
Cl35 -0.00001 0.00059 -0.00009
Cl36 -0.00002 0.00003 0.00004
Ca1 0.00036 0.00002 -0.00213
Ca2 0.00052 0.00003 0.00251
Ca3 -0.02678 0.00122 0.00374
Ca4 0.00003 -0.00066 -0.00010
Rb1 0.00000 0.00003 -0.00011
Rb2 0.00144 -0.00002 0.00012
Rb3 -0.00162 0.00084 0.00084
Rb4 -0.00201 -0.00059 0.00050
Rb5 0.00100 -0.00025 -0.00013
Rb6 -0.00002 -0.00003 -0.00017
Rb7 -0.00004 0.00002 -0.00012
Rb8 -0.00189 0.00033 -0.00052
Rb9 0.00151 0.00005 0.00003
Rb10 0.00149 -0.00015 0.00022
Rb11 -0.00143 -0.00014 -0.00003
Rb12 0.00001 0.00003 -0.00016
Sr1 -0.00023 0.00471 0.00055
Sr2 -0.00003 0.00046 -0.00003
Sr3 -0.00031 -0.00474 0.00043
Sr4 -0.00005 0.00044 -0.00035
Cd1 -0.00071 0.00005 -0.00298
Cd2 -0.00006 -0.00048 -0.00021
Cd3 -0.02905 -0.00234 -0.00489
Cd4 -0.00043 -0.00014 0.00284

Cl5 moved by 0.00651 0.01351 0.00001; energy -133003.364407
Cl1 -0.00149 -0.00186 -0.00032
Cl2 -0.00033 -0.00039 0.00007
Cl3 0.00008 0.00016 -0.00015
Cl4 0.00013 -0.00102 -0.00176
Cl5 -0.04070 -0.01840 -0.00451
Cl6 0.00035 -0.00002 -0.00003
Cl7 -0.00005 -0.00005 0.00005
Cl8 -0.00079 -0.00044 -0.00001
Cl9 0.00273 -0.00092 -0.00474
Cl10 -0.00002 -0.00016 0.00002
Cl11 0.00588 0.01011 0.00078
Cl12 0.00002 0.00035 -0.00033
Cl13 0.00002 0.00014 -0.00003
Cl14 -0.00004 0.00083 0.00004
Cl15 0.00006 0.00003 0.00022
Cl16 -0.00010 0.00018 -0.00004
Cl17 0.00032 0.00078 -0.00030
Cl18 0.00012 0.00006 0.00005
Cl19 0.00431 0.00416 -0.00126
Cl20 0.00012 0.00023 0.00037
Cl21 -0.00007 -0.00016 0.00014
Cl22 0.00098 -0.00093 0.00404
Cl23 0.00258 -0.00057 -0.00016
Cl24 -0.00026 -0.00008 0.00001
Cl25 -0.00001 -0.00002 0.00022
Cl26 0.00083 -0.00007 -0.00010
Cl27 0.00203 -0.00097 0.00245
Cl28 0.00011 0.00016 0.00028
Cl29 -0.00172 -0.00012 0.00011
Cl30 -0.00016 -0.00022 0.00004
Cl31 -0.00009 0.00053 0.00025
Cl32 -0.00002 0.00111 -0.00030
Cl33 -0.00005 -0.00001 0.00023
Cl34 0.00011 0.00064 0.00011
Cl35 -0.00027 0.00031 -0.00033
Cl36 -0.00001 0.00014 0.00009
Ca1 -0.00003 0.00007 0.00069
Ca2 -0.00007 0.00003 -0.00063
Ca3 0.01003 0.00253 -0.00141
Ca4 0.00036 -0.00024 -0.00002
Rb1 0.00002 0.00005 -0.00018
Rb2 -0.00054 0.00003 0.00039
Rb3 0.00049 0.00437 0.00368
Rb4 0.00093 0.00250 -0.00092
Rb5 -0.00044 0.00004 -0.00023
Rb6 0.00002 -0.00001 -0.00012
Rb7 -0.00003 0.00005 -0.00011
Rb8 0.00091 -0.00049 0.00159
Rb9 -0.00075 -0.00001 -0.00021
Rb10 -0.00080 -0.00010 0.00043
Rb11 0.00064 -0.00047 -0.00124
Rb12 -0.00004 -0.00002 -0.00014
Sr1 -0.00047 -0.00452 0.00005
Sr2 -0.00037 -0.00057 0.00007
Sr3 0.00065 -0.00072 0.00042
Sr4 -0.00013 -0.00032 -0.00032
Cd1 0.00053 0.00047 0.00144
Cd2 -0.00001 0.00002 -0.00019
Cd3 0.01433 0.00352 0.00304
Cd4 0.00021 0.00029 -0.00128

Cl5 moved by -0.00651 -0.01351 -0.00001; energy -133003.364406
Cl1 0.00154 0.00184 -0.00004
Cl2 0.00024 0.00037 -0.00009
Cl3 -0.00010 -0.00002 0.00030
Cl4 -0.00029 0.00110 0.00196
Cl5 0.04129 0.01845 0.00403
Cl6 -0.00043 0.00009 -0.00002
Cl7 -0.00007 0.00007 0.00030
Cl8 0.00046 0.00051 0.00004
Cl9 -0.00266 0.00069 0.00437
Cl10 0.00002 0.00011 0.00016
Cl11 -0.00597 -0.01041 -0.00099
Cl12 -0.00015 -0.00017 0.00031
Cl13 0.00005 -0.00008 0.00007
Cl14 0.00000 -0.00080 -0.00004
Cl15 0.00004 -0.00006 0.00021
Cl16 0.00015 -0.00018 0.00000
Cl17 -0.00009 -0.00087 -0.00011
Cl18 0.00011 -0.00004 0.00011
Cl19 -0.00438 -0.00413 0.00088
Cl20 -0.00016 -0.00006 -0.00024
Cl21 0.00000 0.00032 0.00001
Cl22 -0.00104 0.00099 -0.00470
Cl23 -0.00253 0.00068 0.00023
Cl24 0.00035 0.00006 -0.00004
Cl25 -0.00006 0.00008 -0.00011
Cl26 -0.00062 0.00006 0.00005
Cl27 -0.00175 0.00096 -0.00278
Cl28 -0.00003 -0.00023 -0.00007
Cl29 0.00181 0.00028 -0.00031
Cl30 0.00017 0.00025 0.00006
Cl31 -0.00015 -0.00045 -0.00020
Cl32 -0.00019 -0.00102 0.00003
Cl33 -0.00001 -0.00010 0.00020
Cl34 -0.00016 -0.00079 -0.00014
Cl35 0.00024 -0.00037 -0.00023
Cl36 0.00002 -0.00012 0.00002
Ca1 0.00020 -0.00017 -0.00081
Ca2 0.00029 -0.00014 0.00135
Ca3 -0.00990 -0.00281 0.00131
Ca4 -0.00026 -0.00003 -0.00007
Rb1 0.00002 -0.00001 -0.00006
Rb2 0.00065 -0.00011 -0.00037
Rb3 -0.00033 -0.00409 -0.00322
Rb4 -0.00081 -0.00264 0.00130
Rb5 0.00044 -0.00007 0.00030
Rb6 0.00000 -0.00002 -0.00022
Rb7 -0.00005 0.00002 -0.00011
Rb8 -0.00077 0.00038 -0.00165
Rb9 0.00052 -0.00003 0.00041
Rb10 0.00064 -0.00003 -0.00022
Rb11 -0.00058 0.00056 0.00133
Rb12 -0.00001 0.00005 -0.00016
Sr1 0.00021 0.00478 0.00057
Sr2 0.00028 0.00049 -0.00008
Sr3 -0.00040 0.00041 0.00048
Sr4 0.00000 0.00040 -0.00035
Cd1 -0.00025 -0.00030 -0.00141
Cd2 -0.00014 -0.00010 -0.00031
Cd3 -0.01521 -0.00318 -0.00241
Cd4 -0.00019 -0.00042 0.00115

Cl5 moved by 0.00474 0.00006 0.01423; energy -133003.364443
Cl1 0.00276 -0.00488 -0.00125
Cl2 -0.00033 0.00004 0.00031
Cl3 -0.00011 -0.00007 0.00044
Cl4 -0.00279 0.00040 0.00201
Cl5 -0.02945 -0.00463 -0.02108
Cl6 0.00027 0.00004 0.00047
Cl7 -0.00015 -0.00001 0.00124
Cl8 -0.00062 -0.00006 0.00139
Cl9 -0.00150 -0.00024 -0.00171
Cl10 -0.00005 0.00019 0.00041
Cl11 0.00201 0.00515 -0.00121
Cl12 -0.00023 0.00001 0.00019
Cl13 0.00001 -0.00001 0.00024
Cl14 -0.00001 0.00004 -0.00027
Cl15 0.00009 -0.00002 0.00087
Cl16 0.00010 -0.00028 -0.00009
Cl17 -0.00005 -0.00003 -0.00070
Cl18 0.00009 -0.00003 0.00034
Cl19 0.00031 0.00115 -0.00149
Cl20 0.00016 0.00050 0.00057
Cl21 0.00004 -0.00042 0.00060
Cl22 0.00388 0.00014 0.00793
Cl23 0.00149 0.00002 -0.00070
Cl24 -0.00021 0.00003 0.00061
Cl25 0.00007 0.00006 0.00136
Cl26 0.00059 0.00000 0.00043
Cl27 0.00450 -0.00024 0.00260
Cl28 0.00013 0.00040 0.00060
Cl29 0.00049 -0.00128 -0.00127
Cl30 0.00013 -0.00042 0.00048
Cl31 -0.00008 0.00045 0.00030
Cl32 -0.00007 0.00029 -0.00071
Cl33 -0.00004 -0.00006 0.00081
Cl34 -0.00012 -0.00003 -0.00009
Cl35 0.00008 -0.00036 -0.00080
Cl36 -0.00001 0.00007 0.00024
Ca1 0.00018 -0.00005 -0.00143
Ca2 -0.00023 -0.00015 -0.00244
Ca3 0.00302 -0.00017 0.00341
Ca4 0.00020 -0.00003 -0.00044
Rb1 0.00000 -0.00006 -0.00073
Rb2 -0.00047 0.00029 0.00007
Rb3 0.00029 0.00368 0.00485
Rb4 0.00077 -0.00072 0.00218
Rb5 -0.00026 -0.00028 0.00019
Rb6 0.00002 0.00010 -0.00077
Rb7 -0.00003 0.00004 -0.00071
Rb8 0.00070 0.00136 -0.00048
Rb9 -0.00062 -0.00045 0.00051
Rb10 -0.00060 0.00032 0.00053
Rb11 0.00041 -0.00134 -0.00069
Rb12 -0.00004 0.00001 -0.00069
Sr1 -0.00022 -0.00128 0.00120
Sr2 -0.00017 -0.00024 -0.00045
Sr3 0.00041 0.00144 0.00142
Sr4 -0.00002 -0.00006 -0.00090
Cd1 0.00094 0.00016 -0.00045
Cd2 -0.00009 0.00012 -0.00080
Cd3 0.01481 0.00140 0.00601
Cd4 -0.00041 0.00001 -0.00238

Cl5 moved by -0.00474 -0.00006 -0.01423; energy -133003.364447
Cl1 -0.00272 0.00492 0.00090
Cl2 0.00024 -0.00007 -0.00032
Cl3 0.00009 0.00022 -0.00028
Cl4 0.00269 -0.00031 -0.00185
Cl5 0.03026 0.00451 0.02056
Cl6 -0.00036 0.00003 -0.00052
Cl7 0.00003 0.00003 -0.00089
Cl8 0.00028 0.00012 -0.00132
Cl9 0.00157 0.00000 0.00128
Cl10 0.00005 -0.00024 -0.00023
Cl11 -0.00192 -0.00524 0.00105
Cl12 0.00009 0.00016 -0.00022
Cl13 0.00006 0.00007 -0.00020
Cl14 -0.00003 -0.00001 0.00027
Cl15 0.00001 -0.00001 -0.00044
Cl16 -0.00005 0.00029 0.00005
Cl17 0.00028 -0.00006 0.00029
Cl18 0.00013 0.00005 -0.00018
Cl19 -0.00050 -0.00119 0.00114
Cl20 -0.00021 -0.00032 -0.00043
Cl21 -0.00011 0.00059 -0.00045
Cl22 -0.00407 -0.00009 -0.00880
Cl23 -0.00146 0.00009 0.00077
Cl24 0.00030 -0.00005 -0.00064
Cl25 -0.00015 0.00000 -0.00125
Cl26 -0.00037 -0.00001 -0.00048
Cl27 -0.00410 0.00024 -0.00289
Cl28 -0.00005 -0.00048 -0.00039
Cl29 -0.00041 0.00144 0.00106
Cl30 -0.00012 0.00044 -0.00037
Cl31 -0.00016 -0.00036 -0.00025
Cl32 -0.00013 -0.00019 0.00044
Cl33 -0.00002 -0.00006 -0.00038
Cl34 0.00007 -0.00012 0.00008
Cl35 -0.00012 0.00031 0.00024
Cl36 0.00002 -0.00004 -0.00013
Ca1 -0.00001 -0.00004 0.00131
Ca2 0.00045 0.00004 0.00317
Ca3 -0.00322 0.00000 -0.00346
Ca4 -0.00010 -0.00024 0.00036
Rb1 0.00003 0.00010 0.00049
Rb2 0.00059 -0.00037 -0.00005
Rb3 -0.00013 -0.00335 -0.00442
Rb4 -0.00065 0.00064 -0.00186
Rb5 0.00026 0.00025 -0.00011
Rb6 0.00000 -0.00013 0.00044
Rb7 -0.00005 0.00003 0.00049
Rb8 -0.00058 -0.00147 0.00040
Rb9 0.00040 0.00040 -0.00030
Rb10 0.00043 -0.00045 -0.00031
Rb11 -0.00036 0.00144 0.00077
Rb12 -0.00001 0.00003 0.00040
Sr1 -0.00005 0.00155 -0.00058
Sr2 0.00008 0.00015 0.00045
Sr3 -0.00016 -0.00176 -0.00052
Sr4 -0.00011 0.00015 0.00023
Cd1 -0.00065 0.00001 0.00049
Cd2 -0.00006 -0.00020 0.00030
Cd3 -0.01561 -0.00128 -0.00513
Cd4 0.00042 -0.00014 0.00224

Cl6 moved by 0.01500 0.00003 0.00002; energy -133003.363844
Cl1 -0.00002 0.00043 0.00013
Cl2 -0.00003 -0.00046 0.00026
Cl3 0.00348 -0.00558 0.00077
Cl4 0.00429 0.00047 -0.00505
Cl5 0.00098 -0.00004 -0.00015
Cl6 -0.10935 -0.00192 0.00024
Cl7 0.00117 0.00002 0.00569
Cl8 -0.00111 0.00005 0.00004
Cl9 0.00003 -0.00012 -0.00006
Cl10 0.00195 0.00519 0.00043
Cl11 0.00001 -0.00046 0.00020
Cl12 -0.00002 0.00055 0.00026
Cl13 0.00004 0.00002 0.00003
Cl14 -0.00002 0.00011 0.00004
Cl15 0.00003 0.00057 0.00023
Cl16 0.00005 0.00058 0.00004
Cl17 0.00011 -0.00005 -0.00019
Cl18 0.00030 0.00019 0.00008
Cl19 -0.00019 -0.00042 -0.00046
Cl20 0.00000 0.00052 -0.00018
Cl21 0.00281 0.00579 -0.00070
Cl22 0.00397 0.00007 0.00480
Cl23 -0.00103 -0.00002 0.00008
Cl24 0.01138 -0.00038 -0.00009
Cl25 0.00117 -0.00023 -0.00527
Cl26 0.00131 0.00003 -0.00002
Cl27 0.00013 0.00000 -0.00041
Cl28 0.00286 -0.00585 -0.00047
Cl29 -0.00001 0.00044 -0.00041
Cl30 0.00004 -0.00043 -0.00021
Cl31 -0.00011 0.00004 0.00003
Cl32 -0.00009 0.00006 -0.00014
Cl33 -0.00005 -0.00049 0.00021
Cl34 -0.00011 -0.00048 0.00001
Cl35 -0.00001 -0.00002 -0.00025
Cl36 0.00003 0.00022 0.00003
Ca1 0.03468 0.00249 0.00546
Ca2 0.03865 -0.00035 -0.00535
Ca3 0.00045 0.00006 0.00226
Ca4 0.00006 0.00024 -0.00006
Rb1 0.00174 0.00000 -0.00002
Rb2 0.00179 0.00010 0.00016
Rb3 0.00011 0.00006 0.00009
Rb4 0.00004 0.00001 0.00011
Rb5 0.00203 -0.00005 0.00008
Rb6 0.00145 -0.00012 -0.00028
Rb7 -0.00111 0.00003 -0.00014
Rb8 -0.00136 -0.00002 0.00012
Rb9 -0.00011 -0.00002 0.00007
Rb10 -0.00007 -0.00006 0.00010
Rb11 -0.00140 0.00000 -0.00002
Rb12 -0.00090 0.00001 -0.00013
Sr1 -0.00009 0.00053 0.00033
Sr2 -0.00005 -0.00040 0.00000
Sr3 0.00007 -0.00060 0.00042
Sr4 0.00017 0.00391 -0.00034
Cd1 -0.00020 0.00008 -0.00215
Cd2 0.00010 -0.00438 -0.00033
Cd3 0.00030 0.00019 -0.00196
Cd4 -0.00032 -0.00012 0.00200

Cl6 moved by -0.01500 -0.00003 -0.00002; energy -133003.363845
Cl1 0.00006 -0.00041 -0.00050
Cl2 -0.00006 0.00044 -0.00028
Cl3 -0.00352 0.00580 -0.00062
Cl4 -0.00449 -0.00038 0.00532
Cl5 -0.00094 0.00001 -0.00018
Cl6 0.10922 0.00230 0.00101
Cl7 -0.00127 0.00000 -0.00538
Cl8 0.00078 0.00001 0.00000
Cl9 0.00004 -0.00012 -0.00034
Cl10 -0.00193 -0.00530 -0.00026
Cl11 0.00006 0.00038 -0.00038
Cl12 -0.00012 -0.00038 -0.00029
Cl13 0.00003 0.00004 0.00001
Cl14 -0.00002 -0.00009 -0.00005
Cl15 0.00006 -0.00061 0.00019
Cl16 0.00000 -0.00057 -0.00007
Cl17 0.00011 -0.00004 -0.00022
Cl18 -0.00007 -0.00017 0.00008
Cl19 0.00002 0.00040 0.00010
Cl20 -0.00005 -0.00035 0.00032
Cl21 -0.00287 -0.00555 0.00085
Cl22 -0.00400 -0.00002 -0.00539
Cl23 0.00107 0.00012 -0.00004
Cl24 -0.01129 0.00035 0.00004
Cl25 -0.00126 0.00029 0.00535
Cl26 -0.00109 -0.00004 -0.00004
Cl27 0.00016 0.00001 0.00008
Cl28 -0.00278 0.00571 0.00067
Cl29 0.00011 -0.00030 0.00021
Cl30 -0.00003 0.00045 0.00031
Cl31 -0.00012 0.00005 0.00002
Cl32 -0.00011 0.00004 -0.00013
Cl33 0.00000 0.00037 0.00022
Cl34 0.00005 0.00034 -0.00002
Cl35 -0.00002 -0.00003 -0.00031
Cl36 -0.00002 -0.00020 0.00008
Ca1 -0.03762 -0.00284 -0.00623
Ca2 -0.03525 0.00018 0.00545
Ca3 -0.00055 -0.00025 -0.00234
Ca4 0.00004 -0.00051 -0.00002
Rb1 -0.00170 0.00006 -0.00024
Rb2 -0.00168 -0.00017 -0.00013
Rb3 0.00009 0.00006 0.00017
Rb4 0.00009 0.00001 0.00014
Rb5 -0.00203 0.00001 0.00000
Rb6 -0.00143 0.00007 -0.00008
Rb7 0.00103 0.00003 -0.00007
Rb8 0.00149 -0.00012 -0.00018
Rb9 -0.00011 -0.00002 0.00013
Rb10 -0.00009 -0.00008 0.00012
Rb11 0.00147 0.00012 0.00010
Rb12 0.00085 0.00004 -0.00016
Sr1 -0.00018 -0.00027 0.00029
Sr2 -0.00004 0.00032 0.00000
Sr3 0.00018 0.00029 0.00047
Sr4 -0.00030 -0.00382 -0.00034
Cd1 0.00047 0.00009 0.00219
Cd2 -0.00024 0.00430 -0.00018
Cd3 -0.00051 -0.00002 0.00270
Cd4 0.00033 -0.00001 -0.00213

Cl6 moved by 0.00651 0.01351 0.00001; energy -133003.364381
Cl1 0.00021 0.00010 0.00019
Cl2 -0.00009 -0.00029 0.00006
Cl3 -0.00192 -0.00034 -0.00011
Cl4 0.00218 -0.00066 -0.00253
Cl5 0.00050 -0.00011 -0.00018
Cl6 -0.04918 -0.01824 -0.00170
Cl7 0.00053 -0.00077 0.00285
Cl8 -0.00059 -0.00005 0.00004
Cl9 0.00003 -0.00018 -0.00012
Cl10 0.00343 0.00477 0.00060
Cl11 -0.00007 -0.00025 -0.00007
Cl12 -0.00001 0.00027 0.00017
Cl13 0.00003 0.00021 0.00008
Cl14 -0.00008 0.00059 0.00023
Cl15 0.00013 0.00074 0.00025
Cl16 0.00031 0.00097 0.00009
Cl17 0.00010 0.00000 -0.00019
Cl18 0.00029 0.00098 0.00008
Cl19 -0.00035 -0.00024 -0.00009
Cl20 0.00006 0.00018 -0.00012
Cl21 0.00443 0.00496 -0.00084
Cl22 0.00181 -0.00082 0.00196
Cl23 -0.00051 -0.00045 -0.00004
Cl24 0.00536 -0.00049 0.00001
Cl25 0.00040 -0.00085 -0.00207
Cl26 0.00063 -0.00007 -0.00001
Cl27 0.00014 -0.00006 -0.00029
Cl28 -0.00230 0.00028 0.00035
Cl29 0.00017 0.00024 -0.00042
Cl30 -0.00002 -0.00019 -0.00001
Cl31 -0.00012 0.00010 0.00000
Cl32 -0.00010 0.00018 -0.00019
Cl33 -0.00015 0.00017 0.00023
Cl34 -0.00037 0.00044 -0.00003
Cl35 -0.00001 0.00003 -0.00024
Cl36 0.00011 0.00111 -0.00011
Ca1 0.01792 0.00424 0.00279
Ca2 0.01501 0.00280 -0.00176
Ca3 0.00018 0.00039 0.00112
Ca4 0.00013 -0.00010 -0.00003
Rb1 0.00078 -0.00048 0.00147
Rb2 0.00137 0.00394 0.00288
Rb3 0.00009 0.00006 0.00011
Rb4 0.00004 0.00000 0.00011
Rb5 0.00114 0.00359 -0.00193
Rb6 0.00064 -0.00075 -0.00174
Rb7 -0.00054 0.00010 0.00028
Rb8 -0.00056 -0.00004 -0.00031
Rb9 -0.00011 0.00000 0.00004
Rb10 -0.00007 -0.00006 0.00015
Rb11 -0.00058 -0.00005 0.00040
Rb12 -0.00039 -0.00001 -0.00050
Sr1 0.00021 -0.00001 0.00041
Sr2 -0.00013 -0.00037 0.00002
Sr3 -0.00023 -0.00076 0.00044
Sr4 0.00037 -0.00089 -0.00046
Cd1 -0.00001 0.00021 -0.00101
Cd2 -0.00025 -0.00461 -0.00039
Cd3 0.00011 0.00048 -0.00068
Cd4 -0.00014 0.00004 0.00077

Cl6 moved by -0.00651 -0.01351 -0.00001; energy -133003.364380
Cl1 -0.00017 -0.00008 -0.00056
Cl2 0.00000 0.00026 -0.00007
Cl3 0.00191 0.00047 0.00027
Cl4 -0.00233 0.00076 0.00271
Cl5 -0.00046 0.00008 -0.00016
Cl6 0.04932 0.01833 0.00145
Cl7 -0.00064 0.00080 -0.00249
Cl8 0.00025 0.00011 0.00000
Cl9 0.00004 -0.00006 -0.00027
Cl10 -0.00351 -0.00491 -0.00044
Cl11 0.00015 0.00017 -0.00011
Cl12 -0.00013 -0.00009 -0.00020
Cl13 0.00004 -0.00015 -0.00004
Cl14 0.00004 -0.00056 -0.00023
Cl15 -0.00004 -0.00077 0.00017
Cl16 -0.00026 -0.00097 -0.00012
Cl17 0.00013 -0.00010 -0.00023
Cl18 -0.00005 -0.00095 0.00008
Cl19 0.00018 0.00022 -0.00027
Cl20 -0.00010 -0.00002 0.00026
Cl21 -0.00439 -0.00471 0.00097
Cl22 -0.00189 0.00086 -0.00264
Cl23 0.00056 0.00055 0.00010
Cl24 -0.00528 0.00048 -0.00004
Cl25 -0.00049 0.00091 0.00221
Cl26 -0.00042 0.00006 -0.00004
Cl27 0.00014 0.00007 -0.00004
Cl28 0.00238 -0.00034 -0.00014
Cl29 -0.00008 -0.00009 0.00022
Cl30 0.00002 0.00022 0.00012
Cl31 -0.00012 -0.00002 0.00005
Cl32 -0.00010 -0.00008 -0.00008
Cl33 0.00009 -0.00029 0.00020
Cl34 0.00032 -0.00059 0.00001
Cl35 -0.00003 -0.00009 -0.00031
Cl36 -0.00011 -0.00108 0.00022
Ca1 -0.01834 -0.00420 -0.00302
Ca2 -0.01443 -0.00308 0.00241
Ca3 -0.00027 -0.00057 -0.00118
Ca4 -0.00003 -0.00017 -0.00005
Rb1 -0.00074 0.00055 -0.00172
Rb2 -0.00124 -0.00382 -0.00263
Rb3 0.00010 0.00006 0.00016
Rb4 0.00008 0.00002 0.00013
Rb5 -0.00115 -0.00385 0.00220
Rb6 -0.00063 0.00071 0.00140
Rb7 0.00045 -0.00002 -0.00050
Rb8 0.00068 -0.00009 0.00026
Rb9 -0.00011 -0.00004 0.00016
Rb10 -0.00010 -0.00007 0.00007
Rb11 0.00065 0.00014 -0.00032
Rb12 0.00035 0.00004 0.00020
Sr1 -0.00047 0.00027 0.00020
Sr2 0.00004 0.00029 -0.00002
Sr3 0.00047 0.00045 0.00045
Sr4 -0.00050 0.00097 -0.00020
Cd1 0.00029 -0.00003 0.00104
Cd2 0.00011 0.00453 -0.00012
Cd3 -0.00034 -0.00031 0.00144
Cd4 0.00015 -0.00018 -0.00092

Cl6 moved by 0.00474 0.00006 0.01423; energy -133003.364449
Cl1 0.00023 0.00038 0.00038
Cl2 0.00002 -0.00058 0.00052
Cl3 0.00157 -0.00238 -0.00087
Cl4 -0.00179 -0.00009 -0.00086
Cl5 0.00026 0.00000 0.00035
Cl6 -0.03454 -0.00220 -0.01865
Cl7 0.00298 0.00010 0.00579
Cl8 -0.00045 0.00005 0.00060
Cl9 0.00010 -0.00010 0.00103
Cl10 0.00099 0.00239 -0.00082
Cl11 0.00016 -0.00042 0.00034
Cl12 0.00001 0.00066 0.00051
Cl13 0.00003 0.00014 0.00019
Cl14 -0.00006 0.00045 0.00026
Cl15 -0.00004 0.00008 0.00000
Cl16 -0.00012 0.00002 -0.00062
Cl17 0.00010 -0.00005 0.00039
Cl18 0.00016 0.00010 -0.00025
Cl19 -0.00035 0.00013 0.00013
Cl20 -0.00009 -0.00020 0.00040
Cl21 0.00034 0.00105 -0.00123
Cl22 0.00407 0.00006 0.00192
Cl23 -0.00013 -0.00004 0.00152
Cl24 0.00371 -0.00006 -0.00029
Cl25 -0.00227 0.00015 0.00208
Cl26 0.00047 -0.00001 0.00048
Cl27 0.00006 0.00000 0.00085
Cl28 0.00050 -0.00123 -0.00128
Cl29 -0.00012 -0.00003 0.00019
Cl30 -0.00004 0.00033 0.00039
Cl31 -0.00012 0.00001 0.00028
Cl32 -0.00010 0.00001 0.00013
Cl33 0.00006 -0.00030 0.00004
Cl34 0.00019 -0.00045 -0.00043
Cl35 0.00000 -0.00002 0.00035
Cl36 0.00007 0.00027 -0.00046
Ca1 0.01891 0.00130 0.00663
Ca2 0.00416 0.00000 0.00325
Ca3 0.00071 -0.00006 -0.00087
Ca4 0.00006 -0.00001 -0.00055
Rb1 0.00061 0.00169 -0.00076
Rb2 0.00111 0.00282 0.00376
Rb3 0.00008 0.00008 -0.00050
Rb4 0.00005 -0.00002 -0.00046
Rb5 0.00048 -0.00204 0.00303
Rb6 0.00046 -0.00172 -0.00102
Rb7 -0.00039 0.00038 0.00001
Rb8 -0.00040 -0.00044 0.00044
Rb9 -0.00010 -0.00004 -0.00051
Rb10 -0.00007 0.00001 -0.00055
Rb11 -0.00041 0.00039 0.00053
Rb12 -0.00029 -0.00035 -0.00003
Sr1 -0.00001 0.00020 -0.00019
Sr2 -0.00004 -0.00013 -0.00049
Sr3 -0.00003 -0.00034 -0.00005
Sr4 0.00004 0.00131 0.00062
Cd1 -0.00012 0.00008 -0.00294
Cd2 -0.00012 -0.00139 0.00070
Cd3 -0.00063 0.00015 -0.00185
Cd4 0.00004 -0.00007 -0.00158

Cl6 moved by -0.00474 -0.00006 -0.01423; energy -133003.364450
Cl1 -0.00019 -0.00035 -0.00074
Cl2 -0.00011 0.00056 -0.00053
Cl3 -0.00159 0.00253 0.00103
Cl4 0.00166 0.00018 0.00102
Cl5 -0.00022 -0.00003 -0.00069
Cl6 0.03524 0.00222 0.01841
Cl7 -0.00319 -0.00008 -0.00558
Cl8 0.00012 0.00002 -0.00056
Cl9 -0.00003 -0.00014 -0.00143
Cl10 -0.00098 -0.00245 0.00100
Cl11 -0.00009 0.00033 -0.00052
Cl12 -0.00015 -0.00049 -0.00053
Cl13 0.00004 -0.00008 -0.00015
Cl14 0.00002 -0.00042 -0.00026
Cl15 0.00013 -0.00011 0.00043
Cl16 0.00017 -0.00002 0.00057
Cl17 0.00012 -0.00004 -0.00080
Cl18 0.00007 -0.00008 0.00041
Cl19 0.00018 -0.00015 -0.00049
Cl20 0.00005 0.00037 -0.00026
Cl21 -0.00043 -0.00091 0.00138
Cl22 -0.00405 -0.00001 -0.00256
Cl23 0.00017 0.00014 -0.00144
Cl24 -0.00365 0.00005 0.00026
Cl25 0.00222 -0.00009 -0.00198
Cl26 -0.00027 0.00000 -0.00053
Cl27 0.00022 0.00001 -0.00118
Cl28 -0.00044 0.00118 0.00148
Cl29 0.00021 0.00017 -0.00040
Cl30 0.00005 -0.00030 -0.00029
Cl31 -0.00012 0.00007 -0.00023
Cl32 -0.00010 0.00008 -0.00040
Cl33 -0.00012 0.00019 0.00039
Cl34 -0.00024 0.00030 0.00041
Cl35 -0.00004 -0.00003 -0.00091
Cl36 -0.00006 -0.00024 0.00056
Ca1 -0.01931 -0.00144 -0.00663
Ca2 -0.00410 -0.00011 -0.00255
Ca3 -0.00078 -0.00012 0.00081
Ca4 0.00004 -0.00026 0.00046
Rb1 -0.00058 -0.00164 0.00049
Rb2 -0.00098 -0.00270 -0.00359
Rb3 0.00011 0.00004 0.00076
Rb4 0.00008 0.00004 0.00071
Rb5 -0.00049 0.00189 -0.00288
Rb6 -0.00045 0.00169 0.00067
Rb7 0.00031 -0.00031 -0.00024
Rb8 0.00052 0.00031 -0.00048
Rb9 -0.00012 0.00000 0.00071
Rb10 -0.00009 -0.00014 0.00076
Rb11 0.00047 -0.00029 -0.00043
Rb12 0.00025 0.00038 -0.00027
Sr1 -0.00026 0.00006 0.00081
Sr2 -0.00005 0.00006 0.00048
Sr3 0.00027 0.00003 0.00095
Sr4 -0.00017 -0.00124 -0.00129
Cd1 0.00040 0.00009 0.00300
Cd2 -0.00003 0.00132 -0.00120
Cd3 0.00039 0.00002 0.00259
Cd4 -0.00003 -0.00007 0.00143

Cl7 moved by 0.01500 0.00003 0.00002; energy -133003.364509
Cl1 0.00002 -0.00001 -0.00017
Cl2 -0.00104 -0.00156 0.00077
Cl3 -0.00075 -0.00080 -0.00063
Cl4 -0.00012 0.00006 -0.00046
Cl5 0.00003 -0.00001 -0.00027
Cl6 0.00119 0.00009 0.00285
Cl7 -0.02076 0.00000 0.00044
Cl8 0.00228 -0.00010 -0.00408
Cl9 -0.00026 -0.00013 -0.00028
Cl10 -0.00073 0.00056 -0.00024
Cl11 0.00003 -0.00002 -0.00009
Cl12 -0.00107 0.00188 0.00094
Cl13 0.00002 -0.00042 -0.00016
Cl14 -0.00003 0.00005 0.00001
Cl15 0.00020 0.00046 0.00020
Cl16 0.00002 0.00003 0.00001
Cl17 0.00010 -0.00002 -0.00019
Cl18 0.00007 -0.00036 0.00024
Cl19 -0.00010 -0.00004 -0.00018
Cl20 0.00057 -0.00001 -0.00010
Cl21 0.00043 0.00005 0.00019
Cl22 0.00029 0.00000 -0.00045
Cl23 0.00002 0.00005 0.00011
Cl24 0.00431 0.00012 -0.00321
Cl25 0.00191 0.00002 -0.00019
Cl26 0.00656 0.00004 0.00293
Cl27 0.00059 0.00001 0.00016
Cl28 0.00053 -0.00003 0.00026
Cl29 0.00005 0.00011 -0.00012
Cl30 0.00053 0.00012 -0.00008
Cl31 -0.00013 0.00011 -0.00001
Cl32 -0.00009 0.00008 -0.00014
Cl33 -0.00009 0.00018 0.00016
Cl34 -0.00001 -0.00014 0.00001
Cl35 0.00000 -0.00010 -0.00026
Cl36 -0.00001 0.00012 0.00011
Ca1 0.00438 0.00022 -0.00730
Ca2 -0.00259 0.00005 -0.00006
Ca3 0.00000 -0.00009 0.00006
Ca4 -0.00004 0.00022 0.00016
Rb1 0.00284 0.00232 0.00004
Rb2 0.00009 -0.00023 -0.00018
Rb3 0.00019 -0.00020 0.00030
Rb4 0.00013 0.00026 0.00031
Rb5 0.00008 0.00019 -0.00014
Rb6 0.00321 -0.00272 -0.00013
Rb7 -0.00114 0.00164 -0.00009
Rb8 -0.00001 0.00009 0.00012
Rb9 -0.00015 0.00017 -0.00011
Rb10 -0.00014 -0.00021 -0.00008
Rb11 -0.00002 -0.00017 0.00023
Rb12 -0.00112 -0.00162 -0.00025
Sr1 -0.00014 0.00014 0.00028
Sr2 -0.00001 -0.00041 0.00024
Sr3 0.00013 -0.00016 0.00042
Sr4 -0.00008 0.00036 -0.00050
Cd1 0.00325 0.00012 0.00824
Cd2 -0.00005 -0.00029 -0.00043
Cd3 -0.00011 0.00008 0.00036
Cd4 -0.00329 -0.00015 0.00041

Cl7 moved by -0.01500 -0.00003 -0.00002; energy -133003.364512
Cl1 0.00002 0.00004 -0.00020
Cl2 0.00096 0.00149 -0.00076
Cl3 0.00074 0.00093 0.00077
Cl4 -0.00002 0.00003 0.00061
Cl5 0.00001 -0.00002 -0.00006
Cl6 -0.00126 -0.00003 -0.00286
Cl7 0.02025 0.00002 -0.00008
Cl8 -0.00263 0.00016 0.00406
Cl9 0.00033 -0.00011 -0.00012
Cl10 0.00074 -0.00060 0.00040
Cl11 0.00005 -0.00006 -0.00009
Cl12 0.00094 -0.00167 -0.00094
Cl13 0.00005 0.00048 0.00020
Cl14 -0.00001 -0.00002 -0.00002
Cl15 -0.00010 -0.00049 0.00023
Cl16 0.00003 -0.00002 -0.00005
Cl17 0.00013 -0.00008 -0.00022
Cl18 0.00016 0.00038 -0.00008
Cl19 -0.00007 0.00002 -0.00017
Cl20 -0.00061 0.00019 0.00023
Cl21 -0.00050 0.00012 -0.00003
Cl22 -0.00037 0.00004 -0.00022
Cl23 0.00002 0.00005 -0.00005
Cl24 -0.00430 -0.00014 0.00326
Cl25 -0.00194 0.00004 0.00030
Cl26 -0.00643 -0.00005 -0.00306
Cl27 -0.00031 0.00000 -0.00049
Cl28 -0.00045 -0.00005 -0.00005
Cl29 0.00004 0.00003 -0.00009
Cl30 -0.00052 -0.00009 0.00018
Cl31 -0.00011 -0.00002 0.00006
Cl32 -0.00011 0.00002 -0.00013
Cl33 0.00003 -0.00030 0.00027
Cl34 -0.00004 -0.00001 -0.00003
Cl35 -0.00004 0.00004 -0.00029
Cl36 0.00002 -0.00009 0.00000
Ca1 -0.00408 -0.00031 0.00708
Ca2 0.00281 -0.00017 0.00077
Ca3 -0.00008 -0.00009 -0.00012
Ca4 0.00014 -0.00047 -0.00024
Rb1 -0.00269 -0.00211 -0.00027
Rb2 0.00002 0.00015 0.00021
Rb3 0.00000 0.00032 -0.00004
Rb4 0.00000 -0.00023 -0.00006
Rb5 -0.00008 -0.00021 0.00021
Rb6 -0.00309 0.00252 -0.00021
Rb7 0.00103 -0.00157 -0.00013
Rb8 0.00013 -0.00022 -0.00017
Rb9 -0.00008 -0.00021 0.00031
Rb10 -0.00003 0.00008 0.00030
Rb11 0.00009 0.00027 -0.00014
Rb12 0.00106 0.00166 -0.00005
Sr1 -0.00013 0.00012 0.00033
Sr2 -0.00008 0.00032 -0.00024
Sr3 0.00012 -0.00015 0.00048
Sr4 -0.00005 -0.00027 -0.00017
Cd1 -0.00282 0.00006 -0.00810
Cd2 -0.00010 0.00020 -0.00008
Cd3 -0.00011 0.00008 0.00039
Cd4 0.00331 0.00001 -0.00053

Cl7 moved by 0.00651 0.01351 0.00001; energy -133003.364509
Cl1 0.00002 -0.00003 -0.00022
Cl2 -0.00113 0.00361 -0.00386
Cl3 -0.00106 0.00171 0.00301
Cl4 -0.00007 -0.00013 -0.00031
Cl5 0.00003 -0.00008 -0.00023
Cl6 0.00051 -0.00074 0.00130
Cl7 -0.00918 -0.01862 0.00047
Cl8 0.00089 -0.00106 -0.00167
Cl9 -0.00010 -0.00051 -0.00024
Cl10 0.00007 0.00240 -0.00268
Cl11 0.00004 -0.00006 -0.00006
Cl12 0.00027 0.00497 0.00456
Cl13 -0.00042 0.00056 0.00011
Cl14 -0.00001 0.00009 -0.00001
Cl15 0.00044 0.00105 0.00021
Cl16 -0.00004 0.00028 -0.00028
Cl17 0.00002 0.00023 0.00003
Cl18 -0.00028 0.00049 0.00004
Cl19 -0.00009 -0.00003 -0.00014
Cl20 0.00039 0.00013 -0.00019
Cl21 0.00027 0.00014 0.00032
Cl22 0.00012 -0.00006 -0.00042
Cl23 0.00002 0.00000 0.00005
Cl24 0.00220 -0.00081 -0.00156
Cl25 0.00078 -0.00047 -0.00002
Cl26 0.00276 -0.00086 0.00124
Cl27 0.00033 -0.00006 -0.00006
Cl28 0.00012 0.00007 0.00003
Cl29 0.00006 0.00010 -0.00015
Cl30 0.00013 0.00013 0.00016
Cl31 0.00037 0.00052 -0.00003
Cl32 -0.00007 0.00013 -0.00015
Cl33 -0.00011 0.00082 0.00024
Cl34 -0.00008 0.00012 0.00017
Cl35 -0.00011 0.00026 -0.00058
Cl36 0.00045 0.00044 0.00011
Ca1 0.00216 0.00278 -0.00428
Ca2 -0.00116 0.00034 0.00018
Ca3 -0.00003 0.00002 0.00007
Ca4 0.00020 -0.00162 0.00006
Rb1 0.00346 0.00450 0.00002
Rb2 -0.00008 -0.00012 -0.00023
Rb3 -0.00011 0.00000 0.00053
Rb4 0.00032 0.00015 -0.00002
Rb5 0.00025 0.00011 0.00022
Rb6 -0.00115 0.00284 -0.00021
Rb7 0.00095 0.00017 -0.00015
Rb8 0.00026 0.00003 -0.00016
Rb9 0.00015 0.00010 0.00025
Rb10 -0.00034 -0.00009 -0.00019
Rb11 -0.00018 -0.00003 0.00031
Rb12 -0.00200 -0.00136 -0.00028
Sr1 -0.00020 0.00004 0.00013
Sr2 -0.00016 -0.00181 0.00010
Sr3 0.00008 -0.00025 0.00069
Sr4 0.00011 -0.00124 -0.00054
Cd1 0.00161 0.00194 0.00415
Cd2 -0.00021 -0.00156 -0.00034
Cd3 -0.00010 0.00018 0.00040
Cd4 -0.00136 0.00017 0.00011

Cl7 moved by -0.00651 -0.01351 -0.00001; energy -133003.364513
Cl1 0.00002 0.00005 -0.00015
Cl2 0.00101 -0.00363 0.00378
Cl3 0.00102 -0.00156 -0.00282
Cl4 -0.00007 0.00022 0.00047
Cl5 0.00001 0.00005 -0.00010
Cl6 -0.00059 0.00080 -0.00135
Cl7 0.00856 0.01823 -0.00011
Cl8 -0.00126 0.00112 0.00173
Cl9 0.00017 0.00026 -0.00016
Cl10 -0.00006 -0.00247 0.00290
Cl11 0.00003 -0.00002 -0.00012
Cl12 -0.00041 -0.00484 -0.00468
Cl13 0.00050 -0.00050 -0.00007
Cl14 -0.00003 -0.00006 0.00001
Cl15 -0.00034 -0.00107 0.00022
Cl16 0.00008 -0.00028 0.00025
Cl17 0.00020 -0.00032 -0.00044
Cl18 0.00050 -0.00047 0.00012
Cl19 -0.00009 0.00001 -0.00022
Cl20 -0.00043 0.00003 0.00032
Cl21 -0.00034 0.00002 -0.00016
Cl22 -0.00019 0.00011 -0.00026
Cl23 0.00003 0.00011 0.00001
Cl24 -0.00211 0.00081 0.00153
Cl25 -0.00084 0.00053 0.00012
Cl26 -0.00251 0.00086 -0.00130
Cl27 -0.00005 0.00007 -0.00027
Cl28 -0.00005 -0.00015 0.00018
Cl29 0.00004 0.00005 -0.00006
Cl30 -0.00012 -0.00009 -0.00005
Cl31 -0.00060 -0.00044 0.00008
Cl32 -0.00013 -0.00004 -0.00012
Cl33 0.00004 -0.00094 0.00019
Cl34 0.00003 -0.00028 -0.00018
Cl35 0.00007 -0.00031 0.00003
Cl36 -0.00044 -0.00041 0.00000
Ca1 -0.00191 -0.00282 0.00400
Ca2 0.00138 -0.00045 0.00054
Ca3 -0.00006 -0.00020 -0.00013
Ca4 -0.00010 0.00135 -0.00014
Rb1 -0.00309 -0.00409 -0.00024
Rb2 0.00019 0.00004 0.00025
Rb3 0.00030 0.00012 -0.00026
Rb4 -0.00020 -0.00013 0.00027
Rb5 -0.00025 -0.00014 -0.00014
Rb6 0.00124 -0.00291 -0.00013
Rb7 -0.00105 -0.00008 -0.00007
Rb8 -0.00013 -0.00016 0.00012
Rb9 -0.00038 -0.00014 -0.00005
Rb10 0.00017 -0.00004 0.00040
Rb11 0.00025 0.00013 -0.00023
Rb12 0.00195 0.00138 -0.00002
Sr1 -0.00006 0.00022 0.00049
Sr2 0.00007 0.00173 -0.00010
Sr3 0.00017 -0.00006 0.00020
Sr4 -0.00024 0.00132 -0.00013
Cd1 -0.00125 -0.00171 -0.00389
Cd2 0.00006 0.00148 -0.00017
Cd3 -0.00013 -0.00002 0.00035
Cd4 0.00137 -0.00030 -0.00024

Cl7 moved by 0.00474 0.00006 0.01423; energy -133003.363957
Cl1 0.00006 -0.00009 0.00071
Cl2 0.00043 -0.01101 0.00400
Cl3 -0.00130 0.00538 0.00233
Cl4 -0.00070 -0.00004 0.00598
Cl5 -0.00028 0.00000 0.00097
Cl6 0.00564 0.00033 0.00487
Cl7 -0.00561 0.00021 -0.09745
Cl8 -0.00962 0.00036 0.00447
Cl9 -0.00008 -0.00011 0.00076
Cl10 -0.00074 -0.00548 0.00179
Cl11 0.00005 0.00006 0.00076
Cl12 0.00068 0.01123 0.00406
Cl13 0.00015 -0.00023 -0.00079
Cl14 -0.00003 0.00003 0.00070
Cl15 0.00002 0.00010 -0.00202
Cl16 0.00007 -0.00031 0.00115
Cl17 0.00013 0.00024 0.00082
Cl18 0.00020 -0.00016 -0.00050
Cl19 -0.00005 0.00019 0.00077
Cl20 0.00018 -0.00079 -0.00052
Cl21 0.00019 0.00075 -0.00032
Cl22 0.00016 0.00003 0.00111
Cl23 0.00038 0.00007 0.00117
Cl24 -0.00374 -0.00010 -0.00044
Cl25 0.00080 -0.00003 -0.00358
Cl26 0.01119 0.00012 0.00210
Cl27 -0.00007 -0.00003 0.00247
Cl28 0.00025 -0.00046 -0.00021
Cl29 0.00004 -0.00012 0.00090
Cl30 0.00010 0.00095 -0.00042
Cl31 -0.00013 0.00005 -0.00004
Cl32 -0.00011 0.00001 0.00059
Cl33 -0.00010 0.00002 -0.00178
Cl34 0.00008 0.00011 0.00091
Cl35 0.00002 -0.00041 0.00092
Cl36 -0.00003 -0.00002 -0.00004
Ca1 -0.00338 -0.00082 0.02940
Ca2 -0.00137 -0.00011 0.00157
Ca3 -0.00032 -0.00017 -0.00362
Ca4 -0.00002 0.00205 0.00115
Rb1 0.00054 0.00030 0.00250
Rb2 -0.00030 -0.00069 -0.00124
Rb3 0.00046 0.00053 -0.00123
Rb4 0.00036 -0.00044 -0.00113
Rb5 -0.00043 0.00070 -0.00116
Rb6 0.00046 -0.00028 0.00266
Rb7 -0.00004 0.00027 0.00261
Rb8 0.00057 -0.00040 -0.00097
Rb9 -0.00051 0.00035 -0.00100
Rb10 -0.00046 -0.00037 -0.00108
Rb11 0.00054 0.00048 -0.00084
Rb12 -0.00017 -0.00032 0.00235
Sr1 -0.00018 -0.00008 -0.00155
Sr2 0.00002 -0.00201 0.00134
Sr3 0.00014 -0.00003 -0.00151
Sr4 -0.00026 -0.00162 0.00060
Cd1 0.00702 0.00001 0.03483
Cd2 -0.00003 0.00185 0.00068
Cd3 -0.00015 0.00010 -0.00228
Cd4 -0.00069 -0.00014 0.00170

Cl7 moved by -0.00474 -0.00006 -0.01423; energy -133003.363944
Cl1 -0.00002 0.00011 -0.00108
Cl2 -0.00053 0.01119 -0.00407
Cl3 0.00127 -0.00519 -0.00218
Cl4 0.00056 0.00013 -0.00574
Cl5 0.00032 -0.00003 -0.00130
Cl6 -0.00562 -0.00026 -0.00480
Cl7 0.00663 -0.00012 0.09914
Cl8 0.00943 -0.00030 -0.00447
Cl9 0.00016 -0.00013 -0.00106
Cl10 0.00073 0.00538 -0.00163
Cl11 0.00003 -0.00013 -0.00093
Cl12 -0.00083 -0.01127 -0.00414
Cl13 -0.00008 0.00029 0.00084
Cl14 -0.00002 0.00000 -0.00070
Cl15 0.00007 -0.00014 0.00245
Cl16 -0.00002 0.00031 -0.00119
Cl17 0.00009 -0.00033 -0.00123
Cl18 0.00003 0.00018 0.00065
Cl19 -0.00012 -0.00021 -0.00113
Cl20 -0.00022 0.00097 0.00066
Cl21 -0.00026 -0.00058 0.00046
Cl22 -0.00023 0.00001 -0.00179
Cl23 -0.00033 0.00004 -0.00110
Cl24 0.00385 0.00008 0.00036
Cl25 -0.00089 0.00009 0.00370
Cl26 -0.01118 -0.00013 -0.00219
Cl27 0.00035 0.00004 -0.00281
Cl28 -0.00017 0.00038 0.00041
Cl29 0.00006 0.00026 -0.00110
Cl30 -0.00010 -0.00092 0.00053
Cl31 -0.00010 0.00004 0.00009
Cl32 -0.00009 0.00008 -0.00086
Cl33 0.00005 -0.00014 0.00222
Cl34 -0.00013 -0.00027 -0.00093
Cl35 -0.00005 0.00036 -0.00148
Cl36 0.00004 0.00005 0.00014
Ca1 0.00299 0.00064 -0.02729
Ca2 0.00156 0.00000 -0.00083
Ca3 0.00024 -0.00001 0.00354
Ca4 0.00012 -0.00233 -0.00125
Rb1 -0.00049 -0.00023 -0.00275
Rb2 0.00041 0.00060 0.00126
Rb3 -0.00026 -0.00041 0.00149
Rb4 -0.00024 0.00046 0.00137
Rb5 0.00043 -0.00072 0.00123
Rb6 -0.00044 0.00023 -0.00301
Rb7 -0.00007 -0.00018 -0.00284
Rb8 -0.00044 0.00026 0.00093
Rb9 0.00029 -0.00039 0.00120
Rb10 0.00029 0.00023 0.00130
Rb11 -0.00047 -0.00037 0.00093
Rb12 0.00010 0.00034 -0.00265
Sr1 -0.00009 0.00034 0.00217
Sr2 -0.00011 0.00194 -0.00135
Sr3 0.00010 -0.00028 0.00240
Sr4 0.00013 0.00170 -0.00126
Cd1 -0.00731 0.00017 -0.03834
Cd2 -0.00012 -0.00192 -0.00117
Cd3 -0.00008 0.00007 0.00301
Cd4 0.00072 0.00001 -0.00186

Cl8 moved by 0.01500 0.00003 0.00002; energy -133003.364019
Cl1 -0.00002 -0.00078 0.00029
Cl2 0.00373 -0.01007 -0.00073
Cl3 0.00008 -0.00044 -0.00025
Cl4 -0.00006 0.00003 -0.00066
Cl5 -0.00143 -0.00001 -0.00015
Cl6 -0.00098 0.00002 -0.00001
Cl7 0.00240 0.00002 -0.01060
Cl8 -0.08590 -0.00001 -0.00133
Cl9 0.00693 -0.00008 0.01065
Cl10 0.00005 0.00049 -0.00019
Cl11 -0.00012 0.00069 0.00034
Cl12 0.00493 0.01101 -0.00115
Cl13 0.00023 -0.00013 0.00001
Cl14 -0.00003 0.00002 0.00001
Cl15 0.00003 0.00060 0.00019
Cl16 0.00002 0.00002 0.00004
Cl17 0.00009 0.00053 -0.00027
Cl18 0.00010 0.00003 0.00010
Cl19 -0.00012 0.00046 -0.00058
Cl20 0.00438 0.01112 0.00135
Cl21 0.00000 0.00064 0.00040
Cl22 0.00000 0.00003 0.00026
Cl23 0.00151 0.00006 0.00018
Cl24 0.00128 -0.00002 0.00001
Cl25 0.00236 0.00019 0.01099
Cl26 0.00254 0.00001 0.00000
Cl27 0.00716 0.00044 -0.01052
Cl28 0.00010 -0.00055 0.00049
Cl29 0.00001 -0.00050 -0.00051
Cl30 0.00463 -0.01105 0.00086
Cl31 0.00020 -0.00010 -0.00002
Cl32 -0.00010 -0.00002 -0.00012
Cl33 -0.00004 -0.00080 0.00030
Cl34 -0.00004 -0.00007 0.00004
Cl35 -0.00002 -0.00074 -0.00032
Cl36 0.00001 0.00003 0.00007
Ca1 -0.00041 -0.00016 0.00258
Ca2 -0.00033 -0.00021 -0.00240
Ca3 0.00065 0.00002 0.00325
Ca4 0.00041 0.00552 -0.00005
Rb1 0.00190 0.00001 -0.00017
Rb2 0.00001 -0.00002 -0.00007
Rb3 0.00201 -0.00008 0.00027
Rb4 0.00197 0.00001 0.00023
Rb5 0.00002 -0.00004 0.00002
Rb6 0.00203 -0.00003 -0.00016
Rb7 -0.00141 0.00003 -0.00018
Rb8 0.00008 -0.00006 -0.00004
Rb9 -0.00217 -0.00003 0.00010
Rb10 -0.00204 -0.00005 0.00017
Rb11 0.00003 0.00004 -0.00001
Rb12 -0.00156 0.00004 -0.00016
Sr1 -0.00011 -0.00044 0.00032
Sr2 0.00020 -0.00524 0.00005
Sr3 0.00012 0.00047 0.00046
Sr4 -0.00004 0.00055 -0.00040
Cd1 0.02062 -0.00087 -0.00274
Cd2 -0.00006 -0.00057 -0.00030
Cd3 0.00075 0.00008 -0.00308
Cd4 0.02342 -0.00005 0.00311

Cl8 moved by -0.01500 -0.00003 -0.00002; energy -133003.364024
Cl1 0.00007 0.00081 -0.00066
Cl2 -0.00386 0.01021 0.00072
Cl3 -0.00010 0.00059 0.00040
Cl4 -0.00008 0.00006 0.00083
Cl5 0.00148 -0.00002 -0.00017
Cl6 0.00091 0.00004 -0.00004
Cl7 -0.00252 0.00000 0.01110
Cl8 0.08555 -0.00003 0.00032
Cl9 -0.00698 -0.00017 -0.01128
Cl10 -0.00004 -0.00055 0.00037
Cl11 0.00021 -0.00077 -0.00051
Cl12 -0.00514 -0.01104 0.00115
Cl13 -0.00016 0.00020 0.00003
Cl14 -0.00001 0.00001 -0.00001
Cl15 0.00006 -0.00063 0.00024
Cl16 0.00002 -0.00001 -0.00008
Cl17 0.00014 -0.00062 -0.00015
Cl18 0.00012 -0.00001 0.00006
Cl19 -0.00006 -0.00048 0.00022
Cl20 -0.00438 -0.01077 -0.00119
Cl21 -0.00007 -0.00047 -0.00024
Cl22 -0.00007 0.00001 -0.00093
Cl23 -0.00147 0.00004 -0.00013
Cl24 -0.00119 0.00001 -0.00005
Cl25 -0.00243 -0.00013 -0.01073
Cl26 -0.00232 -0.00002 -0.00006
Cl27 -0.00675 -0.00042 0.00996
Cl28 -0.00002 0.00047 -0.00028
Cl29 0.00008 0.00064 0.00030
Cl30 -0.00457 0.01089 -0.00075
Cl31 -0.00043 0.00018 0.00007
Cl32 -0.00010 0.00011 -0.00015
Cl33 -0.00002 0.00069 0.00014
Cl34 -0.00001 -0.00008 -0.00005
Cl35 -0.00002 0.00069 -0.00024
Cl36 0.00000 -0.00001 0.00003
Ca1 0.00058 0.00007 -0.00269
Ca2 0.00055 0.00010 0.00312
Ca3 -0.00071 -0.00020 -0.00330
Ca4 -0.00031 -0.00579 -0.00002
Rb1 -0.00186 0.00005 -0.00004
Rb2 0.00010 -0.00007 0.00009
Rb3 -0.00181 0.00022 0.00000
Rb4 -0.00185 0.00001 0.00001
Rb5 -0.00002 0.00001 0.00006
Rb6 -0.00201 -0.00002 -0.00015
Rb7 0.00132 0.00004 -0.00004
Rb8 0.00005 -0.00007 -0.00001
Rb9 0.00195 -0.00002 0.00009
Rb10 0.00188 -0.00008 0.00004
Rb11 0.00004 0.00006 0.00010
Rb12 0.00151 -0.00001 -0.00014
Sr1 -0.00015 0.00070 0.00030
Sr2 -0.00029 0.00516 -0.00005
Sr3 0.00013 -0.00078 0.00043
Sr4 -0.00009 -0.00046 -0.00028
Cd1 -0.02320 0.00115 0.00329
Cd2 -0.00009 0.00050 -0.00021
Cd3 -0.00100 0.00009 0.00386
Cd4 -0.02054 -0.00005 -0.00271

Cl8 moved by 0.00651 0.01351 0.00001; energy -133003.364403
Cl1 -0.00014 -0.00037 -0.00015
Cl2 -0.00166 -0.00094 0.00012
Cl3 -0.00001 -0.00015 -0.00001
Cl4 -0.00006 -0.00002 -0.00022
Cl5 -0.00058 -0.00050 -0.00025
Cl6 -0.00043 -0.00006 -0.00001
Cl7 0.00090 -0.00101 -0.00419
Cl8 -0.03732 -0.02069 -0.00071
Cl9 0.00292 -0.00104 0.00432
Cl10 0.00007 0.00018 -0.00009
Cl11 0.00018 0.00017 0.00030
Cl12 0.00589 0.00806 -0.00111
Cl13 0.00009 0.00083 0.00003
Cl14 -0.00003 0.00013 0.00005
Cl15 0.00011 0.00063 0.00021
Cl16 0.00001 0.00006 -0.00003
Cl17 0.00035 0.00084 -0.00027
Cl18 0.00013 0.00021 0.00000
Cl19 -0.00002 0.00018 -0.00043
Cl20 0.00573 0.00855 0.00134
Cl21 0.00003 0.00032 0.00028
Cl22 -0.00003 -0.00003 -0.00010
Cl23 0.00065 -0.00003 0.00008
Cl24 0.00055 -0.00009 -0.00001
Cl25 0.00098 -0.00093 0.00464
Cl26 0.00115 -0.00060 -0.00001
Cl27 0.00325 -0.00073 -0.00465
Cl28 0.00002 -0.00028 0.00021
Cl29 -0.00019 -0.00018 -0.00006
Cl30 -0.00162 -0.00128 -0.00007
Cl31 -0.00002 0.00097 0.00017
Cl32 -0.00005 0.00058 -0.00043
Cl33 -0.00011 0.00008 0.00024
Cl34 -0.00001 -0.00003 -0.00001
Cl35 -0.00027 0.00033 -0.00034
Cl36 0.00001 0.00008 0.00009
Ca1 -0.00012 0.00002 0.00102
Ca2 -0.00008 0.00000 -0.00079
Ca3 0.00022 0.00028 0.00138
Ca4 0.00040 -0.00031 0.00002
Rb1 0.00079 -0.00054 -0.00158
Rb2 0.00004 -0.00004 -0.00001
Rb3 0.00047 0.00503 -0.00313
Rb4 0.00075 0.00456 0.00354
Rb5 0.00001 -0.00003 0.00004
Rb6 0.00083 -0.00047 0.00122
Rb7 -0.00064 0.00005 -0.00052
Rb8 0.00007 -0.00005 0.00003
Rb9 -0.00095 -0.00004 0.00045
Rb10 -0.00090 -0.00005 -0.00023
Rb11 0.00003 0.00006 -0.00002
Rb12 -0.00068 0.00006 0.00024
Sr1 -0.00046 -0.00043 0.00027
Sr2 -0.00019 -0.00479 0.00011
Sr3 0.00045 -0.00027 0.00046
Sr4 0.00003 0.00009 -0.00036
Cd1 0.00880 0.00172 -0.00116
Cd2 -0.00015 -0.00040 -0.00027
Cd3 0.00028 0.00046 -0.00105
Cd4 0.01053 0.00181 0.00139

Cl8 moved by -0.00651 -0.01351 -0.00001; energy -133003.364404
Cl1 0.00018 0.00039 -0.00022
Cl2 0.00158 0.00087 -0.00014
Cl3 -0.00002 0.00030 0.00016
Cl4 -0.00008 0.00011 0.00040
Cl5 0.00062 0.00047 -0.00008
Cl6 0.00035 0.00012 -0.00004
Cl7 -0.00100 0.00104 0.00452
Cl8 0.03691 0.02074 0.00105
Cl9 -0.00285 0.00082 -0.00473
Cl10 -0.00007 -0.00023 0.00027
Cl11 -0.00011 -0.00025 -0.00048
Cl12 -0.00619 -0.00805 0.00111
Cl13 -0.00001 -0.00077 0.00001
Cl14 -0.00001 -0.00010 -0.00006
Cl15 -0.00001 -0.00066 0.00023
Cl16 0.00003 -0.00006 -0.00001
Cl17 -0.00013 -0.00093 -0.00015
Cl18 0.00009 -0.00019 0.00016
Cl19 -0.00015 -0.00020 0.00008
Cl20 -0.00562 -0.00821 -0.00117
Cl21 -0.00010 -0.00016 -0.00013
Cl22 -0.00005 0.00008 -0.00057
Cl23 -0.00060 0.00013 -0.00002
Cl24 -0.00046 0.00008 -0.00003
Cl25 -0.00107 0.00097 -0.00455
Cl26 -0.00093 0.00059 -0.00004
Cl27 -0.00295 0.00073 0.00429
Cl28 0.00006 0.00021 0.00000
Cl29 0.00029 0.00033 -0.00015
Cl30 0.00162 0.00135 0.00018
Cl31 -0.00023 -0.00089 -0.00012
Cl32 -0.00015 -0.00049 0.00016
Cl33 0.00005 -0.00020 0.00019
Cl34 -0.00004 -0.00013 -0.00001
Cl35 0.00024 -0.00039 -0.00021
Cl36 0.00000 -0.00006 0.00002
Ca1 0.00029 -0.00012 -0.00113
Ca2 0.00030 -0.00011 0.00152
Ca3 -0.00030 -0.00047 -0.00145
Ca4 -0.00030 0.00004 -0.00011
Rb1 -0.00074 0.00060 0.00135
Rb2 0.00007 -0.00004 0.00004
Rb3 -0.00031 -0.00469 0.00319
Rb4 -0.00061 -0.00473 -0.00351
Rb5 -0.00001 0.00000 0.00004
Rb6 -0.00082 0.00042 -0.00154
Rb7 0.00055 0.00002 0.00030
Rb8 0.00006 -0.00008 -0.00007
Rb9 0.00073 0.00000 -0.00025
Rb10 0.00074 -0.00009 0.00045
Rb11 0.00003 0.00004 0.00011
Rb12 0.00063 -0.00003 -0.00054
Sr1 0.00019 0.00069 0.00035
Sr2 0.00010 0.00471 -0.00011
Sr3 -0.00020 -0.00004 0.00043
Sr4 -0.00016 -0.00001 -0.00031
Cd1 -0.00881 -0.00140 0.00124
Cd2 0.00001 0.00032 -0.00024
Cd3 -0.00051 -0.00029 0.00180
Cd4 -0.01013 -0.00210 -0.00147

Cl8 moved by 0.00474 0.00006 0.01423; energy -133003.364433
Cl1 0.00019 -0.00049 0.00031
Cl2 0.00061 -0.00224 -0.00134
Cl3 -0.00006 0.00024 0.00037
Cl4 -0.00015 0.00006 0.00093
Cl5 -0.00034 -0.00009 0.00115
Cl6 -0.00032 0.00004 0.00055
Cl7 -0.00317 0.00008 0.00249
Cl8 -0.02832 -0.00057 -0.02306
Cl9 0.00551 -0.00015 0.00464
Cl10 -0.00005 -0.00023 0.00039
Cl11 0.00019 0.00045 0.00042
Cl12 0.00082 0.00257 -0.00153
Cl13 0.00013 -0.00009 -0.00031
Cl14 -0.00003 0.00006 0.00027
Cl15 0.00009 0.00025 0.00005
Cl16 0.00005 -0.00001 0.00064
Cl17 0.00031 0.00038 -0.00068
Cl18 0.00009 -0.00012 0.00028
Cl19 -0.00021 -0.00007 0.00001
Cl20 0.00215 0.00478 -0.00064
Cl21 0.00004 0.00063 0.00055
Cl22 0.00007 0.00003 0.00100
Cl23 0.00048 0.00007 0.00055
Cl24 0.00044 -0.00003 0.00047
Cl25 0.00456 0.00015 0.00928
Cl26 0.00088 0.00000 -0.00075
Cl27 -0.00068 0.00003 -0.00216
Cl28 0.00013 -0.00051 0.00065
Cl29 -0.00017 0.00012 0.00013
Cl30 0.00200 -0.00438 -0.00085
Cl31 -0.00003 -0.00021 -0.00046
Cl32 -0.00014 -0.00033 0.00015
Cl33 -0.00010 -0.00022 0.00005
Cl34 -0.00003 -0.00008 0.00055
Cl35 -0.00019 -0.00007 -0.00078
Cl36 0.00000 0.00004 0.00028
Ca1 0.00011 -0.00001 -0.00121
Ca2 -0.00020 -0.00022 -0.00254
Ca3 0.00071 -0.00005 -0.00034
Ca4 0.00008 0.00166 0.00085
Rb1 0.00058 -0.00151 -0.00081
Rb2 0.00004 -0.00006 -0.00057
Rb3 0.00101 -0.00317 0.00388
Rb4 0.00059 0.00350 0.00444
Rb5 0.00000 -0.00001 -0.00051
Rb6 0.00068 0.00147 -0.00063
Rb7 -0.00048 -0.00027 0.00001
Rb8 0.00008 0.00003 -0.00060
Rb9 -0.00079 0.00034 0.00055
Rb10 -0.00071 -0.00042 0.00055
Rb11 0.00004 0.00002 -0.00055
Rb12 -0.00052 0.00035 0.00004
Sr1 -0.00007 -0.00015 -0.00013
Sr2 0.00009 -0.00172 0.00092
Sr3 0.00005 0.00002 -0.00006
Sr4 -0.00008 0.00020 -0.00083
Cd1 0.00140 -0.00002 0.00250
Cd2 -0.00002 -0.00020 -0.00075
Cd3 -0.00043 0.00010 -0.00207
Cd4 0.01310 0.00004 0.00424

Cl8 moved by -0.00474 -0.00006 -0.01423; energy -133003.364434
Cl1 -0.00015 0.00052 -0.00068
Cl2 -0.00068 0.00217 0.00133
Cl3 0.00004 -0.00009 -0.00022
Cl4 0.00002 0.00003 -0.00075
Cl5 0.00039 0.00006 -0.00150
Cl6 0.00024 0.00002 -0.00060
Cl7 0.00301 -0.00006 -0.00216
Cl8 0.02737 0.00066 0.02334
Cl9 -0.00557 -0.00009 -0.00511
Cl10 0.00006 0.00018 -0.00022
Cl11 -0.00011 -0.00053 -0.00060
Cl12 -0.00093 -0.00236 0.00151
Cl13 -0.00005 0.00014 0.00035
Cl14 -0.00001 -0.00003 -0.00028
Cl15 0.00001 -0.00027 0.00037
Cl16 0.00000 0.00001 -0.00068
Cl17 -0.00009 -0.00048 0.00027
Cl18 0.00014 0.00014 -0.00012
Cl19 0.00004 0.00005 -0.00037
Cl20 -0.00219 -0.00459 0.00076
Cl21 -0.00011 -0.00046 -0.00040
Cl22 -0.00014 0.00002 -0.00167
Cl23 -0.00044 0.00003 -0.00049
Cl24 -0.00034 0.00002 -0.00051
Cl25 -0.00450 -0.00008 -0.00896
Cl26 -0.00067 -0.00001 0.00069
Cl27 0.00095 -0.00002 0.00185
Cl28 -0.00005 0.00043 -0.00044
Cl29 0.00027 0.00002 -0.00034
Cl30 -0.00200 0.00439 0.00094
Cl31 -0.00020 0.00030 0.00051
Cl32 -0.00006 0.00043 -0.00043
Cl33 0.00004 0.00010 0.00038
Cl34 -0.00002 -0.00007 -0.00057
Cl35 0.00015 0.00001 0.00023
Cl36 0.00001 -0.00002 -0.00018
Ca1 0.00006 -0.00008 0.00111
Ca2 0.00042 0.00011 0.00324
Ca3 -0.00080 -0.00013 0.00027
Ca4 0.00002 -0.00192 -0.00093
Rb1 -0.00053 0.00155 0.00059
Rb2 0.00007 -0.00003 0.00060
Rb3 -0.00082 0.00348 -0.00372
Rb4 -0.00044 -0.00368 -0.00434
Rb5 0.00000 -0.00002 0.00059
Rb6 -0.00066 -0.00151 0.00032
Rb7 0.00038 0.00034 -0.00023
Rb8 0.00004 -0.00016 0.00056
Rb9 0.00057 -0.00038 -0.00035
Rb10 0.00055 0.00029 -0.00035
Rb11 0.00002 0.00008 0.00064
Rb12 0.00047 -0.00031 -0.00033
Sr1 -0.00020 0.00041 0.00075
Sr2 -0.00018 0.00163 -0.00092
Sr3 0.00020 -0.00033 0.00095
Sr4 -0.00005 -0.00012 0.00016
Cd1 -0.00102 0.00019 -0.00247
Cd2 -0.00013 0.00012 0.00025
Cd3 0.00020 0.00007 0.00283
Cd4 -0.01261 -0.00017 -0.00451

Cl9 moved by 0.01500 0.00003 0.00002; energy -133003.364502
Cl1 -0.00115 0.00080 -0.00064
Cl2 -0.00101 0.00117 0.00066
Cl3 -0.00002 0.00008 0.00007
Cl4 0.00026 0.00000 -0.00006
Cl5 0.00559 0.00031 -0.00368
Cl6 -0.00004 0.00002 0.00005
Cl7 -0.00035 0.00000 0.00014
Cl8 0.00684 -0.00012 0.00359
Cl9 -0.02157 0.00046 -0.00074
Cl10 0.00001 -0.00004 0.00010
Cl11 -0.00080 -0.00146 -0.00099
Cl12 -0.00113 -0.00097 0.00059
Cl13 -0.00001 -0.00004 -0.00002
Cl14 0.00000 -0.00003 0.00002
Cl15 0.00004 -0.00003 0.00022
Cl16 0.00003 0.00004 0.00000
Cl17 0.00031 -0.00060 -0.00016
Cl18 0.00011 -0.00002 0.00007
Cl19 0.00035 -0.00001 -0.00006
Cl20 0.00055 0.00027 -0.00003
Cl21 -0.00002 0.00010 0.00007
Cl22 -0.00027 0.00002 -0.00038
Cl23 0.00170 0.00023 0.00285
Cl24 0.00005 -0.00001 -0.00011
Cl25 0.00041 0.00005 0.00045
Cl26 0.00255 -0.00006 -0.00358
Cl27 0.00183 0.00001 -0.00041
Cl28 0.00004 -0.00006 0.00011
Cl29 0.00053 0.00004 0.00002
Cl30 0.00057 -0.00016 -0.00009
Cl31 -0.00012 0.00046 -0.00011
Cl32 -0.00012 0.00051 -0.00004
Cl33 -0.00001 0.00000 0.00022
Cl34 -0.00004 -0.00010 -0.00002
Cl35 -0.00010 -0.00026 -0.00029
Cl36 0.00001 0.00000 0.00006
Ca1 0.00010 -0.00004 -0.00007
Ca2 0.00010 -0.00006 0.00034
Ca3 -0.00266 0.00011 -0.00039
Ca4 0.00003 -0.00041 0.00013
Rb1 -0.00002 -0.00013 -0.00029
Rb2 0.00012 0.00015 -0.00012
Rb3 -0.00035 -0.00140 0.00008
Rb4 -0.00089 0.00154 0.00020
Rb5 0.00003 -0.00020 -0.00013
Rb6 0.00000 0.00017 -0.00036
Rb7 0.00000 0.00026 0.00007
Rb8 0.00005 -0.00024 0.00017
Rb9 0.00356 -0.00321 -0.00026
Rb10 0.00304 0.00240 0.00017
Rb11 -0.00001 0.00015 0.00019
Rb12 0.00002 -0.00022 0.00002
Sr1 -0.00011 0.00042 0.00011
Sr2 -0.00008 0.00016 0.00019
Sr3 0.00006 -0.00037 0.00032
Sr4 -0.00006 0.00004 -0.00033
Cd1 0.00280 0.00031 0.00703
Cd2 -0.00008 -0.00005 -0.00026
Cd3 0.00273 0.00012 -0.00498
Cd4 -0.00338 -0.00015 0.00027

Cl9 moved by -0.01500 -0.00003 -0.00002; energy -133003.364499
Cl1 0.00118 -0.00082 0.00030
Cl2 0.00091 -0.00124 -0.00069
Cl3 -0.00001 0.00007 0.00008
Cl4 -0.00039 0.00009 0.00023
Cl5 -0.00547 -0.00033 0.00326
Cl6 -0.00003 0.00004 -0.00010
Cl7 0.00023 0.00001 0.00021
Cl8 -0.00709 0.00018 -0.00346
Cl9 0.02200 -0.00075 0.00036
Cl10 0.00000 -0.00001 0.00008
Cl11 0.00087 0.00141 0.00083
Cl12 0.00099 0.00119 -0.00064
Cl13 0.00008 0.00010 0.00007
Cl14 -0.00004 0.00006 -0.00003
Cl15 0.00006 0.00000 0.00021
Cl16 0.00002 -0.00004 -0.00004
Cl17 -0.00009 0.00051 -0.00025
Cl18 0.00011 0.00004 0.00009
Cl19 -0.00052 -0.00001 -0.00029
Cl20 -0.00059 -0.00009 0.00016
Cl21 -0.00004 0.00006 0.00008
Cl22 0.00020 0.00003 -0.00030
Cl23 -0.00165 -0.00013 -0.00283
Cl24 0.00004 -0.00001 0.00007
Cl25 -0.00048 0.00001 -0.00034
Cl26 -0.00233 0.00005 0.00358
Cl27 -0.00157 0.00000 0.00008
Cl28 0.00004 -0.00002 0.00010
Cl29 -0.00044 0.00010 -0.00023
Cl30 -0.00056 0.00018 0.00019
Cl31 -0.00012 -0.00038 0.00016
Cl32 -0.00008 -0.00042 -0.00023
Cl33 -0.00005 -0.00012 0.00020
Cl34 -0.00001 -0.00005 0.00000
Cl35 0.00007 0.00020 -0.00026
Cl36 0.00000 0.00003 0.00005
Ca1 0.00008 -0.00005 -0.00005
Ca2 0.00012 -0.00005 0.00038
Ca3 0.00257 -0.00029 0.00033
Ca4 0.00007 0.00016 -0.00021
Rb1 0.00006 0.00017 0.00005
Rb2 -0.00001 -0.00023 0.00014
Rb3 0.00058 0.00155 0.00018
Rb4 0.00104 -0.00153 0.00005
Rb5 -0.00003 0.00017 0.00020
Rb6 0.00003 -0.00019 0.00003
Rb7 -0.00009 -0.00019 -0.00029
Rb8 0.00008 0.00011 -0.00022
Rb9 -0.00392 0.00337 0.00048
Rb10 -0.00333 -0.00271 0.00004
Rb11 0.00008 -0.00005 -0.00010
Rb12 -0.00007 0.00026 -0.00032
Sr1 -0.00015 -0.00016 0.00051
Sr2 -0.00001 -0.00026 -0.00020
Sr3 0.00019 0.00007 0.00058
Sr4 -0.00007 0.00004 -0.00034
Cd1 -0.00267 -0.00014 -0.00714
Cd2 -0.00007 -0.00003 -0.00024
Cd3 -0.00308 0.00005 0.00583
Cd4 0.00338 0.00001 -0.00041

Cl9 moved by 0.00651 0.01351 0.00001; energy -133003.364500
Cl1 -0.00017 0.00406 -0.00485
Cl2 0.00007 0.00419 0.00383
Cl3 -0.00001 0.00006 0.00012
Cl4 0.00010 -0.00005 0.00005
Cl5 0.00263 -0.00079 -0.00186
Cl6 -0.00004 -0.00003 0.00003
Cl7 -0.00019 -0.00037 0.00018
Cl8 0.00289 -0.00099 0.00151
Cl9 -0.00859 -0.02002 -0.00008
Cl10 0.00000 -0.00002 0.00007
Cl11 -0.00119 0.00277 0.00329
Cl12 -0.00103 0.00328 -0.00378
Cl13 -0.00041 0.00041 0.00006
Cl14 -0.00042 0.00040 -0.00002
Cl15 0.00009 0.00021 0.00000
Cl16 0.00007 0.00023 -0.00023
Cl17 -0.00016 0.00064 -0.00025
Cl18 0.00009 0.00005 0.00009
Cl19 -0.00001 0.00009 -0.00025
Cl20 0.00012 0.00022 0.00019
Cl21 -0.00003 0.00010 0.00007
Cl22 -0.00013 -0.00031 -0.00035
Cl23 0.00113 -0.00061 0.00160
Cl24 0.00005 -0.00007 -0.00004
Cl25 0.00014 -0.00003 0.00027
Cl26 0.00097 -0.00096 -0.00149
Cl27 0.00089 -0.00049 -0.00034
Cl28 0.00003 -0.00005 0.00016
Cl29 0.00037 0.00023 0.00014
Cl30 0.00037 0.00001 -0.00019
Cl31 0.00031 0.00092 -0.00015
Cl32 0.00025 0.00091 -0.00003
Cl33 0.00006 0.00027 0.00050
Cl34 0.00002 0.00013 0.00020
Cl35 -0.00003 0.00063 -0.00035
Cl36 0.00001 0.00007 0.00005
Ca1 0.00010 0.00005 -0.00012
Ca2 0.00010 0.00003 0.00030
Ca3 -0.00136 0.00033 -0.00012
Ca4 -0.00014 -0.00180 0.00000
Rb1 -0.00023 -0.00002 -0.00041
Rb2 0.00029 0.00011 0.00020
Rb3 -0.00130 -0.00091 0.00017
Rb4 0.00106 0.00019 0.00019
Rb5 -0.00014 -0.00012 -0.00023
Rb6 0.00023 0.00008 -0.00006
Rb7 0.00018 0.00016 -0.00029
Rb8 -0.00013 -0.00013 0.00021
Rb9 -0.00159 0.00301 0.00038
Rb10 0.00356 0.00441 0.00019
Rb11 0.00020 0.00011 -0.00014
Rb12 -0.00026 -0.00006 0.00015
Sr1 -0.00006 -0.00118 0.00022
Sr2 0.00011 -0.00146 0.00007
Sr3 -0.00008 -0.00171 0.00054
Sr4 0.00000 -0.00006 -0.00058
Cd1 0.00137 0.00187 0.00330
Cd2 -0.00001 -0.00013 -0.00005
Cd3 0.00125 0.00196 -0.00218
Cd4 -0.00142 0.00018 0.00011

Cl9 moved by -0.00651 -0.01351 -0.00001; energy -133003.364500
Cl1 0.00020 -0.00401 0.00441
Cl2 -0.00017 -0.00419 -0.00378
Cl3 -0.00001 0.00009 0.00003
Cl4 -0.00024 0.00014 0.00012
Cl5 -0.00260 0.00075 0.00152
Cl6 -0.00003 0.00009 -0.00008
Cl7 0.00007 0.00039 0.00018
Cl8 -0.00325 0.00104 -0.00147
Cl9 0.00914 0.02017 -0.00024
Cl10 0.00001 -0.00003 0.00011
Cl11 0.00129 -0.00286 -0.00351
Cl12 0.00091 -0.00312 0.00382
Cl13 0.00048 -0.00035 -0.00002
Cl14 0.00038 -0.00037 0.00002
Cl15 0.00001 -0.00024 0.00043
Cl16 -0.00002 -0.00022 0.00019
Cl17 0.00039 -0.00073 -0.00016
Cl18 0.00014 -0.00003 0.00007
Cl19 -0.00016 -0.00011 -0.00010
Cl20 -0.00017 -0.00006 -0.00006
Cl21 -0.00003 0.00007 0.00009
Cl22 0.00006 0.00036 -0.00033
Cl23 -0.00108 0.00073 -0.00154
Cl24 0.00004 0.00005 0.00000
Cl25 -0.00021 0.00009 -0.00016
Cl26 -0.00073 0.00095 0.00143
Cl27 -0.00061 0.00050 0.00001
Cl28 0.00005 -0.00003 0.00005
Cl29 -0.00027 -0.00008 -0.00035
Cl30 -0.00037 0.00003 0.00030
Cl31 -0.00055 -0.00084 0.00021
Cl32 -0.00045 -0.00082 -0.00024
Cl33 -0.00011 -0.00039 -0.00006
Cl34 -0.00007 -0.00028 -0.00022
Cl35 -0.00001 -0.00069 -0.00021
Cl36 0.00000 -0.00004 0.00005
Ca1 0.00008 -0.00015 0.00000
Ca2 0.00012 -0.00014 0.00042
Ca3 0.00128 -0.00052 0.00006
Ca4 0.00024 0.00154 -0.00008
Rb1 0.00026 0.00006 0.00017
Rb2 -0.00018 -0.00019 -0.00018
Rb3 0.00155 0.00109 0.00010
Rb4 -0.00093 -0.00018 0.00006
Rb5 0.00014 0.00009 0.00030
Rb6 -0.00021 -0.00011 -0.00028
Rb7 -0.00026 -0.00009 0.00007
Rb8 0.00025 0.00000 -0.00025
Rb9 0.00130 -0.00301 -0.00018
Rb10 -0.00408 -0.00493 0.00002
Rb11 -0.00014 -0.00001 0.00022
Rb12 0.00021 0.00009 -0.00045
Sr1 -0.00021 0.00144 0.00040
Sr2 -0.00020 0.00138 -0.00008
Sr3 0.00033 0.00141 0.00036
Sr4 -0.00013 0.00015 -0.00009
Cd1 -0.00117 -0.00175 -0.00349
Cd2 -0.00014 0.00005 -0.00045
Cd3 -0.00154 -0.00184 0.00310
Cd4 0.00143 -0.00031 -0.00025

Cl9 moved by 0.00474 0.00006 0.01423; energy -133003.364033
Cl1 -0.00071 -0.01121 0.00433
Cl2 0.00053 0.01089 0.00361
Cl3 -0.00003 0.00015 0.00101
Cl4 0.00020 0.00008 0.00179
Cl5 -0.00711 -0.00043 0.00023
Cl6 0.00009 0.00004 0.00118
Cl7 -0.00024 0.00000 0.00106
Cl8 0.01255 -0.00027 0.00257
Cl9 -0.00772 0.00036 -0.08628
Cl10 0.00003 -0.00011 0.00103
Cl11 -0.00178 0.00998 0.00363
Cl12 0.00038 -0.01128 0.00447
Cl13 -0.00003 0.00008 -0.00003
Cl14 -0.00011 0.00004 0.00016
Cl15 0.00010 -0.00033 0.00152
Cl16 0.00006 -0.00028 0.00133
Cl17 0.00019 -0.00009 -0.00236
Cl18 0.00006 0.00002 0.00083
Cl19 0.00008 -0.00046 -0.00042
Cl20 0.00010 0.00108 -0.00035
Cl21 -0.00006 0.00003 0.00106
Cl22 -0.00020 0.00003 0.00165
Cl23 0.00855 0.00071 0.00613
Cl24 -0.00008 -0.00001 0.00112
Cl25 -0.00022 0.00007 0.00278
Cl26 -0.00949 -0.00003 0.00417
Cl27 0.00087 0.00003 -0.00428
Cl28 0.00004 0.00001 0.00109
Cl29 0.00033 0.00043 -0.00063
Cl30 0.00019 -0.00110 -0.00050
Cl31 -0.00010 0.00024 -0.00080
Cl32 -0.00014 0.00020 -0.00089
Cl33 -0.00003 0.00030 0.00144
Cl34 -0.00004 0.00022 0.00112
Cl35 -0.00012 -0.00009 -0.00263
Cl36 -0.00003 -0.00003 0.00082
Ca1 0.00008 0.00002 -0.00295
Ca2 0.00004 -0.00012 -0.00288
Ca3 -0.00123 -0.00006 0.00155
Ca4 0.00015 -0.00238 0.00133
Rb1 -0.00037 -0.00035 -0.00129
Rb2 -0.00033 0.00057 -0.00161
Rb3 -0.00006 -0.00037 0.00334
Rb4 0.00006 0.00039 0.00302
Rb5 -0.00030 -0.00067 -0.00135
Rb6 -0.00037 0.00041 -0.00145
Rb7 0.00029 -0.00048 -0.00151
Rb8 0.00046 0.00026 -0.00111
Rb9 0.00073 -0.00084 0.00276
Rb10 0.00073 0.00057 0.00309
Rb11 0.00045 -0.00018 -0.00121
Rb12 0.00034 0.00056 -0.00143
Sr1 -0.00034 -0.00196 0.00133
Sr2 -0.00010 0.00198 0.00117
Sr3 0.00033 0.00201 0.00145
Sr4 0.00008 -0.00009 -0.00238
Cd1 0.00529 0.00097 0.03481
Cd2 -0.00013 0.00004 -0.00235
Cd3 -0.00095 0.00047 0.01505
Cd4 -0.00093 -0.00002 0.00166

Cl9 moved by -0.00474 -0.00006 -0.01423; energy -133003.364046
Cl1 0.00078 0.01142 -0.00475
Cl2 -0.00062 -0.01072 -0.00357
Cl3 0.00000 0.00000 -0.00086
Cl4 -0.00035 0.00001 -0.00162
Cl5 0.00718 0.00040 -0.00053
Cl6 -0.00017 0.00002 -0.00124
Cl7 0.00010 0.00002 -0.00079
Cl8 -0.01265 0.00033 -0.00248
Cl9 0.00689 -0.00062 0.08445
Cl10 -0.00003 0.00005 -0.00086
Cl11 0.00190 -0.01021 -0.00384
Cl12 -0.00051 0.01124 -0.00443
Cl13 0.00011 -0.00002 0.00007
Cl14 0.00007 -0.00001 -0.00016
Cl15 0.00000 0.00030 -0.00109
Cl16 -0.00001 0.00028 -0.00137
Cl17 0.00004 -0.00001 0.00195
Cl18 0.00017 0.00000 -0.00067
Cl19 -0.00025 0.00044 0.00007
Cl20 -0.00014 -0.00090 0.00048
Cl21 -0.00001 0.00014 -0.00090
Cl22 0.00013 0.00002 -0.00228
Cl23 -0.00872 -0.00063 -0.00623
Cl24 0.00017 -0.00001 -0.00116
Cl25 0.00015 -0.00001 -0.00266
Cl26 0.00956 0.00002 -0.00419
Cl27 -0.00057 -0.00002 0.00394
Cl28 0.00004 -0.00009 -0.00088
Cl29 -0.00023 -0.00029 0.00044
Cl30 -0.00018 0.00112 0.00060
Cl31 -0.00014 -0.00015 0.00084
Cl32 -0.00006 -0.00010 0.00062
Cl33 -0.00003 -0.00042 -0.00100
Cl34 -0.00001 -0.00037 -0.00114
Cl35 0.00008 0.00003 0.00207
Cl36 0.00004 0.00005 -0.00072
Ca1 0.00010 -0.00012 0.00285
Ca2 0.00018 0.00001 0.00360
Ca3 0.00119 -0.00013 -0.00163
Ca4 -0.00005 0.00210 -0.00141
Rb1 0.00040 0.00039 0.00105
Rb2 0.00044 -0.00066 0.00164
Rb3 0.00028 0.00052 -0.00306
Rb4 0.00008 -0.00039 -0.00277
Rb5 0.00030 0.00065 0.00144
Rb6 0.00039 -0.00044 0.00111
Rb7 -0.00038 0.00055 0.00129
Rb8 -0.00033 -0.00039 0.00106
Rb9 -0.00095 0.00081 -0.00255
Rb10 -0.00092 -0.00073 -0.00287
Rb11 -0.00038 0.00028 0.00130
Rb12 -0.00039 -0.00052 0.00113
Sr1 0.00008 0.00223 -0.00072
Sr2 0.00001 -0.00205 -0.00117
Sr3 -0.00008 -0.00233 -0.00057
Sr4 -0.00021 0.00018 0.00171
Cd1 -0.00456 -0.00074 -0.03137
Cd2 -0.00002 -0.00012 0.00185
Cd3 0.00117 -0.00032 -0.01625
Cd4 0.00091 -0.00011 -0.00179

Cl10 moved by 0.01500 0.00003 0.00002; energy -133003.364557
Cl1 0.00002 -0.00002 -0.00017
Cl2 -0.00004 0.00006 -0.00005
Cl3 0.00016 -0.00004 0.00016
Cl4 -0.00101 -0.00067 -0.00069
Cl5 0.00004 -0.00005 -0.00023
Cl6 0.00191 0.00298 0.00036
Cl7 -0.00080 0.00043 -0.00036
Cl8 -0.00013 0.00009 -0.00005
Cl9 0.00004 -0.00013 -0.00016
Cl10 -0.01433 0.00233 -0.00125
Cl11 0.00030 -0.00005 -0.00016
Cl12 -0.00033 -0.00001 -0.00001
Cl13 0.00000 -0.00019 -0.00023
Cl14 -0.00008 0.00027 -0.00031
Cl15 -0.00058 0.00133 0.00180
Cl16 -0.00066 -0.00088 0.00083
Cl17 0.00009 -0.00005 -0.00017
Cl18 0.00393 -0.00464 -0.00119
Cl19 -0.00009 -0.00006 -0.00022
Cl20 -0.00004 0.00019 0.00011
Cl21 0.00006 0.00001 0.00001
Cl22 0.00040 -0.00012 -0.00045
Cl23 0.00004 0.00031 0.00028
Cl24 0.00300 -0.00377 0.00052
Cl25 0.00043 0.00018 0.00001
Cl26 0.00004 -0.00016 0.00012
Cl27 0.00014 0.00002 -0.00016
Cl28 0.00128 -0.00001 0.00013
Cl29 -0.00019 0.00013 -0.00008
Cl30 0.00028 0.00001 0.00005
Cl31 -0.00006 0.00007 0.00011
Cl32 -0.00007 0.00001 -0.00006
Cl33 0.00039 0.00010 0.00030
Cl34 0.00045 -0.00037 0.00010
Cl35 -0.00002 -0.00002 -0.00028
Cl36 0.00318 0.00355 -0.00071
Ca1 0.00354 -0.00074 -0.00005
Ca2 -0.00268 -0.00011 0.00075
Ca3 0.00025 -0.00017 0.00020
Ca4 -0.00026 -0.00016 -0.00007
Rb1 -0.00008 -0.00039 -0.00009
Rb2 0.00013 -0.00058 0.00001
Rb3 0.00008 0.00005 0.00014
Rb4 0.00007 0.00002 0.00020
Rb5 0.00201 0.00025 0.00105
Rb6 0.00008 -0.00007 0.00084
Rb7 0.00006 0.00066 -0.00014
Rb8 0.00000 0.00030 0.00001
Rb9 -0.00009 -0.00002 0.00010
Rb10 -0.00009 -0.00006 0.00003
Rb11 0.00000 0.00007 0.00092
Rb12 -0.00054 -0.00004 -0.00164
Sr1 -0.00050 0.00015 0.00023
Sr2 0.00038 0.00003 -0.00033
Sr3 0.00051 -0.00019 0.00028
Sr4 -0.00282 0.00014 -0.00078
Cd1 0.00037 0.00015 0.00023
Cd2 0.00239 -0.00013 -0.00021
Cd3 -0.00039 0.00012 0.00044
Cd4 -0.00020 -0.00013 -0.00002

Cl10 moved by -0.01500 -0.00003 -0.00002; energy -133003.364557
Cl1 0.00003 0.00004 -0.00020
Cl2 -0.00005 -0.00009 0.00003
Cl3 -0.00018 0.00017 -0.00001
Cl4 0.00088 0.00074 0.00084
Cl5 0.00000 0.00002 -0.00011
Cl6 -0.00198 -0.00288 -0.00040
Cl7 0.00067 -0.00042 0.00073
Cl8 -0.00021 -0.00002 0.00009
Cl9 0.00003 -0.00011 -0.00023
Cl10 0.01426 -0.00231 0.00132
Cl11 -0.00022 -0.00003 -0.00001
Cl12 0.00019 0.00018 -0.00001
Cl13 0.00007 0.00024 0.00027
Cl14 0.00004 -0.00024 0.00030
Cl15 0.00069 -0.00134 -0.00133
Cl16 0.00070 0.00090 -0.00090
Cl17 0.00013 -0.00005 -0.00024
Cl18 -0.00368 0.00457 0.00133
Cl19 -0.00009 0.00003 -0.00014
Cl20 -0.00001 -0.00002 0.00002
Cl21 -0.00013 0.00015 0.00015
Cl22 -0.00047 0.00017 -0.00022
Cl23 0.00000 -0.00020 -0.00022
Cl24 -0.00295 0.00382 -0.00057
Cl25 -0.00050 -0.00012 0.00010
Cl26 0.00018 0.00016 -0.00017
Cl27 0.00015 -0.00001 -0.00017
Cl28 -0.00120 -0.00007 0.00008
Cl29 0.00029 0.00001 -0.00013
Cl30 -0.00028 0.00002 0.00005
Cl31 -0.00018 0.00001 -0.00006
Cl32 -0.00013 0.00009 -0.00021
Cl33 -0.00045 -0.00022 0.00013
Cl34 -0.00050 0.00021 -0.00012
Cl35 -0.00001 -0.00003 -0.00027
Cl36 -0.00318 -0.00358 0.00083
Ca1 -0.00336 0.00044 -0.00007
Ca2 0.00291 -0.00001 -0.00002
Ca3 -0.00033 -0.00001 -0.00026
Ca4 0.00036 -0.00011 -0.00001
Rb1 0.00012 0.00043 -0.00015
Rb2 -0.00002 0.00049 0.00002
Rb3 0.00012 0.00007 0.00013
Rb4 0.00005 0.00001 0.00005
Rb5 -0.00189 -0.00027 -0.00083
Rb6 -0.00001 0.00005 -0.00123
Rb7 -0.00014 -0.00059 -0.00008
Rb8 0.00012 -0.00044 -0.00006
Rb9 -0.00014 -0.00003 0.00010
Rb10 -0.00008 -0.00008 0.00019
Rb11 -0.00001 0.00004 -0.00077
Rb12 0.00046 0.00008 0.00132
Sr1 0.00024 0.00012 0.00038
Sr2 -0.00047 -0.00011 0.00031
Sr3 -0.00027 -0.00012 0.00062
Sr4 0.00269 -0.00005 0.00010
Cd1 -0.00009 0.00002 -0.00021
Cd2 -0.00254 0.00022 -0.00029
Cd3 0.00016 0.00005 0.00030
Cd4 0.00021 -0.00001 -0.00012

Cl10 moved by 0.00651 0.01351 0.00001; energy -133003.364089
Cl1 0.00008 0.00085 -0.00039
Cl2 -0.00009 0.00103 -0.00033
Cl3 -0.00028 0.00665 0.00015
Cl4 -0.00136 0.00254 0.00566
Cl5 -0.00037 0.00003 0.00015
Cl6 0.00557 0.00390 0.00086
Cl7 0.00014 0.00238 -0.00542
Cl8 0.00032 0.00004 -0.00036
Cl9 0.00002 -0.00012 -0.00026
Cl10 -0.00386 -0.08325 -0.00245
Cl11 0.00017 -0.00053 -0.00010
Cl12 -0.00025 -0.00115 -0.00011
Cl13 -0.00034 -0.00008 0.00031
Cl14 0.00034 0.00005 -0.00055
Cl15 0.00187 0.00464 0.00970
Cl16 -0.00212 0.00363 -0.00772
Cl17 0.00001 -0.00005 0.00014
Cl18 -0.00759 0.00254 0.00190
Cl19 0.00001 0.00078 0.00007
Cl20 -0.00009 0.00106 0.00029
Cl21 0.00003 0.00246 0.00004
Cl22 0.00014 0.00012 0.00023
Cl23 0.00046 0.00017 0.00042
Cl24 -0.00405 0.00092 -0.00058
Cl25 0.00014 0.00018 -0.00062
Cl26 -0.00040 -0.00005 -0.00024
Cl27 0.00017 0.00003 0.00009
Cl28 0.00056 -0.00150 0.00009
Cl29 0.00001 -0.00088 0.00002
Cl30 0.00013 -0.00053 0.00003
Cl31 0.00022 0.00002 0.00040
Cl32 -0.00034 0.00001 -0.00040
Cl33 0.00024 0.00008 0.00079
Cl34 0.00003 -0.00022 -0.00042
Cl35 0.00003 -0.00001 -0.00057
Cl36 0.00914 0.00539 -0.00179
Ca1 0.00132 0.03051 -0.00003
Ca2 -0.00109 -0.00068 0.00049
Ca3 -0.00036 -0.00006 -0.00213
Ca4 -0.00007 -0.00031 -0.00047
Rb1 -0.00092 -0.00184 0.00000
Rb2 -0.00047 -0.00187 -0.00001
Rb3 0.00007 -0.00028 0.00016
Rb4 0.00007 0.00031 0.00017
Rb5 0.00065 0.00255 0.00003
Rb6 -0.00044 0.00218 0.00052
Rb7 0.00060 -0.00136 -0.00006
Rb8 0.00101 -0.00155 -0.00016
Rb9 -0.00008 -0.00030 0.00012
Rb10 -0.00008 0.00024 0.00007
Rb11 0.00044 0.00234 0.00024
Rb12 -0.00009 0.00210 -0.00039
Sr1 -0.00031 0.00000 0.00062
Sr2 0.00076 0.00025 -0.00243
Sr3 -0.00022 0.00018 0.00260
Sr4 -0.00120 -0.00071 -0.00035
Cd1 0.00063 0.00036 0.00242
Cd2 0.00140 0.01719 -0.00080
Cd3 -0.00020 -0.00011 0.00007
Cd4 -0.00008 -0.00031 0.00027

Cl10 moved by -0.00651 -0.01351 -0.00001; energy -133003.364091
Cl1 -0.00004 -0.00083 0.00002
Cl2 -0.00001 -0.00106 0.00031
Cl3 0.00025 -0.00643 0.00001
Cl4 0.00121 -0.00246 -0.00545
Cl5 0.00041 -0.00006 -0.00048
Cl6 -0.00555 -0.00377 -0.00089
Cl7 -0.00027 -0.00236 0.00572
Cl8 -0.00065 0.00002 0.00040
Cl9 0.00005 -0.00013 -0.00014
Cl10 0.00397 0.08295 0.00264
Cl11 -0.00009 0.00045 -0.00008
Cl12 0.00011 0.00132 0.00009
Cl13 0.00041 0.00014 -0.00026
Cl14 -0.00038 -0.00002 0.00055
Cl15 -0.00180 -0.00473 -0.00946
Cl16 0.00221 -0.00365 0.00779
Cl17 0.00022 -0.00004 -0.00055
Cl18 0.00787 -0.00249 -0.00176
Cl19 -0.00018 -0.00081 -0.00043
Cl20 0.00005 -0.00089 -0.00016
Cl21 -0.00009 -0.00225 0.00012
Cl22 -0.00021 -0.00007 -0.00090
Cl23 -0.00042 -0.00007 -0.00036
Cl24 0.00415 -0.00099 0.00054
Cl25 -0.00021 -0.00012 0.00072
Cl26 0.00062 0.00004 0.00019
Cl27 0.00012 -0.00002 -0.00042
Cl28 -0.00048 0.00143 0.00012
Cl29 0.00009 0.00102 -0.00023
Cl30 -0.00012 0.00056 0.00008
Cl31 -0.00046 0.00007 -0.00035
Cl32 0.00014 0.00009 0.00013
Cl33 -0.00030 -0.00020 -0.00036
Cl34 -0.00009 0.00008 0.00040
Cl35 -0.00007 -0.00005 0.00002
Cl36 -0.00934 -0.00548 0.00195
Ca1 -0.00131 -0.02816 -0.00010
Ca2 0.00128 0.00058 0.00024
Ca3 0.00028 -0.00012 0.00207
Ca4 0.00017 0.00004 0.00039
Rb1 0.00095 0.00188 -0.00023
Rb2 0.00058 0.00178 0.00003
Rb3 0.00012 0.00041 0.00010
Rb4 0.00006 -0.00029 0.00008
Rb5 -0.00060 -0.00258 0.00009
Rb6 0.00049 -0.00220 -0.00089
Rb7 -0.00068 0.00143 -0.00016
Rb8 -0.00088 0.00142 0.00011
Rb9 -0.00014 0.00026 0.00008
Rb10 -0.00008 -0.00037 0.00015
Rb11 -0.00042 -0.00225 -0.00012
Rb12 0.00002 -0.00208 0.00006
Sr1 0.00005 0.00026 0.00000
Sr2 -0.00086 -0.00034 0.00243
Sr3 0.00047 -0.00050 -0.00171
Sr4 0.00110 0.00076 -0.00032
Cd1 -0.00035 -0.00018 -0.00237
Cd2 -0.00141 -0.01941 0.00030
Cd3 -0.00002 0.00028 0.00068
Cd4 0.00009 0.00018 -0.00041

Cl10 moved by 0.00474 0.00006 0.01423; energy -133003.364549
Cl1 -0.00001 -0.00022 0.00015
Cl2 -0.00001 -0.00025 0.00037
Cl3 -0.00002 -0.00003 -0.00041
Cl4 -0.00098 0.00375 0.00237
Cl5 -0.00024 0.00003 0.00022
Cl6 0.00092 0.00135 -0.00093
Cl7 -0.00058 -0.00263 0.00180
Cl8 -0.00042 -0.00001 0.00039
Cl9 0.00005 -0.00015 0.00076
Cl10 -0.00579 -0.00168 -0.01437
Cl11 0.00011 0.00003 0.00029
Cl12 -0.00013 -0.00005 0.00066
Cl13 -0.00021 0.00018 0.00020
Cl14 -0.00025 -0.00013 0.00018
Cl15 0.00088 0.00441 0.00369
Cl16 0.00059 -0.00371 0.00256
Cl17 0.00006 -0.00001 0.00059
Cl18 -0.00012 -0.00017 -0.00127
Cl19 -0.00002 0.00026 0.00018
Cl20 -0.00007 0.00037 0.00038
Cl21 0.00006 0.00006 -0.00055
Cl22 -0.00003 0.00015 -0.00076
Cl23 0.00035 0.00037 0.00053
Cl24 0.00178 -0.00190 -0.00093
Cl25 -0.00003 -0.00010 -0.00033
Cl26 0.00037 -0.00021 0.00035
Cl27 0.00014 0.00005 0.00079
Cl28 0.00043 -0.00002 -0.00064
Cl29 -0.00006 0.00010 0.00060
Cl30 0.00009 -0.00003 0.00045
Cl31 0.00007 0.00010 0.00044
Cl32 0.00004 -0.00002 0.00031
Cl33 0.00030 0.00014 -0.00006
Cl34 0.00043 -0.00044 -0.00031
Cl35 -0.00004 -0.00007 0.00051
Cl36 0.00009 0.00034 -0.00109
Ca1 0.00123 -0.00005 0.00379
Ca2 -0.00117 -0.00012 0.00163
Ca3 -0.00015 -0.00044 -0.00175
Ca4 -0.00003 -0.00017 -0.00067
Rb1 0.00000 -0.00016 0.00021
Rb2 0.00007 -0.00017 0.00023
Rb3 0.00010 0.00007 -0.00041
Rb4 0.00017 0.00001 -0.00048
Rb5 0.00158 0.00016 0.00271
Rb6 0.00104 -0.00014 0.00034
Rb7 -0.00006 0.00024 0.00007
Rb8 0.00008 0.00003 0.00029
Rb9 -0.00011 -0.00001 -0.00037
Rb10 -0.00019 -0.00006 -0.00056
Rb11 0.00083 0.00017 0.00095
Rb12 -0.00160 0.00005 -0.00095
Sr1 -0.00022 0.00016 -0.00044
Sr2 0.00035 -0.00040 -0.00171
Sr3 0.00042 0.00020 -0.00119
Sr4 -0.00051 0.00014 0.00088
Cd1 0.00003 0.00043 -0.00158
Cd2 0.00073 0.00024 0.00275
Cd3 -0.00028 0.00001 -0.00023
Cd4 -0.00006 -0.00004 -0.00063

Cl10 moved by -0.00474 -0.00006 -0.01423; energy -133003.364548
Cl1 0.00005 0.00024 -0.00052
Cl2 -0.00008 0.00023 -0.00038
Cl3 0.00000 0.00016 0.00056
Cl4 0.00083 -0.00360 -0.00218
Cl5 0.00028 -0.00006 -0.00056
Cl6 -0.00101 -0.00129 0.00087
Cl7 0.00047 0.00268 -0.00146
Cl8 0.00008 0.00008 -0.00035
Cl9 0.00003 -0.00009 -0.00115
Cl10 0.00563 0.00166 0.01439
Cl11 -0.00003 -0.00011 -0.00047
Cl12 0.00000 0.00022 -0.00068
Cl13 0.00028 -0.00013 -0.00016
Cl14 0.00021 0.00016 -0.00018
Cl15 -0.00079 -0.00453 -0.00329
Cl16 -0.00054 0.00365 -0.00259
Cl17 0.00017 -0.00008 -0.00100
Cl18 0.00030 0.00021 0.00144
Cl19 -0.00015 -0.00028 -0.00053
Cl20 0.00002 -0.00021 -0.00024
Cl21 -0.00013 0.00010 0.00071
Cl22 -0.00004 -0.00010 0.00008
Cl23 -0.00031 -0.00026 -0.00047
Cl24 -0.00168 0.00189 0.00091
Cl25 -0.00004 0.00016 0.00044
Cl26 -0.00016 0.00020 -0.00040
Cl27 0.00015 -0.00004 -0.00112
Cl28 -0.00035 -0.00006 0.00085
Cl29 0.00016 0.00004 -0.00080
Cl30 -0.00008 0.00006 -0.00034
Cl31 -0.00031 -0.00002 -0.00039
Cl32 -0.00024 0.00012 -0.00058
Cl33 -0.00036 -0.00026 0.00049
Cl34 -0.00047 0.00028 0.00028
Cl35 0.00000 0.00002 -0.00107
Cl36 -0.00004 -0.00029 0.00119
Ca1 -0.00105 -0.00026 -0.00391
Ca2 0.00140 0.00001 -0.00090
Ca3 0.00007 0.00025 0.00169
Ca4 0.00013 -0.00010 0.00059
Rb1 0.00004 0.00020 -0.00045
Rb2 0.00004 0.00008 -0.00020
Rb3 0.00010 0.00006 0.00067
Rb4 -0.00005 0.00002 0.00073
Rb5 -0.00135 -0.00017 -0.00241
Rb6 -0.00100 0.00011 -0.00071
Rb7 -0.00003 -0.00017 -0.00030
Rb8 0.00004 -0.00016 -0.00033
Rb9 -0.00012 -0.00003 0.00057
Rb10 0.00003 -0.00007 0.00077
Rb11 -0.00079 -0.00007 -0.00085
Rb12 0.00150 -0.00001 0.00060
Sr1 -0.00004 0.00011 0.00106
Sr2 -0.00045 0.00033 0.00171
Sr3 -0.00017 -0.00051 0.00208
Sr4 0.00038 -0.00005 -0.00155
Cd1 0.00025 -0.00026 0.00161
Cd2 -0.00087 -0.00015 -0.00326
Cd3 0.00005 0.00015 0.00098
Cd4 0.00007 -0.00010 0.00049

Cl11 moved by 0.01500 0.00003 0.00002; energy -133003.364574
Cl1 -0.00020 -0.00005 -0.00013
Cl2 -0.00007 -0.00018 -0.00007
Cl3 -0.00001 0.00015 0.00011
Cl4 0.00049 0.00021 0.00007
Cl5 0.00408 0.00467 0.00055
Cl6 -0.00006 -0.00008 0.00012
Cl7 -0.00007 0.00002 0.00019
Cl8 -0.00033 0.00027 0.00023
Cl9 -0.00080 -0.00109 -0.00185
Cl10 0.00026 -0.00001 0.00007
Cl11 -0.01217 0.00324 -0.00192
Cl12 -0.00031 0.00019 -0.00006
Cl13 0.00005 -0.00002 0.00008
Cl14 0.00148 -0.00292 -0.00069
Cl15 0.00005 -0.00001 0.00018
Cl16 0.00033 0.00010 0.00002
Cl17 -0.00049 -0.00067 0.00021
Cl18 0.00017 0.00002 0.00014
Cl19 0.00036 0.00013 -0.00025
Cl20 -0.00001 0.00004 0.00009
Cl21 -0.00003 0.00010 0.00005
Cl22 -0.00100 0.00034 -0.00065
Cl23 0.00633 -0.00465 0.00117
Cl24 0.00005 0.00006 -0.00008
Cl25 -0.00003 0.00003 0.00006
Cl26 0.00023 -0.00004 -0.00012
Cl27 0.00064 -0.00008 -0.00025
Cl28 -0.00020 -0.00010 0.00010
Cl29 0.00125 0.00014 -0.00016
Cl30 0.00034 0.00005 0.00011
Cl31 -0.00009 0.00022 -0.00017
Cl32 0.00100 0.00183 -0.00032
Cl33 -0.00003 -0.00007 0.00024
Cl34 -0.00041 0.00080 0.00083
Cl35 0.00031 -0.00027 -0.00015
Cl36 0.00000 -0.00017 -0.00014
Ca1 -0.00012 -0.00013 -0.00001
Ca2 0.00031 -0.00001 0.00045
Ca3 -0.00342 -0.00021 0.00052
Ca4 -0.00024 -0.00005 -0.00015
Rb1 0.00004 0.00002 -0.00012
Rb2 0.00016 0.00057 -0.00012
Rb3 0.00019 -0.00042 -0.00001
Rb4 0.00166 0.00007 0.00078
Rb5 -0.00109 -0.00009 -0.00161
Rb6 0.00002 -0.00001 -0.00023
Rb7 -0.00006 0.00004 -0.00010
Rb8 -0.00003 -0.00043 0.00010
Rb9 -0.00019 0.00031 0.00019
Rb10 -0.00081 0.00004 0.00152
Rb11 0.00027 -0.00006 0.00099
Rb12 -0.00003 0.00001 -0.00007
Sr1 0.00205 0.00234 0.00035
Sr2 0.00027 -0.00011 -0.00012
Sr3 -0.00195 0.00006 0.00004
Sr4 0.00028 0.00009 -0.00064
Cd1 0.00045 0.00002 0.00047
Cd2 -0.00031 -0.00003 -0.00024
Cd3 0.00169 -0.00412 0.00044
Cd4 -0.00024 -0.00010 -0.00005

Cl11 moved by -0.01500 -0.00003 -0.00002; energy -133003.364573
Cl1 0.00024 0.00008 -0.00024
Cl2 -0.00002 0.00015 0.00005
Cl3 -0.00001 0.00000 0.00004
Cl4 -0.00063 -0.00011 0.00011
Cl5 -0.00403 -0.00462 -0.00087
Cl6 -0.00001 0.00014 -0.00017
Cl7 -0.00005 0.00000 0.00016
Cl8 -0.00001 -0.00021 -0.00019
Cl9 0.00088 0.00082 0.00141
Cl10 -0.00026 -0.00004 0.00010
Cl11 0.01208 -0.00335 0.00164
Cl12 0.00017 -0.00002 0.00003
Cl13 0.00002 0.00007 -0.00004
Cl14 -0.00151 0.00291 0.00067
Cl15 0.00005 -0.00002 0.00025
Cl16 -0.00028 -0.00009 -0.00006
Cl17 0.00071 0.00059 -0.00062
Cl18 0.00005 0.00000 0.00002
Cl19 -0.00053 -0.00013 -0.00010
Cl20 -0.00003 0.00013 0.00005
Cl21 -0.00004 0.00006 0.00010
Cl22 0.00092 -0.00032 0.00002
Cl23 -0.00635 0.00487 -0.00113
Cl24 0.00003 -0.00007 0.00005
Cl25 -0.00004 0.00003 0.00005
Cl26 -0.00001 0.00003 0.00006
Cl27 -0.00036 0.00009 -0.00008
Cl28 0.00028 0.00002 0.00011
Cl29 -0.00115 0.00000 -0.00004
Cl30 -0.00033 -0.00001 0.00000
Cl31 -0.00014 -0.00014 0.00022
Cl32 -0.00121 -0.00175 0.00005
Cl33 -0.00002 -0.00004 0.00019
Cl34 0.00036 -0.00095 -0.00084
Cl35 -0.00035 0.00021 -0.00040
Cl36 0.00001 0.00019 0.00024
Ca1 0.00029 0.00003 -0.00010
Ca2 -0.00009 -0.00010 0.00026
Ca3 0.00335 0.00002 -0.00058
Ca4 0.00034 -0.00022 0.00007
Rb1 -0.00001 0.00002 -0.00012
Rb2 -0.00005 -0.00065 0.00014
Rb3 0.00000 0.00055 0.00027
Rb4 -0.00143 -0.00004 -0.00041
Rb5 0.00108 0.00006 0.00169
Rb6 0.00000 -0.00001 -0.00010
Rb7 -0.00002 0.00003 -0.00012
Rb8 0.00016 0.00030 -0.00014
Rb9 -0.00004 -0.00036 0.00001
Rb10 0.00060 -0.00018 -0.00128
Rb11 -0.00017 0.00016 -0.00095
Rb12 -0.00002 0.00002 -0.00023
Sr1 -0.00228 -0.00188 0.00027
Sr2 -0.00036 0.00003 0.00012
Sr3 0.00220 -0.00037 0.00086
Sr4 -0.00041 -0.00001 -0.00004
Cd1 -0.00016 0.00016 -0.00043
Cd2 0.00016 -0.00005 -0.00026
Cd3 -0.00183 0.00401 0.00033
Cd4 0.00025 -0.00004 -0.00009

Cl11 moved by 0.00651 0.01351 0.00001; energy -133003.363982
Cl1 -0.00014 0.00070 -0.00024
Cl2 0.00001 0.00117 0.00032
Cl3 -0.00001 0.00073 0.00027
Cl4 0.00013 0.00010 -0.00056
Cl5 0.01237 0.00730 0.00159
Cl6 -0.00043 -0.00005 -0.00019
Cl7 -0.00005 -0.00002 0.00026
Cl8 0.00042 0.00003 0.00036
Cl9 -0.00165 0.00290 0.00915
Cl10 0.00011 -0.00051 0.00015
Cl11 -0.00184 -0.10023 -0.00108
Cl12 -0.00009 -0.00118 0.00000
Cl13 -0.00022 0.00004 -0.00025
Cl14 -0.00363 0.00146 0.00106
Cl15 0.00008 0.00001 0.00000
Cl16 0.00016 0.00022 0.00060
Cl17 -0.00091 0.00198 -0.00432
Cl18 0.00038 0.00004 0.00037
Cl19 -0.00009 0.00666 0.00010
Cl20 0.00004 0.00089 -0.00008
Cl21 -0.00011 0.00103 -0.00021
Cl22 0.00031 0.00360 -0.00929
Cl23 -0.00796 0.00114 -0.00106
Cl24 0.00039 -0.00008 -0.00036
Cl25 -0.00008 0.00001 -0.00015
Cl26 -0.00058 -0.00007 0.00039
Cl27 0.00054 -0.00003 0.00043
Cl28 -0.00011 -0.00103 0.00018
Cl29 0.00047 -0.00146 -0.00013
Cl30 0.00015 -0.00054 0.00002
Cl31 0.00023 0.00020 -0.00042
Cl32 0.00360 0.00229 -0.00091
Cl33 -0.00008 -0.00003 0.00047
Cl34 0.00079 0.00186 0.00404
Cl35 -0.00007 0.00003 -0.00079
Cl36 -0.00032 0.00001 0.00036
Ca1 -0.00003 -0.00012 0.00019
Ca2 0.00069 0.00041 0.00262
Ca3 -0.00190 -0.00077 0.00038
Ca4 -0.00005 -0.00038 0.00037
Rb1 0.00001 -0.00025 -0.00016
Rb2 0.00071 -0.00141 -0.00009
Rb3 -0.00033 -0.00175 -0.00008
Rb4 0.00141 0.00238 0.00088
Rb5 -0.00099 0.00172 -0.00091
Rb6 0.00001 0.00029 -0.00025
Rb7 -0.00005 -0.00029 -0.00015
Rb8 -0.00084 -0.00186 0.00012
Rb9 0.00069 -0.00141 0.00023
Rb10 -0.00077 0.00205 0.00124
Rb11 0.00047 0.00223 -0.00026
Rb12 -0.00002 0.00033 -0.00016
Sr1 0.00255 0.02802 0.00048
Sr2 -0.00044 0.00007 0.00195
Sr3 -0.00040 -0.00062 0.00047
Sr4 0.00046 0.00007 -0.00226
Cd1 -0.00029 0.00047 -0.00262
Cd2 -0.00009 -0.00028 -0.00074
Cd3 -0.00255 0.04209 -0.00100
Cd4 -0.00007 -0.00016 -0.00033

Cl11 moved by -0.00651 -0.01351 -0.00001; energy -133003.363986
Cl1 0.00018 -0.00075 -0.00013
Cl2 -0.00010 -0.00120 -0.00033
Cl3 -0.00001 -0.00058 -0.00012
Cl4 -0.00027 -0.00002 0.00073
Cl5 -0.01206 -0.00716 -0.00187
Cl6 0.00035 0.00011 0.00014
Cl7 -0.00007 0.00004 0.00008
Cl8 -0.00076 0.00003 -0.00032
Cl9 0.00170 -0.00313 -0.00944
Cl10 -0.00011 0.00045 0.00002
Cl11 0.00227 0.09921 0.00103
Cl12 -0.00004 0.00135 -0.00002
Cl13 0.00029 0.00002 0.00029
Cl14 0.00360 -0.00139 -0.00107
Cl15 0.00002 -0.00004 0.00043
Cl16 -0.00012 -0.00022 -0.00064
Cl17 0.00116 -0.00206 0.00394
Cl18 -0.00016 -0.00002 -0.00021
Cl19 -0.00007 -0.00678 -0.00046
Cl20 -0.00008 -0.00072 0.00022
Cl21 0.00004 -0.00087 0.00036
Cl22 -0.00038 -0.00352 0.00848
Cl23 0.00799 -0.00108 0.00111
Cl24 -0.00030 0.00006 0.00033
Cl25 0.00001 0.00005 0.00026
Cl26 0.00079 0.00006 -0.00044
Cl27 -0.00025 0.00003 -0.00076
Cl28 0.00019 0.00096 0.00003
Cl29 -0.00037 0.00160 -0.00007
Cl30 -0.00014 0.00057 0.00008
Cl31 -0.00046 -0.00011 0.00047
Cl32 -0.00386 -0.00222 0.00065
Cl33 0.00002 -0.00009 -0.00004
Cl34 -0.00084 -0.00201 -0.00410
Cl35 0.00003 -0.00008 0.00023
Cl36 0.00033 0.00001 -0.00025
Ca1 0.00020 0.00003 -0.00031
Ca2 -0.00046 -0.00051 -0.00190
Ca3 0.00179 0.00063 -0.00043
Ca4 0.00015 0.00011 -0.00045
Rb1 0.00002 0.00029 -0.00008
Rb2 -0.00060 0.00133 0.00012
Rb3 0.00053 0.00188 0.00033
Rb4 -0.00125 -0.00236 -0.00059
Rb5 0.00098 -0.00176 0.00098
Rb6 0.00001 -0.00031 -0.00009
Rb7 -0.00004 0.00036 -0.00007
Rb8 0.00097 0.00174 -0.00016
Rb9 -0.00092 0.00137 -0.00003
Rb10 0.00058 -0.00219 -0.00101
Rb11 -0.00038 -0.00213 0.00031
Rb12 -0.00002 -0.00030 -0.00014
Sr1 -0.00285 -0.03001 0.00007
Sr2 0.00035 -0.00015 -0.00197
Sr3 0.00067 0.00031 0.00042
Sr4 -0.00060 0.00001 0.00160
Cd1 0.00056 -0.00029 0.00265
Cd2 -0.00006 0.00020 0.00024
Cd3 0.00178 -0.03876 0.00166
Cd4 0.00008 0.00003 0.00019

Cl11 moved by 0.00474 0.00006 0.01423; energy -133003.364571
Cl1 -0.00012 0.00006 -0.00088
Cl2 0.00000 0.00036 0.00037
Cl3 -0.00004 0.00026 0.00039
Cl4 -0.00011 -0.00010 -0.00019
Cl5 0.00199 0.00208 -0.00130
Cl6 0.00022 -0.00011 0.00035
Cl7 -0.00006 0.00004 0.00102
Cl8 0.00019 0.00033 0.00046
Cl9 -0.00112 0.00361 0.00334
Cl10 0.00001 0.00000 0.00049
Cl11 -0.00559 0.00034 -0.01124
Cl12 -0.00018 0.00008 0.00062
Cl13 0.00014 -0.00004 0.00040
Cl14 -0.00052 0.00023 -0.00094
Cl15 0.00005 -0.00007 0.00103
Cl16 0.00022 0.00010 -0.00023
Cl17 0.00022 -0.00268 0.00081
Cl18 0.00027 0.00005 0.00044
Cl19 0.00014 0.00008 -0.00059
Cl20 -0.00005 -0.00007 0.00034
Cl21 0.00000 -0.00023 0.00050
Cl22 -0.00066 -0.00344 0.00316
Cl23 0.00349 -0.00228 -0.00088
Cl24 -0.00018 -0.00005 0.00044
Cl25 -0.00002 0.00002 0.00104
Cl26 -0.00027 0.00003 0.00036
Cl27 0.00021 0.00014 -0.00067
Cl28 0.00005 0.00000 0.00079
Cl29 0.00047 0.00010 -0.00083
Cl30 0.00018 0.00005 0.00048
Cl31 -0.00028 -0.00008 0.00018
Cl32 -0.00011 0.00016 -0.00094
Cl33 -0.00004 -0.00002 0.00097
Cl34 0.00029 0.00228 0.00119
Cl35 0.00031 -0.00029 -0.00057
Cl36 -0.00023 0.00016 0.00027
Ca1 0.00010 0.00002 -0.00073
Ca2 -0.00011 0.00019 -0.00147
Ca3 -0.00156 -0.00020 0.00127
Ca4 -0.00005 -0.00010 -0.00064
Rb1 -0.00002 -0.00002 -0.00059
Rb2 -0.00005 0.00024 0.00012
Rb3 0.00000 -0.00022 0.00032
Rb4 0.00118 -0.00007 0.00231
Rb5 -0.00192 0.00003 -0.00112
Rb6 -0.00009 0.00002 -0.00082
Rb7 -0.00001 0.00003 -0.00066
Rb8 0.00016 -0.00012 0.00028
Rb9 -0.00003 0.00003 0.00040
Rb10 0.00107 -0.00003 0.00054
Rb11 0.00107 -0.00002 0.00036
Rb12 0.00007 0.00004 -0.00076
Sr1 0.00056 0.00190 0.00308
Sr2 0.00029 0.00035 -0.00142
Sr3 -0.00007 -0.00004 0.00166
Sr4 0.00021 -0.00038 -0.00179
Cd1 0.00004 -0.00018 -0.00172
Cd2 -0.00008 -0.00002 -0.00086
Cd3 0.00050 -0.00234 0.00262
Cd4 -0.00013 -0.00020 -0.00060

Cl11 moved by -0.00474 -0.00006 -0.01423; energy -133003.364575
Cl1 0.00016 -0.00002 0.00051
Cl2 -0.00009 -0.00039 -0.00039
Cl3 0.00002 -0.00011 -0.00023
Cl4 -0.00003 0.00019 0.00038
Cl5 -0.00199 -0.00212 0.00095
Cl6 -0.00030 0.00018 -0.00040
Cl7 -0.00006 -0.00002 -0.00067
Cl8 -0.00052 -0.00026 -0.00042
Cl9 0.00117 -0.00380 -0.00373
Cl10 -0.00001 -0.00006 -0.00031
Cl11 0.00541 -0.00040 0.01083
Cl12 0.00004 0.00010 -0.00065
Cl13 -0.00007 0.00010 -0.00036
Cl14 0.00047 -0.00019 0.00094
Cl15 0.00005 0.00004 -0.00060
Cl16 -0.00018 -0.00010 0.00019
Cl17 0.00001 0.00255 -0.00121
Cl18 -0.00004 -0.00003 -0.00028
Cl19 -0.00032 -0.00009 0.00024
Cl20 0.00001 0.00024 -0.00021
Cl21 -0.00007 0.00040 -0.00034
Cl22 0.00060 0.00355 -0.00385
Cl23 -0.00342 0.00239 0.00097
Cl24 0.00027 0.00004 -0.00047
Cl25 -0.00005 0.00004 -0.00094
Cl26 0.00048 -0.00004 -0.00042
Cl27 0.00007 -0.00013 0.00033
Cl28 0.00003 -0.00007 -0.00058
Cl29 -0.00037 0.00004 0.00063
Cl30 -0.00017 -0.00001 -0.00038
Cl31 0.00005 0.00016 -0.00014
Cl32 -0.00009 -0.00006 0.00067
Cl33 -0.00001 -0.00010 -0.00054
Cl34 -0.00034 -0.00247 -0.00122
Cl35 -0.00035 0.00023 0.00001
Cl36 0.00024 -0.00014 -0.00017
Ca1 0.00008 -0.00011 0.00061
Ca2 0.00033 -0.00030 0.00219
Ca3 0.00148 0.00001 -0.00133
Ca4 0.00015 -0.00016 0.00056
Rb1 0.00005 0.00006 0.00035
Rb2 0.00017 -0.00032 -0.00010
Rb3 0.00019 0.00034 -0.00005
Rb4 -0.00086 0.00010 -0.00187
Rb5 0.00192 -0.00006 0.00119
Rb6 0.00011 -0.00005 0.00048
Rb7 -0.00008 0.00004 0.00044
Rb8 -0.00004 -0.00001 -0.00033
Rb9 -0.00019 -0.00007 -0.00019
Rb10 -0.00125 -0.00011 -0.00031
Rb11 -0.00098 0.00012 -0.00031
Rb12 -0.00012 -0.00001 0.00046
Sr1 -0.00080 -0.00144 -0.00244
Sr2 -0.00038 -0.00043 0.00141
Sr3 0.00031 -0.00027 -0.00076
Sr4 -0.00034 0.00046 0.00112
Cd1 0.00024 0.00035 0.00176
Cd2 -0.00007 -0.00006 0.00035
Cd3 -0.00069 0.00220 -0.00183
Cd4 0.00014 0.00006 0.00047

Cl12 moved by 0.01500 0.00003 0.00002; energy -133003.364567
Cl1 0.00002 -0.00009 -0.00013
Cl2 -0.00010 0.00003 -0.00008
Cl3 -0.00003 0.00014 0.00013
Cl4 -0.00008 0.00004 0.00011
Cl5 -0.00008 0.00013 -0.00030
Cl6 0.00001 0.00008 0.00005
Cl7 -0.00107 0.00087 0.00130
Cl8 0.00490 0.00437 -0.00076
Cl9 -0.00102 -0.00069 0.00063
Cl10 -0.00026 -0.00011 0.00011
Cl11 -0.00020 0.00005 -0.00012
Cl12 -0.01285 -0.00106 -0.00014
Cl13 0.00139 -0.00208 0.00031
Cl14 0.00001 0.00000 -0.00007
Cl15 -0.00052 0.00053 -0.00035
Cl16 0.00001 -0.00001 0.00003
Cl17 -0.00034 -0.00082 -0.00085
Cl18 -0.00002 -0.00022 0.00031
Cl19 -0.00009 -0.00006 -0.00021
Cl20 0.00050 0.00004 0.00017
Cl21 -0.00005 0.00015 0.00004
Cl22 -0.00003 0.00003 -0.00036
Cl23 0.00005 0.00000 0.00012
Cl24 0.00000 -0.00023 -0.00025
Cl25 0.00056 0.00017 0.00012
Cl26 0.00457 -0.00417 -0.00062
Cl27 0.00072 -0.00013 -0.00018
Cl28 0.00034 -0.00005 0.00012
Cl29 0.00038 0.00006 -0.00010
Cl30 0.00116 -0.00002 0.00008
Cl31 0.00156 0.00270 0.00043
Cl32 -0.00013 0.00026 0.00008
Cl33 0.00041 0.00018 0.00012
Cl34 -0.00004 -0.00007 -0.00002
Cl35 0.00036 -0.00018 -0.00033
Cl36 0.00006 0.00005 -0.00003
Ca1 0.00041 0.00002 -0.00032
Ca2 -0.00016 -0.00008 0.00032
Ca3 -0.00024 -0.00005 -0.00005
Ca4 -0.00226 -0.00018 0.00034
Rb1 -0.00005 -0.00035 -0.00019
Rb2 0.00004 -0.00004 0.00000
Rb3 0.00019 -0.00052 0.00023
Rb4 -0.00038 -0.00001 0.00151
Rb5 0.00000 -0.00002 -0.00004
Rb6 0.00045 -0.00013 -0.00074
Rb7 0.00003 0.00055 -0.00002
Rb8 0.00008 -0.00006 -0.00002
Rb9 -0.00018 0.00039 -0.00001
Rb10 -0.00012 0.00010 -0.00090
Rb11 0.00003 0.00004 0.00011
Rb12 0.00079 -0.00001 0.00005
Sr1 0.00022 0.00009 0.00054
Sr2 0.00241 -0.00035 -0.00003
Sr3 -0.00013 -0.00013 0.00046
Sr4 -0.00037 0.00002 -0.00027
Cd1 0.00217 0.00081 0.00007
Cd2 0.00028 0.00004 -0.00003
Cd3 0.00012 0.00001 0.00014
Cd4 -0.00341 -0.00003 -0.00053

Cl12 moved by -0.01500 -0.00003 -0.00002; energy -133003.364569
Cl1 0.00002 0.00010 -0.00023
Cl2 0.00001 -0.00006 0.00007
Cl3 0.00001 0.00001 0.00003
Cl4 -0.00006 0.00005 0.00006
Cl5 0.00012 -0.00016 -0.00003
Cl6 -0.00009 -0.00001 -0.00010
Cl7 0.00094 -0.00088 -0.00101
Cl8 -0.00520 -0.00421 0.00079
Cl9 0.00110 0.00042 -0.00097
Cl10 0.00026 0.00005 0.00007
Cl11 0.00028 -0.00013 -0.00006
Cl12 0.01277 0.00118 0.00004
Cl13 -0.00131 0.00211 -0.00026
Cl14 -0.00006 0.00003 0.00006
Cl15 0.00062 -0.00055 0.00077
Cl16 0.00003 0.00001 -0.00007
Cl17 0.00056 0.00073 0.00045
Cl18 0.00025 0.00024 -0.00015
Cl19 -0.00008 0.00004 -0.00014
Cl20 -0.00055 0.00015 -0.00004
Cl21 -0.00002 0.00002 0.00011
Cl22 -0.00004 0.00002 -0.00031
Cl23 0.00000 0.00011 -0.00005
Cl24 0.00010 0.00022 0.00021
Cl25 -0.00063 -0.00010 -0.00001
Cl26 -0.00438 0.00425 0.00058
Cl27 -0.00043 0.00014 -0.00016
Cl28 -0.00026 -0.00003 0.00009
Cl29 -0.00029 0.00009 -0.00010
Cl30 -0.00115 0.00005 0.00002
Cl31 -0.00181 -0.00265 -0.00039
Cl32 -0.00007 -0.00016 -0.00035
Cl33 -0.00046 -0.00030 0.00031
Cl34 -0.00001 -0.00008 0.00001
Cl35 -0.00040 0.00012 -0.00023
Cl36 -0.00004 -0.00002 0.00013
Ca1 -0.00024 -0.00012 0.00022
Ca2 0.00039 -0.00003 0.00040
Ca3 0.00016 -0.00014 -0.00001
Ca4 0.00236 -0.00009 -0.00042
Rb1 0.00008 0.00038 -0.00005
Rb2 0.00007 -0.00004 0.00002
Rb3 0.00000 0.00064 0.00004
Rb4 0.00054 0.00003 -0.00130
Rb5 0.00000 -0.00001 0.00012
Rb6 -0.00035 0.00010 0.00048
Rb7 -0.00012 -0.00048 -0.00020
Rb8 0.00004 -0.00007 -0.00002
Rb9 -0.00004 -0.00043 0.00021
Rb10 -0.00011 -0.00023 0.00106
Rb11 0.00003 0.00006 -0.00003
Rb12 -0.00094 0.00004 -0.00026
Sr1 -0.00049 0.00018 0.00007
Sr2 -0.00251 0.00046 0.00002
Sr3 0.00038 -0.00018 0.00044
Sr4 0.00024 0.00007 -0.00040
Cd1 -0.00191 -0.00087 -0.00004
Cd2 -0.00043 -0.00011 -0.00047
Cd3 -0.00034 0.00016 0.00060
Cd4 0.00342 -0.00011 0.00039

Cl12 moved by 0.00651 0.01351 0.00001; energy -133003.364028
Cl1 0.00006 0.00128 -0.00061
Cl2 -0.00007 0.00116 -0.00008
Cl3 -0.00014 0.00095 0.00041
Cl4 -0.00014 -0.00001 0.00032
Cl5 0.00052 0.00004 -0.00048
Cl6 0.00040 0.00003 0.00041
Cl7 0.00109 0.00455 0.01090
Cl8 0.01207 0.00522 -0.00132
Cl9 -0.00141 0.00332 -0.01029
Cl10 -0.00019 -0.00125 0.00000
Cl11 0.00003 -0.00131 -0.00013
Cl12 -0.00648 -0.09120 0.00050
Cl13 -0.00294 0.00078 -0.00052
Cl14 -0.00018 0.00001 0.00019
Cl15 0.00041 0.00206 -0.00438
Cl16 0.00001 0.00003 -0.00012
Cl17 -0.00104 0.00148 0.00338
Cl18 -0.00036 -0.00005 -0.00020
Cl19 -0.00007 0.00060 -0.00003
Cl20 0.00023 0.00748 0.00016
Cl21 -0.00010 0.00104 -0.00018
Cl22 0.00000 0.00002 -0.00049
Cl23 -0.00051 -0.00009 -0.00039
Cl24 -0.00040 -0.00020 0.00010
Cl25 0.00012 0.00016 0.00084
Cl26 -0.00786 0.00176 0.00061
Cl27 0.00054 0.00005 -0.00095
Cl28 0.00017 -0.00044 0.00005
Cl29 0.00018 -0.00033 -0.00004
Cl30 0.00054 -0.00218 0.00009
Cl31 0.00475 0.00336 0.00102
Cl32 0.00022 0.00023 0.00037
Cl33 0.00024 0.00017 -0.00035
Cl34 0.00004 -0.00008 0.00015
Cl35 0.00004 0.00006 0.00026
Cl36 0.00044 0.00007 -0.00040
Ca1 0.00084 0.00058 -0.00260
Ca2 -0.00011 -0.00026 0.00010
Ca3 -0.00007 -0.00015 0.00026
Ca4 -0.00109 -0.00041 0.00010
Rb1 -0.00084 -0.00171 -0.00011
Rb2 0.00007 -0.00039 0.00011
Rb3 -0.00037 -0.00178 0.00012
Rb4 0.00036 0.00205 0.00038
Rb5 0.00001 0.00032 0.00008
Rb6 0.00060 0.00225 0.00020
Rb7 0.00051 -0.00122 -0.00009
Rb8 0.00008 -0.00034 0.00002
Rb9 0.00067 -0.00152 0.00005
Rb10 -0.00041 0.00216 -0.00092
Rb11 0.00002 0.00036 0.00013
Rb12 -0.00031 0.00225 0.00031
Sr1 -0.00035 0.00031 -0.00144
Sr2 0.00058 0.02609 -0.00020
Sr3 -0.00004 -0.00048 0.00002
Sr4 -0.00023 -0.00023 0.00015
Cd1 0.00131 0.03352 -0.00007
Cd2 0.00060 0.00012 0.00198
Cd3 -0.00061 0.00052 0.00306
Cd4 -0.00143 -0.00082 -0.00042

Cl12 moved by -0.00651 -0.01351 -0.00001; energy -133003.364031
Cl1 -0.00002 -0.00125 0.00024
Cl2 -0.00003 -0.00125 0.00006
Cl3 0.00012 -0.00080 -0.00026
Cl4 0.00000 0.00010 -0.00015
Cl5 -0.00048 -0.00008 0.00014
Cl6 -0.00048 0.00003 -0.00046
Cl7 -0.00119 -0.00447 -0.01036
Cl8 -0.01215 -0.00505 0.00132
Cl9 0.00145 -0.00355 0.00975
Cl10 0.00020 0.00120 0.00017
Cl11 0.00005 0.00123 -0.00004
Cl12 0.00622 0.09052 -0.00053
Cl13 0.00302 -0.00069 0.00056
Cl14 0.00014 0.00003 -0.00019
Cl15 -0.00031 -0.00209 0.00486
Cl16 0.00004 -0.00003 0.00008
Cl17 0.00128 -0.00156 -0.00381
Cl18 0.00059 0.00007 0.00036
Cl19 -0.00010 -0.00062 -0.00032
Cl20 -0.00027 -0.00739 -0.00003
Cl21 0.00003 -0.00088 0.00033
Cl22 -0.00007 0.00002 -0.00018
Cl23 0.00055 0.00019 0.00045
Cl24 0.00048 0.00018 -0.00014
Cl25 -0.00019 -0.00011 -0.00071
Cl26 0.00803 -0.00179 -0.00066
Cl27 -0.00025 -0.00004 0.00060
Cl28 -0.00009 0.00036 0.00016
Cl29 -0.00008 0.00048 -0.00016
Cl30 -0.00053 0.00220 0.00002
Cl31 -0.00506 -0.00334 -0.00099
Cl32 -0.00041 -0.00013 -0.00064
Cl33 -0.00029 -0.00028 0.00079
Cl34 -0.00009 -0.00007 -0.00016
Cl35 -0.00008 -0.00012 -0.00082
Cl36 -0.00043 -0.00004 0.00051
Ca1 -0.00067 -0.00067 0.00248
Ca2 0.00033 0.00016 0.00062
Ca3 -0.00001 -0.00003 -0.00032
Ca4 0.00121 0.00014 -0.00019
Rb1 0.00088 0.00175 -0.00013
Rb2 0.00004 0.00031 -0.00008
Rb3 0.00057 0.00191 0.00015
Rb4 -0.00020 -0.00202 -0.00016
Rb5 -0.00001 -0.00035 0.00000
Rb6 -0.00054 -0.00227 -0.00049
Rb7 -0.00060 0.00129 -0.00013
Rb8 0.00005 0.00021 -0.00007
Rb9 -0.00089 0.00148 0.00015
Rb10 0.00021 -0.00230 0.00111
Rb11 0.00005 -0.00026 -0.00004
Rb12 0.00023 -0.00223 -0.00058
Sr1 0.00009 -0.00005 0.00205
Sr2 -0.00052 -0.02828 0.00021
Sr3 0.00029 0.00016 0.00088
Sr4 0.00010 0.00031 -0.00082
Cd1 -0.00120 -0.03044 0.00007
Cd2 -0.00075 -0.00020 -0.00249
Cd3 0.00038 -0.00034 -0.00231
Cd4 0.00140 0.00072 0.00028

Cl12 moved by 0.00474 0.00006 0.01423; energy -133003.364564
Cl1 0.00000 -0.00048 0.00031
Cl2 -0.00001 0.00004 -0.00071
Cl3 -0.00009 0.00039 0.00050
Cl4 -0.00008 0.00009 0.00097
Cl5 -0.00037 -0.00013 0.00011
Cl6 0.00024 0.00012 0.00043
Cl7 0.00051 0.00479 0.00438
Cl8 0.00035 0.00075 -0.00139
Cl9 0.00028 -0.00452 0.00427
Cl10 -0.00008 -0.00016 0.00077
Cl11 -0.00008 0.00001 0.00055
Cl12 -0.00420 -0.00005 -0.01264
Cl13 0.00091 -0.00114 -0.00064
Cl14 -0.00012 0.00005 0.00038
Cl15 -0.00046 -0.00212 0.00117
Cl16 0.00005 -0.00007 0.00077
Cl17 -0.00041 0.00188 0.00039
Cl18 0.00028 -0.00029 0.00041
Cl19 -0.00007 0.00010 0.00011
Cl20 0.00006 0.00003 -0.00031
Cl21 0.00000 -0.00013 0.00037
Cl22 -0.00005 -0.00001 0.00052
Cl23 0.00035 -0.00002 0.00053
Cl24 -0.00027 0.00013 0.00028
Cl25 0.00030 0.00027 -0.00042
Cl26 0.00084 -0.00085 -0.00143
Cl27 0.00045 -0.00020 -0.00059
Cl28 0.00015 -0.00001 0.00052
Cl29 0.00016 0.00007 0.00032
Cl30 0.00035 0.00002 -0.00064
Cl31 0.00107 0.00158 -0.00064
Cl32 0.00008 0.00033 0.00019
Cl33 -0.00009 -0.00019 -0.00021
Cl34 0.00002 -0.00003 0.00071
Cl35 -0.00008 0.00004 -0.00064
Cl36 -0.00017 -0.00004 0.00041
Ca1 0.00042 -0.00027 -0.00197
Ca2 0.00006 -0.00015 -0.00023
Ca3 -0.00013 0.00004 -0.00060
Ca4 -0.00110 -0.00015 0.00135
Rb1 -0.00013 -0.00016 0.00017
Rb2 0.00003 -0.00002 -0.00055
Rb3 0.00025 -0.00002 0.00041
Rb4 0.00123 0.00014 0.00045
Rb5 -0.00011 -0.00005 -0.00062
Rb6 -0.00037 -0.00002 0.00049
Rb7 0.00008 0.00015 0.00016
Rb8 0.00010 -0.00003 -0.00051
Rb9 -0.00025 0.00019 0.00043
Rb10 -0.00112 0.00000 0.00004
Rb11 0.00016 0.00004 -0.00058
Rb12 0.00039 -0.00011 0.00115
Sr1 -0.00017 -0.00031 -0.00099
Sr2 0.00073 -0.00023 0.00293
Sr3 0.00001 -0.00015 -0.00021
Sr4 -0.00017 0.00005 -0.00089
Cd1 0.00081 0.00018 0.00267
Cd2 -0.00014 0.00038 -0.00158
Cd3 0.00019 0.00032 -0.00159
Cd4 -0.00058 -0.00007 0.00092

Cl12 moved by -0.00474 -0.00006 -0.01423; energy -133003.364565
Cl1 0.00005 0.00050 -0.00068
Cl2 -0.00008 -0.00006 0.00070
Cl3 0.00007 -0.00024 -0.00034
Cl4 -0.00005 0.00000 -0.00079
Cl5 0.00041 0.00010 -0.00045
Cl6 -0.00031 -0.00005 -0.00048
Cl7 -0.00062 -0.00467 -0.00400
Cl8 -0.00074 -0.00071 0.00143
Cl9 -0.00021 0.00437 -0.00470
Cl10 0.00008 0.00011 -0.00059
Cl11 0.00016 -0.00009 -0.00073
Cl12 0.00406 0.00015 0.01259
Cl13 -0.00084 0.00119 0.00067
Cl14 0.00007 -0.00002 -0.00039
Cl15 0.00055 0.00207 -0.00074
Cl16 -0.00001 0.00008 -0.00081
Cl17 0.00065 -0.00199 -0.00080
Cl18 -0.00006 0.00030 -0.00026
Cl19 -0.00011 -0.00012 -0.00047
Cl20 -0.00010 0.00014 0.00044
Cl21 -0.00007 0.00029 -0.00021
Cl22 -0.00002 0.00006 -0.00119
Cl23 -0.00031 0.00013 -0.00047
Cl24 0.00036 -0.00014 -0.00032
Cl25 -0.00037 -0.00021 0.00051
Cl26 -0.00058 0.00082 0.00138
Cl27 -0.00017 0.00021 0.00026
Cl28 -0.00007 -0.00007 -0.00031
Cl29 -0.00007 0.00007 -0.00053
Cl30 -0.00034 0.00001 0.00075
Cl31 -0.00130 -0.00150 0.00070
Cl32 -0.00028 -0.00024 -0.00046
Cl33 0.00003 0.00007 0.00064
Cl34 -0.00007 -0.00012 -0.00073
Cl35 0.00005 -0.00010 0.00009
Cl36 0.00018 0.00007 -0.00031
Ca1 -0.00024 0.00017 0.00186
Ca2 0.00016 0.00004 0.00095
Ca3 0.00005 -0.00022 0.00053
Ca4 0.00120 -0.00012 -0.00144
Rb1 0.00016 0.00020 -0.00041
Rb2 0.00008 -0.00007 0.00058
Rb3 -0.00006 0.00014 -0.00015
Rb4 -0.00110 -0.00012 -0.00023
Rb5 0.00011 0.00002 0.00070
Rb6 0.00051 0.00000 -0.00071
Rb7 -0.00016 -0.00008 -0.00038
Rb8 0.00002 -0.00010 0.00046
Rb9 0.00003 -0.00023 -0.00024
Rb10 0.00086 -0.00013 0.00008
Rb11 -0.00010 0.00006 0.00067
Rb12 -0.00047 0.00014 -0.00142
Sr1 -0.00009 0.00057 0.00161
Sr2 -0.00083 0.00035 -0.00294
Sr3 0.00024 -0.00016 0.00110
Sr4 0.00003 0.00003 0.00022
Cd1 -0.00054 -0.00025 -0.00264
Cd2 0.00000 -0.00046 0.00107
Cd3 -0.00042 -0.00015 0.00234
Cd4 0.00060 -0.00007 -0.00105

Cl13 moved by 0.01500 0.00003 0.00002; energy -133003.363889
Cl1 0.00003 -0.00028 -0.00035
Cl2 0.00204 -0.00538 -0.00091
Cl3 -0.00012 -0.00025 0.00029
Cl4 -0.00007 0.00002 0.00004
Cl5 0.00002 -0.00004 -0.00019
Cl6 -0.00003 0.00002 -0.00003
Cl7 -0.00007 -0.00049 0.00030
Cl8 0.00003 -0.00001 0.00005
Cl9 -0.00001 -0.00060 -0.00026
Cl10 -0.00002 -0.00043 -0.00015
Cl11 0.00006 -0.00033 0.00002
Cl12 0.00129 -0.00386 0.00047
Cl13 -0.10343 -0.00021 0.00335
Cl14 -0.00037 0.00001 -0.00002
Cl15 0.00320 -0.00009 -0.00339
Cl16 0.00005 0.00000 -0.00036
Cl17 0.00039 -0.00005 0.00390
Cl18 -0.00157 -0.00002 -0.00066
Cl19 -0.00007 0.00022 -0.00006
Cl20 0.00152 0.00421 0.00060
Cl21 -0.00004 0.00050 -0.00017
Cl22 -0.00003 0.00004 -0.00039
Cl23 0.00003 0.00005 0.00000
Cl24 0.00005 0.00004 -0.00003
Cl25 -0.00009 0.00048 0.00013
Cl26 0.00019 0.00005 0.00002
Cl27 0.00012 0.00052 -0.00023
Cl28 -0.00005 0.00030 0.00032
Cl29 0.00008 0.00035 -0.00028
Cl30 0.00176 0.00501 -0.00069
Cl31 0.01159 0.00006 0.00004
Cl32 0.00049 0.00006 -0.00017
Cl33 0.00560 0.00002 0.00522
Cl34 -0.00006 -0.00007 0.00041
Cl35 0.00038 -0.00010 -0.00508
Cl36 0.00084 0.00003 -0.00003
Ca1 0.00008 0.00035 -0.00008
Ca2 0.00009 -0.00046 0.00038
Ca3 -0.00005 -0.00035 0.00004
Ca4 0.03844 0.00060 -0.01187
Rb1 -0.00123 0.00014 -0.00016
Rb2 0.00005 -0.00005 0.00006
Rb3 -0.00069 0.00012 0.00025
Rb4 0.00115 0.00006 0.00010
Rb5 0.00004 0.00002 0.00011
Rb6 0.00176 0.00002 -0.00026
Rb7 0.00156 -0.00002 -0.00015
Rb8 0.00009 -0.00009 0.00002
Rb9 0.00123 -0.00008 0.00005
Rb10 -0.00080 -0.00008 0.00014
Rb11 0.00000 0.00006 0.00007
Rb12 -0.00126 -0.00014 -0.00021
Sr1 -0.00055 0.00016 -0.00093
Sr2 0.03512 -0.00024 0.00953
Sr3 -0.00018 -0.00014 0.00185
Sr4 0.00075 0.00002 -0.00265
Cd1 0.00036 0.00408 -0.00004
Cd2 0.00027 -0.00006 0.00183
Cd3 -0.00014 0.00037 0.00044
Cd4 0.00021 -0.00406 -0.00025

Cl13 moved by -0.01500 -0.00003 -0.00002; energy -133003.363890
Cl1 0.00001 0.00030 -0.00003
Cl2 -0.00213 0.00530 0.00089
Cl3 0.00009 0.00040 -0.00014
Cl4 -0.00007 0.00007 0.00013
Cl5 0.00002 0.00000 -0.00014
Cl6 -0.00005 0.00004 -0.00002
Cl7 -0.00004 0.00051 0.00006
Cl8 -0.00037 0.00007 -0.00001
Cl9 0.00008 0.00035 -0.00014
Cl10 0.00004 0.00038 0.00033
Cl11 0.00002 0.00025 -0.00020
Cl12 -0.00142 0.00407 -0.00050
Cl13 0.10322 0.00018 -0.00127
Cl14 0.00033 0.00002 0.00002
Cl15 -0.00314 0.00006 0.00388
Cl16 0.00000 0.00001 0.00031
Cl17 -0.00014 -0.00004 -0.00432
Cl18 0.00181 0.00004 0.00075
Cl19 -0.00011 -0.00025 -0.00029
Cl20 -0.00155 -0.00408 -0.00047
Cl21 -0.00002 -0.00034 0.00033
Cl22 -0.00004 0.00001 -0.00029
Cl23 0.00001 0.00006 0.00006
Cl24 0.00004 -0.00005 0.00000
Cl25 0.00001 -0.00042 -0.00001
Cl26 0.00002 -0.00005 -0.00007
Cl27 0.00016 -0.00051 -0.00010
Cl28 0.00013 -0.00037 -0.00012
Cl29 0.00002 -0.00020 0.00007
Cl30 -0.00177 -0.00493 0.00079
Cl31 -0.01184 0.00003 -0.00002
Cl32 -0.00069 0.00004 -0.00011
Cl33 -0.00555 -0.00014 -0.00469
Cl34 0.00001 -0.00009 -0.00043
Cl35 -0.00045 0.00005 0.00451
Cl36 -0.00083 0.00000 0.00014
Ca1 0.00009 -0.00044 -0.00003
Ca2 0.00014 0.00035 0.00034
Ca3 -0.00003 0.00017 -0.00010
Ca4 -0.03538 -0.00081 0.01069
Rb1 0.00126 -0.00009 -0.00009
Rb2 0.00006 -0.00003 -0.00004
Rb3 0.00088 0.00001 0.00003
Rb4 -0.00103 -0.00002 0.00012
Rb5 -0.00004 -0.00004 -0.00003
Rb6 -0.00174 -0.00003 -0.00008
Rb7 -0.00164 0.00008 -0.00007
Rb8 0.00004 -0.00004 -0.00006
Rb9 -0.00145 0.00002 0.00013
Rb10 0.00063 -0.00006 0.00009
Rb11 0.00007 0.00004 0.00002
Rb12 0.00122 0.00016 -0.00010
Sr1 0.00029 0.00011 0.00155
Sr2 -0.03796 0.00019 -0.01043
Sr3 0.00043 -0.00017 -0.00095
Sr4 -0.00084 0.00006 0.00197
Cd1 -0.00008 -0.00391 0.00006
Cd2 -0.00046 -0.00002 -0.00235
Cd3 -0.00009 -0.00020 0.00032
Cd4 -0.00020 0.00393 0.00010

Cl13 moved by 0.00651 0.01351 0.00001; energy -133003.364412
Cl1 -0.00002 -0.00012 -0.00019
Cl2 -0.00207 0.00049 0.00045
Cl3 -0.00027 -0.00006 -0.00007
Cl4 -0.00010 0.00010 0.00005
Cl5 0.00000 0.00009 -0.00021
Cl6 -0.00004 0.00021 0.00008
Cl7 -0.00047 0.00052 0.00011
Cl8 -0.00024 0.00089 -0.00003
Cl9 -0.00005 0.00008 -0.00016
Cl10 -0.00020 -0.00023 0.00020
Cl11 0.00001 -0.00014 -0.00009
Cl12 -0.00137 0.00001 -0.00029
Cl13 -0.04497 -0.01578 0.00139
Cl14 -0.00018 -0.00003 -0.00001
Cl15 0.00140 -0.00076 -0.00133
Cl16 0.00003 -0.00006 -0.00015
Cl17 0.00025 -0.00099 0.00160
Cl18 -0.00065 -0.00103 -0.00008
Cl19 -0.00005 0.00009 -0.00009
Cl20 0.00265 0.00357 0.00077
Cl21 0.00018 0.00022 -0.00027
Cl22 -0.00001 0.00009 -0.00037
Cl23 0.00004 0.00011 0.00004
Cl24 0.00005 0.00052 -0.00032
Cl25 0.00033 0.00094 0.00009
Cl26 0.00027 0.00098 0.00018
Cl27 0.00022 0.00066 -0.00026
Cl28 0.00020 0.00015 0.00042
Cl29 0.00009 0.00019 -0.00024
Cl30 0.00339 0.00482 -0.00103
Cl31 0.00504 -0.00011 0.00001
Cl32 0.00016 -0.00003 -0.00015
Cl33 0.00248 -0.00118 0.00245
Cl34 -0.00004 -0.00013 0.00019
Cl35 0.00013 -0.00107 -0.00236
Cl36 0.00037 -0.00006 0.00003
Ca1 0.00047 -0.00031 -0.00012
Ca2 -0.00028 -0.00066 0.00030
Ca3 -0.00008 -0.00033 0.00001
Ca4 0.01697 0.00293 -0.00521
Rb1 -0.00050 0.00000 0.00017
Rb2 0.00005 -0.00006 0.00005
Rb3 -0.00018 0.00006 -0.00018
Rb4 0.00058 -0.00061 0.00149
Rb5 0.00002 0.00001 -0.00001
Rb6 0.00058 0.00484 0.00220
Rb7 0.00082 0.00437 -0.00223
Rb8 0.00007 -0.00005 0.00007
Rb9 0.00045 -0.00089 -0.00153
Rb10 -0.00045 -0.00013 0.00045
Rb11 0.00001 0.00002 0.00005
Rb12 -0.00061 -0.00016 -0.00050
Sr1 -0.00032 0.00024 -0.00024
Sr2 0.01519 0.00208 0.00416
Sr3 -0.00001 -0.00003 0.00105
Sr4 0.00027 0.00053 -0.00138
Cd1 0.00048 -0.00081 0.00011
Cd2 0.00011 0.00035 0.00063
Cd3 -0.00008 0.00008 0.00037
Cd4 -0.00014 -0.00444 -0.00009

Cl13 moved by -0.00651 -0.01351 -0.00001; energy -133003.364411
Cl1 0.00006 0.00014 -0.00018
Cl2 0.00198 -0.00049 -0.00047
Cl3 0.00025 0.00021 0.00023
Cl4 -0.00004 -0.00001 0.00013
Cl5 0.00004 -0.00012 -0.00013
Cl6 -0.00004 -0.00015 -0.00013
Cl7 0.00035 -0.00050 0.00023
Cl8 -0.00011 -0.00082 0.00007
Cl9 0.00012 -0.00033 -0.00024
Cl10 0.00021 0.00016 -0.00002
Cl11 0.00007 0.00005 -0.00008
Cl12 0.00123 0.00015 0.00026
Cl13 0.04494 0.01584 -0.00148
Cl14 0.00013 0.00006 0.00001
Cl15 -0.00130 0.00074 0.00175
Cl16 0.00002 0.00007 0.00011
Cl17 -0.00002 0.00091 -0.00199
Cl18 0.00088 0.00105 0.00020
Cl19 -0.00012 -0.00011 -0.00026
Cl20 -0.00276 -0.00344 -0.00065
Cl21 -0.00025 -0.00005 0.00042
Cl22 -0.00006 -0.00004 -0.00030
Cl23 0.00000 0.00000 0.00002
Cl24 0.00004 -0.00054 0.00029
Cl25 -0.00040 -0.00088 0.00002
Cl26 -0.00004 -0.00099 -0.00024
Cl27 0.00007 -0.00065 -0.00009
Cl28 -0.00012 -0.00023 -0.00021
Cl29 0.00000 -0.00005 0.00004
Cl30 -0.00330 -0.00472 0.00111
Cl31 -0.00528 0.00019 0.00004
Cl32 -0.00036 0.00012 -0.00012
Cl33 -0.00253 0.00104 -0.00202
Cl34 -0.00001 -0.00002 -0.00021
Cl35 -0.00018 0.00101 0.00183
Cl36 -0.00036 0.00009 0.00008
Ca1 -0.00030 0.00021 0.00000
Ca2 0.00051 0.00055 0.00041
Ca3 0.00000 0.00015 -0.00007
Ca4 -0.01646 -0.00338 0.00497
Rb1 0.00054 0.00003 -0.00041
Rb2 0.00006 -0.00002 -0.00002
Rb3 0.00037 0.00006 0.00045
Rb4 -0.00045 0.00064 -0.00124
Rb5 -0.00002 -0.00004 0.00009
Rb6 -0.00059 -0.00459 -0.00234
Rb7 -0.00091 -0.00458 0.00222
Rb8 0.00006 -0.00008 -0.00011
Rb9 -0.00068 0.00083 0.00173
Rb10 0.00028 0.00000 -0.00023
Rb11 0.00005 0.00008 0.00004
Rb12 0.00056 0.00020 0.00020
Sr1 0.00006 0.00002 0.00085
Sr2 -0.01558 -0.00200 -0.00426
Sr3 0.00025 -0.00028 -0.00016
Sr4 -0.00039 -0.00045 0.00071
Cd1 -0.00020 0.00098 -0.00007
Cd2 -0.00027 -0.00043 -0.00114
Cd3 -0.00015 0.00009 0.00038
Cd4 0.00015 0.00430 -0.00005

Cl13 moved by 0.00474 0.00006 0.01423; energy -133003.364404
Cl1 -0.00004 0.00025 0.00016
Cl2 -0.00001 -0.00044 -0.00110
Cl3 0.00018 -0.00036 0.00044
Cl4 -0.00005 0.00005 0.00067
Cl5 0.00001 -0.00007 0.00005
Cl6 -0.00002 0.00009 0.00014
Cl7 -0.00023 0.00003 -0.00055
Cl8 -0.00012 0.00004 -0.00030
Cl9 -0.00002 -0.00021 -0.00025
Cl10 -0.00024 0.00026 0.00027
Cl11 0.00011 -0.00044 0.00031
Cl12 0.00062 -0.00186 -0.00060
Cl13 -0.02985 0.00038 -0.02671
Cl14 -0.00014 0.00000 0.00060
Cl15 -0.00047 -0.00001 -0.00149
Cl16 -0.00014 -0.00002 0.00130
Cl17 0.00237 -0.00006 0.00437
Cl18 -0.00132 0.00018 0.00674
Cl19 -0.00002 0.00029 0.00025
Cl20 0.00073 0.00207 -0.00054
Cl21 -0.00031 -0.00020 0.00028
Cl22 -0.00005 0.00002 0.00031
Cl23 0.00004 0.00007 0.00028
Cl24 0.00004 -0.00025 0.00022
Cl25 0.00012 0.00028 -0.00067
Cl26 0.00013 -0.00013 -0.00051
Cl27 0.00019 0.00020 -0.00020
Cl28 0.00021 0.00039 0.00045
Cl29 -0.00002 -0.00012 0.00025
Cl30 0.00002 0.00037 -0.00096
Cl31 0.00323 0.00001 0.00024
Cl32 0.00005 0.00006 0.00029
Cl33 0.00463 0.00001 0.00156
Cl34 0.00017 -0.00006 0.00124
Cl35 -0.00227 -0.00001 0.00228
Cl36 0.00038 0.00001 0.00037
Ca1 -0.00001 0.00004 -0.00031
Ca2 0.00020 -0.00012 0.00008
Ca3 -0.00005 -0.00014 -0.00057
Ca4 -0.00207 -0.00016 0.00440
Rb1 -0.00037 0.00035 0.00035
Rb2 0.00008 -0.00004 -0.00051
Rb3 -0.00008 -0.00028 0.00014
Rb4 0.00036 0.00135 -0.00060
Rb5 0.00000 -0.00020 -0.00055
Rb6 0.00037 0.00238 0.00261
Rb7 0.00029 -0.00247 0.00269
Rb8 0.00005 0.00008 -0.00058
Rb9 0.00029 -0.00164 -0.00063
Rb10 -0.00027 0.00027 0.00008
Rb11 0.00004 0.00006 -0.00046
Rb12 -0.00041 -0.00031 0.00039
Sr1 -0.00062 0.00017 -0.00197
Sr2 0.02330 -0.00019 0.00922
Sr3 0.00034 -0.00018 -0.00123
Sr4 -0.00106 0.00002 -0.00239
Cd1 0.00015 0.00117 0.00083
Cd2 0.00160 0.00000 -0.00073
Cd3 -0.00014 0.00017 -0.00016
Cd4 0.00009 -0.00115 0.00072

Cl13 moved by -0.00474 -0.00006 -0.01423; energy -133003.364402
Cl1 0.00008 -0.00023 -0.00053
Cl2 -0.00010 0.00044 0.00109
Cl3 -0.00020 0.00051 -0.00029
Cl4 -0.00009 0.00004 -0.00049
Cl5 0.00003 0.00004 -0.00038
Cl6 -0.00005 -0.00002 -0.00019
Cl7 0.00011 -0.00001 0.00089
Cl8 -0.00022 0.00002 0.00034
Cl9 0.00009 -0.00004 -0.00014
Cl10 0.00025 -0.00031 -0.00010
Cl11 -0.00003 0.00036 -0.00048
Cl12 -0.00076 0.00203 0.00058
Cl13 0.03104 -0.00032 0.02643
Cl14 0.00010 0.00003 -0.00060
Cl15 0.00058 -0.00002 0.00192
Cl16 0.00018 0.00003 -0.00133
Cl17 -0.00222 -0.00003 -0.00490
Cl18 0.00150 -0.00015 -0.00636
Cl19 -0.00015 -0.00031 -0.00061
Cl20 -0.00078 -0.00191 0.00068
Cl21 0.00024 0.00036 -0.00012
Cl22 -0.00002 0.00003 -0.00098
Cl23 0.00000 0.00003 -0.00022
Cl24 0.00005 0.00023 -0.00025
Cl25 -0.00019 -0.00022 0.00077
Cl26 0.00009 0.00012 0.00046
Cl27 0.00010 -0.00019 -0.00013
Cl28 -0.00013 -0.00046 -0.00024
Cl29 0.00012 0.00027 -0.00045
Cl30 -0.00003 -0.00036 0.00107
Cl31 -0.00351 0.00007 -0.00019
Cl32 -0.00026 0.00004 -0.00056
Cl33 -0.00458 -0.00013 -0.00111
Cl34 -0.00022 -0.00009 -0.00126
Cl35 0.00227 -0.00005 -0.00287
Cl36 -0.00037 0.00002 -0.00026
Ca1 0.00018 -0.00014 0.00020
Ca2 0.00003 0.00001 0.00064
Ca3 -0.00003 -0.00004 0.00050
Ca4 0.00194 -0.00012 -0.00437
Rb1 0.00040 -0.00031 -0.00059
Rb2 0.00003 -0.00004 0.00053
Rb3 0.00027 0.00041 0.00012
Rb4 -0.00025 -0.00133 0.00084
Rb5 0.00000 0.00017 0.00063
Rb6 -0.00037 -0.00229 -0.00290
Rb7 -0.00039 0.00242 -0.00286
Rb8 0.00008 -0.00021 0.00054
Rb9 -0.00052 0.00159 0.00082
Rb10 0.00011 -0.00040 0.00013
Rb11 0.00003 0.00004 0.00054
Rb12 0.00036 0.00034 -0.00069
Sr1 0.00036 0.00009 0.00259
Sr2 -0.02420 0.00012 -0.00920
Sr3 -0.00010 -0.00013 0.00211
Sr4 0.00093 0.00006 0.00172
Cd1 0.00012 -0.00101 -0.00080
Cd2 -0.00173 -0.00008 0.00023
Cd3 -0.00009 0.00000 0.00091
Cd4 -0.00008 0.00103 -0.00085

Cl14 moved by 0.01500 0.00003 0.00002; energy -133003.363864
Cl1 0.00101 -0.00407 0.00046
Cl2 -0.00003 -0.00026 0.00010
Cl3 -0.00001 0.00040 0.00031
Cl4 -0.00012 0.00046 0.00008
Cl5 0.00018 -0.00011 -0.00021
Cl6 -0.00004 -0.00003 -0.00006
Cl7 -0.00007 0.00003 0.00017
Cl8 -0.00018 0.00003 0.00002
Cl9 0.00005 -0.00057 -0.00029
Cl10 -0.00006 0.00041 -0.00014
Cl11 0.00154 -0.00475 -0.00109
Cl12 -0.00003 -0.00011 -0.00012
Cl13 -0.00031 0.00003 0.00002
Cl14 -0.10675 0.00155 0.00050
Cl15 0.00004 -0.00002 0.00005
Cl16 0.00494 -0.00040 -0.00476
Cl17 -0.00007 0.00000 -0.00328
Cl18 0.00090 0.00005 -0.00009
Cl19 0.00158 0.00478 -0.00088
Cl20 0.00001 0.00028 -0.00004
Cl21 -0.00008 -0.00035 -0.00017
Cl22 0.00001 -0.00042 -0.00030
Cl23 0.00029 -0.00001 0.00004
Cl24 0.00003 -0.00003 0.00001
Cl25 -0.00003 0.00001 0.00006
Cl26 0.00012 0.00000 -0.00003
Cl27 0.00014 0.00041 -0.00018
Cl28 0.00004 -0.00040 0.00037
Cl29 0.00171 0.00442 0.00099
Cl30 0.00003 0.00024 0.00017
Cl31 0.00033 0.00004 0.00006
Cl32 0.01183 0.00027 0.00005
Cl33 -0.00005 -0.00006 0.00061
Cl34 0.00394 -0.00003 0.00323
Cl35 -0.00012 -0.00009 0.00274
Cl36 -0.00192 0.00002 0.00012
Ca1 0.00015 -0.00044 -0.00010
Ca2 0.00008 0.00040 0.00031
Ca3 -0.00012 -0.00376 0.00027
Ca4 -0.00030 -0.00015 -0.00119
Rb1 0.00005 0.00002 -0.00011
Rb2 0.00174 -0.00039 -0.00014
Rb3 -0.00046 0.00013 0.00008
Rb4 0.00114 0.00000 0.00013
Rb5 -0.00115 -0.00007 0.00011
Rb6 -0.00002 -0.00003 -0.00015
Rb7 -0.00009 0.00006 -0.00010
Rb8 -0.00114 -0.00008 -0.00014
Rb9 0.00074 -0.00001 0.00010
Rb10 -0.00081 -0.00009 0.00007
Rb11 0.00142 -0.00012 0.00012
Rb12 0.00000 0.00001 -0.00016
Sr1 0.03800 0.00095 -0.01412
Sr2 -0.00040 -0.00003 0.00106
Sr3 0.04157 -0.00192 0.01546
Sr4 0.00024 -0.00006 -0.00246
Cd1 0.00015 0.00029 0.00006
Cd2 0.00068 -0.00010 0.00209
Cd3 -0.00034 0.00397 0.00037
Cd4 0.00001 -0.00028 -0.00007

Cl14 moved by -0.01500 -0.00003 -0.00002; energy -133003.363865
Cl1 -0.00098 0.00407 -0.00083
Cl2 -0.00007 0.00023 -0.00011
Cl3 -0.00001 -0.00025 -0.00015
Cl4 -0.00002 -0.00037 0.00009
Cl5 -0.00014 0.00008 -0.00012
Cl6 -0.00004 0.00010 0.00002
Cl7 -0.00005 -0.00001 0.00018
Cl8 -0.00016 0.00004 0.00003
Cl9 0.00002 0.00033 -0.00010
Cl10 0.00006 -0.00046 0.00031
Cl11 -0.00145 0.00471 0.00092
Cl12 -0.00011 0.00028 0.00010
Cl13 0.00039 0.00003 0.00003
Cl14 0.10663 -0.00129 -0.00300
Cl15 0.00006 -0.00001 0.00039
Cl16 -0.00479 0.00040 0.00463
Cl17 0.00032 -0.00009 0.00288
Cl18 -0.00067 -0.00003 0.00024
Cl19 -0.00174 -0.00484 0.00053
Cl20 -0.00005 -0.00011 0.00018
Cl21 0.00001 0.00052 0.00033
Cl22 -0.00008 0.00047 -0.00038
Cl23 -0.00024 0.00012 0.00002
Cl24 0.00006 0.00001 -0.00004
Cl25 -0.00004 0.00005 0.00005
Cl26 0.00009 0.00000 -0.00002
Cl27 0.00014 -0.00040 -0.00015
Cl28 0.00005 0.00032 -0.00016
Cl29 -0.00162 -0.00424 -0.00119
Cl30 -0.00003 -0.00021 -0.00007
Cl31 -0.00057 0.00004 0.00000
Cl32 -0.01203 -0.00018 -0.00029
Cl33 -0.00001 -0.00006 -0.00017
Cl34 -0.00406 -0.00012 -0.00330
Cl35 0.00006 0.00003 -0.00329
Cl36 0.00193 0.00001 0.00006
Ca1 0.00003 0.00034 -0.00002
Ca2 0.00015 -0.00051 0.00041
Ca3 0.00004 0.00357 -0.00033
Ca4 0.00040 -0.00012 0.00110
Rb1 -0.00002 0.00002 -0.00014
Rb2 -0.00163 0.00030 0.00017
Rb3 0.00066 0.00001 0.00017
Rb4 -0.00101 0.00003 0.00013
Rb5 0.00115 0.00002 -0.00002
Rb6 0.00004 0.00001 -0.00018
Rb7 0.00000 0.00001 -0.00013
Rb8 0.00127 -0.00004 0.00011
Rb9 -0.00096 -0.00004 0.00011
Rb10 0.00064 -0.00006 0.00014
Rb11 -0.00135 0.00021 -0.00002
Rb12 -0.00005 0.00002 -0.00015
Sr1 -0.04092 -0.00076 0.01595
Sr2 0.00031 -0.00005 -0.00108
Sr3 -0.03861 0.00147 -0.01336
Sr4 -0.00041 0.00014 0.00180
Cd1 0.00012 -0.00012 -0.00004
Cd2 -0.00079 0.00002 -0.00258
Cd3 0.00012 -0.00380 0.00040
Cd4 0.00000 0.00015 -0.00007

Cl14 moved by 0.00651 0.01351 0.00001; energy -133003.364392
Cl1 -0.00155 0.00047 -0.00062
Cl2 -0.00006 -0.00008 -0.00001
Cl3 0.00013 0.00028 0.00033
Cl4 0.00035 0.00097 0.00014
Cl5 0.00007 0.00076 -0.00016
Cl6 0.00005 0.00054 0.00034
Cl7 -0.00003 0.00007 0.00018
Cl8 -0.00017 0.00014 0.00006
Cl9 0.00000 0.00009 -0.00020
Cl10 0.00020 0.00008 -0.00023
Cl11 -0.00195 0.00059 0.00054
Cl12 -0.00007 0.00000 -0.00002
Cl13 -0.00012 -0.00002 0.00000
Cl14 -0.04488 -0.01873 0.00345
Cl15 0.00004 -0.00008 0.00015
Cl16 0.00185 -0.00123 -0.00179
Cl17 0.00008 -0.00073 -0.00168
Cl18 0.00042 -0.00006 0.00003
Cl19 0.00353 0.00494 -0.00130
Cl20 0.00001 0.00021 -0.00002
Cl21 -0.00023 -0.00008 0.00017
Cl22 -0.00048 0.00063 -0.00024
Cl23 -0.00002 0.00096 -0.00019
Cl24 0.00004 0.00024 -0.00020
Cl25 -0.00007 0.00009 0.00006
Cl26 0.00011 0.00005 -0.00006
Cl27 0.00020 0.00055 -0.00019
Cl28 -0.00026 -0.00018 -0.00006
Cl29 0.00337 0.00389 0.00140
Cl30 0.00004 0.00010 0.00015
Cl31 0.00008 -0.00003 0.00002
Cl32 0.00491 0.00010 -0.00016
Cl33 -0.00003 -0.00012 0.00037
Cl34 0.00159 -0.00089 0.00142
Cl35 -0.00008 -0.00065 0.00087
Cl36 -0.00083 -0.00111 0.00052
Ca1 -0.00035 -0.00063 0.00006
Ca2 0.00057 -0.00038 0.00036
Ca3 -0.00037 -0.00449 0.00011
Ca4 -0.00008 -0.00005 -0.00047
Rb1 0.00003 0.00003 -0.00019
Rb2 0.00045 0.00487 0.00180
Rb3 -0.00012 0.00003 0.00042
Rb4 0.00052 -0.00053 -0.00119
Rb5 -0.00055 -0.00008 0.00032
Rb6 0.00000 -0.00004 -0.00014
Rb7 -0.00006 0.00000 -0.00011
Rb8 -0.00052 -0.00022 -0.00038
Rb9 0.00027 -0.00045 0.00110
Rb10 -0.00041 -0.00006 -0.00024
Rb11 0.00022 0.00708 -0.00418
Rb12 -0.00002 0.00006 -0.00006
Sr1 0.01786 0.00248 -0.00663
Sr2 -0.00021 0.00006 0.00051
Sr3 0.01600 0.00097 0.00615
Sr4 0.00004 0.00052 -0.00126
Cd1 0.00018 0.00008 0.00003
Cd2 0.00026 0.00036 0.00065
Cd3 0.00007 -0.00111 0.00031
Cd4 -0.00003 -0.00027 -0.00006

Cl14 moved by -0.00651 -0.01351 -0.00001; energy -133003.364391
Cl1 0.00160 -0.00044 0.00026
Cl2 -0.00003 0.00006 -0.00001
Cl3 -0.00015 -0.00013 -0.00018
Cl4 -0.00049 -0.00088 0.00003
Cl5 -0.00004 -0.00080 -0.00017
Cl6 -0.00013 -0.00048 -0.00039
Cl7 -0.00009 -0.00005 0.00017
Cl8 -0.00017 -0.00008 -0.00002
Cl9 0.00007 -0.00033 -0.00019
Cl10 -0.00020 -0.00014 0.00040
Cl11 0.00202 -0.00068 -0.00072
Cl12 -0.00007 0.00017 0.00000
Cl13 0.00019 0.00007 0.00004
Cl14 0.04502 0.01877 -0.00334
Cl15 0.00006 0.00005 0.00028
Cl16 -0.00180 0.00122 0.00175
Cl17 0.00016 0.00064 0.00125
Cl18 -0.00020 0.00008 0.00013
Cl19 -0.00381 -0.00506 0.00098
Cl20 -0.00005 -0.00003 0.00015
Cl21 0.00016 0.00025 -0.00002
Cl22 0.00040 -0.00058 -0.00043
Cl23 0.00008 -0.00085 0.00026
Cl24 0.00005 -0.00026 0.00017
Cl25 0.00000 -0.00002 0.00005
Cl26 0.00011 -0.00006 0.00000
Cl27 0.00009 -0.00054 -0.00013
Cl28 0.00034 0.00010 0.00027
Cl29 -0.00319 -0.00369 -0.00156
Cl30 -0.00003 -0.00008 -0.00004
Cl31 -0.00031 0.00011 0.00003
Cl32 -0.00512 0.00000 -0.00012
Cl33 -0.00002 0.00000 0.00006
Cl34 -0.00164 0.00075 -0.00144
Cl35 0.00004 0.00059 -0.00144
Cl36 0.00084 0.00115 -0.00037
Ca1 0.00052 0.00053 -0.00017
Ca2 -0.00034 0.00027 0.00037
Ca3 0.00029 0.00431 -0.00018
Ca4 0.00019 -0.00022 0.00040
Rb1 0.00001 0.00001 -0.00005
Rb2 -0.00029 -0.00526 -0.00196
Rb3 0.00031 0.00009 -0.00015
Rb4 -0.00039 0.00056 0.00143
Rb5 0.00055 0.00006 -0.00025
Rb6 0.00002 0.00001 -0.00019
Rb7 -0.00003 0.00007 -0.00011
Rb8 0.00065 0.00008 0.00034
Rb9 -0.00049 0.00040 -0.00090
Rb10 0.00024 -0.00006 0.00045
Rb11 -0.00021 -0.00665 0.00400
Rb12 -0.00003 -0.00002 -0.00023
Sr1 -0.01847 -0.00203 0.00741
Sr2 0.00012 -0.00014 -0.00051
Sr3 -0.01557 -0.00147 -0.00516
Sr4 -0.00017 -0.00043 0.00058
Cd1 0.00009 0.00010 0.00001
Cd2 -0.00041 -0.00044 -0.00116
Cd3 -0.00030 0.00128 0.00044
Cd4 0.00005 0.00013 -0.00008

Cl14 moved by 0.00474 0.00006 0.01423; energy -133003.364372
Cl1 0.00080 -0.00262 -0.00069
Cl2 0.00002 -0.00036 0.00043
Cl3 0.00020 0.00049 0.00035
Cl4 -0.00035 -0.00008 -0.00063
Cl5 0.00016 -0.00004 -0.00048
Cl6 0.00000 0.00023 0.00021
Cl7 -0.00005 0.00000 0.00087
Cl8 -0.00017 0.00009 0.00029
Cl9 0.00007 -0.00029 -0.00008
Cl10 -0.00030 -0.00033 0.00029
Cl11 -0.00014 -0.00011 -0.00113
Cl12 -0.00012 0.00025 0.00035
Cl13 -0.00010 0.00003 0.00062
Cl14 -0.03281 0.00316 -0.03018
Cl15 -0.00018 -0.00004 0.00165
Cl16 -0.00126 0.00012 -0.00180
Cl17 -0.00141 -0.00009 0.00136
Cl18 0.00042 0.00003 0.00037
Cl19 -0.00001 0.00053 -0.00143
Cl20 -0.00007 -0.00009 0.00043
Cl21 -0.00030 0.00038 0.00027
Cl22 0.00014 -0.00026 -0.00122
Cl23 0.00002 0.00019 -0.00048
Cl24 0.00004 -0.00014 0.00024
Cl25 -0.00005 0.00004 0.00075
Cl26 0.00010 -0.00004 0.00025
Cl27 0.00010 0.00013 -0.00011
Cl28 0.00032 -0.00047 0.00047
Cl29 0.00129 0.00272 -0.00045
Cl30 0.00008 0.00036 0.00049
Cl31 0.00006 0.00005 0.00052
Cl32 0.00377 0.00003 0.00060
Cl33 0.00017 -0.00007 0.00150
Cl34 0.00299 -0.00004 0.00017
Cl35 0.00109 -0.00012 0.00295
Cl36 -0.00127 0.00050 0.00795
Ca1 0.00011 -0.00004 -0.00037
Ca2 0.00012 0.00008 0.00006
Ca3 -0.00008 -0.00142 0.00091
Ca4 -0.00040 -0.00017 -0.00237
Rb1 0.00000 -0.00021 -0.00075
Rb2 0.00043 0.00202 0.00250
Rb3 -0.00012 0.00046 -0.00007
Rb4 0.00041 -0.00136 -0.00079
Rb5 -0.00033 0.00026 0.00064
Rb6 0.00002 0.00000 -0.00070
Rb7 -0.00003 0.00004 -0.00066
Rb8 -0.00027 -0.00033 0.00053
Rb9 0.00015 0.00109 -0.00064
Rb10 -0.00033 -0.00043 -0.00007
Rb11 0.00071 -0.00396 0.00389
Rb12 -0.00004 0.00018 -0.00079
Sr1 -0.00514 -0.00008 0.00484
Sr2 0.00024 -0.00005 -0.00168
Sr3 0.03087 -0.00146 0.01389
Sr4 -0.00147 -0.00005 -0.00225
Cd1 0.00015 0.00018 -0.00062
Cd2 0.00186 -0.00006 -0.00077
Cd3 -0.00015 0.00131 0.00128
Cd4 0.00000 -0.00016 -0.00071

Cl14 moved by -0.00474 -0.00006 -0.01423; energy -133003.364373
Cl1 -0.00076 0.00264 0.00031
Cl2 -0.00011 0.00033 -0.00045
Cl3 -0.00022 -0.00034 -0.00020
Cl4 0.00022 0.00018 0.00081
Cl5 -0.00012 0.00001 0.00015
Cl6 -0.00008 -0.00017 -0.00026
Cl7 -0.00007 0.00002 -0.00052
Cl8 -0.00017 -0.00002 -0.00025
Cl9 0.00000 0.00005 -0.00032
Cl10 0.00031 0.00027 -0.00012
Cl11 0.00023 0.00000 0.00095
Cl12 -0.00002 -0.00008 -0.00038
Cl13 0.00017 0.00003 -0.00058
Cl14 0.03126 -0.00317 0.03052
Cl15 0.00028 0.00001 -0.00122
Cl16 0.00129 -0.00011 0.00178
Cl17 0.00161 -0.00001 -0.00176
Cl18 -0.00020 0.00000 -0.00021
Cl19 -0.00014 -0.00053 0.00107
Cl20 0.00003 0.00026 -0.00030
Cl21 0.00023 -0.00022 -0.00011
Cl22 -0.00021 0.00031 0.00056
Cl23 0.00002 -0.00009 0.00055
Cl24 0.00005 0.00012 -0.00028
Cl25 -0.00002 0.00002 -0.00065
Cl26 0.00012 0.00003 -0.00030
Cl27 0.00018 -0.00012 -0.00023
Cl28 -0.00025 0.00040 -0.00026
Cl29 -0.00118 -0.00256 0.00024
Cl30 -0.00007 -0.00033 -0.00038
Cl31 -0.00030 0.00003 -0.00047
Cl32 -0.00391 0.00007 -0.00086
Cl33 -0.00023 -0.00005 -0.00107
Cl34 -0.00310 -0.00012 -0.00019
Cl35 -0.00110 0.00007 -0.00346
Cl36 0.00131 -0.00049 -0.00812
Ca1 0.00006 -0.00006 0.00026
Ca2 0.00010 -0.00019 0.00066
Ca3 -0.00001 0.00123 -0.00098
Ca4 0.00049 -0.00010 0.00228
Rb1 0.00004 0.00025 0.00051
Rb2 -0.00030 -0.00219 -0.00250
Rb3 0.00031 -0.00033 0.00034
Rb4 -0.00028 0.00138 0.00104
Rb5 0.00033 -0.00029 -0.00057
Rb6 0.00000 -0.00003 0.00036
Rb7 -0.00006 0.00004 0.00044
Rb8 0.00039 0.00020 -0.00057
Rb9 -0.00037 -0.00113 0.00084
Rb10 0.00016 0.00030 0.00029
Rb11 -0.00063 0.00424 -0.00388
Rb12 -0.00001 -0.00015 0.00050
Sr1 0.00508 0.00034 -0.00438
Sr2 -0.00033 -0.00003 0.00168
Sr3 -0.02941 0.00109 -0.01285
Sr4 0.00135 0.00013 0.00158
Cd1 0.00013 0.00000 0.00066
Cd2 -0.00203 -0.00002 0.00026
Cd3 -0.00008 -0.00113 -0.00053
Cd4 0.00001 0.00003 0.00057

Cl15 moved by 0.01500 0.00003 0.00002; energy -133003.364452
Cl1 0.00001 0.00001 -0.00016
Cl2 0.00030 0.00011 0.00016
Cl3 0.00041 0.00009 -0.00006
Cl4 -0.00010 0.00012 0.00018
Cl5 0.00002 0.00000 -0.00013
Cl6 -0.00005 0.00014 -0.00011
Cl7 0.00009 0.00037 0.00009
Cl8 -0.00018 0.00011 0.00007
Cl9 0.00003 -0.00007 -0.00015
Cl10 -0.00064 0.00232 0.00118
Cl11 0.00004 -0.00001 -0.00008
Cl12 -0.00064 0.00076 -0.00036
Cl13 0.00322 0.00000 -0.00161
Cl14 -0.00003 0.00001 -0.00024
Cl15 -0.02831 0.00097 -0.00217
Cl16 -0.00031 0.00001 -0.00010
Cl17 0.00040 -0.00005 -0.00098
Cl18 0.00930 0.00011 0.00335
Cl19 -0.00007 -0.00003 -0.00018
Cl20 -0.00058 -0.00055 -0.00024
Cl21 -0.00065 -0.00244 0.00118
Cl22 -0.00002 -0.00006 -0.00025
Cl23 0.00002 0.00007 0.00006
Cl24 0.00004 -0.00031 -0.00026
Cl25 -0.00006 0.00008 -0.00003
Cl26 0.00007 -0.00030 0.00014
Cl27 0.00016 -0.00006 -0.00011
Cl28 0.00047 -0.00009 -0.00005
Cl29 0.00004 0.00007 -0.00006
Cl30 0.00038 -0.00011 0.00025
Cl31 0.00008 0.00005 0.00152
Cl32 -0.00014 0.00005 0.00002
Cl33 0.00653 -0.00001 0.00054
Cl34 0.00023 -0.00008 0.00010
Cl35 0.00025 -0.00002 -0.00022
Cl36 0.00139 0.00017 -0.00395
Ca1 0.00015 -0.00059 0.00021
Ca2 0.00009 0.00052 0.00059
Ca3 -0.00005 -0.00008 -0.00013
Ca4 -0.00225 -0.00019 -0.00118
Rb1 0.00215 0.00194 0.00005
Rb2 0.00017 -0.00025 0.00009
Rb3 0.00015 -0.00008 -0.00002
Rb4 -0.00002 -0.00011 0.00017
Rb5 -0.00008 -0.00018 -0.00018
Rb6 -0.00103 -0.00145 0.00000
Rb7 -0.00104 0.00140 0.00000
Rb8 -0.00002 0.00006 -0.00018
Rb9 -0.00020 0.00014 0.00015
Rb10 -0.00001 0.00007 -0.00004
Rb11 0.00011 0.00027 0.00015
Rb12 0.00261 -0.00243 0.00019
Sr1 -0.00010 0.00013 0.00044
Sr2 0.00494 -0.00027 -0.01270
Sr3 0.00017 -0.00016 0.00031
Sr4 -0.00305 0.00009 0.00054
Cd1 0.00018 -0.00028 -0.00014
Cd2 0.00559 -0.00036 0.01423
Cd3 -0.00011 0.00007 0.00029
Cd4 -0.00008 0.00032 -0.00021

Cl15 moved by -0.01500 -0.00003 -0.00002; energy -133003.364448
Cl1 0.00003 0.00001 -0.00021
Cl2 -0.00039 -0.00014 -0.00018
Cl3 -0.00043 0.00006 0.00021
Cl4 -0.00004 -0.00004 0.00000
Cl5 0.00002 -0.00003 -0.00021
Cl6 -0.00002 -0.00007 0.00006
Cl7 -0.00021 -0.00035 0.00025
Cl8 -0.00016 -0.00004 -0.00003
Cl9 0.00004 -0.00017 -0.00025
Cl10 0.00063 -0.00241 -0.00102
Cl11 0.00004 -0.00007 -0.00009
Cl12 0.00050 -0.00060 0.00034
Cl13 -0.00310 0.00006 0.00161
Cl14 -0.00001 0.00002 0.00023
Cl15 0.02889 -0.00102 0.00238
Cl16 0.00035 0.00000 0.00006
Cl17 -0.00019 -0.00004 0.00059
Cl18 -0.00891 -0.00009 -0.00309
Cl19 -0.00010 0.00001 -0.00018
Cl20 0.00053 0.00073 0.00038
Cl21 0.00056 0.00264 -0.00103
Cl22 -0.00005 0.00011 -0.00042
Cl23 0.00002 0.00003 0.00000
Cl24 0.00005 0.00029 0.00023
Cl25 -0.00002 -0.00002 0.00014
Cl26 0.00015 0.00030 -0.00020
Cl27 0.00013 0.00007 -0.00023
Cl28 -0.00039 0.00001 0.00026
Cl29 0.00005 0.00007 -0.00014
Cl30 -0.00037 0.00014 -0.00014
Cl31 -0.00032 0.00003 -0.00149
Cl32 -0.00006 0.00004 -0.00030
Cl33 -0.00681 -0.00011 -0.00012
Cl34 -0.00028 -0.00007 -0.00011
Cl35 -0.00029 -0.00003 -0.00034
Cl36 -0.00134 -0.00015 0.00410
Ca1 0.00002 0.00050 -0.00033
Ca2 0.00014 -0.00064 0.00012
Ca3 -0.00003 -0.00010 0.00006
Ca4 0.00234 -0.00008 0.00112
Rb1 -0.00216 -0.00202 -0.00029
Rb2 -0.00006 0.00016 -0.00007
Rb3 0.00004 0.00021 0.00029
Rb4 0.00015 0.00013 0.00008
Rb5 0.00009 0.00015 0.00026
Rb6 0.00106 0.00142 -0.00034
Rb7 0.00096 -0.00133 -0.00023
Rb8 0.00014 -0.00019 0.00014
Rb9 -0.00002 -0.00018 0.00005
Rb10 -0.00016 -0.00020 0.00026
Rb11 -0.00005 -0.00017 -0.00006
Rb12 -0.00273 0.00260 -0.00051
Sr1 -0.00016 0.00013 0.00017
Sr2 -0.00519 0.00019 0.01270
Sr3 0.00007 -0.00015 0.00058
Sr4 0.00290 -0.00001 -0.00123
Cd1 0.00010 0.00047 0.00017
Cd2 -0.00592 0.00028 -0.01458
Cd3 -0.00012 0.00010 0.00047
Cd4 0.00009 -0.00047 0.00007

Cl15 moved by 0.00651 0.01351 0.00001; energy -133003.364514
Cl1 0.00002 0.00004 -0.00023
Cl2 0.00026 0.00014 0.00020
Cl3 0.00028 0.00031 -0.00011
Cl4 -0.00013 0.00039 0.00046
Cl5 0.00001 0.00004 -0.00015
Cl6 0.00049 0.00057 -0.00015
Cl7 0.00043 0.00102 0.00011
Cl8 0.00038 0.00044 0.00010
Cl9 0.00002 0.00014 -0.00047
Cl10 0.00092 0.00513 0.00444
Cl11 0.00005 -0.00001 -0.00014
Cl12 0.00017 0.00223 -0.00234
Cl13 0.00134 -0.00071 -0.00065
Cl14 -0.00003 -0.00005 -0.00012
Cl15 -0.01115 -0.01681 -0.00033
Cl16 -0.00012 -0.00039 -0.00008
Cl17 0.00022 -0.00010 -0.00049
Cl18 0.00403 -0.00121 0.00151
Cl19 -0.00007 0.00001 -0.00015
Cl20 -0.00075 0.00169 0.00200
Cl21 -0.00149 0.00348 -0.00312
Cl22 -0.00009 0.00027 -0.00064
Cl23 0.00005 0.00012 0.00004
Cl24 -0.00048 0.00056 0.00010
Cl25 -0.00023 0.00080 0.00013
Cl26 -0.00041 0.00046 -0.00014
Cl27 0.00009 0.00022 0.00012
Cl28 0.00010 0.00015 0.00016
Cl29 0.00005 0.00007 -0.00004
Cl30 -0.00001 0.00004 -0.00003
Cl31 -0.00003 -0.00059 0.00066
Cl32 -0.00012 0.00000 -0.00007
Cl33 0.00291 -0.00097 0.00038
Cl34 0.00011 -0.00015 0.00003
Cl35 0.00009 -0.00009 -0.00026
Cl36 0.00091 -0.00133 -0.00199
Ca1 -0.00007 -0.00204 0.00009
Ca2 0.00031 -0.00162 0.00052
Ca3 -0.00009 -0.00018 -0.00034
Ca4 -0.00091 0.00015 -0.00055
Rb1 0.00254 0.00463 0.00007
Rb2 -0.00011 -0.00013 0.00035
Rb3 -0.00005 -0.00001 -0.00014
Rb4 -0.00013 -0.00005 0.00030
Rb5 -0.00031 -0.00007 -0.00030
Rb6 -0.00192 -0.00135 -0.00005
Rb7 0.00091 -0.00008 -0.00009
Rb8 0.00027 -0.00003 0.00011
Rb9 0.00005 0.00001 -0.00001
Rb10 0.00013 -0.00001 0.00026
Rb11 0.00034 0.00018 -0.00017
Rb12 -0.00135 0.00343 -0.00042
Sr1 -0.00013 0.00021 0.00036
Sr2 0.00189 0.00157 -0.00476
Sr3 0.00015 -0.00006 0.00041
Sr4 -0.00141 0.00039 0.00002
Cd1 -0.00004 -0.00147 -0.00003
Cd2 0.00212 0.00198 0.00524
Cd3 -0.00017 0.00000 0.00063
Cd4 0.00022 -0.00133 -0.00024

Cl15 moved by -0.00651 -0.01351 -0.00001; energy -133003.364510
Cl1 0.00002 -0.00002 -0.00014
Cl2 -0.00035 -0.00016 -0.00022
Cl3 -0.00031 -0.00015 0.00027
Cl4 -0.00001 -0.00030 -0.00028
Cl5 0.00003 -0.00007 -0.00018
Cl6 -0.00056 -0.00051 0.00010
Cl7 -0.00056 -0.00101 0.00024
Cl8 -0.00072 -0.00038 -0.00006
Cl9 0.00005 -0.00038 0.00007
Cl10 -0.00090 -0.00514 -0.00417
Cl11 0.00003 -0.00008 -0.00004
Cl12 -0.00031 -0.00204 0.00227
Cl13 -0.00127 0.00076 0.00069
Cl14 -0.00002 0.00008 0.00012
Cl15 0.01181 0.01722 0.00068
Cl16 0.00017 0.00039 0.00005
Cl17 0.00000 0.00001 0.00010
Cl18 -0.00384 0.00122 -0.00134
Cl19 -0.00010 -0.00003 -0.00020
Cl20 0.00072 -0.00154 -0.00189
Cl21 0.00144 -0.00332 0.00332
Cl22 0.00002 -0.00022 -0.00003
Cl23 -0.00001 -0.00001 0.00003
Cl24 0.00057 -0.00057 -0.00014
Cl25 0.00017 -0.00074 -0.00002
Cl26 0.00063 -0.00047 0.00009
Cl27 0.00020 -0.00022 -0.00046
Cl28 -0.00002 -0.00024 0.00005
Cl29 0.00005 0.00007 -0.00016
Cl30 0.00002 -0.00001 0.00013
Cl31 -0.00020 0.00068 -0.00061
Cl32 -0.00008 0.00010 -0.00020
Cl33 -0.00299 0.00087 0.00005
Cl34 -0.00015 0.00000 -0.00005
Cl35 -0.00013 0.00004 -0.00030
Cl36 -0.00085 0.00138 0.00207
Ca1 0.00025 0.00194 -0.00021
Ca2 -0.00008 0.00151 0.00020
Ca3 0.00001 0.00000 0.00027
Ca4 0.00102 -0.00042 0.00047
Rb1 -0.00279 -0.00503 -0.00032
Rb2 0.00022 0.00004 -0.00032
Rb3 0.00024 0.00013 0.00041
Rb4 0.00025 0.00008 -0.00005
Rb5 0.00031 0.00005 0.00038
Rb6 0.00193 0.00133 -0.00028
Rb7 -0.00099 0.00014 -0.00013
Rb8 -0.00014 -0.00010 -0.00015
Rb9 -0.00027 -0.00006 0.00022
Rb10 -0.00029 -0.00012 -0.00005
Rb11 -0.00027 -0.00008 0.00026
Rb12 0.00120 -0.00330 0.00011
Sr1 -0.00013 0.00005 0.00025
Sr2 -0.00207 -0.00170 0.00497
Sr3 0.00010 -0.00024 0.00049
Sr4 0.00128 -0.00031 -0.00070
Cd1 0.00033 0.00164 0.00007
Cd2 -0.00237 -0.00213 -0.00593
Cd3 -0.00005 0.00017 0.00012
Cd4 -0.00021 0.00120 0.00010

Cl15 moved by 0.00474 0.00006 0.01423; energy -133003.363919
Cl1 0.00006 -0.00009 0.00062
Cl2 0.00016 0.00067 -0.00024
Cl3 0.00005 -0.00042 -0.00038
Cl4 -0.00007 0.00045 0.00127
Cl5 0.00001 0.00000 0.00050
Cl6 -0.00002 0.00010 -0.00028
Cl7 -0.00002 0.00014 -0.00208
Cl8 -0.00019 0.00006 -0.00012
Cl9 0.00004 -0.00034 0.00112
Cl10 0.00127 0.01020 0.00344
Cl11 0.00001 -0.00024 0.00074
Cl12 -0.00077 -0.00429 0.00102
Cl13 -0.00242 0.00006 -0.00103
Cl14 -0.00018 0.00002 0.00141
Cl15 -0.01201 0.00084 -0.10136
Cl16 -0.00013 0.00001 0.00060
Cl17 -0.00138 -0.00002 0.00593
Cl18 0.01326 0.00021 0.00121
Cl19 -0.00010 0.00014 0.00067
Cl20 -0.00070 0.00440 0.00093
Cl21 0.00115 -0.01000 0.00287
Cl22 -0.00005 -0.00026 0.00090
Cl23 0.00007 0.00003 0.00074
Cl24 0.00001 -0.00020 -0.00077
Cl25 -0.00002 0.00005 -0.00221
Cl26 0.00005 -0.00014 -0.00038
Cl27 0.00012 0.00023 0.00109
Cl28 0.00013 0.00043 -0.00032
Cl29 0.00007 0.00014 0.00069
Cl30 0.00026 -0.00066 -0.00018
Cl31 0.00356 0.00004 0.00305
Cl32 0.00016 0.00006 0.00105
Cl33 0.00283 -0.00003 -0.00277
Cl34 -0.00002 -0.00004 0.00152
Cl35 0.00002 -0.00001 0.00089
Cl36 -0.01104 -0.00047 0.00769
Ca1 0.00019 -0.00228 0.00121
Ca2 0.00023 0.00211 0.00143
Ca3 -0.00012 -0.00017 -0.00179
Ca4 -0.00156 -0.00017 0.00054
Rb1 0.00038 0.00018 0.00240
Rb2 0.00029 0.00066 -0.00133
Rb3 -0.00023 -0.00058 -0.00089
Rb4 0.00043 0.00041 -0.00066
Rb5 -0.00044 -0.00039 -0.00106
Rb6 -0.00004 -0.00037 0.00208
Rb7 -0.00018 0.00040 0.00224
Rb8 -0.00028 0.00025 -0.00097
Rb9 0.00033 -0.00043 -0.00057
Rb10 -0.00037 0.00055 -0.00093
Rb11 0.00041 -0.00067 -0.00108
Rb12 0.00057 -0.00040 0.00249
Sr1 -0.00025 0.00013 -0.00303
Sr2 -0.00669 0.00037 0.03117
Sr3 -0.00009 -0.00018 -0.00222
Sr4 -0.00012 0.00001 0.00157
Cd1 0.00020 0.00173 0.00074
Cd2 0.01328 -0.00082 0.04154
Cd3 -0.00010 0.00024 -0.00142
Cd4 -0.00003 -0.00165 0.00069

Cl15 moved by -0.00474 -0.00006 -0.01423; energy -133003.363925
Cl1 -0.00002 0.00011 -0.00099
Cl2 -0.00026 -0.00070 0.00023
Cl3 -0.00007 0.00057 0.00053
Cl4 -0.00007 -0.00036 -0.00109
Cl5 0.00003 -0.00003 -0.00084
Cl6 -0.00006 -0.00003 0.00022
Cl7 -0.00009 -0.00011 0.00243
Cl8 -0.00015 0.00000 0.00016
Cl9 0.00004 0.00009 -0.00151
Cl10 -0.00125 -0.01008 -0.00321
Cl11 0.00007 0.00017 -0.00092
Cl12 0.00064 0.00449 -0.00104
Cl13 0.00248 0.00000 0.00110
Cl14 0.00015 0.00001 -0.00142
Cl15 0.01016 -0.00077 0.09990
Cl16 0.00015 -0.00001 -0.00073
Cl17 0.00162 -0.00008 -0.00641
Cl18 -0.01280 -0.00018 -0.00105
Cl19 -0.00007 -0.00017 -0.00103
Cl20 0.00066 -0.00426 -0.00078
Cl21 -0.00120 0.01000 -0.00268
Cl22 -0.00002 0.00031 -0.00157
Cl23 -0.00002 0.00007 -0.00067
Cl24 0.00007 0.00018 0.00073
Cl25 -0.00005 0.00001 0.00232
Cl26 0.00017 0.00013 0.00033
Cl27 0.00016 -0.00022 -0.00142
Cl28 -0.00005 -0.00050 0.00052
Cl29 0.00003 0.00000 -0.00090
Cl30 -0.00025 0.00070 0.00029
Cl31 -0.00385 0.00005 -0.00307
Cl32 -0.00037 0.00004 -0.00133
Cl33 -0.00286 -0.00009 0.00321
Cl34 -0.00003 -0.00011 -0.00154
Cl35 -0.00006 -0.00004 -0.00145
Cl36 0.01084 0.00049 -0.00745
Ca1 -0.00001 0.00217 -0.00131
Ca2 -0.00001 -0.00222 -0.00070
Ca3 0.00004 -0.00001 0.00172
Ca4 0.00168 -0.00010 -0.00065
Rb1 -0.00035 -0.00016 -0.00263
Rb2 -0.00019 -0.00075 0.00135
Rb3 0.00042 0.00071 0.00116
Rb4 -0.00031 -0.00039 0.00091
Rb5 0.00044 0.00037 0.00114
Rb6 0.00007 0.00036 -0.00242
Rb7 0.00011 -0.00034 -0.00246
Rb8 0.00041 -0.00039 0.00092
Rb9 -0.00055 0.00040 0.00076
Rb10 0.00021 -0.00069 0.00115
Rb11 -0.00035 0.00077 0.00117
Rb12 -0.00063 0.00046 -0.00278
Sr1 -0.00001 0.00013 0.00367
Sr2 0.00734 -0.00049 -0.03309
Sr3 0.00033 -0.00013 0.00313
Sr4 -0.00001 0.00007 -0.00222
Cd1 0.00008 -0.00156 -0.00071
Cd2 -0.01228 0.00065 -0.03832
Cd3 -0.00013 -0.00007 0.00217
Cd4 0.00004 0.00152 -0.00084

Cl16 moved by 0.01500 0.00003 0.00002; energy -133003.364445
Cl1 -0.00044 0.00056 -0.00053
Cl2 -0.00005 0.00001 0.00001
Cl3 0.00044 -0.00003 -0.00018
Cl4 0.00007 -0.00033 -0.00003
Cl5 -0.00006 -0.00012 -0.00006
Cl6 -0.00001 0.00034 -0.00019
Cl7 -0.00007 -0.00006 0.00023
Cl8 -0.00017 0.00002 0.00005
Cl9 0.00004 -0.00007 -0.00016
Cl10 -0.00067 -0.00212 0.00092
Cl11 0.00034 -0.00003 0.00002
Cl12 -0.00008 0.00007 0.00002
Cl13 0.00006 0.00002 -0.00015
Cl14 0.00479 -0.00030 -0.00293
Cl15 -0.00028 -0.00002 0.00018
Cl16 -0.02933 0.00181 -0.00223
Cl17 0.00032 -0.00004 -0.00015
Cl18 0.00107 0.00018 -0.00288
Cl19 0.00037 -0.00006 -0.00003
Cl20 -0.00003 0.00010 0.00011
Cl21 -0.00079 0.00217 0.00107
Cl22 -0.00019 -0.00007 -0.00042
Cl23 0.00008 0.00032 0.00019
Cl24 0.00004 -0.00008 -0.00008
Cl25 -0.00002 0.00012 0.00011
Cl26 0.00011 -0.00002 -0.00001
Cl27 0.00014 -0.00002 -0.00009
Cl28 0.00045 0.00008 -0.00011
Cl29 -0.00039 -0.00030 -0.00023
Cl30 0.00000 -0.00001 0.00007
Cl31 -0.00015 0.00004 0.00017
Cl32 0.00005 0.00010 0.00093
Cl33 0.00022 -0.00007 0.00030
Cl34 0.00833 0.00051 0.00015
Cl35 0.00012 -0.00002 -0.00086
Cl36 0.00830 0.00000 0.00289
Ca1 0.00007 0.00053 0.00023
Ca2 0.00007 -0.00063 0.00060
Ca3 -0.00005 0.00016 -0.00021
Ca4 0.00008 -0.00013 0.00004
Rb1 -0.00007 -0.00014 -0.00031
Rb2 -0.00081 -0.00160 0.00018
Rb3 0.00017 0.00017 -0.00001
Rb4 0.00001 0.00014 0.00018
Rb5 0.00194 0.00140 0.00020
Rb6 0.00010 -0.00019 -0.00009
Rb7 0.00006 0.00022 -0.00003
Rb8 0.00272 -0.00245 0.00031
Rb9 -0.00017 -0.00012 0.00014
Rb10 -0.00004 -0.00018 -0.00002
Rb11 -0.00090 0.00125 0.00008
Rb12 -0.00010 0.00014 -0.00031
Sr1 -0.00249 0.00007 -0.00077
Sr2 0.00000 -0.00004 -0.00015
Sr3 0.00474 -0.00061 -0.00920
Sr4 -0.00282 0.00012 0.00078
Cd1 0.00014 0.00008 -0.00005
Cd2 0.00479 -0.00063 0.01220
Cd3 -0.00008 -0.00019 0.00024
Cd4 0.00001 -0.00007 -0.00015

Cl16 moved by -0.01500 -0.00003 -0.00002; energy -133003.364447
Cl1 0.00048 -0.00053 0.00015
Cl2 -0.00004 -0.00004 -0.00002
Cl3 -0.00046 0.00017 0.00033
Cl4 -0.00020 0.00041 0.00020
Cl5 0.00009 0.00009 -0.00027
Cl6 -0.00006 -0.00027 0.00014
Cl7 -0.00006 0.00007 0.00012
Cl8 -0.00017 0.00004 -0.00001
Cl9 0.00003 -0.00017 -0.00023
Cl10 0.00069 0.00203 -0.00073
Cl11 -0.00027 -0.00005 -0.00020
Cl12 -0.00006 0.00010 -0.00005
Cl13 0.00001 0.00004 0.00019
Cl14 -0.00494 0.00034 0.00301
Cl15 0.00038 -0.00001 0.00025
Cl16 0.02893 -0.00177 0.00231
Cl17 -0.00009 -0.00005 -0.00026
Cl18 -0.00089 -0.00016 0.00301
Cl19 -0.00054 0.00003 -0.00033
Cl20 -0.00002 0.00007 0.00003
Cl21 0.00073 -0.00197 -0.00090
Cl22 0.00012 0.00012 -0.00026
Cl23 -0.00004 -0.00021 -0.00013
Cl24 0.00006 0.00006 0.00004
Cl25 -0.00005 -0.00006 0.00000
Cl26 0.00011 0.00001 -0.00004
Cl27 0.00014 0.00003 -0.00024
Cl28 -0.00037 -0.00016 0.00032
Cl29 0.00048 0.00043 0.00002
Cl30 0.00000 0.00004 0.00004
Cl31 -0.00009 0.00004 -0.00012
Cl32 -0.00026 0.00000 -0.00119
Cl33 -0.00027 -0.00005 0.00013
Cl34 -0.00810 -0.00064 -0.00015
Cl35 -0.00015 -0.00003 0.00028
Cl36 -0.00843 0.00003 -0.00288
Ca1 0.00010 -0.00061 -0.00034
Ca2 0.00015 0.00051 0.00012
Ca3 -0.00003 -0.00033 0.00014
Ca4 0.00002 -0.00014 -0.00012
Rb1 0.00010 0.00018 0.00007
Rb2 0.00090 0.00151 -0.00016
Rb3 0.00002 -0.00005 0.00028
Rb4 0.00011 -0.00012 0.00006
Rb5 -0.00190 -0.00133 -0.00012
Rb6 -0.00008 0.00017 -0.00025
Rb7 -0.00015 -0.00015 -0.00019
Rb8 -0.00251 0.00217 -0.00034
Rb9 -0.00005 0.00007 0.00006
Rb10 -0.00013 0.00005 0.00023
Rb11 0.00096 -0.00115 0.00001
Rb12 0.00005 -0.00011 0.00001
Sr1 0.00223 0.00019 0.00137
Sr2 -0.00009 -0.00004 0.00014
Sr3 -0.00436 0.00029 0.01004
Sr4 0.00271 -0.00004 -0.00143
Cd1 0.00014 0.00009 0.00009
Cd2 -0.00476 0.00055 -0.01280
Cd3 -0.00014 0.00035 0.00051
Cd4 0.00000 -0.00007 0.00001

Cl16 moved by 0.00651 0.01351 0.00001; energy -133003.364531
Cl1 0.00036 0.00153 -0.00226
Cl2 -0.00005 0.00000 -0.00005
Cl3 -0.00006 0.00020 0.00020
Cl4 -0.00046 0.00081 0.00018
Cl5 -0.00041 0.00031 -0.00026
Cl6 0.00048 0.00089 -0.00025
Cl7 -0.00004 0.00025 -0.00011
Cl8 -0.00015 0.00008 0.00002
Cl9 0.00008 0.00011 -0.00046
Cl10 -0.00111 0.00309 -0.00281
Cl11 0.00026 0.00014 0.00003
Cl12 -0.00008 0.00011 -0.00006
Cl13 0.00004 -0.00004 -0.00008
Cl14 0.00173 -0.00117 -0.00106
Cl15 -0.00009 -0.00041 0.00021
Cl16 -0.01122 -0.01443 -0.00093
Cl17 0.00020 -0.00011 -0.00017
Cl18 0.00090 -0.00112 -0.00153
Cl19 -0.00003 0.00004 -0.00032
Cl20 -0.00003 0.00008 0.00014
Cl21 0.00055 0.00477 0.00434
Cl22 0.00007 0.00077 -0.00043
Cl23 0.00052 0.00077 0.00033
Cl24 -0.00050 0.00044 0.00002
Cl25 0.00003 0.00037 0.00037
Cl26 0.00008 0.00004 -0.00003
Cl27 0.00015 0.00018 0.00002
Cl28 0.00042 0.00026 -0.00015
Cl29 -0.00053 0.00093 0.00139
Cl30 0.00000 0.00006 0.00010
Cl31 -0.00013 -0.00001 0.00008
Cl32 -0.00001 -0.00052 0.00032
Cl33 0.00010 -0.00013 0.00022
Cl34 0.00410 -0.00094 0.00008
Cl35 0.00001 -0.00011 -0.00038
Cl36 0.00343 -0.00123 0.00130
Ca1 0.00030 -0.00160 0.00004
Ca2 -0.00016 -0.00211 0.00032
Ca3 0.00017 -0.00124 -0.00016
Ca4 0.00004 -0.00006 -0.00001
Rb1 -0.00029 -0.00004 -0.00041
Rb2 -0.00203 -0.00151 0.00013
Rb3 0.00026 0.00015 0.00029
Rb4 0.00021 0.00001 0.00002
Rb5 0.00227 0.00398 0.00010
Rb6 -0.00019 -0.00012 0.00016
Rb7 0.00026 0.00016 -0.00035
Rb8 -0.00079 0.00264 -0.00017
Rb9 -0.00029 -0.00005 0.00029
Rb10 -0.00023 -0.00014 -0.00013
Rb11 0.00096 -0.00015 0.00005
Rb12 0.00016 0.00005 0.00000
Sr1 -0.00112 0.00045 -0.00027
Sr2 -0.00002 0.00007 -0.00005
Sr3 0.00172 0.00211 -0.00253
Sr4 -0.00132 0.00047 0.00018
Cd1 0.00019 0.00001 0.00028
Cd2 0.00162 0.00236 0.00399
Cd3 -0.00035 -0.00130 0.00056
Cd4 0.00005 -0.00015 -0.00032

Cl16 moved by -0.00651 -0.01351 -0.00001; energy -133003.364533
Cl1 -0.00032 -0.00152 0.00192
Cl2 -0.00004 -0.00002 0.00003
Cl3 0.00004 -0.00005 -0.00005
Cl4 0.00032 -0.00072 0.00000
Cl5 0.00045 -0.00034 -0.00007
Cl6 -0.00056 -0.00082 0.00019
Cl7 -0.00008 -0.00023 0.00045
Cl8 -0.00018 -0.00001 0.00002
Cl9 0.00000 -0.00035 0.00007
Cl10 0.00109 -0.00315 0.00295
Cl11 -0.00018 -0.00022 -0.00020
Cl12 -0.00006 0.00006 0.00004
Cl13 0.00003 0.00010 0.00012
Cl14 -0.00177 0.00121 0.00105
Cl15 0.00018 0.00038 0.00022
Cl16 0.01078 0.01406 0.00096
Cl17 0.00003 0.00002 -0.00024
Cl18 -0.00072 0.00113 0.00172
Cl19 -0.00014 -0.00006 -0.00004
Cl20 -0.00002 0.00009 0.00000
Cl21 -0.00062 -0.00464 -0.00427
Cl22 -0.00014 -0.00072 -0.00024
Cl23 -0.00048 -0.00066 -0.00026
Cl24 0.00059 -0.00046 -0.00005
Cl25 -0.00010 -0.00031 -0.00026
Cl26 0.00013 -0.00005 -0.00002
Cl27 0.00014 -0.00017 -0.00035
Cl28 -0.00033 -0.00035 0.00035
Cl29 0.00062 -0.00078 -0.00158
Cl30 0.00001 -0.00003 0.00001
Cl31 -0.00011 0.00009 -0.00003
Cl32 -0.00020 0.00062 -0.00059
Cl33 -0.00015 0.00002 0.00021
Cl34 -0.00410 0.00077 -0.00009
Cl35 -0.00004 0.00006 -0.00019
Cl36 -0.00338 0.00127 -0.00120
Ca1 -0.00012 0.00150 -0.00015
Ca2 0.00038 0.00200 0.00040
Ca3 -0.00024 0.00105 0.00009
Ca4 0.00006 -0.00021 -0.00007
Rb1 0.00033 0.00007 0.00017
Rb2 0.00214 0.00141 -0.00010
Rb3 -0.00006 -0.00003 -0.00002
Rb4 -0.00009 0.00002 0.00023
Rb5 -0.00202 -0.00360 -0.00002
Rb6 0.00021 0.00010 -0.00049
Rb7 -0.00035 -0.00009 0.00013
Rb8 0.00099 -0.00284 0.00013
Rb9 0.00007 0.00000 -0.00009
Rb10 0.00007 0.00002 0.00034
Rb11 -0.00090 0.00026 0.00004
Rb12 -0.00020 -0.00001 -0.00030
Sr1 0.00085 -0.00019 0.00089
Sr2 -0.00007 -0.00015 0.00004
Sr3 -0.00140 -0.00239 0.00324
Sr4 0.00119 -0.00039 -0.00085
Cd1 0.00009 0.00016 -0.00025
Cd2 -0.00167 -0.00238 -0.00430
Cd3 0.00012 0.00147 0.00018
Cd4 -0.00004 0.00002 0.00018

Cl16 moved by 0.00474 0.00006 0.01423; energy -133003.363990
Cl1 -0.00084 -0.00416 0.00095
Cl2 -0.00006 -0.00023 0.00085
Cl3 0.00012 0.00052 -0.00047
Cl4 0.00001 -0.00018 -0.00185
Cl5 0.00014 -0.00014 -0.00025
Cl6 0.00002 0.00021 -0.00069
Cl7 -0.00003 -0.00030 0.00135
Cl8 -0.00011 0.00000 0.00067
Cl9 0.00005 -0.00034 0.00115
Cl10 0.00062 -0.00916 0.00265
Cl11 0.00017 0.00059 -0.00028
Cl12 -0.00002 -0.00005 0.00077
Cl13 -0.00028 0.00004 0.00139
Cl14 -0.00293 0.00019 -0.00127
Cl15 -0.00012 -0.00005 0.00094
Cl16 -0.01038 0.00049 -0.09095
Cl17 0.00007 -0.00004 0.00098
Cl18 -0.00932 -0.00047 0.00675
Cl19 0.00013 -0.00041 -0.00048
Cl20 0.00000 0.00018 0.00085
Cl21 0.00077 0.01011 0.00374
Cl22 -0.00010 -0.00010 -0.00255
Cl23 -0.00004 0.00009 -0.00038
Cl24 0.00009 -0.00001 -0.00021
Cl25 -0.00005 0.00039 0.00129
Cl26 0.00005 0.00002 0.00064
Cl27 0.00011 0.00020 0.00086
Cl28 0.00010 -0.00042 -0.00048
Cl29 -0.00054 0.00360 0.00074
Cl30 -0.00001 0.00027 0.00088
Cl31 0.00015 0.00006 0.00118
Cl32 0.00306 0.00013 0.00248
Cl33 -0.00007 -0.00007 0.00180
Cl34 0.00352 0.00011 -0.00323
Cl35 -0.00097 -0.00007 0.00575
Cl36 0.01283 0.00009 0.00143
Ca1 0.00011 0.00205 0.00099
Ca2 0.00004 -0.00239 0.00164
Ca3 -0.00007 -0.00142 0.00066
Ca4 -0.00011 -0.00019 -0.00343
Rb1 -0.00044 -0.00036 -0.00114
Rb2 0.00016 -0.00025 0.00266
Rb3 -0.00017 0.00072 -0.00103
Rb4 0.00047 -0.00038 -0.00070
Rb5 0.00035 -0.00023 0.00285
Rb6 0.00032 0.00071 -0.00136
Rb7 0.00038 -0.00066 -0.00141
Rb8 0.00056 -0.00026 0.00243
Rb9 0.00030 0.00037 -0.00074
Rb10 -0.00038 -0.00069 -0.00092
Rb11 -0.00021 0.00039 0.00216
Rb12 -0.00037 0.00035 -0.00117
Sr1 -0.00156 0.00004 0.00066
Sr2 -0.00013 -0.00003 -0.00265
Sr3 -0.00541 0.00088 0.02838
Sr4 -0.00028 0.00014 0.00177
Cd1 0.00009 0.00026 -0.00175
Cd2 0.01045 -0.00162 0.03576
Cd3 -0.00028 0.00173 0.00113
Cd4 0.00006 -0.00024 -0.00177

Cl16 moved by -0.00474 -0.00006 -0.01423; energy -133003.363978
Cl1 0.00088 0.00416 -0.00133
Cl2 -0.00003 0.00020 -0.00086
Cl3 -0.00015 -0.00037 0.00064
Cl4 -0.00015 0.00028 0.00202
Cl5 -0.00010 0.00011 -0.00008
Cl6 -0.00010 -0.00015 0.00064
Cl7 -0.00009 0.00032 -0.00100
Cl8 -0.00022 0.00007 -0.00063
Cl9 0.00002 0.00009 -0.00155
Cl10 -0.00062 0.00925 -0.00251
Cl11 -0.00009 -0.00068 0.00010
Cl12 -0.00011 0.00022 -0.00079
Cl13 0.00035 0.00002 -0.00134
Cl14 0.00291 -0.00017 0.00122
Cl15 0.00024 0.00002 -0.00043
Cl16 0.01212 -0.00069 0.09289
Cl17 0.00015 -0.00005 -0.00139
Cl18 0.00973 0.00050 -0.00670
Cl19 -0.00030 0.00039 0.00012
Cl20 -0.00004 -0.00001 -0.00071
Cl21 -0.00085 -0.01012 -0.00364
Cl22 0.00003 0.00015 0.00187
Cl23 0.00008 0.00001 0.00043
Cl24 0.00000 -0.00001 0.00018
Cl25 -0.00003 -0.00033 -0.00118
Cl26 0.00017 -0.00003 -0.00069
Cl27 0.00017 -0.00019 -0.00120
Cl28 -0.00002 0.00034 0.00070
Cl29 0.00063 -0.00344 -0.00095
Cl30 0.00002 -0.00023 -0.00077
Cl31 -0.00038 0.00003 -0.00112
Cl32 -0.00321 -0.00003 -0.00271
Cl33 0.00001 -0.00005 -0.00137
Cl34 -0.00359 -0.00026 0.00320
Cl35 0.00092 0.00002 -0.00623
Cl36 -0.01305 -0.00007 -0.00134
Ca1 0.00006 -0.00215 -0.00112
Ca2 0.00019 0.00229 -0.00093
Ca3 -0.00001 0.00123 -0.00072
Ca4 0.00020 -0.00008 0.00333
Rb1 0.00047 0.00040 0.00091
Rb2 -0.00007 0.00014 -0.00263
Rb3 0.00036 -0.00059 0.00130
Rb4 -0.00034 0.00040 0.00095
Rb5 -0.00034 0.00022 -0.00278
Rb6 -0.00030 -0.00074 0.00103
Rb7 -0.00047 0.00073 0.00118
Rb8 -0.00042 0.00010 -0.00248
Rb9 -0.00052 -0.00041 0.00094
Rb10 0.00021 0.00055 0.00113
Rb11 0.00027 -0.00028 -0.00207
Rb12 0.00032 -0.00031 0.00087
Sr1 0.00128 0.00022 -0.00001
Sr2 0.00005 -0.00005 0.00263
Sr3 0.00504 -0.00111 -0.02569
Sr4 0.00016 -0.00006 -0.00246
Cd1 0.00019 -0.00009 0.00179
Cd2 -0.01161 0.00170 -0.03992
Cd3 0.00005 -0.00155 -0.00037
Cd4 -0.00005 0.00011 0.00163

Cl17 moved by 0.01500 0.00003 0.00002; energy -133003.364447
Cl1 0.00037 -0.00019 -0.00044
Cl2 0.00036 -0.00022 0.00023
Cl3 -0.00001 0.00014 0.00012
Cl4 -0.00006 0.00010 0.00001
Cl5 -0.00001 0.00023 -0.00033
Cl6 -0.00004 0.00002 -0.00004
Cl7 -0.00008 -0.00008 0.00020
Cl8 -0.00019 0.00031 0.00024
Cl9 0.00023 -0.00052 -0.00019
Cl10 -0.00002 -0.00014 0.00004
Cl11 -0.00056 -0.00091 0.00022
Cl12 -0.00052 -0.00099 -0.00041
Cl13 0.00030 0.00005 0.00237
Cl14 -0.00022 0.00006 -0.00153
Cl15 0.00034 -0.00003 -0.00146
Cl16 0.00023 0.00000 -0.00013
Cl17 -0.02918 0.00139 -0.00088
Cl18 0.00001 0.00001 0.00027
Cl19 -0.00064 0.00063 0.00001
Cl20 -0.00048 0.00119 -0.00041
Cl21 -0.00006 0.00019 0.00003
Cl22 -0.00003 -0.00003 -0.00041
Cl23 0.00003 -0.00002 -0.00004
Cl24 0.00004 -0.00003 -0.00001
Cl25 -0.00002 0.00014 0.00008
Cl26 0.00008 -0.00014 0.00010
Cl27 0.00006 -0.00003 -0.00011
Cl28 0.00003 -0.00011 0.00014
Cl29 0.00047 0.00023 -0.00037
Cl30 0.00040 0.00022 0.00029
Cl31 0.00308 0.00004 -0.00119
Cl32 0.00354 0.00010 0.00170
Cl33 0.00030 -0.00005 0.00038
Cl34 0.00038 -0.00011 0.00128
Cl35 0.01011 -0.00012 0.00024
Cl36 0.00011 0.00001 -0.00018
Ca1 0.00008 -0.00004 -0.00005
Ca2 0.00012 -0.00007 0.00038
Ca3 -0.00010 -0.00053 0.00019
Ca4 -0.00247 -0.00022 -0.00168
Rb1 -0.00013 -0.00015 -0.00006
Rb2 0.00012 0.00007 0.00018
Rb3 -0.00110 -0.00103 0.00020
Rb4 0.00205 0.00156 0.00005
Rb5 -0.00012 0.00015 0.00000
Rb6 0.00014 -0.00016 -0.00034
Rb7 0.00009 0.00018 -0.00029
Rb8 -0.00004 -0.00026 -0.00009
Rb9 0.00226 -0.00237 0.00023
Rb10 -0.00122 0.00119 0.00009
Rb11 0.00013 -0.00005 0.00018
Rb12 -0.00017 0.00021 -0.00008
Sr1 0.00673 -0.00012 0.01606
Sr2 0.00736 -0.00022 -0.01624
Sr3 -0.00228 -0.00011 0.00189
Sr4 0.00004 0.00002 -0.00069
Cd1 0.00015 0.00074 -0.00024
Cd2 0.00012 -0.00005 0.00019
Cd3 -0.00013 0.00060 0.00059
Cd4 0.00000 -0.00071 -0.00032

Cl17 moved by -0.01500 -0.00003 -0.00002; energy -133003.364447
Cl1 -0.00033 0.00020 0.00007
Cl2 -0.00045 0.00019 -0.00024
Cl3 -0.00001 0.00001 0.00003
Cl4 -0.00008 -0.00001 0.00017
Cl5 0.00005 -0.00026 0.00000
Cl6 -0.00004 0.00005 -0.00001
Cl7 -0.00005 0.00010 0.00014
Cl8 -0.00015 -0.00024 -0.00019
Cl9 -0.00016 0.00027 -0.00021
Cl10 0.00002 0.00008 0.00014
Cl11 0.00064 0.00081 -0.00039
Cl12 0.00038 0.00115 0.00038
Cl13 -0.00023 0.00001 -0.00230
Cl14 0.00017 -0.00003 0.00151
Cl15 -0.00025 0.00000 0.00188
Cl16 -0.00018 0.00001 0.00009
Cl17 0.02872 -0.00147 0.00040
Cl18 0.00022 0.00001 -0.00011
Cl19 0.00047 -0.00064 -0.00036
Cl20 0.00044 -0.00101 0.00054
Cl21 -0.00001 -0.00002 0.00012
Cl22 -0.00004 0.00008 -0.00027
Cl23 0.00001 0.00013 0.00010
Cl24 0.00005 0.00001 -0.00002
Cl25 -0.00005 -0.00008 0.00003
Cl26 0.00014 0.00013 -0.00016
Cl27 0.00023 0.00004 -0.00022
Cl28 0.00005 0.00003 0.00007
Cl29 -0.00038 -0.00008 0.00017
Cl30 -0.00039 -0.00018 -0.00018
Cl31 -0.00335 0.00005 0.00127
Cl32 -0.00379 -0.00001 -0.00202
Cl33 -0.00036 -0.00006 0.00006
Cl34 -0.00043 -0.00004 -0.00127
Cl35 -0.00978 0.00006 -0.00078
Cl36 -0.00010 0.00001 0.00029
Ca1 0.00009 -0.00006 -0.00006
Ca2 0.00011 -0.00004 0.00035
Ca3 0.00002 0.00034 -0.00026
Ca4 0.00258 -0.00005 0.00157
Rb1 0.00016 0.00019 -0.00018
Rb2 -0.00001 -0.00016 -0.00016
Rb3 0.00129 0.00116 0.00006
Rb4 -0.00188 -0.00143 0.00020
Rb5 0.00011 -0.00018 0.00008
Rb6 -0.00012 0.00013 0.00000
Rb7 -0.00017 -0.00010 0.00007
Rb8 0.00016 0.00013 0.00004
Rb9 -0.00243 0.00220 -0.00003
Rb10 0.00105 -0.00133 0.00012
Rb11 -0.00006 0.00015 -0.00009
Rb12 0.00012 -0.00017 -0.00022
Sr1 -0.00684 0.00039 -0.01557
Sr2 -0.00731 0.00014 0.01641
Sr3 0.00253 -0.00020 -0.00098
Sr4 -0.00016 0.00006 0.00002
Cd1 0.00013 -0.00056 0.00027
Cd2 -0.00027 -0.00003 -0.00069
Cd3 -0.00010 -0.00042 0.00016
Cd4 0.00001 0.00056 0.00018

Cl17 moved by 0.00651 0.01351 0.00001; energy -133003.364542
Cl1 -0.00006 0.00008 -0.00010
Cl2 -0.00009 -0.00001 -0.00011
Cl3 -0.00002 0.00012 0.00014
Cl4 0.00000 0.00031 0.00021
Cl5 0.00044 0.00071 -0.00038
Cl6 -0.00004 0.00008 -0.00003
Cl7 -0.00004 0.00023 0.00045
Cl8 0.00034 0.00079 0.00035
Cl9 -0.00038 0.00063 -0.00007
Cl10 -0.00001 -0.00008 0.00010
Cl11 -0.00080 0.00188 -0.00227
Cl12 -0.00098 0.00148 0.00189
Cl13 0.00015 -0.00092 0.00102
Cl14 -0.00007 -0.00067 -0.00071
Cl15 0.00017 -0.00007 -0.00049
Cl16 0.00012 -0.00007 -0.00006
Cl17 -0.01144 -0.01276 0.00059
Cl18 0.00007 -0.00004 0.00016
Cl19 0.00019 0.00147 0.00187
Cl20 0.00048 0.00227 -0.00224
Cl21 -0.00005 0.00014 0.00000
Cl22 -0.00002 0.00027 -0.00070
Cl23 -0.00052 0.00044 0.00004
Cl24 0.00003 0.00004 -0.00003
Cl25 0.00003 0.00035 -0.00020
Cl26 -0.00048 0.00041 -0.00011
Cl27 0.00039 0.00081 -0.00014
Cl28 0.00002 -0.00006 0.00007
Cl29 0.00048 0.00025 -0.00041
Cl30 0.00036 0.00022 0.00031
Cl31 0.00120 -0.00066 -0.00048
Cl32 0.00160 -0.00080 0.00075
Cl33 0.00011 -0.00013 0.00028
Cl34 0.00015 -0.00014 0.00052
Cl35 0.00428 -0.00137 -0.00006
Cl36 0.00005 -0.00004 -0.00006
Ca1 0.00012 -0.00013 -0.00024
Ca2 0.00017 -0.00014 0.00063
Ca3 -0.00039 -0.00174 -0.00007
Ca4 -0.00102 0.00021 -0.00073
Rb1 -0.00025 -0.00006 0.00009
Rb2 0.00029 -0.00001 -0.00014
Rb3 -0.00158 -0.00100 0.00017
Rb4 0.00230 0.00424 -0.00006
Rb5 0.00008 0.00006 0.00016
Rb6 -0.00013 -0.00007 -0.00049
Rb7 0.00018 0.00011 0.00007
Rb8 -0.00019 -0.00019 -0.00019
Rb9 -0.00095 0.00336 -0.00012
Rb10 0.00076 -0.00022 0.00010
Rb11 -0.00011 0.00003 0.00036
Rb12 0.00011 0.00008 -0.00029
Sr1 0.00264 0.00212 0.00659
Sr2 0.00300 0.00203 -0.00669
Sr3 -0.00096 0.00034 0.00102
Sr4 -0.00002 0.00014 -0.00048
Cd1 0.00041 -0.00116 -0.00007
Cd2 0.00000 0.00005 -0.00007
Cd3 0.00016 -0.00137 0.00042
Cd4 -0.00029 -0.00183 -0.00006

Cl17 moved by -0.00651 -0.01351 -0.00001; energy -133003.364545
Cl1 0.00011 -0.00005 -0.00027
Cl2 0.00000 -0.00001 0.00009
Cl3 -0.00001 0.00003 0.00002
Cl4 -0.00014 -0.00022 -0.00004
Cl5 -0.00040 -0.00073 0.00004
Cl6 -0.00003 -0.00001 -0.00002
Cl7 -0.00008 -0.00021 -0.00010
Cl8 -0.00068 -0.00072 -0.00030
Cl9 0.00045 -0.00088 -0.00032
Cl10 0.00001 0.00002 0.00007
Cl11 0.00086 -0.00195 0.00206
Cl12 0.00082 -0.00131 -0.00189
Cl13 -0.00009 0.00097 -0.00098
Cl14 0.00001 0.00069 0.00071
Cl15 -0.00007 0.00004 0.00089
Cl16 -0.00007 0.00007 0.00002
Cl17 0.01106 0.01223 -0.00102
Cl18 0.00015 0.00006 0.00000
Cl19 -0.00036 -0.00150 -0.00225
Cl20 -0.00053 -0.00211 0.00242
Cl21 -0.00002 0.00003 0.00016
Cl22 -0.00005 -0.00022 0.00002
Cl23 0.00056 -0.00033 0.00002
Cl24 0.00006 -0.00005 0.00000
Cl25 -0.00010 -0.00029 0.00031
Cl26 0.00070 -0.00042 0.00006
Cl27 -0.00011 -0.00080 -0.00019
Cl28 0.00006 -0.00002 0.00014
Cl29 -0.00037 -0.00012 0.00020
Cl30 -0.00035 -0.00019 -0.00020
Cl31 -0.00143 0.00075 0.00053
Cl32 -0.00179 0.00091 -0.00102
Cl33 -0.00017 0.00002 0.00015
Cl34 -0.00019 -0.00001 -0.00051
Cl35 -0.00428 0.00129 -0.00049
Cl36 -0.00003 0.00007 0.00016
Ca1 0.00006 0.00004 0.00013
Ca2 0.00005 0.00003 0.00009
Ca3 0.00030 0.00156 0.00002
Ca4 0.00112 -0.00048 0.00065
Rb1 0.00028 0.00010 -0.00033
Rb2 -0.00018 -0.00008 0.00017
Rb3 0.00179 0.00112 0.00010
Rb4 -0.00192 -0.00379 0.00030
Rb5 -0.00008 -0.00009 -0.00009
Rb6 0.00015 0.00005 0.00015
Rb7 -0.00027 -0.00004 -0.00029
Rb8 0.00032 0.00005 0.00015
Rb9 0.00084 -0.00352 0.00033
Rb10 -0.00093 0.00010 0.00011
Rb11 0.00017 0.00007 -0.00027
Rb12 -0.00016 -0.00005 -0.00001
Sr1 -0.00280 -0.00179 -0.00578
Sr2 -0.00298 -0.00203 0.00651
Sr3 0.00120 -0.00065 -0.00013
Sr4 -0.00010 -0.00006 -0.00020
Cd1 -0.00012 0.00133 0.00010
Cd2 -0.00015 -0.00013 -0.00043
Cd3 -0.00039 0.00154 0.00034
Cd4 0.00030 0.00169 -0.00009

Cl17 moved by 0.00474 0.00006 0.01423; energy -133003.363929
Cl1 0.00003 0.00053 -0.00060
Cl2 0.00019 -0.00066 -0.00030
Cl3 -0.00002 0.00030 0.00084
Cl4 -0.00008 0.00030 0.00092
Cl5 -0.00008 0.00001 -0.00068
Cl6 -0.00003 0.00004 0.00056
Cl7 -0.00005 0.00022 0.00120
Cl8 -0.00023 0.00009 -0.00037
Cl9 0.00014 -0.00031 -0.00236
Cl10 0.00002 0.00029 0.00086
Cl11 0.00025 -0.00483 0.00090
Cl12 -0.00084 0.00384 0.00065
Cl13 0.00405 0.00004 0.00415
Cl14 -0.00299 -0.00010 0.00204
Cl15 -0.00061 0.00003 0.00613
Cl16 0.00014 0.00001 0.00112
Cl17 -0.00857 0.00150 -0.10003
Cl18 0.00057 0.00002 0.00124
Cl19 0.00012 0.00385 0.00101
Cl20 -0.00079 -0.00363 0.00079
Cl21 -0.00003 -0.00023 0.00085
Cl22 -0.00001 -0.00023 0.00071
Cl23 0.00017 0.00001 -0.00015
Cl24 0.00003 -0.00004 0.00056
Cl25 -0.00004 -0.00017 0.00112
Cl26 0.00013 -0.00003 -0.00019
Cl27 0.00016 -0.00004 -0.00203
Cl28 0.00005 -0.00029 0.00089
Cl29 0.00008 -0.00020 -0.00055
Cl30 0.00021 0.00064 -0.00021
Cl31 -0.00225 0.00007 -0.00102
Cl32 0.00439 0.00017 -0.00010
Cl33 0.00010 -0.00006 0.00138
Cl34 0.00165 -0.00020 0.00643
Cl35 0.00294 -0.00008 -0.00318
Cl36 -0.00070 0.00001 0.00123
Ca1 0.00014 -0.00027 -0.00150
Ca2 0.00008 0.00020 -0.00113
Ca3 -0.00015 -0.00177 0.00098
Ca4 -0.00171 -0.00014 0.00071
Rb1 0.00039 0.00033 -0.00078
Rb2 0.00049 -0.00052 -0.00094
Rb3 -0.00022 -0.00029 0.00190
Rb4 0.00077 0.00061 0.00256
Rb5 -0.00045 0.00044 -0.00070
Rb6 -0.00026 -0.00066 -0.00112
Rb7 -0.00031 0.00067 -0.00115
Rb8 -0.00045 -0.00056 -0.00077
Rb9 0.00072 -0.00106 0.00233
Rb10 -0.00045 0.00038 0.00183
Rb11 0.00039 0.00056 -0.00093
Rb12 0.00036 -0.00033 -0.00080
Sr1 0.01379 -0.00047 0.04320
Sr2 -0.01121 0.00025 0.03476
Sr3 0.00024 -0.00020 0.00172
Sr4 0.00034 -0.00005 -0.00341
Cd1 0.00011 -0.00127 0.00084
Cd2 -0.00038 0.00001 -0.00338
Cd3 -0.00026 0.00200 0.00128
Cd4 -0.00005 0.00130 0.00066

Cl17 moved by -0.00474 -0.00006 -0.01423; energy -133003.363924
Cl1 0.00001 -0.00050 0.00024
Cl2 -0.00028 0.00064 0.00028
Cl3 0.00000 -0.00016 -0.00069
Cl4 -0.00006 -0.00021 -0.00074
Cl5 0.00012 -0.00004 0.00035
Cl6 -0.00005 0.00002 -0.00061
Cl7 -0.00007 -0.00020 -0.00086
Cl8 -0.00011 -0.00003 0.00040
Cl9 -0.00007 0.00007 0.00197
Cl10 -0.00002 -0.00034 -0.00068
Cl11 -0.00017 0.00479 -0.00107
Cl12 0.00070 -0.00366 -0.00069
Cl13 -0.00391 0.00002 -0.00400
Cl14 0.00298 0.00014 -0.00206
Cl15 0.00070 -0.00006 -0.00565
Cl16 -0.00009 -0.00001 -0.00115
Cl17 0.01072 -0.00168 0.10099
Cl18 -0.00035 0.00000 -0.00109
Cl19 -0.00029 -0.00391 -0.00136
Cl20 0.00074 0.00379 -0.00067
Cl21 -0.00004 0.00039 -0.00070
Cl22 -0.00006 0.00028 -0.00138
Cl23 -0.00013 0.00010 0.00022
Cl24 0.00006 0.00002 -0.00060
Cl25 -0.00003 0.00023 -0.00102
Cl26 0.00009 0.00002 0.00013
Cl27 0.00013 0.00006 0.00170
Cl28 0.00004 0.00022 -0.00068
Cl29 0.00001 0.00034 0.00036
Cl30 -0.00020 -0.00061 0.00031
Cl31 0.00203 0.00001 0.00104
Cl32 -0.00463 -0.00007 -0.00015
Cl33 -0.00015 -0.00005 -0.00096
Cl34 -0.00173 0.00005 -0.00656
Cl35 -0.00302 0.00003 0.00260
Cl36 0.00071 0.00001 -0.00113
Ca1 0.00004 0.00017 0.00139
Ca2 0.00015 -0.00031 0.00185
Ca3 0.00007 0.00160 -0.00106
Ca4 0.00179 -0.00013 -0.00075
Rb1 -0.00035 -0.00029 0.00055
Rb2 -0.00039 0.00044 0.00096
Rb3 0.00040 0.00040 -0.00164
Rb4 -0.00064 -0.00056 -0.00232
Rb5 0.00046 -0.00048 0.00077
Rb6 0.00028 0.00063 0.00079
Rb7 0.00022 -0.00059 0.00093
Rb8 0.00058 0.00044 0.00072
Rb9 -0.00093 0.00099 -0.00215
Rb10 0.00027 -0.00050 -0.00162
Rb11 -0.00033 -0.00046 0.00101
Rb12 -0.00040 0.00036 0.00051
Sr1 -0.01507 0.00080 -0.04574
Sr2 0.01024 -0.00031 -0.03294
Sr3 0.00001 -0.00011 -0.00087
Sr4 -0.00048 0.00014 0.00276
Cd1 0.00017 0.00144 -0.00079
Cd2 0.00023 -0.00009 0.00286
Cd3 0.00003 -0.00184 -0.00054
Cd4 0.00006 -0.00143 -0.00079

Cl18 moved by 0.01500 0.00003 0.00002; energy -133003.363947
Cl1 0.00008 0.00040 -0.00038
Cl2 0.00000 -0.00043 -0.00027
Cl3 0.00162 -0.00501 0.00081
Cl4 -0.00003 -0.00054 -0.00009
Cl5 0.00001 -0.00001 -0.00018
Cl6 0.00015 0.00013 -0.00004
Cl7 -0.00010 -0.00040 0.00027
Cl8 -0.00018 0.00006 0.00000
Cl9 0.00003 -0.00015 -0.00025
Cl10 0.00381 -0.01035 -0.00136
Cl11 0.00010 0.00023 0.00006
Cl12 -0.00020 -0.00037 0.00021
Cl13 -0.00166 0.00000 -0.00086
Cl14 0.00076 -0.00002 0.00007
Cl15 0.00905 -0.00004 0.01079
Cl16 0.00103 0.00043 -0.01033
Cl17 0.00001 -0.00004 0.00032
Cl18 -0.09562 -0.00011 0.00204
Cl19 -0.00002 -0.00032 -0.00001
Cl20 -0.00014 0.00055 0.00029
Cl21 0.00323 0.00976 -0.00095
Cl22 -0.00007 0.00054 -0.00042
Cl23 0.00002 0.00007 0.00003
Cl24 0.00029 -0.00017 0.00002
Cl25 -0.00001 0.00057 0.00013
Cl26 0.00011 -0.00008 -0.00007
Cl27 0.00014 0.00004 -0.00020
Cl28 0.00192 0.00492 0.00103
Cl29 0.00009 -0.00026 -0.00028
Cl30 0.00005 0.00043 -0.00020
Cl31 0.00066 0.00005 0.00008
Cl32 -0.00061 0.00002 -0.00014
Cl33 0.00335 -0.00010 -0.00360
Cl34 0.00001 0.00009 0.00424
Cl35 0.00003 -0.00003 -0.00101
Cl36 0.00638 -0.00008 0.00069
Ca1 0.00012 0.00453 -0.00016
Ca2 0.00015 -0.00453 0.00044
Ca3 0.00000 0.00023 0.00002
Ca4 0.00012 -0.00013 0.00230
Rb1 -0.00147 -0.00018 -0.00013
Rb2 -0.00083 -0.00002 0.00006
Rb3 0.00007 0.00003 0.00017
Rb4 0.00007 -0.00001 0.00018
Rb5 0.00155 -0.00016 -0.00015
Rb6 0.00178 -0.00070 0.00021
Rb7 0.00176 0.00074 0.00025
Rb8 0.00140 0.00016 -0.00041
Rb9 -0.00009 0.00001 0.00017
Rb10 -0.00010 -0.00004 0.00012
Rb11 -0.00103 -0.00013 -0.00005
Rb12 -0.00144 0.00022 -0.00016
Sr1 -0.00062 0.00016 -0.00112
Sr2 0.00135 -0.00009 -0.00276
Sr3 -0.00041 -0.00005 0.00231
Sr4 0.03125 -0.00046 0.00797
Cd1 0.00014 0.00057 0.00005
Cd2 0.03201 0.00087 -0.01014
Cd3 -0.00009 -0.00027 0.00042
Cd4 0.00002 -0.00055 -0.00005

Cl18 moved by -0.01500 -0.00003 -0.00002; energy -133003.363939
Cl1 -0.00004 -0.00037 0.00002
Cl2 -0.00010 0.00041 0.00026
Cl3 -0.00165 0.00512 -0.00065
Cl4 -0.00011 0.00063 0.00027
Cl5 0.00003 -0.00002 -0.00015
Cl6 -0.00023 -0.00007 -0.00001
Cl7 -0.00001 0.00042 0.00007
Cl8 -0.00016 0.00000 0.00004
Cl9 0.00004 -0.00010 -0.00014
Cl10 -0.00383 0.01047 0.00155
Cl11 -0.00002 -0.00031 -0.00023
Cl12 0.00007 0.00055 -0.00024
Cl13 0.00172 0.00006 0.00097
Cl14 -0.00080 0.00005 -0.00007
Cl15 -0.00915 0.00001 -0.01062
Cl16 -0.00095 -0.00043 0.01040
Cl17 0.00022 -0.00005 -0.00073
Cl18 0.09683 0.00028 -0.00384
Cl19 -0.00015 0.00029 -0.00034
Cl20 0.00010 -0.00038 -0.00015
Cl21 -0.00331 -0.00975 0.00112
Cl22 0.00000 -0.00049 -0.00025
Cl23 0.00002 0.00004 0.00003
Cl24 -0.00020 0.00015 -0.00006
Cl25 -0.00006 -0.00051 -0.00003
Cl26 0.00011 0.00008 0.00002
Cl27 0.00015 -0.00003 -0.00013
Cl28 -0.00184 -0.00495 -0.00082
Cl29 0.00000 0.00041 0.00008
Cl30 -0.00005 -0.00040 0.00031
Cl31 -0.00089 0.00003 -0.00004
Cl32 0.00041 0.00007 -0.00013
Cl33 -0.00337 -0.00002 0.00398
Cl34 -0.00008 -0.00024 -0.00424
Cl35 -0.00007 -0.00002 0.00046
Cl36 -0.00619 0.00011 -0.00059
Ca1 0.00005 -0.00462 0.00005
Ca2 0.00007 0.00442 0.00028
Ca3 -0.00008 -0.00042 -0.00009
Ca4 0.00002 -0.00014 -0.00236
Rb1 0.00150 0.00023 -0.00010
Rb2 0.00094 -0.00006 -0.00004
Rb3 0.00013 0.00009 0.00010
Rb4 0.00005 0.00003 0.00006
Rb5 -0.00155 0.00015 0.00025
Rb6 -0.00175 0.00069 -0.00054
Rb7 -0.00184 -0.00068 -0.00047
Rb8 -0.00127 -0.00031 0.00038
Rb9 -0.00013 -0.00005 0.00003
Rb10 -0.00007 -0.00009 0.00009
Rb11 0.00109 0.00023 0.00013
Rb12 0.00139 -0.00020 -0.00014
Sr1 0.00035 0.00010 0.00173
Sr2 -0.00148 0.00001 0.00276
Sr3 0.00066 -0.00026 -0.00142
Sr4 -0.02898 0.00049 -0.00788
Cd1 0.00014 -0.00039 -0.00002
Cd2 -0.03551 -0.00106 0.01084
Cd3 -0.00014 0.00044 0.00033
Cd4 -0.00001 0.00041 -0.00009

Cl18 moved by 0.00651 0.01351 0.00001; energy -133003.364407
Cl1 0.00006 0.00021 -0.00032
Cl2 -0.00016 -0.00013 0.00003
Cl3 -0.00172 0.00006 -0.00020
Cl4 -0.00013 0.00023 0.00012
Cl5 0.00000 0.00005 -0.00020
Cl6 0.00020 0.00096 0.00000
Cl7 -0.00042 0.00047 0.00017
Cl8 -0.00015 0.00024 -0.00013
Cl9 0.00001 -0.00007 -0.00021
Cl10 -0.00250 -0.00006 0.00064
Cl11 0.00007 0.00010 0.00001
Cl12 -0.00033 -0.00008 -0.00013
Cl13 -0.00073 -0.00101 -0.00018
Cl14 0.00035 -0.00009 0.00003
Cl15 0.00409 -0.00127 0.00502
Cl16 0.00061 -0.00100 -0.00504
Cl17 0.00007 -0.00010 0.00003
Cl18 -0.04160 -0.01808 0.00268
Cl19 -0.00008 -0.00013 -0.00017
Cl20 0.00009 0.00037 0.00035
Cl21 0.00504 0.00896 -0.00128
Cl22 -0.00001 0.00065 -0.00047
Cl23 0.00006 0.00019 0.00010
Cl24 0.00000 0.00090 -0.00019
Cl25 0.00033 0.00092 0.00016
Cl26 0.00009 0.00040 0.00026
Cl27 0.00017 0.00008 -0.00015
Cl28 0.00326 0.00401 0.00120
Cl29 0.00004 -0.00009 -0.00013
Cl30 0.00019 0.00023 -0.00023
Cl31 0.00022 -0.00003 0.00006
Cl32 -0.00034 -0.00001 -0.00015
Cl33 0.00146 -0.00070 -0.00141
Cl34 0.00007 -0.00085 0.00193
Cl35 0.00001 -0.00008 -0.00062
Cl36 0.00270 -0.00047 0.00033
Ca1 0.00033 -0.00092 -0.00016
Ca2 -0.00008 -0.00483 0.00038
Ca3 0.00002 -0.00008 -0.00006
Ca4 0.00009 0.00019 0.00097
Rb1 -0.00072 -0.00016 -0.00047
Rb2 -0.00040 -0.00006 0.00039
Rb3 0.00008 0.00002 0.00014
Rb4 0.00006 0.00002 0.00022
Rb5 0.00071 -0.00077 -0.00159
Rb6 0.00090 0.00401 -0.00242
Rb7 0.00062 0.00370 0.00137
Rb8 0.00071 -0.00055 0.00110
Rb9 -0.00010 0.00000 0.00006
Rb10 -0.00009 -0.00007 0.00012
Rb11 -0.00037 -0.00002 -0.00037
Rb12 -0.00059 0.00006 0.00016
Sr1 -0.00035 0.00025 -0.00034
Sr2 0.00057 0.00037 -0.00123
Sr3 -0.00013 0.00000 0.00135
Sr4 0.01249 0.00214 0.00295
Cd1 0.00048 -0.00008 0.00013
Cd2 0.01522 0.00282 -0.00502
Cd3 -0.00017 -0.00019 0.00045
Cd4 -0.00031 -0.00065 0.00000

Cl18 moved by -0.00651 -0.01351 -0.00001; energy -133003.364405
Cl1 -0.00002 -0.00018 -0.00005
Cl2 0.00007 0.00011 -0.00004
Cl3 0.00169 0.00010 0.00035
Cl4 -0.00001 -0.00014 0.00006
Cl5 0.00004 -0.00008 -0.00013
Cl6 -0.00029 -0.00090 -0.00004
Cl7 0.00029 -0.00045 0.00018
Cl8 -0.00019 -0.00017 0.00016
Cl9 0.00006 -0.00017 -0.00019
Cl10 0.00250 -0.00005 -0.00047
Cl11 0.00000 -0.00019 -0.00018
Cl12 0.00019 0.00025 0.00010
Cl13 0.00080 0.00107 0.00026
Cl14 -0.00040 0.00012 -0.00004
Cl15 -0.00400 0.00127 -0.00459
Cl16 -0.00055 0.00102 0.00497
Cl17 0.00015 0.00000 -0.00044
Cl18 0.04214 0.01811 -0.00245
Cl19 -0.00009 0.00011 -0.00019
Cl20 -0.00013 -0.00019 -0.00021
Cl21 -0.00525 -0.00897 0.00148
Cl22 -0.00007 -0.00060 -0.00019
Cl23 -0.00002 -0.00008 -0.00004
Cl24 0.00010 -0.00092 0.00016
Cl25 -0.00041 -0.00085 -0.00005
Cl26 0.00013 -0.00041 -0.00031
Cl27 0.00012 -0.00007 -0.00018
Cl28 -0.00310 -0.00403 -0.00097
Cl29 0.00005 0.00023 -0.00007
Cl30 -0.00018 -0.00020 0.00033
Cl31 -0.00046 0.00011 -0.00001
Cl32 0.00014 0.00011 -0.00013
Cl33 -0.00150 0.00057 0.00184
Cl34 -0.00013 0.00069 -0.00196
Cl35 -0.00004 0.00002 0.00006
Cl36 -0.00268 0.00050 -0.00022
Ca1 -0.00015 0.00083 0.00004
Ca2 0.00030 0.00472 0.00034
Ca3 -0.00010 -0.00010 0.00000
Ca4 0.00002 -0.00045 -0.00105
Rb1 0.00076 0.00019 0.00023
Rb2 0.00052 -0.00003 -0.00037
Rb3 0.00011 0.00010 0.00013
Rb4 0.00006 0.00000 0.00003
Rb5 -0.00070 0.00075 0.00167
Rb6 -0.00088 -0.00379 0.00189
Rb7 -0.00069 -0.00386 -0.00176
Rb8 -0.00059 0.00041 -0.00114
Rb9 -0.00012 -0.00005 0.00014
Rb10 -0.00008 -0.00006 0.00009
Rb11 0.00043 0.00012 0.00046
Rb12 0.00053 -0.00002 -0.00046
Sr1 0.00009 0.00002 0.00097
Sr2 -0.00066 -0.00045 0.00122
Sr3 0.00037 -0.00030 -0.00044
Sr4 -0.01237 -0.00218 -0.00355
Cd1 -0.00020 0.00025 -0.00009
Cd2 -0.01589 -0.00269 0.00470
Cd3 -0.00005 0.00035 0.00030
Cd4 0.00032 0.00051 -0.00013

Cl18 moved by 0.00474 0.00006 0.01423; energy -133003.364413
Cl1 -0.00003 -0.00025 0.00016
Cl2 -0.00025 0.00027 0.00017
Cl3 0.00095 -0.00216 -0.00054
Cl4 -0.00003 -0.00012 0.00001
Cl5 0.00002 -0.00005 0.00009
Cl6 0.00002 0.00007 -0.00036
Cl7 0.00008 -0.00024 -0.00042
Cl8 -0.00015 -0.00005 0.00021
Cl9 0.00003 -0.00012 0.00054
Cl10 0.00002 -0.00083 -0.00134
Cl11 0.00012 0.00033 0.00030
Cl12 0.00010 -0.00046 0.00032
Cl13 -0.00115 0.00019 0.00640
Cl14 0.00007 0.00002 0.00036
Cl15 0.00592 0.00000 0.00370
Cl16 -0.00249 -0.00024 0.00437
Cl17 0.00026 -0.00005 0.00106
Cl18 -0.02796 0.00124 -0.02611
Cl19 0.00001 -0.00036 0.00021
Cl20 0.00015 0.00061 0.00037
Cl21 0.00016 0.00108 -0.00128
Cl22 -0.00009 0.00011 -0.00041
Cl23 0.00005 0.00013 0.00029
Cl24 0.00008 0.00013 -0.00049
Cl25 -0.00019 0.00000 -0.00054
Cl26 0.00009 0.00019 0.00022
Cl27 0.00014 0.00002 0.00049
Cl28 0.00107 0.00212 -0.00038
Cl29 -0.00002 0.00027 0.00025
Cl30 -0.00019 -0.00026 0.00023
Cl31 0.00011 0.00004 0.00045
Cl32 -0.00019 0.00003 0.00048
Cl33 -0.00009 -0.00004 -0.00137
Cl34 0.00221 0.00006 0.00429
Cl35 -0.00021 -0.00002 0.00079
Cl36 0.00287 -0.00003 -0.00017
Ca1 0.00011 0.00109 0.00075
Ca2 0.00006 -0.00127 0.00119
Ca3 -0.00002 0.00000 -0.00059
Ca4 0.00157 -0.00013 -0.00055
Rb1 -0.00043 -0.00030 0.00033
Rb2 -0.00009 0.00026 0.00003
Rb3 0.00008 0.00007 -0.00036
Rb4 0.00007 0.00012 -0.00044
Rb5 0.00050 -0.00157 -0.00073
Rb6 0.00041 -0.00235 0.00273
Rb7 0.00038 0.00168 0.00220
Rb8 0.00034 0.00133 -0.00081
Rb9 -0.00009 -0.00017 -0.00045
Rb10 -0.00009 -0.00009 -0.00038
Rb11 -0.00025 -0.00028 0.00005
Rb12 -0.00045 0.00036 0.00029
Sr1 -0.00067 0.00015 -0.00188
Sr2 -0.00093 -0.00007 -0.00211
Sr3 0.00038 -0.00018 -0.00118
Sr4 0.01979 -0.00029 0.00786
Cd1 0.00018 0.00025 -0.00030
Cd2 -0.00220 -0.00010 0.00256
Cd3 -0.00013 0.00002 -0.00018
Cd4 -0.00003 -0.00019 -0.00034

Cl18 moved by -0.00474 -0.00006 -0.01423; energy -133003.364410
Cl1 0.00007 0.00027 -0.00053
Cl2 0.00015 -0.00030 -0.00018
Cl3 -0.00097 0.00230 0.00069
Cl4 -0.00011 0.00021 0.00016
Cl5 0.00002 0.00001 -0.00042
Cl6 -0.00010 0.00000 0.00031
Cl7 -0.00020 0.00025 0.00077
Cl8 -0.00018 0.00011 -0.00017
Cl9 0.00004 -0.00012 -0.00093
Cl10 0.00002 0.00072 0.00151
Cl11 -0.00004 -0.00040 -0.00048
Cl12 -0.00024 0.00063 -0.00035
Cl13 0.00127 -0.00014 -0.00657
Cl14 -0.00011 0.00001 -0.00037
Cl15 -0.00594 -0.00003 -0.00329
Cl16 0.00249 0.00024 -0.00439
Cl17 -0.00004 -0.00004 -0.00147
Cl18 0.02725 -0.00124 0.02660
Cl19 -0.00019 0.00033 -0.00056
Cl20 -0.00019 -0.00045 -0.00024
Cl21 -0.00021 -0.00086 0.00143
Cl22 0.00002 -0.00006 -0.00027
Cl23 0.00000 -0.00002 -0.00022
Cl24 0.00001 -0.00015 0.00046
Cl25 0.00012 0.00007 0.00066
Cl26 0.00012 -0.00020 -0.00027
Cl27 0.00015 -0.00001 -0.00082
Cl28 -0.00099 -0.00218 0.00058
Cl29 0.00011 -0.00013 -0.00045
Cl30 0.00020 0.00029 -0.00012
Cl31 -0.00035 0.00004 -0.00040
Cl32 -0.00001 0.00007 -0.00075
Cl33 0.00003 -0.00008 0.00180
Cl34 -0.00220 -0.00021 -0.00420
Cl35 0.00018 -0.00003 -0.00135
Cl36 -0.00285 0.00005 0.00028
Ca1 0.00006 -0.00117 -0.00087
Ca2 0.00017 0.00114 -0.00047
Ca3 -0.00006 -0.00018 0.00053
Ca4 -0.00149 -0.00014 0.00046
Rb1 0.00046 0.00034 -0.00057
Rb2 0.00019 -0.00034 0.00000
Rb3 0.00011 0.00005 0.00063
Rb4 0.00006 -0.00010 0.00069
Rb5 -0.00049 0.00154 0.00082
Rb6 -0.00037 0.00245 -0.00313
Rb7 -0.00045 -0.00170 -0.00246
Rb8 -0.00021 -0.00146 0.00077
Rb9 -0.00013 0.00013 0.00065
Rb10 -0.00007 -0.00005 0.00060
Rb11 0.00031 0.00038 0.00004
Rb12 0.00040 -0.00033 -0.00059
Sr1 0.00041 0.00012 0.00248
Sr2 0.00084 -0.00001 0.00210
Sr3 -0.00013 -0.00013 0.00209
Sr4 -0.01925 0.00036 -0.00856
Cd1 0.00010 -0.00008 0.00033
Cd2 0.00228 0.00003 -0.00317
Cd3 -0.00010 0.00015 0.00093
Cd4 0.00004 0.00006 0.00020

Cl19 moved by 0.01500 0.00003 0.00002; energy -133003.364581
Cl1 0.00132 -0.00012 -0.00010
Cl2 0.00019 -0.00001 0.00001
Cl3 -0.00032 0.00007 0.00020
Cl4 -0.00080 0.00108 0.00107
Cl5 0.00342 0.00313 -0.00089
Cl6 -0.00015 -0.00021 -0.00027
Cl7 -0.00008 0.00002 0.00021
Cl8 -0.00020 0.00012 -0.00011
Cl9 0.00047 -0.00025 -0.00017
Cl10 0.00000 0.00008 0.00015
Cl11 0.00049 -0.00026 0.00000
Cl12 -0.00008 0.00011 0.00001
Cl13 0.00006 0.00006 0.00008
Cl14 0.00165 0.00333 -0.00051
Cl15 0.00006 0.00000 0.00019
Cl16 0.00048 -0.00016 0.00005
Cl17 -0.00045 0.00053 0.00020
Cl18 0.00018 -0.00001 0.00016
Cl19 -0.01108 -0.00201 0.00174
Cl20 -0.00019 0.00008 0.00007
Cl21 0.00031 0.00008 0.00000
Cl22 0.00057 0.00011 -0.00028
Cl23 0.00258 -0.00383 -0.00017
Cl24 0.00010 0.00004 0.00006
Cl25 -0.00003 0.00002 0.00004
Cl26 0.00011 -0.00007 0.00003
Cl27 -0.00062 -0.00021 0.00005
Cl28 0.00002 -0.00015 0.00017
Cl29 0.00019 0.00057 -0.00003
Cl30 0.00001 -0.00003 0.00007
Cl31 -0.00011 -0.00006 -0.00017
Cl32 0.00132 -0.00203 -0.00057
Cl33 -0.00004 -0.00006 0.00026
Cl34 -0.00043 -0.00123 0.00091
Cl35 0.00029 0.00017 -0.00016
Cl36 0.00001 0.00025 -0.00023
Ca1 0.00045 -0.00007 -0.00041
Ca2 -0.00020 0.00004 0.00038
Ca3 0.00326 0.00413 -0.00031
Ca4 -0.00018 -0.00016 -0.00011
Rb1 0.00004 0.00002 -0.00005
Rb2 0.00135 -0.00001 0.00000
Rb3 -0.00098 0.00002 0.00182
Rb4 0.00006 -0.00041 0.00028
Rb5 0.00001 0.00041 0.00018
Rb6 0.00001 0.00000 -0.00016
Rb7 -0.00007 0.00004 -0.00020
Rb8 0.00013 -0.00006 -0.00069
Rb9 -0.00069 0.00006 -0.00155
Rb10 -0.00006 0.00036 0.00007
Rb11 0.00002 -0.00043 0.00009
Rb12 -0.00002 0.00001 -0.00015
Sr1 0.00272 -0.00291 0.00008
Sr2 0.00023 -0.00003 -0.00013
Sr3 -0.00228 -0.00048 -0.00008
Sr4 0.00042 0.00004 -0.00068
Cd1 -0.00002 0.00010 -0.00004
Cd2 -0.00043 -0.00012 -0.00025
Cd3 -0.00320 0.00035 -0.00005
Cd4 0.00016 -0.00007 -0.00016

Cl19 moved by -0.01500 -0.00003 -0.00002; energy -133003.364584
Cl1 -0.00127 0.00014 -0.00027
Cl2 -0.00028 -0.00002 -0.00003
Cl3 0.00030 0.00007 -0.00005
Cl4 0.00067 -0.00098 -0.00087
Cl5 -0.00343 -0.00323 0.00057
Cl6 0.00007 0.00027 0.00022
Cl7 -0.00005 0.00000 0.00013
Cl8 -0.00014 -0.00006 0.00015
Cl9 -0.00040 0.00001 -0.00022
Cl10 0.00000 -0.00014 0.00002
Cl11 -0.00041 0.00015 -0.00018
Cl12 -0.00006 0.00006 -0.00004
Cl13 0.00002 0.00000 -0.00004
Cl14 -0.00168 -0.00324 0.00049
Cl15 0.00004 -0.00003 0.00024
Cl16 -0.00043 0.00016 -0.00009
Cl17 0.00067 -0.00063 -0.00062
Cl18 0.00005 0.00003 0.00000
Cl19 0.01074 0.00199 -0.00185
Cl20 0.00015 0.00009 0.00006
Cl21 -0.00038 0.00009 0.00015
Cl22 -0.00064 -0.00006 -0.00039
Cl23 -0.00251 0.00386 0.00023
Cl24 -0.00001 -0.00006 -0.00009
Cl25 -0.00005 0.00004 0.00007
Cl26 0.00010 0.00006 -0.00008
Cl27 0.00090 0.00024 -0.00041
Cl28 0.00006 0.00007 0.00004
Cl29 -0.00009 -0.00040 -0.00017
Cl30 0.00000 0.00006 0.00003
Cl31 -0.00012 0.00014 0.00022
Cl32 -0.00153 0.00216 0.00031
Cl33 -0.00001 -0.00005 0.00017
Cl34 0.00039 0.00108 -0.00092
Cl35 -0.00033 -0.00022 -0.00040
Cl36 0.00000 -0.00022 0.00033
Ca1 -0.00027 -0.00003 0.00029
Ca2 0.00042 -0.00015 0.00034
Ca3 -0.00327 -0.00407 0.00022
Ca4 0.00028 -0.00011 0.00003
Rb1 -0.00001 0.00002 -0.00019
Rb2 -0.00111 -0.00008 -0.00008
Rb3 0.00117 0.00010 -0.00156
Rb4 0.00006 0.00044 -0.00003
Rb5 -0.00001 -0.00044 -0.00011
Rb6 0.00001 -0.00002 -0.00017
Rb7 -0.00002 0.00003 -0.00002
Rb8 -0.00010 -0.00008 0.00056
Rb9 0.00049 -0.00011 0.00176
Rb10 -0.00011 -0.00049 0.00014
Rb11 0.00004 0.00053 -0.00001
Rb12 -0.00003 0.00002 -0.00015
Sr1 -0.00293 0.00296 0.00051
Sr2 -0.00032 -0.00005 0.00013
Sr3 0.00253 0.00015 0.00097
Sr4 -0.00055 0.00004 0.00000
Cd1 0.00030 0.00007 0.00007
Cd2 0.00028 0.00004 -0.00025
Cd3 0.00298 -0.00017 0.00080
Cd4 -0.00015 -0.00007 0.00003

Cl19 moved by 0.00651 0.01351 0.00001; energy -133003.363949
Cl1 0.00066 -0.00157 -0.00015
Cl2 0.00005 -0.00041 0.00001
Cl3 -0.00015 -0.00080 0.00013
Cl4 0.00077 0.00348 0.00550
Cl5 0.00684 0.00290 -0.00116
Cl6 -0.00045 -0.00012 0.00013
Cl7 -0.00010 0.00000 0.00039
Cl8 0.00024 0.00005 -0.00023
Cl9 0.00023 -0.00008 -0.00061
Cl10 -0.00004 0.00083 0.00038
Cl11 0.00034 0.00656 -0.00003
Cl12 -0.00012 0.00073 0.00012
Cl13 0.00026 0.00004 0.00026
Cl14 0.00507 0.00439 -0.00119
Cl15 0.00004 0.00002 0.00036
Cl16 0.00018 0.00000 -0.00036
Cl17 0.00044 0.00141 0.00347
Cl18 -0.00013 0.00001 -0.00012
Cl19 -0.00618 -0.10259 0.00142
Cl20 -0.00009 -0.00083 0.00000
Cl21 0.00012 -0.00032 0.00002
Cl22 0.00018 0.00013 0.00013
Cl23 -0.00478 0.00150 0.00022
Cl24 0.00036 0.00001 0.00029
Cl25 -0.00002 0.00002 0.00001
Cl26 -0.00030 -0.00007 -0.00028
Cl27 -0.00036 0.00122 -0.00478
Cl28 0.00007 0.00053 -0.00007
Cl29 0.00017 0.00648 -0.00019
Cl30 0.00005 0.00081 -0.00019
Cl31 -0.00038 0.00004 0.00022
Cl32 -0.00279 0.00031 0.00048
Cl33 0.00001 -0.00004 -0.00001
Cl34 -0.00144 0.00159 -0.00333
Cl35 0.00026 0.00022 0.00009
Cl36 0.00036 0.00012 -0.00040
Ca1 0.00055 0.00019 -0.00223
Ca2 0.00000 -0.00013 0.00015
Ca3 0.00461 0.04030 -0.00347
Ca4 -0.00003 -0.00033 -0.00032
Rb1 0.00003 0.00025 -0.00006
Rb2 0.00042 0.00214 0.00016
Rb3 -0.00031 0.00148 0.00079
Rb4 -0.00068 -0.00135 0.00032
Rb5 0.00080 -0.00121 -0.00021
Rb6 0.00001 -0.00025 -0.00014
Rb7 -0.00006 0.00029 -0.00012
Rb8 0.00022 0.00222 -0.00026
Rb9 -0.00043 0.00180 -0.00068
Rb10 0.00061 -0.00109 0.00019
Rb11 -0.00072 -0.00155 0.00024
Rb12 -0.00002 -0.00023 -0.00012
Sr1 -0.00178 0.03314 0.00315
Sr2 0.00049 0.00007 -0.00160
Sr3 -0.00129 -0.00131 -0.00007
Sr4 -0.00024 0.00023 0.00135
Cd1 0.00006 0.00000 0.00019
Cd2 -0.00032 -0.00030 0.00010
Cd3 -0.00101 -0.00104 0.00029
Cd4 -0.00027 0.00011 0.00182

Cl19 moved by -0.00651 -0.01351 -0.00001; energy -133003.363946
Cl1 -0.00063 0.00160 -0.00023
Cl2 -0.00014 0.00039 -0.00002
Cl3 0.00013 0.00095 0.00003
Cl4 -0.00091 -0.00342 -0.00540
Cl5 -0.00689 -0.00297 0.00085
Cl6 0.00038 0.00019 -0.00017
Cl7 -0.00002 0.00002 -0.00004
Cl8 -0.00058 0.00001 0.00027
Cl9 -0.00016 -0.00016 0.00023
Cl10 0.00005 -0.00089 -0.00021
Cl11 -0.00026 -0.00658 -0.00015
Cl12 -0.00002 -0.00056 -0.00014
Cl13 -0.00018 0.00001 -0.00022
Cl14 -0.00503 -0.00428 0.00115
Cl15 0.00006 -0.00005 0.00007
Cl16 -0.00013 0.00000 0.00032
Cl17 -0.00022 -0.00151 -0.00385
Cl18 0.00036 0.00001 0.00028
Cl19 0.00640 0.10355 -0.00225
Cl20 0.00004 0.00100 0.00013
Cl21 -0.00019 0.00048 0.00014
Cl22 -0.00025 -0.00007 -0.00081
Cl23 0.00483 -0.00136 -0.00016
Cl24 -0.00028 -0.00002 -0.00032
Cl25 -0.00005 0.00004 0.00010
Cl26 0.00052 0.00006 0.00023
Cl27 0.00066 -0.00119 0.00448
Cl28 0.00000 -0.00061 0.00028
Cl29 -0.00007 -0.00642 -0.00001
Cl30 -0.00004 -0.00078 0.00030
Cl31 0.00015 0.00004 -0.00017
Cl32 0.00260 -0.00026 -0.00076
Cl33 -0.00007 -0.00008 0.00045
Cl34 0.00137 -0.00176 0.00330
Cl35 -0.00030 -0.00028 -0.00063
Cl36 -0.00035 -0.00010 0.00051
Ca1 -0.00038 -0.00030 0.00212
Ca2 0.00023 0.00002 0.00057
Ca3 -0.00476 -0.04357 0.00374
Ca4 0.00013 0.00006 0.00023
Rb1 0.00001 -0.00021 -0.00018
Rb2 -0.00026 -0.00223 -0.00017
Rb3 0.00048 -0.00137 -0.00051
Rb4 0.00080 0.00138 -0.00008
Rb5 -0.00080 0.00119 0.00029
Rb6 0.00000 0.00022 -0.00020
Rb7 -0.00003 -0.00022 -0.00011
Rb8 -0.00015 -0.00236 0.00018
Rb9 0.00023 -0.00184 0.00091
Rb10 -0.00077 0.00096 0.00002
Rb11 0.00078 0.00165 -0.00014
Rb12 -0.00003 0.00027 -0.00018
Sr1 0.00120 -0.03074 -0.00231
Sr2 -0.00058 -0.00015 0.00159
Sr3 0.00151 0.00103 0.00096
Sr4 0.00011 -0.00013 -0.00202
Cd1 0.00022 0.00017 -0.00017
Cd2 0.00018 0.00023 -0.00061
Cd3 0.00081 0.00118 0.00046
Cd4 0.00028 -0.00024 -0.00196

Cl19 moved by 0.00474 0.00006 0.01423; energy -133003.364599
Cl1 0.00040 0.00000 -0.00088
Cl2 0.00009 -0.00004 0.00038
Cl3 -0.00008 0.00010 0.00094
Cl4 0.00045 0.00393 0.00195
Cl5 0.00008 0.00039 -0.00136
Cl6 -0.00034 0.00018 0.00030
Cl7 -0.00007 0.00005 0.00114
Cl8 -0.00056 -0.00003 0.00029
Cl9 0.00029 -0.00030 -0.00047
Cl10 -0.00004 0.00029 0.00048
Cl11 0.00011 0.00024 -0.00046
Cl12 -0.00010 0.00026 0.00030
Cl13 0.00015 0.00008 0.00043
Cl14 -0.00016 0.00018 -0.00119
Cl15 0.00005 0.00002 0.00106
Cl16 0.00031 -0.00026 -0.00034
Cl17 0.00011 0.00225 0.00107
Cl18 0.00029 -0.00006 0.00044
Cl19 -0.00180 0.00008 -0.00838
Cl20 -0.00014 0.00011 0.00070
Cl21 0.00003 0.00007 0.00049
Cl22 0.00027 0.00033 -0.00089
Cl23 0.00055 -0.00090 -0.00131
Cl24 0.00028 0.00009 0.00039
Cl25 -0.00006 0.00002 0.00087
Cl26 0.00044 -0.00009 0.00042
Cl27 -0.00003 -0.00280 0.00237
Cl28 0.00000 -0.00027 0.00041
Cl29 0.00002 -0.00021 -0.00056
Cl30 -0.00003 -0.00036 0.00047
Cl31 -0.00029 0.00012 0.00022
Cl32 -0.00045 0.00008 -0.00096
Cl33 -0.00005 -0.00013 0.00099
Cl34 0.00046 -0.00299 0.00089
Cl35 0.00029 0.00017 -0.00043
Cl36 -0.00027 -0.00016 0.00025
Ca1 0.00031 -0.00051 -0.00185
Ca2 0.00011 -0.00015 -0.00021
Ca3 0.00071 -0.00287 0.00386
Ca4 -0.00005 -0.00010 -0.00072
Rb1 0.00014 -0.00001 -0.00070
Rb2 0.00021 -0.00004 0.00146
Rb3 0.00129 0.00011 -0.00011
Rb4 0.00008 -0.00017 0.00035
Rb5 0.00004 0.00015 0.00037
Rb6 0.00005 0.00001 -0.00067
Rb7 -0.00016 0.00002 -0.00083
Rb8 -0.00089 -0.00010 0.00045
Rb9 -0.00212 0.00008 -0.00134
Rb10 -0.00023 0.00019 0.00026
Rb11 -0.00014 -0.00019 0.00031
Rb12 -0.00005 0.00005 -0.00065
Sr1 0.00047 0.00276 0.00371
Sr2 0.00031 -0.00037 -0.00155
Sr3 -0.00017 -0.00019 0.00172
Sr4 0.00022 0.00062 -0.00187
Cd1 0.00006 0.00014 -0.00060
Cd2 -0.00009 -0.00003 -0.00086
Cd3 -0.00060 0.00006 0.00137
Cd4 0.00029 0.00015 -0.00192

Cl19 moved by -0.00474 -0.00006 -0.01423; energy -133003.364604
Cl1 -0.00036 0.00002 0.00051
Cl2 -0.00017 0.00001 -0.00040
Cl3 0.00006 0.00005 -0.00079
Cl4 -0.00060 -0.00390 -0.00180
Cl5 -0.00001 -0.00040 0.00103
Cl6 0.00026 -0.00011 -0.00034
Cl7 -0.00005 -0.00003 -0.00079
Cl8 0.00022 0.00009 -0.00026
Cl9 -0.00021 0.00005 0.00007
Cl10 0.00004 -0.00035 -0.00030
Cl11 -0.00003 -0.00034 0.00028
Cl12 -0.00003 -0.00009 -0.00032
Cl13 -0.00008 -0.00002 -0.00039
Cl14 0.00010 -0.00016 0.00119
Cl15 0.00005 -0.00005 -0.00063
Cl16 -0.00026 0.00027 0.00031
Cl17 0.00012 -0.00230 -0.00146
Cl18 -0.00006 0.00008 -0.00028
Cl19 0.00169 -0.00012 0.00821
Cl20 0.00010 0.00006 -0.00057
Cl21 -0.00010 0.00010 -0.00033
Cl22 -0.00034 -0.00028 0.00022
Cl23 -0.00053 0.00102 0.00136
Cl24 -0.00019 -0.00010 -0.00042
Cl25 -0.00002 0.00004 -0.00076
Cl26 -0.00023 0.00008 -0.00047
Cl27 0.00031 0.00276 -0.00267
Cl28 0.00008 0.00019 -0.00020
Cl29 0.00007 0.00038 0.00035
Cl30 0.00004 0.00039 -0.00036
Cl31 0.00005 -0.00003 -0.00017
Cl32 0.00026 0.00001 0.00068
Cl33 -0.00001 0.00001 -0.00056
Cl34 -0.00052 0.00289 -0.00092
Cl35 -0.00032 -0.00022 -0.00013
Cl36 0.00029 0.00018 -0.00014
Ca1 -0.00014 0.00042 0.00174
Ca2 0.00012 0.00004 0.00093
Ca3 -0.00078 0.00295 -0.00398
Ca4 0.00015 -0.00017 0.00064
Rb1 -0.00010 0.00005 0.00046
Rb2 -0.00006 -0.00004 -0.00146
Rb3 -0.00110 0.00002 0.00039
Rb4 0.00005 0.00019 -0.00010
Rb5 -0.00004 -0.00018 -0.00029
Rb6 -0.00003 -0.00003 0.00033
Rb7 0.00007 0.00005 0.00061
Rb8 0.00091 -0.00003 -0.00060
Rb9 0.00192 -0.00012 0.00158
Rb10 0.00006 -0.00032 -0.00004
Rb11 0.00020 0.00030 -0.00023
Rb12 0.00000 -0.00001 0.00035
Sr1 -0.00072 -0.00272 -0.00314
Sr2 -0.00040 0.00029 0.00154
Sr3 0.00041 -0.00013 -0.00083
Sr4 -0.00035 -0.00055 0.00120
Cd1 0.00022 0.00003 0.00064
Cd2 -0.00005 -0.00005 0.00035
Cd3 0.00037 0.00012 -0.00062
Cd4 -0.00028 -0.00028 0.00178

Cl20 moved by 0.01500 0.00003 0.00002; energy -133003.364572
Cl1 0.00030 0.00002 -0.00022
Cl2 0.00114 0.00004 -0.00003
Cl3 0.00032 0.00008 0.00013
Cl4 -0.00007 0.00003 0.00006
Cl5 -0.00001 0.00015 0.00004
Cl6 -0.00001 0.00011 -0.00011
Cl7 0.00053 0.00018 0.00019
Cl8 0.00421 0.00420 0.00083
Cl9 0.00061 -0.00024 -0.00026
Cl10 -0.00001 -0.00010 0.00005
Cl11 0.00005 0.00002 -0.00012
Cl12 0.00046 0.00012 -0.00011
Cl13 0.00158 0.00232 0.00030
Cl14 0.00001 0.00004 -0.00007
Cl15 -0.00050 -0.00056 -0.00031
Cl16 0.00002 0.00000 0.00001
Cl17 -0.00035 0.00074 -0.00087
Cl18 -0.00001 0.00019 0.00030
Cl19 -0.00025 -0.00001 -0.00024
Cl20 -0.01226 -0.00007 0.00145
Cl21 -0.00035 0.00008 0.00008
Cl22 -0.00004 0.00002 -0.00036
Cl23 0.00006 0.00002 -0.00002
Cl24 0.00000 -0.00017 0.00017
Cl25 -0.00115 0.00080 -0.00084
Cl26 0.00534 -0.00432 0.00050
Cl27 -0.00084 -0.00078 -0.00128
Cl28 0.00003 0.00002 0.00005
Cl29 0.00004 0.00000 -0.00015
Cl30 -0.00005 0.00000 0.00001
Cl31 0.00127 -0.00234 0.00041
Cl32 -0.00014 -0.00016 0.00011
Cl33 0.00040 -0.00029 0.00015
Cl34 -0.00004 -0.00006 -0.00004
Cl35 0.00038 0.00015 -0.00034
Cl36 0.00004 -0.00003 -0.00004
Ca1 -0.00017 -0.00003 -0.00003
Ca2 0.00041 -0.00001 0.00057
Ca3 0.00020 -0.00009 0.00022
Ca4 -0.00225 -0.00009 0.00033
Rb1 0.00066 -0.00003 0.00006
Rb2 0.00005 -0.00004 0.00010
Rb3 -0.00035 -0.00003 -0.00128
Rb4 0.00007 -0.00043 -0.00005
Rb5 0.00000 -0.00003 0.00004
Rb6 0.00000 -0.00049 -0.00015
Rb7 0.00002 0.00009 -0.00130
Rb8 0.00008 -0.00006 -0.00008
Rb9 -0.00029 0.00006 0.00089
Rb10 -0.00008 0.00039 0.00013
Rb11 0.00004 0.00006 0.00004
Rb12 0.00002 0.00050 -0.00029
Sr1 0.00023 0.00013 0.00054
Sr2 0.00246 0.00092 -0.00005
Sr3 -0.00016 -0.00014 0.00046
Sr4 -0.00037 0.00002 -0.00028
Cd1 -0.00331 -0.00001 0.00047
Cd2 0.00028 -0.00007 -0.00004
Cd3 -0.00033 0.00007 0.00041
Cd4 0.00211 -0.00087 -0.00015

Cl20 moved by -0.01500 -0.00003 -0.00002; energy -133003.364573
Cl1 -0.00026 0.00000 -0.00015
Cl2 -0.00124 -0.00007 0.00002
Cl3 -0.00034 0.00006 0.00003
Cl4 -0.00006 0.00006 0.00012
Cl5 0.00005 -0.00019 -0.00037
Cl6 -0.00006 -0.00004 0.00006
Cl7 -0.00065 -0.00016 0.00016
Cl8 -0.00458 -0.00422 -0.00080
Cl9 -0.00054 -0.00001 -0.00014
Cl10 0.00002 0.00004 0.00013
Cl11 0.00003 -0.00010 -0.00005
Cl12 -0.00059 0.00003 0.00008
Cl13 -0.00150 -0.00223 -0.00025
Cl14 -0.00005 0.00000 0.00006
Cl15 0.00060 0.00053 0.00073
Cl16 0.00003 0.00001 -0.00005
Cl17 0.00057 -0.00084 0.00046
Cl18 0.00023 -0.00017 -0.00014
Cl19 0.00008 -0.00002 -0.00011
Cl20 0.01224 0.00029 -0.00136
Cl21 0.00028 0.00008 0.00007
Cl22 -0.00003 0.00002 -0.00032
Cl23 -0.00002 0.00009 0.00008
Cl24 0.00009 0.00015 -0.00020
Cl25 0.00109 -0.00070 0.00089
Cl26 -0.00507 0.00422 -0.00054
Cl27 0.00111 0.00082 0.00100
Cl28 0.00005 -0.00009 0.00016
Cl29 0.00005 0.00015 -0.00005
Cl30 0.00006 0.00003 0.00009
Cl31 -0.00151 0.00246 -0.00036
Cl32 -0.00006 0.00025 -0.00039
Cl33 -0.00045 0.00018 0.00029
Cl34 -0.00001 -0.00009 0.00002
Cl35 -0.00041 -0.00020 -0.00022
Cl36 -0.00003 0.00006 0.00014
Ca1 0.00035 -0.00006 -0.00009
Ca2 -0.00018 -0.00010 0.00016
Ca3 -0.00029 -0.00009 -0.00030
Ca4 0.00235 -0.00018 -0.00041
Rb1 -0.00071 0.00007 -0.00021
Rb2 0.00006 -0.00004 -0.00007
Rb3 0.00049 0.00015 0.00151
Rb4 0.00005 0.00045 0.00030
Rb5 0.00000 0.00000 0.00003
Rb6 0.00002 0.00046 -0.00019
Rb7 -0.00005 -0.00002 0.00112
Rb8 0.00005 -0.00007 0.00004
Rb9 0.00014 -0.00010 -0.00075
Rb10 -0.00008 -0.00053 0.00008
Rb11 0.00003 0.00004 0.00005
Rb12 -0.00006 -0.00046 -0.00001
Sr1 -0.00050 0.00014 0.00007
Sr2 -0.00257 -0.00119 0.00004
Sr3 0.00040 -0.00017 0.00044
Sr4 0.00024 0.00006 -0.00040
Cd1 0.00359 0.00019 -0.00043
Cd2 -0.00042 -0.00001 -0.00046
Cd3 0.00010 0.00011 0.00034
Cd4 -0.00212 0.00097 0.00002

Cl20 moved by 0.00651 0.01351 0.00001; energy -133003.364037
Cl1 0.00015 -0.00052 -0.00022
Cl2 0.00043 -0.00213 -0.00003
Cl3 0.00015 -0.00032 0.00015
Cl4 0.00000 0.00008 0.00040
Cl5 0.00048 -0.00002 0.00016
Cl6 0.00037 -0.00002 -0.00046
Cl7 0.00011 0.00018 -0.00062
Cl8 0.01146 0.00542 0.00150
Cl9 0.00044 -0.00010 0.00065
Cl10 0.00009 0.00087 0.00031
Cl11 0.00000 0.00081 -0.00024
Cl12 0.00009 0.00760 -0.00012
Cl13 0.00446 0.00274 0.00079
Cl14 0.00017 0.00006 -0.00025
Cl15 -0.00078 0.00164 0.00430
Cl16 0.00004 -0.00001 0.00008
Cl17 0.00091 0.00201 -0.00437
Cl18 0.00048 0.00016 0.00054
Cl19 -0.00016 -0.00093 -0.00018
Cl20 -0.00532 -0.09033 0.00032
Cl21 -0.00017 -0.00116 0.00017
Cl22 -0.00009 -0.00002 -0.00064
Cl23 -0.00039 0.00006 0.00038
Cl24 -0.00042 -0.00010 -0.00019
Cl25 0.00094 0.00488 -0.01084
Cl26 -0.00773 0.00132 -0.00053
Cl27 -0.00175 0.00325 0.00920
Cl28 -0.00006 0.00088 -0.00030
Cl29 0.00011 0.00091 0.00018
Cl30 -0.00007 0.00133 0.00004
Cl31 -0.00343 0.00106 -0.00063
Cl32 -0.00043 -0.00001 -0.00043
Cl33 0.00008 -0.00003 0.00070
Cl34 -0.00009 -0.00001 -0.00021
Cl35 0.00025 0.00011 -0.00082
Cl36 -0.00039 -0.00003 0.00042
Ca1 -0.00009 -0.00023 0.00026
Ca2 0.00084 0.00065 0.00297
Ca3 -0.00043 0.00020 -0.00235
Ca4 -0.00087 -0.00044 0.00017
Rb1 0.00082 0.00228 -0.00053
Rb2 0.00006 0.00030 0.00000
Rb3 0.00029 0.00214 -0.00009
Rb4 -0.00055 -0.00168 -0.00013
Rb5 -0.00004 -0.00034 -0.00001
Rb6 -0.00073 -0.00189 -0.00028
Rb7 -0.00048 0.00218 -0.00110
Rb8 0.00006 0.00021 -0.00009
Rb9 -0.00063 0.00231 0.00081
Rb10 0.00056 -0.00142 0.00030
Rb11 0.00007 -0.00025 0.00003
Rb12 0.00070 -0.00135 -0.00011
Sr1 0.00040 0.00016 0.00223
Sr2 0.00186 0.02960 -0.00030
Sr3 0.00005 -0.00036 0.00086
Sr4 -0.00017 -0.00025 -0.00075
Cd1 -0.00136 -0.00079 0.00022
Cd2 -0.00045 0.00015 -0.00227
Cd3 -0.00016 -0.00005 0.00007
Cd4 0.00034 0.02925 0.00087

Cl20 moved by -0.00651 -0.01351 -0.00001; energy -133003.364032
Cl1 -0.00011 0.00054 -0.00014
Cl2 -0.00052 0.00211 0.00002
Cl3 -0.00017 0.00047 0.00000
Cl4 -0.00014 0.00001 -0.00022
Cl5 -0.00044 -0.00001 -0.00049
Cl6 -0.00044 0.00009 0.00041
Cl7 -0.00023 -0.00015 0.00098
Cl8 -0.01205 -0.00548 -0.00150
Cl9 -0.00038 -0.00013 -0.00106
Cl10 -0.00008 -0.00093 -0.00014
Cl11 0.00007 -0.00089 0.00006
Cl12 -0.00024 -0.00735 0.00009
Cl13 -0.00432 -0.00264 -0.00073
Cl14 -0.00021 -0.00003 0.00025
Cl15 0.00087 -0.00167 -0.00384
Cl16 0.00001 0.00001 -0.00012
Cl17 -0.00068 -0.00210 0.00392
Cl18 -0.00026 -0.00015 -0.00038
Cl19 -0.00001 0.00090 -0.00017
Cl20 0.00520 0.09108 -0.00009
Cl21 0.00010 0.00133 -0.00002
Cl22 0.00002 0.00007 -0.00004
Cl23 0.00044 0.00005 -0.00032
Cl24 0.00051 0.00008 0.00015
Cl25 -0.00102 -0.00488 0.01115
Cl26 0.00798 -0.00129 0.00048
Cl27 0.00207 -0.00326 -0.00966
Cl28 0.00014 -0.00096 0.00051
Cl29 -0.00001 -0.00077 -0.00039
Cl30 0.00008 -0.00123 0.00006
Cl31 0.00319 -0.00102 0.00068
Cl32 0.00023 0.00010 0.00016
Cl33 -0.00013 -0.00009 -0.00027
Cl34 0.00004 -0.00014 0.00019
Cl35 -0.00029 -0.00017 0.00027
Cl36 0.00040 0.00006 -0.00031
Ca1 0.00027 0.00013 -0.00037
Ca2 -0.00062 -0.00077 -0.00225
Ca3 0.00035 -0.00038 0.00228
Ca4 0.00094 0.00016 -0.00025
Rb1 -0.00082 -0.00225 0.00033
Rb2 0.00005 -0.00038 0.00002
Rb3 -0.00014 -0.00202 0.00032
Rb4 0.00066 0.00171 0.00038
Rb5 0.00004 0.00031 0.00008
Rb6 0.00075 0.00186 -0.00006
Rb7 0.00042 -0.00210 0.00091
Rb8 0.00007 -0.00035 0.00005
Rb9 0.00044 -0.00234 -0.00064
Rb10 -0.00073 0.00129 -0.00008
Rb11 -0.00001 0.00035 0.00005
Rb12 -0.00074 0.00138 -0.00018
Sr1 -0.00066 0.00011 -0.00161
Sr2 -0.00200 -0.02745 0.00027
Sr3 0.00019 0.00005 0.00004
Sr4 0.00004 0.00034 0.00008
Cd1 0.00168 0.00093 -0.00020
Cd2 0.00030 -0.00023 0.00176
Cd3 -0.00007 0.00022 0.00069
Cd4 -0.00004 -0.03214 -0.00110

Cl20 moved by 0.00474 0.00006 0.01423; energy -133003.364574
Cl1 0.00010 0.00005 0.00021
Cl2 0.00036 -0.00004 -0.00073
Cl3 0.00011 0.00004 0.00051
Cl4 -0.00004 0.00009 0.00092
Cl5 0.00037 0.00018 0.00028
Cl6 -0.00026 -0.00003 0.00036
Cl7 -0.00003 -0.00013 -0.00037
Cl8 0.00247 0.00211 -0.00082
Cl9 0.00013 0.00002 -0.00060
Cl10 0.00004 0.00017 0.00037
Cl11 0.00006 -0.00019 0.00017
Cl12 0.00020 0.00017 -0.00045
Cl13 0.00104 0.00126 -0.00067
Cl14 -0.00011 -0.00002 0.00038
Cl15 -0.00043 0.00202 0.00102
Cl16 0.00006 0.00006 0.00076
Cl17 -0.00047 -0.00202 0.00046
Cl18 0.00029 0.00026 0.00038
Cl19 -0.00013 -0.00008 0.00044
Cl20 -0.00254 -0.00069 -0.01189
Cl21 -0.00012 0.00017 0.00080
Cl22 -0.00002 -0.00002 0.00060
Cl23 -0.00026 0.00009 0.00043
Cl24 0.00032 -0.00024 0.00036
Cl25 -0.00116 -0.00442 0.00347
Cl26 0.00230 -0.00173 -0.00114
Cl27 -0.00109 0.00405 0.00384
Cl28 0.00009 -0.00032 0.00051
Cl29 0.00008 0.00040 0.00031
Cl30 0.00006 0.00001 -0.00065
Cl31 0.00087 -0.00131 -0.00061
Cl32 0.00008 -0.00021 0.00024
Cl33 -0.00008 0.00007 -0.00022
Cl34 0.00001 -0.00011 0.00069
Cl35 -0.00008 -0.00014 -0.00061
Cl36 -0.00017 0.00007 0.00040
Ca1 -0.00001 0.00007 -0.00053
Ca2 -0.00002 0.00025 -0.00135
Ca3 -0.00018 -0.00031 -0.00187
Ca4 -0.00110 -0.00011 0.00134
Rb1 0.00067 0.00007 0.00104
Rb2 0.00017 -0.00003 -0.00063
Rb3 -0.00113 -0.00004 -0.00023
Rb4 0.00002 -0.00014 0.00026
Rb5 0.00001 -0.00004 -0.00046
Rb6 0.00019 -0.00005 0.00017
Rb7 -0.00083 0.00013 -0.00016
Rb8 -0.00005 -0.00003 -0.00062
Rb9 0.00095 -0.00004 0.00085
Rb10 0.00012 -0.00011 0.00035
Rb11 0.00001 0.00004 -0.00046
Rb12 -0.00004 0.00013 0.00016
Sr1 -0.00016 0.00050 -0.00101
Sr2 0.00073 -0.00014 0.00291
Sr3 -0.00002 -0.00017 -0.00026
Sr4 -0.00015 -0.00003 -0.00086
Cd1 -0.00146 0.00007 0.00128
Cd2 -0.00013 -0.00047 -0.00153
Cd3 -0.00025 0.00002 -0.00020
Cd4 0.00062 0.00081 0.00266

Cl20 moved by -0.00474 -0.00006 -0.01423; energy -133003.364573
Cl1 -0.00006 -0.00003 -0.00058
Cl2 -0.00045 0.00001 0.00071
Cl3 -0.00013 0.00010 -0.00035
Cl4 -0.00010 0.00000 -0.00075
Cl5 -0.00033 -0.00022 -0.00061
Cl6 0.00019 0.00010 -0.00041
Cl7 -0.00009 0.00014 0.00071
Cl8 -0.00279 -0.00205 0.00087
Cl9 -0.00006 -0.00026 0.00021
Cl10 -0.00003 -0.00023 -0.00020
Cl11 0.00002 0.00011 -0.00035
Cl12 -0.00034 -0.00001 0.00043
Cl13 -0.00097 -0.00120 0.00071
Cl14 0.00007 0.00005 -0.00038
Cl15 0.00052 -0.00203 -0.00058
Cl16 -0.00001 -0.00005 -0.00079
Cl17 0.00070 0.00194 -0.00087
Cl18 -0.00006 -0.00024 -0.00023
Cl19 -0.00004 0.00006 -0.00079
Cl20 0.00251 0.00094 0.01197
Cl21 0.00005 -0.00001 -0.00064
Cl22 -0.00006 0.00007 -0.00128
Cl23 0.00030 0.00001 -0.00037
Cl24 -0.00023 0.00022 -0.00039
Cl25 0.00107 0.00441 -0.00336
Cl26 -0.00212 0.00173 0.00107
Cl27 0.00140 -0.00411 -0.00419
Cl28 -0.00001 0.00024 -0.00030
Cl29 0.00001 -0.00026 -0.00051
Cl30 -0.00005 0.00001 0.00075
Cl31 -0.00111 0.00140 0.00067
Cl32 -0.00028 0.00031 -0.00051
Cl33 0.00003 -0.00019 0.00065
Cl34 -0.00006 -0.00004 -0.00071
Cl35 0.00005 0.00009 0.00005
Cl36 0.00018 -0.00005 -0.00029
Ca1 0.00018 -0.00016 0.00042
Ca2 0.00024 -0.00036 0.00208
Ca3 0.00010 0.00013 0.00180
Ca4 0.00119 -0.00016 -0.00142
Rb1 -0.00067 -0.00003 -0.00125
Rb2 -0.00006 -0.00006 0.00066
Rb3 0.00126 0.00016 0.00043
Rb4 0.00010 0.00016 -0.00002
Rb5 -0.00001 0.00001 0.00053
Rb6 -0.00017 0.00002 -0.00050
Rb7 0.00083 -0.00006 0.00002
Rb8 0.00018 -0.00010 0.00058
Rb9 -0.00115 -0.00001 -0.00067
Rb10 -0.00028 -0.00002 -0.00014
Rb11 0.00005 0.00006 0.00054
Rb12 0.00000 -0.00009 -0.00045
Sr1 -0.00011 -0.00024 0.00162
Sr2 -0.00083 -0.00014 -0.00291
Sr3 0.00027 -0.00014 0.00115
Sr4 0.00002 0.00011 0.00019
Cd1 0.00174 0.00011 -0.00124
Cd2 -0.00002 0.00039 0.00102
Cd3 0.00002 0.00015 0.00095
Cd4 -0.00061 -0.00071 -0.00278

Cl21 moved by 0.01500 0.00003 0.00002; energy -133003.364560
Cl1 -0.00021 0.00003 -0.00023
Cl2 0.00029 -0.00003 -0.00003
Cl3 0.00123 0.00005 0.00012
Cl4 0.00035 -0.00010 0.00014
Cl5 0.00004 -0.00007 -0.00009
Cl6 0.00279 0.00353 -0.00057
Cl7 0.00040 0.00013 0.00025
Cl8 -0.00013 0.00008 0.00008
Cl9 0.00004 -0.00013 -0.00023
Cl10 0.00010 -0.00001 0.00016
Cl11 0.00005 -0.00012 -0.00005
Cl12 -0.00008 0.00002 0.00003
Cl13 0.00003 0.00027 -0.00027
Cl14 -0.00007 -0.00017 -0.00027
Cl15 -0.00055 -0.00135 0.00166
Cl16 -0.00074 0.00102 0.00110
Cl17 0.00009 -0.00005 -0.00019
Cl18 0.00340 0.00420 -0.00084
Cl19 0.00026 -0.00001 -0.00022
Cl20 -0.00033 0.00008 0.00009
Cl21 -0.01387 -0.00091 0.00175
Cl22 -0.00088 -0.00045 0.00028
Cl23 -0.00006 0.00018 -0.00012
Cl24 0.00207 -0.00321 -0.00034
Cl25 -0.00078 0.00061 0.00075
Cl26 0.00005 -0.00021 -0.00025
Cl27 0.00013 0.00001 -0.00019
Cl28 0.00021 0.00011 0.00020
Cl29 0.00004 0.00010 -0.00008
Cl30 0.00001 0.00011 0.00010
Cl31 -0.00007 0.00001 0.00009
Cl32 -0.00007 0.00008 -0.00008
Cl33 0.00040 -0.00025 0.00031
Cl34 0.00032 0.00013 0.00010
Cl35 -0.00001 -0.00002 -0.00028
Cl36 0.00364 -0.00386 -0.00094
Ca1 -0.00272 0.00009 -0.00048
Ca2 0.00345 0.00138 0.00017
Ca3 -0.00024 -0.00012 -0.00005
Ca4 -0.00030 -0.00017 -0.00005
Rb1 0.00031 0.00010 -0.00061
Rb2 0.00034 0.00004 0.00116
Rb3 0.00009 0.00006 0.00007
Rb4 0.00007 0.00001 0.00013
Rb5 -0.00002 -0.00051 0.00014
Rb6 0.00003 -0.00051 -0.00011
Rb7 0.00138 -0.00006 -0.00024
Rb8 -0.00057 -0.00007 -0.00142
Rb9 -0.00010 -0.00002 0.00019
Rb10 -0.00009 -0.00006 0.00012
Rb11 0.00005 0.00058 0.00005
Rb12 -0.00004 0.00047 -0.00004
Sr1 -0.00042 0.00015 0.00029
Sr2 0.00041 -0.00008 -0.00026
Sr3 0.00046 -0.00012 0.00026
Sr4 -0.00279 -0.00013 -0.00082
Cd1 -0.00011 0.00013 -0.00001
Cd2 0.00233 -0.00096 -0.00034
Cd3 0.00011 0.00005 0.00017
Cd4 0.00028 -0.00004 -0.00031

Cl21 moved by -0.01500 -0.00003 -0.00002; energy -133003.364561
Cl1 0.00025 -0.00001 -0.00014
Cl2 -0.00038 0.00000 0.00001
Cl3 -0.00125 0.00010 0.00003
Cl4 -0.00049 0.00019 0.00004
Cl5 0.00000 0.00003 -0.00024
Cl6 -0.00290 -0.00353 0.00053
Cl7 -0.00052 -0.00011 0.00009
Cl8 -0.00021 -0.00002 -0.00004
Cl9 0.00003 -0.00012 -0.00017
Cl10 -0.00010 -0.00005 0.00002
Cl11 0.00003 0.00004 -0.00013
Cl12 -0.00006 0.00015 -0.00005
Cl13 0.00004 -0.00021 0.00031
Cl14 0.00003 0.00021 0.00026
Cl15 0.00067 0.00131 -0.00120
Cl16 0.00077 -0.00104 -0.00117
Cl17 0.00014 -0.00004 -0.00022
Cl18 -0.00316 -0.00411 0.00099
Cl19 -0.00043 -0.00002 -0.00013
Cl20 0.00029 0.00009 0.00005
Cl21 0.01377 0.00099 -0.00146
Cl22 0.00080 0.00052 -0.00098
Cl23 0.00011 -0.00007 0.00018
Cl24 -0.00197 0.00315 0.00029
Cl25 0.00072 -0.00053 -0.00062
Cl26 0.00017 0.00020 0.00019
Cl27 0.00015 0.00000 -0.00014
Cl28 -0.00013 -0.00017 0.00001
Cl29 0.00006 0.00004 -0.00013
Cl30 0.00000 -0.00007 0.00001
Cl31 -0.00016 0.00007 -0.00004
Cl32 -0.00013 0.00002 -0.00020
Cl33 -0.00045 0.00013 0.00012
Cl34 -0.00037 -0.00028 -0.00012
Cl35 -0.00002 -0.00003 -0.00028
Cl36 -0.00366 0.00396 0.00106
Ca1 0.00290 -0.00018 0.00036
Ca2 -0.00320 -0.00127 0.00054
Ca3 0.00016 -0.00006 -0.00002
Ca4 0.00040 -0.00011 -0.00003
Rb1 -0.00037 -0.00006 0.00029
Rb2 -0.00028 -0.00013 -0.00109
Rb3 0.00010 0.00006 0.00020
Rb4 0.00006 0.00002 0.00011
Rb5 0.00001 0.00049 -0.00006
Rb6 -0.00001 0.00048 -0.00022
Rb7 -0.00136 0.00013 -0.00009
Rb8 0.00073 -0.00006 0.00139
Rb9 -0.00012 -0.00002 0.00001
Rb10 -0.00008 -0.00007 0.00009
Rb11 0.00002 -0.00048 0.00003
Rb12 -0.00001 -0.00043 -0.00026
Sr1 0.00015 0.00011 0.00032
Sr2 -0.00050 0.00000 0.00025
Sr3 -0.00022 -0.00019 0.00064
Sr4 0.00266 0.00020 0.00015
Cd1 0.00039 0.00004 0.00004
Cd2 -0.00246 0.00071 -0.00018
Cd3 -0.00034 0.00012 0.00059
Cd4 -0.00027 -0.00009 0.00016

Cl21 moved by 0.00651 0.01351 0.00001; energy -133003.364055
Cl1 -0.00006 -0.00113 -0.00030
Cl2 0.00010 -0.00056 0.00001
Cl3 0.00053 -0.00143 0.00009
Cl4 0.00011 0.00014 -0.00045
Cl5 -0.00035 -0.00009 -0.00048
Cl6 0.00624 0.00391 -0.00104
Cl7 0.00010 0.00014 0.00085
Cl8 0.00035 0.00005 0.00040
Cl9 0.00006 -0.00012 -0.00027
Cl10 -0.00003 0.00235 0.00011
Cl11 0.00006 0.00087 -0.00038
Cl12 -0.00002 0.00099 -0.00022
Cl13 0.00041 0.00008 -0.00050
Cl14 -0.00043 -0.00004 0.00030
Cl15 -0.00253 0.00393 -0.00797
Cl16 0.00155 0.00428 0.00952
Cl17 0.00020 -0.00004 -0.00053
Cl18 0.01043 0.00662 -0.00238
Cl19 0.00006 -0.00041 -0.00021
Cl20 -0.00016 -0.00116 0.00017
Cl21 -0.00664 -0.08695 0.00138
Cl22 -0.00097 0.00180 -0.00567
Cl23 0.00043 0.00015 -0.00034
Cl24 -0.00404 0.00146 0.00054
Cl25 0.00033 0.00286 0.00588
Cl26 -0.00042 -0.00010 0.00017
Cl27 0.00012 0.00001 -0.00016
Cl28 0.00026 0.00669 0.00014
Cl29 -0.00001 0.00080 0.00010
Cl30 -0.00005 0.00108 0.00038
Cl31 -0.00042 0.00001 -0.00028
Cl32 0.00018 0.00003 0.00020
Cl33 0.00007 -0.00005 -0.00028
Cl34 0.00031 0.00023 0.00047
Cl35 -0.00008 -0.00003 0.00004
Cl36 -0.00674 0.00201 0.00144
Ca1 -0.00101 -0.00055 -0.00023
Ca2 0.00244 0.03162 -0.00090
Ca3 -0.00011 -0.00025 0.00026
Ca4 -0.00013 -0.00034 0.00036
Rb1 -0.00013 0.00235 -0.00061
Rb2 -0.00010 0.00224 0.00084
Rb3 0.00009 0.00041 0.00010
Rb4 0.00007 -0.00029 0.00012
Rb5 -0.00074 -0.00191 0.00029
Rb6 -0.00069 -0.00188 -0.00002
Rb7 0.00086 0.00231 -0.00046
Rb8 0.00003 0.00198 -0.00036
Rb9 -0.00011 0.00027 0.00013
Rb10 -0.00008 -0.00037 0.00012
Rb11 0.00073 -0.00140 0.00010
Rb12 0.00076 -0.00147 -0.00038
Sr1 -0.00025 -0.00004 -0.00007
Sr2 -0.00048 0.00028 0.00224
Sr3 0.00083 0.00010 -0.00188
Sr4 -0.00136 -0.00086 -0.00068
Cd1 0.00004 -0.00012 -0.00032
Cd2 0.00029 0.01906 0.00057
Cd3 -0.00041 0.00026 0.00257
Cd4 0.00051 0.00022 -0.00253

Cl21 moved by -0.00651 -0.01351 -0.00001; energy -133003.364050
Cl1 0.00010 0.00116 -0.00007
Cl2 -0.00019 0.00054 -0.00002
Cl3 -0.00056 0.00157 0.00006
Cl4 -0.00026 -0.00005 0.00062
Cl5 0.00039 0.00006 0.00015
Cl6 -0.00643 -0.00391 0.00101
Cl7 -0.00023 -0.00012 -0.00050
Cl8 -0.00069 0.00002 -0.00036
Cl9 0.00001 -0.00013 -0.00013
Cl10 0.00002 -0.00244 0.00007
Cl11 0.00002 -0.00095 0.00020
Cl12 -0.00012 -0.00082 0.00019
Cl13 -0.00034 -0.00003 0.00054
Cl14 0.00039 0.00007 -0.00030
Cl15 0.00257 -0.00393 0.00828
Cl16 -0.00148 -0.00423 -0.00939
Cl17 0.00003 -0.00005 0.00011
Cl18 -0.00996 -0.00645 0.00246
Cl19 -0.00023 0.00039 -0.00015
Cl20 0.00011 0.00133 -0.00003
Cl21 0.00664 0.08770 -0.00141
Cl22 0.00091 -0.00174 0.00503
Cl23 -0.00038 -0.00005 0.00040
Cl24 0.00413 -0.00144 -0.00058
Cl25 -0.00040 -0.00282 -0.00583
Cl26 0.00064 0.00010 -0.00022
Cl27 0.00016 0.00000 -0.00017
Cl28 -0.00018 -0.00684 0.00007
Cl29 0.00010 -0.00066 -0.00030
Cl30 0.00006 -0.00106 -0.00028
Cl31 0.00019 0.00007 0.00033
Cl32 -0.00038 0.00007 -0.00047
Cl33 -0.00012 -0.00007 0.00070
Cl34 -0.00036 -0.00039 -0.00047
Cl35 0.00004 -0.00002 -0.00059
Cl36 0.00671 -0.00200 -0.00132
Ca1 0.00121 0.00045 0.00012
Ca2 -0.00216 -0.03443 0.00175
Ca3 0.00003 0.00006 -0.00032
Ca4 0.00023 0.00007 -0.00044
Rb1 0.00013 -0.00232 0.00034
Rb2 0.00018 -0.00233 -0.00078
Rb3 0.00010 -0.00029 0.00017
Rb4 0.00005 0.00032 0.00013
Rb5 0.00074 0.00188 -0.00022
Rb6 0.00072 0.00185 -0.00030
Rb7 -0.00091 -0.00224 0.00020
Rb8 0.00013 -0.00211 0.00034
Rb9 -0.00011 -0.00031 0.00007
Rb10 -0.00008 0.00024 0.00009
Rb11 -0.00067 0.00150 -0.00001
Rb12 -0.00081 0.00150 0.00008
Sr1 -0.00002 0.00031 0.00069
Sr2 0.00039 -0.00036 -0.00225
Sr3 -0.00058 -0.00040 0.00276
Sr4 0.00120 0.00097 0.00000
Cd1 0.00024 0.00029 0.00036
Cd2 -0.00065 -0.01709 -0.00099
Cd3 0.00019 -0.00009 -0.00182
Cd4 -0.00051 -0.00036 0.00240

Cl21 moved by 0.00474 0.00006 0.01423; energy -133003.364565
Cl1 -0.00005 -0.00004 0.00046
Cl2 0.00004 0.00004 0.00042
Cl3 0.00035 0.00005 -0.00065
Cl4 0.00019 -0.00013 -0.00022
Cl5 0.00028 -0.00009 0.00030
Cl6 0.00016 0.00057 -0.00126
Cl7 0.00019 0.00025 -0.00022
Cl8 0.00015 0.00012 0.00041
Cl9 0.00003 -0.00013 0.00077
Cl10 -0.00003 -0.00002 -0.00050
Cl11 0.00002 -0.00035 0.00035
Cl12 -0.00011 -0.00018 0.00030
Cl13 -0.00020 -0.00014 0.00021
Cl14 -0.00028 0.00017 0.00018
Cl15 0.00089 -0.00428 0.00306
Cl16 0.00072 0.00447 0.00376
Cl17 0.00006 -0.00011 0.00059
Cl18 0.00019 0.00035 -0.00124
Cl19 -0.00005 -0.00004 0.00024
Cl20 -0.00012 0.00018 0.00079
Cl21 -0.00284 0.00015 -0.01309
Cl22 0.00009 -0.00340 0.00238
Cl23 -0.00029 -0.00006 0.00035
Cl24 0.00027 -0.00056 -0.00119
Cl25 0.00018 0.00323 0.00200
Cl26 -0.00025 0.00012 0.00028
Cl27 0.00013 0.00006 0.00070
Cl28 0.00002 -0.00010 -0.00036
Cl29 0.00000 0.00029 0.00025
Cl30 -0.00003 0.00032 0.00044
Cl31 0.00005 -0.00002 0.00043
Cl32 0.00005 0.00010 0.00031
Cl33 0.00030 -0.00030 -0.00009
Cl34 0.00031 0.00013 -0.00027
Cl35 -0.00004 0.00001 0.00055
Cl36 -0.00021 -0.00016 -0.00111
Ca1 -0.00039 -0.00003 0.00094
Ca2 0.00097 -0.00093 0.00395
Ca3 -0.00009 0.00001 -0.00066
Ca4 -0.00001 -0.00011 -0.00067
Rb1 -0.00069 0.00009 0.00045
Rb2 0.00092 -0.00012 0.00052
Rb3 -0.00001 0.00006 -0.00057
Rb4 0.00004 0.00001 -0.00039
Rb5 -0.00006 -0.00031 0.00036
Rb6 -0.00010 -0.00025 0.00011
Rb7 -0.00002 0.00014 0.00138
Rb8 -0.00171 -0.00007 -0.00069
Rb9 0.00002 -0.00001 -0.00048
Rb10 -0.00006 -0.00007 -0.00041
Rb11 -0.00009 0.00029 0.00034
Rb12 -0.00007 0.00024 0.00013
Sr1 -0.00018 0.00009 -0.00037
Sr2 0.00031 0.00041 -0.00164
Sr3 0.00043 -0.00047 -0.00129
Sr4 -0.00047 0.00004 0.00083
Cd1 0.00012 0.00002 -0.00061
Cd2 0.00060 0.00066 0.00272
Cd3 0.00013 0.00032 -0.00153
Cd4 0.00022 -0.00044 -0.00174

Cl21 moved by -0.00474 -0.00006 -0.01423; energy -133003.364562
Cl1 0.00009 0.00006 -0.00083
Cl2 -0.00013 -0.00007 -0.00044
Cl3 -0.00037 0.00010 0.00081
Cl4 -0.00032 0.00022 0.00039
Cl5 -0.00024 0.00005 -0.00063
Cl6 -0.00021 -0.00049 0.00121
Cl7 -0.00031 -0.00024 0.00057
Cl8 -0.00049 -0.00005 -0.00037
Cl9 0.00004 -0.00011 -0.00117
Cl10 0.00004 -0.00003 0.00067
Cl11 0.00006 0.00027 -0.00053
Cl12 -0.00003 0.00035 -0.00033
Cl13 0.00027 0.00020 -0.00016
Cl14 0.00023 -0.00014 -0.00019
Cl15 -0.00081 0.00433 -0.00265
Cl16 -0.00066 -0.00437 -0.00375
Cl17 0.00016 0.00002 -0.00100
Cl18 0.00000 -0.00035 0.00141
Cl19 -0.00012 0.00001 -0.00060
Cl20 0.00008 -0.00001 -0.00066
Cl21 0.00283 -0.00008 0.01332
Cl22 -0.00016 0.00339 -0.00302
Cl23 0.00033 0.00017 -0.00029
Cl24 -0.00020 0.00055 0.00116
Cl25 -0.00026 -0.00322 -0.00191
Cl26 0.00047 -0.00013 -0.00033
Cl27 0.00015 -0.00005 -0.00103
Cl28 0.00006 0.00004 0.00057
Cl29 0.00009 -0.00014 -0.00045
Cl30 0.00003 -0.00028 -0.00034
Cl31 -0.00029 0.00011 -0.00038
Cl32 -0.00025 0.00000 -0.00059
Cl33 -0.00036 0.00019 0.00053
Cl34 -0.00036 -0.00028 0.00024
Cl35 0.00000 -0.00006 -0.00110
Cl36 0.00026 0.00017 0.00121
Ca1 0.00056 -0.00006 -0.00105
Ca2 -0.00074 0.00105 -0.00325
Ca3 0.00001 -0.00019 0.00060
Ca4 0.00011 -0.00016 0.00058
Rb1 0.00061 -0.00006 -0.00080
Rb2 -0.00084 0.00003 -0.00045
Rb3 0.00020 0.00006 0.00084
Rb4 0.00008 0.00002 0.00064
Rb5 0.00006 0.00028 -0.00027
Rb6 0.00012 0.00022 -0.00046
Rb7 -0.00002 -0.00007 -0.00163
Rb8 0.00187 -0.00006 0.00069
Rb9 -0.00024 -0.00004 0.00068
Rb10 -0.00011 -0.00006 0.00062
Rb11 0.00016 -0.00018 -0.00024
Rb12 0.00002 -0.00021 -0.00043
Sr1 -0.00009 0.00017 0.00099
Sr2 -0.00040 -0.00049 0.00163
Sr3 -0.00018 0.00016 0.00219
Sr4 0.00034 0.00004 -0.00150
Cd1 0.00016 0.00016 0.00064
Cd2 -0.00074 -0.00092 -0.00325
Cd3 -0.00035 -0.00015 0.00228
Cd4 -0.00021 0.00031 0.00160

Cl22 moved by 0.01500 0.00003 0.00002; energy -133003.364500
Cl1 -0.00082 -0.00165 -0.00127
Cl2 -0.00006 -0.00005 -0.00002
Cl3 0.00053 0.00011 -0.00016
Cl4 0.00201 -0.00007 0.00011
Cl5 0.00210 0.00010 0.00336
Cl6 0.00392 0.00016 0.00289
Cl7 0.00027 0.00002 0.00027
Cl8 -0.00013 0.00003 0.00012
Cl9 -0.00020 -0.00012 -0.00029
Cl10 0.00044 -0.00004 -0.00006
Cl11 -0.00092 0.00083 -0.00046
Cl12 -0.00007 0.00013 -0.00003
Cl13 0.00004 0.00006 0.00000
Cl14 0.00002 -0.00049 0.00017
Cl15 0.00006 -0.00008 0.00020
Cl16 -0.00013 0.00020 -0.00004
Cl17 0.00012 -0.00004 -0.00018
Cl18 0.00008 0.00006 0.00003
Cl19 0.00052 -0.00006 -0.00006
Cl20 -0.00003 0.00002 0.00009
Cl21 -0.00087 -0.00057 0.00050
Cl22 -0.02186 -0.00201 -0.00058
Cl23 0.00640 0.00057 -0.00369
Cl24 0.00098 -0.00020 -0.00269
Cl25 -0.00010 0.00006 0.00069
Cl26 0.00009 0.00000 -0.00010
Cl27 0.00050 -0.00002 -0.00024
Cl28 -0.00075 0.00086 0.00066
Cl29 0.00053 0.00007 0.00001
Cl30 0.00000 0.00007 0.00007
Cl31 -0.00012 0.00007 0.00003
Cl32 -0.00016 0.00015 -0.00007
Cl33 -0.00003 -0.00003 0.00019
Cl34 0.00015 0.00052 -0.00001
Cl35 -0.00001 -0.00011 -0.00031
Cl36 0.00002 -0.00043 -0.00003
Ca1 -0.00260 -0.00014 0.00055
Ca2 0.00471 0.00005 0.00678
Ca3 -0.00302 0.00014 -0.00056
Ca4 0.00006 -0.00015 -0.00001
Rb1 -0.00004 0.00021 -0.00029
Rb2 -0.00027 0.00134 0.00017
Rb3 0.00021 -0.00016 -0.00006
Rb4 0.00010 0.00024 -0.00004
Rb5 -0.00117 -0.00152 -0.00005
Rb6 -0.00006 -0.00018 -0.00031
Rb7 0.00004 -0.00015 0.00007
Rb8 0.00410 0.00338 0.00004
Rb9 -0.00018 0.00009 0.00026
Rb10 -0.00010 -0.00026 0.00033
Rb11 0.00245 -0.00163 -0.00019
Rb12 0.00005 0.00020 0.00002
Sr1 -0.00019 -0.00009 0.00008
Sr2 -0.00005 -0.00003 0.00000
Sr3 0.00017 0.00021 0.00025
Sr4 -0.00011 -0.00031 -0.00011
Cd1 0.00015 0.00009 0.00007
Cd2 -0.00009 0.00028 -0.00010
Cd3 0.00324 0.00033 -0.00577
Cd4 0.00005 -0.00006 -0.00024

Cl22 moved by -0.01500 -0.00003 -0.00002; energy -133003.364503
Cl1 0.00088 0.00164 0.00088
Cl2 -0.00004 0.00002 0.00000
Cl3 -0.00055 0.00004 0.00031
Cl4 -0.00211 0.00016 0.00007
Cl5 -0.00207 -0.00013 -0.00364
Cl6 -0.00406 -0.00010 -0.00301
Cl7 -0.00039 0.00000 0.00007
Cl8 -0.00020 0.00004 -0.00008
Cl9 0.00027 -0.00013 -0.00011
Cl10 -0.00043 -0.00002 0.00023
Cl11 0.00100 -0.00086 0.00025
Cl12 -0.00007 0.00005 0.00000
Cl13 0.00003 0.00000 0.00004
Cl14 -0.00007 0.00052 -0.00017
Cl15 0.00004 0.00005 0.00023
Cl16 0.00018 -0.00019 0.00000
Cl17 0.00011 -0.00006 -0.00023
Cl18 0.00015 -0.00004 0.00013
Cl19 -0.00069 0.00004 -0.00029
Cl20 -0.00002 0.00015 0.00004
Cl21 0.00080 0.00072 -0.00033
Cl22 0.02147 0.00192 -0.00014
Cl23 -0.00645 -0.00047 0.00385
Cl24 -0.00089 0.00018 0.00262
Cl25 0.00003 0.00000 -0.00057
Cl26 0.00012 -0.00001 0.00005
Cl27 -0.00022 0.00003 -0.00008
Cl28 0.00084 -0.00092 -0.00044
Cl29 -0.00044 0.00007 -0.00021
Cl30 0.00001 -0.00004 0.00004
Cl31 -0.00011 0.00001 0.00002
Cl32 -0.00004 -0.00005 -0.00020
Cl33 -0.00002 -0.00008 0.00024
Cl34 -0.00020 -0.00067 0.00000
Cl35 -0.00003 0.00005 -0.00024
Cl36 -0.00001 0.00045 0.00013
Ca1 0.00278 0.00004 -0.00065
Ca2 -0.00437 -0.00016 -0.00596
Ca3 0.00295 -0.00032 0.00048
Ca4 0.00004 -0.00013 -0.00007
Rb1 0.00007 -0.00017 0.00005
Rb2 0.00032 -0.00138 -0.00015
Rb3 -0.00002 0.00028 0.00033
Rb4 0.00003 -0.00022 0.00029
Rb5 0.00116 0.00150 0.00013
Rb6 0.00008 0.00015 -0.00003
Rb7 -0.00012 0.00022 -0.00029
Rb8 -0.00382 -0.00329 -0.00008
Rb9 -0.00005 -0.00013 -0.00006
Rb10 -0.00007 0.00013 -0.00012
Rb11 -0.00230 0.00160 0.00027
Rb12 -0.00010 -0.00017 -0.00032
Sr1 -0.00007 0.00033 0.00053
Sr2 -0.00004 -0.00005 -0.00001
Sr3 0.00007 -0.00051 0.00064
Sr4 -0.00002 0.00038 -0.00056
Cd1 0.00013 0.00009 -0.00003
Cd2 -0.00006 -0.00035 -0.00041
Cd3 -0.00335 -0.00015 0.00643
Cd4 -0.00004 -0.00007 0.00010

Cl22 moved by 0.00651 0.01351 0.00001; energy -133003.364496
Cl1 -0.00126 0.00236 0.00325
Cl2 -0.00005 -0.00007 0.00002
Cl3 0.00041 0.00014 -0.00027
Cl4 0.00071 -0.00056 0.00009
Cl5 0.00096 -0.00095 0.00145
Cl6 0.00174 -0.00077 0.00128
Cl7 0.00006 -0.00006 0.00023
Cl8 -0.00014 -0.00003 0.00007
Cl9 -0.00007 -0.00045 -0.00023
Cl10 0.00006 0.00012 0.00019
Cl11 -0.00008 0.00373 -0.00364
Cl12 -0.00006 0.00010 -0.00005
Cl13 0.00005 0.00010 0.00001
Cl14 -0.00040 0.00059 -0.00007
Cl15 -0.00002 0.00024 -0.00003
Cl16 -0.00013 0.00087 -0.00012
Cl17 0.00006 0.00023 -0.00042
Cl18 0.00056 0.00043 -0.00002
Cl19 0.00025 0.00003 0.00014
Cl20 -0.00002 0.00001 0.00004
Cl21 -0.00084 0.00179 -0.00285
Cl22 -0.01145 -0.01951 -0.00079
Cl23 0.00360 -0.00068 -0.00197
Cl24 0.00023 -0.00086 -0.00090
Cl25 -0.00005 -0.00014 0.00044
Cl26 0.00009 -0.00006 -0.00005
Cl27 0.00032 -0.00008 -0.00023
Cl28 0.00027 0.00266 0.00338
Cl29 0.00016 0.00026 -0.00015
Cl30 0.00000 0.00006 0.00009
Cl31 -0.00010 0.00011 0.00004
Cl32 0.00025 0.00046 -0.00004
Cl33 -0.00008 0.00017 0.00038
Cl34 0.00042 0.00114 -0.00001
Cl35 -0.00007 0.00021 -0.00003
Cl36 -0.00046 0.00051 0.00011
Ca1 -0.00096 0.00030 0.00016
Ca2 0.00221 0.00330 0.00398
Ca3 -0.00150 0.00038 -0.00020
Ca4 -0.00001 -0.00023 -0.00024
Rb1 0.00020 0.00015 0.00000
Rb2 0.00108 0.00037 0.00000
Rb3 -0.00004 0.00001 -0.00019
Rb4 0.00033 0.00015 0.00031
Rb5 -0.00190 -0.00137 -0.00004
Rb6 -0.00021 -0.00010 -0.00042
Rb7 -0.00020 0.00003 0.00021
Rb8 0.00515 0.00590 0.00001
Rb9 0.00008 0.00008 -0.00005
Rb10 -0.00029 -0.00016 0.00039
Rb11 -0.00053 0.00234 0.00022
Rb12 0.00020 0.00007 -0.00030
Sr1 -0.00036 -0.00151 0.00014
Sr2 -0.00011 -0.00013 0.00023
Sr3 0.00032 -0.00153 0.00019
Sr4 -0.00023 -0.00163 -0.00023
Cd1 0.00014 0.00018 0.00004
Cd2 0.00013 -0.00132 0.00001
Cd3 0.00151 0.00255 -0.00338
Cd4 0.00004 0.00003 -0.00018

Cl22 moved by -0.00651 -0.01351 -0.00001; energy -133003.364499
Cl1 0.00128 -0.00235 -0.00358
Cl2 -0.00005 0.00004 -0.00004
Cl3 -0.00043 0.00001 0.00042
Cl4 -0.00085 0.00065 0.00008
Cl5 -0.00094 0.00091 -0.00179
Cl6 -0.00181 0.00084 -0.00133
Cl7 -0.00019 0.00008 0.00012
Cl8 -0.00019 0.00010 -0.00003
Cl9 0.00014 0.00021 -0.00016
Cl10 -0.00006 -0.00018 -0.00001
Cl11 0.00017 -0.00383 0.00352
Cl12 -0.00008 0.00007 0.00003
Cl13 0.00002 -0.00005 0.00003
Cl14 0.00036 -0.00056 0.00007
Cl15 0.00012 -0.00027 0.00046
Cl16 0.00017 -0.00086 0.00008
Cl17 0.00016 -0.00032 0.00001
Cl18 -0.00034 -0.00041 0.00018
Cl19 -0.00042 -0.00006 -0.00049
Cl20 -0.00002 0.00015 0.00010
Cl21 0.00076 -0.00161 0.00297
Cl22 0.01080 0.01908 0.00008
Cl23 -0.00355 0.00080 0.00204
Cl24 -0.00015 0.00084 0.00087
Cl25 -0.00002 0.00020 -0.00031
Cl26 0.00012 0.00005 0.00000
Cl27 -0.00003 0.00009 -0.00010
Cl28 -0.00019 -0.00277 -0.00324
Cl29 -0.00007 -0.00011 -0.00005
Cl30 0.00000 -0.00003 0.00001
Cl31 -0.00013 -0.00003 0.00001
Cl32 -0.00045 -0.00037 -0.00023
Cl33 0.00002 -0.00029 0.00004
Cl34 -0.00046 -0.00128 -0.00001
Cl35 0.00004 -0.00027 -0.00053
Cl36 0.00047 -0.00049 -0.00001
Ca1 0.00113 -0.00040 -0.00027
Ca2 -0.00193 -0.00335 -0.00310
Ca3 0.00142 -0.00055 0.00013
Ca4 0.00011 -0.00004 0.00016
Rb1 -0.00016 -0.00011 -0.00023
Rb2 -0.00098 -0.00044 0.00003
Rb3 0.00023 0.00011 0.00046
Rb4 -0.00021 -0.00012 -0.00006
Rb5 0.00190 0.00134 0.00012
Rb6 0.00023 0.00007 0.00008
Rb7 0.00012 0.00004 -0.00043
Rb8 -0.00461 -0.00560 -0.00005
Rb9 -0.00030 -0.00012 0.00025
Rb10 0.00012 0.00002 -0.00018
Rb11 0.00067 -0.00230 -0.00014
Rb12 -0.00025 -0.00004 0.00000
Sr1 0.00009 0.00177 0.00047
Sr2 0.00002 0.00005 -0.00023
Sr3 -0.00007 0.00122 0.00069
Sr4 0.00009 0.00171 -0.00043
Cd1 0.00014 -0.00001 -0.00001
Cd2 -0.00028 0.00124 -0.00051
Cd3 -0.00167 -0.00231 0.00398
Cd4 -0.00003 -0.00017 0.00004

Cl22 moved by 0.00474 0.00006 0.01423; energy -133003.364020
Cl1 -0.00187 0.00949 0.00379
Cl2 -0.00007 0.00008 0.00085
Cl3 0.00010 -0.00034 -0.00035
Cl4 0.00043 -0.00005 -0.00272
Cl5 0.00934 0.00050 0.00654
Cl6 0.00601 0.00016 0.00152
Cl7 -0.00007 -0.00002 0.00169
Cl8 0.00040 0.00001 0.00120
Cl9 -0.00008 -0.00011 0.00172
Cl10 0.00003 0.00062 -0.00034
Cl11 -0.00057 -0.00904 0.00344
Cl12 -0.00009 -0.00005 0.00084
Cl13 -0.00001 0.00002 0.00068
Cl14 0.00003 -0.00006 -0.00086
Cl15 0.00013 -0.00039 0.00142
Cl16 -0.00010 0.00000 -0.00221
Cl17 0.00005 -0.00039 0.00087
Cl18 0.00002 -0.00008 0.00003
Cl19 0.00016 0.00044 -0.00072
Cl20 -0.00004 -0.00024 0.00102
Cl21 0.00031 -0.00600 0.00271
Cl22 -0.00651 -0.00090 -0.08790
Cl23 -0.00699 -0.00042 0.00035
Cl24 -0.00444 0.00044 0.00282
Cl25 0.00039 0.00028 0.00623
Cl26 -0.00042 -0.00004 0.00102
Cl27 0.00052 -0.00003 0.00162
Cl28 0.00045 0.00546 0.00220
Cl29 0.00016 -0.00043 -0.00038
Cl30 0.00001 0.00038 0.00099
Cl31 -0.00010 0.00009 0.00070
Cl32 -0.00008 0.00013 -0.00014
Cl33 0.00003 0.00017 0.00114
Cl34 -0.00003 0.00015 -0.00180
Cl35 0.00005 0.00032 0.00088
Cl36 0.00013 -0.00020 -0.00052
Ca1 -0.00009 -0.00019 0.00123
Ca2 0.00545 0.00042 0.02925
Ca3 -0.00144 -0.00002 0.00117
Ca4 -0.00002 -0.00036 -0.00183
Rb1 -0.00050 0.00045 -0.00112
Rb2 -0.00031 0.00069 0.00312
Rb3 -0.00018 -0.00057 -0.00141
Rb4 -0.00034 0.00058 -0.00126
Rb5 -0.00070 -0.00066 0.00228
Rb6 -0.00045 -0.00042 -0.00117
Rb7 0.00043 0.00055 -0.00129
Rb8 0.00180 0.00137 0.00246
Rb9 0.00031 -0.00017 -0.00097
Rb10 0.00030 0.00018 -0.00096
Rb11 0.00105 -0.00087 0.00279
Rb12 0.00033 -0.00048 -0.00124
Sr1 -0.00002 0.00196 0.00137
Sr2 0.00007 0.00015 -0.00186
Sr3 -0.00005 -0.00206 0.00168
Sr4 -0.00008 -0.00162 0.00054
Cd1 0.00011 0.00012 -0.00275
Cd2 -0.00012 0.00209 0.00082
Cd3 -0.00309 -0.00104 0.02454
Cd4 0.00028 -0.00004 -0.00375

Cl22 moved by -0.00474 -0.00006 -0.01423; energy -133003.364026
Cl1 0.00187 -0.00932 -0.00412
Cl2 -0.00002 -0.00011 -0.00086
Cl3 -0.00013 0.00050 0.00052
Cl4 -0.00058 0.00014 0.00290
Cl5 -0.00908 -0.00052 -0.00670
Cl6 -0.00618 -0.00010 -0.00159
Cl7 -0.00005 0.00004 -0.00134
Cl8 -0.00075 0.00006 -0.00117
Cl9 0.00015 -0.00013 -0.00217
Cl10 -0.00003 -0.00068 0.00053
Cl11 0.00064 0.00883 -0.00359
Cl12 -0.00005 0.00022 -0.00087
Cl13 0.00008 0.00004 -0.00064
Cl14 -0.00008 0.00010 0.00085
Cl15 -0.00004 0.00036 -0.00099
Cl16 0.00015 0.00000 0.00218
Cl17 0.00018 0.00030 -0.00128
Cl18 0.00021 0.00010 0.00014
Cl19 -0.00033 -0.00047 0.00035
Cl20 0.00000 0.00041 -0.00089
Cl21 -0.00038 0.00624 -0.00257
Cl22 0.00741 0.00111 0.08770
Cl23 0.00702 0.00053 -0.00032
Cl24 0.00458 -0.00046 -0.00286
Cl25 -0.00047 -0.00023 -0.00622
Cl26 0.00064 0.00003 -0.00108
Cl27 -0.00022 0.00004 -0.00195
Cl28 -0.00037 -0.00561 -0.00200
Cl29 -0.00006 0.00057 0.00017
Cl30 0.00000 -0.00035 -0.00089
Cl31 -0.00014 -0.00001 -0.00065
Cl32 -0.00012 -0.00003 -0.00013
Cl33 -0.00009 -0.00029 -0.00071
Cl34 -0.00003 -0.00030 0.00179
Cl35 -0.00009 -0.00037 -0.00144
Cl36 -0.00012 0.00022 0.00063
Ca1 0.00028 0.00010 -0.00137
Ca2 -0.00569 -0.00061 -0.03129
Ca3 0.00133 -0.00016 -0.00120
Ca4 0.00012 0.00009 0.00175
Rb1 0.00054 -0.00042 0.00088
Rb2 0.00040 -0.00075 -0.00311
Rb3 0.00037 0.00069 0.00168
Rb4 0.00047 -0.00055 0.00151
Rb5 0.00069 0.00062 -0.00221
Rb6 0.00047 0.00040 0.00083
Rb7 -0.00052 -0.00048 0.00107
Rb8 -0.00165 -0.00146 -0.00253
Rb9 -0.00054 0.00013 0.00117
Rb10 -0.00047 -0.00031 0.00118
Rb11 -0.00098 0.00095 -0.00272
Rb12 -0.00038 0.00052 0.00094
Sr1 -0.00024 -0.00169 -0.00074
Sr2 -0.00016 -0.00023 0.00186
Sr3 0.00030 0.00175 -0.00077
Sr4 -0.00005 0.00171 -0.00122
Cd1 0.00017 0.00006 0.00280
Cd2 -0.00002 -0.00218 -0.00134
Cd3 0.00229 0.00110 -0.02149
Cd4 -0.00027 -0.00010 0.00364

Cl23 moved by 0.01500 0.00003 0.00002; energy -133003.363954
Cl1 0.00375 0.01136 0.00102
Cl2 -0.00001 0.00063 0.00030
Cl3 0.00003 -0.00034 0.00041
Cl4 0.00396 0.00011 0.00513
Cl5 0.00623 -0.00021 -0.00071
Cl6 -0.00109 -0.00006 0.00018
Cl7 -0.00006 0.00000 0.00055
Cl8 0.00132 0.00001 0.00001
Cl9 0.00170 0.00029 0.00840
Cl10 0.00003 0.00045 0.00043
Cl11 0.00644 -0.01208 0.00150
Cl12 -0.00004 -0.00052 0.00033
Cl13 0.00005 0.00004 0.00004
Cl14 0.00024 -0.00017 -0.00009
Cl15 0.00005 0.00002 0.00027
Cl16 0.00009 0.00053 -0.00011
Cl17 0.00012 -0.00065 -0.00005
Cl18 0.00011 0.00006 0.00011
Cl19 0.00246 -0.00654 -0.00043
Cl20 0.00002 -0.00039 -0.00024
Cl21 -0.00012 0.00058 -0.00022
Cl22 0.00645 0.00091 -0.00998
Cl23 -0.09478 -0.00150 -0.00164
Cl24 0.00099 -0.00007 -0.00014
Cl25 -0.00009 0.00001 -0.00022
Cl26 -0.00109 -0.00003 0.00000
Cl27 0.00126 -0.00014 -0.00570
Cl28 -0.00010 -0.00050 -0.00016
Cl29 0.00420 0.00706 -0.00128
Cl30 0.00006 0.00047 -0.00024
Cl31 -0.00014 0.00008 0.00001
Cl32 -0.00006 0.00018 -0.00015
Cl33 -0.00003 -0.00004 0.00025
Cl34 -0.00013 -0.00052 -0.00012
Cl35 -0.00003 0.00061 -0.00025
Cl36 -0.00001 0.00003 0.00005
Ca1 0.00029 0.00003 -0.00260
Ca2 0.00103 0.00008 0.00304
Ca3 0.02542 -0.00162 -0.00319
Ca4 0.00003 -0.00059 -0.00004
Rb1 0.00003 0.00003 -0.00015
Rb2 0.00216 0.00044 -0.00031
Rb3 -0.00091 0.00013 0.00010
Rb4 -0.00133 -0.00016 0.00013
Rb5 0.00181 -0.00045 -0.00028
Rb6 0.00001 -0.00002 -0.00023
Rb7 -0.00006 0.00001 -0.00013
Rb8 -0.00157 -0.00008 -0.00017
Rb9 0.00134 0.00024 0.00031
Rb10 0.00181 -0.00045 0.00061
Rb11 -0.00155 0.00008 0.00017
Rb12 -0.00001 0.00004 -0.00017
Sr1 0.00022 0.00489 0.00072
Sr2 0.00001 0.00038 -0.00010
Sr3 0.00011 -0.00488 0.00047
Sr4 -0.00003 0.00048 -0.00039
Cd1 -0.00027 0.00008 -0.00265
Cd2 -0.00009 -0.00058 -0.00029
Cd3 0.03018 0.00240 0.00562
Cd4 -0.00037 -0.00013 0.00225

Cl23 moved by -0.01500 -0.00003 -0.00002; energy -133003.363957
Cl1 -0.00369 -0.01115 -0.00137
Cl2 -0.00008 -0.00066 -0.00032
Cl3 -0.00004 0.00049 -0.00026
Cl4 -0.00415 -0.00002 -0.00502
Cl5 -0.00635 0.00018 0.00038
Cl6 0.00101 0.00012 -0.00021
Cl7 -0.00006 0.00002 -0.00020
Cl8 -0.00166 0.00006 0.00004
Cl9 -0.00164 -0.00053 -0.00870
Cl10 -0.00002 -0.00051 -0.00025
Cl11 -0.00627 0.01175 -0.00164
Cl12 -0.00009 0.00068 -0.00036
Cl13 0.00002 0.00001 0.00000
Cl14 -0.00029 0.00019 0.00008
Cl15 0.00005 -0.00005 0.00017
Cl16 -0.00004 -0.00052 0.00006
Cl17 0.00010 0.00055 -0.00036
Cl18 0.00011 -0.00003 0.00005
Cl19 -0.00264 0.00658 0.00008
Cl20 -0.00006 0.00056 0.00037
Cl21 0.00005 -0.00041 0.00038
Cl22 -0.00641 -0.00084 0.00909
Cl23 0.09424 0.00114 0.00056
Cl24 -0.00090 0.00006 0.00010
Cl25 0.00001 0.00005 0.00033
Cl26 0.00130 0.00002 -0.00005
Cl27 -0.00096 0.00015 0.00540
Cl28 0.00017 0.00042 0.00037
Cl29 -0.00414 -0.00701 0.00110
Cl30 -0.00005 -0.00044 0.00034
Cl31 -0.00010 0.00000 0.00004
Cl32 -0.00014 -0.00008 -0.00012
Cl33 -0.00003 -0.00008 0.00018
Cl34 0.00008 0.00037 0.00010
Cl35 -0.00001 -0.00067 -0.00030
Cl36 0.00002 -0.00001 0.00006
Ca1 -0.00013 -0.00013 0.00249
Ca2 -0.00078 -0.00018 -0.00231
Ca3 -0.02812 0.00166 0.00362
Ca4 0.00006 0.00032 -0.00004
Rb1 0.00001 0.00001 -0.00009
Rb2 -0.00205 -0.00049 0.00033
Rb3 0.00111 -0.00001 0.00016
Rb4 0.00146 0.00019 0.00011
Rb5 -0.00182 0.00041 0.00035
Rb6 0.00001 -0.00001 -0.00011
Rb7 -0.00002 0.00006 -0.00009
Rb8 0.00170 -0.00006 0.00013
Rb9 -0.00156 -0.00027 -0.00010
Rb10 -0.00198 0.00030 -0.00037
Rb11 0.00161 0.00003 -0.00008
Rb12 -0.00004 0.00000 -0.00013
Sr1 -0.00047 -0.00462 -0.00010
Sr2 -0.00009 -0.00046 0.00009
Sr3 0.00013 0.00458 0.00043
Sr4 -0.00010 -0.00040 -0.00029
Cd1 0.00055 0.00009 0.00268
Cd2 -0.00005 0.00050 -0.00022
Cd3 -0.02718 -0.00193 -0.00418
Cd4 0.00038 0.00000 -0.00240

Cl23 moved by 0.00651 0.01351 0.00001; energy -133003.364400
Cl1 0.00563 0.01001 0.00119
Cl2 0.00001 0.00028 0.00020
Cl3 -0.00007 -0.00010 0.00011
Cl4 0.00177 -0.00065 0.00225
Cl5 0.00255 -0.00063 -0.00037
Cl6 -0.00056 -0.00047 0.00000
Cl7 -0.00006 -0.00005 0.00035
Cl8 0.00049 -0.00006 0.00003
Cl9 0.00092 -0.00070 0.00410
Cl10 0.00024 0.00018 0.00045
Cl11 -0.00150 -0.00202 -0.00021
Cl12 -0.00011 -0.00029 0.00008
Cl13 0.00004 0.00009 0.00005
Cl14 0.00003 0.00087 0.00011
Cl15 0.00007 0.00006 0.00021
Cl16 0.00029 0.00084 -0.00011
Cl17 0.00005 0.00011 -0.00016
Cl18 0.00013 0.00016 0.00016
Cl19 -0.00244 0.00023 -0.00006
Cl20 -0.00004 -0.00010 -0.00001
Cl21 0.00004 0.00034 -0.00020
Cl22 0.00323 -0.00057 -0.00509
Cl23 -0.04234 -0.01885 -0.00345
Cl24 0.00049 -0.00012 -0.00010
Cl25 -0.00006 -0.00003 -0.00008
Cl26 -0.00042 -0.00011 0.00001
Cl27 0.00046 -0.00074 -0.00219
Cl28 -0.00020 -0.00031 0.00016
Cl29 0.00556 0.00548 -0.00131
Cl30 0.00008 0.00012 -0.00014
Cl31 -0.00011 0.00026 -0.00007
Cl32 -0.00001 0.00098 -0.00012
Cl33 -0.00004 0.00000 0.00023
Cl34 -0.00034 0.00040 -0.00006
Cl35 0.00002 0.00069 -0.00022
Cl36 0.00001 0.00041 -0.00015
Ca1 0.00017 0.00032 -0.00119
Ca2 0.00054 0.00034 0.00169
Ca3 0.00907 0.00257 -0.00101
Ca4 -0.00005 -0.00048 -0.00005
Rb1 0.00003 0.00002 -0.00009
Rb2 0.00100 0.00197 -0.00064
Rb3 -0.00043 0.00006 -0.00024
Rb4 -0.00053 0.00004 0.00056
Rb5 0.00113 0.00315 0.00241
Rb6 0.00001 0.00001 -0.00025
Rb7 -0.00006 0.00001 -0.00012
Rb8 -0.00065 -0.00014 0.00028
Rb9 0.00052 -0.00045 -0.00113
Rb10 0.00074 -0.00045 0.00171
Rb11 -0.00063 0.00009 -0.00024
Rb12 -0.00002 0.00004 -0.00016
Sr1 0.00031 -0.00044 0.00044
Sr2 0.00006 0.00000 -0.00002
Sr3 -0.00019 -0.00499 0.00050
Sr4 0.00022 -0.00008 -0.00045
Cd1 -0.00005 0.00021 -0.00129
Cd2 -0.00035 -0.00061 -0.00029
Cd3 0.01551 0.00305 0.00316
Cd4 -0.00016 0.00004 0.00082

Cl23 moved by -0.00651 -0.01351 -0.00001; energy -133003.364399
Cl1 -0.00543 -0.00978 -0.00152
Cl2 -0.00010 -0.00031 -0.00021
Cl3 0.00005 0.00025 0.00004
Cl4 -0.00191 0.00075 -0.00208
Cl5 -0.00251 0.00059 0.00003
Cl6 0.00048 0.00054 -0.00004
Cl7 -0.00006 0.00007 0.00000
Cl8 -0.00082 0.00013 0.00001
Cl9 -0.00086 0.00044 -0.00450
Cl10 -0.00024 -0.00024 -0.00028
Cl11 0.00156 0.00198 0.00003
Cl12 -0.00003 0.00046 -0.00011
Cl13 0.00004 -0.00004 -0.00001
Cl14 -0.00008 -0.00084 -0.00011
Cl15 0.00003 -0.00009 0.00022
Cl16 -0.00024 -0.00083 0.00006
Cl17 0.00018 -0.00020 -0.00025
Cl18 0.00010 -0.00014 0.00000
Cl19 0.00228 -0.00027 -0.00030
Cl20 0.00000 0.00027 0.00015
Cl21 -0.00011 -0.00018 0.00035
Cl22 -0.00329 0.00060 0.00439
Cl23 0.04192 0.01896 0.00363
Cl24 -0.00040 0.00010 0.00006
Cl25 -0.00001 0.00009 0.00018
Cl26 0.00064 0.00010 -0.00007
Cl27 -0.00016 0.00076 0.00184
Cl28 0.00028 0.00023 0.00005
Cl29 -0.00562 -0.00543 0.00114
Cl30 -0.00008 -0.00009 0.00025
Cl31 -0.00012 -0.00018 0.00012
Cl32 -0.00017 -0.00088 -0.00015
Cl33 -0.00002 -0.00012 0.00020
Cl34 0.00030 -0.00056 0.00004
Cl35 -0.00006 -0.00075 -0.00032
Cl36 0.00000 -0.00038 0.00026
Ca1 0.00000 -0.00042 0.00108
Ca2 -0.00032 -0.00045 -0.00097
Ca3 -0.00935 -0.00266 0.00098
Ca4 0.00015 0.00021 -0.00003
Rb1 0.00001 0.00002 -0.00014
Rb2 -0.00087 -0.00190 0.00054
Rb3 0.00062 0.00007 0.00050
Rb4 0.00066 -0.00002 -0.00032
Rb5 -0.00114 -0.00334 -0.00252
Rb6 0.00001 -0.00004 -0.00008
Rb7 -0.00003 0.00007 -0.00010
Rb8 0.00077 0.00001 -0.00032
Rb9 -0.00074 0.00042 0.00133
Rb10 -0.00091 0.00029 -0.00147
Rb11 0.00070 0.00001 0.00033
Rb12 -0.00003 0.00000 -0.00014
Sr1 -0.00058 0.00070 0.00017
Sr2 -0.00015 -0.00008 0.00001
Sr3 0.00043 0.00468 0.00040
Sr4 -0.00035 0.00016 -0.00022
Cd1 0.00033 -0.00003 0.00133
Cd2 0.00020 0.00053 -0.00021
Cd3 -0.01508 -0.00306 -0.00228
Cd4 0.00017 -0.00017 -0.00095

Cl23 moved by 0.00474 0.00006 0.01423; energy -133003.364465
Cl1 0.00204 0.00543 -0.00104
Cl2 0.00002 0.00070 0.00051
Cl3 0.00014 -0.00029 0.00050
Cl4 0.00344 0.00003 0.00209
Cl5 0.00154 -0.00005 -0.00092
Cl6 -0.00031 -0.00010 0.00149
Cl7 0.00002 -0.00001 0.00140
Cl8 0.00045 0.00001 0.00049
Cl9 0.00330 0.00037 0.00788
Cl10 0.00025 0.00042 0.00061
Cl11 0.00313 -0.00548 -0.00089
Cl12 0.00002 -0.00059 0.00057
Cl13 0.00001 0.00005 0.00028
Cl14 0.00007 -0.00028 -0.00054
Cl15 0.00008 -0.00001 0.00092
Cl16 0.00019 0.00041 -0.00050
Cl17 0.00005 -0.00020 -0.00032
Cl18 0.00011 0.00010 0.00034
Cl19 0.00053 -0.00180 -0.00153
Cl20 -0.00006 0.00033 0.00039
Cl21 -0.00021 -0.00008 0.00036
Cl22 -0.00158 -0.00009 -0.00181
Cl23 -0.03126 -0.00361 -0.01756
Cl24 0.00031 -0.00002 0.00048
Cl25 -0.00013 0.00005 0.00109
Cl26 -0.00039 0.00000 0.00058
Cl27 -0.00191 0.00013 0.00110
Cl28 -0.00022 0.00009 0.00043
Cl29 0.00066 0.00157 -0.00166
Cl30 -0.00006 -0.00022 0.00036
Cl31 -0.00012 -0.00012 0.00024
Cl32 -0.00005 -0.00001 -0.00051
Cl33 -0.00002 -0.00005 0.00084
Cl34 -0.00034 0.00008 -0.00047
Cl35 0.00003 0.00025 -0.00042
Cl36 -0.00001 -0.00021 0.00029
Ca1 -0.00052 0.00004 -0.00235
Ca2 0.00102 0.00001 -0.00044
Ca3 0.00281 -0.00010 0.00365
Ca4 0.00011 -0.00029 -0.00054
Rb1 0.00000 0.00008 -0.00074
Rb2 0.00071 -0.00010 0.00155
Rb3 -0.00030 -0.00023 0.00027
Rb4 -0.00041 0.00025 0.00027
Rb5 0.00094 0.00213 0.00350
Rb6 0.00001 -0.00004 -0.00083
Rb7 -0.00003 -0.00001 -0.00072
Rb8 -0.00042 0.00030 0.00032
Rb9 0.00033 -0.00142 -0.00064
Rb10 0.00054 0.00131 -0.00031
Rb11 -0.00047 -0.00036 0.00048
Rb12 -0.00002 0.00007 -0.00075
Sr1 -0.00003 0.00191 0.00141
Sr2 -0.00007 0.00015 -0.00058
Sr3 0.00019 -0.00175 0.00148
Sr4 -0.00004 0.00009 -0.00084
Cd1 -0.00015 0.00006 -0.00319
Cd2 -0.00006 -0.00027 -0.00074
Cd3 0.01612 0.00143 0.00601
Cd4 0.00001 -0.00006 -0.00133

Cl23 moved by -0.00474 -0.00006 -0.01423; energy -133003.364465
Cl1 -0.00200 -0.00539 0.00065
Cl2 -0.00011 -0.00072 -0.00053
Cl3 -0.00016 0.00044 -0.00034
Cl4 -0.00366 0.00006 -0.00194
Cl5 -0.00149 0.00002 0.00058
Cl6 0.00024 0.00017 -0.00156
Cl7 -0.00014 0.00003 -0.00106
Cl8 -0.00078 0.00006 -0.00045
Cl9 -0.00313 -0.00060 -0.00810
Cl10 -0.00024 -0.00048 -0.00044
Cl11 -0.00305 0.00538 0.00069
Cl12 -0.00016 0.00076 -0.00060
Cl13 0.00006 0.00000 -0.00024
Cl14 -0.00011 0.00031 0.00054
Cl15 0.00002 -0.00002 -0.00050
Cl16 -0.00015 -0.00041 0.00047
Cl17 0.00017 0.00010 -0.00009
Cl18 0.00011 -0.00008 -0.00018
Cl19 -0.00068 0.00175 0.00118
Cl20 0.00002 -0.00016 -0.00025
Cl21 0.00014 0.00024 -0.00020
Cl22 0.00151 0.00014 0.00117
Cl23 0.03051 0.00381 0.01780
Cl24 -0.00022 0.00000 -0.00052
Cl25 0.00006 0.00001 -0.00098
Cl26 0.00059 -0.00001 -0.00063
Cl27 0.00217 -0.00011 -0.00143
Cl28 0.00030 -0.00017 -0.00022
Cl29 -0.00053 -0.00140 0.00146
Cl30 0.00007 0.00026 -0.00026
Cl31 -0.00011 0.00020 -0.00019
Cl32 -0.00015 0.00010 0.00024
Cl33 -0.00004 -0.00007 -0.00041
Cl34 0.00030 -0.00023 0.00046
Cl35 -0.00007 -0.00030 -0.00014
Cl36 0.00002 0.00024 -0.00018
Ca1 0.00070 -0.00014 0.00224
Ca2 -0.00081 -0.00012 0.00115
Ca3 -0.00278 -0.00009 -0.00373
Ca4 -0.00001 0.00002 0.00046
Rb1 0.00003 -0.00004 0.00050
Rb2 -0.00059 0.00009 -0.00158
Rb3 0.00049 0.00035 0.00000
Rb4 0.00053 -0.00023 -0.00002
Rb5 -0.00096 -0.00235 -0.00358
Rb6 0.00001 0.00001 0.00050
Rb7 -0.00005 0.00008 0.00050
Rb8 0.00055 -0.00043 -0.00037
Rb9 -0.00055 0.00137 0.00085
Rb10 -0.00070 -0.00147 0.00057
Rb11 0.00054 0.00046 -0.00039
Rb12 -0.00003 -0.00003 0.00045
Sr1 -0.00024 -0.00164 -0.00079
Sr2 -0.00002 -0.00022 0.00058
Sr3 0.00006 0.00144 -0.00059
Sr4 -0.00010 -0.00001 0.00017
Cd1 0.00043 0.00011 0.00320
Cd2 -0.00009 0.00019 0.00023
Cd3 -0.01572 -0.00120 -0.00538
Cd4 -0.00001 -0.00008 0.00121

Cl24 moved by 0.01500 0.00003 0.00002; energy -133003.363813
Cl1 0.00007 -0.00042 -0.00044
Cl2 -0.00009 0.00045 -0.00032
Cl3 0.00271 0.00626 0.00088
Cl4 0.00110 0.00002 0.00501
Cl5 -0.00069 -0.00001 -0.00019
Cl6 0.01130 0.00048 0.00008
Cl7 0.00428 0.00033 -0.00531
Cl8 0.00106 0.00000 0.00001
Cl9 0.00004 -0.00012 -0.00033
Cl10 0.00299 -0.00605 0.00095
Cl11 0.00005 0.00034 -0.00034
Cl12 -0.00012 -0.00038 -0.00033
Cl13 0.00004 0.00003 0.00002
Cl14 -0.00003 0.00002 0.00000
Cl15 0.00004 -0.00059 0.00018
Cl16 0.00002 -0.00060 0.00004
Cl17 0.00011 -0.00006 -0.00022
Cl18 0.00036 -0.00017 0.00003
Cl19 -0.00003 0.00032 0.00005
Cl20 -0.00006 -0.00041 0.00037
Cl21 0.00200 -0.00540 -0.00033
Cl22 0.00091 -0.00021 -0.00539
Cl23 0.00097 0.00009 0.00000
Cl24 -0.11363 0.00043 -0.00099
Cl25 0.00450 0.00004 0.00568
Cl26 -0.00113 -0.00002 -0.00004
Cl27 0.00015 0.00001 0.00007
Cl28 0.00379 0.00614 -0.00087
Cl29 0.00009 -0.00022 0.00015
Cl30 -0.00006 0.00048 0.00035
Cl31 -0.00013 0.00005 0.00002
Cl32 -0.00009 0.00004 -0.00014
Cl33 -0.00005 0.00035 0.00023
Cl34 0.00000 0.00043 -0.00008
Cl35 -0.00002 -0.00001 -0.00029
Cl36 0.00014 -0.00017 0.00004
Ca1 0.04002 0.00069 0.00719
Ca2 0.03676 -0.00259 -0.00651
Ca3 -0.00036 -0.00021 -0.00176
Ca4 0.00005 -0.00058 -0.00002
Rb1 -0.00133 0.00004 -0.00013
Rb2 -0.00083 0.00007 0.00008
Rb3 0.00006 0.00007 0.00017
Rb4 0.00006 0.00001 0.00013
Rb5 -0.00115 0.00008 -0.00001
Rb6 -0.00137 0.00000 -0.00016
Rb7 0.00183 0.00008 -0.00016
Rb8 0.00151 -0.00012 -0.00015
Rb9 -0.00008 -0.00002 0.00012
Rb10 -0.00006 -0.00007 0.00012
Rb11 0.00190 0.00004 0.00009
Rb12 0.00168 0.00008 -0.00005
Sr1 -0.00012 -0.00020 0.00032
Sr2 -0.00006 0.00040 0.00003
Sr3 0.00014 0.00018 0.00041
Sr4 -0.00001 -0.00393 -0.00040
Cd1 0.00061 0.00009 0.00253
Cd2 0.00004 0.00442 -0.00014
Cd3 -0.00040 0.00001 0.00235
Cd4 0.00051 -0.00002 -0.00257

Cl24 moved by -0.01500 -0.00003 -0.00002; energy -133003.363811
Cl1 -0.00003 0.00044 0.00008
Cl2 -0.00001 -0.00048 0.00031
Cl3 -0.00274 -0.00604 -0.00072
Cl4 -0.00127 0.00007 -0.00480
Cl5 0.00073 -0.00002 -0.00014
Cl6 -0.01137 -0.00041 -0.00012
Cl7 -0.00434 -0.00031 0.00557
Cl8 -0.00140 0.00006 0.00002
Cl9 0.00002 -0.00012 -0.00006
Cl10 -0.00297 0.00592 -0.00076
Cl11 0.00003 -0.00042 0.00016
Cl12 -0.00002 0.00055 0.00030
Cl13 0.00003 0.00002 0.00003
Cl14 -0.00001 0.00002 0.00000
Cl15 0.00005 0.00056 0.00024
Cl16 0.00003 0.00060 -0.00007
Cl17 0.00011 -0.00003 -0.00019
Cl18 -0.00013 0.00018 0.00012
Cl19 -0.00014 -0.00034 -0.00040
Cl20 0.00002 0.00058 -0.00024
Cl21 -0.00206 0.00562 0.00049
Cl22 -0.00096 0.00026 0.00474
Cl23 -0.00092 0.00001 0.00007
Cl24 0.11370 -0.00079 -0.00052
Cl25 -0.00464 0.00002 -0.00567
Cl26 0.00134 0.00001 0.00001
Cl27 0.00013 0.00000 -0.00039
Cl28 -0.00373 -0.00630 0.00109
Cl29 0.00000 0.00036 -0.00035
Cl30 0.00007 -0.00046 -0.00024
Cl31 -0.00011 0.00004 0.00004
Cl32 -0.00011 0.00005 -0.00013
Cl33 0.00000 -0.00046 0.00020
Cl34 -0.00005 -0.00058 0.00007
Cl35 -0.00001 -0.00005 -0.00026
Cl36 -0.00013 0.00021 0.00007
Ca1 -0.03662 -0.00069 -0.00658
Ca2 -0.03974 0.00275 0.00798
Ca3 0.00028 0.00002 0.00169
Ca4 0.00005 0.00031 -0.00006
Rb1 0.00136 -0.00001 -0.00010
Rb2 0.00094 -0.00017 -0.00006
Rb3 0.00013 0.00005 0.00010
Rb4 0.00006 0.00002 0.00011
Rb5 0.00115 -0.00010 0.00008
Rb6 0.00139 -0.00001 -0.00016
Rb7 -0.00192 0.00001 -0.00007
Rb8 -0.00138 0.00000 0.00013
Rb9 -0.00014 -0.00002 0.00008
Rb10 -0.00010 -0.00006 0.00009
Rb11 -0.00184 0.00003 0.00002
Rb12 -0.00173 -0.00006 -0.00024
Sr1 -0.00014 0.00046 0.00029
Sr2 -0.00004 -0.00048 -0.00004
Sr3 0.00010 -0.00049 0.00048
Sr4 -0.00012 0.00401 -0.00026
Cd1 -0.00031 0.00008 -0.00249
Cd2 -0.00019 -0.00449 -0.00036
Cd3 0.00018 0.00016 -0.00161
Cd4 -0.00053 -0.00011 0.00244

Cl24 moved by 0.00651 0.01351 0.00001; energy -133003.364381
Cl1 0.00002 -0.00016 -0.00025
Cl2 0.00007 0.00018 -0.00029
Cl3 0.00506 0.00617 0.00115
Cl4 0.00041 -0.00081 0.00217
Cl5 -0.00026 -0.00010 -0.00015
Cl6 0.00456 -0.00010 0.00007
Cl7 0.00193 -0.00072 -0.00231
Cl8 0.00035 -0.00006 0.00000
Cl9 0.00004 -0.00018 -0.00025
Cl10 -0.00213 -0.00001 -0.00021
Cl11 0.00010 0.00002 -0.00026
Cl12 -0.00030 -0.00020 0.00005
Cl13 0.00008 0.00054 -0.00023
Cl14 -0.00004 0.00027 -0.00012
Cl15 -0.00023 0.00043 0.00011
Cl16 -0.00004 0.00022 0.00002
Cl17 0.00009 0.00000 -0.00024
Cl18 0.00007 0.00091 0.00024
Cl19 -0.00002 0.00012 0.00000
Cl20 -0.00018 -0.00015 0.00003
Cl21 -0.00203 0.00051 0.00032
Cl22 0.00021 -0.00085 -0.00206
Cl23 0.00037 -0.00001 0.00002
Cl24 -0.04879 -0.01840 -0.00227
Cl25 0.00185 -0.00087 0.00233
Cl26 -0.00042 -0.00049 -0.00009
Cl27 0.00015 -0.00005 -0.00007
Cl28 0.00558 0.00515 -0.00106
Cl29 0.00003 -0.00009 -0.00005
Cl30 0.00017 0.00014 0.00035
Cl31 -0.00012 0.00019 0.00010
Cl32 -0.00010 0.00011 -0.00012
Cl33 0.00024 0.00077 0.00020
Cl34 0.00005 0.00060 -0.00007
Cl35 0.00000 0.00004 -0.00031
Cl36 -0.00002 0.00083 0.00007
Ca1 0.01833 0.00301 0.00325
Ca2 0.01401 0.00185 -0.00226
Ca3 -0.00018 0.00000 -0.00075
Ca4 -0.00028 -0.00064 -0.00009
Rb1 -0.00055 -0.00004 0.00023
Rb2 -0.00032 -0.00003 -0.00033
Rb3 0.00008 0.00005 0.00016
Rb4 0.00006 0.00002 0.00013
Rb5 -0.00049 0.00010 0.00042
Rb6 -0.00057 0.00000 -0.00053
Rb7 0.00072 0.00341 -0.00182
Rb8 0.00064 -0.00075 -0.00157
Rb9 -0.00010 -0.00001 0.00018
Rb10 -0.00008 -0.00004 0.00005
Rb11 0.00080 -0.00039 0.00154
Rb12 0.00067 0.00441 0.00313
Sr1 -0.00022 -0.00017 0.00035
Sr2 0.00029 -0.00023 -0.00003
Sr3 0.00023 -0.00017 0.00045
Sr4 -0.00033 -0.00443 -0.00030
Cd1 0.00034 0.00045 0.00116
Cd2 0.00018 -0.00085 -0.00017
Cd3 -0.00022 0.00018 0.00107
Cd4 0.00022 0.00031 -0.00109

Cl24 moved by -0.00651 -0.01351 -0.00001; energy -133003.364382
Cl1 0.00002 0.00018 -0.00012
Cl2 -0.00016 -0.00021 0.00027
Cl3 -0.00493 -0.00588 -0.00097
Cl4 -0.00056 0.00089 -0.00201
Cl5 0.00030 0.00006 -0.00018
Cl6 -0.00462 0.00017 -0.00013
Cl7 -0.00205 0.00073 0.00265
Cl8 -0.00069 0.00012 0.00004
Cl9 0.00003 -0.00006 -0.00014
Cl10 0.00213 -0.00003 0.00038
Cl11 -0.00002 -0.00010 0.00008
Cl12 0.00016 0.00038 -0.00007
Cl13 -0.00001 -0.00048 0.00027
Cl14 0.00000 -0.00024 0.00012
Cl15 0.00033 -0.00046 0.00032
Cl16 0.00009 -0.00022 -0.00006
Cl17 0.00013 -0.00010 -0.00018
Cl18 0.00015 -0.00089 -0.00008
Cl19 -0.00015 -0.00015 -0.00035
Cl20 0.00014 0.00032 0.00011
Cl21 0.00195 -0.00036 -0.00016
Cl22 -0.00027 0.00090 0.00136
Cl23 -0.00033 0.00012 0.00004
Cl24 0.04861 0.01839 0.00241
Cl25 -0.00192 0.00095 -0.00222
Cl26 0.00063 0.00048 0.00005
Cl27 0.00014 0.00006 -0.00026
Cl28 -0.00566 -0.00534 0.00130
Cl29 0.00006 0.00023 -0.00016
Cl30 -0.00016 -0.00011 -0.00025
Cl31 -0.00012 -0.00011 -0.00005
Cl32 -0.00010 -0.00001 -0.00015
Cl33 -0.00030 -0.00089 0.00023
Cl34 -0.00010 -0.00075 0.00006
Cl35 -0.00004 -0.00009 -0.00025
Cl36 0.00004 -0.00081 0.00004
Ca1 -0.01769 -0.00328 -0.00326
Ca2 -0.01399 -0.00179 0.00304
Ca3 0.00010 -0.00018 0.00069
Ca4 0.00038 0.00037 0.00002
Rb1 0.00058 0.00008 -0.00046
Rb2 0.00042 -0.00005 0.00035
Rb3 0.00011 0.00008 0.00011
Rb4 0.00006 0.00001 0.00012
Rb5 0.00050 -0.00013 -0.00035
Rb6 0.00060 -0.00004 0.00020
Rb7 -0.00082 -0.00314 0.00143
Rb8 -0.00050 0.00064 0.00153
Rb9 -0.00012 -0.00003 0.00003
Rb10 -0.00009 -0.00010 0.00016
Rb11 -0.00074 0.00046 -0.00144
Rb12 -0.00069 -0.00457 -0.00364
Sr1 -0.00004 0.00043 0.00026
Sr2 -0.00038 0.00015 0.00003
Sr3 0.00001 -0.00014 0.00045
Sr4 0.00020 0.00451 -0.00037
Cd1 -0.00006 -0.00027 -0.00113
Cd2 -0.00033 0.00077 -0.00034
Cd3 -0.00001 -0.00001 -0.00031
Cd4 -0.00021 -0.00045 0.00095

Cl24 moved by 0.00474 0.00006 0.01423; energy -133003.364441
Cl1 -0.00002 0.00026 0.00020
Cl2 -0.00022 -0.00012 0.00023
Cl3 0.00152 0.00301 -0.00088
Cl4 0.00319 0.00003 0.00506
Cl5 -0.00020 0.00001 0.00045
Cl6 0.00350 0.00023 -0.00025
Cl7 -0.00177 -0.00004 -0.00091
Cl8 0.00025 0.00002 0.00050
Cl9 -0.00005 -0.00010 0.00093
Cl10 0.00145 -0.00275 -0.00074
Cl11 -0.00002 -0.00026 0.00031
Cl12 -0.00030 0.00017 0.00026
Cl13 0.00002 -0.00029 0.00026
Cl14 0.00000 -0.00019 0.00025
Cl15 -0.00019 0.00004 -0.00046
Cl16 -0.00004 -0.00012 -0.00018
Cl17 0.00012 -0.00007 0.00037
Cl18 0.00023 -0.00025 -0.00042
Cl19 0.00001 0.00038 0.00028
Cl20 0.00014 -0.00034 0.00048
Cl21 0.00031 -0.00093 -0.00113
Cl22 -0.00228 0.00023 0.00175
Cl23 0.00021 0.00004 0.00056
Cl24 -0.03651 -0.00218 -0.01923
Cl25 0.00468 -0.00003 0.00263
Cl26 -0.00033 -0.00010 0.00146
Cl27 0.00024 0.00000 0.00108
Cl28 0.00045 0.00095 -0.00139
Cl29 0.00012 -0.00030 0.00043
Cl30 0.00018 0.00042 0.00052
Cl31 -0.00012 0.00013 0.00027
Cl32 -0.00010 0.00006 0.00015
Cl33 0.00018 0.00034 -0.00027
Cl34 0.00004 0.00013 -0.00015
Cl35 -0.00001 -0.00002 0.00033
Cl36 0.00010 -0.00012 -0.00030
Ca1 0.02112 0.00039 0.00721
Ca2 0.00348 -0.00030 0.00311
Ca3 -0.00035 -0.00023 -0.00260
Ca4 0.00009 -0.00034 -0.00047
Rb1 -0.00041 0.00040 0.00035
Rb2 -0.00016 -0.00036 0.00011
Rb3 0.00008 0.00005 -0.00044
Rb4 0.00005 0.00002 -0.00046
Rb5 -0.00043 0.00040 0.00012
Rb6 -0.00043 -0.00041 0.00032
Rb7 0.00054 -0.00150 0.00240
Rb8 0.00043 -0.00175 -0.00092
Rb9 -0.00008 0.00010 -0.00050
Rb10 -0.00007 -0.00014 -0.00054
Rb11 0.00067 0.00174 -0.00047
Rb12 0.00050 0.00317 0.00400
Sr1 -0.00005 0.00005 -0.00027
Sr2 -0.00008 0.00006 -0.00038
Sr3 0.00004 -0.00006 -0.00012
Sr4 -0.00004 -0.00117 0.00062
Cd1 0.00089 0.00014 -0.00063
Cd2 -0.00011 0.00142 0.00070
Cd3 -0.00003 0.00009 -0.00128
Cd4 -0.00043 -0.00002 -0.00228

Cl24 moved by -0.00474 -0.00006 -0.01423; energy -133003.364441
Cl1 0.00006 -0.00024 -0.00057
Cl2 0.00013 0.00009 -0.00024
Cl3 -0.00154 -0.00286 0.00103
Cl4 -0.00323 0.00006 -0.00477
Cl5 0.00024 -0.00004 -0.00078
Cl6 -0.00354 -0.00016 0.00020
Cl7 0.00165 0.00006 0.00128
Cl8 -0.00059 0.00005 -0.00046
Cl9 0.00012 -0.00014 -0.00133
Cl10 -0.00145 0.00269 0.00091
Cl11 0.00010 0.00018 -0.00049
Cl12 0.00017 0.00000 -0.00028
Cl13 0.00005 0.00034 -0.00022
Cl14 -0.00004 0.00022 -0.00025
Cl15 0.00029 -0.00008 0.00090
Cl16 0.00008 0.00012 0.00013
Cl17 0.00011 -0.00002 -0.00078
Cl18 0.00000 0.00027 0.00058
Cl19 -0.00018 -0.00040 -0.00063
Cl20 -0.00019 0.00051 -0.00034
Cl21 -0.00036 0.00106 0.00128
Cl22 0.00218 -0.00017 -0.00241
Cl23 -0.00016 0.00007 -0.00049
Cl24 0.03573 0.00226 0.01944
Cl25 -0.00487 0.00009 -0.00256
Cl26 0.00055 0.00009 -0.00154
Cl27 0.00004 0.00001 -0.00142
Cl28 -0.00034 -0.00100 0.00160
Cl29 -0.00002 0.00044 -0.00064
Cl30 -0.00017 -0.00039 -0.00041
Cl31 -0.00011 -0.00005 -0.00022
Cl32 -0.00010 0.00003 -0.00042
Cl33 -0.00024 -0.00046 0.00070
Cl34 -0.00009 -0.00028 0.00013
Cl35 -0.00002 -0.00004 -0.00089
Cl36 -0.00008 0.00014 0.00040
Ca1 -0.02032 -0.00047 -0.00743
Ca2 -0.00306 0.00017 -0.00240
Ca3 0.00027 0.00004 0.00252
Ca4 0.00001 0.00007 0.00038
Rb1 0.00044 -0.00036 -0.00059
Rb2 0.00027 0.00028 -0.00008
Rb3 0.00012 0.00007 0.00070
Rb4 0.00008 0.00001 0.00071
Rb5 0.00042 -0.00042 -0.00004
Rb6 0.00045 0.00038 -0.00066
Rb7 -0.00062 0.00170 -0.00270
Rb8 -0.00030 0.00162 0.00089
Rb9 -0.00014 -0.00015 0.00070
Rb10 -0.00010 0.00001 0.00076
Rb11 -0.00060 -0.00167 0.00060
Rb12 -0.00054 -0.00333 -0.00444
Sr1 -0.00021 0.00021 0.00089
Sr2 -0.00001 -0.00014 0.00037
Sr3 0.00021 -0.00025 0.00101
Sr4 -0.00009 0.00125 -0.00129
Cd1 -0.00062 0.00003 0.00066
Cd2 -0.00004 -0.00149 -0.00121
Cd3 -0.00020 0.00008 0.00204
Cd4 0.00044 -0.00012 0.00215

Cl25 moved by 0.01500 0.00003 0.00002; energy -133003.364512
Cl1 0.00002 0.00007 -0.00019
Cl2 0.00047 0.00011 0.00012
Cl3 0.00045 0.00015 0.00000
Cl4 0.00030 0.00005 0.00019
Cl5 0.00008 -0.00002 -0.00007
Cl6 0.00117 -0.00006 -0.00277
Cl7 0.00185 -0.00002 0.00042
Cl8 0.00224 0.00001 0.00397
Cl9 0.00048 -0.00014 -0.00054
Cl10 0.00047 -0.00006 -0.00006
Cl11 0.00005 -0.00010 -0.00008
Cl12 0.00053 -0.00003 0.00014
Cl13 -0.00002 0.00046 0.00020
Cl14 -0.00002 -0.00002 -0.00002
Cl15 0.00003 -0.00023 0.00023
Cl16 0.00004 0.00007 -0.00003
Cl17 0.00013 0.00002 -0.00021
Cl18 0.00014 0.00041 -0.00009
Cl19 -0.00008 0.00000 -0.00020
Cl20 -0.00115 0.00169 -0.00073
Cl21 -0.00079 0.00085 0.00056
Cl22 -0.00010 0.00004 0.00014
Cl23 -0.00003 0.00005 -0.00005
Cl24 0.00466 -0.00012 0.00354
Cl25 -0.02025 -0.00175 0.00008
Cl26 0.00663 0.00027 -0.00301
Cl27 -0.00015 -0.00001 -0.00009
Cl28 -0.00089 -0.00054 0.00048
Cl29 0.00004 0.00006 -0.00011
Cl30 -0.00095 -0.00159 -0.00077
Cl31 -0.00012 -0.00003 0.00005
Cl32 -0.00010 0.00002 -0.00013
Cl33 0.00011 -0.00053 0.00030
Cl34 -0.00004 -0.00009 -0.00003
Cl35 -0.00003 -0.00007 -0.00031
Cl36 -0.00005 -0.00006 0.00001
Ca1 -0.00266 -0.00014 0.00037
Ca2 0.00424 0.00033 0.00685
Ca3 -0.00004 -0.00009 0.00000
Ca4 0.00011 0.00023 -0.00028
Rb1 0.00238 -0.00170 -0.00028
Rb2 0.00015 0.00014 0.00019
Rb3 0.00013 0.00032 -0.00004
Rb4 0.00014 -0.00023 -0.00006
Rb5 0.00004 -0.00022 0.00022
Rb6 0.00347 0.00283 -0.00016
Rb7 -0.00109 -0.00160 -0.00013
Rb8 0.00001 -0.00022 -0.00015
Rb9 -0.00016 -0.00022 0.00031
Rb10 -0.00013 0.00007 0.00030
Rb11 0.00000 0.00027 -0.00015
Rb12 -0.00103 0.00164 -0.00007
Sr1 -0.00013 0.00014 0.00034
Sr2 -0.00015 -0.00038 -0.00020
Sr3 0.00012 -0.00017 0.00048
Sr4 -0.00003 0.00021 -0.00018
Cd1 -0.00316 0.00017 -0.00045
Cd2 -0.00015 -0.00034 -0.00011
Cd3 -0.00009 0.00009 0.00031
Cd4 0.00294 0.00003 -0.00808

Cl25 moved by -0.01500 -0.00003 -0.00002; energy -133003.364511
Cl1 0.00003 -0.00004 -0.00018
Cl2 -0.00056 -0.00013 -0.00014
Cl3 -0.00047 0.00001 0.00016
Cl4 -0.00043 0.00004 -0.00001
Cl5 -0.00004 -0.00002 -0.00027
Cl6 -0.00125 0.00013 0.00276
Cl7 -0.00200 0.00004 -0.00008
Cl8 -0.00257 0.00006 -0.00400
Cl9 -0.00041 -0.00011 0.00014
Cl10 -0.00046 0.00000 0.00024
Cl11 0.00003 0.00002 -0.00010
Cl12 -0.00066 0.00019 -0.00017
Cl13 0.00009 -0.00041 -0.00016
Cl14 -0.00002 0.00005 0.00001
Cl15 0.00007 0.00019 0.00019
Cl16 0.00001 -0.00007 0.00000
Cl17 0.00010 -0.00012 -0.00020
Cl18 0.00009 -0.00039 0.00026
Cl19 -0.00010 -0.00002 -0.00015
Cl20 0.00110 -0.00157 0.00089
Cl21 0.00071 -0.00071 -0.00042
Cl22 0.00002 0.00001 -0.00083
Cl23 0.00007 0.00005 0.00011
Cl24 -0.00448 0.00010 -0.00349
Cl25 0.02054 0.00188 0.00003
Cl26 -0.00633 -0.00028 0.00288
Cl27 0.00043 0.00002 -0.00025
Cl28 0.00097 0.00048 -0.00029
Cl29 0.00006 0.00008 -0.00009
Cl30 0.00095 0.00167 0.00090
Cl31 -0.00011 0.00011 -0.00001
Cl32 -0.00010 0.00008 -0.00014
Cl33 -0.00017 0.00042 0.00013
Cl34 -0.00001 -0.00006 0.00002
Cl35 0.00000 0.00002 -0.00025
Cl36 0.00006 0.00009 0.00010
Ca1 0.00283 0.00005 -0.00050
Ca2 -0.00414 -0.00045 -0.00624
Ca3 -0.00004 -0.00009 -0.00007
Ca4 -0.00001 -0.00051 0.00020
Rb1 -0.00244 0.00188 0.00004
Rb2 -0.00004 -0.00023 -0.00017
Rb3 0.00006 -0.00020 0.00031
Rb4 -0.00002 0.00025 0.00031
Rb5 -0.00004 0.00019 -0.00015
Rb6 -0.00358 -0.00305 -0.00018
Rb7 0.00102 0.00167 -0.00009
Rb8 0.00012 0.00009 0.00010
Rb9 -0.00006 0.00017 -0.00010
Rb10 -0.00003 -0.00020 -0.00008
Rb11 0.00007 -0.00017 0.00023
Rb12 0.00101 -0.00161 -0.00023
Sr1 -0.00014 0.00012 0.00028
Sr2 0.00007 0.00032 0.00020
Sr3 0.00013 -0.00014 0.00041
Sr4 -0.00010 -0.00013 -0.00050
Cd1 0.00343 0.00001 0.00049
Cd2 0.00000 0.00028 -0.00040
Cd3 -0.00014 0.00008 0.00045
Cd4 -0.00309 -0.00017 0.00805

Cl25 moved by 0.00651 0.01351 0.00001; energy -133003.364500
Cl1 0.00002 0.00004 -0.00014
Cl2 0.00006 0.00012 -0.00010
Cl3 0.00011 0.00021 0.00018
Cl4 0.00007 -0.00003 0.00016
Cl5 0.00006 -0.00007 -0.00010
Cl6 0.00026 -0.00077 -0.00103
Cl7 0.00077 -0.00050 0.00022
Cl8 0.00105 -0.00099 0.00182
Cl9 0.00025 -0.00020 -0.00031
Cl10 0.00034 0.00004 -0.00015
Cl11 0.00004 -0.00009 -0.00009
Cl12 0.00031 0.00012 0.00024
Cl13 0.00042 0.00093 0.00020
Cl14 -0.00004 0.00006 0.00001
Cl15 0.00008 0.00064 0.00022
Cl16 0.00011 0.00033 0.00029
Cl17 0.00022 0.00025 -0.00043
Cl18 0.00061 0.00083 -0.00019
Cl19 -0.00009 -0.00001 -0.00020
Cl20 0.00016 0.00537 -0.00477
Cl21 0.00015 0.00303 0.00320
Cl22 -0.00003 -0.00016 0.00010
Cl23 -0.00001 0.00000 0.00002
Cl24 0.00204 -0.00098 0.00145
Cl25 -0.01020 -0.01934 0.00018
Cl26 0.00302 -0.00075 -0.00139
Cl27 0.00002 -0.00039 -0.00012
Cl28 -0.00086 0.00179 -0.00318
Cl29 0.00004 0.00005 -0.00004
Cl30 -0.00108 0.00323 0.00358
Cl31 -0.00062 0.00046 0.00001
Cl32 -0.00012 0.00010 -0.00013
Cl33 -0.00031 0.00063 0.00014
Cl34 0.00004 0.00017 -0.00023
Cl35 0.00004 0.00025 0.00001
Cl36 -0.00048 0.00036 0.00010
Ca1 -0.00102 0.00024 0.00018
Ca2 0.00213 0.00292 0.00441
Ca3 -0.00004 0.00001 -0.00005
Ca4 0.00021 -0.00158 -0.00009
Rb1 -0.00064 0.00242 0.00000
Rb2 0.00026 0.00005 -0.00017
Rb3 0.00034 0.00021 0.00027
Rb4 -0.00015 -0.00006 -0.00023
Rb5 -0.00021 -0.00006 0.00032
Rb6 0.00419 0.00506 -0.00005
Rb7 -0.00198 -0.00132 -0.00007
Rb8 -0.00015 -0.00013 -0.00026
Rb9 -0.00040 -0.00008 0.00038
Rb10 0.00013 0.00004 -0.00005
Rb11 0.00023 0.00016 0.00014
Rb12 0.00102 0.00014 -0.00010
Sr1 -0.00006 0.00004 0.00051
Sr2 -0.00030 -0.00185 -0.00005
Sr3 0.00017 -0.00026 0.00019
Sr4 0.00012 -0.00129 -0.00021
Cd1 -0.00138 0.00038 -0.00015
Cd2 -0.00029 -0.00167 -0.00024
Cd3 -0.00009 0.00018 0.00025
Cd4 0.00150 0.00172 -0.00447

Cl25 moved by -0.00651 -0.01351 -0.00001; energy -133003.364496
Cl1 0.00002 -0.00002 -0.00023
Cl2 -0.00015 -0.00015 0.00008
Cl3 -0.00014 -0.00006 -0.00003
Cl4 -0.00021 0.00012 0.00002
Cl5 -0.00002 0.00004 -0.00023
Cl6 -0.00033 0.00084 0.00097
Cl7 -0.00089 0.00052 0.00012
Cl8 -0.00135 0.00107 -0.00177
Cl9 -0.00017 -0.00005 -0.00008
Cl10 -0.00033 -0.00010 0.00033
Cl11 0.00004 0.00001 -0.00009
Cl12 -0.00045 0.00006 -0.00027
Cl13 -0.00035 -0.00087 -0.00016
Cl14 0.00000 -0.00003 -0.00001
Cl15 0.00001 -0.00067 0.00021
Cl16 -0.00007 -0.00032 -0.00032
Cl17 0.00001 -0.00035 0.00002
Cl18 -0.00038 -0.00082 0.00036
Cl19 -0.00008 -0.00001 -0.00016
Cl20 -0.00020 -0.00515 0.00480
Cl21 -0.00022 -0.00283 -0.00299
Cl22 -0.00004 0.00020 -0.00079
Cl23 0.00006 0.00011 0.00004
Cl24 -0.00196 0.00095 -0.00149
Cl25 0.01068 0.01986 -0.00007
Cl26 -0.00283 0.00073 0.00134
Cl27 0.00027 0.00040 -0.00022
Cl28 0.00095 -0.00188 0.00344
Cl29 0.00006 0.00009 -0.00016
Cl30 0.00111 -0.00319 -0.00353
Cl31 0.00039 -0.00038 0.00004
Cl32 -0.00007 0.00000 -0.00014
Cl33 0.00025 -0.00075 0.00029
Cl34 -0.00009 -0.00032 0.00022
Cl35 -0.00008 -0.00031 -0.00056
Cl36 0.00049 -0.00034 0.00000
Ca1 0.00120 -0.00034 -0.00030
Ca2 -0.00197 -0.00309 -0.00384
Ca3 -0.00004 -0.00019 -0.00001
Ca4 -0.00011 0.00131 0.00001
Rb1 0.00061 -0.00233 -0.00024
Rb2 -0.00015 -0.00013 0.00020
Rb3 -0.00015 -0.00009 -0.00001
Rb4 0.00027 0.00009 0.00048
Rb5 0.00021 0.00003 -0.00024
Rb6 -0.00456 -0.00550 -0.00029
Rb7 0.00190 0.00140 -0.00015
Rb8 0.00028 0.00000 0.00021
Rb9 0.00018 0.00004 -0.00018
Rb10 -0.00029 -0.00017 0.00027
Rb11 -0.00017 -0.00007 -0.00005
Rb12 -0.00106 -0.00012 -0.00020
Sr1 -0.00021 0.00022 0.00011
Sr2 0.00022 0.00177 0.00005
Sr3 0.00007 -0.00004 0.00070
Sr4 -0.00026 0.00137 -0.00047
Cd1 0.00166 -0.00021 0.00019
Cd2 0.00015 0.00159 -0.00027
Cd3 -0.00014 -0.00001 0.00050
Cd4 -0.00157 -0.00192 0.00455

Cl25 moved by 0.00474 0.00006 0.01423; energy -133003.363958
Cl1 0.00001 0.00028 0.00084
Cl2 0.00011 -0.00086 -0.00038
Cl3 0.00006 0.00049 -0.00034
Cl4 -0.00002 0.00005 0.00152
Cl5 0.00039 -0.00001 0.00106
Cl6 -0.00472 0.00017 0.00281
Cl7 0.00033 0.00004 -0.00331
Cl8 0.01076 -0.00011 0.00687
Cl9 0.00055 -0.00009 0.00229
Cl10 0.00011 -0.00073 -0.00033
Cl11 0.00005 -0.00028 0.00091
Cl12 0.00018 0.00084 -0.00045
Cl13 0.00009 0.00018 -0.00066
Cl14 -0.00001 0.00000 0.00069
Cl15 -0.00004 0.00004 -0.00202
Cl16 0.00008 0.00033 0.00119
Cl17 0.00014 -0.00030 0.00086
Cl18 0.00020 0.00021 -0.00061
Cl19 -0.00010 -0.00005 0.00064
Cl20 -0.00116 -0.01050 0.00351
Cl21 0.00036 0.00623 0.00196
Cl22 0.00054 0.00013 0.00589
Cl23 -0.00027 0.00004 0.00113
Cl24 0.00693 -0.00025 0.00191
Cl25 -0.00689 -0.00053 -0.09707
Cl26 -0.00701 -0.00029 0.00026
Cl27 0.00010 0.00003 0.00068
Cl28 0.00048 -0.00611 0.00320
Cl29 0.00000 0.00012 0.00078
Cl30 -0.00123 0.00997 0.00363
Cl31 -0.00023 0.00010 -0.00001
Cl32 -0.00011 0.00000 0.00060
Cl33 -0.00006 -0.00013 -0.00175
Cl34 0.00002 -0.00042 0.00095
Cl35 0.00000 0.00033 0.00090
Cl36 -0.00004 0.00007 -0.00007
Ca1 -0.00031 0.00003 0.00150
Ca2 0.00544 0.00133 0.03226
Ca3 -0.00006 -0.00008 -0.00258
Ca4 -0.00002 -0.00221 0.00107
Rb1 0.00128 -0.00110 0.00252
Rb2 0.00043 -0.00062 -0.00119
Rb3 -0.00024 0.00070 -0.00125
Rb4 -0.00025 -0.00057 -0.00130
Rb5 0.00047 0.00049 -0.00100
Rb6 0.00159 0.00142 0.00260
Rb7 -0.00077 -0.00079 0.00258
Rb8 -0.00039 -0.00047 -0.00093
Rb9 0.00027 0.00023 -0.00085
Rb10 0.00029 -0.00026 -0.00099
Rb11 -0.00050 0.00058 -0.00103
Rb12 -0.00047 0.00068 0.00249
Sr1 -0.00018 0.00024 -0.00156
Sr2 -0.00005 0.00175 0.00115
Sr3 0.00012 -0.00034 -0.00149
Sr4 -0.00014 0.00191 0.00076
Cd1 -0.00122 0.00015 0.00134
Cd2 0.00002 -0.00211 0.00072
Cd3 0.00015 0.00014 -0.00355
Cd4 -0.00504 -0.00011 0.03068

Cl25 moved by -0.00474 -0.00006 -0.01423; energy -133003.363959
Cl1 0.00004 -0.00025 -0.00120
Cl2 -0.00021 0.00084 0.00037
Cl3 -0.00008 -0.00034 0.00048
Cl4 -0.00012 0.00004 -0.00134
Cl5 -0.00034 -0.00002 -0.00138
Cl6 0.00459 -0.00010 -0.00285
Cl7 -0.00043 -0.00002 0.00366
Cl8 -0.01135 0.00017 -0.00702
Cl9 -0.00049 -0.00016 -0.00268
Cl10 -0.00010 0.00067 0.00050
Cl11 0.00003 0.00019 -0.00108
Cl12 -0.00032 -0.00067 0.00043
Cl13 -0.00002 -0.00012 0.00071
Cl14 -0.00003 0.00003 -0.00070
Cl15 0.00013 -0.00007 0.00244
Cl16 -0.00003 -0.00033 -0.00123
Cl17 0.00009 0.00021 -0.00126
Cl18 0.00002 -0.00019 0.00076
Cl19 -0.00007 0.00003 -0.00099
Cl20 0.00114 0.01081 -0.00340
Cl21 -0.00043 -0.00599 -0.00181
Cl22 -0.00060 -0.00008 -0.00647
Cl23 0.00030 0.00006 -0.00106
Cl24 -0.00673 0.00023 -0.00191
Cl25 0.00574 0.00042 0.09713
Cl26 0.00723 0.00028 -0.00029
Cl27 0.00018 -0.00002 -0.00094
Cl28 -0.00040 0.00594 -0.00296
Cl29 0.00010 0.00002 -0.00098
Cl30 0.00126 -0.01008 -0.00355
Cl31 0.00000 -0.00002 0.00007
Cl32 -0.00009 0.00010 -0.00087
Cl33 0.00001 0.00001 0.00218
Cl34 -0.00007 0.00027 -0.00097
Cl35 -0.00003 -0.00038 -0.00145
Cl36 0.00005 -0.00005 0.00017
Ca1 0.00047 -0.00012 -0.00159
Ca2 -0.00479 -0.00129 -0.02879
Ca3 -0.00002 -0.00010 0.00250
Ca4 0.00012 0.00194 -0.00116
Rb1 -0.00126 0.00116 -0.00275
Rb2 -0.00031 0.00053 0.00121
Rb3 0.00043 -0.00058 0.00152
Rb4 0.00037 0.00060 0.00154
Rb5 -0.00046 -0.00051 0.00108
Rb6 -0.00159 -0.00148 -0.00292
Rb7 0.00070 0.00088 -0.00278
Rb8 0.00051 0.00033 0.00089
Rb9 -0.00049 -0.00027 0.00104
Rb10 -0.00046 0.00013 0.00119
Rb11 0.00056 -0.00048 0.00112
Rb12 0.00044 -0.00066 -0.00277
Sr1 -0.00008 0.00002 0.00217
Sr2 -0.00004 -0.00182 -0.00116
Sr3 0.00012 0.00003 0.00238
Sr4 0.00001 -0.00182 -0.00142
Cd1 0.00153 0.00003 -0.00134
Cd2 -0.00017 0.00201 -0.00121
Cd3 -0.00037 0.00003 0.00426
Cd4 0.00580 0.00001 -0.03356

Cl26 moved by 0.01500 0.00003 0.00002; energy -133003.364064
Cl1 0.00002 0.00086 -0.00062
Cl2 0.00451 0.01076 -0.00093
Cl3 -0.00012 0.00057 0.00043
Cl4 -0.00004 0.00006 0.00080
Cl5 0.00163 0.00001 -0.00020
Cl6 0.00116 0.00004 -0.00003
Cl7 0.00649 -0.00020 0.00991
Cl8 0.00226 0.00002 0.00004
Cl9 0.00249 -0.00035 -0.01112
Cl10 -0.00007 -0.00056 0.00039
Cl11 0.00016 -0.00086 -0.00052
Cl12 0.00445 -0.01098 -0.00072
Cl13 0.00012 0.00016 0.00002
Cl14 -0.00001 0.00001 -0.00002
Cl15 0.00001 -0.00057 0.00017
Cl16 0.00003 -0.00002 -0.00008
Cl17 0.00009 -0.00069 -0.00018
Cl18 0.00011 -0.00002 0.00006
Cl19 -0.00008 -0.00047 0.00018
Cl20 0.00517 -0.01105 0.00069
Cl21 -0.00009 -0.00048 -0.00028
Cl22 -0.00005 0.00002 -0.00089
Cl23 -0.00118 0.00004 -0.00009
Cl24 -0.00119 0.00000 -0.00008
Cl25 0.00639 0.00015 -0.00951
Cl26 -0.08013 0.00054 0.00017
Cl27 0.00266 -0.00013 0.01077
Cl28 -0.00003 0.00048 -0.00031
Cl29 0.00008 0.00061 0.00026
Cl30 0.00378 0.01013 0.00093
Cl31 0.00007 0.00016 0.00004
Cl32 -0.00009 0.00007 -0.00012
Cl33 -0.00004 0.00064 0.00026
Cl34 -0.00002 -0.00007 -0.00006
Cl35 -0.00006 0.00074 -0.00022
Cl36 0.00002 -0.00001 0.00003
Ca1 0.00090 0.00007 -0.00311
Ca2 0.00082 0.00010 0.00351
Ca3 -0.00044 -0.00019 -0.00284
Ca4 0.00044 -0.00577 0.00004
Rb1 -0.00191 0.00003 -0.00004
Rb2 0.00009 -0.00006 0.00009
Rb3 -0.00142 -0.00001 0.00020
Rb4 -0.00135 -0.00002 0.00003
Rb5 -0.00002 0.00001 0.00006
Rb6 -0.00188 -0.00001 -0.00021
Rb7 0.00182 0.00005 -0.00010
Rb8 0.00006 -0.00007 0.00000
Rb9 0.00215 -0.00001 0.00015
Rb10 0.00187 -0.00015 0.00000
Rb11 0.00004 0.00005 0.00011
Rb12 0.00199 -0.00007 -0.00009
Sr1 -0.00012 0.00068 0.00032
Sr2 0.00030 0.00522 -0.00013
Sr3 0.00010 -0.00073 0.00042
Sr4 -0.00008 -0.00050 -0.00032
Cd1 0.02161 0.00020 -0.00257
Cd2 -0.00008 0.00053 -0.00017
Cd3 -0.00065 0.00006 0.00368
Cd4 0.01728 0.00094 0.00178

Cl26 moved by -0.01500 -0.00003 -0.00002; energy -133003.364062
Cl1 0.00002 -0.00083 0.00025
Cl2 -0.00455 -0.01060 0.00090
Cl3 0.00009 -0.00042 -0.00027
Cl4 -0.00010 0.00003 -0.00063
Cl5 -0.00159 -0.00004 -0.00013
Cl6 -0.00124 0.00003 -0.00001
Cl7 -0.00649 0.00022 -0.00935
Cl8 -0.00260 0.00005 0.00002
Cl9 -0.00241 0.00011 0.01058
Cl10 0.00007 0.00050 -0.00022
Cl11 -0.00008 0.00078 0.00034
Cl12 -0.00454 0.01097 0.00068
Cl13 -0.00005 -0.00011 0.00003
Cl14 -0.00004 0.00002 0.00001
Cl15 0.00009 0.00054 0.00026
Cl16 0.00002 0.00003 0.00004
Cl17 0.00014 0.00059 -0.00024
Cl18 0.00012 0.00003 0.00009
Cl19 -0.00009 0.00045 -0.00053
Cl20 -0.00528 0.01142 -0.00057
Cl21 0.00003 0.00065 0.00043
Cl22 -0.00002 0.00003 0.00022
Cl23 0.00122 0.00006 0.00015
Cl24 0.00128 -0.00002 0.00002
Cl25 -0.00658 -0.00010 0.00983
Cl26 0.08025 -0.00043 0.00072
Cl27 -0.00238 0.00014 -0.01126
Cl28 0.00012 -0.00056 0.00052
Cl29 0.00002 -0.00047 -0.00047
Cl30 -0.00381 -0.01027 -0.00084
Cl31 -0.00030 -0.00007 0.00001
Cl32 -0.00011 0.00003 -0.00015
Cl33 -0.00001 -0.00075 0.00018
Cl34 -0.00003 -0.00008 0.00004
Cl35 0.00002 -0.00079 -0.00034
Cl36 -0.00001 0.00003 0.00007
Ca1 -0.00070 -0.00017 0.00298
Ca2 -0.00062 -0.00022 -0.00280
Ca3 0.00036 0.00000 0.00277
Ca4 -0.00034 0.00550 -0.00012
Rb1 0.00195 0.00000 -0.00020
Rb2 0.00002 -0.00003 -0.00007
Rb3 0.00161 0.00014 0.00007
Rb4 0.00148 0.00004 0.00022
Rb5 0.00002 -0.00003 0.00002
Rb6 0.00189 -0.00001 -0.00012
Rb7 -0.00191 0.00003 -0.00011
Rb8 0.00007 -0.00006 -0.00004
Rb9 -0.00237 -0.00001 0.00002
Rb10 -0.00204 0.00000 0.00019
Rb11 0.00002 0.00005 -0.00002
Rb12 -0.00204 0.00009 -0.00020
Sr1 -0.00015 -0.00042 0.00030
Sr2 -0.00040 -0.00531 0.00012
Sr3 0.00014 0.00042 0.00047
Sr4 -0.00005 0.00058 -0.00035
Cd1 -0.01856 -0.00005 0.00211
Cd2 -0.00007 -0.00061 -0.00034
Cd3 0.00042 0.00011 -0.00292
Cd4 -0.01994 -0.00119 -0.00238

Cl26 moved by 0.00651 0.01351 0.00001; energy -133003.364425
Cl1 0.00010 0.00031 -0.00046
Cl2 0.00554 0.00810 -0.00091
Cl3 0.00011 0.00025 0.00042
Cl4 -0.00006 -0.00001 0.00040
Cl5 0.00074 -0.00008 -0.00018
Cl6 0.00051 -0.00004 -0.00004
Cl7 0.00280 -0.00097 0.00447
Cl8 0.00090 -0.00058 0.00003
Cl9 0.00104 -0.00116 -0.00490
Cl10 -0.00017 -0.00024 0.00007
Cl11 0.00006 -0.00044 -0.00023
Cl12 -0.00192 -0.00105 0.00014
Cl13 0.00011 0.00105 -0.00012
Cl14 -0.00001 0.00007 -0.00004
Cl15 -0.00024 0.00034 0.00015
Cl16 0.00001 0.00005 -0.00002
Cl17 -0.00002 0.00015 -0.00017
Cl18 0.00004 0.00044 0.00028
Cl19 -0.00014 -0.00025 -0.00008
Cl20 -0.00159 -0.00165 -0.00003
Cl21 -0.00025 -0.00017 0.00010
Cl22 -0.00004 -0.00004 -0.00061
Cl23 -0.00052 -0.00005 -0.00001
Cl24 -0.00051 -0.00048 -0.00013
Cl25 0.00302 -0.00077 -0.00447
Cl26 -0.03414 -0.01906 -0.00035
Cl27 0.00129 -0.00109 0.00488
Cl28 0.00013 0.00018 -0.00023
Cl29 0.00011 0.00031 0.00013
Cl30 0.00479 0.00785 0.00094
Cl31 0.00001 0.00097 0.00002
Cl32 -0.00009 0.00025 -0.00008
Cl33 0.00023 0.00093 0.00028
Cl34 -0.00001 -0.00002 -0.00003
Cl35 0.00007 0.00081 -0.00024
Cl36 0.00001 0.00013 -0.00002
Ca1 0.00049 0.00034 -0.00139
Ca2 0.00042 0.00036 0.00183
Ca3 -0.00022 0.00001 -0.00130
Ca4 -0.00001 -0.00521 -0.00009
Rb1 -0.00083 0.00003 -0.00045
Rb2 0.00007 -0.00005 0.00005
Rb3 -0.00061 0.00009 0.00057
Rb4 -0.00057 0.00002 -0.00029
Rb5 -0.00001 -0.00002 0.00005
Rb6 -0.00081 -0.00006 0.00017
Rb7 0.00079 0.00361 0.00232
Rb8 0.00007 -0.00005 -0.00006
Rb9 0.00088 -0.00006 0.00112
Rb10 0.00077 -0.00060 -0.00139
Rb11 0.00004 0.00006 0.00013
Rb12 0.00092 0.00364 -0.00236
Sr1 -0.00003 0.00021 0.00035
Sr2 0.00040 -0.00027 -0.00013
Sr3 0.00003 -0.00058 0.00047
Sr4 -0.00035 -0.00055 -0.00027
Cd1 0.00826 0.00224 -0.00089
Cd2 0.00021 -0.00008 -0.00014
Cd3 -0.00035 0.00022 0.00183
Cd4 0.00855 0.00266 0.00087

Cl26 moved by -0.00651 -0.01351 -0.00001; energy -133003.364423
Cl1 -0.00006 -0.00029 0.00009
Cl2 -0.00549 -0.00797 0.00087
Cl3 -0.00013 -0.00011 -0.00027
Cl4 -0.00008 0.00010 -0.00022
Cl5 -0.00070 0.00005 -0.00015
Cl6 -0.00059 0.00011 -0.00001
Cl7 -0.00291 0.00097 -0.00410
Cl8 -0.00124 0.00064 0.00001
Cl9 -0.00099 0.00090 0.00452
Cl10 0.00018 0.00018 0.00010
Cl11 0.00002 0.00036 0.00006
Cl12 0.00177 0.00127 -0.00016
Cl13 -0.00005 -0.00100 0.00016
Cl14 -0.00003 -0.00004 0.00003
Cl15 0.00034 -0.00037 0.00028
Cl16 0.00004 -0.00004 -0.00002
Cl17 0.00025 -0.00024 -0.00024
Cl18 0.00018 -0.00042 -0.00012
Cl19 -0.00003 0.00023 -0.00027
Cl20 0.00157 0.00178 0.00017
Cl21 0.00018 0.00034 0.00005
Cl22 -0.00003 0.00009 -0.00007
Cl23 0.00056 0.00015 0.00007
Cl24 0.00060 0.00047 0.00008
Cl25 -0.00311 0.00084 0.00461
Cl26 0.03443 0.01906 0.00007
Cl27 -0.00098 0.00112 -0.00520
Cl28 -0.00005 -0.00026 0.00044
Cl29 -0.00002 -0.00016 -0.00034
Cl30 -0.00491 -0.00797 -0.00086
Cl31 -0.00023 -0.00089 0.00003
Cl32 -0.00011 -0.00015 -0.00020
Cl33 -0.00029 -0.00105 0.00016
Cl34 -0.00004 -0.00013 0.00001
Cl35 -0.00011 -0.00087 -0.00032
Cl36 0.00000 -0.00010 0.00013
Ca1 -0.00031 -0.00044 0.00128
Ca2 -0.00020 -0.00047 -0.00111
Ca3 0.00014 -0.00019 0.00123
Ca4 0.00010 0.00494 0.00001
Rb1 0.00086 0.00001 0.00021
Rb2 0.00004 -0.00004 -0.00003
Rb3 0.00080 0.00004 -0.00030
Rb4 0.00070 0.00000 0.00054
Rb5 0.00001 -0.00001 0.00003
Rb6 0.00084 0.00003 -0.00051
Rb7 -0.00089 -0.00337 -0.00237
Rb8 0.00006 -0.00008 0.00002
Rb9 -0.00109 0.00006 -0.00096
Rb10 -0.00095 0.00045 0.00159
Rb11 0.00003 0.00004 -0.00005
Rb12 -0.00096 -0.00381 0.00225
Sr1 -0.00023 0.00005 0.00027
Sr2 -0.00049 0.00019 0.00013
Sr3 0.00022 0.00028 0.00042
Sr4 0.00022 0.00063 -0.00041
Cd1 -0.00763 -0.00219 0.00087
Cd2 -0.00036 0.00001 -0.00037
Cd3 0.00012 -0.00005 -0.00109
Cd4 -0.00898 -0.00267 -0.00107

Cl26 moved by 0.00474 0.00006 0.01423; energy -133003.364454
Cl1 -0.00003 -0.00019 0.00013
Cl2 0.00086 0.00248 -0.00144
Cl3 0.00014 0.00048 0.00058
Cl4 0.00005 0.00007 0.00141
Cl5 0.00043 -0.00004 0.00031
Cl6 0.00035 0.00005 0.00047
Cl7 0.00488 -0.00009 0.00445
Cl8 0.00063 0.00003 -0.00071
Cl9 -0.00257 -0.00010 0.00170
Cl10 0.00012 -0.00049 0.00051
Cl11 -0.00001 0.00018 0.00019
Cl12 0.00075 -0.00241 -0.00146
Cl13 0.00010 0.00028 -0.00048
Cl14 -0.00002 -0.00001 0.00027
Cl15 0.00020 -0.00039 -0.00021
Cl16 0.00004 -0.00002 0.00062
Cl17 0.00023 -0.00039 -0.00040
Cl18 0.00007 0.00033 0.00033
Cl19 -0.00003 -0.00045 0.00036
Cl20 0.00211 -0.00421 -0.00099
Cl21 -0.00026 0.00021 0.00034
Cl22 -0.00012 0.00003 0.00056
Cl23 -0.00033 0.00008 0.00059
Cl24 -0.00038 -0.00007 0.00149
Cl25 -0.00077 -0.00003 -0.00181
Cl26 -0.02518 -0.00003 -0.02113
Cl27 0.00470 -0.00005 0.00868
Cl28 -0.00013 -0.00010 0.00031
Cl29 0.00013 0.00057 0.00040
Cl30 0.00174 0.00416 -0.00073
Cl31 -0.00007 0.00013 -0.00032
Cl32 -0.00010 0.00017 0.00003
Cl33 -0.00023 -0.00006 -0.00024
Cl34 0.00000 -0.00007 0.00053
Cl35 -0.00015 0.00008 -0.00047
Cl36 0.00002 -0.00003 0.00025
Ca1 -0.00031 0.00005 -0.00244
Ca2 0.00098 -0.00006 -0.00007
Ca3 -0.00032 -0.00019 -0.00289
Ca4 0.00012 -0.00191 0.00089
Rb1 -0.00059 -0.00033 0.00026
Rb2 0.00007 -0.00002 -0.00055
Rb3 -0.00035 0.00036 0.00039
Rb4 -0.00039 -0.00031 0.00028
Rb5 -0.00002 -0.00005 -0.00049
Rb6 -0.00058 0.00034 0.00022
Rb7 0.00054 0.00248 0.00326
Rb8 0.00006 -0.00009 -0.00060
Rb9 0.00065 0.00114 0.00030
Rb10 0.00052 -0.00162 -0.00050
Rb11 0.00005 0.00014 -0.00056
Rb12 0.00057 -0.00228 0.00298
Sr1 -0.00014 0.00027 -0.00019
Sr2 0.00010 0.00160 0.00091
Sr3 0.00012 -0.00029 -0.00011
Sr4 -0.00014 -0.00017 -0.00077
Cd1 0.00112 0.00017 0.00275
Cd2 0.00003 0.00012 -0.00067
Cd3 -0.00014 0.00007 -0.00081
Cd4 0.01087 0.00049 0.00426

Cl26 moved by -0.00474 -0.00006 -0.01423; energy -133003.364454
Cl1 0.00007 0.00021 -0.00050
Cl2 -0.00098 -0.00254 0.00142
Cl3 -0.00016 -0.00032 -0.00042
Cl4 -0.00019 0.00002 -0.00124
Cl5 -0.00040 0.00001 -0.00064
Cl6 -0.00043 0.00002 -0.00052
Cl7 -0.00489 0.00011 -0.00404
Cl8 -0.00097 0.00004 0.00075
Cl9 0.00268 -0.00014 -0.00206
Cl10 -0.00011 0.00043 -0.00033
Cl11 0.00009 -0.00026 -0.00037
Cl12 -0.00092 0.00262 0.00142
Cl13 -0.00003 -0.00022 0.00052
Cl14 -0.00002 0.00005 -0.00028
Cl15 -0.00010 0.00036 0.00064
Cl16 0.00001 0.00002 -0.00066
Cl17 0.00000 0.00030 -0.00001
Cl18 0.00016 -0.00030 -0.00017
Cl19 -0.00014 0.00043 -0.00072
Cl20 -0.00215 0.00440 0.00114
Cl21 0.00019 -0.00004 -0.00018
Cl22 0.00004 0.00002 -0.00124
Cl23 0.00038 0.00003 -0.00052
Cl24 0.00046 0.00005 -0.00150
Cl25 0.00071 0.00009 0.00190
Cl26 0.02597 -0.00002 0.02093
Cl27 -0.00455 0.00006 -0.00921
Cl28 0.00021 0.00002 -0.00010
Cl29 -0.00003 -0.00043 -0.00061
Cl30 -0.00173 -0.00415 0.00085
Cl31 -0.00017 -0.00004 0.00037
Cl32 -0.00010 -0.00007 -0.00030
Cl33 0.00017 -0.00006 0.00066
Cl34 -0.00005 -0.00008 -0.00055
Cl35 0.00011 -0.00013 -0.00008
Cl36 -0.00001 0.00006 -0.00015
Ca1 0.00048 -0.00015 0.00232
Ca2 -0.00075 -0.00005 0.00080
Ca3 0.00024 0.00001 0.00284
Ca4 -0.00002 0.00165 -0.00098
Rb1 0.00063 0.00037 -0.00049
Rb2 0.00004 -0.00006 0.00058
Rb3 0.00055 -0.00024 -0.00013
Rb4 0.00052 0.00033 -0.00004
Rb5 0.00002 0.00002 0.00057
Rb6 0.00060 -0.00037 -0.00055
Rb7 -0.00063 -0.00225 -0.00336
Rb8 0.00006 -0.00004 0.00056
Rb9 -0.00087 -0.00114 -0.00016
Rb10 -0.00069 0.00148 0.00069
Rb11 0.00001 -0.00004 0.00065
Rb12 -0.00063 0.00217 -0.00319
Sr1 -0.00013 -0.00001 0.00080
Sr2 -0.00019 -0.00169 -0.00091
Sr3 0.00013 -0.00001 0.00100
Sr4 0.00001 0.00025 0.00010
Cd1 -0.00093 0.00001 -0.00272
Cd2 -0.00018 -0.00019 0.00017
Cd3 -0.00009 0.00010 0.00155
Cd4 -0.01129 -0.00064 -0.00427

Cl27 moved by 0.01500 0.00003 0.00002; energy -133003.364512
Cl1 0.00055 -0.00012 -0.00035
Cl2 0.00054 -0.00017 0.00012
Cl3 0.00000 0.00004 0.00009
Cl4 -0.00011 0.00007 0.00043
Cl5 0.00448 -0.00009 0.00283
Cl6 -0.00005 0.00004 -0.00010
Cl7 0.00039 0.00000 -0.00019
Cl8 0.00673 0.00012 -0.00312
Cl9 0.00174 -0.00011 -0.00001
Cl10 0.00000 0.00000 0.00008
Cl11 0.00054 0.00016 -0.00019
Cl12 0.00051 0.00024 0.00013
Cl13 0.00002 0.00013 0.00007
Cl14 -0.00002 0.00007 -0.00004
Cl15 0.00006 -0.00008 0.00019
Cl16 0.00002 0.00001 -0.00005
Cl17 0.00003 0.00027 -0.00017
Cl18 0.00011 0.00004 0.00008
Cl19 -0.00084 -0.00022 -0.00010
Cl20 -0.00099 -0.00156 -0.00091
Cl21 -0.00004 0.00006 0.00007
Cl22 0.00033 0.00004 -0.00007
Cl23 0.00113 -0.00014 -0.00250
Cl24 0.00005 -0.00001 0.00009
Cl25 -0.00032 0.00003 0.00011
Cl26 0.00263 0.00004 0.00405
Cl27 -0.02056 -0.00178 0.00054
Cl28 0.00004 -0.00002 0.00009
Cl29 -0.00085 0.00082 0.00045
Cl30 -0.00096 0.00150 -0.00062
Cl31 -0.00015 -0.00033 0.00020
Cl32 -0.00014 -0.00038 -0.00025
Cl33 -0.00004 -0.00002 0.00019
Cl34 -0.00002 -0.00010 -0.00006
Cl35 0.00019 0.00050 -0.00027
Cl36 0.00001 0.00003 0.00003
Ca1 0.00009 -0.00005 -0.00010
Ca2 0.00012 -0.00006 0.00038
Ca3 0.00350 0.00015 0.00565
Ca4 0.00003 -0.00049 -0.00028
Rb1 -0.00004 0.00016 0.00005
Rb2 0.00006 -0.00021 0.00019
Rb3 -0.00117 0.00161 0.00023
Rb4 -0.00095 -0.00163 0.00007
Rb5 0.00008 0.00015 0.00020
Rb6 -0.00003 -0.00019 0.00003
Rb7 0.00004 -0.00020 -0.00029
Rb8 0.00006 0.00012 -0.00018
Rb9 0.00364 0.00321 0.00038
Rb10 0.00290 -0.00237 -0.00005
Rb11 -0.00001 -0.00007 -0.00006
Rb12 0.00004 0.00027 -0.00031
Sr1 -0.00017 0.00022 0.00045
Sr2 -0.00005 0.00030 -0.00022
Sr3 0.00014 -0.00038 0.00063
Sr4 -0.00007 0.00005 -0.00030
Cd1 -0.00325 0.00019 -0.00032
Cd2 -0.00007 -0.00004 -0.00022
Cd3 -0.00290 -0.00008 0.00074
Cd4 0.00301 0.00026 -0.00752

Cl27 moved by -0.01500 -0.00003 -0.00002; energy -133003.364509
Cl1 -0.00051 0.00015 -0.00002
Cl2 -0.00063 0.00015 -0.00013
Cl3 -0.00002 0.00011 0.00007
Cl4 -0.00003 0.00002 -0.00024
Cl5 -0.00451 0.00006 -0.00324
Cl6 -0.00003 0.00003 0.00005
Cl7 -0.00052 0.00002 0.00055
Cl8 -0.00717 -0.00006 0.00324
Cl9 -0.00165 -0.00013 -0.00038
Cl10 0.00001 -0.00006 0.00009
Cl11 -0.00046 -0.00025 0.00001
Cl12 -0.00065 -0.00008 -0.00015
Cl13 0.00006 -0.00007 -0.00003
Cl14 -0.00002 -0.00004 0.00004
Cl15 0.00003 0.00005 0.00024
Cl16 0.00003 0.00000 0.00001
Cl17 0.00020 -0.00037 -0.00024
Cl18 0.00012 -0.00002 0.00008
Cl19 0.00067 0.00019 -0.00024
Cl20 0.00096 0.00169 0.00102
Cl21 -0.00003 0.00010 0.00009
Cl22 -0.00040 0.00001 -0.00061
Cl23 -0.00108 0.00024 0.00253
Cl24 0.00004 -0.00001 -0.00012
Cl25 0.00025 0.00003 0.00000
Cl26 -0.00242 -0.00004 -0.00404
Cl27 0.02047 0.00174 -0.00095
Cl28 0.00004 -0.00006 0.00012
Cl29 0.00095 -0.00065 -0.00064
Cl30 0.00097 -0.00142 0.00071
Cl31 -0.00008 0.00041 -0.00015
Cl32 -0.00006 0.00047 -0.00002
Cl33 -0.00002 -0.00010 0.00024
Cl34 -0.00003 -0.00005 0.00004
Cl35 -0.00022 -0.00055 -0.00029
Cl36 0.00000 0.00000 0.00007
Ca1 0.00008 -0.00005 -0.00002
Ca2 0.00010 -0.00005 0.00034
Ca3 -0.00348 -0.00033 -0.00558
Ca4 0.00007 0.00021 0.00019
Rb1 0.00007 -0.00013 -0.00029
Rb2 0.00006 0.00013 -0.00016
Rb3 0.00135 -0.00149 0.00004
Rb4 0.00105 0.00164 0.00018
Rb5 -0.00008 -0.00018 -0.00012
Rb6 0.00005 0.00017 -0.00037
Rb7 -0.00012 0.00027 0.00007
Rb8 0.00006 -0.00026 0.00014
Rb9 -0.00372 -0.00305 -0.00017
Rb10 -0.00295 0.00208 0.00026
Rb11 0.00007 0.00018 0.00015
Rb12 -0.00009 -0.00024 0.00001
Sr1 -0.00009 0.00006 0.00017
Sr2 -0.00004 -0.00036 0.00021
Sr3 0.00011 0.00006 0.00027
Sr4 -0.00006 0.00003 -0.00037
Cd1 0.00354 -0.00002 0.00034
Cd2 -0.00008 -0.00004 -0.00028
Cd3 0.00268 0.00025 0.00002
Cd4 -0.00285 -0.00039 0.00727

Cl27 moved by 0.00651 0.01351 0.00001; energy -133003.364501
Cl1 0.00041 0.00005 -0.00044
Cl2 0.00036 -0.00004 0.00027
Cl3 0.00000 0.00006 0.00004
Cl4 -0.00008 -0.00014 0.00024
Cl5 0.00170 -0.00087 0.00102
Cl6 -0.00005 -0.00003 -0.00006
Cl7 0.00014 -0.00007 -0.00002
Cl8 0.00324 -0.00084 -0.00146
Cl9 0.00078 -0.00062 -0.00009
Cl10 0.00001 0.00000 0.00012
Cl11 0.00018 0.00006 0.00002
Cl12 0.00006 0.00026 -0.00011
Cl13 0.00049 0.00051 0.00008
Cl14 0.00035 0.00041 -0.00003
Cl15 -0.00001 0.00021 0.00044
Cl16 0.00000 0.00019 0.00016
Cl17 0.00004 0.00091 -0.00023
Cl18 0.00014 0.00008 0.00009
Cl19 -0.00062 0.00121 -0.00274
Cl20 -0.00119 0.00298 0.00378
Cl21 -0.00003 0.00007 0.00012
Cl22 0.00010 -0.00004 -0.00025
Cl23 0.00037 -0.00072 -0.00090
Cl24 0.00005 -0.00007 0.00002
Cl25 -0.00017 -0.00036 0.00011
Cl26 0.00108 -0.00104 0.00171
Cl27 -0.01057 -0.01926 -0.00095
Cl28 0.00005 -0.00005 0.00006
Cl29 0.00011 0.00304 0.00362
Cl30 0.00015 0.00489 -0.00396
Cl31 -0.00055 0.00055 -0.00002
Cl32 -0.00045 0.00050 -0.00010
Cl33 -0.00010 0.00026 -0.00007
Cl34 -0.00010 0.00012 -0.00019
Cl35 0.00041 0.00111 -0.00026
Cl36 0.00000 0.00008 0.00005
Ca1 0.00009 0.00005 -0.00008
Ca2 0.00011 0.00005 0.00038
Ca3 0.00174 0.00299 0.00351
Ca4 -0.00012 -0.00194 -0.00023
Rb1 0.00025 0.00010 -0.00026
Rb2 -0.00015 -0.00009 0.00029
Rb3 0.00096 0.00022 0.00009
Rb4 -0.00188 -0.00127 0.00008
Rb5 0.00022 0.00007 -0.00012
Rb6 -0.00023 -0.00007 0.00014
Rb7 -0.00022 -0.00004 -0.00043
Rb8 0.00026 0.00003 0.00007
Rb9 0.00456 0.00554 0.00049
Rb10 -0.00095 0.00248 0.00014
Rb11 -0.00015 0.00001 -0.00017
Rb12 0.00026 0.00016 0.00005
Sr1 0.00009 -0.00113 0.00052
Sr2 0.00014 -0.00146 -0.00021
Sr3 -0.00001 -0.00173 0.00049
Sr4 -0.00012 -0.00006 -0.00010
Cd1 -0.00144 0.00043 -0.00015
Cd2 -0.00014 -0.00013 -0.00045
Cd3 -0.00115 0.00034 0.00056
Cd4 0.00158 0.00204 -0.00471

Cl27 moved by -0.00651 -0.01351 -0.00001; energy -133003.364502
Cl1 -0.00036 -0.00003 0.00006
Cl2 -0.00044 0.00001 -0.00028
Cl3 -0.00002 0.00009 0.00012
Cl4 -0.00005 0.00024 -0.00005
Cl5 -0.00164 0.00085 -0.00136
Cl6 -0.00003 0.00009 0.00001
Cl7 -0.00027 0.00008 0.00037
Cl8 -0.00356 0.00091 0.00150
Cl9 -0.00071 0.00037 -0.00030
Cl10 -0.00001 -0.00006 0.00005
Cl11 -0.00010 -0.00013 -0.00020
Cl12 -0.00020 -0.00008 0.00008
Cl13 -0.00042 -0.00045 -0.00003
Cl14 -0.00039 -0.00038 0.00002
Cl15 0.00010 -0.00023 -0.00001
Cl16 0.00005 -0.00019 -0.00020
Cl17 0.00018 -0.00100 -0.00018
Cl18 0.00009 -0.00006 0.00007
Cl19 0.00044 -0.00122 0.00235
Cl20 0.00112 -0.00281 -0.00359
Cl21 -0.00004 0.00009 0.00003
Cl22 -0.00017 0.00009 -0.00043
Cl23 -0.00033 0.00082 0.00096
Cl24 0.00004 0.00005 -0.00006
Cl25 0.00010 0.00042 0.00001
Cl26 -0.00089 0.00102 -0.00178
Cl27 0.01031 0.01883 0.00055
Cl28 0.00003 -0.00003 0.00014
Cl29 -0.00001 -0.00294 -0.00389
Cl30 -0.00014 -0.00490 0.00414
Cl31 0.00032 -0.00047 0.00007
Cl32 0.00025 -0.00041 -0.00017
Cl33 0.00004 -0.00038 0.00050
Cl34 0.00005 -0.00027 0.00017
Cl35 -0.00044 -0.00116 -0.00029
Cl36 0.00001 -0.00005 0.00006
Ca1 0.00008 -0.00015 -0.00004
Ca2 0.00011 -0.00016 0.00034
Ca3 -0.00177 -0.00312 -0.00340
Ca4 0.00021 0.00168 0.00014
Rb1 -0.00022 -0.00006 0.00002
Rb2 0.00026 0.00001 -0.00026
Rb3 -0.00078 -0.00009 0.00017
Rb4 0.00198 0.00128 0.00017
Rb5 -0.00022 -0.00010 0.00020
Rb6 0.00025 0.00004 -0.00047
Rb7 0.00014 0.00011 0.00021
Rb8 -0.00014 -0.00016 -0.00012
Rb9 -0.00438 -0.00517 -0.00026
Rb10 0.00084 -0.00265 0.00007
Rb11 0.00021 0.00008 0.00026
Rb12 -0.00031 -0.00013 -0.00035
Sr1 -0.00035 0.00139 0.00011
Sr2 -0.00023 0.00138 0.00020
Sr3 0.00026 0.00142 0.00041
Sr4 -0.00001 0.00014 -0.00057
Cd1 0.00172 -0.00025 0.00018
Cd2 -0.00001 0.00005 -0.00006
Cd3 0.00092 -0.00016 0.00020
Cd4 -0.00149 -0.00209 0.00437

Cl27 moved by 0.00474 0.00006 0.01423; energy -133003.363978
Cl1 0.00019 -0.00067 -0.00069
Cl2 0.00019 0.00080 -0.00047
Cl3 -0.00002 -0.00012 0.00105
Cl4 0.00071 0.00042 0.00597
Cl5 0.00733 -0.00015 0.00155
Cl6 -0.00027 0.00001 0.00104
Cl7 0.00039 -0.00003 0.00259
Cl8 -0.00769 0.00003 0.00023
Cl9 0.00034 -0.00019 -0.00416
Cl10 0.00000 0.00024 0.00103
Cl11 0.00011 0.00069 -0.00059
Cl12 0.00011 -0.00068 -0.00039
Cl13 -0.00003 0.00000 0.00002
Cl14 -0.00003 0.00001 0.00005
Cl15 0.00011 0.00024 0.00144
Cl16 0.00009 0.00017 0.00098
Cl17 0.00015 0.00006 -0.00207
Cl18 0.00007 0.00005 0.00075
Cl19 -0.00010 -0.00502 0.00229
Cl20 -0.00146 0.01011 0.00413
Cl21 -0.00006 0.00010 0.00094
Cl22 0.00000 0.00000 0.00156
Cl23 -0.00487 0.00040 0.00226
Cl24 0.00026 -0.00002 0.00119
Cl25 -0.00005 0.00004 0.00082
Cl26 0.01147 0.00028 0.00680
Cl27 -0.00506 -0.00162 -0.09465
Cl28 0.00003 -0.00006 0.00095
Cl29 0.00034 0.00622 0.00239
Cl30 -0.00105 -0.00990 0.00307
Cl31 -0.00008 -0.00006 -0.00063
Cl32 -0.00012 -0.00004 -0.00083
Cl33 -0.00003 -0.00039 0.00133
Cl34 -0.00004 -0.00032 0.00088
Cl35 -0.00002 0.00014 -0.00228
Cl36 -0.00005 0.00000 0.00071
Ca1 0.00033 0.00004 -0.00363
Ca2 0.00009 -0.00008 -0.00227
Ca3 0.00386 0.00035 0.02902
Ca4 0.00005 0.00185 0.00098
Rb1 0.00038 -0.00020 -0.00116
Rb2 0.00054 0.00040 -0.00112
Rb3 -0.00050 0.00073 0.00276
Rb4 -0.00062 -0.00080 0.00273
Rb5 0.00036 -0.00054 -0.00109
Rb6 0.00035 0.00025 -0.00120
Rb7 -0.00033 -0.00056 -0.00157
Rb8 -0.00045 0.00049 -0.00104
Rb9 0.00177 0.00169 0.00280
Rb10 0.00129 -0.00135 0.00297
Rb11 -0.00040 -0.00040 -0.00096
Rb12 -0.00034 0.00065 -0.00145
Sr1 -0.00026 0.00182 0.00143
Sr2 -0.00016 -0.00186 0.00096
Sr3 0.00019 -0.00190 0.00134
Sr4 0.00006 0.00015 -0.00214
Cd1 -0.00120 0.00005 0.00163
Cd2 -0.00011 -0.00020 -0.00206
Cd3 -0.00082 0.00005 0.00201
Cd4 -0.00497 -0.00136 0.03183

Cl27 moved by -0.00474 -0.00006 -0.01423; energy -133003.363979
Cl1 -0.00015 0.00069 0.00033
Cl2 -0.00028 -0.00082 0.00045
Cl3 0.00000 0.00027 -0.00090
Cl4 -0.00086 -0.00034 -0.00589
Cl5 -0.00741 0.00013 -0.00190
Cl6 0.00020 0.00005 -0.00110
Cl7 -0.00050 0.00005 -0.00225
Cl8 0.00734 0.00004 -0.00022
Cl9 -0.00028 -0.00005 0.00378
Cl10 0.00000 -0.00031 -0.00087
Cl11 -0.00003 -0.00078 0.00042
Cl12 -0.00024 0.00085 0.00036
Cl13 0.00010 0.00006 0.00001
Cl14 -0.00001 0.00002 -0.00005
Cl15 -0.00001 -0.00027 -0.00102
Cl16 -0.00004 -0.00016 -0.00102
Cl17 0.00008 -0.00015 0.00167
Cl18 0.00015 -0.00003 -0.00059
Cl19 -0.00007 0.00506 -0.00266
Cl20 0.00138 -0.00979 -0.00396
Cl21 -0.00001 0.00007 -0.00079
Cl22 -0.00008 0.00005 -0.00224
Cl23 0.00496 -0.00029 -0.00219
Cl24 -0.00018 0.00000 -0.00123
Cl25 -0.00002 0.00002 -0.00078
Cl26 -0.01100 -0.00028 -0.00668
Cl27 0.00627 0.00180 0.09443
Cl28 0.00005 -0.00001 -0.00074
Cl29 -0.00025 -0.00616 -0.00261
Cl30 0.00104 0.00980 -0.00295
Cl31 -0.00015 0.00014 0.00068
Cl32 -0.00008 0.00013 0.00057
Cl33 -0.00003 0.00027 -0.00090
Cl34 -0.00001 0.00017 -0.00089
Cl35 -0.00002 -0.00019 0.00173
Cl36 0.00006 0.00002 -0.00061
Ca1 -0.00016 -0.00014 0.00354
Ca2 0.00014 -0.00003 0.00301
Ca3 -0.00428 -0.00060 -0.03182
Ca4 0.00005 -0.00211 -0.00106
Rb1 -0.00035 0.00024 0.00092
Rb2 -0.00043 -0.00049 0.00114
Rb3 0.00067 -0.00059 -0.00250
Rb4 0.00072 0.00081 -0.00250
Rb5 -0.00036 0.00052 0.00117
Rb6 -0.00033 -0.00028 0.00087
Rb7 0.00024 0.00063 0.00136
Rb8 0.00058 -0.00063 0.00100
Rb9 -0.00196 -0.00169 -0.00262
Rb10 -0.00144 0.00119 -0.00277
Rb11 0.00047 0.00051 0.00105
Rb12 0.00030 -0.00061 0.00115
Sr1 -0.00001 -0.00157 -0.00083
Sr2 0.00007 0.00178 -0.00096
Sr3 0.00005 0.00160 -0.00046
Sr4 -0.00020 -0.00007 0.00148
Cd1 0.00144 0.00012 -0.00157
Cd2 -0.00004 0.00012 0.00157
Cd3 0.00061 0.00012 -0.00128
Cd4 0.00428 0.00111 -0.02931

Cl28 moved by 0.01500 0.00003 0.00002; energy -133003.364578
Cl1 0.00000 0.00007 -0.00013
Cl2 -0.00005 -0.00009 -0.00004
Cl3 0.00046 0.00004 0.00019
Cl4 0.00056 0.00022 0.00017
Cl5 0.00008 0.00003 -0.00009
Cl6 0.00276 -0.00388 -0.00045
Cl7 0.00043 -0.00013 0.00023
Cl8 -0.00011 -0.00002 0.00010
Cl9 0.00003 -0.00013 -0.00020
Cl10 0.00125 -0.00005 0.00009
Cl11 -0.00020 -0.00010 0.00001
Cl12 0.00023 0.00009 0.00000
Cl13 -0.00005 0.00025 0.00023
Cl14 -0.00003 -0.00031 0.00030
Cl15 0.00048 -0.00015 0.00017
Cl16 0.00043 0.00022 -0.00009
Cl17 0.00010 -0.00006 -0.00020
Cl18 0.00199 0.00262 0.00052
Cl19 -0.00010 0.00004 -0.00021
Cl20 -0.00003 -0.00002 0.00012
Cl21 0.00013 0.00024 0.00000
Cl22 -0.00083 0.00067 0.00036
Cl23 -0.00011 -0.00015 -0.00020
Cl24 0.00384 0.00448 -0.00088
Cl25 -0.00096 -0.00053 0.00083
Cl26 0.00003 0.00014 -0.00018
Cl27 0.00014 0.00001 -0.00017
Cl28 -0.01149 -0.00223 -0.00036
Cl29 0.00033 0.00006 -0.00013
Cl30 -0.00022 0.00010 0.00006
Cl31 -0.00008 0.00001 -0.00004
Cl32 -0.00007 0.00008 -0.00021
Cl33 -0.00052 -0.00068 -0.00040
Cl34 -0.00071 0.00095 -0.00087
Cl35 -0.00003 -0.00002 -0.00027
Cl36 0.00155 -0.00210 0.00028
Ca1 -0.00318 -0.00002 -0.00049
Ca2 0.00372 0.00135 0.00038
Ca3 -0.00031 -0.00011 -0.00010
Ca4 0.00039 -0.00019 0.00020
Rb1 -0.00006 0.00040 -0.00020
Rb2 0.00014 0.00047 0.00012
Rb3 0.00008 0.00006 0.00011
Rb4 0.00005 0.00001 0.00003
Rb5 0.00010 -0.00007 0.00082
Rb6 -0.00044 0.00005 -0.00163
Rb7 0.00005 -0.00055 0.00001
Rb8 -0.00002 -0.00046 -0.00010
Rb9 -0.00009 -0.00003 0.00009
Rb10 -0.00007 -0.00007 0.00016
Rb11 0.00120 0.00003 0.00012
Rb12 -0.00068 0.00008 0.00155
Sr1 0.00031 0.00024 0.00052
Sr2 -0.00032 -0.00002 0.00000
Sr3 -0.00023 -0.00019 0.00048
Sr4 0.00222 -0.00061 -0.00047
Cd1 -0.00006 0.00013 -0.00005
Cd2 -0.00247 -0.00014 0.00016
Cd3 0.00020 0.00011 0.00009
Cd4 0.00024 -0.00013 -0.00036

Cl28 moved by -0.01500 -0.00003 -0.00002; energy -133003.364577
Cl1 0.00004 -0.00005 -0.00024
Cl2 -0.00004 0.00007 0.00002
Cl3 -0.00048 0.00014 -0.00003
Cl4 -0.00070 -0.00013 0.00001
Cl5 -0.00004 -0.00006 -0.00025
Cl6 -0.00287 0.00402 0.00041
Cl7 -0.00055 0.00015 0.00012
Cl8 -0.00022 0.00008 -0.00006
Cl9 0.00004 -0.00012 -0.00020
Cl10 -0.00124 0.00000 0.00009
Cl11 0.00028 0.00002 -0.00018
Cl12 -0.00037 0.00008 -0.00003
Cl13 0.00013 -0.00019 -0.00019
Cl14 -0.00002 0.00034 -0.00030
Cl15 -0.00039 0.00012 0.00026
Cl16 -0.00039 -0.00022 0.00005
Cl17 0.00013 -0.00004 -0.00022
Cl18 -0.00179 -0.00264 -0.00038
Cl19 -0.00007 -0.00006 -0.00015
Cl20 -0.00001 0.00019 0.00001
Cl21 -0.00020 -0.00011 0.00016
Cl22 0.00075 -0.00064 -0.00106
Cl23 0.00016 0.00026 0.00026
Cl24 -0.00369 -0.00440 0.00083
Cl25 0.00090 0.00058 -0.00070
Cl26 0.00018 -0.00014 0.00012
Cl27 0.00014 0.00000 -0.00016
Cl28 0.01157 0.00209 0.00044
Cl29 -0.00023 0.00008 -0.00007
Cl30 0.00023 -0.00007 0.00005
Cl31 -0.00016 0.00007 0.00009
Cl32 -0.00013 0.00002 -0.00006
Cl33 0.00045 0.00057 0.00084
Cl34 0.00067 -0.00109 0.00084
Cl35 -0.00001 -0.00003 -0.00029
Cl36 -0.00153 0.00209 -0.00017
Ca1 0.00335 -0.00009 0.00038
Ca2 -0.00352 -0.00170 0.00034
Ca3 0.00023 -0.00008 0.00003
Ca4 -0.00030 -0.00008 -0.00029
Rb1 0.00010 -0.00036 -0.00004
Rb2 -0.00003 -0.00055 -0.00010
Rb3 0.00012 0.00006 0.00015
Rb4 0.00007 0.00002 0.00022
Rb5 -0.00019 0.00004 -0.00067
Rb6 0.00041 -0.00008 0.00126
Rb7 -0.00014 0.00062 -0.00023
Rb8 0.00015 0.00033 0.00005
Rb9 -0.00013 -0.00002 0.00011
Rb10 -0.00009 -0.00006 0.00005
Rb11 -0.00102 0.00007 0.00008
Rb12 0.00066 -0.00004 -0.00187
Sr1 -0.00057 0.00002 0.00010
Sr2 0.00023 -0.00006 0.00000
Sr3 0.00048 -0.00011 0.00041
Sr4 -0.00237 0.00093 -0.00019
Cd1 0.00034 0.00004 0.00008
Cd2 0.00232 0.00008 -0.00066
Cd3 -0.00043 0.00006 0.00067
Cd4 -0.00023 -0.00001 0.00021

Cl28 moved by 0.00651 0.01351 0.00001; energy -133003.363956
Cl1 -0.00006 0.00085 0.00013
Cl2 -0.00001 0.00066 0.00015
Cl3 0.00049 0.00640 0.00010
Cl4 0.00017 0.00016 0.00046
Cl5 0.00042 0.00002 0.00016
Cl6 -0.00403 0.00111 0.00036
Cl7 0.00017 0.00005 -0.00021
Cl8 -0.00060 -0.00001 -0.00024
Cl9 0.00002 -0.00013 -0.00014
Cl10 0.00057 -0.00152 0.00010
Cl11 -0.00012 -0.00104 0.00000
Cl12 0.00005 -0.00031 0.00003
Cl13 0.00030 0.00017 0.00041
Cl14 -0.00035 -0.00011 -0.00018
Cl15 0.00019 0.00015 0.00064
Cl16 0.00031 0.00035 -0.00044
Cl17 0.00005 -0.00004 -0.00043
Cl18 0.00534 0.00301 0.00082
Cl19 -0.00019 0.00063 -0.00038
Cl20 0.00002 0.00093 -0.00020
Cl21 0.00015 0.00691 -0.00009
Cl22 0.00041 0.00264 0.00498
Cl23 -0.00046 -0.00010 0.00019
Cl24 0.00734 0.00451 -0.00135
Cl25 -0.00091 0.00184 -0.00520
Cl26 0.00055 0.00005 -0.00031
Cl27 0.00016 -0.00001 -0.00020
Cl28 -0.00676 -0.10165 0.00152
Cl29 0.00016 -0.00023 -0.00014
Cl30 -0.00003 -0.00097 0.00004
Cl31 -0.00032 0.00002 0.00027
Cl32 0.00013 0.00009 -0.00046
Cl33 -0.00096 0.00108 0.00355
Cl34 0.00079 0.00265 -0.00481
Cl35 0.00003 0.00000 -0.00008
Cl36 -0.00337 0.00063 -0.00022
Ca1 -0.00119 -0.00080 -0.00031
Ca2 0.00256 0.03792 -0.00013
Ca3 -0.00016 -0.00027 -0.00020
Ca4 -0.00023 -0.00001 -0.00168
Rb1 0.00082 -0.00114 -0.00007
Rb2 0.00069 -0.00111 -0.00009
Rb3 0.00010 -0.00022 0.00012
Rb4 0.00005 0.00025 0.00009
Rb5 -0.00014 0.00217 0.00032
Rb6 -0.00019 0.00195 -0.00104
Rb7 -0.00063 -0.00149 -0.00003
Rb8 -0.00088 -0.00160 -0.00002
Rb9 -0.00010 -0.00025 0.00010
Rb10 -0.00008 0.00019 0.00013
Rb11 0.00049 0.00227 0.00027
Rb12 -0.00006 0.00195 0.00050
Sr1 0.00065 0.00033 0.00220
Sr2 -0.00018 -0.00025 -0.00032
Sr3 -0.00009 -0.00039 0.00081
Sr4 -0.00004 0.03265 0.00033
Cd1 0.00005 -0.00003 0.00018
Cd2 -0.00116 -0.00153 -0.00009
Cd3 0.00034 0.00042 -0.00180
Cd4 -0.00027 0.00019 0.00189

Cl28 moved by -0.00651 -0.01351 -0.00001; energy -133003.363959
Cl1 0.00010 -0.00082 -0.00050
Cl2 -0.00008 -0.00069 -0.00017
Cl3 -0.00052 -0.00632 0.00006
Cl4 -0.00031 -0.00008 -0.00028
Cl5 -0.00038 -0.00005 -0.00049
Cl6 0.00395 -0.00109 -0.00041
Cl7 -0.00028 -0.00003 0.00055
Cl8 0.00026 0.00008 0.00028
Cl9 0.00005 -0.00012 -0.00025
Cl10 -0.00056 0.00146 0.00007
Cl11 0.00020 0.00095 -0.00019
Cl12 -0.00019 0.00048 -0.00005
Cl13 -0.00023 -0.00011 -0.00037
Cl14 0.00030 0.00014 0.00017
Cl15 -0.00010 -0.00017 -0.00023
Cl16 -0.00026 -0.00034 0.00042
Cl17 0.00018 -0.00005 0.00002
Cl18 -0.00518 -0.00303 -0.00068
Cl19 0.00002 -0.00065 0.00003
Cl20 -0.00006 -0.00076 0.00033
Cl21 -0.00022 -0.00666 0.00025
Cl22 -0.00048 -0.00258 -0.00559
Cl23 0.00050 0.00020 -0.00013
Cl24 -0.00711 -0.00444 0.00129
Cl25 0.00082 -0.00179 0.00527
Cl26 -0.00033 -0.00006 0.00025
Cl27 0.00012 0.00002 -0.00014
Cl28 0.00667 0.10110 -0.00120
Cl29 -0.00007 0.00037 -0.00007
Cl30 0.00004 0.00100 0.00007
Cl31 0.00009 0.00006 -0.00022
Cl32 -0.00033 0.00001 0.00019
Cl33 0.00091 -0.00118 -0.00313
Cl34 -0.00085 -0.00282 0.00485
Cl35 -0.00007 -0.00005 -0.00048
Cl36 0.00338 -0.00056 0.00033
Ca1 0.00133 0.00073 0.00019
Ca2 -0.00243 -0.03527 0.00078
Ca3 0.00008 0.00009 0.00013
Ca4 0.00033 -0.00026 0.00160
Rb1 -0.00079 0.00118 -0.00016
Rb2 -0.00058 0.00102 0.00011
Rb3 0.00010 0.00035 0.00014
Rb4 0.00007 -0.00023 0.00016
Rb5 0.00010 -0.00220 -0.00021
Rb6 0.00018 -0.00199 0.00068
Rb7 0.00054 0.00156 -0.00017
Rb8 0.00101 0.00147 -0.00003
Rb9 -0.00012 0.00020 0.00010
Rb10 -0.00009 -0.00032 0.00009
Rb11 -0.00038 -0.00217 -0.00014
Rb12 0.00004 -0.00191 -0.00083
Sr1 -0.00092 -0.00007 -0.00158
Sr2 0.00008 0.00016 0.00031
Sr3 0.00034 0.00007 0.00008
Sr4 0.00013 -0.03490 -0.00107
Cd1 0.00023 0.00021 -0.00014
Cd2 0.00103 0.00142 -0.00042
Cd3 -0.00056 -0.00025 0.00254
Cd4 0.00028 -0.00032 -0.00202

Cl28 moved by 0.00474 0.00006 0.01423; energy -133003.364579
Cl1 -0.00004 0.00029 0.00024
Cl2 -0.00002 0.00019 0.00029
Cl3 0.00009 0.00026 -0.00030
Cl4 0.00032 0.00037 -0.00026
Cl5 0.00027 0.00007 0.00028
Cl6 0.00030 -0.00070 -0.00136
Cl7 0.00024 -0.00019 -0.00017
Cl8 0.00021 -0.00005 0.00047
Cl9 0.00004 -0.00007 0.00079
Cl10 0.00042 -0.00007 -0.00067
Cl11 -0.00004 0.00002 0.00063
Cl12 0.00004 0.00002 0.00040
Cl13 0.00022 0.00033 0.00036
Cl14 0.00023 -0.00039 0.00038
Cl15 0.00004 0.00007 -0.00017
Cl16 -0.00005 -0.00009 -0.00057
Cl17 0.00014 -0.00011 0.00057
Cl18 0.00160 0.00156 -0.00055
Cl19 -0.00003 -0.00021 0.00010
Cl20 -0.00007 -0.00034 0.00050
Cl21 0.00011 0.00014 -0.00044
Cl22 0.00023 0.00351 0.00183
Cl23 -0.00027 0.00017 0.00036
Cl24 0.00032 0.00060 -0.00147
Cl25 0.00004 -0.00376 0.00323
Cl26 -0.00031 -0.00012 0.00026
Cl27 0.00013 -0.00003 0.00068
Cl28 -0.00402 0.00051 -0.01074
Cl29 0.00012 0.00009 0.00031
Cl30 -0.00008 0.00005 0.00070
Cl31 -0.00025 0.00008 0.00040
Cl32 -0.00024 0.00000 0.00028
Cl33 -0.00054 0.00191 0.00110
Cl34 -0.00093 -0.00312 0.00135
Cl35 0.00002 0.00003 0.00050
Cl36 0.00081 -0.00102 -0.00065
Ca1 -0.00053 -0.00012 0.00102
Ca2 0.00121 -0.00064 0.00410
Ca3 -0.00009 -0.00016 -0.00072
Ca4 -0.00004 -0.00052 -0.00144
Rb1 -0.00007 0.00019 0.00016
Rb2 0.00019 0.00000 0.00030
Rb3 0.00006 0.00007 -0.00043
Rb4 -0.00006 0.00000 -0.00056
Rb5 0.00076 -0.00010 0.00108
Rb6 -0.00156 -0.00002 -0.00086
Rb7 0.00005 -0.00011 0.00012
Rb8 -0.00003 -0.00017 0.00027
Rb9 -0.00007 -0.00001 -0.00038
Rb10 0.00003 -0.00007 -0.00051
Rb11 0.00048 0.00018 0.00154
Rb12 0.00139 0.00013 -0.00015
Sr1 -0.00024 0.00057 -0.00120
Sr2 -0.00015 -0.00004 -0.00060
Sr3 -0.00005 -0.00011 -0.00016
Sr4 0.00052 0.00084 0.00265
Cd1 0.00007 0.00017 -0.00062
Cd2 -0.00135 -0.00001 0.00119
Cd3 0.00014 -0.00023 -0.00146
Cd4 0.00031 0.00017 -0.00202

Cl28 moved by -0.00474 -0.00006 -0.01423; energy -133003.364577
Cl1 0.00008 -0.00027 -0.00061
Cl2 -0.00007 -0.00021 -0.00031
Cl3 -0.00011 -0.00009 0.00045
Cl4 -0.00045 -0.00028 0.00043
Cl5 -0.00023 -0.00010 -0.00061
Cl6 -0.00036 0.00075 0.00131
Cl7 -0.00036 0.00021 0.00052
Cl8 -0.00055 0.00012 -0.00043
Cl9 0.00003 -0.00017 -0.00118
Cl10 -0.00041 0.00001 0.00084
Cl11 0.00012 -0.00010 -0.00080
Cl12 -0.00018 0.00015 -0.00043
Cl13 -0.00014 -0.00027 -0.00032
Cl14 -0.00027 0.00041 -0.00038
Cl15 0.00006 -0.00010 0.00060
Cl16 0.00010 0.00009 0.00052
Cl17 0.00008 0.00002 -0.00098
Cl18 -0.00138 -0.00155 0.00072
Cl19 -0.00014 0.00019 -0.00045
Cl20 0.00003 0.00051 -0.00037
Cl21 -0.00018 -0.00001 0.00060
Cl22 -0.00030 -0.00340 -0.00248
Cl23 0.00032 -0.00006 -0.00030
Cl24 -0.00026 -0.00063 0.00144
Cl25 -0.00011 0.00390 -0.00317
Cl26 0.00052 0.00011 -0.00031
Cl27 0.00016 0.00004 -0.00101
Cl28 0.00403 -0.00061 0.01085
Cl29 -0.00002 0.00006 -0.00052
Cl30 0.00009 -0.00002 -0.00060
Cl31 0.00002 0.00000 -0.00035
Cl32 0.00004 0.00009 -0.00055
Cl33 0.00050 -0.00206 -0.00067
Cl34 0.00086 0.00293 -0.00136
Cl35 -0.00006 -0.00008 -0.00105
Cl36 -0.00080 0.00105 0.00075
Ca1 0.00071 0.00001 -0.00114
Ca2 -0.00099 0.00028 -0.00337
Ca3 0.00001 -0.00003 0.00066
Ca4 0.00013 0.00025 0.00136
Rb1 0.00010 -0.00015 -0.00040
Rb2 -0.00008 -0.00008 -0.00027
Rb3 0.00013 0.00005 0.00069
Rb4 0.00019 0.00003 0.00081
Rb5 -0.00079 0.00007 -0.00098
Rb6 0.00152 -0.00001 0.00046
Rb7 -0.00014 0.00019 -0.00035
Rb8 0.00015 0.00004 -0.00031
Rb9 -0.00015 -0.00003 0.00058
Rb10 -0.00020 -0.00006 0.00073
Rb11 -0.00024 -0.00008 -0.00130
Rb12 -0.00143 -0.00010 -0.00017
Sr1 -0.00002 -0.00030 0.00182
Sr2 0.00007 -0.00004 0.00059
Sr3 0.00029 -0.00019 0.00106
Sr4 -0.00066 -0.00052 -0.00331
Cd1 0.00021 0.00000 0.00065
Cd2 0.00121 -0.00006 -0.00169
Cd3 -0.00036 0.00040 0.00221
Cd4 -0.00031 -0.00030 0.00189

Cl29 moved by 0.01500 0.00003 0.00002; energy -133003.364587
Cl1 0.00048 0.00017 -0.00009
Cl2 -0.00006 0.00007 -0.00005
Cl3 -0.00001 0.00000 0.00012
Cl4 -0.00099 -0.00064 0.00096
Cl5 0.00218 -0.00300 -0.00040
Cl6 -0.00010 0.00020 -0.00018
Cl7 -0.00006 0.00002 0.00016
Cl8 -0.00021 -0.00022 -0.00019
Cl9 0.00052 0.00000 -0.00006
Cl10 -0.00023 0.00004 0.00005
Cl11 0.00124 -0.00015 -0.00005
Cl12 0.00027 0.00007 0.00000
Cl13 0.00007 0.00006 -0.00007
Cl14 0.00164 0.00284 0.00073
Cl15 0.00005 -0.00001 0.00024
Cl16 -0.00041 -0.00042 -0.00048
Cl17 0.00054 0.00022 -0.00031
Cl18 0.00016 -0.00002 0.00000
Cl19 0.00006 0.00005 -0.00025
Cl20 -0.00003 0.00015 0.00011
Cl21 -0.00004 0.00003 0.00004
Cl22 0.00045 -0.00008 -0.00038
Cl23 0.00423 0.00431 -0.00076
Cl24 0.00009 -0.00005 0.00004
Cl25 -0.00004 0.00002 0.00000
Cl26 0.00014 0.00005 0.00005
Cl27 -0.00076 0.00051 0.00045
Cl28 0.00032 -0.00005 0.00009
Cl29 -0.01029 -0.00258 0.00036
Cl30 -0.00030 -0.00006 0.00004
Cl31 -0.00019 -0.00018 0.00027
Cl32 0.00144 -0.00261 0.00027
Cl33 -0.00005 -0.00006 0.00019
Cl34 0.00040 -0.00028 -0.00012
Cl35 -0.00065 0.00086 -0.00103
Cl36 -0.00012 0.00015 0.00024
Ca1 0.00033 -0.00012 -0.00030
Ca2 -0.00008 -0.00004 0.00039
Ca3 0.00284 0.00106 -0.00012
Ca4 0.00046 -0.00008 0.00025
Rb1 0.00004 0.00003 -0.00011
Rb2 0.00015 -0.00063 0.00009
Rb3 0.00016 0.00057 0.00017
Rb4 0.00095 0.00000 0.00027
Rb5 -0.00023 0.00003 0.00158
Rb6 0.00001 -0.00002 -0.00008
Rb7 -0.00006 0.00003 -0.00011
Rb8 -0.00001 0.00028 -0.00009
Rb9 -0.00017 -0.00036 0.00002
Rb10 0.00037 -0.00018 -0.00054
Rb11 -0.00083 0.00016 -0.00175
Rb12 -0.00002 0.00001 -0.00021
Sr1 -0.00258 -0.00002 0.00073
Sr2 -0.00038 -0.00006 0.00007
Sr3 0.00250 -0.00035 0.00046
Sr4 -0.00031 0.00009 -0.00028
Cd1 -0.00012 0.00006 -0.00006
Cd2 0.00022 -0.00008 -0.00003
Cd3 -0.00319 0.00019 -0.00009
Cd4 0.00028 0.00001 -0.00025

Cl29 moved by -0.01500 -0.00003 -0.00002; energy -133003.364586
Cl1 -0.00043 -0.00011 -0.00028
Cl2 -0.00003 -0.00009 0.00003
Cl3 -0.00001 0.00015 0.00004
Cl4 0.00086 0.00072 -0.00076
Cl5 -0.00217 0.00302 0.00007
Cl6 0.00002 -0.00013 0.00013
Cl7 -0.00006 0.00000 0.00019
Cl8 -0.00013 0.00028 0.00024
Cl9 -0.00045 -0.00024 -0.00033
Cl10 0.00024 -0.00010 0.00012
Cl11 -0.00116 0.00008 -0.00013
Cl12 -0.00040 0.00011 -0.00002
Cl13 0.00000 -0.00001 0.00011
Cl14 -0.00170 -0.00286 -0.00075
Cl15 0.00005 -0.00002 0.00019
Cl16 0.00046 0.00043 0.00045
Cl17 -0.00031 -0.00032 -0.00010
Cl18 0.00007 0.00004 0.00016
Cl19 -0.00023 -0.00011 -0.00010
Cl20 -0.00002 0.00001 0.00003
Cl21 -0.00002 0.00014 0.00012
Cl22 -0.00052 0.00013 -0.00030
Cl23 -0.00412 -0.00411 0.00080
Cl24 0.00000 0.00003 -0.00008
Cl25 -0.00003 0.00004 0.00010
Cl26 0.00007 -0.00006 -0.00010
Cl27 0.00103 -0.00052 -0.00081
Cl28 -0.00024 -0.00003 0.00012
Cl29 0.01038 0.00269 -0.00073
Cl30 0.00030 0.00009 0.00007
Cl31 -0.00004 0.00026 -0.00022
Cl32 -0.00162 0.00267 -0.00053
Cl33 -0.00001 -0.00005 0.00024
Cl34 -0.00045 0.00013 0.00010
Cl35 0.00062 -0.00091 0.00046
Cl36 0.00014 -0.00012 -0.00014
Ca1 -0.00015 0.00002 0.00018
Ca2 0.00030 -0.00007 0.00034
Ca3 -0.00294 -0.00150 0.00007
Ca4 -0.00036 -0.00019 -0.00033
Rb1 0.00000 0.00001 -0.00013
Rb2 -0.00004 0.00054 -0.00006
Rb3 0.00004 -0.00044 0.00009
Rb4 -0.00093 0.00003 0.00008
Rb5 0.00027 -0.00006 -0.00153
Rb6 0.00001 -0.00001 -0.00026
Rb7 -0.00002 0.00004 -0.00012
Rb8 0.00014 -0.00041 0.00005
Rb9 -0.00005 0.00031 0.00018
Rb10 -0.00045 0.00005 0.00083
Rb11 0.00088 -0.00006 0.00184
Rb12 -0.00003 0.00002 -0.00009
Sr1 0.00232 0.00029 -0.00011
Sr2 0.00029 -0.00001 -0.00008
Sr3 -0.00226 0.00029 0.00046
Sr4 0.00018 -0.00001 -0.00039
Cd1 0.00040 0.00011 0.00009
Cd2 -0.00037 0.00000 -0.00048
Cd3 0.00296 -0.00003 0.00084
Cd4 -0.00028 -0.00015 0.00012

Cl29 moved by 0.00651 0.01351 0.00001; energy -133003.363935
Cl1 0.00036 0.00694 -0.00027
Cl2 -0.00010 0.00080 -0.00021
Cl3 0.00002 0.00067 -0.00016
Cl4 -0.00121 0.00174 -0.00486
Cl5 -0.00417 0.00094 0.00014
Cl6 0.00027 0.00010 -0.00030
Cl7 -0.00002 0.00002 -0.00002
Cl8 -0.00070 -0.00009 0.00014
Cl9 0.00022 0.00009 0.00021
Cl10 -0.00004 -0.00097 0.00009
Cl11 0.00063 -0.00165 -0.00006
Cl12 0.00006 -0.00032 0.00000
Cl13 0.00030 0.00004 -0.00029
Cl14 0.00456 0.00314 0.00150
Cl15 0.00004 -0.00001 0.00029
Cl16 -0.00050 0.00084 0.00322
Cl17 0.00043 0.00019 -0.00055
Cl18 -0.00017 -0.00002 0.00033
Cl19 0.00040 0.00630 -0.00066
Cl20 -0.00010 0.00099 0.00042
Cl21 -0.00001 0.00078 0.00025
Cl22 0.00018 0.00016 -0.00084
Cl23 0.00823 0.00432 -0.00104
Cl24 -0.00020 -0.00006 -0.00025
Cl25 -0.00005 0.00001 0.00008
Cl26 0.00061 0.00002 0.00032
Cl27 0.00040 0.00291 0.00579
Cl28 0.00015 -0.00034 0.00012
Cl29 -0.00662 -0.10487 0.00128
Cl30 -0.00018 -0.00112 0.00009
Cl31 -0.00048 -0.00006 -0.00022
Cl32 -0.00316 0.00085 -0.00079
Cl33 -0.00008 -0.00006 0.00002
Cl34 0.00003 0.00001 0.00024
Cl35 0.00046 0.00257 -0.00484
Cl36 0.00029 0.00010 0.00045
Ca1 -0.00015 0.00018 0.00169
Ca2 0.00005 -0.00020 0.00061
Ca3 0.00149 0.03963 -0.00167
Ca4 0.00069 0.00012 0.00200
Rb1 0.00003 -0.00021 -0.00015
Rb2 -0.00053 -0.00158 0.00009
Rb3 0.00071 -0.00103 0.00015
Rb4 0.00032 0.00215 0.00010
Rb5 0.00011 0.00195 0.00063
Rb6 0.00001 0.00024 -0.00017
Rb7 -0.00005 -0.00024 -0.00014
Rb8 0.00087 -0.00120 0.00010
Rb9 -0.00102 -0.00144 0.00001
Rb10 0.00002 0.00204 -0.00004
Rb11 -0.00033 0.00189 -0.00092
Rb12 -0.00003 0.00028 -0.00020
Sr1 -0.00107 -0.00096 0.00040
Sr2 -0.00017 -0.00024 0.00033
Sr3 0.00059 0.03455 0.00260
Sr4 -0.00023 -0.00014 -0.00056
Cd1 0.00003 -0.00011 -0.00021
Cd2 -0.00030 0.00015 -0.00188
Cd3 -0.00143 -0.00112 -0.00003
Cd4 0.00051 0.00035 -0.00237

Cl29 moved by -0.00651 -0.01351 -0.00001; energy -133003.363935
Cl1 -0.00032 -0.00699 -0.00009
Cl2 0.00001 -0.00082 0.00020
Cl3 -0.00004 -0.00052 0.00032
Cl4 0.00106 -0.00166 0.00500
Cl5 0.00421 -0.00100 -0.00047
Cl6 -0.00035 -0.00005 0.00025
Cl7 -0.00010 0.00000 0.00037
Cl8 0.00036 0.00015 -0.00010
Cl9 -0.00015 -0.00035 -0.00059
Cl10 0.00005 0.00092 0.00009
Cl11 -0.00054 0.00157 -0.00012
Cl12 -0.00020 0.00049 -0.00002
Cl13 -0.00022 0.00002 0.00033
Cl14 -0.00466 -0.00315 -0.00154
Cl15 0.00005 -0.00001 0.00014
Cl16 0.00055 -0.00082 -0.00328
Cl17 -0.00021 -0.00028 0.00015
Cl18 0.00039 0.00004 -0.00017
Cl19 -0.00057 -0.00625 0.00030
Cl20 0.00005 -0.00082 -0.00029
Cl21 -0.00006 -0.00061 -0.00010
Cl22 -0.00025 -0.00012 0.00015
Cl23 -0.00805 -0.00414 0.00107
Cl24 0.00029 0.00004 0.00022
Cl25 -0.00002 0.00005 0.00002
Cl26 -0.00039 -0.00003 -0.00037
Cl27 -0.00012 -0.00288 -0.00604
Cl28 -0.00008 0.00026 0.00010
Cl29 0.00660 0.10458 -0.00119
Cl30 0.00019 0.00115 0.00001
Cl31 0.00024 0.00015 0.00027
Cl32 0.00296 -0.00071 0.00053
Cl33 0.00003 -0.00005 0.00041
Cl34 -0.00009 -0.00015 -0.00026
Cl35 -0.00050 -0.00265 0.00433
Cl36 -0.00028 -0.00007 -0.00035
Ca1 0.00032 -0.00028 -0.00181
Ca2 0.00018 0.00009 0.00012
Ca3 -0.00172 -0.03699 0.00145
Ca4 -0.00059 -0.00040 -0.00209
Rb1 0.00000 0.00025 -0.00009
Rb2 0.00064 0.00150 -0.00005
Rb3 -0.00052 0.00116 0.00011
Rb4 -0.00024 -0.00212 0.00018
Rb5 -0.00008 -0.00198 -0.00059
Rb6 0.00000 -0.00027 -0.00017
Rb7 -0.00004 0.00031 -0.00008
Rb8 -0.00074 0.00107 -0.00013
Rb9 0.00080 0.00139 0.00018
Rb10 -0.00015 -0.00216 0.00029
Rb11 0.00037 -0.00179 0.00098
Rb12 -0.00002 -0.00024 -0.00010
Sr1 0.00083 0.00119 0.00021
Sr2 0.00008 0.00016 -0.00034
Sr3 -0.00016 -0.03731 -0.00187
Sr4 0.00010 0.00022 -0.00010
Cd1 0.00024 0.00029 0.00023
Cd2 0.00015 -0.00023 0.00138
Cd3 0.00118 0.00133 0.00078
Cd4 -0.00050 -0.00048 0.00223

Cl29 moved by 0.00474 0.00006 0.01423; energy -133003.364585
Cl1 0.00006 0.00040 -0.00059
Cl2 -0.00001 -0.00023 0.00027
Cl3 -0.00004 -0.00025 0.00052
Cl4 0.00022 -0.00400 0.00342
Cl5 0.00035 -0.00057 -0.00129
Cl6 -0.00035 -0.00011 0.00032
Cl7 -0.00007 -0.00003 0.00117
Cl8 -0.00057 0.00018 0.00031
Cl9 0.00031 0.00012 -0.00074
Cl10 -0.00005 0.00011 0.00077
Cl11 0.00036 -0.00008 -0.00079
Cl12 0.00004 0.00014 0.00042
Cl13 -0.00012 -0.00003 0.00039
Cl14 0.00155 0.00198 -0.00045
Cl15 0.00009 0.00003 0.00101
Cl16 -0.00024 0.00148 0.00072
Cl17 -0.00001 -0.00016 -0.00061
Cl18 -0.00004 0.00005 0.00046
Cl19 0.00002 -0.00010 -0.00068
Cl20 -0.00007 0.00043 0.00051
Cl21 -0.00001 0.00026 0.00041
Cl22 0.00022 -0.00011 -0.00066
Cl23 0.00022 0.00064 -0.00140
Cl24 0.00030 -0.00008 0.00046
Cl25 -0.00005 0.00010 0.00092
Cl26 0.00047 0.00010 0.00039
Cl27 0.00037 0.00392 0.00238
Cl28 0.00010 -0.00007 0.00052
Cl29 -0.00274 -0.00011 -0.01018
Cl30 -0.00008 0.00002 0.00077
Cl31 0.00008 -0.00027 0.00037
Cl32 0.00078 -0.00136 -0.00093
Cl33 0.00000 -0.00013 0.00100
Cl34 -0.00012 0.00004 -0.00027
Cl35 -0.00063 -0.00265 0.00072
Cl36 0.00014 0.00021 0.00039
Ca1 0.00037 0.00021 -0.00210
Ca2 0.00007 0.00002 -0.00027
Ca3 0.00077 -0.00211 0.00373
Ca4 -0.00003 0.00032 -0.00146
Rb1 0.00004 -0.00001 -0.00061
Rb2 0.00014 -0.00027 0.00017
Rb3 0.00019 0.00019 0.00040
Rb4 0.00046 -0.00006 0.00144
Rb5 0.00144 0.00007 -0.00009
Rb6 0.00013 0.00002 -0.00081
Rb7 -0.00007 0.00002 -0.00068
Rb8 -0.00008 0.00014 0.00022
Rb9 -0.00023 -0.00015 0.00036
Rb10 -0.00058 -0.00004 0.00067
Rb11 -0.00199 0.00007 -0.00134
Rb12 -0.00015 0.00003 -0.00083
Sr1 -0.00136 0.00018 0.00189
Sr2 -0.00016 -0.00001 -0.00064
Sr3 0.00094 0.00225 0.00353
Sr4 -0.00011 0.00004 -0.00101
Cd1 0.00011 -0.00002 -0.00052
Cd2 -0.00015 -0.00039 -0.00159
Cd3 -0.00052 -0.00001 0.00137
Cd4 0.00027 -0.00039 -0.00189

Cl29 moved by -0.00474 -0.00006 -0.01423; energy -133003.364588
Cl1 -0.00001 -0.00036 0.00022
Cl2 -0.00008 0.00020 -0.00029
Cl3 0.00002 0.00040 -0.00037
Cl4 -0.00036 0.00418 -0.00330
Cl5 -0.00029 0.00053 0.00095
Cl6 0.00027 0.00017 -0.00037
Cl7 -0.00005 0.00005 -0.00083
Cl8 0.00023 -0.00012 -0.00028
Cl9 -0.00024 -0.00036 0.00033
Cl10 0.00006 -0.00016 -0.00059
Cl11 -0.00028 0.00000 0.00061
Cl12 -0.00017 0.00004 -0.00044
Cl13 0.00019 0.00008 -0.00035
Cl14 -0.00160 -0.00197 0.00045
Cl15 0.00001 -0.00006 -0.00058
Cl16 0.00029 -0.00150 -0.00076
Cl17 0.00023 0.00007 0.00020
Cl18 0.00027 -0.00003 -0.00030
Cl19 -0.00020 0.00005 0.00033
Cl20 0.00003 -0.00026 -0.00037
Cl21 -0.00005 -0.00010 -0.00025
Cl22 -0.00030 0.00016 -0.00001
Cl23 -0.00021 -0.00055 0.00146
Cl24 -0.00021 0.00006 -0.00049
Cl25 -0.00002 -0.00003 -0.00081
Cl26 -0.00025 -0.00010 -0.00044
Cl27 -0.00008 -0.00383 -0.00268
Cl28 -0.00002 -0.00001 -0.00031
Cl29 0.00276 0.00021 0.00982
Cl30 0.00009 0.00001 -0.00066
Cl31 -0.00032 0.00035 -0.00032
Cl32 -0.00099 0.00145 0.00065
Cl33 -0.00006 0.00001 -0.00057
Cl34 0.00007 -0.00019 0.00026
Cl35 0.00058 0.00256 -0.00127
Cl36 -0.00013 -0.00019 -0.00028
Ca1 -0.00020 -0.00030 0.00199
Ca2 0.00015 -0.00013 0.00099
Ca3 -0.00085 0.00167 -0.00376
Ca4 0.00013 -0.00059 0.00138
Rb1 0.00000 0.00005 0.00038
Rb2 -0.00003 0.00018 -0.00015
Rb3 0.00000 -0.00007 -0.00013
Rb4 -0.00037 0.00008 -0.00116
Rb5 -0.00143 -0.00010 0.00014
Rb6 -0.00012 -0.00005 0.00047
Rb7 -0.00002 0.00005 0.00046
Rb8 0.00020 -0.00027 -0.00027
Rb9 0.00001 0.00010 -0.00015
Rb10 0.00053 -0.00008 -0.00034
Rb11 0.00205 0.00003 0.00141
Rb12 0.00010 0.00000 0.00053
Sr1 0.00110 0.00008 -0.00128
Sr2 0.00007 -0.00007 0.00064
Sr3 -0.00069 -0.00232 -0.00260
Sr4 -0.00002 0.00004 0.00033
Cd1 0.00017 0.00019 0.00056
Cd2 0.00000 0.00032 0.00108
Cd3 0.00030 0.00017 -0.00062
Cd4 -0.00026 0.00025 0.00175

Cl30 moved by 0.01500 0.00003 0.00002; energy -133003.364562
Cl1 0.00002 0.00009 -0.00015
Cl2 0.00030 0.00000 -0.00010
Cl3 -0.00002 0.00004 0.00010
Cl4 -0.00007 0.00004 0.00009
Cl5 -0.00001 -0.00018 -0.00002
Cl6 -0.00001 -0.00001 -0.00008
Cl7 0.00047 -0.00010 0.00010
Cl8 0.00439 -0.00394 0.00060
Cl9 0.00060 0.00002 -0.00019
Cl10 0.00028 -0.00002 0.00009
Cl11 0.00037 -0.00004 -0.00002
Cl12 0.00108 0.00012 -0.00003
Cl13 0.00180 0.00288 -0.00055
Cl14 0.00001 0.00004 0.00007
Cl15 0.00042 -0.00022 0.00036
Cl16 0.00002 0.00000 -0.00003
Cl17 0.00051 0.00015 -0.00012
Cl18 0.00017 0.00019 -0.00014
Cl19 -0.00008 0.00004 -0.00021
Cl20 -0.00008 0.00003 0.00014
Cl21 -0.00003 0.00002 0.00005
Cl22 -0.00004 0.00003 -0.00033
Cl23 0.00008 0.00012 -0.00005
Cl24 -0.00002 0.00021 0.00019
Cl25 -0.00098 -0.00072 -0.00093
Cl26 0.00393 0.00360 0.00054
Cl27 -0.00083 0.00063 -0.00095
Cl28 -0.00019 0.00003 0.00009
Cl29 -0.00025 0.00001 -0.00009
Cl30 -0.01365 0.00160 -0.00022
Cl31 0.00210 -0.00349 -0.00056
Cl32 -0.00016 -0.00017 -0.00037
Cl33 -0.00067 -0.00088 0.00088
Cl34 -0.00003 -0.00006 0.00000
Cl35 -0.00059 0.00090 0.00051
Cl36 0.00003 -0.00002 0.00013
Ca1 -0.00017 -0.00004 -0.00003
Ca2 0.00037 -0.00010 0.00058
Ca3 0.00020 -0.00003 0.00017
Ca4 0.00366 0.00000 0.00005
Rb1 -0.00005 0.00038 -0.00007
Rb2 0.00003 -0.00005 0.00001
Rb3 0.00019 0.00066 0.00007
Rb4 0.00015 0.00004 -0.00080
Rb5 0.00000 -0.00001 0.00010
Rb6 -0.00029 0.00013 0.00102
Rb7 0.00003 -0.00049 -0.00016
Rb8 0.00009 -0.00006 -0.00003
Rb9 -0.00020 -0.00045 0.00019
Rb10 0.00031 -0.00024 0.00075
Rb11 0.00004 0.00006 -0.00003
Rb12 0.00051 0.00005 -0.00057
Sr1 -0.00044 0.00009 0.00027
Sr2 -0.00250 -0.00001 -0.00039
Sr3 0.00047 -0.00011 0.00020
Sr4 0.00028 -0.00002 -0.00054
Cd1 -0.00306 0.00003 0.00045
Cd2 -0.00037 -0.00001 -0.00034
Cd3 -0.00033 0.00007 0.00040
Cd4 0.00221 -0.00080 -0.00011

Cl30 moved by -0.01500 -0.00003 -0.00002; energy -133003.364562
Cl1 0.00002 -0.00007 -0.00022
Cl2 -0.00039 -0.00001 0.00008
Cl3 0.00000 0.00011 0.00005
Cl4 -0.00007 0.00005 0.00009
Cl5 0.00006 0.00015 -0.00031
Cl6 -0.00007 0.00007 0.00003
Cl7 -0.00059 0.00012 0.00024
Cl8 -0.00477 0.00408 -0.00057
Cl9 -0.00052 -0.00026 -0.00021
Cl10 -0.00028 -0.00003 0.00009
Cl11 -0.00029 -0.00004 -0.00016
Cl12 -0.00122 0.00005 0.00001
Cl13 -0.00174 -0.00286 0.00060
Cl14 -0.00005 -0.00001 -0.00007
Cl15 -0.00033 0.00018 0.00007
Cl16 0.00002 0.00001 -0.00001
Cl17 -0.00028 -0.00025 -0.00029
Cl18 0.00006 -0.00017 0.00031
Cl19 -0.00009 -0.00006 -0.00014
Cl20 0.00004 0.00014 -0.00001
Cl21 -0.00004 0.00014 0.00011
Cl22 -0.00003 0.00002 -0.00035
Cl23 -0.00004 -0.00001 0.00012
Cl24 0.00011 -0.00022 -0.00023
Cl25 0.00092 0.00076 0.00099
Cl26 -0.00369 -0.00354 -0.00058
Cl27 0.00110 -0.00064 0.00066
Cl28 0.00026 -0.00010 0.00012
Cl29 0.00035 0.00014 -0.00011
Cl30 0.01361 -0.00154 0.00034
Cl31 -0.00232 0.00352 0.00060
Cl32 -0.00004 0.00026 0.00010
Cl33 0.00060 0.00077 -0.00047
Cl34 -0.00002 -0.00009 -0.00002
Cl35 0.00056 -0.00094 -0.00105
Cl36 -0.00002 0.00005 -0.00002
Ca1 0.00034 -0.00006 -0.00009
Ca2 -0.00014 -0.00001 0.00015
Ca3 -0.00028 -0.00016 -0.00024
Ca4 -0.00356 -0.00012 -0.00014
Rb1 0.00009 -0.00034 -0.00017
Rb2 0.00008 -0.00004 0.00001
Rb3 0.00000 -0.00053 0.00020
Rb4 -0.00009 -0.00001 0.00099
Rb5 0.00000 -0.00002 -0.00003
Rb6 0.00025 -0.00016 -0.00131
Rb7 -0.00012 0.00056 -0.00007
Rb8 0.00004 -0.00007 -0.00001
Rb9 -0.00002 0.00041 0.00001
Rb10 -0.00040 0.00011 -0.00061
Rb11 0.00003 0.00004 0.00012
Rb12 -0.00048 -0.00001 0.00035
Sr1 0.00017 0.00018 0.00035
Sr2 0.00241 -0.00006 0.00039
Sr3 -0.00023 -0.00020 0.00069
Sr4 -0.00041 0.00010 -0.00013
Cd1 0.00334 0.00014 -0.00041
Cd2 0.00022 -0.00007 -0.00016
Cd3 0.00011 0.00010 0.00035
Cd4 -0.00218 0.00043 -0.00004

Cl30 moved by 0.00651 0.01351 0.00001; energy -133003.364111
Cl1 -0.00002 0.00098 0.00002
Cl2 0.00013 0.00647 -0.00003
Cl3 0.00004 0.00076 -0.00010
Cl4 -0.00015 -0.00002 -0.00020
Cl5 -0.00050 -0.00008 -0.00034
Cl6 -0.00042 0.00000 0.00038
Cl7 0.00027 0.00002 0.00101
Cl8 -0.00808 0.00172 -0.00060
Cl9 0.00013 0.00000 -0.00120
Cl10 0.00012 -0.00057 0.00004
Cl11 0.00021 -0.00061 -0.00003
Cl12 0.00040 -0.00208 0.00000
Cl13 0.00522 0.00385 -0.00137
Cl14 0.00020 0.00002 0.00029
Cl15 0.00010 -0.00002 -0.00033
Cl16 0.00000 0.00006 0.00022
Cl17 0.00046 0.00016 0.00036
Cl18 0.00051 0.00012 -0.00040
Cl19 -0.00013 0.00082 -0.00054
Cl20 -0.00006 0.00131 0.00010
Cl21 0.00005 0.00109 0.00032
Cl22 0.00001 0.00005 0.00000
Cl23 0.00045 -0.00001 -0.00037
Cl24 0.00044 0.00001 0.00032
Cl25 -0.00196 0.00363 0.00969
Cl26 0.01104 0.00508 0.00110
Cl27 0.00105 0.00457 -0.01041
Cl28 0.00002 -0.00104 0.00010
Cl29 -0.00015 -0.00106 -0.00006
Cl30 -0.00427 -0.07995 -0.00076
Cl31 -0.00433 0.00162 0.00082
Cl32 -0.00044 0.00001 0.00020
Cl33 -0.00133 0.00223 -0.00435
Cl34 0.00004 -0.00009 -0.00022
Cl35 0.00080 0.00323 0.00498
Cl36 -0.00028 0.00003 -0.00021
Ca1 0.00008 -0.00009 -0.00037
Ca2 -0.00037 0.00011 -0.00201
Ca3 0.00058 0.00048 0.00259
Ca4 0.00173 0.01701 -0.00016
Rb1 0.00081 -0.00149 -0.00008
Rb2 0.00002 -0.00038 0.00001
Rb3 0.00067 -0.00139 0.00007
Rb4 -0.00041 0.00223 -0.00057
Rb5 0.00001 0.00032 0.00008
Rb6 -0.00044 0.00233 0.00088
Rb7 -0.00049 -0.00174 -0.00014
Rb8 0.00008 -0.00035 0.00000
Rb9 -0.00104 -0.00202 0.00016
Rb10 0.00036 0.00219 -0.00012
Rb11 0.00002 0.00036 0.00001
Rb12 0.00077 0.00236 0.00000
Sr1 -0.00019 -0.00007 -0.00021
Sr2 -0.00103 -0.00032 -0.00004
Sr3 0.00063 -0.00004 -0.00169
Sr4 -0.00043 0.00017 0.00161
Cd1 -0.00120 -0.00071 0.00017
Cd2 -0.00024 -0.00029 0.00015
Cd3 -0.00023 -0.00006 0.00075
Cd4 0.00073 0.02905 0.00051

Cl30 moved by -0.00651 -0.01351 -0.00001; energy -133003.364114
Cl1 0.00006 -0.00095 -0.00039
Cl2 -0.00022 -0.00655 0.00001
Cl3 -0.00006 -0.00061 0.00025
Cl4 0.00001 0.00011 0.00038
Cl5 0.00054 0.00005 0.00001
Cl6 0.00034 0.00006 -0.00043
Cl7 -0.00038 -0.00001 -0.00064
Cl8 0.00771 -0.00169 0.00064
Cl9 -0.00005 -0.00025 0.00079
Cl10 -0.00012 0.00051 0.00013
Cl11 -0.00013 0.00053 -0.00014
Cl12 -0.00054 0.00224 -0.00003
Cl13 -0.00525 -0.00387 0.00144
Cl14 -0.00024 0.00001 -0.00029
Cl15 -0.00001 -0.00001 0.00076
Cl16 0.00005 -0.00005 -0.00026
Cl17 -0.00024 -0.00025 -0.00078
Cl18 -0.00029 -0.00010 0.00056
Cl19 -0.00005 -0.00085 0.00018
Cl20 0.00001 -0.00121 0.00004
Cl21 -0.00011 -0.00092 -0.00016
Cl22 -0.00008 0.00000 -0.00067
Cl23 -0.00041 0.00012 0.00043
Cl24 -0.00035 -0.00003 -0.00035
Cl25 0.00185 -0.00355 -0.00946
Cl26 -0.01061 -0.00498 -0.00112
Cl27 -0.00075 -0.00451 0.00990
Cl28 0.00006 0.00096 0.00010
Cl29 0.00024 0.00120 -0.00013
Cl30 0.00435 0.07920 0.00079
Cl31 0.00410 -0.00149 -0.00077
Cl32 0.00024 0.00009 -0.00047
Cl33 0.00130 -0.00234 0.00481
Cl34 -0.00009 -0.00006 0.00021
Cl35 -0.00084 -0.00331 -0.00561
Cl36 0.00029 -0.00001 0.00031
Ca1 0.00010 0.00000 0.00026
Ca2 0.00060 -0.00022 0.00274
Ca3 -0.00066 -0.00066 -0.00265
Ca4 -0.00157 -0.01920 0.00010
Rb1 -0.00078 0.00152 -0.00016
Rb2 0.00009 0.00029 0.00002
Rb3 -0.00048 0.00151 0.00020
Rb4 0.00050 -0.00221 0.00079
Rb5 -0.00001 -0.00034 0.00000
Rb6 0.00042 -0.00236 -0.00119
Rb7 0.00041 0.00182 -0.00009
Rb8 0.00004 0.00022 -0.00005
Rb9 0.00083 0.00198 0.00004
Rb10 -0.00048 -0.00232 0.00029
Rb11 0.00004 -0.00026 0.00008
Rb12 -0.00078 -0.00233 -0.00026
Sr1 -0.00008 0.00033 0.00083
Sr2 0.00097 0.00024 0.00004
Sr3 -0.00039 -0.00027 0.00259
Sr4 0.00030 -0.00009 -0.00228
Cd1 0.00144 0.00092 -0.00013
Cd2 0.00009 0.00021 -0.00066
Cd3 0.00000 0.00024 0.00001
Cd4 -0.00095 -0.02649 -0.00059

Cl30 moved by 0.00474 0.00006 0.01423; energy -133003.364558
Cl1 0.00000 0.00026 0.00011
Cl2 0.00014 -0.00001 -0.00052
Cl3 -0.00006 -0.00011 0.00037
Cl4 -0.00003 0.00002 0.00093
Cl5 0.00034 -0.00024 0.00019
Cl6 -0.00028 0.00007 0.00038
Cl7 -0.00002 0.00014 -0.00029
Cl8 0.00202 -0.00172 -0.00094
Cl9 0.00008 -0.00027 -0.00070
Cl10 0.00010 -0.00005 0.00048
Cl11 0.00019 -0.00010 0.00035
Cl12 0.00032 0.00011 -0.00072
Cl13 -0.00008 0.00016 -0.00094
Cl14 0.00010 0.00007 0.00042
Cl15 0.00035 -0.00025 -0.00004
Cl16 0.00003 0.00004 0.00080
Cl17 0.00046 0.00018 -0.00051
Cl18 -0.00011 -0.00011 0.00026
Cl19 -0.00007 -0.00026 0.00022
Cl20 -0.00008 0.00008 -0.00059
Cl21 0.00001 0.00039 0.00044
Cl22 -0.00002 0.00006 0.00060
Cl23 -0.00023 0.00000 0.00041
Cl24 0.00030 0.00025 0.00042
Cl25 -0.00116 0.00397 0.00364
Cl26 0.00217 0.00168 -0.00092
Cl27 -0.00077 -0.00371 0.00277
Cl28 -0.00003 -0.00004 0.00075
Cl29 -0.00006 0.00010 0.00062
Cl30 -0.00457 -0.00047 -0.01352
Cl31 -0.00022 -0.00020 -0.00108
Cl32 -0.00031 0.00021 0.00003
Cl33 0.00028 -0.00325 0.00180
Cl34 -0.00005 -0.00011 0.00072
Cl35 0.00026 0.00308 0.00119
Cl36 0.00018 -0.00004 0.00042
Ca1 -0.00004 -0.00012 -0.00060
Ca2 -0.00003 -0.00037 -0.00139
Ca3 -0.00015 0.00025 -0.00168
Ca4 0.00122 -0.00029 0.00402
Rb1 0.00007 0.00009 0.00018
Rb2 0.00008 -0.00004 -0.00052
Rb3 0.00007 0.00024 0.00036
Rb4 -0.00079 0.00016 0.00019
Rb5 0.00011 -0.00003 -0.00056
Rb6 0.00102 0.00006 0.00041
Rb7 -0.00010 -0.00018 0.00007
Rb8 0.00004 -0.00004 -0.00048
Rb9 -0.00004 -0.00014 0.00051
Rb10 0.00070 -0.00009 0.00094
Rb11 -0.00007 0.00005 -0.00060
Rb12 -0.00029 -0.00008 0.00064
Sr1 -0.00021 0.00007 -0.00033
Sr2 -0.00043 -0.00002 0.00117
Sr3 0.00038 -0.00062 -0.00109
Sr4 0.00029 0.00040 -0.00183
Cd1 -0.00136 0.00006 0.00125
Cd2 -0.00013 -0.00004 -0.00089
Cd3 -0.00021 0.00019 -0.00014
Cd4 0.00069 0.00057 0.00279

Cl30 moved by -0.00474 -0.00006 -0.01423; energy -133003.364556
Cl1 0.00004 -0.00024 -0.00048
Cl2 -0.00024 -0.00001 0.00051
Cl3 0.00004 0.00026 -0.00022
Cl4 -0.00011 0.00007 -0.00075
Cl5 -0.00030 0.00021 -0.00053
Cl6 0.00020 -0.00001 -0.00043
Cl7 -0.00010 -0.00012 0.00063
Cl8 -0.00233 0.00178 0.00099
Cl9 -0.00001 0.00002 0.00031
Cl10 -0.00009 0.00000 -0.00031
Cl11 -0.00012 0.00002 -0.00053
Cl12 -0.00046 0.00006 0.00070
Cl13 0.00016 -0.00009 0.00098
Cl14 -0.00014 -0.00004 -0.00042
Cl15 -0.00025 0.00022 0.00046
Cl16 0.00001 -0.00004 -0.00084
Cl17 -0.00023 -0.00027 0.00010
Cl18 0.00034 0.00013 -0.00010
Cl19 -0.00011 0.00024 -0.00057
Cl20 0.00003 0.00009 0.00073
Cl21 -0.00008 -0.00023 -0.00029
Cl22 -0.00005 -0.00001 -0.00128
Cl23 0.00028 0.00011 -0.00034
Cl24 -0.00021 -0.00026 -0.00045
Cl25 0.00107 -0.00384 -0.00351
Cl26 -0.00198 -0.00170 0.00086
Cl27 0.00107 0.00378 -0.00311
Cl28 0.00010 -0.00004 -0.00054
Cl29 0.00016 0.00005 -0.00083
Cl30 0.00454 0.00051 0.01362
Cl31 -0.00003 0.00030 0.00113
Cl32 0.00011 -0.00011 -0.00030
Cl33 -0.00033 0.00308 -0.00136
Cl34 0.00000 -0.00004 -0.00073
Cl35 -0.00030 -0.00318 -0.00176
Cl36 -0.00017 0.00007 -0.00031
Ca1 0.00021 0.00002 0.00049
Ca2 0.00026 0.00026 0.00211
Ca3 0.00007 -0.00044 0.00162
Ca4 -0.00112 0.00018 -0.00411
Rb1 -0.00004 -0.00005 -0.00042
Rb2 0.00003 -0.00004 0.00054
Rb3 0.00013 -0.00012 -0.00010
Rb4 0.00081 -0.00013 -0.00004
Rb5 -0.00011 0.00000 0.00064
Rb6 -0.00102 -0.00009 -0.00073
Rb7 0.00001 0.00025 -0.00029
Rb8 0.00008 -0.00009 0.00044
Rb9 -0.00018 0.00010 -0.00031
Rb10 -0.00084 -0.00004 -0.00076
Rb11 0.00013 0.00005 0.00069
Rb12 0.00037 0.00012 -0.00082
Sr1 -0.00005 0.00020 0.00094
Sr2 0.00034 -0.00006 -0.00118
Sr3 -0.00014 0.00031 0.00198
Sr4 -0.00041 -0.00031 0.00116
Cd1 0.00164 0.00011 -0.00122
Cd2 -0.00002 -0.00004 0.00038
Cd3 -0.00002 -0.00002 0.00089
Cd4 -0.00067 -0.00093 -0.00295

Cl31 moved by 0.01500 0.00003 0.00002; energy -133003.363882
Cl1 -0.00001 0.00040 0.00003
Cl2 0.00176 0.00511 -0.00064
Cl3 0.00004 0.00033 -0.00007
Cl4 -0.00007 0.00003 0.00012
Cl5 0.00003 0.00002 -0.00013
Cl6 -0.00003 0.00003 -0.00003
Cl7 -0.00007 0.00056 0.00016
Cl8 0.00015 0.00000 0.00000
Cl9 0.00004 0.00035 -0.00019
Cl10 0.00006 0.00032 0.00027
Cl11 0.00006 0.00033 -0.00028
Cl12 0.00161 0.00475 0.00066
Cl13 0.01175 0.00012 -0.00031
Cl14 0.00043 0.00001 0.00004
Cl15 0.00023 -0.00002 0.00406
Cl16 -0.00001 0.00001 0.00028
Cl17 0.00334 -0.00014 -0.00356
Cl18 0.00089 0.00001 0.00007
Cl19 -0.00008 -0.00031 -0.00036
Cl20 0.00137 -0.00428 0.00066
Cl21 0.00001 -0.00028 0.00025
Cl22 -0.00004 0.00004 -0.00031
Cl23 0.00000 0.00007 0.00003
Cl24 0.00004 0.00000 -0.00002
Cl25 -0.00004 -0.00052 -0.00006
Cl26 0.00029 0.00004 -0.00004
Cl27 0.00011 -0.00046 -0.00012
Cl28 0.00008 -0.00029 -0.00005
Cl29 -0.00002 -0.00029 0.00013
Cl30 0.00222 -0.00569 -0.00076
Cl31 -0.10419 -0.00007 -0.00074
Cl32 -0.00170 0.00001 -0.00053
Cl33 0.00079 -0.00001 -0.00493
Cl34 -0.00002 -0.00009 -0.00048
Cl35 0.00485 0.00019 0.00458
Cl36 -0.00065 0.00000 0.00017
Ca1 0.00010 -0.00032 -0.00006
Ca2 0.00013 0.00022 0.00038
Ca3 -0.00001 0.00028 -0.00007
Ca4 0.03579 0.00036 -0.00943
Rb1 0.00120 0.00007 -0.00021
Rb2 0.00003 -0.00004 -0.00003
Rb3 0.00185 0.00025 0.00013
Rb4 -0.00111 0.00006 0.00009
Rb5 0.00000 -0.00003 0.00001
Rb6 -0.00080 -0.00005 -0.00018
Rb7 -0.00077 0.00005 -0.00011
Rb8 0.00007 -0.00005 -0.00002
Rb9 -0.00136 -0.00010 0.00008
Rb10 0.00170 -0.00015 0.00015
Rb11 0.00003 0.00004 0.00003
Rb12 0.00133 -0.00001 -0.00023
Sr1 0.00016 0.00012 0.00220
Sr2 0.03865 -0.00059 0.01129
Sr3 0.00072 -0.00019 -0.00163
Sr4 -0.00050 0.00005 0.00109
Cd1 0.00019 -0.00408 0.00004
Cd2 -0.00057 0.00000 -0.00183
Cd3 -0.00010 -0.00034 0.00037
Cd4 0.00007 0.00415 0.00000

Cl31 moved by -0.01500 -0.00003 -0.00002; energy -133003.363884
Cl1 0.00006 -0.00038 -0.00040
Cl2 -0.00184 -0.00519 0.00062
Cl3 -0.00006 -0.00018 0.00023
Cl4 -0.00006 0.00006 0.00006
Cl5 0.00001 -0.00004 -0.00020
Cl6 -0.00004 0.00003 -0.00002
Cl7 -0.00005 -0.00054 0.00019
Cl8 -0.00049 0.00007 0.00004
Cl9 0.00003 -0.00060 -0.00022
Cl10 -0.00006 -0.00038 -0.00009
Cl11 0.00001 -0.00041 0.00010
Cl12 -0.00176 -0.00453 -0.00068
Cl13 -0.01167 -0.00006 0.00039
Cl14 -0.00047 0.00002 -0.00004
Cl15 -0.00016 -0.00001 -0.00362
Cl16 0.00006 0.00000 -0.00031
Cl17 -0.00309 0.00004 0.00309
Cl18 -0.00066 0.00001 0.00010
Cl19 -0.00009 0.00028 0.00000
Cl20 -0.00142 0.00441 -0.00053
Cl21 -0.00008 0.00044 -0.00009
Cl22 -0.00003 0.00000 -0.00036
Cl23 0.00004 0.00003 0.00003
Cl24 0.00005 -0.00001 -0.00002
Cl25 -0.00003 0.00059 0.00017
Cl26 -0.00008 -0.00005 -0.00001
Cl27 0.00018 0.00047 -0.00022
Cl28 0.00000 0.00021 0.00026
Cl29 0.00013 0.00044 -0.00034
Cl30 -0.00221 0.00578 0.00087
Cl31 0.10428 0.00024 -0.00123
Cl32 0.00149 0.00009 0.00034
Cl33 -0.00081 -0.00011 0.00537
Cl34 -0.00003 -0.00006 0.00047
Cl35 -0.00497 -0.00025 -0.00523
Cl36 0.00066 0.00002 -0.00006
Ca1 0.00007 0.00023 -0.00006
Ca2 0.00009 -0.00033 0.00033
Ca3 -0.00007 -0.00046 0.00000
Ca4 -0.03872 -0.00069 0.01034
Rb1 -0.00116 -0.00005 -0.00001
Rb2 0.00008 -0.00005 0.00005
Rb3 -0.00165 -0.00014 0.00014
Rb4 0.00123 -0.00006 0.00017
Rb5 0.00000 0.00000 0.00006
Rb6 0.00082 0.00001 -0.00017
Rb7 0.00068 0.00003 -0.00012
Rb8 0.00005 -0.00008 -0.00003
Rb9 0.00114 0.00007 0.00013
Rb10 -0.00187 0.00004 0.00007
Rb11 0.00003 0.00006 0.00005
Rb12 -0.00137 0.00006 -0.00005
Sr1 -0.00038 0.00015 -0.00157
Sr2 -0.03598 0.00046 -0.01034
Sr3 -0.00051 -0.00012 0.00254
Sr4 0.00037 0.00003 -0.00177
Cd1 0.00009 0.00425 0.00000
Cd2 0.00042 -0.00008 0.00132
Cd3 -0.00013 0.00051 0.00038
Cd4 -0.00006 -0.00428 -0.00013

Cl31 moved by 0.00651 0.01351 0.00001; energy -133003.364414
Cl1 0.00016 0.00025 0.00009
Cl2 0.00335 0.00501 -0.00091
Cl3 0.00003 0.00020 -0.00003
Cl4 -0.00010 0.00010 0.00011
Cl5 -0.00001 0.00050 0.00024
Cl6 -0.00004 0.00009 -0.00005
Cl7 -0.00001 0.00070 0.00016
Cl8 -0.00015 0.00101 -0.00019
Cl9 0.00042 0.00078 -0.00014
Cl10 0.00005 0.00008 0.00021
Cl11 0.00022 0.00019 -0.00034
Cl12 0.00310 0.00432 0.00094
Cl13 0.00513 -0.00009 -0.00017
Cl14 0.00018 -0.00006 0.00003
Cl15 0.00014 -0.00066 0.00187
Cl16 0.00001 -0.00004 0.00012
Cl17 0.00150 -0.00079 -0.00162
Cl18 0.00046 -0.00006 0.00007
Cl19 -0.00018 -0.00009 -0.00016
Cl20 -0.00158 0.00028 -0.00025
Cl21 -0.00004 -0.00009 0.00010
Cl22 -0.00001 0.00009 -0.00029
Cl23 0.00005 0.00026 -0.00014
Cl24 0.00004 0.00015 0.00006
Cl25 -0.00010 0.00024 0.00008
Cl26 0.00028 0.00089 0.00001
Cl27 -0.00020 0.00047 -0.00013
Cl28 0.00003 -0.00016 0.00008
Cl29 -0.00018 -0.00010 -0.00023
Cl30 -0.00220 0.00059 0.00050
Cl31 -0.04535 -0.01509 0.00035
Cl32 -0.00081 -0.00112 -0.00002
Cl33 0.00037 -0.00117 -0.00213
Cl34 -0.00003 -0.00013 -0.00021
Cl35 0.00225 -0.00094 0.00197
Cl36 -0.00029 -0.00005 0.00010
Ca1 0.00002 -0.00029 -0.00006
Ca2 0.00019 -0.00006 0.00034
Ca3 0.00035 -0.00030 0.00004
Ca4 0.01658 0.00299 -0.00442
Rb1 0.00057 -0.00065 0.00128
Rb2 0.00004 -0.00007 -0.00001
Rb3 0.00106 0.00376 0.00153
Rb4 -0.00040 -0.00003 0.00044
Rb5 0.00000 0.00001 0.00008
Rb6 -0.00033 -0.00002 -0.00052
Rb7 -0.00037 0.00000 0.00023
Rb8 0.00007 -0.00005 -0.00008
Rb9 -0.00072 -0.00019 -0.00022
Rb10 0.00074 0.00350 -0.00158
Rb11 0.00003 0.00004 0.00004
Rb12 0.00056 -0.00077 -0.00183
Sr1 0.00002 0.00048 0.00111
Sr2 0.01559 0.00166 0.00451
Sr3 0.00036 0.00025 -0.00052
Sr4 -0.00026 0.00016 0.00031
Cd1 -0.00002 -0.00453 -0.00003
Cd2 -0.00029 0.00006 -0.00094
Cd3 -0.00049 -0.00049 0.00039
Cd4 0.00022 -0.00105 -0.00018

Cl31 moved by -0.00651 -0.01351 -0.00001; energy -133003.364414
Cl1 -0.00012 -0.00022 -0.00046
Cl2 -0.00353 -0.00512 0.00092
Cl3 -0.00005 -0.00005 0.00019
Cl4 -0.00004 -0.00001 0.00007
Cl5 0.00005 -0.00054 -0.00058
Cl6 -0.00004 -0.00003 0.00000
Cl7 -0.00011 -0.00068 0.00020
Cl8 -0.00017 -0.00094 0.00023
Cl9 -0.00034 -0.00102 -0.00026
Cl10 -0.00005 -0.00015 -0.00004
Cl11 -0.00014 -0.00028 0.00016
Cl12 -0.00316 -0.00408 -0.00094
Cl13 -0.00506 0.00014 0.00021
Cl14 -0.00022 0.00009 -0.00003
Cl15 -0.00005 0.00063 -0.00146
Cl16 0.00004 0.00005 -0.00016
Cl17 -0.00128 0.00069 0.00121
Cl18 -0.00023 0.00008 0.00009
Cl19 0.00000 0.00007 -0.00020
Cl20 0.00154 -0.00010 0.00038
Cl21 -0.00003 0.00026 0.00006
Cl22 -0.00006 -0.00004 -0.00039
Cl23 -0.00001 -0.00016 0.00020
Cl24 0.00004 -0.00016 -0.00010
Cl25 0.00003 -0.00018 0.00003
Cl26 -0.00008 -0.00091 -0.00006
Cl27 0.00049 -0.00046 -0.00020
Cl28 0.00005 0.00008 0.00012
Cl29 0.00028 0.00024 0.00003
Cl30 0.00220 -0.00058 -0.00040
Cl31 0.04527 0.01521 -0.00022
Cl32 0.00061 0.00122 -0.00021
Cl33 -0.00041 0.00106 0.00254
Cl34 -0.00002 -0.00002 0.00019
Cl35 -0.00229 0.00090 -0.00253
Cl36 0.00030 0.00007 0.00001
Ca1 0.00016 0.00020 -0.00006
Ca2 0.00004 -0.00005 0.00038
Ca3 -0.00044 0.00011 -0.00010
Ca4 -0.01690 -0.00308 0.00447
Rb1 -0.00054 0.00067 -0.00152
Rb2 0.00007 -0.00002 0.00004
Rb3 -0.00087 -0.00392 -0.00145
Rb4 0.00052 0.00006 -0.00019
Rb5 0.00000 -0.00003 0.00000
Rb6 0.00034 0.00000 0.00018
Rb7 0.00029 0.00007 -0.00045
Rb8 0.00005 -0.00008 0.00004
Rb9 0.00050 0.00014 0.00042
Rb10 -0.00091 -0.00339 0.00162
Rb11 0.00003 0.00007 0.00005
Rb12 -0.00060 0.00082 0.00153
Sr1 -0.00027 -0.00021 -0.00050
Sr2 -0.01539 -0.00191 -0.00442
Sr3 -0.00012 -0.00056 0.00141
Sr4 0.00013 -0.00007 -0.00097
Cd1 0.00030 0.00470 0.00006
Cd2 0.00014 -0.00014 0.00044
Cd3 0.00026 0.00066 0.00037
Cd4 -0.00021 0.00092 0.00004

Cl31 moved by 0.00474 0.00006 0.01423; energy -133003.364403
Cl1 0.00022 0.00055 0.00013
Cl2 0.00006 0.00055 -0.00108
Cl3 -0.00008 -0.00013 0.00041
Cl4 -0.00007 0.00005 0.00069
Cl5 0.00001 0.00024 0.00013
Cl6 -0.00003 0.00000 0.00022
Cl7 -0.00010 0.00014 0.00011
Cl8 -0.00011 0.00020 -0.00046
Cl9 -0.00009 -0.00010 -0.00097
Cl10 0.00010 0.00044 0.00054
Cl11 -0.00014 -0.00030 0.00007
Cl12 0.00086 0.00243 -0.00061
Cl13 0.00379 0.00003 0.00011
Cl14 0.00015 0.00000 0.00050
Cl15 0.00155 -0.00004 0.00405
Cl16 0.00015 0.00000 0.00118
Cl17 -0.00004 -0.00005 -0.00190
Cl18 0.00042 0.00002 0.00048
Cl19 -0.00027 0.00019 0.00002
Cl20 0.00078 -0.00215 -0.00051
Cl21 0.00005 -0.00039 0.00051
Cl22 -0.00003 0.00004 0.00034
Cl23 0.00000 -0.00003 0.00025
Cl24 0.00003 0.00008 0.00023
Cl25 -0.00001 -0.00017 -0.00004
Cl26 0.00018 0.00000 -0.00038
Cl27 0.00030 -0.00027 -0.00086
Cl28 -0.00001 0.00017 0.00045
Cl29 0.00026 -0.00041 0.00024
Cl30 0.00015 -0.00070 -0.00113
Cl31 -0.03337 0.00015 -0.02562
Cl32 -0.00061 0.00037 0.00737
Cl33 -0.00290 -0.00010 0.00330
Cl34 -0.00026 -0.00007 0.00107
Cl35 0.00394 0.00012 0.00115
Cl36 -0.00021 0.00000 0.00069
Ca1 0.00006 -0.00014 -0.00057
Ca2 0.00013 0.00004 -0.00017
Ca3 0.00002 0.00010 -0.00031
Ca4 -0.00078 -0.00015 0.00408
Rb1 0.00031 0.00146 -0.00092
Rb2 0.00005 -0.00002 -0.00054
Rb3 0.00070 0.00170 0.00243
Rb4 -0.00033 0.00029 0.00058
Rb5 -0.00001 0.00008 -0.00057
Rb6 -0.00021 -0.00038 -0.00015
Rb7 -0.00024 0.00037 -0.00012
Rb8 0.00007 -0.00019 -0.00062
Rb9 -0.00055 -0.00031 0.00059
Rb10 0.00043 -0.00166 0.00249
Rb11 0.00004 0.00002 -0.00048
Rb12 0.00035 -0.00160 -0.00096
Sr1 0.00146 0.00017 -0.00039
Sr2 0.02528 -0.00044 0.00959
Sr3 -0.00114 -0.00019 -0.00169
Sr4 0.00026 0.00002 -0.00193
Cd1 0.00009 -0.00120 0.00089
Cd2 -0.00058 0.00001 -0.00280
Cd3 -0.00018 -0.00006 0.00010
Cd4 0.00008 0.00124 0.00076

Cl31 moved by -0.00474 -0.00006 -0.01423; energy -133003.364403
Cl1 -0.00018 -0.00053 -0.00050
Cl2 -0.00014 -0.00054 0.00106
Cl3 0.00005 0.00028 -0.00026
Cl4 -0.00006 0.00004 -0.00052
Cl5 0.00003 -0.00027 -0.00046
Cl6 -0.00004 0.00006 -0.00028
Cl7 -0.00002 -0.00012 0.00023
Cl8 -0.00023 -0.00014 0.00050
Cl9 0.00016 -0.00015 0.00058
Cl10 -0.00009 -0.00049 -0.00036
Cl11 0.00022 0.00022 -0.00025
Cl12 -0.00100 -0.00225 0.00057
Cl13 -0.00367 0.00003 -0.00007
Cl14 -0.00019 0.00003 -0.00050
Cl15 -0.00142 0.00001 -0.00354
Cl16 -0.00010 0.00001 -0.00122
Cl17 0.00026 -0.00005 0.00149
Cl18 -0.00018 0.00000 -0.00032
Cl19 0.00010 -0.00021 -0.00037
Cl20 -0.00082 0.00232 0.00064
Cl21 -0.00012 0.00055 -0.00036
Cl22 -0.00004 0.00001 -0.00102
Cl23 0.00005 0.00014 -0.00019
Cl24 0.00006 -0.00009 -0.00026
Cl25 -0.00006 0.00023 0.00014
Cl26 0.00003 -0.00001 0.00032
Cl27 -0.00001 0.00027 0.00053
Cl28 0.00009 -0.00025 -0.00025
Cl29 -0.00016 0.00056 -0.00044
Cl30 -0.00012 0.00070 0.00123
Cl31 0.03201 -0.00004 0.02603
Cl32 0.00044 -0.00029 -0.00790
Cl33 0.00280 -0.00002 -0.00282
Cl34 0.00021 -0.00008 -0.00109
Cl35 -0.00407 -0.00018 -0.00173
Cl36 0.00021 0.00003 -0.00058
Ca1 0.00011 0.00004 0.00046
Ca2 0.00009 -0.00015 0.00090
Ca3 -0.00011 -0.00028 0.00024
Ca4 0.00111 -0.00012 -0.00424
Rb1 -0.00027 -0.00142 0.00068
Rb2 0.00006 -0.00007 0.00056
Rb3 -0.00050 -0.00169 -0.00221
Rb4 0.00045 -0.00027 -0.00034
Rb5 0.00001 -0.00011 0.00064
Rb6 0.00023 0.00035 -0.00018
Rb7 0.00015 -0.00030 -0.00010
Rb8 0.00005 0.00006 0.00058
Rb9 0.00032 0.00027 -0.00040
Rb10 -0.00059 0.00164 -0.00233
Rb11 0.00003 0.00008 0.00057
Rb12 -0.00039 0.00164 0.00068
Sr1 -0.00173 0.00009 0.00100
Sr2 -0.02451 0.00034 -0.00960
Sr3 0.00139 -0.00012 0.00259
Sr4 -0.00040 0.00007 0.00127
Cd1 0.00019 0.00136 -0.00085
Cd2 0.00043 -0.00009 0.00228
Cd3 -0.00005 0.00022 0.00064
Cd4 -0.00006 -0.00136 -0.00090

Cl32 moved by 0.01500 0.00003 0.00002; energy -133003.363879
Cl1 0.00149 0.00393 0.00032
Cl2 -0.00007 0.00034 -0.00022
Cl3 0.00000 -0.00014 -0.00006
Cl4 -0.00009 -0.00038 0.00014
Cl5 0.00001 0.00009 -0.00012
Cl6 -0.00003 0.00003 -0.00003
Cl7 -0.00005 0.00004 0.00016
Cl8 -0.00017 0.00009 -0.00003
Cl9 0.00001 0.00028 -0.00023
Cl10 0.00003 -0.00031 0.00022
Cl11 0.00114 0.00359 -0.00048
Cl12 -0.00011 0.00045 0.00018
Cl13 0.00062 0.00003 -0.00001
Cl14 0.01191 -0.00016 0.00004
Cl15 0.00001 -0.00001 0.00050
Cl16 0.00019 0.00003 0.00323
Cl17 0.00380 0.00006 0.00336
Cl18 -0.00040 -0.00001 0.00015
Cl19 0.00134 -0.00370 -0.00101
Cl20 -0.00006 -0.00027 0.00027
Cl21 -0.00001 0.00038 0.00023
Cl22 -0.00009 0.00044 -0.00030
Cl23 0.00006 0.00012 0.00007
Cl24 0.00005 -0.00001 -0.00002
Cl25 -0.00004 0.00000 0.00004
Cl26 0.00011 0.00000 -0.00003
Cl27 0.00011 -0.00037 -0.00017
Cl28 0.00007 0.00021 -0.00005
Cl29 0.00159 -0.00404 0.00033
Cl30 -0.00005 -0.00034 -0.00015
Cl31 -0.00171 0.00002 -0.00002
Cl32 -0.10456 -0.00140 0.00244
Cl33 -0.00005 -0.00006 -0.00019
Cl34 0.00004 0.00003 -0.00365
Cl35 0.00380 -0.00010 -0.00418
Cl36 0.00061 0.00000 0.00007
Ca1 0.00008 0.00019 -0.00005
Ca2 0.00011 -0.00030 0.00037
Ca3 0.00021 0.00336 -0.00027
Ca4 0.00062 -0.00008 0.00203
Rb1 0.00004 0.00002 -0.00012
Rb2 -0.00070 -0.00011 -0.00003
Rb3 0.00159 0.00035 0.00003
Rb4 -0.00110 -0.00003 0.00014
Rb5 0.00093 0.00003 -0.00011
Rb6 -0.00001 -0.00001 -0.00017
Rb7 -0.00006 0.00003 -0.00011
Rb8 0.00121 0.00000 0.00002
Rb9 -0.00124 0.00001 0.00010
Rb10 0.00169 -0.00017 0.00012
Rb11 -0.00056 0.00002 0.00009
Rb12 0.00000 0.00002 -0.00015
Sr1 0.04041 0.00183 -0.01245
Sr2 0.00040 -0.00007 -0.00208
Sr3 0.03742 -0.00054 0.01226
Sr4 -0.00045 0.00009 0.00086
Cd1 0.00010 -0.00032 0.00004
Cd2 -0.00047 0.00001 -0.00161
Cd3 0.00027 -0.00352 0.00035
Cd4 0.00002 0.00033 -0.00007

Cl32 moved by -0.01500 -0.00003 -0.00002; energy -133003.363883
Cl1 -0.00144 -0.00394 -0.00069
Cl2 -0.00001 -0.00037 0.00020
Cl3 -0.00002 0.00029 0.00022
Cl4 -0.00005 0.00047 0.00003
Cl5 0.00003 -0.00011 -0.00020
Cl6 -0.00004 0.00003 -0.00003
Cl7 -0.00007 -0.00002 0.00018
Cl8 -0.00016 -0.00002 0.00006
Cl9 0.00006 -0.00052 -0.00015
Cl10 -0.00002 0.00025 -0.00005
Cl11 -0.00107 -0.00364 0.00031
Cl12 -0.00004 -0.00028 -0.00021
Cl13 -0.00055 0.00003 0.00005
Cl14 -0.01196 0.00020 -0.00010
Cl15 0.00009 -0.00002 -0.00008
Cl16 -0.00012 -0.00002 -0.00328
Cl17 -0.00352 -0.00015 -0.00371
Cl18 0.00062 0.00003 0.00000
Cl19 -0.00152 0.00365 0.00065
Cl20 0.00001 0.00044 -0.00013
Cl21 -0.00006 -0.00021 -0.00008
Cl22 0.00002 -0.00039 -0.00038
Cl23 -0.00002 -0.00002 -0.00001
Cl24 0.00004 -0.00001 -0.00002
Cl25 -0.00004 0.00006 0.00006
Cl26 0.00010 -0.00001 -0.00003
Cl27 0.00018 0.00037 -0.00016
Cl28 0.00001 -0.00028 0.00026
Cl29 -0.00148 0.00422 -0.00054
Cl30 0.00006 0.00037 0.00025
Cl31 0.00148 0.00006 0.00000
Cl32 0.10435 0.00130 -0.00050
Cl33 0.00000 -0.00006 0.00061
Cl34 -0.00013 -0.00018 0.00364
Cl35 -0.00390 0.00005 0.00370
Cl36 -0.00060 0.00002 0.00003
Ca1 0.00010 -0.00028 -0.00006
Ca2 0.00012 0.00019 0.00036
Ca3 -0.00029 -0.00354 0.00019
Ca4 -0.00056 -0.00019 -0.00213
Rb1 -0.00001 0.00001 -0.00011
Rb2 0.00081 0.00004 0.00007
Rb3 -0.00140 -0.00024 0.00024
Rb4 0.00122 0.00004 0.00010
Rb5 -0.00093 -0.00004 0.00018
Rb6 0.00003 -0.00002 -0.00016
Rb7 -0.00003 0.00004 -0.00010
Rb8 -0.00108 -0.00014 -0.00008
Rb9 0.00102 -0.00004 0.00009
Rb10 -0.00186 0.00006 0.00010
Rb11 0.00063 0.00007 0.00001
Rb12 -0.00005 0.00002 -0.00014
Sr1 -0.03791 -0.00144 0.01200
Sr2 -0.00045 -0.00001 0.00206
Sr3 -0.03989 0.00027 -0.01246
Sr4 0.00032 -0.00001 -0.00152
Cd1 0.00017 0.00049 0.00000
Cd2 0.00032 -0.00009 0.00112
Cd3 -0.00050 0.00369 0.00040
Cd4 -0.00001 -0.00046 -0.00007

Cl32 moved by 0.00651 0.01351 0.00001; energy -133003.364434
Cl1 0.00265 0.00326 0.00055
Cl2 0.00019 0.00016 -0.00036
Cl3 -0.00006 -0.00004 0.00008
Cl4 -0.00017 0.00025 0.00006
Cl5 0.00004 0.00108 0.00007
Cl6 -0.00002 0.00015 -0.00007
Cl7 -0.00003 0.00009 0.00013
Cl8 -0.00023 0.00062 -0.00034
Cl9 0.00044 0.00072 -0.00021
Cl10 -0.00002 -0.00017 0.00009
Cl11 0.00215 0.00302 -0.00071
Cl12 0.00010 0.00034 0.00028
Cl13 0.00030 -0.00005 0.00001
Cl14 0.00536 -0.00011 -0.00005
Cl15 0.00003 -0.00007 0.00035
Cl16 0.00014 -0.00057 0.00146
Cl17 0.00175 -0.00088 0.00143
Cl18 -0.00013 -0.00005 0.00010
Cl19 -0.00136 -0.00041 0.00012
Cl20 -0.00022 -0.00003 -0.00003
Cl21 0.00000 0.00018 0.00018
Cl22 0.00003 0.00058 -0.00028
Cl23 0.00015 0.00096 -0.00005
Cl24 0.00004 0.00005 0.00000
Cl25 -0.00007 0.00008 0.00002
Cl26 0.00013 0.00019 0.00008
Cl27 -0.00026 0.00048 -0.00013
Cl28 0.00008 0.00009 -0.00001
Cl29 -0.00167 0.00020 -0.00047
Cl30 -0.00022 -0.00008 0.00019
Cl31 -0.00084 -0.00112 0.00033
Cl32 -0.04665 -0.01153 0.00297
Cl33 -0.00004 -0.00012 0.00003
Cl34 0.00014 -0.00098 -0.00191
Cl35 0.00169 -0.00097 -0.00196
Cl36 0.00030 -0.00006 0.00005
Ca1 0.00012 -0.00008 -0.00003
Ca2 0.00006 -0.00029 0.00033
Ca3 0.00051 -0.00112 0.00002
Ca4 0.00035 0.00032 0.00086
Rb1 0.00003 0.00005 -0.00004
Rb2 -0.00027 -0.00008 -0.00034
Rb3 0.00108 0.00432 -0.00196
Rb4 -0.00040 -0.00016 -0.00021
Rb5 0.00047 -0.00054 0.00126
Rb6 0.00000 -0.00005 -0.00017
Rb7 -0.00006 0.00002 -0.00009
Rb8 0.00061 -0.00068 -0.00153
Rb9 -0.00065 -0.00009 0.00037
Rb10 0.00065 0.00232 0.00083
Rb11 -0.00022 -0.00002 0.00037
Rb12 -0.00001 0.00002 -0.00022
Sr1 0.01859 0.00286 -0.00558
Sr2 0.00011 0.00039 -0.00095
Sr3 0.01600 0.00203 0.00547
Sr4 -0.00025 0.00019 0.00026
Cd1 -0.00024 -0.00055 0.00002
Cd2 -0.00026 0.00007 -0.00088
Cd3 -0.00037 -0.00388 0.00036
Cd4 0.00038 -0.00030 -0.00015

Cl32 moved by -0.00651 -0.01351 -0.00001; energy -133003.364434
Cl1 -0.00267 -0.00327 -0.00093
Cl2 -0.00029 -0.00018 0.00035
Cl3 0.00004 0.00019 0.00007
Cl4 0.00004 -0.00016 0.00012
Cl5 0.00000 -0.00111 -0.00040
Cl6 -0.00005 -0.00009 0.00001
Cl7 -0.00009 -0.00008 0.00022
Cl8 -0.00010 -0.00056 0.00038
Cl9 -0.00037 -0.00096 -0.00017
Cl10 0.00003 0.00011 0.00008
Cl11 -0.00203 -0.00308 0.00052
Cl12 -0.00024 -0.00017 -0.00030
Cl13 -0.00023 0.00011 0.00003
Cl14 -0.00540 0.00014 0.00006
Cl15 0.00006 0.00004 0.00008
Cl16 -0.00009 0.00058 -0.00149
Cl17 -0.00153 0.00078 -0.00184
Cl18 0.00036 0.00007 0.00006
Cl19 0.00118 0.00040 -0.00047
Cl20 0.00018 0.00020 0.00017
Cl21 -0.00007 -0.00001 -0.00003
Cl22 -0.00010 -0.00053 -0.00040
Cl23 -0.00012 -0.00086 0.00011
Cl24 0.00005 -0.00007 -0.00003
Cl25 -0.00001 -0.00002 0.00009
Cl26 0.00008 -0.00020 -0.00013
Cl27 0.00054 -0.00047 -0.00021
Cl28 0.00000 -0.00017 0.00022
Cl29 0.00176 -0.00007 0.00026
Cl30 0.00022 0.00011 -0.00008
Cl31 0.00061 0.00120 -0.00032
Cl32 0.04634 0.01172 -0.00329
Cl33 -0.00001 0.00000 0.00040
Cl34 -0.00021 0.00082 0.00191
Cl35 -0.00173 0.00093 0.00140
Cl36 -0.00029 0.00009 0.00005
Ca1 0.00005 -0.00002 -0.00009
Ca2 0.00017 0.00018 0.00039
Ca3 -0.00060 0.00094 -0.00008
Ca4 -0.00026 -0.00059 -0.00093
Rb1 0.00000 -0.00002 -0.00020
Rb2 0.00038 0.00000 0.00037
Rb3 -0.00089 -0.00448 0.00245
Rb4 0.00052 0.00019 0.00045
Rb5 -0.00047 0.00053 -0.00118
Rb6 0.00002 0.00003 -0.00017
Rb7 -0.00003 0.00005 -0.00013
Rb8 -0.00049 0.00054 0.00149
Rb9 0.00044 0.00005 -0.00017
Rb10 -0.00082 -0.00224 -0.00048
Rb11 0.00028 0.00012 -0.00028
Rb12 -0.00003 0.00002 -0.00008
Sr1 -0.01844 -0.00278 0.00603
Sr2 -0.00020 -0.00047 0.00095
Sr3 -0.01603 -0.00216 -0.00469
Sr4 0.00012 -0.00010 -0.00094
Cd1 0.00052 0.00072 0.00001
Cd2 0.00011 -0.00015 0.00037
Cd3 0.00014 0.00405 0.00040
Cd4 -0.00037 0.00016 0.00001

Cl32 moved by 0.00474 0.00006 0.01423; energy -133003.364402
Cl1 0.00080 0.00217 -0.00082
Cl2 -0.00034 -0.00036 0.00023
Cl3 -0.00008 0.00028 0.00046
Cl4 -0.00012 -0.00006 0.00009
Cl5 0.00000 -0.00015 -0.00072
Cl6 -0.00004 -0.00003 0.00024
Cl7 -0.00006 0.00000 0.00090
Cl8 -0.00015 -0.00026 0.00029
Cl9 0.00012 0.00007 -0.00100
Cl10 0.00008 -0.00043 0.00055
Cl11 0.00021 0.00036 -0.00096
Cl12 0.00012 0.00064 0.00030
Cl13 0.00019 0.00003 0.00044
Cl14 0.00389 -0.00014 0.00070
Cl15 0.00019 -0.00002 0.00145
Cl16 0.00106 0.00001 0.00325
Cl17 0.00306 0.00007 0.00035
Cl18 -0.00005 0.00000 0.00072
Cl19 -0.00006 -0.00031 -0.00112
Cl20 0.00020 -0.00045 0.00042
Cl21 0.00003 0.00050 0.00056
Cl22 0.00000 0.00023 -0.00035
Cl23 0.00002 0.00010 -0.00033
Cl24 0.00004 0.00001 0.00027
Cl25 -0.00004 0.00003 0.00078
Cl26 0.00012 0.00006 0.00014
Cl27 0.00002 -0.00002 -0.00084
Cl28 -0.00002 -0.00027 0.00049
Cl29 0.00091 -0.00211 -0.00088
Cl30 -0.00024 0.00036 0.00023
Cl31 -0.00106 0.00034 0.00793
Cl32 -0.03103 0.00222 -0.02637
Cl33 -0.00029 -0.00007 0.00143
Cl34 -0.00222 -0.00018 0.00236
Cl35 -0.00076 0.00000 -0.00192
Cl36 0.00025 0.00002 0.00051
Ca1 0.00009 0.00004 -0.00069
Ca2 0.00011 -0.00012 -0.00025
Ca3 -0.00005 0.00092 0.00080
Ca4 0.00187 -0.00013 -0.00066
Rb1 0.00000 0.00014 -0.00075
Rb2 -0.00019 -0.00044 -0.00009
Rb3 0.00040 -0.00213 0.00293
Rb4 -0.00032 -0.00023 0.00068
Rb5 0.00016 0.00129 -0.00083
Rb6 0.00001 0.00003 -0.00070
Rb7 -0.00003 0.00001 -0.00068
Rb8 0.00044 -0.00156 -0.00091
Rb9 -0.00047 0.00025 0.00055
Rb10 0.00050 0.00059 0.00200
Rb11 -0.00011 0.00042 -0.00004
Rb12 -0.00003 -0.00016 -0.00081
Sr1 -0.00313 0.00002 0.00418
Sr2 -0.00141 -0.00007 -0.00211
Sr3 0.02741 -0.00049 0.01175
Sr4 0.00026 -0.00001 -0.00203
Cd1 0.00024 0.00002 -0.00023
Cd2 -0.00053 0.00002 -0.00276
Cd3 0.00011 -0.00110 0.00124
Cd4 -0.00008 0.00005 -0.00035

Cl32 moved by -0.00474 -0.00006 -0.01423; energy -133003.364406
Cl1 -0.00076 -0.00215 0.00046
Cl2 0.00025 0.00033 -0.00024
Cl3 0.00006 -0.00014 -0.00030
Cl4 -0.00002 0.00015 0.00009
Cl5 0.00004 0.00012 0.00039
Cl6 -0.00004 0.00009 -0.00029
Cl7 -0.00006 0.00002 -0.00055
Cl8 -0.00018 0.00033 -0.00025
Cl9 -0.00005 -0.00032 0.00060
Cl10 -0.00008 0.00037 -0.00038
Cl11 -0.00014 -0.00046 0.00078
Cl12 -0.00026 -0.00046 -0.00033
Cl13 -0.00012 0.00003 -0.00040
Cl14 -0.00399 0.00017 -0.00070
Cl15 -0.00009 -0.00001 -0.00102
Cl16 -0.00104 0.00000 -0.00333
Cl17 -0.00278 -0.00016 -0.00076
Cl18 0.00028 0.00002 -0.00056
Cl19 -0.00012 0.00030 0.00077
Cl20 -0.00025 0.00062 -0.00029
Cl21 -0.00010 -0.00034 -0.00040
Cl22 -0.00008 -0.00018 -0.00032
Cl23 0.00002 0.00000 0.00039
Cl24 0.00004 -0.00003 -0.00030
Cl25 -0.00004 0.00003 -0.00068
Cl26 0.00009 -0.00006 -0.00019
Cl27 0.00027 0.00003 0.00050
Cl28 0.00010 0.00020 -0.00028
Cl29 -0.00081 0.00225 0.00068
Cl30 0.00024 -0.00033 -0.00013
Cl31 0.00080 -0.00024 -0.00761
Cl32 0.03218 -0.00211 0.02577
Cl33 0.00024 -0.00005 -0.00099
Cl34 0.00221 0.00003 -0.00240
Cl35 0.00074 -0.00005 0.00136
Cl36 -0.00025 0.00001 -0.00040
Ca1 0.00008 -0.00013 0.00057
Ca2 0.00011 0.00002 0.00097
Ca3 -0.00004 -0.00111 -0.00087
Ca4 -0.00175 -0.00014 0.00059
Rb1 0.00003 -0.00010 0.00051
Rb2 0.00031 0.00036 0.00011
Rb3 -0.00023 0.00214 -0.00260
Rb4 0.00044 0.00026 -0.00043
Rb5 -0.00017 -0.00132 0.00090
Rb6 0.00001 -0.00006 0.00037
Rb7 -0.00005 0.00006 0.00046
Rb8 -0.00032 0.00144 0.00086
Rb9 0.00025 -0.00030 -0.00034
Rb10 -0.00067 -0.00065 -0.00174
Rb11 0.00018 -0.00032 0.00012
Rb12 -0.00002 0.00019 0.00051
Sr1 0.00264 0.00023 -0.00345
Sr2 0.00131 -0.00001 0.00210
Sr3 -0.02823 0.00020 -0.01093
Sr4 -0.00039 0.00009 0.00135
Cd1 0.00004 0.00015 0.00026
Cd2 0.00038 -0.00010 0.00226
Cd3 -0.00034 0.00128 -0.00049
Cd4 0.00009 -0.00018 0.00022

Cl33 moved by 0.01500 0.00003 0.00002; energy -133003.364458
Cl1 0.00001 0.00008 -0.00014
Cl2 -0.00067 0.00114 0.00054
Cl3 -0.00043 0.00096 -0.00036
Cl4 -0.00006 0.00013 0.00014
Cl5 0.00002 -0.00004 -0.00017
Cl6 -0.00007 -0.00008 0.00008
Cl7 -0.00012 -0.00004 0.00011
Cl8 -0.00018 -0.00005 -0.00005
Cl9 0.00005 -0.00003 -0.00020
Cl10 0.00042 0.00008 0.00030
Cl11 0.00004 -0.00010 -0.00010
Cl12 0.00037 0.00017 -0.00022
Cl13 0.00556 0.00012 0.00297
Cl14 -0.00004 0.00002 0.00022
Cl15 0.00683 0.00004 0.00100
Cl16 0.00027 0.00002 -0.00014
Cl17 0.00045 -0.00005 -0.00019
Cl18 0.00345 0.00003 -0.00109
Cl19 -0.00010 0.00004 -0.00019
Cl20 0.00040 0.00000 -0.00013
Cl21 0.00039 -0.00003 0.00028
Cl22 -0.00004 -0.00003 -0.00027
Cl23 0.00002 0.00004 0.00004
Cl24 0.00002 0.00031 0.00021
Cl25 0.00011 -0.00035 -0.00003
Cl26 0.00009 0.00030 -0.00023
Cl27 0.00013 -0.00006 -0.00016
Cl28 -0.00044 -0.00084 -0.00027
Cl29 0.00003 0.00002 -0.00006
Cl30 -0.00063 -0.00115 0.00059
Cl31 0.00068 0.00008 -0.00326
Cl32 -0.00012 0.00004 -0.00041
Cl33 -0.02749 -0.00098 -0.00187
Cl34 0.00038 -0.00016 -0.00117
Cl35 0.00021 0.00001 0.00104
Cl36 0.00029 -0.00003 0.00227
Ca1 0.00006 -0.00053 -0.00026
Ca2 0.00016 0.00041 0.00015
Ca3 -0.00004 -0.00009 -0.00005
Ca4 0.00741 -0.00017 0.01402
Rb1 0.00226 -0.00203 0.00003
Rb2 0.00011 0.00010 -0.00018
Rb3 0.00022 0.00026 0.00029
Rb4 -0.00004 0.00020 0.00001
Rb5 -0.00013 0.00015 0.00009
Rb6 -0.00117 0.00136 -0.00011
Rb7 -0.00118 -0.00133 0.00001
Rb8 -0.00006 -0.00021 0.00004
Rb9 -0.00022 -0.00026 -0.00001
Rb10 0.00002 -0.00026 0.00027
Rb11 0.00015 -0.00010 -0.00012
Rb12 0.00270 0.00271 -0.00015
Sr1 -0.00005 0.00013 0.00054
Sr2 -0.00299 0.00000 0.00098
Sr3 0.00023 -0.00016 0.00014
Sr4 0.00533 0.00019 -0.01408
Cd1 0.00006 -0.00045 0.00024
Cd2 -0.00258 -0.00007 -0.00148
Cd3 -0.00011 0.00008 0.00035
Cd4 0.00004 0.00046 0.00019

Cl33 moved by -0.01500 -0.00003 -0.00002; energy -133003.364462
Cl1 0.00003 -0.00006 -0.00023
Cl2 0.00059 -0.00115 -0.00055
Cl3 0.00041 -0.00080 0.00051
Cl4 -0.00008 -0.00003 0.00004
Cl5 0.00002 0.00000 -0.00016
Cl6 -0.00001 0.00015 -0.00013
Cl7 0.00000 0.00006 0.00024
Cl8 -0.00016 0.00012 0.00009
Cl9 0.00002 -0.00021 -0.00019
Cl10 -0.00042 -0.00012 -0.00012
Cl11 0.00004 0.00001 -0.00008
Cl12 -0.00050 0.00000 0.00019
Cl13 -0.00560 -0.00006 -0.00302
Cl14 0.00000 0.00001 -0.00022
Cl15 -0.00650 -0.00007 -0.00055
Cl16 -0.00022 -0.00002 0.00011
Cl17 -0.00022 -0.00004 -0.00023
Cl18 -0.00326 -0.00001 0.00128
Cl19 -0.00007 -0.00006 -0.00016
Cl20 -0.00045 0.00017 0.00027
Cl21 -0.00046 0.00018 -0.00013
Cl22 -0.00003 0.00007 -0.00040
Cl23 0.00002 0.00007 0.00002
Cl24 0.00007 -0.00032 -0.00025
Cl25 -0.00018 0.00041 0.00014
Cl26 0.00012 -0.00030 0.00018
Cl27 0.00016 0.00007 -0.00017
Cl28 0.00053 0.00075 0.00048
Cl29 0.00007 0.00012 -0.00014
Cl30 0.00064 0.00116 -0.00047
Cl31 -0.00092 0.00000 0.00327
Cl32 -0.00008 0.00005 0.00013
Cl33 0.02690 0.00085 0.00238
Cl34 -0.00042 0.00001 0.00113
Cl35 -0.00024 -0.00007 -0.00158
Cl36 -0.00028 0.00005 -0.00214
Ca1 0.00012 0.00043 0.00014
Ca2 0.00007 -0.00051 0.00057
Ca3 -0.00004 -0.00009 -0.00002
Ca4 -0.00717 -0.00010 -0.01421
Rb1 -0.00216 0.00194 -0.00026
Rb2 0.00000 -0.00019 0.00020
Rb3 -0.00003 -0.00014 -0.00002
Rb4 0.00016 -0.00017 0.00023
Rb5 0.00013 -0.00018 -0.00001
Rb6 0.00118 -0.00140 -0.00023
Rb7 0.00108 0.00141 -0.00023
Rb8 0.00018 0.00008 -0.00008
Rb9 0.00000 0.00022 0.00021
Rb10 -0.00018 0.00013 -0.00006
Rb11 -0.00009 0.00020 0.00021
Rb12 -0.00268 -0.00253 -0.00015
Sr1 -0.00021 0.00013 0.00008
Sr2 0.00291 -0.00008 -0.00097
Sr3 0.00002 -0.00015 0.00074
Sr4 -0.00532 -0.00010 0.01347
Cd1 0.00022 0.00061 -0.00021
Cd2 0.00244 -0.00001 0.00095
Cd3 -0.00011 0.00009 0.00040
Cd4 -0.00003 -0.00058 -0.00032

Cl33 moved by 0.00651 0.01351 0.00001; energy -133003.364515
Cl1 0.00001 0.00005 -0.00012
Cl2 0.00049 0.00337 0.00311
Cl3 0.00049 0.00184 -0.00214
Cl4 -0.00002 0.00031 -0.00008
Cl5 -0.00001 0.00004 -0.00016
Cl6 -0.00044 0.00040 -0.00009
Cl7 0.00013 0.00076 0.00015
Cl8 -0.00084 0.00046 0.00005
Cl9 0.00010 0.00022 0.00012
Cl10 0.00033 0.00008 0.00032
Cl11 0.00002 -0.00003 -0.00005
Cl12 0.00034 0.00024 -0.00030
Cl13 0.00254 -0.00107 0.00136
Cl14 -0.00003 -0.00004 0.00009
Cl15 0.00300 -0.00094 0.00057
Cl16 0.00012 -0.00006 -0.00008
Cl17 0.00026 -0.00013 -0.00020
Cl18 0.00154 -0.00059 -0.00040
Cl19 -0.00010 0.00003 -0.00024
Cl20 -0.00005 0.00018 0.00018
Cl21 -0.00002 0.00013 -0.00001
Cl22 -0.00002 0.00022 -0.00009
Cl23 0.00004 0.00010 0.00004
Cl24 0.00040 0.00079 0.00034
Cl25 -0.00041 0.00076 0.00009
Cl26 0.00072 0.00082 -0.00033
Cl27 0.00017 0.00028 -0.00049
Cl28 -0.00074 0.00102 0.00202
Cl29 0.00003 0.00004 -0.00015
Cl30 -0.00103 0.00216 -0.00250
Cl31 0.00026 -0.00108 -0.00144
Cl32 -0.00011 -0.00002 -0.00026
Cl33 -0.01293 -0.01591 -0.00032
Cl34 0.00018 -0.00020 -0.00060
Cl35 0.00008 -0.00015 0.00028
Cl36 0.00004 -0.00085 0.00092
Ca1 -0.00020 -0.00164 -0.00004
Ca2 0.00038 -0.00127 0.00022
Ca3 0.00001 -0.00018 0.00020
Ca4 0.00329 0.00269 0.00624
Rb1 -0.00062 0.00284 -0.00021
Rb2 0.00022 0.00001 0.00011
Rb3 0.00038 0.00015 -0.00010
Rb4 0.00023 0.00008 0.00029
Rb5 0.00013 0.00005 -0.00010
Rb6 0.00095 -0.00012 -0.00013
Rb7 -0.00194 -0.00129 -0.00004
Rb8 -0.00019 -0.00015 0.00020
Rb9 -0.00042 -0.00016 -0.00014
Rb10 -0.00027 -0.00015 0.00045
Rb11 -0.00012 0.00001 -0.00028
Rb12 0.00368 0.00608 -0.00024
Sr1 -0.00009 0.00022 0.00041
Sr2 -0.00135 0.00043 0.00042
Sr3 0.00017 -0.00004 0.00032
Sr4 0.00228 0.00241 -0.00648
Cd1 -0.00013 -0.00189 0.00002
Cd2 -0.00110 0.00025 -0.00082
Cd3 -0.00008 0.00000 0.00012
Cd4 0.00024 -0.00154 0.00001

Cl33 moved by -0.00651 -0.01351 -0.00001; energy -133003.364521
Cl1 0.00003 -0.00003 -0.00025
Cl2 -0.00059 -0.00343 -0.00320
Cl3 -0.00052 -0.00171 0.00234
Cl4 -0.00011 -0.00022 0.00026
Cl5 0.00005 -0.00007 -0.00017
Cl6 0.00036 -0.00034 0.00004
Cl7 -0.00024 -0.00074 0.00020
Cl8 0.00051 -0.00039 -0.00002
Cl9 -0.00003 -0.00046 -0.00052
Cl10 -0.00032 -0.00015 -0.00014
Cl11 0.00006 -0.00005 -0.00012
Cl12 -0.00047 -0.00007 0.00027
Cl13 -0.00245 0.00114 -0.00133
Cl14 -0.00001 0.00007 -0.00009
Cl15 -0.00288 0.00089 -0.00014
Cl16 -0.00008 0.00007 0.00004
Cl17 -0.00004 0.00003 -0.00021
Cl18 -0.00131 0.00062 0.00056
Cl19 -0.00008 -0.00005 -0.00011
Cl20 0.00001 0.00000 -0.00004
Cl21 -0.00005 0.00004 0.00017
Cl22 -0.00006 -0.00017 -0.00058
Cl23 0.00001 0.00001 0.00002
Cl24 -0.00031 -0.00080 -0.00037
Cl25 0.00033 -0.00070 0.00001
Cl26 -0.00051 -0.00082 0.00027
Cl27 0.00011 -0.00027 0.00016
Cl28 0.00081 -0.00109 -0.00179
Cl29 0.00006 0.00010 -0.00005
Cl30 0.00102 -0.00212 0.00257
Cl31 -0.00052 0.00115 0.00150
Cl32 -0.00009 0.00011 -0.00001
Cl33 0.01226 0.01526 0.00079
Cl34 -0.00022 0.00004 0.00056
Cl35 -0.00011 0.00010 -0.00081
Cl36 -0.00005 0.00087 -0.00081
Ca1 0.00037 0.00155 -0.00008
Ca2 -0.00015 0.00115 0.00050
Ca3 -0.00009 0.00000 -0.00026
Ca4 -0.00309 -0.00288 -0.00614
Rb1 0.00075 -0.00289 -0.00002
Rb2 -0.00011 -0.00010 -0.00009
Rb3 -0.00019 -0.00003 0.00037
Rb4 -0.00011 -0.00005 -0.00004
Rb5 -0.00014 -0.00007 0.00018
Rb6 -0.00093 0.00011 -0.00020
Rb7 0.00186 0.00136 -0.00018
Rb8 0.00032 0.00001 -0.00024
Rb9 0.00020 0.00011 0.00034
Rb10 0.00010 0.00003 -0.00023
Rb11 0.00019 0.00010 0.00037
Rb12 -0.00339 -0.00553 -0.00007
Sr1 -0.00017 0.00004 0.00021
Sr2 0.00126 -0.00051 -0.00042
Sr3 0.00008 -0.00026 0.00056
Sr4 -0.00232 -0.00226 0.00562
Cd1 0.00041 0.00207 0.00001
Cd2 0.00096 -0.00032 0.00032
Cd3 -0.00015 0.00017 0.00063
Cd4 -0.00022 0.00141 -0.00015

Cl33 moved by 0.00474 0.00006 0.01423; energy -133003.363924
Cl1 0.00003 0.00022 0.00061
Cl2 0.00048 0.00558 0.00163
Cl3 -0.00085 -0.00342 0.00082
Cl4 0.00000 -0.00009 0.00097
Cl5 0.00001 0.00000 0.00043
Cl6 -0.00005 0.00002 -0.00017
Cl7 -0.00012 0.00004 -0.00183
Cl8 -0.00010 0.00000 -0.00019
Cl9 0.00005 0.00020 0.00102
Cl10 0.00021 0.00057 -0.00015
Cl11 0.00006 0.00021 0.00065
Cl12 -0.00002 -0.00044 -0.00046
Cl13 0.00645 0.00015 0.00074
Cl14 0.00034 0.00000 0.00123
Cl15 0.00246 0.00002 -0.00264
Cl16 0.00018 -0.00002 0.00149
Cl17 0.00037 -0.00006 0.00092
Cl18 -0.00241 0.00003 -0.00070
Cl19 -0.00005 -0.00026 0.00058
Cl20 0.00004 0.00060 -0.00040
Cl21 0.00019 -0.00051 -0.00020
Cl22 -0.00006 0.00020 0.00062
Cl23 0.00005 0.00005 0.00065
Cl24 0.00005 0.00007 -0.00044
Cl25 0.00008 -0.00020 -0.00196
Cl26 0.00014 0.00013 -0.00055
Cl27 0.00012 -0.00031 0.00096
Cl28 -0.00072 0.00352 0.00106
Cl29 0.00002 -0.00014 0.00070
Cl30 0.00045 -0.00545 0.00159
Cl31 -0.00472 -0.00006 0.00366
Cl32 -0.00049 0.00003 0.00111
Cl33 -0.00961 0.00004 -0.10076
Cl34 -0.00130 0.00027 0.00574
Cl35 0.00126 0.00015 0.00606
Cl36 0.00446 -0.00010 0.00369
Ca1 -0.00007 0.00116 0.00073
Ca2 0.00010 -0.00129 0.00110
Ca3 -0.00008 0.00018 -0.00156
Ca4 0.01254 -0.00035 0.04063
Rb1 0.00075 -0.00049 0.00220
Rb2 -0.00020 0.00053 -0.00103
Rb3 0.00047 -0.00055 -0.00083
Rb4 -0.00040 0.00046 -0.00067
Rb5 0.00043 -0.00046 -0.00068
Rb6 -0.00034 0.00035 0.00173
Rb7 -0.00029 -0.00030 0.00194
Rb8 0.00046 0.00039 -0.00080
Rb9 -0.00060 -0.00053 -0.00059
Rb10 0.00028 0.00049 -0.00079
Rb11 -0.00028 -0.00060 -0.00095
Rb12 0.00083 0.00068 0.00229
Sr1 -0.00040 0.00014 -0.00269
Sr2 -0.00016 -0.00002 0.00178
Sr3 0.00031 -0.00018 -0.00280
Sr4 -0.00871 -0.00050 0.03351
Cd1 0.00011 -0.00190 0.00091
Cd2 -0.00166 -0.00005 0.00034
Cd3 -0.00008 -0.00014 -0.00117
Cd4 -0.00002 0.00192 0.00094

Cl33 moved by -0.00474 -0.00006 -0.01423; energy -133003.363907
Cl1 0.00001 -0.00021 -0.00098
Cl2 -0.00057 -0.00567 -0.00165
Cl3 0.00082 0.00356 -0.00068
Cl4 -0.00014 0.00019 -0.00080
Cl5 0.00003 -0.00003 -0.00076
Cl6 -0.00002 0.00005 0.00012
Cl7 0.00000 -0.00002 0.00218
Cl8 -0.00024 0.00007 0.00023
Cl9 0.00002 -0.00044 -0.00141
Cl10 -0.00021 -0.00063 0.00032
Cl11 0.00002 -0.00028 -0.00083
Cl12 -0.00012 0.00061 0.00045
Cl13 -0.00646 -0.00009 -0.00069
Cl14 -0.00038 0.00003 -0.00123
Cl15 -0.00239 -0.00005 0.00306
Cl16 -0.00013 0.00003 -0.00155
Cl17 -0.00015 -0.00003 -0.00133
Cl18 0.00265 -0.00001 0.00083
Cl19 -0.00012 0.00023 -0.00094
Cl20 -0.00009 -0.00043 0.00055
Cl21 -0.00026 0.00067 0.00035
Cl22 -0.00001 -0.00015 -0.00130
Cl23 -0.00001 0.00005 -0.00059
Cl24 0.00004 -0.00009 0.00039
Cl25 -0.00016 0.00026 0.00208
Cl26 0.00007 -0.00015 0.00051
Cl27 0.00017 0.00032 -0.00129
Cl28 0.00079 -0.00359 -0.00086
Cl29 0.00008 0.00029 -0.00091
Cl30 -0.00044 0.00554 -0.00149
Cl31 0.00455 0.00014 -0.00365
Cl32 0.00029 0.00006 -0.00139
Cl33 0.01139 -0.00013 0.10274
Cl34 0.00124 -0.00042 -0.00570
Cl35 -0.00132 -0.00021 -0.00672
Cl36 -0.00438 0.00012 -0.00349
Ca1 0.00025 -0.00125 -0.00083
Ca2 0.00013 0.00118 -0.00037
Ca3 0.00000 -0.00036 0.00150
Ca4 -0.01345 0.00008 -0.04405
Rb1 -0.00070 0.00050 -0.00245
Rb2 0.00031 -0.00061 0.00106
Rb3 -0.00028 0.00068 0.00109
Rb4 0.00053 -0.00045 0.00092
Rb5 -0.00042 0.00043 0.00077
Rb6 0.00034 -0.00036 -0.00207
Rb7 0.00019 0.00036 -0.00217
Rb8 -0.00033 -0.00052 0.00076
Rb9 0.00038 0.00049 0.00079
Rb10 -0.00044 -0.00062 0.00100
Rb11 0.00034 0.00069 0.00105
Rb12 -0.00088 -0.00062 -0.00261
Sr1 0.00013 0.00012 0.00330
Sr2 0.00008 -0.00006 -0.00182
Sr3 -0.00007 -0.00013 0.00372
Sr4 0.00779 0.00056 -0.03229
Cd1 0.00017 0.00209 -0.00089
Cd2 0.00148 -0.00003 -0.00080
Cd3 -0.00015 0.00031 0.00193
Cd4 0.00003 -0.00207 -0.00109

Cl34 moved by 0.01500 0.00003 0.00002; energy -133003.364445
Cl1 0.00035 0.00008 -0.00035
Cl2 -0.00004 -0.00009 -0.00003
Cl3 -0.00058 -0.00077 -0.00017
Cl4 0.00001 0.00003 0.00003
Cl5 0.00006 0.00011 -0.00028
Cl6 -0.00012 -0.00031 0.00022
Cl7 -0.00004 -0.00006 0.00028
Cl8 -0.00018 0.00005 0.00002
Cl9 0.00002 -0.00006 -0.00020
Cl10 0.00048 -0.00019 0.00040
Cl11 -0.00035 0.00105 0.00037
Cl12 -0.00008 0.00016 0.00004
Cl13 0.00000 0.00003 0.00024
Cl14 0.00401 -0.00012 0.00191
Cl15 0.00031 0.00000 0.00013
Cl16 0.00809 0.00059 0.00097
Cl17 0.00052 -0.00006 0.00144
Cl18 0.00016 0.00009 0.00238
Cl19 -0.00050 -0.00137 0.00047
Cl20 -0.00003 0.00002 0.00011
Cl21 0.00031 0.00029 0.00032
Cl22 0.00014 0.00043 -0.00040
Cl23 -0.00008 -0.00025 -0.00027
Cl24 0.00007 0.00007 0.00005
Cl25 -0.00005 0.00010 0.00010
Cl26 0.00011 0.00001 0.00000
Cl27 0.00015 -0.00008 -0.00018
Cl28 -0.00066 0.00120 -0.00061
Cl29 0.00048 -0.00006 -0.00034
Cl30 0.00000 0.00009 0.00002
Cl31 -0.00011 0.00004 -0.00022
Cl32 -0.00001 0.00020 -0.00249
Cl33 0.00037 -0.00003 -0.00124
Cl34 -0.02905 0.00326 -0.00343
Cl35 0.00023 -0.00003 -0.00040
Cl36 0.00311 -0.00007 -0.00081
Ca1 -0.00008 0.00048 -0.00032
Ca2 0.00020 -0.00064 0.00015
Ca3 -0.00007 0.00057 0.00023
Ca4 0.00017 -0.00013 0.00031
Rb1 -0.00011 0.00019 -0.00010
Rb2 -0.00103 0.00092 0.00008
Rb3 0.00016 -0.00009 0.00029
Rb4 -0.00009 -0.00017 0.00003
Rb5 0.00356 -0.00382 0.00026
Rb6 0.00014 0.00013 -0.00035
Rb7 0.00007 -0.00011 -0.00028
Rb8 0.00208 0.00176 -0.00002
Rb9 -0.00025 0.00014 0.00003
Rb10 0.00002 0.00008 0.00028
Rb11 -0.00131 -0.00149 0.00021
Rb12 -0.00016 -0.00013 -0.00011
Sr1 0.00804 -0.00046 0.01709
Sr2 0.00011 -0.00005 -0.00041
Sr3 -0.00254 -0.00013 0.00163
Sr4 0.00641 -0.00083 -0.01574
Cd1 0.00013 0.00009 -0.00003
Cd2 -0.00254 -0.00010 -0.00184
Cd3 0.00002 -0.00050 0.00064
Cd4 0.00001 -0.00007 -0.00009

Cl34 moved by -0.01500 -0.00003 -0.00002; energy -133003.364443
Cl1 -0.00030 -0.00006 -0.00001
Cl2 -0.00005 0.00006 0.00002
Cl3 0.00055 0.00093 0.00034
Cl4 -0.00015 0.00006 0.00015
Cl5 -0.00002 -0.00015 -0.00005
Cl6 0.00004 0.00037 -0.00028
Cl7 -0.00008 0.00008 0.00007
Cl8 -0.00016 0.00001 0.00002
Cl9 0.00006 -0.00019 -0.00020
Cl10 -0.00047 0.00014 -0.00023
Cl11 0.00042 -0.00115 -0.00055
Cl12 -0.00006 0.00001 -0.00006
Cl13 0.00007 0.00003 -0.00020
Cl14 -0.00399 0.00015 -0.00186
Cl15 -0.00021 -0.00003 0.00029
Cl16 -0.00834 -0.00060 -0.00104
Cl17 -0.00029 -0.00004 -0.00187
Cl18 0.00007 -0.00007 -0.00224
Cl19 0.00032 0.00136 -0.00083
Cl20 -0.00001 0.00015 0.00002
Cl21 -0.00038 -0.00013 -0.00016
Cl22 -0.00021 -0.00038 -0.00027
Cl23 0.00013 0.00036 0.00033
Cl24 0.00002 -0.00008 -0.00008
Cl25 -0.00002 -0.00004 0.00001
Cl26 0.00010 -0.00002 -0.00005
Cl27 0.00014 0.00009 -0.00015
Cl28 0.00073 -0.00129 0.00083
Cl29 -0.00038 0.00021 0.00014
Cl30 0.00001 -0.00005 0.00008
Cl31 -0.00012 0.00005 0.00027
Cl32 -0.00018 -0.00010 0.00224
Cl33 -0.00043 -0.00009 0.00169
Cl34 0.02961 -0.00346 0.00333
Cl35 -0.00027 -0.00002 -0.00015
Cl36 -0.00308 0.00009 0.00089
Ca1 0.00025 -0.00059 0.00021
Ca2 0.00003 0.00054 0.00058
Ca3 -0.00001 -0.00076 -0.00029
Ca4 -0.00007 -0.00014 -0.00039
Rb1 0.00014 -0.00016 -0.00014
Rb2 0.00115 -0.00099 -0.00005
Rb3 0.00003 0.00021 -0.00003
Rb4 0.00021 0.00020 0.00021
Rb5 -0.00365 0.00399 -0.00019
Rb6 -0.00012 -0.00016 0.00002
Rb7 -0.00016 0.00018 0.00006
Rb8 -0.00199 -0.00199 -0.00003
Rb9 0.00003 -0.00019 0.00017
Rb10 -0.00019 -0.00021 -0.00006
Rb11 0.00138 0.00158 -0.00013
Rb12 0.00012 0.00016 -0.00019
Sr1 -0.00842 0.00071 -0.01624
Sr2 -0.00020 -0.00003 0.00041
Sr3 0.00277 -0.00018 -0.00076
Sr4 -0.00668 0.00091 0.01492
Cd1 0.00015 0.00009 0.00006
Cd2 0.00239 0.00002 0.00136
Cd3 -0.00025 0.00068 0.00011
Cd4 0.00000 -0.00007 -0.00004

Cl34 moved by 0.00651 0.01351 0.00001; energy -133003.364527
Cl1 0.00029 0.00020 -0.00039
Cl2 -0.00004 0.00002 0.00003
Cl3 -0.00080 0.00146 0.00206
Cl4 -0.00034 0.00092 0.00010
Cl5 0.00053 0.00051 -0.00034
Cl6 -0.00044 0.00057 -0.00016
Cl7 -0.00011 0.00021 0.00042
Cl8 -0.00017 0.00009 0.00002
Cl9 0.00001 0.00012 0.00009
Cl10 -0.00005 -0.00013 -0.00003
Cl11 0.00066 0.00200 0.00212
Cl12 -0.00007 0.00011 0.00005
Cl13 0.00003 -0.00003 0.00012
Cl14 0.00176 -0.00089 0.00084
Cl15 0.00016 -0.00008 0.00021
Cl16 0.00408 -0.00083 0.00042
Cl17 0.00026 -0.00010 0.00039
Cl18 0.00029 -0.00079 0.00117
Cl19 -0.00130 0.00157 -0.00233
Cl20 -0.00002 0.00012 0.00005
Cl21 0.00030 0.00040 0.00031
Cl22 0.00057 0.00115 -0.00034
Cl23 -0.00043 0.00060 0.00018
Cl24 0.00051 0.00048 0.00005
Cl25 -0.00006 0.00031 -0.00025
Cl26 0.00012 0.00006 -0.00001
Cl27 0.00012 0.00018 -0.00039
Cl28 0.00066 0.00281 -0.00343
Cl29 0.00005 0.00018 -0.00003
Cl30 0.00001 0.00002 0.00000
Cl31 -0.00013 -0.00001 -0.00007
Cl32 0.00004 -0.00083 -0.00129
Cl33 0.00006 -0.00013 -0.00005
Cl34 -0.00938 -0.01558 -0.00068
Cl35 0.00010 -0.00010 -0.00032
Cl36 0.00109 -0.00060 -0.00026
Ca1 0.00037 -0.00136 -0.00018
Ca2 -0.00015 -0.00199 0.00029
Ca3 0.00018 -0.00146 0.00019
Ca4 0.00007 -0.00004 0.00003
Rb1 0.00017 0.00002 -0.00025
Rb2 0.00061 -0.00018 0.00003
Rb3 -0.00001 -0.00004 0.00038
Rb4 -0.00018 -0.00007 -0.00011
Rb5 -0.00208 0.00439 -0.00021
Rb6 0.00027 0.00010 0.00002
Rb7 -0.00020 -0.00007 -0.00045
Rb8 0.00228 0.00484 0.00002
Rb9 0.00001 0.00001 0.00025
Rb10 0.00013 0.00002 -0.00006
Rb11 -0.00211 -0.00129 0.00019
Rb12 -0.00026 -0.00001 0.00007
Sr1 0.00289 0.00201 0.00627
Sr2 0.00002 0.00005 -0.00017
Sr3 -0.00106 0.00034 0.00101
Sr4 0.00207 0.00220 -0.00495
Cd1 0.00010 0.00000 -0.00024
Cd2 -0.00110 0.00030 -0.00104
Cd3 -0.00030 -0.00163 0.00046
Cd4 -0.00005 -0.00014 0.00019

Cl34 moved by -0.00651 -0.01351 -0.00001; energy -133003.364526
Cl1 -0.00025 -0.00017 0.00002
Cl2 -0.00005 -0.00004 -0.00004
Cl3 0.00079 -0.00131 -0.00193
Cl4 0.00021 -0.00084 0.00007
Cl5 -0.00049 -0.00055 0.00001
Cl6 0.00036 -0.00051 0.00011
Cl7 -0.00001 -0.00019 -0.00007
Cl8 -0.00016 -0.00003 0.00002
Cl9 0.00006 -0.00037 -0.00048
Cl10 0.00006 0.00006 0.00021
Cl11 -0.00057 -0.00206 -0.00226
Cl12 -0.00007 0.00006 -0.00007
Cl13 0.00004 0.00009 -0.00008
Cl14 -0.00181 0.00091 -0.00084
Cl15 -0.00006 0.00005 0.00022
Cl16 -0.00408 0.00086 -0.00047
Cl17 -0.00004 0.00001 -0.00083
Cl18 -0.00005 0.00081 -0.00100
Cl19 0.00114 -0.00160 0.00200
Cl20 -0.00003 0.00006 0.00009
Cl21 -0.00037 -0.00022 -0.00016
Cl22 -0.00065 -0.00111 -0.00034
Cl23 0.00047 -0.00049 -0.00012
Cl24 -0.00042 -0.00050 -0.00009
Cl25 -0.00002 -0.00025 0.00036
Cl26 0.00010 -0.00006 -0.00004
Cl27 0.00016 -0.00017 0.00006
Cl28 -0.00057 -0.00285 0.00357
Cl29 0.00005 -0.00004 -0.00017
Cl30 0.00000 0.00000 0.00010
Cl31 -0.00011 0.00009 0.00013
Cl32 -0.00023 0.00094 0.00102
Cl33 -0.00012 0.00001 0.00051
Cl34 0.00996 0.01589 0.00067
Cl35 -0.00013 0.00005 -0.00023
Cl36 -0.00110 0.00063 0.00036
Ca1 -0.00020 0.00127 0.00007
Ca2 0.00038 0.00187 0.00044
Ca3 -0.00026 0.00128 -0.00026
Ca4 0.00002 -0.00023 -0.00012
Rb1 -0.00013 0.00001 0.00002
Rb2 -0.00049 0.00008 -0.00001
Rb3 0.00020 0.00015 -0.00012
Rb4 0.00031 0.00010 0.00036
Rb5 0.00196 -0.00431 0.00027
Rb6 -0.00025 -0.00013 -0.00035
Rb7 0.00011 0.00014 0.00023
Rb8 -0.00242 -0.00547 -0.00006
Rb9 -0.00023 -0.00005 -0.00005
Rb10 -0.00029 -0.00015 0.00027
Rb11 0.00216 0.00140 -0.00010
Rb12 0.00021 0.00004 -0.00037
Sr1 -0.00326 -0.00181 -0.00584
Sr2 -0.00011 -0.00013 0.00017
Sr3 0.00130 -0.00066 -0.00012
Sr4 -0.00231 -0.00216 0.00449
Cd1 0.00018 0.00017 0.00027
Cd2 0.00096 -0.00038 0.00054
Cd3 0.00007 0.00179 0.00028
Cd4 0.00006 0.00001 -0.00033

Cl34 moved by 0.00474 0.00006 0.01423; energy -133003.363925
Cl1 0.00005 -0.00047 -0.00053
Cl2 -0.00004 0.00023 0.00072
Cl3 -0.00049 0.00356 0.00079
Cl4 -0.00008 -0.00002 -0.00148
Cl5 0.00014 0.00011 -0.00033
Cl6 -0.00005 -0.00010 -0.00037
Cl7 -0.00004 0.00016 0.00112
Cl8 -0.00013 0.00002 0.00057
Cl9 0.00002 0.00013 0.00093
Cl10 0.00026 -0.00056 -0.00014
Cl11 0.00071 0.00424 0.00099
Cl12 -0.00009 0.00028 0.00073
Cl13 0.00042 0.00004 0.00121
Cl14 0.00436 -0.00002 -0.00027
Cl15 0.00023 -0.00002 0.00169
Cl16 0.00278 0.00021 -0.00295
Cl17 0.00145 -0.00009 0.00646
Cl18 0.00411 0.00014 0.00367
Cl19 0.00066 -0.00437 0.00065
Cl20 -0.00005 -0.00014 0.00079
Cl21 0.00018 0.00059 -0.00013
Cl22 0.00002 0.00016 -0.00215
Cl23 -0.00012 -0.00004 -0.00049
Cl24 -0.00001 -0.00001 -0.00011
Cl25 -0.00006 -0.00017 0.00104
Cl26 0.00007 0.00000 0.00054
Cl27 0.00010 -0.00019 0.00073
Cl28 -0.00097 -0.00433 0.00151
Cl29 0.00008 0.00035 -0.00041
Cl30 0.00001 -0.00019 0.00077
Cl31 -0.00057 0.00005 0.00118
Cl32 -0.00356 -0.00026 0.00266
Cl33 -0.00100 -0.00014 0.00581
Cl34 -0.01340 0.00190 -0.09979
Cl35 0.00016 -0.00002 0.00083
Cl36 -0.00241 0.00006 -0.00071
Ca1 0.00014 -0.00122 0.00049
Ca2 0.00016 0.00136 0.00103
Ca3 0.00011 0.00154 0.00059
Ca4 -0.00022 -0.00017 -0.00297
Rb1 0.00037 -0.00038 -0.00079
Rb2 -0.00036 0.00025 0.00174
Rb3 0.00039 0.00060 -0.00078
Rb4 -0.00043 -0.00047 -0.00066
Rb5 0.00131 -0.00152 0.00231
Rb6 -0.00027 0.00057 -0.00118
Rb7 -0.00032 -0.00055 -0.00115
Rb8 0.00067 0.00046 0.00228
Rb9 -0.00054 0.00045 -0.00063
Rb10 0.00027 -0.00062 -0.00077
Rb11 -0.00027 -0.00037 0.00200
Rb12 0.00034 0.00041 -0.00092
Sr1 0.01616 -0.00133 0.04463
Sr2 0.00035 -0.00005 -0.00318
Sr3 0.00039 -0.00004 0.00197
Sr4 -0.00955 0.00182 0.03186
Cd1 0.00009 -0.00012 -0.00146
Cd2 -0.00169 -0.00010 0.00033
Cd3 0.00007 -0.00177 0.00118
Cd4 0.00004 0.00015 -0.00148

Cl34 moved by -0.00474 -0.00006 -0.01423; energy -133003.363935
Cl1 0.00000 0.00050 0.00015
Cl2 -0.00005 -0.00026 -0.00073
Cl3 0.00048 -0.00342 -0.00062
Cl4 -0.00006 0.00011 0.00166
Cl5 -0.00009 -0.00014 -0.00001
Cl6 -0.00003 0.00016 0.00032
Cl7 -0.00008 -0.00014 -0.00077
Cl8 -0.00021 0.00005 -0.00053
Cl9 0.00005 -0.00037 -0.00133
Cl10 -0.00025 0.00051 0.00032
Cl11 -0.00063 -0.00428 -0.00117
Cl12 -0.00005 -0.00011 -0.00075
Cl13 -0.00035 0.00001 -0.00117
Cl14 -0.00437 0.00005 0.00025
Cl15 -0.00013 -0.00001 -0.00125
Cl16 -0.00271 -0.00020 0.00294
Cl17 -0.00120 0.00000 -0.00677
Cl18 -0.00395 -0.00012 -0.00361
Cl19 -0.00083 0.00431 -0.00101
Cl20 0.00001 0.00030 -0.00065
Cl21 -0.00025 -0.00043 0.00030
Cl22 -0.00009 -0.00011 0.00147
Cl23 0.00016 0.00015 0.00055
Cl24 0.00010 0.00000 0.00008
Cl25 -0.00001 0.00023 -0.00092
Cl26 0.00015 -0.00001 -0.00059
Cl27 0.00019 0.00020 -0.00107
Cl28 0.00107 0.00427 -0.00129
Cl29 0.00002 -0.00020 0.00020
Cl30 -0.00001 0.00023 -0.00066
Cl31 0.00033 0.00003 -0.00113
Cl32 0.00331 0.00035 -0.00291
Cl33 0.00095 0.00002 -0.00543
Cl34 0.01132 -0.00185 0.09848
Cl35 -0.00019 -0.00003 -0.00139
Cl36 0.00241 -0.00003 0.00084
Ca1 0.00003 0.00112 -0.00062
Ca2 0.00006 -0.00147 -0.00032
Ca3 -0.00019 -0.00171 -0.00064
Ca4 0.00032 -0.00010 0.00290
Rb1 -0.00034 0.00042 0.00054
Rb2 0.00048 -0.00035 -0.00171
Rb3 -0.00019 -0.00047 0.00105
Rb4 0.00054 0.00049 0.00091
Rb5 -0.00132 0.00152 -0.00221
Rb6 0.00029 -0.00061 0.00084
Rb7 0.00023 0.00063 0.00092
Rb8 -0.00055 -0.00060 -0.00232
Rb9 0.00031 -0.00048 0.00083
Rb10 -0.00043 0.00048 0.00098
Rb11 0.00035 0.00048 -0.00190
Rb12 -0.00039 -0.00038 0.00062
Sr1 -0.01528 0.00148 -0.04098
Sr2 -0.00043 -0.00003 0.00315
Sr3 -0.00016 -0.00027 -0.00105
Sr4 0.01026 -0.00186 -0.03433
Cd1 0.00018 0.00029 0.00149
Cd2 0.00156 0.00002 -0.00088
Cd3 -0.00030 0.00193 -0.00042
Cd4 -0.00003 -0.00028 0.00134

Cl35 moved by 0.01500 0.00003 0.00002; energy -133003.364453
Cl1 -0.00061 -0.00065 -0.00050
Cl2 -0.00068 -0.00134 0.00067
Cl3 -0.00003 0.00002 0.00011
Cl4 -0.00008 0.00010 0.00013
Cl5 0.00001 -0.00029 -0.00006
Cl6 -0.00003 0.00004 0.00000
Cl7 -0.00004 -0.00010 0.00020
Cl8 -0.00017 -0.00025 -0.00016
Cl9 -0.00005 -0.00009 -0.00028
Cl10 0.00000 0.00003 0.00007
Cl11 0.00037 -0.00025 0.00015
Cl12 0.00031 -0.00002 -0.00021
Cl13 0.00045 0.00000 -0.00250
Cl14 -0.00010 -0.00001 0.00118
Cl15 0.00032 -0.00002 0.00017
Cl16 0.00016 -0.00003 -0.00104
Cl17 0.00988 -0.00009 -0.00038
Cl18 0.00017 0.00001 -0.00014
Cl19 0.00023 0.00015 0.00004
Cl20 0.00037 0.00019 -0.00013
Cl21 -0.00003 0.00001 0.00005
Cl22 -0.00003 -0.00004 -0.00027
Cl23 0.00002 0.00010 0.00008
Cl24 0.00004 0.00001 -0.00001
Cl25 -0.00005 0.00011 0.00008
Cl26 0.00007 0.00012 -0.00015
Cl27 0.00035 0.00038 -0.00024
Cl28 0.00003 0.00002 0.00015
Cl29 -0.00059 0.00091 -0.00053
Cl30 -0.00058 0.00121 0.00054
Cl31 0.00484 0.00020 0.00265
Cl32 0.00379 0.00009 -0.00225
Cl33 0.00019 -0.00007 0.00150
Cl34 0.00022 -0.00007 0.00009
Cl35 -0.02801 -0.00209 -0.00187
Cl36 -0.00003 0.00002 0.00022
Ca1 0.00009 -0.00004 -0.00009
Ca2 0.00010 -0.00006 0.00032
Ca3 -0.00005 -0.00050 -0.00022
Ca4 0.00694 0.00020 0.01407
Rb1 -0.00011 0.00020 -0.00022
Rb2 0.00016 -0.00015 -0.00013
Rb3 -0.00100 0.00170 0.00014
Rb4 0.00167 -0.00079 0.00022
Rb5 -0.00007 -0.00014 0.00010
Rb6 0.00010 0.00016 -0.00002
Rb7 0.00005 -0.00012 0.00005
Rb8 -0.00002 0.00009 0.00003
Rb9 0.00222 0.00204 0.00006
Rb10 -0.00110 -0.00139 0.00018
Rb11 0.00010 0.00016 -0.00010
Rb12 -0.00014 -0.00020 -0.00027
Sr1 -0.00248 0.00010 -0.00111
Sr2 -0.00276 0.00002 0.00138
Sr3 0.00559 -0.00012 -0.01176
Sr4 0.00007 0.00004 -0.00065
Cd1 0.00015 0.00066 0.00025
Cd2 -0.00001 -0.00005 0.00000
Cd3 -0.00020 0.00050 0.00023
Cd4 0.00000 -0.00062 0.00018

Cl35 moved by -0.01500 -0.00003 -0.00002; energy -133003.364451
Cl1 0.00065 0.00069 0.00014
Cl2 0.00058 0.00133 -0.00069
Cl3 0.00001 0.00013 0.00004
Cl4 -0.00006 -0.00001 0.00005
Cl5 0.00003 0.00026 -0.00027
Cl6 -0.00004 0.00002 -0.00005
Cl7 -0.00008 0.00012 0.00014
Cl8 -0.00017 0.00032 0.00020
Cl9 0.00012 -0.00016 -0.00012
Cl10 0.00001 -0.00009 0.00011
Cl11 -0.00029 0.00017 -0.00033
Cl12 -0.00045 0.00020 0.00018
Cl13 -0.00038 0.00006 0.00257
Cl14 0.00007 0.00004 -0.00120
Cl15 -0.00022 -0.00001 0.00027
Cl16 -0.00011 0.00004 0.00102
Cl17 -0.01002 -0.00001 -0.00003
Cl18 0.00006 0.00001 0.00030
Cl19 -0.00040 -0.00018 -0.00040
Cl20 -0.00042 -0.00003 0.00027
Cl21 -0.00004 0.00015 0.00010
Cl22 -0.00005 0.00009 -0.00041
Cl23 0.00003 0.00000 -0.00002
Cl24 0.00005 -0.00003 -0.00002
Cl25 -0.00002 -0.00005 0.00003
Cl26 0.00015 -0.00013 0.00010
Cl27 -0.00006 -0.00038 -0.00010
Cl28 0.00005 -0.00010 0.00006
Cl29 0.00068 -0.00078 0.00033
Cl30 0.00058 -0.00119 -0.00044
Cl31 -0.00499 -0.00011 -0.00252
Cl32 -0.00392 0.00001 0.00191
Cl33 -0.00025 -0.00005 -0.00109
Cl34 -0.00027 -0.00008 -0.00012
Cl35 0.02859 0.00207 0.00123
Cl36 0.00004 0.00001 -0.00011
Ca1 0.00008 -0.00005 -0.00002
Ca2 0.00012 -0.00005 0.00041
Ca3 -0.00003 0.00033 0.00016
Ca4 -0.00699 -0.00047 -0.01407
Rb1 0.00015 -0.00016 -0.00002
Rb2 -0.00005 0.00006 0.00016
Rb3 0.00120 -0.00157 0.00012
Rb4 -0.00159 0.00091 0.00003
Rb5 0.00007 0.00011 -0.00002
Rb6 -0.00008 -0.00019 -0.00032
Rb7 -0.00014 0.00020 -0.00027
Rb8 0.00015 -0.00022 -0.00007
Rb9 -0.00250 -0.00222 0.00014
Rb10 0.00094 0.00126 0.00003
Rb11 -0.00003 -0.00006 0.00019
Rb12 0.00010 0.00023 -0.00003
Sr1 0.00221 0.00016 0.00175
Sr2 0.00266 -0.00010 -0.00140
Sr3 -0.00549 -0.00019 0.01263
Sr4 -0.00020 0.00005 -0.00001
Cd1 0.00013 -0.00049 -0.00022
Cd2 -0.00014 -0.00003 -0.00051
Cd3 -0.00003 -0.00034 0.00052
Cd4 0.00001 0.00050 -0.00032

Cl35 moved by 0.00651 0.01351 0.00001; energy -133003.364513
Cl1 -0.00083 0.00211 0.00224
Cl2 -0.00115 0.00218 -0.00267
Cl3 -0.00002 0.00005 0.00004
Cl4 -0.00011 0.00032 -0.00017
Cl5 -0.00054 0.00047 -0.00026
Cl6 -0.00003 0.00010 -0.00001
Cl7 -0.00012 0.00028 -0.00016
Cl8 -0.00081 0.00058 0.00011
Cl9 -0.00021 0.00065 -0.00023
Cl10 0.00000 0.00001 0.00004
Cl11 -0.00004 0.00003 -0.00016
Cl12 -0.00004 0.00019 0.00002
Cl13 0.00016 -0.00099 -0.00103
Cl14 -0.00010 -0.00059 0.00045
Cl15 0.00017 -0.00008 0.00021
Cl16 0.00009 -0.00010 -0.00050
Cl17 0.00434 -0.00135 -0.00030
Cl18 0.00013 -0.00004 -0.00001
Cl19 0.00023 0.00022 0.00004
Cl20 0.00031 0.00020 -0.00018
Cl21 -0.00003 0.00005 0.00010
Cl22 -0.00010 0.00027 0.00004
Cl23 0.00059 0.00052 0.00012
Cl24 0.00006 0.00006 -0.00001
Cl25 -0.00009 0.00036 0.00042
Cl26 0.00078 0.00056 -0.00021
Cl27 0.00070 0.00107 -0.00020
Cl28 0.00004 0.00001 0.00017
Cl29 0.00057 0.00268 -0.00306
Cl30 0.00057 0.00343 0.00298
Cl31 0.00221 -0.00091 0.00123
Cl32 0.00150 -0.00086 -0.00099
Cl33 0.00010 -0.00020 0.00092
Cl34 0.00008 -0.00014 0.00004
Cl35 -0.01385 -0.01547 -0.00131
Cl36 0.00000 -0.00004 0.00013
Ca1 0.00003 -0.00013 0.00021
Ca2 0.00006 -0.00015 0.00006
Ca3 -0.00023 -0.00185 -0.00009
Ca4 0.00326 0.00280 0.00682
Rb1 0.00019 0.00011 0.00003
Rb2 -0.00010 -0.00006 -0.00034
Rb3 0.00128 -0.00012 0.00017
Rb4 0.00003 0.00199 0.00012
Rb5 -0.00021 -0.00008 0.00026
Rb6 0.00028 0.00004 -0.00035
Rb7 -0.00020 -0.00001 0.00021
Rb8 0.00021 0.00000 -0.00015
Rb9 0.00254 0.00478 -0.00010
Rb10 -0.00197 -0.00146 0.00015
Rb11 0.00023 0.00008 0.00018
Rb12 -0.00031 -0.00011 -0.00040
Sr1 -0.00110 0.00050 -0.00031
Sr2 -0.00123 0.00035 0.00059
Sr3 0.00244 0.00228 -0.00477
Sr4 0.00000 0.00014 -0.00050
Cd1 0.00037 -0.00134 0.00023
Cd2 -0.00004 0.00003 -0.00015
Cd3 0.00011 -0.00137 0.00019
Cd4 -0.00018 -0.00204 0.00010

Cl35 moved by -0.00651 -0.01351 -0.00001; energy -133003.364511
Cl1 0.00089 -0.00210 -0.00265
Cl2 0.00107 -0.00222 0.00269
Cl3 0.00000 0.00010 0.00011
Cl4 -0.00003 -0.00023 0.00034
Cl5 0.00058 -0.00050 -0.00008
Cl6 -0.00004 -0.00003 -0.00004
Cl7 0.00000 -0.00026 0.00051
Cl8 0.00047 -0.00051 -0.00007
Cl9 0.00028 -0.00090 -0.00017
Cl10 0.00000 -0.00007 0.00014
Cl11 0.00011 -0.00011 -0.00002
Cl12 -0.00009 -0.00003 -0.00004
Cl13 -0.00007 0.00105 0.00107
Cl14 0.00007 0.00062 -0.00045
Cl15 -0.00007 0.00005 0.00022
Cl16 -0.00004 0.00011 0.00048
Cl17 -0.00414 0.00128 -0.00011
Cl18 0.00009 0.00006 0.00017
Cl19 -0.00040 -0.00024 -0.00040
Cl20 -0.00035 -0.00002 0.00032
Cl21 -0.00004 0.00012 0.00005
Cl22 0.00003 -0.00022 -0.00072
Cl23 -0.00055 -0.00041 -0.00006
Cl24 0.00003 -0.00007 -0.00002
Cl25 0.00001 -0.00030 -0.00031
Cl26 -0.00056 -0.00057 0.00016
Cl27 -0.00042 -0.00107 -0.00013
Cl28 0.00004 -0.00009 0.00004
Cl29 -0.00047 -0.00250 0.00280
Cl30 -0.00056 -0.00336 -0.00282
Cl31 -0.00246 0.00098 -0.00117
Cl32 -0.00171 0.00094 0.00071
Cl33 -0.00017 0.00009 -0.00052
Cl34 -0.00013 -0.00001 -0.00006
Cl35 0.01438 0.01592 0.00072
Cl36 0.00001 0.00007 -0.00002
Ca1 0.00014 0.00004 -0.00032
Ca2 0.00017 0.00003 0.00066
Ca3 0.00015 0.00166 0.00003
Ca4 -0.00325 -0.00316 -0.00706
Rb1 -0.00015 -0.00007 -0.00027
Rb2 0.00020 -0.00003 0.00036
Rb3 -0.00108 0.00023 0.00010
Rb4 0.00002 -0.00188 0.00012
Rb5 0.00021 0.00006 -0.00018
Rb6 -0.00026 -0.00007 0.00002
Rb7 0.00011 0.00008 -0.00043
Rb8 -0.00008 -0.00013 0.00010
Rb9 -0.00307 -0.00529 0.00033
Rb10 0.00179 0.00133 0.00006
Rb11 -0.00017 0.00003 -0.00009
Rb12 0.00026 0.00015 0.00010
Sr1 0.00084 -0.00024 0.00093
Sr2 0.00114 -0.00043 -0.00060
Sr3 -0.00228 -0.00265 0.00584
Sr4 -0.00013 -0.00006 -0.00017
Cd1 -0.00010 0.00152 -0.00020
Cd2 -0.00011 -0.00011 -0.00036
Cd3 -0.00034 0.00154 0.00057
Cd4 0.00019 0.00191 -0.00025

Cl35 moved by 0.00474 0.00006 0.01423; energy -133003.363926
Cl1 -0.00071 0.00471 0.00102
Cl2 0.00056 -0.00600 0.00173
Cl3 -0.00006 -0.00014 0.00085
Cl4 -0.00008 -0.00018 0.00104
Cl5 -0.00015 -0.00007 -0.00059
Cl6 -0.00001 0.00006 0.00060
Cl7 -0.00004 -0.00035 0.00138
Cl8 -0.00020 -0.00011 -0.00054
Cl9 -0.00001 -0.00017 -0.00257
Cl10 0.00000 -0.00031 0.00087
Cl11 0.00026 -0.00070 -0.00034
Cl12 0.00000 0.00064 -0.00043
Cl13 -0.00441 0.00000 0.00333
Cl14 0.00279 -0.00016 0.00261
Cl15 0.00019 -0.00002 0.00135
Cl16 -0.00048 0.00015 0.00580
Cl17 0.00377 -0.00007 -0.00330
Cl18 -0.00057 -0.00001 0.00131
Cl19 0.00013 0.00036 -0.00029
Cl20 0.00005 -0.00043 -0.00031
Cl21 -0.00003 0.00039 0.00090
Cl22 -0.00007 0.00028 0.00086
Cl23 0.00004 0.00012 -0.00010
Cl24 0.00003 -0.00002 0.00060
Cl25 -0.00007 0.00037 0.00124
Cl26 0.00015 0.00005 -0.00029
Cl27 0.00022 0.00014 -0.00220
Cl28 0.00004 0.00019 0.00089
Cl29 -0.00084 -0.00414 0.00101
Cl30 0.00055 0.00565 0.00142
Cl31 0.00612 0.00021 0.00073
Cl32 -0.00263 0.00009 -0.00117
Cl33 0.00129 -0.00009 0.00665
Cl34 -0.00007 -0.00007 0.00118
Cl35 -0.01124 -0.00111 -0.10011
Cl36 0.00052 0.00002 0.00121
Ca1 0.00013 0.00021 -0.00161
Ca2 0.00004 -0.00030 -0.00123
Ca3 0.00001 0.00136 0.00069
Ca4 0.01347 0.00097 0.04500
Rb1 -0.00051 0.00045 -0.00090
Rb2 -0.00024 -0.00066 -0.00109
Rb3 -0.00029 0.00058 0.00236
Rb4 0.00051 -0.00003 0.00276
Rb5 0.00037 0.00031 -0.00078
Rb6 0.00040 -0.00055 -0.00106
Rb7 0.00035 0.00058 -0.00111
Rb8 0.00045 -0.00036 -0.00071
Rb9 0.00051 0.00030 0.00250
Rb10 -0.00036 -0.00043 0.00205
Rb11 -0.00024 0.00060 -0.00096
Rb12 -0.00054 -0.00049 -0.00095
Sr1 -0.00158 0.00019 0.00061
Sr2 -0.00015 -0.00003 0.00162
Sr3 -0.00763 -0.00055 0.03025
Sr4 0.00030 -0.00001 -0.00344
Cd1 0.00021 0.00220 0.00113
Cd2 -0.00033 0.00005 -0.00347
Cd3 -0.00001 -0.00157 0.00120
Cd4 0.00008 -0.00211 0.00082

Cl35 moved by -0.00474 -0.00006 -0.01423; energy -133003.363945
Cl1 0.00076 -0.00471 -0.00138
Cl2 -0.00065 0.00591 -0.00174
Cl3 0.00003 0.00028 -0.00069
Cl4 -0.00006 0.00027 -0.00085
Cl5 0.00020 0.00004 0.00027
Cl6 -0.00007 0.00001 -0.00065
Cl7 -0.00008 0.00037 -0.00103
Cl8 -0.00013 0.00017 0.00057
Cl9 0.00008 -0.00007 0.00217
Cl10 0.00001 0.00026 -0.00070
Cl11 -0.00018 0.00062 0.00017
Cl12 -0.00014 -0.00047 0.00040
Cl13 0.00443 0.00006 -0.00326
Cl14 -0.00287 0.00019 -0.00265
Cl15 -0.00009 -0.00001 -0.00092
Cl16 0.00053 -0.00015 -0.00589
Cl17 -0.00350 -0.00002 0.00292
Cl18 0.00080 0.00003 -0.00115
Cl19 -0.00030 -0.00039 -0.00005
Cl20 -0.00009 0.00059 0.00044
Cl21 -0.00003 -0.00023 -0.00074
Cl22 -0.00001 -0.00024 -0.00153
Cl23 0.00000 -0.00001 0.00017
Cl24 0.00006 0.00001 -0.00064
Cl25 0.00000 -0.00031 -0.00114
Cl26 0.00006 -0.00006 0.00023
Cl27 0.00007 -0.00013 0.00186
Cl28 0.00003 -0.00026 -0.00068
Cl29 0.00095 0.00430 -0.00119
Cl30 -0.00055 -0.00557 -0.00132
Cl31 -0.00629 -0.00013 -0.00068
Cl32 0.00241 0.00001 0.00094
Cl33 -0.00132 -0.00003 -0.00612
Cl34 0.00002 -0.00008 -0.00119
Cl35 0.00938 0.00094 0.09786
Cl36 -0.00051 0.00001 -0.00110
Ca1 0.00004 -0.00031 0.00150
Ca2 0.00018 0.00019 0.00195
Ca3 -0.00009 -0.00154 -0.00076
Ca4 -0.01237 -0.00114 -0.04166
Rb1 0.00054 -0.00041 0.00067
Rb2 0.00035 0.00058 0.00111
Rb3 0.00050 -0.00048 -0.00209
Rb4 -0.00040 0.00009 -0.00251
Rb5 -0.00037 -0.00035 0.00085
Rb6 -0.00038 0.00052 0.00073
Rb7 -0.00043 -0.00050 0.00089
Rb8 -0.00033 0.00024 0.00066
Rb9 -0.00073 -0.00036 -0.00229
Rb10 0.00020 0.00031 -0.00183
Rb11 0.00030 -0.00050 0.00105
Rb12 0.00049 0.00052 0.00065
Sr1 0.00134 0.00007 -0.00004
Sr2 0.00005 -0.00005 -0.00159
Sr3 0.00860 0.00025 -0.03123
Sr4 -0.00042 0.00009 0.00274
Cd1 0.00006 -0.00201 -0.00108
Cd2 0.00019 -0.00013 0.00298
Cd3 -0.00022 0.00175 -0.00046
Cd4 -0.00007 0.00197 -0.00095

Cl36 moved by 0.01500 0.00003 0.00002; energy -133003.363967
Cl1 -0.00012 -0.00039 0.00001
Cl2 -0.00002 0.00032 0.00018
Cl3 0.00190 0.00463 0.00065
Cl4 -0.00019 0.00046 0.00019
Cl5 0.00005 -0.00005 -0.00019
Cl6 -0.00001 0.00014 0.00004
Cl7 -0.00008 0.00051 0.00013
Cl8 -0.00016 0.00003 0.00001
Cl9 0.00004 -0.00012 -0.00024
Cl10 0.00318 0.00878 -0.00095
Cl11 0.00004 -0.00040 -0.00033
Cl12 -0.00002 0.00055 -0.00022
Cl13 0.00087 0.00003 0.00013
Cl14 -0.00195 0.00001 -0.00075
Cl15 0.00140 0.00030 -0.01184
Cl16 0.00847 -0.00026 0.01096
Cl17 0.00022 -0.00005 -0.00098
Cl18 0.00631 -0.00003 0.00100
Cl19 -0.00008 0.00038 -0.00048
Cl20 0.00002 -0.00037 -0.00013
Cl21 0.00365 -0.00921 -0.00137
Cl22 -0.00002 -0.00050 -0.00020
Cl23 0.00001 0.00006 0.00002
Cl24 0.00018 -0.00011 0.00003
Cl25 -0.00009 -0.00048 0.00002
Cl26 0.00012 0.00000 -0.00002
Cl27 0.00015 0.00000 -0.00023
Cl28 0.00159 -0.00451 0.00045
Cl29 -0.00008 0.00045 0.00009
Cl30 0.00003 -0.00031 0.00023
Cl31 -0.00077 0.00003 0.00002
Cl32 0.00051 0.00008 -0.00007
Cl33 0.00027 -0.00015 0.00478
Cl34 0.00306 -0.00035 -0.00356
Cl35 -0.00006 -0.00002 0.00028
Cl36 -0.09315 0.00045 0.00363
Ca1 0.00044 -0.00437 -0.00022
Ca2 0.00046 0.00433 0.00010
Ca3 -0.00006 -0.00053 0.00005
Ca4 -0.00037 -0.00014 -0.00180
Rb1 0.00158 -0.00019 -0.00048
Rb2 0.00189 -0.00081 0.00051
Rb3 0.00010 0.00009 0.00014
Rb4 0.00007 0.00002 0.00018
Rb5 -0.00146 -0.00024 0.00001
Rb6 -0.00091 0.00012 -0.00024
Rb7 -0.00108 -0.00011 -0.00018
Rb8 -0.00144 0.00010 0.00011
Rb9 -0.00011 -0.00003 0.00013
Rb10 -0.00009 -0.00010 0.00013
Rb11 0.00195 0.00076 0.00042
Rb12 0.00130 0.00018 -0.00048
Sr1 -0.00001 0.00013 0.00242
Sr2 -0.00079 0.00000 0.00200
Sr3 0.00137 -0.00030 -0.00213
Sr4 0.02883 -0.00055 0.00623
Cd1 0.00014 -0.00032 0.00004
Cd2 0.03310 0.00118 -0.00862
Cd3 -0.00016 0.00053 0.00040
Cd4 -0.00001 0.00033 -0.00003

Cl36 moved by -0.01500 -0.00003 -0.00002; energy -133003.363971
Cl1 0.00016 0.00042 -0.00038
Cl2 -0.00007 -0.00035 -0.00019
Cl3 -0.00193 -0.00452 -0.00050
Cl4 0.00005 -0.00038 -0.00001
Cl5 -0.00001 0.00001 -0.00015
Cl6 -0.00006 -0.00007 -0.00008
Cl7 -0.00004 -0.00049 0.00021
Cl8 -0.00018 0.00003 0.00003
Cl9 0.00003 -0.00012 -0.00016
Cl10 -0.00316 -0.00870 0.00111
Cl11 0.00004 0.00031 0.00015
Cl12 -0.00012 -0.00037 0.00019
Cl13 -0.00080 0.00002 -0.00009
Cl14 0.00190 0.00002 0.00066
Cl15 -0.00135 -0.00033 0.01213
Cl16 -0.00824 0.00026 -0.01075
Cl17 0.00001 -0.00004 0.00056
Cl18 -0.00626 0.00005 -0.00084
Cl19 -0.00009 -0.00040 0.00012
Cl20 -0.00006 0.00054 0.00026
Cl21 -0.00368 0.00922 0.00150
Cl22 -0.00005 0.00055 -0.00046
Cl23 0.00004 0.00005 0.00004
Cl24 -0.00009 0.00008 -0.00007
Cl25 0.00002 0.00054 0.00008
Cl26 0.00010 -0.00001 -0.00004
Cl27 0.00014 0.00001 -0.00010
Cl28 -0.00150 0.00447 -0.00024
Cl29 0.00017 -0.00030 -0.00029
Cl30 -0.00002 0.00035 -0.00013
Cl31 0.00054 0.00005 0.00002
Cl32 -0.00070 0.00001 -0.00019
Cl33 -0.00030 0.00003 -0.00436
Cl34 -0.00314 0.00020 0.00359
Cl35 0.00002 -0.00004 -0.00083
Cl36 0.09233 -0.00058 -0.00179
Ca1 -0.00027 0.00428 0.00010
Ca2 -0.00023 -0.00444 0.00062
Ca3 -0.00002 0.00034 -0.00011
Ca4 0.00048 -0.00013 0.00172
Rb1 -0.00155 0.00021 0.00022
Rb2 -0.00179 0.00071 -0.00048
Rb3 0.00009 0.00003 0.00013
Rb4 0.00005 0.00000 0.00007
Rb5 0.00147 0.00020 0.00006
Rb6 0.00093 -0.00015 -0.00009
Rb7 0.00100 0.00019 -0.00004
Rb8 0.00156 -0.00022 -0.00016
Rb9 -0.00011 -0.00002 0.00007
Rb10 -0.00008 -0.00004 0.00008
Rb11 -0.00189 -0.00064 -0.00033
Rb12 -0.00135 -0.00013 0.00017
Sr1 -0.00029 0.00013 -0.00181
Sr2 0.00070 -0.00008 -0.00200
Sr3 -0.00108 -0.00001 0.00301
Sr4 -0.03143 0.00070 -0.00758
Cd1 0.00014 0.00049 0.00000
Cd2 -0.02995 -0.00114 0.00709
Cd3 -0.00007 -0.00036 0.00036
Cd4 0.00002 -0.00046 -0.00010

Cl36 moved by 0.00651 0.01351 0.00001; energy -133003.364441
Cl1 -0.00025 -0.00016 -0.00034
Cl2 0.00000 0.00013 0.00012
Cl3 0.00272 0.00337 0.00070
Cl4 0.00023 0.00088 0.00023
Cl5 0.00001 0.00011 -0.00011
Cl6 0.00016 0.00108 0.00018
Cl7 0.00002 0.00060 0.00008
Cl8 -0.00015 0.00009 0.00004
Cl9 0.00002 -0.00006 -0.00025
Cl10 0.00464 0.00772 -0.00117
Cl11 -0.00012 -0.00012 0.00000
Cl12 -0.00002 0.00032 -0.00016
Cl13 0.00041 -0.00005 0.00006
Cl14 -0.00085 -0.00112 0.00015
Cl15 0.00078 -0.00131 -0.00546
Cl16 0.00364 -0.00136 0.00477
Cl17 0.00016 -0.00011 -0.00054
Cl18 0.00275 -0.00046 0.00047
Cl19 0.00013 0.00017 -0.00054
Cl20 -0.00005 -0.00014 0.00006
Cl21 -0.00197 -0.00019 0.00046
Cl22 -0.00043 0.00049 -0.00035
Cl23 0.00003 0.00044 -0.00019
Cl24 -0.00007 0.00085 -0.00007
Cl25 -0.00013 0.00019 0.00012
Cl26 0.00009 0.00012 -0.00006
Cl27 0.00016 0.00006 -0.00021
Cl28 -0.00117 -0.00049 -0.00010
Cl29 0.00011 0.00026 0.00013
Cl30 -0.00001 -0.00009 0.00009
Cl31 -0.00041 -0.00002 0.00001
Cl32 0.00016 -0.00001 -0.00010
Cl33 0.00007 -0.00093 0.00212
Cl34 0.00125 -0.00077 -0.00149
Cl35 -0.00003 -0.00008 -0.00003
Cl36 -0.03988 -0.01385 0.00228
Ca1 -0.00006 -0.00454 -0.00006
Ca2 0.00058 -0.00082 0.00035
Ca3 -0.00034 -0.00065 -0.00012
Ca4 -0.00013 -0.00006 -0.00078
Rb1 0.00069 -0.00074 -0.00187
Rb2 0.00071 0.00281 -0.00134
Rb3 0.00011 0.00007 0.00015
Rb4 0.00006 0.00001 0.00009
Rb5 -0.00074 -0.00021 -0.00034
Rb6 -0.00047 0.00000 0.00015
Rb7 -0.00041 -0.00003 -0.00053
Rb8 -0.00056 -0.00006 0.00036
Rb9 -0.00011 0.00000 0.00017
Rb10 -0.00008 -0.00011 0.00013
Rb11 0.00067 0.00349 0.00156
Rb12 0.00059 -0.00054 0.00106
Sr1 -0.00001 0.00053 0.00117
Sr2 -0.00038 0.00010 0.00092
Sr3 0.00060 0.00017 -0.00068
Sr4 0.01206 0.00233 0.00242
Cd1 0.00010 -0.00022 0.00005
Cd2 0.01494 0.00304 -0.00406
Cd3 0.00015 -0.00012 0.00040
Cd4 0.00005 -0.00002 -0.00010

Cl36 moved by -0.00651 -0.01351 -0.00001; energy -133003.364442
Cl1 0.00029 0.00019 -0.00003
Cl2 -0.00009 -0.00015 -0.00013
Cl3 -0.00280 -0.00325 -0.00057
Cl4 -0.00037 -0.00079 -0.00005
Cl5 0.00003 -0.00014 -0.00022
Cl6 -0.00023 -0.00102 -0.00023
Cl7 -0.00014 -0.00059 0.00025
Cl8 -0.00019 -0.00003 0.00000
Cl9 0.00005 -0.00018 -0.00014
Cl10 -0.00452 -0.00764 0.00131
Cl11 0.00020 0.00003 -0.00018
Cl12 -0.00012 -0.00015 0.00014
Cl13 -0.00034 0.00011 -0.00002
Cl14 0.00081 0.00115 -0.00020
Cl15 -0.00071 0.00126 0.00593
Cl16 -0.00359 0.00135 -0.00481
Cl17 0.00007 0.00001 0.00013
Cl18 -0.00253 0.00047 -0.00031
Cl19 -0.00030 -0.00019 0.00019
Cl20 0.00001 0.00031 0.00008
Cl21 0.00191 0.00040 -0.00030
Cl22 0.00036 -0.00044 -0.00033
Cl23 0.00001 -0.00034 0.00026
Cl24 0.00015 -0.00087 0.00003
Cl25 0.00006 -0.00013 -0.00001
Cl26 0.00012 -0.00013 0.00001
Cl27 0.00012 -0.00005 -0.00012
Cl28 0.00126 0.00040 0.00031
Cl29 -0.00002 -0.00012 -0.00033
Cl30 0.00002 0.00012 0.00002
Cl31 0.00018 0.00010 0.00004
Cl32 -0.00036 0.00010 -0.00017
Cl33 -0.00011 0.00082 -0.00167
Cl34 -0.00130 0.00063 0.00147
Cl35 -0.00001 0.00002 -0.00052
Cl36 0.03957 0.01382 -0.00222
Ca1 0.00024 0.00444 -0.00005
Ca2 -0.00036 0.00071 0.00038
Ca3 0.00026 0.00047 0.00005
Ca4 0.00023 -0.00021 0.00070
Rb1 -0.00066 0.00077 0.00163
Rb2 -0.00058 -0.00308 0.00152
Rb3 0.00009 0.00005 0.00012
Rb4 0.00006 0.00002 0.00015
Rb5 0.00074 0.00019 0.00041
Rb6 0.00049 -0.00002 -0.00048
Rb7 0.00033 0.00010 0.00031
Rb8 0.00069 -0.00007 -0.00040
Rb9 -0.00011 -0.00004 0.00003
Rb10 -0.00009 -0.00002 0.00009
Rb11 -0.00063 -0.00317 -0.00132
Rb12 -0.00063 0.00058 -0.00136
Sr1 -0.00026 -0.00027 -0.00056
Sr2 0.00030 -0.00018 -0.00094
Sr3 -0.00035 -0.00048 0.00158
Sr4 -0.01244 -0.00213 -0.00316
Cd1 0.00018 0.00039 -0.00001
Cd2 -0.01456 -0.00331 0.00340
Cd3 -0.00038 0.00029 0.00035
Cd4 -0.00004 -0.00011 -0.00004

Cl36 moved by 0.00474 0.00006 0.01423; energy -133003.364410
Cl1 0.00020 -0.00053 0.00022
Cl2 0.00003 0.00041 0.00040
Cl3 0.00083 0.00188 -0.00051
Cl4 0.00007 0.00029 -0.00038
Cl5 0.00004 0.00001 0.00001
Cl6 -0.00005 -0.00009 -0.00051
Cl7 -0.00001 0.00020 0.00006
Cl8 -0.00015 0.00006 0.00024
Cl9 0.00004 -0.00012 0.00056
Cl10 0.00028 0.00111 -0.00113
Cl11 -0.00015 0.00026 0.00011
Cl12 -0.00013 -0.00021 0.00031
Cl13 0.00022 0.00004 0.00040
Cl14 -0.00062 0.00047 0.00793
Cl15 -0.00330 -0.00022 0.00525
Cl16 0.00545 -0.00009 0.00390
Cl17 -0.00008 -0.00006 0.00080
Cl18 0.00271 -0.00001 -0.00006
Cl19 -0.00035 -0.00024 0.00001
Cl20 -0.00010 0.00037 0.00038
Cl21 0.00015 -0.00089 -0.00122
Cl22 -0.00011 -0.00004 -0.00085
Cl23 0.00001 -0.00016 0.00027
Cl24 0.00007 -0.00001 -0.00035
Cl25 -0.00010 -0.00006 -0.00006
Cl26 0.00009 -0.00007 0.00019
Cl27 0.00013 0.00001 0.00048
Cl28 0.00074 -0.00184 -0.00056
Cl29 0.00019 0.00052 0.00023
Cl30 0.00008 -0.00039 0.00045
Cl31 -0.00022 0.00003 0.00062
Cl32 0.00011 0.00005 0.00033
Cl33 0.00212 -0.00019 0.00450
Cl34 0.00015 -0.00010 -0.00164
Cl35 0.00012 -0.00002 0.00100
Cl36 -0.02632 0.00129 -0.02705
Ca1 0.00023 -0.00122 0.00068
Ca2 0.00012 0.00104 0.00114
Ca3 0.00003 -0.00016 -0.00037
Ca4 -0.00044 -0.00015 -0.00239
Rb1 0.00047 -0.00153 -0.00095
Rb2 0.00070 -0.00211 0.00275
Rb3 0.00007 0.00005 -0.00039
Rb4 0.00007 -0.00012 -0.00045
Rb5 -0.00046 -0.00033 0.00049
Rb6 -0.00020 0.00031 -0.00014
Rb7 -0.00028 -0.00028 -0.00010
Rb8 -0.00041 0.00024 0.00042
Rb9 -0.00009 0.00007 -0.00042
Rb10 -0.00009 -0.00005 -0.00039
Rb11 0.00048 0.00151 0.00236
Rb12 0.00031 0.00138 -0.00090
Sr1 0.00135 0.00011 -0.00030
Sr2 0.00025 -0.00005 -0.00154
Sr3 -0.00089 -0.00019 -0.00170
Sr4 0.01797 -0.00036 0.00662
Cd1 0.00014 0.00002 -0.00051
Cd2 -0.00126 -0.00009 0.00231
Cd3 -0.00021 0.00025 0.00001
Cd4 0.00000 -0.00001 -0.00055

Cl36 moved by -0.00474 -0.00006 -0.01423; energy -133003.364409
Cl1 -0.00016 0.00055 -0.00059
Cl2 -0.00012 -0.00044 -0.00042
Cl3 -0.00085 -0.00174 0.00067
Cl4 -0.00020 -0.00020 0.00055
Cl5 0.00000 -0.00004 -0.00034
Cl6 -0.00002 0.00015 0.00046
Cl7 -0.00011 -0.00018 0.00029
Cl8 -0.00019 0.00001 -0.00020
Cl9 0.00003 -0.00012 -0.00095
Cl10 -0.00030 -0.00121 0.00131
Cl11 0.00022 -0.00034 -0.00029
Cl12 -0.00001 0.00038 -0.00034
Cl13 -0.00015 0.00002 -0.00036
Cl14 0.00056 -0.00042 -0.00767
Cl15 0.00347 0.00020 -0.00486
Cl16 -0.00530 0.00009 -0.00391
Cl17 0.00030 -0.00004 -0.00121
Cl18 -0.00249 0.00003 0.00021
Cl19 0.00017 0.00021 -0.00037
Cl20 0.00005 -0.00020 -0.00024
Cl21 -0.00024 0.00109 0.00138
Cl22 0.00004 0.00009 0.00017
Cl23 0.00003 0.00026 -0.00020
Cl24 0.00002 -0.00001 0.00031
Cl25 0.00002 0.00012 0.00017
Cl26 0.00013 0.00006 -0.00024
Cl27 0.00016 0.00000 -0.00081
Cl28 -0.00066 0.00177 0.00077
Cl29 -0.00009 -0.00038 -0.00043
Cl30 -0.00007 0.00043 -0.00035
Cl31 -0.00001 0.00005 -0.00057
Cl32 -0.00031 0.00004 -0.00060
Cl33 -0.00224 0.00007 -0.00418
Cl34 -0.00019 -0.00005 0.00163
Cl35 -0.00016 -0.00003 -0.00155
Cl36 0.02711 -0.00123 0.02678
Ca1 -0.00006 0.00114 -0.00080
Ca2 0.00011 -0.00116 -0.00042
Ca3 -0.00011 -0.00003 0.00031
Ca4 0.00054 -0.00012 0.00233
Rb1 -0.00045 0.00157 0.00070
Rb2 -0.00059 0.00189 -0.00265
Rb3 0.00012 0.00007 0.00066
Rb4 0.00006 0.00014 0.00069
Rb5 0.00046 0.00030 -0.00041
Rb6 0.00022 -0.00034 -0.00020
Rb7 0.00020 0.00035 -0.00013
Rb8 0.00054 -0.00037 -0.00046
Rb9 -0.00013 -0.00011 0.00062
Rb10 -0.00008 -0.00008 0.00060
Rb11 -0.00043 -0.00132 -0.00223
Rb12 -0.00037 -0.00135 0.00060
Sr1 -0.00160 0.00015 0.00092
Sr2 -0.00034 -0.00003 0.00152
Sr3 0.00113 -0.00012 0.00260
Sr4 -0.01868 0.00045 -0.00724
Cd1 0.00014 0.00016 0.00054
Cd2 0.00090 0.00000 -0.00276
Cd3 -0.00002 -0.00008 0.00074
Cd4 0.00001 -0.00013 0.00041

Ca1 moved by 0.01500 0.00003 0.00002; energy -133003.363865
Cl1 -0.00023 0.00006 -0.00026
Cl2 0.00020 -0.00070 0.00024
Cl3 0.00370 -0.00235 0.00002
Cl4 0.00461 0.00023 -0.00545
Cl5 -0.00025 -0.00001 0.00002
Cl6 0.03769 0.00289 0.00842
Cl7 0.00412 0.00024 -0.00449
Cl8 -0.00065 0.00005 0.00020
Cl9 0.00005 -0.00011 -0.00022
Cl10 0.00345 -0.00003 0.00014
Cl11 -0.00017 -0.00007 -0.00001
Cl12 0.00025 0.00076 0.00022
Cl13 0.00003 0.00046 -0.00008
Cl14 0.00004 -0.00050 0.00000
Cl15 0.00011 -0.00023 0.00030
Cl16 0.00001 0.00023 0.00002
Cl17 0.00011 -0.00001 -0.00015
Cl18 0.00016 0.00025 0.00009
Cl19 0.00027 0.00034 -0.00006
Cl20 -0.00028 0.00001 0.00006
Cl21 -0.00284 0.00018 0.00052
Cl22 -0.00272 0.00016 0.00035
Cl23 0.00024 0.00005 -0.00068
Cl24 0.03672 0.00150 0.00871
Cl25 -0.00278 0.00012 0.00058
Cl26 0.00090 0.00005 -0.00070
Cl27 0.00015 0.00001 0.00009
Cl28 -0.00323 0.00015 0.00054
Cl29 0.00029 -0.00031 0.00012
Cl30 -0.00025 0.00013 0.00001
Cl31 -0.00010 -0.00004 -0.00001
Cl32 -0.00011 0.00009 -0.00013
Cl33 -0.00006 -0.00036 0.00006
Cl34 -0.00019 0.00033 0.00011
Cl35 -0.00001 -0.00009 -0.00024
Cl36 0.00035 -0.00034 0.00009
Ca1 -0.10668 -0.00071 -0.00254
Ca2 0.02176 -0.00102 -0.00337
Ca3 -0.00082 -0.00024 -0.00167
Ca4 0.00006 0.00011 0.00012
Rb1 0.00083 0.00225 -0.00202
Rb2 0.00053 0.00241 0.00217
Rb3 0.00016 0.00008 -0.00001
Rb4 0.00013 0.00000 -0.00001
Rb5 0.00048 -0.00331 0.00268
Rb6 0.00096 -0.00221 -0.00214
Rb7 0.00043 -0.00280 0.00224
Rb8 0.00086 -0.00213 -0.00186
Rb9 -0.00019 -0.00003 0.00016
Rb10 -0.00016 -0.00008 0.00018
Rb11 0.00115 0.00267 -0.00228
Rb12 0.00027 0.00270 0.00230
Sr1 -0.00012 0.00003 0.00028
Sr2 -0.00003 -0.00021 0.00006
Sr3 0.00012 0.00004 0.00051
Sr4 0.00004 -0.00044 -0.00045
Cd1 -0.00063 0.00005 -0.00235
Cd2 0.00024 -0.00024 -0.00035
Cd3 0.00052 0.00005 0.00014
Cd4 0.00056 -0.00010 -0.00020

Ca1 moved by -0.01500 -0.00003 -0.00002; energy -133003.363862
Cl1 0.00027 -0.00004 -0.00011
Cl2 -0.00029 0.00069 -0.00026
Cl3 -0.00368 0.00222 0.00013
Cl4 -0.00465 -0.00013 0.00548
Cl5 0.00028 -0.00002 -0.00035
Cl6 -0.03461 -0.00257 -0.00781
Cl7 -0.00434 -0.00022 0.00496
Cl8 0.00033 0.00002 -0.00017
Cl9 0.00002 -0.00013 -0.00018
Cl10 -0.00345 0.00021 0.00003
Cl11 0.00024 -0.00001 -0.00017
Cl12 -0.00039 -0.00060 -0.00025
Cl13 0.00004 -0.00040 0.00012
Cl14 -0.00008 0.00053 -0.00001
Cl15 -0.00002 0.00019 0.00013
Cl16 0.00004 -0.00024 -0.00005
Cl17 0.00012 -0.00008 -0.00026
Cl18 0.00007 -0.00024 0.00006
Cl19 -0.00044 -0.00035 -0.00029
Cl20 0.00024 0.00016 0.00008
Cl21 0.00277 -0.00006 -0.00036
Cl22 0.00265 -0.00011 -0.00106
Cl23 -0.00018 0.00005 0.00074
Cl24 -0.03991 -0.00161 -0.00946
Cl25 0.00271 -0.00006 -0.00043
Cl26 -0.00070 -0.00006 0.00066
Cl27 0.00014 0.00000 -0.00042
Cl28 0.00331 -0.00019 -0.00033
Cl29 -0.00019 0.00044 -0.00032
Cl30 0.00026 -0.00009 0.00010
Cl31 -0.00013 0.00013 0.00006
Cl32 -0.00009 0.00000 -0.00014
Cl33 0.00001 0.00025 0.00037
Cl34 0.00014 -0.00047 -0.00012
Cl35 -0.00002 0.00004 -0.00032
Cl36 -0.00034 0.00036 0.00002
Ca1 0.10694 0.00049 0.00251
Ca2 -0.02154 0.00091 0.00409
Ca3 0.00072 0.00005 0.00157
Ca4 0.00004 -0.00039 -0.00020
Rb1 -0.00081 -0.00219 0.00176
Rb2 -0.00042 -0.00247 -0.00212
Rb3 0.00003 0.00004 0.00027
Rb4 -0.00001 0.00003 0.00025
Rb5 -0.00050 0.00325 -0.00258
Rb6 -0.00096 0.00216 0.00178
Rb7 -0.00051 0.00291 -0.00248
Rb8 -0.00071 0.00202 0.00183
Rb9 -0.00003 -0.00001 0.00004
Rb10 0.00000 -0.00005 0.00004
Rb11 -0.00107 -0.00259 0.00240
Rb12 -0.00030 -0.00269 -0.00262
Sr1 -0.00014 0.00023 0.00033
Sr2 -0.00007 0.00013 -0.00007
Sr3 0.00013 -0.00034 0.00038
Sr4 -0.00017 0.00046 -0.00022
Cd1 0.00093 0.00012 0.00243
Cd2 -0.00039 0.00023 -0.00015
Cd3 -0.00075 0.00012 0.00063
Cd4 -0.00055 -0.00004 0.00004

Ca1 moved by 0.00651 0.01351 0.00001; energy -133003.363906
Cl1 -0.00011 -0.00011 -0.00028
Cl2 0.00003 -0.00006 0.00040
Cl3 -0.00098 0.03525 0.00079
Cl4 0.00209 0.00342 -0.00316
Cl5 -0.00016 0.00014 -0.00007
Cl6 0.01832 0.00422 0.00405
Cl7 0.00197 0.00277 -0.00254
Cl8 -0.00048 0.00016 0.00017
Cl9 0.00004 -0.00002 -0.00014
Cl10 0.00098 0.02828 0.00029
Cl11 -0.00012 -0.00009 0.00003
Cl12 0.00013 0.00096 -0.00015
Cl13 0.00039 -0.00022 -0.00005
Cl14 -0.00035 -0.00062 0.00013
Cl15 -0.00041 -0.00186 -0.00169
Cl16 0.00054 -0.00170 0.00182
Cl17 0.00012 -0.00012 -0.00040
Cl18 0.00426 -0.00274 -0.00020
Cl19 0.00005 0.00040 -0.00057
Cl20 -0.00012 -0.00013 0.00017
Cl21 -0.00113 -0.00042 0.00024
Cl22 -0.00129 0.00047 -0.00014
Cl23 0.00019 0.00038 -0.00022
Cl24 0.01705 0.00359 0.00407
Cl25 -0.00131 0.00040 0.00037
Cl26 0.00055 0.00036 -0.00027
Cl27 0.00014 0.00011 0.00003
Cl28 -0.00135 -0.00075 0.00022
Cl29 0.00009 0.00016 0.00026
Cl30 -0.00009 0.00001 -0.00004
Cl31 -0.00036 -0.00012 0.00001
Cl32 0.00011 -0.00006 -0.00012
Cl33 -0.00047 -0.00158 0.00145
Cl34 0.00039 -0.00145 -0.00123
Cl35 -0.00001 -0.00014 -0.00001
Cl36 -0.00374 -0.00275 0.00025
Ca1 -0.04654 -0.08976 0.00048
Ca2 0.01044 -0.00040 -0.00147
Ca3 -0.00043 -0.00062 -0.00098
Ca4 -0.00017 0.00032 -0.00070
Rb1 0.00279 0.00171 -0.00290
Rb2 0.00209 0.00155 0.00240
Rb3 0.00013 0.00008 0.00004
Rb4 0.00010 -0.00003 0.00004
Rb5 -0.00276 -0.00096 -0.00139
Rb6 -0.00176 -0.00071 0.00121
Rb7 -0.00234 -0.00063 -0.00131
Rb8 -0.00210 -0.00050 0.00166
Rb9 -0.00015 -0.00001 0.00009
Rb10 -0.00012 -0.00010 0.00011
Rb11 0.00303 0.00165 -0.00314
Rb12 0.00230 0.00151 0.00291
Sr1 0.00017 0.00052 0.00089
Sr2 -0.00030 0.00027 0.00099
Sr3 0.00025 0.00029 -0.00043
Sr4 0.00032 0.00970 -0.00045
Cd1 -0.00027 -0.00023 -0.00147
Cd2 0.00002 0.01055 -0.00020
Cd3 0.00010 -0.00010 0.00032
Cd4 0.00024 -0.00026 -0.00018

Ca1 moved by -0.00651 -0.01351 -0.00001; energy -133003.363907
Cl1 0.00015 0.00014 -0.00009
Cl2 -0.00012 0.00005 -0.00042
Cl3 0.00063 -0.03262 -0.00060
Cl4 -0.00216 -0.00329 0.00311
Cl5 0.00019 -0.00017 -0.00026
Cl6 -0.01781 -0.00428 -0.00398
Cl7 -0.00216 -0.00280 0.00309
Cl8 0.00016 -0.00010 -0.00013
Cl9 0.00003 -0.00022 -0.00025
Cl10 -0.00081 -0.03080 -0.00010
Cl11 0.00020 0.00001 -0.00021
Cl12 -0.00028 -0.00081 0.00012
Cl13 -0.00032 0.00027 0.00010
Cl14 0.00030 0.00065 -0.00014
Cl15 0.00050 0.00184 0.00212
Cl16 -0.00049 0.00171 -0.00187
Cl17 0.00010 0.00003 -0.00001
Cl18 -0.00403 0.00276 0.00036
Cl19 -0.00022 -0.00041 0.00021
Cl20 0.00008 0.00031 -0.00003
Cl21 0.00106 0.00060 -0.00009
Cl22 0.00121 -0.00043 -0.00053
Cl23 -0.00013 -0.00028 0.00028
Cl24 -0.01741 -0.00346 -0.00420
Cl25 0.00124 -0.00034 -0.00027
Cl26 -0.00035 -0.00037 0.00021
Cl27 0.00014 -0.00010 -0.00036
Cl28 0.00143 0.00066 -0.00001
Cl29 0.00001 -0.00003 -0.00046
Cl30 0.00010 0.00002 0.00014
Cl31 0.00012 0.00020 0.00005
Cl32 -0.00031 0.00016 -0.00015
Cl33 0.00042 0.00146 -0.00100
Cl34 -0.00044 0.00130 0.00120
Cl35 -0.00003 0.00009 -0.00054
Cl36 0.00374 0.00278 -0.00015
Ca1 0.04676 0.08958 -0.00065
Ca2 -0.01021 0.00029 0.00220
Ca3 0.00034 0.00043 0.00088
Ca4 0.00027 -0.00060 0.00061
Rb1 -0.00274 -0.00167 0.00262
Rb2 -0.00196 -0.00164 -0.00235
Rb3 0.00006 0.00003 0.00023
Rb4 0.00002 0.00006 0.00021
Rb5 0.00276 0.00096 0.00147
Rb6 0.00179 0.00070 -0.00155
Rb7 0.00225 0.00068 0.00108
Rb8 0.00222 0.00035 -0.00169
Rb9 -0.00007 -0.00003 0.00011
Rb10 -0.00004 -0.00003 0.00010
Rb11 -0.00299 -0.00155 0.00327
Rb12 -0.00237 -0.00147 -0.00325
Sr1 -0.00043 -0.00025 -0.00027
Sr2 0.00021 -0.00034 -0.00100
Sr3 0.00000 -0.00060 0.00133
Sr4 -0.00046 -0.00955 -0.00022
Cd1 0.00056 0.00040 0.00155
Cd2 -0.00016 -0.01065 -0.00031
Cd3 -0.00032 0.00027 0.00043
Cd4 -0.00023 0.00012 0.00004

Ca1 moved by 0.00474 0.00006 0.01423; energy -133003.363909
Cl1 -0.00006 -0.00021 -0.00086
Cl2 -0.00014 0.00235 -0.00174
Cl3 0.00105 -0.00003 0.00404
Cl4 -0.00563 -0.00113 0.03415
Cl5 0.00191 -0.00018 -0.00214
Cl6 0.01721 0.00132 0.00729
Cl7 -0.00532 -0.00095 0.02817
Cl8 0.00218 -0.00003 -0.00192
Cl9 0.00003 -0.00017 -0.00310
Cl10 0.00109 0.00020 0.00396
Cl11 0.00002 0.00019 -0.00075
Cl12 -0.00022 -0.00224 -0.00176
Cl13 0.00002 0.00011 -0.00026
Cl14 -0.00004 -0.00001 -0.00030
Cl15 0.00032 -0.00006 0.00140
Cl16 0.00029 0.00004 0.00098
Cl17 0.00012 -0.00023 -0.00163
Cl18 0.00005 0.00002 0.00092
Cl19 -0.00030 -0.00204 -0.00182
Cl20 -0.00008 0.00038 -0.00043
Cl21 -0.00132 0.00013 0.00134
Cl22 -0.00032 0.00002 0.00100
Cl23 -0.00233 0.00002 -0.00169
Cl24 0.01836 0.00077 0.00804
Cl25 -0.00050 0.00011 0.00162
Cl26 -0.00252 0.00000 -0.00165
Cl27 0.00011 0.00001 -0.00366
Cl28 -0.00141 -0.00005 0.00146
Cl29 -0.00010 0.00191 -0.00201
Cl30 -0.00005 -0.00029 -0.00052
Cl31 -0.00012 0.00002 -0.00050
Cl32 -0.00010 0.00009 -0.00077
Cl33 -0.00023 -0.00005 0.00101
Cl34 -0.00033 0.00004 0.00067
Cl35 -0.00005 0.00024 -0.00181
Cl36 -0.00006 -0.00004 0.00086
Ca1 -0.03590 0.00123 -0.09417
Ca2 0.01050 -0.00055 -0.00406
Ca3 0.00157 0.00048 0.01050
Ca4 0.00000 -0.00103 0.00088
Rb1 -0.00194 -0.00177 -0.00136
Rb2 0.00173 0.00234 0.00066
Rb3 -0.00018 0.00001 0.00175
Rb4 -0.00025 0.00006 0.00170
Rb5 0.00271 -0.00399 0.00104
Rb6 -0.00198 0.00208 -0.00110
Rb7 0.00196 -0.00310 0.00042
Rb8 -0.00199 0.00223 -0.00077
Rb9 0.00022 -0.00013 0.00152
Rb10 0.00028 -0.00004 0.00167
Rb11 -0.00223 -0.00194 -0.00125
Rb12 0.00196 0.00306 0.00076
Sr1 -0.00026 0.00098 0.00149
Sr2 0.00000 0.00086 0.00080
Sr3 0.00023 -0.00106 0.00151
Sr4 -0.00002 0.00006 -0.00219
Cd1 0.00169 0.00007 0.01086
Cd2 0.00011 -0.00020 -0.00192
Cd3 0.00006 0.00016 0.00222
Cd4 0.00016 -0.00006 0.00145

Ca1 moved by -0.00474 -0.00006 -0.01423; energy -133003.363911
Cl1 0.00010 0.00023 0.00050
Cl2 0.00005 -0.00237 0.00173
Cl3 -0.00105 -0.00011 -0.00389
Cl4 0.00493 0.00114 -0.03157
Cl5 -0.00187 0.00014 0.00180
Cl6 -0.01671 -0.00121 -0.00741
Cl7 0.00572 0.00106 -0.03008
Cl8 -0.00251 0.00010 0.00195
Cl9 0.00004 -0.00007 0.00270
Cl10 -0.00109 -0.00001 -0.00378
Cl11 0.00006 -0.00027 0.00057
Cl12 0.00008 0.00242 0.00174
Cl13 0.00006 -0.00005 0.00030
Cl14 0.00000 0.00004 0.00030
Cl15 -0.00023 0.00002 -0.00099
Cl16 -0.00024 -0.00004 -0.00099
Cl17 0.00011 0.00014 0.00122
Cl18 0.00018 0.00000 -0.00077
Cl19 0.00013 0.00200 0.00146
Cl20 0.00003 -0.00021 0.00056
Cl21 0.00125 0.00004 -0.00119
Cl22 0.00025 0.00003 -0.00166
Cl23 0.00236 0.00008 0.00174
Cl24 -0.01890 -0.00080 -0.00800
Cl25 0.00042 -0.00005 -0.00152
Cl26 0.00275 -0.00001 0.00161
Cl27 0.00018 0.00000 0.00332
Cl28 0.00149 -0.00003 -0.00125
Cl29 0.00020 -0.00176 0.00180
Cl30 0.00005 0.00033 0.00062
Cl31 -0.00012 0.00006 0.00055
Cl32 -0.00010 0.00000 0.00050
Cl33 0.00018 -0.00007 -0.00059
Cl34 0.00027 -0.00018 -0.00067
Cl35 0.00001 -0.00030 0.00126
Cl36 0.00006 0.00006 -0.00075
Ca1 0.03614 -0.00130 0.09390
Ca2 -0.01028 0.00044 0.00479
Ca3 -0.00165 -0.00066 -0.01051
Ca4 0.00010 0.00076 -0.00095
Rb1 0.00197 0.00182 0.00114
Rb2 -0.00161 -0.00241 -0.00064
Rb3 0.00037 0.00012 -0.00148
Rb4 0.00037 -0.00004 -0.00145
Rb5 -0.00268 0.00392 -0.00097
Rb6 0.00201 -0.00212 0.00078
Rb7 -0.00207 0.00321 -0.00063
Rb8 0.00211 -0.00234 0.00071
Rb9 -0.00044 0.00009 -0.00132
Rb10 -0.00044 -0.00010 -0.00145
Rb11 0.00229 0.00203 0.00131
Rb12 -0.00203 -0.00305 -0.00106
Sr1 -0.00001 -0.00071 -0.00089
Sr2 -0.00009 -0.00095 -0.00080
Sr3 0.00002 0.00074 -0.00063
Sr4 -0.00012 -0.00002 0.00152
Cd1 -0.00140 0.00011 -0.01085
Cd2 -0.00026 0.00017 0.00142
Cd3 -0.00028 0.00001 -0.00147
Cd4 -0.00016 -0.00008 -0.00158

Ca2 moved by 0.01500 0.00003 0.00002; energy -133003.363862
Cl1 0.00035 -0.00059 -0.00039
Cl2 -0.00027 0.00008 -0.00001
Cl3 -0.00318 -0.00030 -0.00037
Cl4 -0.00298 -0.00004 -0.00044
Cl5 -0.00038 -0.00002 -0.00039
Cl6 0.03531 -0.00137 -0.00767
Cl7 -0.00276 -0.00010 -0.00045
Cl8 -0.00062 0.00003 -0.00017
Cl9 0.00002 -0.00013 -0.00027
Cl10 -0.00279 0.00002 -0.00033
Cl11 0.00024 0.00050 -0.00039
Cl12 -0.00034 -0.00003 0.00002
Cl13 0.00001 -0.00040 0.00012
Cl14 -0.00006 0.00054 0.00002
Cl15 0.00002 0.00022 0.00035
Cl16 -0.00002 -0.00028 -0.00008
Cl17 0.00012 0.00002 -0.00025
Cl18 0.00015 -0.00023 0.00001
Cl19 -0.00039 0.00000 -0.00008
Cl20 0.00027 0.00076 -0.00017
Cl21 0.00328 0.00099 -0.00013
Cl22 0.00447 0.00014 0.00400
Cl23 0.00092 0.00009 0.00069
Cl24 0.03993 -0.00301 -0.00967
Cl25 0.00421 0.00030 0.00414
Cl26 0.00084 0.00000 0.00065
Cl27 0.00015 0.00000 -0.00020
Cl28 0.00367 0.00123 0.00005
Cl29 -0.00014 0.00009 -0.00008
Cl30 0.00027 -0.00066 -0.00019
Cl31 -0.00010 0.00012 0.00004
Cl32 -0.00011 -0.00001 -0.00014
Cl33 0.00002 0.00021 0.00018
Cl34 0.00006 -0.00042 0.00003
Cl35 -0.00003 -0.00008 -0.00035
Cl36 0.00035 0.00037 -0.00006
Ca1 0.02172 0.00098 0.00367
Ca2 -0.10707 0.00144 0.00465
Ca3 0.00056 -0.00006 0.00000
Ca4 0.00009 0.00005 -0.00008
Rb1 0.00089 -0.00241 0.00205
Rb2 0.00004 -0.00294 -0.00281
Rb3 0.00016 0.00006 0.00029
Rb4 0.00015 0.00002 0.00027
Rb5 0.00068 0.00291 -0.00207
Rb6 0.00085 0.00192 0.00155
Rb7 0.00051 0.00305 -0.00263
Rb8 0.00111 0.00192 0.00177
Rb9 -0.00019 -0.00001 0.00006
Rb10 -0.00017 -0.00006 0.00005
Rb11 0.00088 -0.00265 0.00230
Rb12 0.00008 -0.00255 -0.00243
Sr1 -0.00015 -0.00011 0.00023
Sr2 -0.00006 -0.00027 -0.00011
Sr3 0.00012 0.00003 0.00040
Sr4 0.00015 0.00038 -0.00026
Cd1 0.00069 0.00013 0.00020
Cd2 0.00014 0.00024 -0.00012
Cd3 -0.00091 0.00001 0.00273
Cd4 -0.00074 -0.00012 0.00226

Ca2 moved by -0.01500 -0.00003 -0.00002; energy -133003.363859
Cl1 -0.00031 0.00062 0.00002
Cl2 0.00018 -0.00011 0.00000
Cl3 0.00316 0.00041 0.00052
Cl4 0.00284 0.00013 0.00059
Cl5 0.00044 -0.00001 0.00006
Cl6 -0.03861 0.00150 0.00824
Cl7 0.00264 0.00012 0.00084
Cl8 0.00027 0.00003 0.00020
Cl9 0.00004 -0.00011 -0.00012
Cl10 0.00280 -0.00004 0.00051
Cl11 -0.00016 -0.00059 0.00022
Cl12 0.00020 0.00020 -0.00005
Cl13 0.00006 0.00045 -0.00008
Cl14 0.00001 -0.00051 -0.00002
Cl15 0.00007 -0.00023 0.00007
Cl16 0.00007 0.00030 0.00005
Cl17 0.00011 -0.00011 -0.00016
Cl18 0.00008 0.00025 0.00015
Cl19 0.00022 -0.00003 -0.00028
Cl20 -0.00031 -0.00058 0.00030
Cl21 -0.00337 -0.00108 0.00030
Cl22 -0.00463 -0.00010 -0.00478
Cl23 -0.00090 0.00001 -0.00063
Cl24 -0.03659 0.00273 0.00890
Cl25 -0.00418 -0.00023 -0.00391
Cl26 -0.00061 0.00000 -0.00069
Cl27 0.00013 0.00001 -0.00014
Cl28 -0.00357 -0.00101 0.00015
Cl29 0.00024 0.00005 -0.00013
Cl30 -0.00026 0.00068 0.00029
Cl31 -0.00014 -0.00003 0.00001
Cl32 -0.00009 0.00010 -0.00013
Cl33 -0.00007 -0.00033 0.00025
Cl34 -0.00011 0.00026 -0.00004
Cl35 -0.00001 0.00003 -0.00021
Cl36 -0.00035 -0.00034 0.00016
Ca1 -0.02155 -0.00108 -0.00379
Ca2 0.10726 -0.00138 -0.00383
Ca3 -0.00064 -0.00012 -0.00004
Ca4 0.00001 -0.00031 0.00000
Rb1 -0.00084 0.00247 -0.00231
Rb2 0.00009 0.00288 0.00285
Rb3 0.00003 0.00006 -0.00003
Rb4 -0.00002 0.00001 -0.00002
Rb5 -0.00067 -0.00297 0.00217
Rb6 -0.00081 -0.00197 -0.00190
Rb7 -0.00061 -0.00295 0.00239
Rb8 -0.00100 -0.00204 -0.00180
Rb9 -0.00003 -0.00004 0.00014
Rb10 0.00000 -0.00007 0.00016
Rb11 -0.00083 0.00273 -0.00219
Rb12 -0.00014 0.00256 0.00211
Sr1 -0.00011 0.00038 0.00038
Sr2 -0.00003 0.00019 0.00011
Sr3 0.00013 -0.00035 0.00049
Sr4 -0.00028 -0.00024 -0.00041
Cd1 -0.00041 0.00005 -0.00019
Cd2 -0.00028 -0.00039 -0.00038
Cd3 0.00070 0.00017 -0.00202
Cd4 0.00073 -0.00001 -0.00235

Ca2 moved by 0.00651 0.01351 0.00001; energy -133003.363889
Cl1 0.00010 0.00009 -0.00052
Cl2 -0.00016 -0.00001 0.00008
Cl3 -0.00160 -0.00084 -0.00011
Cl4 -0.00120 0.00039 0.00000
Cl5 -0.00023 0.00011 -0.00033
Cl6 0.01558 0.00254 -0.00332
Cl7 -0.00113 0.00031 -0.00020
Cl8 -0.00051 0.00016 -0.00017
Cl9 0.00003 -0.00004 -0.00029
Cl10 -0.00125 -0.00064 -0.00014
Cl11 0.00016 0.00063 0.00000
Cl12 -0.00021 -0.00017 -0.00008
Cl13 -0.00034 -0.00058 0.00013
Cl14 0.00037 -0.00028 0.00000
Cl15 0.00056 -0.00174 0.00216
Cl16 -0.00050 -0.00194 -0.00209
Cl17 0.00010 -0.00010 0.00002
Cl18 -0.00389 -0.00293 0.00026
Cl19 -0.00013 -0.00012 -0.00025
Cl20 0.00014 0.00107 0.00024
Cl21 0.00250 0.03435 -0.00152
Cl22 0.00199 0.00334 0.00193
Cl23 0.00053 0.00041 0.00034
Cl24 0.01431 0.00166 -0.00350
Cl25 0.00216 0.00300 0.00302
Cl26 0.00057 0.00034 0.00021
Cl27 0.00014 0.00011 -0.00020
Cl28 0.00293 0.03498 -0.00090
Cl29 -0.00002 -0.00007 -0.00003
Cl30 0.00007 -0.00010 -0.00034
Cl31 0.00014 -0.00005 0.00004
Cl32 -0.00033 -0.00010 -0.00013
Cl33 0.00041 -0.00135 -0.00110
Cl34 -0.00052 -0.00189 0.00152
Cl35 -0.00002 -0.00014 -0.00054
Cl36 0.00410 -0.00250 -0.00026
Ca1 0.00860 0.00048 0.00138
Ca2 -0.04481 -0.09310 0.00202
Ca3 0.00024 -0.00029 -0.00010
Ca4 0.00031 0.00031 0.00063
Rb1 -0.00219 -0.00072 -0.00150
Rb2 -0.00231 -0.00072 0.00145
Rb3 0.00012 0.00003 0.00022
Rb4 0.00011 0.00003 0.00022
Rb5 0.00296 0.00175 -0.00279
Rb6 0.00247 0.00144 0.00255
Rb7 0.00278 0.00154 -0.00354
Rb8 0.00276 0.00114 0.00267
Rb9 -0.00015 -0.00005 0.00009
Rb10 -0.00013 -0.00005 0.00011
Rb11 -0.00233 -0.00028 -0.00148
Rb12 -0.00216 -0.00043 0.00079
Sr1 -0.00044 0.00040 -0.00054
Sr2 0.00018 0.00023 -0.00106
Sr3 -0.00008 0.00032 0.00136
Sr4 -0.00007 0.00992 0.00000
Cd1 0.00040 -0.00007 0.00017
Cd2 -0.00013 0.01084 0.00009
Cd3 -0.00055 -0.00024 0.00174
Cd4 -0.00045 -0.00041 0.00159

Ca2 moved by -0.00651 -0.01351 -0.00001; energy -133003.363889
Cl1 -0.00006 -0.00005 0.00015
Cl2 0.00006 -0.00001 -0.00009
Cl3 0.00157 0.00101 0.00026
Cl4 0.00107 -0.00030 0.00018
Cl5 0.00028 -0.00013 0.00000
Cl6 -0.01597 -0.00233 0.00333
Cl7 0.00101 -0.00029 0.00054
Cl8 0.00016 -0.00009 0.00021
Cl9 0.00004 -0.00020 -0.00010
Cl10 0.00126 0.00056 0.00032
Cl11 -0.00008 -0.00073 -0.00018
Cl12 0.00007 0.00033 0.00006
Cl13 0.00041 0.00064 -0.00008
Cl14 -0.00041 0.00031 -0.00001
Cl15 -0.00046 0.00170 -0.00173
Cl16 0.00055 0.00193 0.00205
Cl17 0.00012 0.00000 -0.00043
Cl18 0.00413 0.00295 -0.00010
Cl19 -0.00004 0.00010 -0.00010
Cl20 -0.00018 -0.00089 -0.00010
Cl21 -0.00262 -0.03145 0.00157
Cl22 -0.00213 -0.00332 -0.00279
Cl23 -0.00050 -0.00031 -0.00028
Cl24 -0.01404 -0.00182 0.00342
Cl25 -0.00217 -0.00290 -0.00273
Cl26 -0.00034 -0.00034 -0.00026
Cl27 0.00014 -0.00010 -0.00013
Cl28 -0.00278 -0.03786 0.00118
Cl29 0.00012 0.00021 -0.00018
Cl30 -0.00006 0.00011 0.00044
Cl31 -0.00038 0.00013 0.00001
Cl32 0.00013 0.00020 -0.00015
Cl33 -0.00047 0.00124 0.00155
Cl34 0.00047 0.00175 -0.00155
Cl35 -0.00001 0.00009 -0.00001
Cl36 -0.00410 0.00253 0.00036
Ca1 -0.00843 -0.00057 -0.00149
Ca2 0.04516 0.09309 -0.00125
Ca3 -0.00033 0.00010 0.00003
Ca4 -0.00021 -0.00057 -0.00073
Rb1 0.00222 0.00073 0.00126
Rb2 0.00242 0.00061 -0.00142
Rb3 0.00007 0.00009 0.00004
Rb4 0.00002 0.00000 0.00003
Rb5 -0.00299 -0.00178 0.00290
Rb6 -0.00247 -0.00146 -0.00292
Rb7 -0.00284 -0.00147 0.00327
Rb8 -0.00261 -0.00127 -0.00267
Rb9 -0.00008 0.00001 0.00011
Rb10 -0.00003 -0.00008 0.00011
Rb11 0.00240 0.00041 0.00158
Rb12 0.00212 0.00048 -0.00110
Sr1 0.00018 -0.00014 0.00117
Sr2 -0.00027 -0.00031 0.00104
Sr3 0.00033 -0.00064 -0.00045
Sr4 -0.00006 -0.00991 -0.00067
Cd1 -0.00012 0.00024 -0.00014
Cd2 -0.00002 -0.01089 -0.00060
Cd3 0.00033 0.00042 -0.00103
Cd4 0.00045 0.00027 -0.00168

Ca2 moved by 0.00474 0.00006 0.01423; energy -133003.364005
Cl1 0.00043 -0.00257 -0.00222
Cl2 -0.00012 0.00033 -0.00060
Cl3 -0.00061 0.00008 0.00114
Cl4 -0.00151 0.00009 0.00109
Cl5 -0.00214 -0.00008 -0.00236
Cl6 0.00663 -0.00015 0.00208
Cl7 -0.00130 -0.00003 0.00129
Cl8 -0.00292 0.00008 -0.00206
Cl9 0.00002 -0.00017 -0.00346
Cl10 -0.00052 -0.00007 0.00110
Cl11 0.00019 0.00248 -0.00205
Cl12 -0.00019 -0.00021 -0.00058
Cl13 0.00005 -0.00017 -0.00024
Cl14 -0.00008 0.00020 -0.00027
Cl15 0.00026 0.00011 0.00125
Cl16 0.00023 -0.00025 0.00117
Cl17 0.00013 0.00025 -0.00171
Cl18 0.00019 -0.00009 0.00086
Cl19 -0.00016 -0.00024 -0.00072
Cl20 0.00026 0.00295 -0.00179
Cl21 0.00084 -0.00091 0.00368
Cl22 0.00764 0.00092 0.03073
Cl23 0.00286 0.00024 -0.00140
Cl24 0.00512 -0.00038 0.00210
Cl25 0.00725 0.00139 0.02836
Cl26 0.00332 0.00011 -0.00125
Cl27 0.00017 0.00002 -0.00282
Cl28 0.00121 0.00011 0.00381
Cl29 0.00001 0.00033 -0.00073
Cl30 0.00030 -0.00279 -0.00183
Cl31 -0.00009 0.00003 -0.00051
Cl32 -0.00010 0.00000 -0.00074
Cl33 -0.00021 -0.00003 0.00099
Cl34 -0.00021 -0.00017 0.00076
Cl35 -0.00006 -0.00034 -0.00187
Cl36 -0.00012 0.00022 0.00088
Ca1 0.00339 0.00005 -0.00212
Ca2 -0.02965 -0.00013 -0.08326
Ca3 0.00017 -0.00015 0.00176
Ca4 0.00003 0.00096 0.00089
Rb1 0.00267 -0.00347 0.00025
Rb2 -0.00230 0.00194 -0.00054
Rb3 0.00047 0.00006 0.00193
Rb4 0.00049 0.00003 0.00184
Rb5 -0.00153 -0.00113 -0.00085
Rb6 0.00235 0.00308 -0.00011
Rb7 -0.00189 -0.00137 -0.00085
Rb8 0.00275 0.00318 0.00015
Rb9 -0.00057 -0.00011 0.00156
Rb10 -0.00052 -0.00008 0.00165
Rb11 0.00269 -0.00366 0.00017
Rb12 -0.00178 0.00131 -0.00082
Sr1 -0.00028 -0.00080 0.00133
Sr2 -0.00003 -0.00110 0.00087
Sr3 0.00033 0.00094 0.00139
Sr4 0.00000 -0.00006 -0.00214
Cd1 0.00031 0.00007 0.00183
Cd2 0.00015 -0.00034 -0.00191
Cd3 -0.00201 -0.00028 0.01279
Cd4 -0.00200 -0.00023 0.01214

Ca2 moved by -0.00474 -0.00006 -0.01423; energy -133003.363993
Cl1 -0.00039 0.00259 0.00184
Cl2 0.00003 -0.00036 0.00058
Cl3 0.00058 0.00007 -0.00098
Cl4 0.00135 0.00000 -0.00089
Cl5 0.00218 0.00005 0.00203
Cl6 -0.00648 0.00021 -0.00211
Cl7 0.00119 0.00004 -0.00097
Cl8 0.00258 -0.00002 0.00210
Cl9 0.00005 -0.00007 0.00306
Cl10 0.00052 0.00000 -0.00092
Cl11 -0.00011 -0.00255 0.00187
Cl12 0.00005 0.00038 0.00055
Cl13 0.00003 0.00023 0.00027
Cl14 0.00004 -0.00017 0.00027
Cl15 -0.00017 -0.00014 -0.00084
Cl16 -0.00018 0.00025 -0.00119
Cl17 0.00010 -0.00035 0.00130
Cl18 0.00004 0.00011 -0.00071
Cl19 -0.00001 0.00021 0.00037
Cl20 -0.00031 -0.00280 0.00194
Cl21 -0.00092 0.00081 -0.00350
Cl22 -0.00726 -0.00079 -0.02856
Cl23 -0.00280 -0.00014 0.00146
Cl24 -0.00530 0.00038 -0.00213
Cl25 -0.00774 -0.00149 -0.03110
Cl26 -0.00313 -0.00012 0.00120
Cl27 0.00012 -0.00001 0.00249
Cl28 -0.00112 0.00012 -0.00361
Cl29 0.00008 -0.00018 0.00053
Cl30 -0.00029 0.00283 0.00194
Cl31 -0.00015 0.00005 0.00056
Cl32 -0.00010 0.00010 0.00048
Cl33 0.00016 -0.00009 -0.00058
Cl34 0.00016 0.00002 -0.00076
Cl35 0.00002 0.00029 0.00132
Cl36 0.00013 -0.00019 -0.00077
Ca1 -0.00322 -0.00015 0.00201
Ca2 0.02987 0.00004 0.08395
Ca3 -0.00026 -0.00003 -0.00183
Ca4 0.00007 -0.00123 -0.00096
Rb1 -0.00266 0.00355 -0.00048
Rb2 0.00239 -0.00201 0.00054
Rb3 -0.00028 0.00006 -0.00166
Rb4 -0.00036 0.00000 -0.00159
Rb5 0.00153 0.00110 0.00090
Rb6 -0.00235 -0.00314 -0.00022
Rb7 0.00181 0.00145 0.00066
Rb8 -0.00259 -0.00328 -0.00019
Rb9 0.00035 0.00007 -0.00136
Rb10 0.00035 -0.00005 -0.00143
Rb11 -0.00260 0.00372 -0.00010
Rb12 0.00174 -0.00128 0.00055
Sr1 0.00001 0.00106 -0.00072
Sr2 -0.00006 0.00103 -0.00086
Sr3 -0.00008 -0.00124 -0.00051
Sr4 -0.00013 0.00018 0.00147
Cd1 -0.00003 0.00010 -0.00178
Cd2 -0.00029 0.00022 0.00140
Cd3 0.00179 0.00045 -0.01199
Cd4 0.00201 0.00010 -0.01233

Ca3 moved by 0.01500 0.00003 0.00002; energy -133003.364028
Cl1 -0.00328 -0.00026 -0.00068
Cl2 -0.00032 -0.00011 0.00005
Cl3 0.00023 0.00052 -0.00019
Cl4 0.00454 0.00050 0.00625
Cl5 0.02672 -0.00237 -0.00598
Cl6 0.00047 0.00004 0.00059
Cl7 -0.00002 0.00001 -0.00014
Cl8 0.00051 0.00000 0.00058
Cl9 -0.00258 -0.00033 -0.00061
Cl10 0.00029 -0.00053 -0.00013
Cl11 -0.00334 -0.00045 -0.00056
Cl12 -0.00027 0.00015 -0.00005
Cl13 0.00002 -0.00001 0.00001
Cl14 -0.00011 -0.00032 -0.00001
Cl15 0.00004 -0.00007 0.00013
Cl16 0.00001 0.00023 -0.00005
Cl17 0.00005 -0.00040 -0.00030
Cl18 0.00015 0.00006 0.00009
Cl19 0.00315 0.00357 -0.00048
Cl20 0.00022 -0.00046 -0.00016
Cl21 -0.00024 0.00010 0.00009
Cl22 -0.00302 -0.00015 -0.00079
Cl23 0.02815 -0.00271 -0.00617
Cl24 -0.00029 -0.00001 -0.00024
Cl25 -0.00004 0.00003 0.00003
Cl26 -0.00029 -0.00001 -0.00018
Cl27 0.00359 0.00028 0.00292
Cl28 -0.00023 -0.00004 0.00014
Cl29 0.00295 0.00072 -0.00022
Cl30 0.00024 0.00059 -0.00015
Cl31 -0.00008 0.00046 0.00008
Cl32 0.00015 0.00054 -0.00022
Cl33 -0.00003 0.00000 0.00018
Cl34 -0.00005 0.00018 0.00016
Cl35 -0.00003 -0.00024 -0.00021
Cl36 -0.00001 -0.00031 0.00013
Ca1 -0.00070 -0.00011 0.00193
Ca2 0.00071 -0.00003 0.00038
Ca3 -0.08483 -0.00060 -0.00137
Ca4 0.00007 -0.00034 -0.00013
Rb1 -0.00007 0.00002 -0.00016
Rb2 0.00084 0.00243 -0.00198
Rb3 0.00059 -0.00222 -0.00217
Rb4 0.00062 0.00271 -0.00217
Rb5 -0.00021 -0.00235 -0.00229
Rb6 -0.00006 0.00000 -0.00021
Rb7 0.00003 0.00003 0.00004
Rb8 0.00085 -0.00253 0.00210
Rb9 0.00079 0.00163 0.00177
Rb10 0.00069 -0.00234 0.00229
Rb11 0.00095 0.00172 0.00149
Rb12 0.00004 0.00002 -0.00002
Sr1 -0.00006 0.00075 0.00047
Sr2 -0.00008 0.00011 0.00001
Sr3 0.00037 0.00008 0.00055
Sr4 -0.00007 -0.00020 -0.00045
Cd1 0.00059 0.00014 0.00022
Cd2 -0.00004 0.00017 -0.00026
Cd3 0.02231 0.00189 0.00409
Cd4 -0.00061 -0.00015 0.00195

Ca3 moved by -0.01500 -0.00003 -0.00002; energy -133003.364028
Cl1 0.00332 0.00026 0.00031
Cl2 0.00023 0.00008 -0.00007
Cl3 -0.00026 -0.00036 0.00034
Cl4 -0.00458 -0.00040 -0.00597
Cl5 -0.02948 0.00254 0.00614
Cl6 -0.00054 0.00002 -0.00064
Cl7 -0.00010 0.00001 0.00049
Cl8 -0.00086 0.00007 -0.00055
Cl9 0.00264 0.00008 0.00020
Cl10 -0.00028 0.00046 0.00030
Cl11 0.00342 0.00039 0.00038
Cl12 0.00013 0.00003 0.00002
Cl13 0.00005 0.00007 0.00003
Cl14 0.00007 0.00035 0.00001
Cl15 0.00006 0.00004 0.00030
Cl16 0.00004 -0.00023 0.00001
Cl17 0.00018 0.00031 -0.00010
Cl18 0.00008 -0.00004 0.00007
Cl19 -0.00339 -0.00389 0.00016
Cl20 -0.00027 0.00064 0.00030
Cl21 0.00017 0.00006 0.00006
Cl22 0.00295 0.00020 0.00013
Cl23 -0.02540 0.00260 0.00576
Cl24 0.00037 -0.00001 0.00020
Cl25 -0.00004 0.00003 0.00008
Cl26 0.00052 0.00000 0.00014
Cl27 -0.00339 -0.00027 -0.00340
Cl28 0.00031 -0.00003 0.00007
Cl29 -0.00284 -0.00026 0.00000
Cl30 -0.00024 -0.00057 0.00026
Cl31 -0.00015 -0.00038 -0.00003
Cl32 -0.00035 -0.00045 -0.00005
Cl33 -0.00003 -0.00011 0.00025
Cl34 0.00000 -0.00032 -0.00018
Cl35 -0.00001 0.00018 -0.00034
Cl36 0.00002 0.00033 -0.00002
Ca1 0.00086 0.00001 -0.00201
Ca2 -0.00048 -0.00008 0.00032
Ca3 0.08486 0.00042 0.00132
Ca4 0.00003 0.00008 0.00005
Rb1 0.00010 0.00002 -0.00008
Rb2 -0.00074 -0.00248 0.00199
Rb3 -0.00039 0.00237 0.00246
Rb4 -0.00048 -0.00272 0.00244
Rb5 0.00019 0.00229 0.00235
Rb6 0.00008 -0.00002 -0.00013
Rb7 -0.00012 0.00005 -0.00026
Rb8 -0.00071 0.00242 -0.00216
Rb9 -0.00103 -0.00166 -0.00156
Rb10 -0.00087 0.00219 -0.00205
Rb11 -0.00087 -0.00163 -0.00142
Rb12 -0.00009 0.00001 -0.00028
Sr1 -0.00019 -0.00055 0.00015
Sr2 0.00000 -0.00020 -0.00001
Sr3 -0.00012 -0.00033 0.00035
Sr4 -0.00006 0.00027 -0.00022
Cd1 -0.00032 0.00003 -0.00016
Cd2 -0.00011 -0.00024 -0.00024
Cd3 -0.02254 -0.00172 -0.00334
Cd4 0.00064 0.00002 -0.00213

Ca3 moved by 0.00651 0.01351 0.00001; energy -133003.363840
Cl1 -0.00164 -0.00075 -0.00040
Cl2 -0.00017 -0.00022 -0.00006
Cl3 0.00012 0.00069 0.00037
Cl4 0.00243 0.00389 0.00505
Cl5 0.01082 0.00225 -0.00244
Cl6 0.00032 0.00045 0.00022
Cl7 -0.00004 0.00012 -0.00004
Cl8 0.00022 0.00034 0.00027
Cl9 -0.00092 0.00013 -0.00039
Cl10 0.00006 -0.00019 -0.00031
Cl11 -0.00153 -0.00089 -0.00035
Cl12 -0.00011 0.00003 0.00008
Cl13 -0.00020 -0.00012 0.00004
Cl14 -0.00335 -0.00294 -0.00015
Cl15 0.00006 -0.00013 0.00010
Cl16 0.00024 -0.00115 -0.00135
Cl17 -0.00030 -0.00167 -0.00172
Cl18 0.00042 -0.00010 0.00008
Cl19 0.00498 0.04333 -0.00462
Cl20 0.00009 0.00014 -0.00024
Cl21 -0.00015 -0.00005 0.00019
Cl22 -0.00112 0.00031 -0.00055
Cl23 0.01022 0.00218 -0.00209
Cl24 -0.00021 0.00013 -0.00021
Cl25 -0.00004 0.00013 0.00006
Cl26 -0.00015 0.00013 -0.00016
Cl27 0.00185 0.00306 0.00149
Cl28 -0.00009 -0.00022 0.00006
Cl29 0.00242 0.03661 -0.00238
Cl30 0.00016 0.00080 0.00027
Cl31 0.00023 -0.00014 0.00012
Cl32 0.00312 -0.00226 -0.00024
Cl33 -0.00003 -0.00012 0.00045
Cl34 0.00057 -0.00163 0.00142
Cl35 -0.00039 -0.00169 0.00125
Cl36 -0.00039 -0.00050 0.00016
Ca1 -0.00039 -0.00054 0.00141
Ca2 0.00040 -0.00025 0.00031
Ca3 -0.03715 -0.10411 0.00243
Ca4 -0.00014 0.00009 -0.00099
Rb1 -0.00002 0.00000 -0.00016
Rb2 0.00299 0.00117 -0.00288
Rb3 -0.00143 -0.00050 0.00070
Rb4 0.00302 0.00145 -0.00315
Rb5 -0.00234 -0.00031 0.00136
Rb6 -0.00003 -0.00001 -0.00020
Rb7 -0.00002 0.00002 -0.00006
Rb8 -0.00231 -0.00081 -0.00152
Rb9 0.00234 0.00103 0.00293
Rb10 -0.00218 -0.00068 -0.00135
Rb11 0.00221 0.00123 0.00237
Rb12 0.00001 0.00003 -0.00011
Sr1 -0.00057 0.01043 0.00114
Sr2 -0.00033 0.00041 0.00070
Sr3 0.00040 0.00992 0.00114
Sr4 0.00011 0.00039 -0.00130
Cd1 0.00039 -0.00008 0.00012
Cd2 0.00019 0.00042 0.00035
Cd3 0.00772 0.00113 0.00161
Cd4 -0.00037 -0.00039 0.00115

Ca3 moved by -0.00651 -0.01351 -0.00001; energy -133003.363845
Cl1 0.00167 0.00081 0.00003
Cl2 0.00008 0.00020 0.00004
Cl3 -0.00014 -0.00053 -0.00022
Cl4 -0.00250 -0.00373 -0.00470
Cl5 -0.01098 -0.00218 0.00214
Cl6 -0.00039 -0.00038 -0.00027
Cl7 -0.00008 -0.00010 0.00038
Cl8 -0.00057 -0.00028 -0.00023
Cl9 0.00098 -0.00037 0.00001
Cl10 -0.00005 0.00011 0.00048
Cl11 0.00161 0.00077 0.00018
Cl12 -0.00002 0.00013 -0.00011
Cl13 0.00027 0.00017 -0.00001
Cl14 0.00331 0.00297 0.00015
Cl15 0.00004 0.00010 0.00033
Cl16 -0.00020 0.00116 0.00132
Cl17 0.00052 0.00156 0.00130
Cl18 -0.00020 0.00012 0.00009
Cl19 -0.00506 -0.04022 0.00393
Cl20 -0.00013 0.00005 0.00038
Cl21 0.00008 0.00022 -0.00003
Cl22 0.00105 -0.00026 -0.00014
Cl23 -0.01002 -0.00217 0.00213
Cl24 0.00029 -0.00015 0.00017
Cl25 -0.00003 -0.00007 0.00005
Cl26 0.00038 -0.00014 0.00012
Cl27 -0.00161 -0.00308 -0.00201
Cl28 0.00017 0.00014 0.00015
Cl29 -0.00222 -0.03933 0.00234
Cl30 -0.00016 -0.00079 -0.00017
Cl31 -0.00046 0.00022 -0.00007
Cl32 -0.00332 0.00236 -0.00004
Cl33 -0.00002 0.00001 -0.00002
Cl34 -0.00061 0.00147 -0.00142
Cl35 0.00036 0.00165 -0.00182
Cl36 0.00040 0.00053 -0.00005
Ca1 0.00055 0.00044 -0.00149
Ca2 -0.00018 0.00014 0.00041
Ca3 0.03687 0.10359 -0.00230
Ca4 0.00024 -0.00036 0.00092
Rb1 0.00005 0.00003 -0.00008
Rb2 -0.00285 -0.00125 0.00287
Rb3 0.00162 0.00060 -0.00043
Rb4 -0.00292 -0.00143 0.00343
Rb5 0.00234 0.00031 -0.00129
Rb6 0.00005 -0.00001 -0.00014
Rb7 -0.00007 0.00005 -0.00016
Rb8 0.00243 0.00065 0.00147
Rb9 -0.00254 -0.00108 -0.00269
Rb10 0.00201 0.00057 0.00157
Rb11 -0.00216 -0.00112 -0.00232
Rb12 -0.00006 0.00001 -0.00019
Sr1 0.00030 -0.01008 -0.00052
Sr2 0.00023 -0.00049 -0.00069
Sr3 -0.00015 -0.01031 -0.00024
Sr4 -0.00024 -0.00030 0.00062
Cd1 -0.00011 0.00025 -0.00009
Cd2 -0.00034 -0.00049 -0.00087
Cd3 -0.00794 -0.00096 -0.00086
Cd4 0.00039 0.00026 -0.00134

Ca3 moved by 0.00474 0.00006 0.01423; energy -133003.363961
Cl1 -0.00049 0.00000 0.00079
Cl2 -0.00017 -0.00035 -0.00054
Cl3 0.00016 0.00217 -0.00176
Cl4 0.00826 0.00237 0.03292
Cl5 0.00515 -0.00038 0.00263
Cl6 0.00229 0.00019 -0.00140
Cl7 0.00004 0.00007 -0.00353
Cl8 0.00317 0.00002 -0.00114
Cl9 -0.00114 -0.00011 0.00139
Cl10 0.00032 -0.00249 -0.00176
Cl11 -0.00051 -0.00001 0.00089
Cl12 -0.00015 0.00043 -0.00058
Cl13 0.00010 0.00003 -0.00053
Cl14 0.00022 -0.00009 0.00084
Cl15 -0.00004 -0.00031 -0.00154
Cl16 -0.00015 0.00002 0.00070
Cl17 0.00030 -0.00032 0.00071
Cl18 0.00018 -0.00003 -0.00050
Cl19 0.00070 -0.00252 0.00375
Cl20 0.00031 -0.00265 -0.00191
Cl21 -0.00011 0.00040 -0.00054
Cl22 -0.00147 0.00004 0.00085
Cl23 0.00518 -0.00026 0.00291
Cl24 -0.00169 0.00002 -0.00210
Cl25 0.00000 -0.00001 -0.00251
Cl26 -0.00268 -0.00005 -0.00205
Cl27 0.00671 0.00120 0.03089
Cl28 -0.00011 -0.00019 -0.00055
Cl29 0.00087 -0.00107 0.00362
Cl30 0.00027 0.00287 -0.00174
Cl31 -0.00014 0.00026 -0.00022
Cl32 -0.00023 0.00035 0.00075
Cl33 -0.00004 0.00021 -0.00132
Cl34 0.00021 0.00011 0.00057
Cl35 -0.00021 -0.00008 0.00054
Cl36 0.00008 -0.00022 -0.00029
Ca1 -0.00171 -0.00031 0.01155
Ca2 0.00032 -0.00012 0.00217
Ca3 -0.02795 0.00259 -0.08944
Ca4 0.00001 -0.00122 0.00083
Rb1 -0.00038 0.00008 0.00129
Rb2 -0.00144 -0.00103 -0.00065
Rb3 -0.00148 0.00106 -0.00074
Rb4 -0.00191 -0.00140 -0.00067
Rb5 -0.00219 0.00171 -0.00042
Rb6 -0.00041 -0.00012 0.00131
Rb7 0.00032 0.00009 0.00164
Rb8 0.00285 -0.00368 0.00056
Rb9 0.00245 0.00310 0.00044
Rb10 0.00260 -0.00350 0.00048
Rb11 0.00248 0.00311 0.00029
Rb12 0.00035 -0.00006 0.00147
Sr1 0.00006 -0.00052 -0.00162
Sr2 -0.00001 0.00100 0.00099
Sr3 0.00005 -0.00044 -0.00146
Sr4 -0.00014 -0.00087 0.00081
Cd1 0.00026 0.00010 0.00152
Cd2 -0.00011 0.00111 0.00079
Cd3 0.00275 0.00012 -0.00150
Cd4 -0.00198 -0.00043 0.01209

Ca3 moved by -0.00474 -0.00006 -0.01423; energy -133003.363961
Cl1 0.00053 0.00004 -0.00116
Cl2 0.00008 0.00032 0.00053
Cl3 -0.00019 -0.00204 0.00193
Cl4 -0.00896 -0.00253 -0.03577
Cl5 -0.00494 0.00033 -0.00296
Cl6 -0.00239 -0.00013 0.00135
Cl7 -0.00016 -0.00005 0.00389
Cl8 -0.00349 0.00005 0.00118
Cl9 0.00120 -0.00013 -0.00175
Cl10 -0.00031 0.00245 0.00194
Cl11 0.00059 -0.00009 -0.00107
Cl12 0.00001 -0.00025 0.00056
Cl13 -0.00003 0.00003 0.00058
Cl14 -0.00027 0.00012 -0.00085
Cl15 0.00014 0.00028 0.00197
Cl16 0.00020 -0.00001 -0.00076
Cl17 -0.00008 0.00022 -0.00111
Cl18 0.00004 0.00005 0.00066
Cl19 -0.00090 0.00218 -0.00405
Cl20 -0.00035 0.00281 0.00204
Cl21 0.00004 -0.00024 0.00069
Cl22 0.00141 0.00001 -0.00156
Cl23 -0.00527 0.00038 -0.00285
Cl24 0.00179 -0.00004 0.00207
Cl25 -0.00008 0.00007 0.00261
Cl26 0.00290 0.00004 0.00200
Cl27 -0.00609 -0.00112 -0.02839
Cl28 0.00019 0.00011 0.00076
Cl29 -0.00078 0.00154 -0.00386
Cl30 -0.00026 -0.00283 0.00184
Cl31 -0.00009 -0.00018 0.00027
Cl32 0.00003 -0.00025 -0.00101
Cl33 -0.00001 -0.00033 0.00175
Cl34 -0.00027 -0.00026 -0.00061
Cl35 0.00017 0.00002 -0.00108
Cl36 -0.00007 0.00025 0.00039
Ca1 0.00188 0.00021 -0.01175
Ca2 -0.00009 0.00002 -0.00143
Ca3 0.02808 -0.00260 0.08956
Ca4 0.00009 0.00094 -0.00093
Rb1 0.00041 -0.00004 -0.00153
Rb2 0.00156 0.00095 0.00070
Rb3 0.00166 -0.00093 0.00098
Rb4 0.00202 0.00142 0.00089
Rb5 0.00221 -0.00175 0.00052
Rb6 0.00043 0.00009 -0.00165
Rb7 -0.00041 -0.00002 -0.00186
Rb8 -0.00275 0.00359 -0.00060
Rb9 -0.00265 -0.00310 -0.00024
Rb10 -0.00274 0.00332 -0.00028
Rb11 -0.00244 -0.00303 -0.00020
Rb12 -0.00040 0.00010 -0.00177
Sr1 -0.00032 0.00075 0.00223
Sr2 -0.00008 -0.00107 -0.00100
Sr3 0.00019 0.00016 0.00236
Sr4 0.00001 0.00096 -0.00147
Cd1 0.00002 0.00007 -0.00150
Cd2 -0.00004 -0.00120 -0.00129
Cd3 -0.00298 0.00005 0.00225
Cd4 0.00200 0.00030 -0.01217

Ca4 moved by 0.01500 0.00003 0.00002; energy -133003.363831
Cl1 0.00036 -0.00059 -0.00042
Cl2 0.00364 -0.00016 -0.00005
Cl3 0.00038 0.00053 -0.00006
Cl4 -0.00008 0.00011 0.00004
Cl5 0.00004 0.00032 -0.00001
Cl6 -0.00003 0.00012 -0.00002
Cl7 -0.00015 0.00021 0.00015
Cl8 0.00020 0.00024 -0.00007
Cl9 0.00001 -0.00033 -0.00009
Cl10 -0.00031 -0.00002 0.00011
Cl11 -0.00025 -0.00002 -0.00010
Cl12 -0.00238 -0.00010 -0.00046
Cl13 0.03545 0.00079 -0.01384
Cl14 -0.00037 0.00003 -0.00036
Cl15 -0.00225 0.00002 -0.00074
Cl16 0.00005 -0.00002 -0.00020
Cl17 -0.00241 -0.00002 -0.00119
Cl18 0.00016 0.00003 0.00167
Cl19 -0.00032 0.00001 -0.00021
Cl20 -0.00232 0.00021 -0.00037
Cl21 -0.00039 0.00005 0.00013
Cl22 -0.00002 -0.00005 -0.00042
Cl23 0.00001 -0.00006 0.00010
Cl24 0.00005 -0.00038 0.00002
Cl25 0.00002 0.00018 -0.00004
Cl26 0.00049 -0.00026 -0.00008
Cl27 0.00013 -0.00017 -0.00016
Cl28 0.00038 -0.00051 -0.00010
Cl29 0.00046 0.00059 -0.00033
Cl30 0.00361 0.00008 0.00008
Cl31 0.03868 0.00074 -0.01390
Cl32 0.00049 0.00010 0.00159
Cl33 0.00720 -0.00002 0.01155
Cl34 0.00009 -0.00010 -0.00034
Cl35 0.00702 0.00023 0.01103
Cl36 -0.00042 0.00002 -0.00032
Ca1 0.00010 -0.00029 -0.00011
Ca2 0.00015 0.00021 0.00033
Ca3 -0.00002 -0.00032 -0.00008
Ca4 -0.11119 -0.00188 -0.00097
Rb1 0.00093 -0.00201 0.00131
Rb2 0.00014 -0.00003 0.00016
Rb3 0.00010 -0.00313 -0.00198
Rb4 0.00087 -0.00208 0.00152
Rb5 -0.00012 -0.00004 -0.00008
Rb6 0.00035 -0.00301 -0.00206
Rb7 0.00016 0.00281 -0.00209
Rb8 -0.00004 -0.00008 -0.00013
Rb9 0.00082 0.00254 0.00164
Rb10 0.00007 0.00280 -0.00180
Rb11 0.00012 0.00006 0.00017
Rb12 0.00094 0.00243 0.00154
Sr1 0.00129 0.00012 0.00044
Sr2 0.01997 -0.00028 0.00466
Sr3 -0.00173 -0.00014 0.00270
Sr4 -0.00203 0.00005 0.00187
Cd1 0.00040 0.00014 0.00013
Cd2 0.00131 -0.00004 -0.00001
Cd3 -0.00016 0.00038 0.00028
Cd4 0.00034 -0.00003 -0.00002

Ca4 moved by -0.01500 -0.00003 -0.00002; energy -133003.363830
Cl1 -0.00031 0.00061 0.00005
Cl2 -0.00374 0.00028 0.00003
Cl3 -0.00041 -0.00038 0.00022
Cl4 -0.00006 -0.00002 0.00014
Cl5 0.00000 -0.00035 -0.00032
Cl6 -0.00005 -0.00005 -0.00003
Cl7 0.00003 -0.00020 0.00022
Cl8 -0.00054 -0.00017 0.00011
Cl9 0.00006 0.00008 -0.00032
Cl10 0.00031 -0.00005 0.00006
Cl11 0.00032 -0.00007 -0.00008
Cl12 0.00224 0.00024 0.00043
Cl13 -0.03838 -0.00081 0.01500
Cl14 0.00032 0.00000 0.00035
Cl15 0.00234 -0.00005 0.00114
Cl16 0.00000 0.00003 0.00016
Cl17 0.00264 -0.00008 0.00081
Cl18 0.00006 -0.00001 -0.00152
Cl19 0.00015 -0.00003 -0.00015
Cl20 0.00228 0.00000 0.00051
Cl21 0.00032 0.00012 0.00003
Cl22 -0.00005 0.00010 -0.00026
Cl23 0.00004 0.00016 -0.00004
Cl24 0.00004 0.00036 -0.00006
Cl25 -0.00010 -0.00011 0.00016
Cl26 -0.00027 0.00025 0.00003
Cl27 0.00016 0.00019 -0.00019
Cl28 -0.00031 0.00044 0.00031
Cl29 -0.00036 -0.00044 0.00012
Cl30 -0.00361 -0.00020 0.00002
Cl31 -0.03584 -0.00059 0.01294
Cl32 -0.00068 0.00000 -0.00184
Cl33 -0.00739 -0.00009 -0.01106
Cl34 -0.00015 -0.00005 0.00033
Cl35 -0.00693 -0.00029 -0.01165
Cl36 0.00044 0.00001 0.00043
Ca1 0.00008 0.00020 -0.00001
Ca2 0.00007 -0.00033 0.00039
Ca3 -0.00006 0.00013 0.00002
Ca4 0.11122 0.00164 0.00078
Rb1 -0.00091 0.00203 -0.00153
Rb2 -0.00003 -0.00006 -0.00013
Rb3 0.00007 0.00323 0.00224
Rb4 -0.00073 0.00212 -0.00128
Rb5 0.00012 0.00001 0.00015
Rb6 -0.00032 0.00301 0.00174
Rb7 -0.00024 -0.00276 0.00188
Rb8 0.00017 -0.00005 0.00009
Rb9 -0.00102 -0.00260 -0.00145
Rb10 -0.00024 -0.00291 0.00200
Rb11 -0.00006 0.00004 -0.00009
Rb12 -0.00100 -0.00238 -0.00182
Sr1 -0.00154 0.00014 0.00016
Sr2 -0.02006 0.00020 -0.00466
Sr3 0.00196 -0.00017 -0.00178
Sr4 0.00192 0.00003 -0.00257
Cd1 -0.00012 0.00010 -0.00010
Cd2 -0.00146 -0.00004 -0.00048
Cd3 -0.00007 -0.00020 0.00048
Cd4 -0.00033 -0.00017 -0.00012

Ca4 moved by 0.00651 0.01351 0.00001; energy -133003.364090
Cl1 0.00014 -0.00010 -0.00066
Cl2 0.00129 0.01511 -0.00050
Cl3 0.00017 0.00041 0.00037
Cl4 -0.00007 -0.00002 0.00031
Cl5 0.00050 -0.00020 -0.00016
Cl6 0.00031 -0.00006 -0.00002
Cl7 0.00021 -0.00153 0.00214
Cl8 0.00509 -0.00250 -0.00001
Cl9 -0.00022 -0.00175 -0.00218
Cl10 -0.00015 -0.00018 0.00007
Cl11 -0.00001 -0.00031 -0.00009
Cl12 -0.00111 -0.00023 -0.00020
Cl13 0.01648 0.00330 -0.00640
Cl14 -0.00019 0.00011 -0.00019
Cl15 -0.00100 0.00031 -0.00021
Cl16 0.00004 0.00007 -0.00015
Cl17 -0.00106 0.00035 -0.00063
Cl18 0.00014 0.00033 0.00077
Cl19 -0.00021 -0.00019 -0.00015
Cl20 -0.00098 -0.00020 -0.00012
Cl21 -0.00021 -0.00013 0.00013
Cl22 -0.00004 -0.00010 -0.00058
Cl23 -0.00039 -0.00014 0.00005
Cl24 -0.00036 -0.00048 -0.00006
Cl25 0.00033 -0.00151 -0.00207
Cl26 -0.00479 -0.00274 -0.00004
Cl27 -0.00018 -0.00173 0.00183
Cl28 0.00014 -0.00009 -0.00034
Cl29 0.00028 0.00054 0.00022
Cl30 0.00155 0.01914 -0.00025
Cl31 0.01669 0.00306 -0.00604
Cl32 0.00021 0.00051 0.00059
Cl33 0.00305 0.00273 0.00482
Cl34 0.00003 0.00000 -0.00018
Cl35 0.00336 0.00295 0.00566
Cl36 -0.00018 0.00010 -0.00013
Ca1 0.00032 0.00020 -0.00100
Ca2 0.00029 0.00043 0.00134
Ca3 -0.00022 0.00013 -0.00102
Ca4 -0.04964 -0.06104 -0.00132
Rb1 -0.00163 -0.00037 -0.00126
Rb2 0.00011 -0.00003 0.00011
Rb3 -0.00236 -0.00043 0.00147
Rb4 -0.00160 -0.00036 -0.00124
Rb5 -0.00006 -0.00002 -0.00001
Rb6 -0.00215 -0.00078 0.00075
Rb7 0.00199 0.00178 -0.00262
Rb8 0.00002 -0.00006 -0.00007
Rb9 0.00278 0.00199 0.00275
Rb10 0.00227 0.00180 -0.00255
Rb11 0.00008 0.00005 0.00013
Rb12 0.00265 0.00172 0.00264
Sr1 0.00049 0.00005 0.00039
Sr2 0.00894 -0.00035 0.00207
Sr3 -0.00074 -0.00069 0.00162
Sr4 -0.00094 -0.00048 0.00066
Cd1 0.00032 0.01056 0.00021
Cd2 0.00053 -0.00009 -0.00011
Cd3 -0.00030 0.00055 0.00132
Cd4 0.00001 0.01066 0.00011

Ca4 moved by -0.00651 -0.01351 -0.00001; energy -133003.364094
Cl1 -0.00010 0.00011 0.00029
Cl2 -0.00130 -0.01696 0.00051
Cl3 -0.00019 -0.00027 -0.00022
Cl4 -0.00007 0.00011 -0.00013
Cl5 -0.00046 0.00017 -0.00017
Cl6 -0.00038 0.00013 -0.00003
Cl7 -0.00033 0.00156 -0.00180
Cl8 -0.00543 0.00257 0.00005
Cl9 0.00029 0.00151 0.00179
Cl10 0.00016 0.00013 0.00010
Cl11 0.00009 0.00024 -0.00009
Cl12 0.00097 0.00042 0.00018
Cl13 -0.01678 -0.00309 0.00658
Cl14 0.00014 -0.00008 0.00018
Cl15 0.00110 -0.00034 0.00065
Cl16 0.00001 -0.00006 0.00011
Cl17 0.00129 -0.00045 0.00021
Cl18 0.00008 -0.00031 -0.00061
Cl19 0.00003 0.00017 -0.00020
Cl20 0.00094 0.00035 0.00025
Cl21 0.00015 0.00028 0.00002
Cl22 -0.00003 0.00015 -0.00009
Cl23 0.00044 0.00025 0.00002
Cl24 0.00045 0.00046 0.00002
Cl25 -0.00040 0.00157 0.00217
Cl26 0.00501 0.00274 -0.00001
Cl27 0.00047 0.00174 -0.00216
Cl28 -0.00006 0.00002 0.00055
Cl29 -0.00018 -0.00038 -0.00042
Cl30 -0.00160 -0.01714 0.00033
Cl31 -0.01655 -0.00313 0.00596
Cl32 -0.00040 -0.00041 -0.00087
Cl33 -0.00322 -0.00290 -0.00462
Cl34 -0.00008 -0.00015 0.00017
Cl35 -0.00329 -0.00294 -0.00600
Cl36 0.00020 -0.00007 0.00024
Ca1 -0.00014 -0.00029 0.00089
Ca2 -0.00007 -0.00054 -0.00060
Ca3 0.00014 -0.00032 0.00094
Ca4 0.04971 0.06061 0.00126
Rb1 0.00167 0.00043 0.00104
Rb2 0.00000 -0.00005 -0.00009
Rb3 0.00256 0.00058 -0.00122
Rb4 0.00172 0.00037 0.00148
Rb5 0.00006 -0.00001 0.00008
Rb6 0.00216 0.00074 -0.00108
Rb7 -0.00210 -0.00171 0.00243
Rb8 0.00011 -0.00007 0.00002
Rb9 -0.00303 -0.00204 -0.00259
Rb10 -0.00241 -0.00193 0.00273
Rb11 -0.00001 0.00004 -0.00004
Rb12 -0.00267 -0.00168 -0.00290
Sr1 -0.00075 0.00021 0.00022
Sr2 -0.00902 0.00027 -0.00207
Sr3 0.00098 0.00038 -0.00069
Sr4 0.00083 0.00057 -0.00136
Cd1 -0.00004 -0.01042 -0.00018
Cd2 -0.00068 0.00001 -0.00040
Cd3 0.00007 -0.00038 -0.00058
Cd4 0.00000 -0.01076 -0.00025

Ca4 moved by 0.00474 0.00006 0.01423; energy -133003.363801
Cl1 0.00028 -0.00242 -0.00170
Cl2 0.00113 -0.00018 0.00407
Cl3 0.00043 0.00206 -0.00138
Cl4 -0.00011 0.00026 -0.00151
Cl5 0.00009 0.00009 -0.00054
Cl6 -0.00005 0.00008 -0.00052
Cl7 0.00010 0.00008 0.00132
Cl8 -0.00005 0.00016 0.00088
Cl9 0.00019 -0.00023 0.00113
Cl10 -0.00012 -0.00046 -0.00052
Cl11 -0.00015 0.00045 -0.00066
Cl12 -0.00044 0.00002 0.00112
Cl13 0.00116 0.00008 0.00335
Cl14 -0.00121 0.00009 -0.00208
Cl15 -0.00178 -0.00001 0.00089
Cl16 0.00011 -0.00001 -0.00348
Cl17 -0.00221 -0.00002 0.00071
Cl18 0.00235 0.00002 -0.00065
Cl19 -0.00022 -0.00026 -0.00084
Cl20 -0.00040 0.00016 0.00119
Cl21 -0.00016 0.00050 -0.00053
Cl22 0.00000 -0.00022 -0.00216
Cl23 0.00002 0.00001 -0.00045
Cl24 0.00006 -0.00020 -0.00043
Cl25 -0.00025 0.00013 0.00121
Cl26 0.00028 -0.00018 0.00087
Cl27 -0.00009 -0.00014 0.00093
Cl28 0.00039 -0.00203 -0.00144
Cl29 0.00044 0.00225 -0.00169
Cl30 0.00123 -0.00013 0.00410
Cl31 0.00214 0.00009 0.00311
Cl32 0.00205 0.00006 -0.00088
Cl33 0.01616 0.00001 0.04337
Cl34 0.00035 -0.00016 -0.00316
Cl35 0.01496 0.00088 0.04044
Cl36 -0.00180 0.00004 -0.00187
Ca1 0.00024 -0.00089 0.00079
Ca2 0.00008 0.00077 0.00128
Ca3 -0.00012 -0.00112 0.00087
Ca4 -0.03585 -0.00176 -0.10934
Rb1 0.00230 -0.00349 -0.00006
Rb2 0.00030 -0.00004 0.00160
Rb3 -0.00158 0.00173 -0.00057
Rb4 0.00217 -0.00350 0.00016
Rb5 -0.00035 0.00006 0.00136
Rb6 -0.00140 0.00128 -0.00078
Rb7 -0.00138 -0.00118 -0.00071
Rb8 -0.00027 -0.00014 0.00125
Rb9 0.00221 0.00383 -0.00016
Rb10 -0.00145 -0.00132 -0.00052
Rb11 0.00031 0.00010 0.00155
Rb12 0.00233 0.00382 -0.00024
Sr1 0.00042 0.00008 0.00278
Sr2 0.00206 -0.00006 -0.00382
Sr3 -0.00239 0.00000 0.01158
Sr4 -0.00320 0.00012 0.01062
Cd1 0.00030 0.00006 -0.00155
Cd2 0.00038 -0.00009 0.00213
Cd3 -0.00010 0.00111 0.00119
Cd4 0.00008 -0.00022 -0.00161

Ca4 moved by -0.00474 -0.00006 -0.01423; energy -133003.363801
Cl1 -0.00024 0.00247 0.00134
Cl2 -0.00123 0.00031 -0.00409
Cl3 -0.00044 -0.00189 0.00153
Cl4 -0.00003 -0.00017 0.00168
Cl5 -0.00005 -0.00012 0.00021
Cl6 -0.00003 -0.00001 0.00048
Cl7 -0.00022 -0.00006 -0.00094
Cl8 -0.00029 -0.00010 -0.00085
Cl9 -0.00012 -0.00002 -0.00155
Cl10 0.00013 0.00040 0.00070
Cl11 0.00023 -0.00053 0.00048
Cl12 0.00030 0.00016 -0.00115
Cl13 -0.00079 -0.00002 -0.00343
Cl14 0.00117 -0.00006 0.00208
Cl15 0.00185 -0.00002 -0.00044
Cl16 -0.00006 0.00001 0.00344
Cl17 0.00246 -0.00007 -0.00114
Cl18 -0.00210 0.00000 0.00082
Cl19 0.00005 0.00024 0.00049
Cl20 0.00035 0.00000 -0.00106
Cl21 0.00009 -0.00033 0.00069
Cl22 -0.00007 0.00027 0.00148
Cl23 0.00003 0.00010 0.00051
Cl24 0.00003 0.00018 0.00040
Cl25 0.00017 -0.00007 -0.00108
Cl26 -0.00007 0.00017 -0.00091
Cl27 0.00037 0.00016 -0.00129
Cl28 -0.00030 0.00194 0.00164
Cl29 -0.00035 -0.00213 0.00149
Cl30 -0.00122 0.00001 -0.00399
Cl31 -0.00267 -0.00001 -0.00297
Cl32 -0.00227 0.00004 0.00060
Cl33 -0.01516 -0.00013 -0.03953
Cl34 -0.00040 0.00001 0.00314
Cl35 -0.01606 -0.00103 -0.04449
Cl36 0.00180 -0.00001 0.00198
Ca1 -0.00006 0.00079 -0.00091
Ca2 0.00014 -0.00087 -0.00057
Ca3 0.00004 0.00095 -0.00092
Ca4 0.03595 0.00160 0.10937
Rb1 -0.00225 0.00349 -0.00019
Rb2 -0.00019 -0.00004 -0.00158
Rb3 0.00178 -0.00161 0.00086
Rb4 -0.00207 0.00356 0.00009
Rb5 0.00035 -0.00009 -0.00128
Rb6 0.00141 -0.00131 0.00042
Rb7 0.00128 0.00125 0.00047
Rb8 0.00040 0.00001 -0.00129
Rb9 -0.00245 -0.00391 0.00037
Rb10 0.00129 0.00119 0.00075
Rb11 -0.00024 0.00001 -0.00146
Rb12 -0.00236 -0.00375 -0.00007
Sr1 -0.00068 0.00018 -0.00216
Sr2 -0.00215 -0.00002 0.00382
Sr3 0.00264 -0.00032 -0.01077
Sr4 0.00306 -0.00003 -0.01121
Cd1 -0.00002 0.00016 0.00159
Cd2 -0.00053 0.00001 -0.00264
Cd3 -0.00013 -0.00094 -0.00042
Cd4 -0.00007 0.00003 0.00147

Rb1 moved by 0.01500 0.00003 0.00002; energy -133003.364527
Cl1 0.00002 0.00002 -0.00032
Cl2 -0.00027 -0.00051 -0.00130
Cl3 -0.00106 -0.00003 0.00188
Cl4 -0.00011 -0.00020 0.00054
Cl5 0.00004 -0.00003 -0.00019
Cl6 0.00168 0.00005 0.00003
Cl7 0.00265 0.00224 -0.00021
Cl8 0.00171 -0.00003 -0.00003
Cl9 0.00000 -0.00038 -0.00059
Cl10 -0.00010 -0.00102 0.00010
Cl11 0.00006 -0.00006 -0.00014
Cl12 -0.00013 -0.00084 -0.00014
Cl13 -0.00121 0.00005 0.00003
Cl14 0.00001 0.00001 -0.00004
Cl15 0.00224 0.00198 -0.00012
Cl16 -0.00006 -0.00030 -0.00047
Cl17 -0.00004 -0.00027 0.00023
Cl18 -0.00137 -0.00010 0.00010
Cl19 -0.00006 -0.00001 -0.00006
Cl20 0.00070 0.00067 0.00050
Cl21 0.00035 -0.00022 -0.00069
Cl22 -0.00009 0.00025 -0.00087
Cl23 0.00003 0.00006 0.00001
Cl24 -0.00130 0.00002 -0.00002
Cl25 0.00242 -0.00189 0.00060
Cl26 -0.00182 -0.00001 -0.00002
Cl27 0.00009 0.00029 0.00024
Cl28 -0.00004 0.00089 0.00004
Cl29 0.00007 0.00008 -0.00009
Cl30 -0.00007 0.00093 0.00013
Cl31 0.00106 0.00009 -0.00006
Cl32 -0.00008 0.00006 -0.00016
Cl33 0.00215 -0.00181 0.00025
Cl34 -0.00015 0.00015 0.00041
Cl35 -0.00015 0.00022 -0.00079
Cl36 0.00157 0.00001 0.00001
Ca1 0.00091 0.00262 -0.00240
Ca2 0.00097 -0.00294 0.00289
Ca3 -0.00012 -0.00009 -0.00042
Ca4 0.00097 -0.00241 0.00205
Rb1 -0.01836 0.00000 -0.00001
Rb2 -0.00052 -0.00008 0.00017
Rb3 -0.00061 0.00008 0.00027
Rb4 0.00006 0.00002 0.00014
Rb5 0.00003 0.00003 0.00006
Rb6 -0.00039 0.00007 -0.00021
Rb7 0.00321 0.00001 -0.00014
Rb8 0.00078 -0.00009 -0.00006
Rb9 0.00068 -0.00001 0.00012
Rb10 -0.00001 -0.00009 0.00012
Rb11 0.00007 0.00008 0.00007
Rb12 -0.00013 -0.00003 -0.00020
Sr1 -0.00026 0.00013 0.00004
Sr2 0.00090 0.00266 -0.00220
Sr3 0.00006 -0.00016 0.00085
Sr4 0.00099 -0.00261 -0.00261
Cd1 0.00093 0.00256 0.00244
Cd2 0.00062 0.00247 0.00176
Cd3 -0.00019 0.00008 0.00083
Cd4 0.00066 -0.00266 -0.00240

Rb1 moved by -0.01500 -0.00003 -0.00002; energy -133003.364526
Cl1 0.00002 0.00000 -0.00005
Cl2 0.00012 0.00049 0.00125
Cl3 0.00100 0.00018 -0.00172
Cl4 -0.00003 0.00029 -0.00037
Cl5 0.00000 0.00000 -0.00015
Cl6 -0.00176 0.00001 -0.00008
Cl7 -0.00289 -0.00239 0.00056
Cl8 -0.00205 0.00009 0.00006
Cl9 0.00007 0.00013 0.00020
Cl10 0.00010 0.00096 0.00007
Cl11 0.00001 -0.00002 -0.00004
Cl12 -0.00001 0.00101 0.00011
Cl13 0.00128 0.00000 0.00001
Cl14 -0.00006 0.00002 0.00003
Cl15 -0.00207 -0.00189 0.00055
Cl16 0.00011 0.00030 0.00043
Cl17 0.00026 0.00017 -0.00064
Cl18 0.00160 0.00012 0.00005
Cl19 -0.00011 -0.00001 -0.00030
Cl20 -0.00066 -0.00050 -0.00045
Cl21 -0.00033 0.00038 0.00091
Cl22 0.00002 -0.00020 0.00020
Cl23 0.00001 0.00005 0.00005
Cl24 0.00139 -0.00003 -0.00002
Cl25 -0.00239 0.00181 -0.00049
Cl26 0.00204 0.00001 -0.00003
Cl27 0.00020 -0.00028 -0.00057
Cl28 0.00012 -0.00097 0.00017
Cl29 0.00003 0.00006 -0.00012
Cl30 0.00007 -0.00090 -0.00003
Cl31 -0.00130 0.00000 0.00011
Cl32 -0.00012 0.00004 -0.00011
Cl33 -0.00228 0.00182 0.00018
Cl34 0.00010 -0.00030 -0.00042
Cl35 0.00011 -0.00028 0.00023
Cl36 -0.00156 0.00003 0.00010
Ca1 -0.00073 -0.00273 0.00230
Ca2 -0.00076 0.00281 -0.00216
Ca3 0.00004 -0.00009 0.00035
Ca4 -0.00087 0.00215 -0.00214
Rb1 0.01835 0.00009 -0.00019
Rb2 0.00063 0.00000 -0.00015
Rb3 0.00081 0.00005 0.00000
Rb4 0.00007 0.00001 0.00011
Rb5 -0.00002 -0.00006 0.00002
Rb6 0.00041 -0.00010 -0.00012
Rb7 -0.00329 0.00006 -0.00009
Rb8 -0.00066 -0.00005 0.00002
Rb9 -0.00090 -0.00004 0.00007
Rb10 -0.00016 -0.00004 0.00009
Rb11 -0.00001 0.00002 0.00002
Rb12 0.00008 0.00006 -0.00010
Sr1 -0.00001 0.00013 0.00057
Sr2 -0.00100 -0.00272 0.00218
Sr3 0.00019 -0.00015 0.00005
Sr4 -0.00111 0.00271 0.00194
Cd1 -0.00064 -0.00240 -0.00242
Cd2 -0.00078 -0.00254 -0.00226
Cd3 -0.00004 0.00008 -0.00008
Cd4 -0.00065 0.00251 0.00226

Rb1 moved by 0.00651 0.01351 0.00001; energy -133003.364496
Cl1 0.00002 0.00030 -0.00027
Cl2 -0.00009 0.00196 -0.00053
Cl3 -0.00046 0.00195 0.00087
Cl4 -0.00028 -0.00010 0.00062
Cl5 0.00002 0.00001 -0.00025
Cl6 0.00067 -0.00047 0.00159
Cl7 0.00297 0.00416 -0.00042
Cl8 0.00062 -0.00056 -0.00144
Cl9 -0.00011 -0.00021 -0.00067
Cl10 -0.00040 -0.00215 0.00005
Cl11 0.00005 -0.00032 -0.00015
Cl12 -0.00042 -0.00188 -0.00012
Cl13 -0.00040 -0.00003 0.00031
Cl14 -0.00001 0.00002 -0.00023
Cl15 0.00291 0.00502 -0.00038
Cl16 -0.00016 -0.00011 -0.00053
Cl17 -0.00011 -0.00015 0.00033
Cl18 -0.00072 -0.00012 -0.00015
Cl19 -0.00008 0.00022 -0.00015
Cl20 0.00023 0.00263 0.00032
Cl21 0.00019 0.00226 -0.00022
Cl22 0.00011 0.00017 -0.00021
Cl23 0.00004 0.00005 0.00008
Cl24 -0.00051 -0.00007 0.00033
Cl25 -0.00058 0.00235 -0.00026
Cl26 -0.00071 -0.00001 -0.00036
Cl27 0.00025 0.00015 -0.00024
Cl28 0.00035 -0.00096 0.00013
Cl29 0.00006 -0.00016 -0.00012
Cl30 0.00030 -0.00125 0.00005
Cl31 0.00045 -0.00062 0.00134
Cl32 -0.00009 0.00009 -0.00003
Cl33 -0.00090 0.00293 0.00034
Cl34 0.00008 -0.00005 -0.00026
Cl35 0.00009 0.00010 -0.00015
Cl36 0.00051 -0.00065 -0.00138
Ca1 0.00243 0.00184 -0.00343
Ca2 -0.00170 -0.00096 -0.00115
Ca3 -0.00007 -0.00010 -0.00014
Ca4 -0.00137 -0.00066 -0.00184
Rb1 -0.00792 -0.02106 0.00088
Rb2 -0.00022 -0.00077 0.00010
Rb3 -0.00020 -0.00063 0.00027
Rb4 0.00005 0.00046 0.00035
Rb5 0.00005 0.00055 -0.00008
Rb6 -0.00010 0.00225 -0.00026
Rb7 0.00139 -0.00114 -0.00022
Rb8 0.00040 -0.00034 0.00000
Rb9 0.00022 -0.00029 0.00016
Rb10 -0.00005 0.00037 0.00006
Rb11 0.00001 0.00057 0.00019
Rb12 -0.00011 0.00200 -0.00028
Sr1 -0.00018 0.00015 0.00026
Sr2 0.00243 0.00186 -0.00373
Sr3 0.00009 -0.00016 0.00073
Sr4 -0.00176 -0.00036 0.00134
Cd1 0.00209 0.00136 0.00355
Cd2 0.00214 0.00140 0.00329
Cd3 -0.00015 0.00009 0.00063
Cd4 -0.00136 -0.00090 0.00149

Rb1 moved by -0.00651 -0.01351 -0.00001; energy -133003.364496
Cl1 0.00002 -0.00028 -0.00010
Cl2 -0.00001 -0.00200 0.00051
Cl3 0.00042 -0.00181 -0.00070
Cl4 0.00014 0.00019 -0.00045
Cl5 0.00002 -0.00004 -0.00008
Cl6 -0.00076 0.00051 -0.00164
Cl7 -0.00342 -0.00452 0.00076
Cl8 -0.00097 0.00061 0.00149
Cl9 0.00019 -0.00003 0.00028
Cl10 0.00041 0.00208 0.00012
Cl11 0.00003 0.00024 -0.00003
Cl12 0.00028 0.00206 0.00010
Cl13 0.00047 0.00009 -0.00027
Cl14 -0.00004 0.00001 0.00023
Cl15 -0.00252 -0.00459 0.00081
Cl16 0.00020 0.00012 0.00049
Cl17 0.00033 0.00006 -0.00074
Cl18 0.00094 0.00015 0.00031
Cl19 -0.00010 -0.00024 -0.00020
Cl20 -0.00026 -0.00245 -0.00020
Cl21 -0.00024 -0.00208 0.00040
Cl22 -0.00018 -0.00012 -0.00046
Cl23 0.00001 0.00005 -0.00002
Cl24 0.00061 0.00005 -0.00037
Cl25 0.00057 -0.00235 0.00036
Cl26 0.00093 0.00000 0.00031
Cl27 0.00004 -0.00014 -0.00009
Cl28 -0.00027 0.00088 0.00008
Cl29 0.00003 0.00030 -0.00008
Cl30 -0.00029 0.00128 0.00006
Cl31 -0.00068 0.00071 -0.00128
Cl32 -0.00011 0.00001 -0.00024
Cl33 0.00077 -0.00295 0.00008
Cl34 -0.00013 -0.00010 0.00024
Cl35 -0.00012 -0.00015 -0.00041
Cl36 -0.00049 0.00069 0.00148
Ca1 -0.00228 -0.00194 0.00335
Ca2 0.00192 0.00087 0.00186
Ca3 -0.00001 -0.00008 0.00008
Ca4 0.00147 0.00038 0.00176
Rb1 0.00800 0.02101 -0.00112
Rb2 0.00033 0.00069 -0.00008
Rb3 0.00039 0.00075 0.00001
Rb4 0.00007 -0.00044 -0.00011
Rb5 -0.00005 -0.00057 0.00016
Rb6 0.00013 -0.00229 -0.00008
Rb7 -0.00148 0.00121 0.00000
Rb8 -0.00028 0.00021 -0.00005
Rb9 -0.00045 0.00025 0.00004
Rb10 -0.00012 -0.00050 0.00016
Rb11 0.00005 -0.00047 -0.00010
Rb12 0.00005 -0.00196 -0.00001
Sr1 -0.00008 0.00011 0.00035
Sr2 -0.00250 -0.00193 0.00369
Sr3 0.00015 -0.00015 0.00017
Sr4 0.00163 0.00043 -0.00202
Cd1 -0.00183 -0.00118 -0.00355
Cd2 -0.00227 -0.00149 -0.00376
Cd3 -0.00008 0.00008 0.00012
Cd4 0.00137 0.00078 -0.00162

Rb1 moved by 0.00474 0.00006 0.01423; energy -133003.364606
Cl1 -0.00007 0.00006 -0.00086
Cl2 -0.00102 -0.00062 -0.00026
Cl3 0.00110 0.00017 0.00048
Cl4 0.00006 0.00013 -0.00059
Cl5 0.00002 -0.00008 -0.00078
Cl6 0.00061 0.00166 -0.00065
Cl7 0.00096 0.00082 0.00263
Cl8 0.00036 -0.00150 -0.00068
Cl9 -0.00013 -0.00043 -0.00144
Cl10 0.00000 -0.00024 0.00041
Cl11 0.00005 -0.00009 -0.00058
Cl12 -0.00016 -0.00017 0.00026
Cl13 -0.00039 0.00036 0.00050
Cl14 0.00001 -0.00006 -0.00065
Cl15 0.00089 0.00074 0.00256
Cl16 -0.00018 -0.00031 -0.00113
Cl17 0.00012 0.00008 -0.00075
Cl18 -0.00037 -0.00039 0.00054
Cl19 -0.00001 0.00002 -0.00074
Cl20 0.00034 -0.00024 0.00130
Cl21 -0.00029 -0.00030 0.00065
Cl22 -0.00022 0.00030 -0.00145
Cl23 0.00000 0.00010 -0.00059
Cl24 -0.00040 0.00037 0.00046
Cl25 0.00056 -0.00034 0.00291
Cl26 -0.00042 -0.00039 0.00032
Cl27 0.00029 -0.00013 -0.00114
Cl28 -0.00006 0.00034 0.00039
Cl29 0.00007 0.00004 -0.00060
Cl30 0.00003 0.00032 0.00036
Cl31 0.00015 0.00157 -0.00077
Cl32 -0.00010 0.00013 -0.00077
Cl33 0.00080 -0.00079 0.00251
Cl34 -0.00004 -0.00016 -0.00055
Cl35 -0.00015 0.00025 -0.00119
Cl36 0.00017 -0.00168 -0.00067
Ca1 -0.00144 -0.00124 -0.00147
Ca2 0.00246 -0.00343 0.00083
Ca3 -0.00011 -0.00012 0.00127
Ca4 0.00168 -0.00270 0.00024
Rb1 -0.00574 0.00096 -0.00612
Rb2 -0.00007 -0.00003 0.00184
Rb3 -0.00004 0.00007 0.00207
Rb4 0.00007 0.00024 0.00066
Rb5 0.00002 -0.00025 0.00056
Rb6 -0.00008 0.00013 -0.00117
Rb7 0.00102 -0.00004 -0.00190
Rb8 0.00030 -0.00012 0.00076
Rb9 0.00012 -0.00003 0.00086
Rb10 -0.00007 -0.00020 0.00058
Rb11 0.00001 0.00028 0.00050
Rb12 -0.00010 0.00007 -0.00101
Sr1 -0.00030 0.00017 0.00154
Sr2 -0.00129 -0.00149 -0.00109
Sr3 0.00024 -0.00014 0.00201
Sr4 -0.00129 0.00131 -0.00140
Cd1 0.00184 0.00288 0.00041
Cd2 0.00149 0.00277 -0.00018
Cd3 -0.00006 0.00008 0.00198
Cd4 -0.00124 0.00132 -0.00124

Rb1 moved by -0.00474 -0.00006 -0.01423; energy -133003.364610
Cl1 0.00011 -0.00004 0.00049
Cl2 0.00085 0.00060 0.00016
Cl3 -0.00113 -0.00002 -0.00030
Cl4 -0.00020 -0.00004 0.00077
Cl5 0.00002 0.00005 0.00044
Cl6 -0.00068 -0.00161 0.00063
Cl7 -0.00108 -0.00080 -0.00228
Cl8 -0.00071 0.00157 0.00070
Cl9 0.00021 0.00019 0.00105
Cl10 0.00001 0.00018 -0.00023
Cl11 0.00003 0.00001 0.00040
Cl12 0.00002 0.00034 -0.00029
Cl13 0.00046 -0.00030 -0.00047
Cl14 -0.00005 0.00009 0.00064
Cl15 -0.00080 -0.00077 -0.00213
Cl16 0.00023 0.00031 0.00109
Cl17 0.00010 -0.00017 0.00034
Cl18 0.00060 0.00041 -0.00038
Cl19 -0.00016 -0.00004 0.00039
Cl20 -0.00035 0.00041 -0.00121
Cl21 0.00034 0.00047 -0.00038
Cl22 0.00014 -0.00025 0.00078
Cl23 0.00005 0.00001 0.00065
Cl24 0.00049 -0.00038 -0.00049
Cl25 -0.00064 0.00041 -0.00280
Cl26 0.00064 0.00039 -0.00038
Cl27 -0.00001 0.00014 0.00080
Cl28 0.00014 -0.00041 -0.00018
Cl29 0.00003 0.00010 0.00039
Cl30 -0.00002 -0.00029 -0.00026
Cl31 -0.00039 -0.00150 0.00082
Cl32 -0.00010 -0.00004 0.00050
Cl33 -0.00085 0.00067 -0.00208
Cl34 -0.00001 0.00001 0.00054
Cl35 0.00012 -0.00031 0.00063
Cl36 -0.00016 0.00170 0.00078
Ca1 0.00161 0.00115 0.00133
Ca2 -0.00222 0.00329 -0.00011
Ca3 0.00003 -0.00007 -0.00134
Ca4 -0.00159 0.00246 -0.00031
Rb1 0.00570 -0.00089 0.00584
Rb2 0.00017 -0.00005 -0.00180
Rb3 0.00023 0.00005 -0.00182
Rb4 0.00005 -0.00022 -0.00041
Rb5 -0.00002 0.00022 -0.00049
Rb6 0.00010 -0.00016 0.00083
Rb7 -0.00111 0.00011 0.00168
Rb8 -0.00017 -0.00001 -0.00080
Rb9 -0.00035 -0.00001 -0.00066
Rb10 -0.00010 0.00007 -0.00037
Rb11 0.00005 -0.00018 -0.00041
Rb12 0.00006 -0.00004 0.00071
Sr1 0.00004 0.00009 -0.00092
Sr2 0.00120 0.00141 0.00111
Sr3 0.00000 -0.00017 -0.00112
Sr4 0.00115 -0.00123 0.00071
Cd1 -0.00158 -0.00273 -0.00036
Cd2 -0.00163 -0.00282 -0.00034
Cd3 -0.00017 0.00009 -0.00123
Cd4 0.00126 -0.00145 0.00111

Rb2 moved by 0.01500 0.00003 0.00002; energy -133003.364596
Cl1 0.00222 0.00049 0.00138
Cl2 -0.00005 -0.00002 -0.00010
Cl3 -0.00129 -0.00001 -0.00163
Cl4 -0.00132 -0.00141 -0.00006
Cl5 -0.00136 -0.00001 -0.00027
Cl6 0.00170 0.00067 0.00052
Cl7 -0.00003 -0.00015 -0.00021
Cl8 -0.00021 0.00004 0.00001
Cl9 0.00010 0.00011 -0.00062
Cl10 0.00008 -0.00065 0.00008
Cl11 0.00014 0.00063 -0.00024
Cl12 -0.00009 0.00011 -0.00004
Cl13 0.00003 0.00002 0.00005
Cl14 0.00167 -0.00038 -0.00018
Cl15 0.00017 -0.00025 0.00043
Cl16 -0.00082 -0.00191 0.00040
Cl17 0.00018 0.00018 0.00023
Cl18 -0.00077 -0.00008 0.00023
Cl19 0.00107 -0.00022 -0.00038
Cl20 -0.00003 0.00009 0.00019
Cl21 0.00031 -0.00022 0.00088
Cl22 -0.00030 0.00129 -0.00061
Cl23 0.00213 0.00009 0.00001
Cl24 -0.00083 0.00001 0.00005
Cl25 0.00006 0.00022 0.00041
Cl26 0.00014 0.00000 -0.00002
Cl27 0.00014 -0.00022 0.00034
Cl28 0.00012 0.00062 0.00022
Cl29 0.00014 -0.00063 -0.00005
Cl30 -0.00002 -0.00001 0.00009
Cl31 -0.00014 0.00003 0.00003
Cl32 -0.00086 0.00005 -0.00015
Cl33 0.00003 0.00009 -0.00008
Cl34 -0.00111 0.00105 -0.00009
Cl35 0.00009 -0.00024 -0.00063
Cl36 0.00185 -0.00016 0.00012
Ca1 0.00057 0.00197 0.00154
Ca2 0.00008 -0.00267 -0.00210
Ca3 0.00075 0.00276 -0.00188
Ca4 0.00014 -0.00012 0.00020
Rb1 -0.00056 -0.00001 -0.00005
Rb2 -0.00912 0.00110 -0.00094
Rb3 0.00062 0.00009 0.00020
Rb4 0.00008 -0.00004 0.00011
Rb5 -0.00005 0.00030 0.00006
Rb6 -0.00002 0.00005 -0.00017
Rb7 0.00053 0.00001 -0.00014
Rb8 0.00340 -0.00003 0.00004
Rb9 -0.00076 0.00000 0.00001
Rb10 -0.00014 -0.00006 0.00007
Rb11 0.00038 -0.00020 0.00007
Rb12 -0.00003 0.00001 -0.00015
Sr1 0.00052 -0.00257 -0.00107
Sr2 0.00004 -0.00005 -0.00034
Sr3 0.00027 0.00270 0.00242
Sr4 0.00054 -0.00213 0.00112
Cd1 0.00021 0.00009 0.00041
Cd2 -0.00054 0.00220 -0.00185
Cd3 -0.00009 -0.00258 0.00259
Cd4 0.00008 -0.00006 -0.00046

Rb2 moved by -0.01500 -0.00003 -0.00002; energy -133003.364595
Cl1 -0.00208 -0.00047 -0.00161
Cl2 -0.00004 -0.00001 0.00009
Cl3 0.00125 0.00016 0.00179
Cl4 0.00119 0.00152 0.00024
Cl5 0.00140 -0.00002 -0.00007
Cl6 -0.00177 -0.00059 -0.00055
Cl7 -0.00009 0.00017 0.00056
Cl8 -0.00013 0.00003 0.00003
Cl9 -0.00003 -0.00035 0.00023
Cl10 -0.00007 0.00060 0.00010
Cl11 -0.00006 -0.00071 0.00006
Cl12 -0.00005 0.00006 0.00001
Cl13 0.00005 0.00003 -0.00001
Cl14 -0.00170 0.00038 0.00016
Cl15 -0.00007 0.00022 0.00000
Cl16 0.00089 0.00190 -0.00043
Cl17 0.00004 -0.00028 -0.00064
Cl18 0.00100 0.00010 -0.00007
Cl19 -0.00138 0.00020 0.00015
Cl20 -0.00001 0.00008 -0.00005
Cl21 -0.00032 0.00038 -0.00078
Cl22 0.00029 -0.00128 -0.00006
Cl23 -0.00208 0.00003 0.00005
Cl24 0.00093 -0.00002 -0.00008
Cl25 -0.00013 -0.00016 -0.00030
Cl26 0.00008 -0.00001 -0.00003
Cl27 0.00014 0.00023 -0.00068
Cl28 -0.00004 -0.00070 -0.00001
Cl29 -0.00005 0.00077 -0.00016
Cl30 0.00002 0.00004 0.00002
Cl31 -0.00009 0.00005 0.00002
Cl32 0.00066 0.00004 -0.00013
Cl33 -0.00009 -0.00021 0.00051
Cl34 0.00107 -0.00122 0.00007
Cl35 -0.00012 0.00019 0.00007
Cl36 -0.00183 0.00017 -0.00001
Ca1 -0.00038 -0.00208 -0.00166
Ca2 0.00013 0.00255 0.00280
Ca3 -0.00083 -0.00296 0.00184
Ca4 -0.00004 -0.00015 -0.00028
Rb1 0.00059 0.00005 -0.00018
Rb2 0.00913 -0.00113 0.00073
Rb3 -0.00043 0.00003 0.00006
Rb4 0.00004 0.00006 0.00014
Rb5 0.00005 -0.00032 0.00002
Rb6 0.00004 -0.00008 -0.00017
Rb7 -0.00061 0.00007 -0.00008
Rb8 -0.00326 -0.00010 -0.00008
Rb9 0.00054 -0.00004 0.00019
Rb10 -0.00002 -0.00007 0.00014
Rb11 -0.00031 0.00029 0.00001
Rb12 -0.00002 0.00002 -0.00014
Sr1 -0.00077 0.00285 0.00170
Sr2 -0.00013 -0.00003 0.00034
Sr3 -0.00004 -0.00300 -0.00151
Sr4 -0.00066 0.00222 -0.00180
Cd1 0.00007 0.00009 -0.00038
Cd2 0.00037 -0.00227 0.00133
Cd3 -0.00015 0.00274 -0.00182
Cd4 -0.00007 -0.00007 0.00032

Rb2 moved by 0.00651 0.01351 0.00001; energy -133003.364511
Cl1 0.00091 0.00264 0.00046
Cl2 -0.00005 0.00033 -0.00004
Cl3 -0.00059 0.00161 -0.00066
Cl4 -0.00191 -0.00124 0.00001
Cl5 -0.00060 0.00007 0.00011
Cl6 0.00082 0.00402 0.00266
Cl7 -0.00022 -0.00006 -0.00055
Cl8 -0.00017 0.00003 0.00000
Cl9 0.00023 0.00005 0.00014
Cl10 -0.00044 -0.00189 0.00013
Cl11 0.00063 -0.00138 -0.00007
Cl12 -0.00008 -0.00025 0.00000
Cl13 0.00002 0.00001 0.00004
Cl14 0.00036 0.00522 0.00210
Cl15 -0.00009 -0.00011 0.00104
Cl16 -0.00175 -0.00160 0.00045
Cl17 0.00025 0.00003 -0.00050
Cl18 -0.00025 -0.00005 0.00042
Cl19 0.00046 0.00206 -0.00030
Cl20 -0.00003 0.00043 0.00013
Cl21 0.00018 0.00221 0.00032
Cl22 0.00106 0.00039 -0.00018
Cl23 0.00134 0.00173 -0.00016
Cl24 -0.00023 -0.00005 -0.00033
Cl25 0.00017 0.00012 -0.00040
Cl26 0.00011 0.00000 0.00000
Cl27 -0.00001 -0.00007 0.00053
Cl28 0.00054 -0.00104 0.00004
Cl29 -0.00044 -0.00152 -0.00011
Cl30 -0.00001 -0.00033 0.00007
Cl31 -0.00012 0.00001 0.00005
Cl32 -0.00050 0.00005 -0.00050
Cl33 0.00013 0.00000 0.00059
Cl34 0.00036 -0.00012 -0.00004
Cl35 -0.00007 -0.00009 -0.00099
Cl36 0.00010 0.00332 -0.00167
Ca1 0.00249 0.00137 0.00214
Ca2 -0.00253 -0.00058 0.00205
Ca3 0.00250 0.00130 -0.00250
Ca4 0.00010 -0.00012 0.00006
Rb1 -0.00027 -0.00071 -0.00006
Rb2 -0.00280 -0.02135 -0.00438
Rb3 0.00030 -0.00019 0.00016
Rb4 0.00004 0.00041 0.00026
Rb5 0.00023 0.00236 0.00015
Rb6 0.00004 0.00048 0.00000
Rb7 0.00023 -0.00024 -0.00015
Rb8 0.00148 -0.00127 0.00003
Rb9 -0.00036 -0.00055 0.00004
Rb10 -0.00007 0.00042 -0.00019
Rb11 -0.00003 0.00196 -0.00003
Rb12 -0.00007 0.00045 -0.00031
Sr1 -0.00236 -0.00047 0.00159
Sr2 0.00000 -0.00004 -0.00024
Sr3 0.00311 0.00197 0.00427
Sr4 -0.00199 -0.00036 -0.00128
Cd1 0.00017 0.00008 0.00015
Cd2 0.00212 0.00142 -0.00321
Cd3 -0.00248 -0.00077 -0.00118
Cd4 0.00003 -0.00007 -0.00020

Rb2 moved by -0.00651 -0.01351 -0.00001; energy -133003.364512
Cl1 -0.00085 -0.00262 -0.00080
Cl2 -0.00004 -0.00036 0.00003
Cl3 0.00056 -0.00147 0.00081
Cl4 0.00179 0.00134 0.00017
Cl5 0.00065 -0.00010 -0.00045
Cl6 -0.00091 -0.00416 -0.00293
Cl7 0.00010 0.00008 0.00090
Cl8 -0.00017 0.00004 0.00004
Cl9 -0.00016 -0.00029 -0.00053
Cl10 0.00045 0.00183 0.00005
Cl11 -0.00056 0.00130 -0.00011
Cl12 -0.00006 0.00042 -0.00003
Cl13 0.00005 0.00004 0.00000
Cl14 -0.00045 -0.00488 -0.00192
Cl15 0.00018 0.00009 -0.00061
Cl16 0.00179 0.00162 -0.00048
Cl17 -0.00002 -0.00013 0.00009
Cl18 0.00047 0.00007 -0.00026
Cl19 -0.00065 -0.00209 -0.00004
Cl20 -0.00002 -0.00026 0.00000
Cl21 -0.00023 -0.00203 -0.00018
Cl22 -0.00113 -0.00036 -0.00050
Cl23 -0.00131 -0.00177 0.00033
Cl24 0.00032 0.00003 0.00029
Cl25 -0.00024 -0.00006 0.00050
Cl26 0.00011 -0.00001 -0.00005
Cl27 0.00030 0.00008 -0.00086
Cl28 -0.00046 0.00096 0.00017
Cl29 0.00053 0.00166 -0.00009
Cl30 0.00002 0.00036 0.00004
Cl31 -0.00011 0.00007 0.00000
Cl32 0.00030 0.00005 0.00022
Cl33 -0.00018 -0.00012 -0.00016
Cl34 -0.00041 -0.00002 0.00002
Cl35 0.00003 0.00003 0.00043
Cl36 -0.00011 -0.00310 0.00163
Ca1 -0.00232 -0.00146 -0.00228
Ca2 0.00275 0.00048 -0.00132
Ca3 -0.00260 -0.00147 0.00247
Ca4 0.00000 -0.00015 -0.00014
Rb1 0.00030 0.00075 -0.00017
Rb2 0.00299 0.02113 0.00443
Rb3 -0.00011 0.00032 0.00010
Rb4 0.00009 -0.00038 -0.00001
Rb5 -0.00022 -0.00240 -0.00007
Rb6 -0.00002 -0.00050 -0.00034
Rb7 -0.00032 0.00031 -0.00007
Rb8 -0.00136 0.00114 -0.00008
Rb9 0.00014 0.00050 0.00015
Rb10 -0.00010 -0.00055 0.00040
Rb11 0.00008 -0.00185 0.00011
Rb12 0.00002 -0.00041 0.00001
Sr1 0.00210 0.00071 -0.00098
Sr2 -0.00009 -0.00005 0.00023
Sr3 -0.00285 -0.00227 -0.00333
Sr4 0.00186 0.00043 0.00061
Cd1 0.00011 0.00009 -0.00012
Cd2 -0.00226 -0.00150 0.00267
Cd3 0.00226 0.00096 0.00192
Cd4 -0.00002 -0.00006 0.00006

Rb2 moved by 0.00474 0.00006 0.01423; energy -133003.364507
Cl1 0.00190 0.00088 0.00331
Cl2 -0.00011 -0.00006 -0.00071
Cl3 -0.00214 -0.00003 -0.00094
Cl4 -0.00054 -0.00037 0.00219
Cl5 -0.00052 0.00044 -0.00010
Cl6 0.00063 0.00298 0.00370
Cl7 -0.00024 -0.00020 -0.00114
Cl8 -0.00026 0.00005 -0.00054
Cl9 -0.00006 0.00021 -0.00192
Cl10 0.00002 -0.00025 0.00030
Cl11 -0.00005 0.00012 0.00002
Cl12 -0.00008 0.00019 -0.00058
Cl13 0.00008 0.00004 -0.00051
Cl14 0.00035 0.00201 0.00251
Cl15 0.00016 0.00022 -0.00108
Cl16 -0.00009 -0.00056 0.00271
Cl17 0.00030 -0.00021 -0.00107
Cl18 -0.00012 0.00036 0.00013
Cl19 0.00032 0.00009 0.00120
Cl20 0.00005 0.00004 -0.00057
Cl21 0.00114 0.00034 0.00045
Cl22 0.00003 0.00034 0.00265
Cl23 0.00038 -0.00045 0.00172
Cl24 -0.00017 -0.00039 0.00008
Cl25 0.00017 -0.00019 -0.00109
Cl26 0.00020 0.00000 -0.00061
Cl27 0.00031 0.00014 -0.00119
Cl28 0.00017 0.00001 0.00039
Cl29 0.00015 -0.00012 0.00006
Cl30 0.00000 0.00000 -0.00047
Cl31 -0.00016 0.00003 -0.00051
Cl32 -0.00039 -0.00031 -0.00023
Cl33 -0.00019 0.00018 -0.00086
Cl34 -0.00031 0.00027 0.00167
Cl35 -0.00012 -0.00040 -0.00144
Cl36 0.00105 -0.00169 0.00257
Ca1 0.00227 0.00210 0.00042
Ca2 -0.00259 0.00193 -0.00005
Ca3 -0.00166 -0.00131 -0.00067
Ca4 0.00021 -0.00009 0.00158
Rb1 -0.00001 0.00003 0.00167
Rb2 -0.00371 -0.00399 -0.02088
Rb3 0.00040 0.00008 0.00114
Rb4 0.00009 0.00006 0.00065
Rb5 -0.00007 0.00018 -0.00134
Rb6 -0.00001 0.00015 0.00047
Rb7 -0.00001 0.00007 0.00087
Rb8 0.00102 0.00001 -0.00175
Rb9 -0.00043 -0.00002 0.00169
Rb10 -0.00013 -0.00025 0.00074
Rb11 0.00019 -0.00006 -0.00124
Rb12 0.00000 -0.00014 0.00043
Sr1 -0.00159 0.00117 -0.00009
Sr2 -0.00021 -0.00008 0.00153
Sr3 0.00239 0.00356 0.00120
Sr4 0.00189 -0.00221 0.00007
Cd1 0.00029 0.00006 0.00192
Cd2 -0.00218 -0.00152 -0.00078
Cd3 0.00205 -0.00339 0.00088
Cd4 -0.00009 -0.00004 0.00146

Rb2 moved by -0.00474 -0.00006 -0.01423; energy -133003.364507
Cl1 -0.00162 -0.00085 -0.00338
Cl2 0.00002 0.00004 0.00070
Cl3 0.00213 0.00018 0.00109
Cl4 0.00039 0.00046 -0.00202
Cl5 0.00055 -0.00047 -0.00023
Cl6 -0.00072 -0.00312 -0.00390
Cl7 0.00012 0.00022 0.00149
Cl8 -0.00008 0.00002 0.00058
Cl9 0.00014 -0.00045 0.00152
Cl10 -0.00002 0.00020 -0.00012
Cl11 0.00013 -0.00019 -0.00020
Cl12 -0.00006 -0.00002 0.00056
Cl13 -0.00001 0.00001 0.00055
Cl14 -0.00040 -0.00189 -0.00248
Cl15 -0.00007 -0.00026 0.00151
Cl16 0.00015 0.00057 -0.00274
Cl17 -0.00007 0.00012 0.00066
Cl18 0.00035 -0.00035 0.00003
Cl19 -0.00053 -0.00011 -0.00152
Cl20 -0.00010 0.00013 0.00070
Cl21 -0.00119 -0.00017 -0.00033
Cl22 -0.00009 -0.00030 -0.00331
Cl23 -0.00034 0.00048 -0.00160
Cl24 0.00026 0.00038 -0.00011
Cl25 -0.00024 0.00025 0.00120
Cl26 0.00002 -0.00001 0.00056
Cl27 -0.00002 -0.00013 0.00086
Cl28 -0.00009 -0.00008 -0.00018
Cl29 -0.00005 0.00026 -0.00026
Cl30 0.00001 0.00003 0.00057
Cl31 -0.00007 0.00005 0.00056
Cl32 0.00018 0.00040 -0.00004
Cl33 0.00013 -0.00030 0.00129
Cl34 0.00026 -0.00042 -0.00169
Cl35 0.00008 0.00034 0.00089
Cl36 -0.00105 0.00186 -0.00255
Ca1 -0.00211 -0.00222 -0.00053
Ca2 0.00282 -0.00204 0.00078
Ca3 0.00158 0.00113 0.00060
Ca4 -0.00011 -0.00018 -0.00166
Rb1 0.00005 0.00001 -0.00192
Rb2 0.00358 0.00396 0.02076
Rb3 -0.00021 0.00005 -0.00088
Rb4 0.00004 -0.00004 -0.00041
Rb5 0.00007 -0.00020 0.00142
Rb6 0.00003 -0.00018 -0.00080
Rb7 -0.00008 0.00000 -0.00110
Rb8 -0.00090 -0.00014 0.00170
Rb9 0.00021 -0.00002 -0.00148
Rb10 -0.00004 0.00012 -0.00053
Rb11 -0.00013 0.00016 0.00133
Rb12 -0.00005 0.00017 -0.00072
Sr1 0.00133 -0.00091 0.00070
Sr2 0.00012 0.00000 -0.00153
Sr3 -0.00213 -0.00383 -0.00030
Sr4 -0.00203 0.00232 -0.00074
Cd1 -0.00001 0.00011 -0.00189
Cd2 0.00203 0.00144 0.00029
Cd3 -0.00226 0.00352 -0.00014
Cd4 0.00010 -0.00010 -0.00160

Rb3 moved by 0.01500 0.00003 0.00002; energy -133003.364619
Cl1 0.00017 -0.00041 -0.00112
Cl2 0.00231 -0.00055 -0.00157
Cl3 -0.00002 0.00008 0.00018
Cl4 -0.00003 0.00021 0.00039
Cl5 0.00174 -0.00036 -0.00049
Cl6 -0.00003 0.00002 -0.00004
Cl7 0.00003 -0.00027 0.00052
Cl8 0.00174 -0.00043 0.00034
Cl9 -0.00045 -0.00149 -0.00021
Cl10 -0.00002 -0.00005 0.00009
Cl11 0.00014 -0.00057 -0.00021
Cl12 0.00003 -0.00049 0.00012
Cl13 -0.00075 0.00010 0.00009
Cl14 -0.00058 0.00004 -0.00004
Cl15 0.00010 -0.00020 -0.00015
Cl16 0.00010 0.00014 -0.00033
Cl17 -0.00109 -0.00135 -0.00013
Cl18 0.00008 0.00001 0.00008
Cl19 -0.00116 0.00007 0.00145
Cl20 -0.00041 0.00053 -0.00103
Cl21 -0.00004 0.00008 -0.00004
Cl22 0.00008 -0.00018 -0.00067
Cl23 -0.00099 -0.00004 -0.00005
Cl24 0.00001 -0.00001 -0.00003
Cl25 0.00000 0.00029 -0.00032
Cl26 -0.00141 -0.00006 0.00001
Cl27 -0.00111 0.00158 -0.00037
Cl28 0.00002 -0.00003 0.00008
Cl29 0.00011 0.00072 -0.00003
Cl30 0.00010 0.00060 -0.00001
Cl31 0.00163 0.00027 0.00008
Cl32 0.00139 0.00042 -0.00030
Cl33 0.00010 0.00020 0.00056
Cl34 0.00004 -0.00022 0.00028
Cl35 -0.00112 0.00180 -0.00033
Cl36 0.00001 0.00002 0.00003
Ca1 0.00016 -0.00004 -0.00037
Ca2 0.00018 -0.00006 0.00074
Ca3 0.00044 -0.00203 -0.00185
Ca4 0.00007 -0.00286 -0.00179
Rb1 -0.00069 0.00003 -0.00002
Rb2 0.00058 -0.00007 0.00016
Rb3 -0.00615 -0.00017 0.00264
Rb4 -0.00007 -0.00017 0.00011
Rb5 0.00001 0.00003 0.00004
Rb6 -0.00006 -0.00005 -0.00015
Rb7 0.00056 0.00005 -0.00012
Rb8 -0.00044 -0.00009 -0.00011
Rb9 0.00317 0.00002 0.00005
Rb10 0.00031 0.00005 0.00010
Rb11 -0.00001 0.00004 0.00004
Rb12 0.00000 0.00003 -0.00013
Sr1 0.00041 0.00203 -0.00106
Sr2 0.00061 0.00244 0.00152
Sr3 0.00003 -0.00245 0.00214
Sr4 0.00001 0.00003 -0.00060
Cd1 0.00025 0.00295 -0.00217
Cd2 0.00001 -0.00002 0.00003
Cd3 -0.00051 0.00231 0.00225
Cd4 0.00043 -0.00253 0.00171

Rb3 moved by -0.01500 -0.00003 -0.00002; energy -133003.364615
Cl1 -0.00019 0.00044 0.00070
Cl2 -0.00254 0.00053 0.00171
Cl3 0.00000 0.00006 -0.00003
Cl4 -0.00011 -0.00012 -0.00022
Cl5 -0.00171 0.00036 0.00018
Cl6 -0.00005 0.00004 -0.00001
Cl7 -0.00016 0.00029 -0.00017
Cl8 -0.00208 0.00053 -0.00032
Cl9 0.00048 0.00123 -0.00018
Cl10 0.00002 -0.00001 0.00008
Cl11 -0.00006 0.00049 0.00004
Cl12 -0.00017 0.00066 -0.00015
Cl13 0.00082 -0.00004 -0.00005
Cl14 0.00054 -0.00002 0.00004
Cl15 0.00000 0.00017 0.00058
Cl16 -0.00005 -0.00014 0.00029
Cl17 0.00131 0.00124 -0.00028
Cl18 0.00014 0.00001 0.00008
Cl19 0.00099 -0.00010 -0.00179
Cl20 0.00043 -0.00036 0.00121
Cl21 -0.00003 0.00008 0.00019
Cl22 -0.00015 0.00023 0.00000
Cl23 0.00103 0.00015 0.00012
Cl24 0.00008 -0.00001 -0.00001
Cl25 -0.00007 -0.00023 0.00043
Cl26 0.00162 0.00005 -0.00006
Cl27 0.00140 -0.00156 0.00004
Cl28 0.00006 -0.00005 0.00013
Cl29 -0.00001 -0.00058 -0.00018
Cl30 -0.00009 -0.00057 0.00012
Cl31 -0.00187 -0.00021 -0.00004
Cl32 -0.00160 -0.00034 0.00004
Cl33 -0.00015 -0.00032 -0.00013
Cl34 -0.00009 0.00007 -0.00030
Cl35 0.00108 -0.00187 -0.00023
Cl36 0.00000 0.00001 0.00008
Ca1 0.00002 -0.00005 0.00026
Ca2 0.00005 -0.00005 -0.00002
Ca3 -0.00053 0.00183 0.00177
Ca4 0.00005 0.00260 0.00172
Rb1 0.00073 0.00001 -0.00022
Rb2 -0.00047 -0.00002 -0.00014
Rb3 0.00655 0.00031 -0.00255
Rb4 0.00019 0.00020 0.00014
Rb5 0.00000 -0.00006 0.00004
Rb6 0.00008 0.00002 -0.00019
Rb7 -0.00065 0.00002 -0.00010
Rb8 0.00057 -0.00005 0.00008
Rb9 -0.00340 -0.00007 0.00016
Rb10 -0.00047 -0.00019 0.00011
Rb11 0.00008 0.00006 0.00005
Rb12 -0.00005 0.00000 -0.00016
Sr1 -0.00069 -0.00176 0.00166
Sr2 -0.00071 -0.00251 -0.00151
Sr3 0.00024 0.00215 -0.00126
Sr4 -0.00014 0.00005 -0.00007
Cd1 0.00004 -0.00279 0.00222
Cd2 -0.00016 -0.00006 -0.00054
Cd3 0.00031 -0.00214 -0.00151
Cd4 -0.00044 0.00238 -0.00183

Rb3 moved by 0.00651 0.01351 0.00001; energy -133003.364489
Cl1 0.00012 0.00204 -0.00055
Cl2 0.00104 0.00223 -0.00069
Cl3 -0.00001 0.00035 0.00013
Cl4 0.00013 0.00007 -0.00025
Cl5 0.00006 0.00431 0.00315
Cl6 -0.00004 0.00003 -0.00001
Cl7 -0.00025 -0.00006 0.00085
Cl8 0.00053 0.00464 -0.00287
Cl9 -0.00151 -0.00110 -0.00018
Cl10 -0.00001 -0.00038 0.00010
Cl11 -0.00035 -0.00187 -0.00026
Cl12 -0.00055 -0.00176 0.00015
Cl13 -0.00026 0.00004 -0.00029
Cl14 -0.00021 -0.00003 0.00034
Cl15 -0.00006 -0.00010 -0.00052
Cl16 0.00015 0.00010 0.00043
Cl17 -0.00140 -0.00120 -0.00017
Cl18 0.00007 -0.00002 0.00010
Cl19 -0.00059 0.00147 0.00057
Cl20 -0.00029 0.00241 -0.00049
Cl21 -0.00004 0.00043 0.00003
Cl22 -0.00018 -0.00002 -0.00102
Cl23 -0.00035 -0.00002 -0.00030
Cl24 0.00004 -0.00003 -0.00003
Cl25 0.00022 0.00018 0.00042
Cl26 -0.00061 0.00002 0.00029
Cl27 0.00099 0.00016 -0.00008
Cl28 0.00003 -0.00032 0.00010
Cl29 0.00053 -0.00096 -0.00009
Cl30 0.00059 -0.00144 0.00002
Cl31 0.00081 0.00404 0.00168
Cl32 0.00081 0.00462 -0.00244
Cl33 0.00021 0.00006 -0.00028
Cl34 -0.00014 -0.00017 0.00067
Cl35 0.00098 -0.00010 -0.00028
Cl36 0.00004 0.00001 0.00002
Ca1 0.00013 -0.00003 -0.00025
Ca2 0.00014 -0.00008 0.00053
Ca3 -0.00190 -0.00048 0.00082
Ca4 -0.00282 -0.00045 0.00174
Rb1 -0.00028 -0.00068 -0.00007
Rb2 0.00031 -0.00032 0.00008
Rb3 -0.00282 -0.02468 0.00129
Rb4 -0.00017 0.00226 0.00022
Rb5 -0.00001 0.00042 -0.00009
Rb6 -0.00003 0.00050 -0.00043
Rb7 0.00021 -0.00023 -0.00012
Rb8 -0.00018 -0.00078 -0.00001
Rb9 0.00132 -0.00126 0.00008
Rb10 0.00020 0.00198 0.00008
Rb11 0.00000 0.00047 0.00020
Rb12 0.00001 0.00054 0.00003
Sr1 0.00250 0.00167 -0.00210
Sr2 0.00283 0.00172 0.00267
Sr3 -0.00251 -0.00050 -0.00130
Sr4 -0.00005 0.00003 -0.00042
Cd1 0.00275 0.00164 -0.00333
Cd2 -0.00002 -0.00003 -0.00013
Cd3 0.00202 0.00145 0.00328
Cd4 -0.00213 -0.00083 -0.00101

Rb3 moved by -0.00651 -0.01351 -0.00001; energy -133003.364487
Cl1 -0.00009 -0.00203 0.00017
Cl2 -0.00115 -0.00226 0.00070
Cl3 -0.00001 -0.00020 0.00003
Cl4 -0.00026 0.00002 0.00043
Cl5 0.00001 -0.00451 -0.00368
Cl6 -0.00004 0.00003 -0.00004
Cl7 0.00013 0.00008 -0.00050
Cl8 -0.00084 -0.00480 0.00310
Cl9 0.00154 0.00080 -0.00021
Cl10 0.00002 0.00032 0.00008
Cl11 0.00043 0.00179 0.00008
Cl12 0.00041 0.00193 -0.00018
Cl13 0.00032 0.00002 0.00033
Cl14 0.00017 0.00006 -0.00034
Cl15 0.00016 0.00008 0.00094
Cl16 -0.00010 -0.00010 -0.00047
Cl17 0.00161 0.00110 -0.00024
Cl18 0.00015 0.00004 0.00006
Cl19 0.00042 -0.00149 -0.00093
Cl20 0.00026 -0.00223 0.00063
Cl21 -0.00003 -0.00027 0.00013
Cl22 0.00011 0.00007 0.00034
Cl23 0.00040 0.00013 0.00036
Cl24 0.00005 0.00001 0.00000
Cl25 -0.00029 -0.00012 -0.00031
Cl26 0.00083 -0.00004 -0.00035
Cl27 -0.00070 -0.00017 -0.00025
Cl28 0.00005 0.00024 0.00011
Cl29 -0.00043 0.00110 -0.00011
Cl30 -0.00058 0.00147 0.00008
Cl31 -0.00104 -0.00368 -0.00145
Cl32 -0.00100 -0.00424 0.00197
Cl33 -0.00026 -0.00017 0.00071
Cl34 0.00009 0.00002 -0.00068
Cl35 -0.00101 0.00006 -0.00027
Cl36 -0.00003 0.00001 0.00008
Ca1 0.00004 -0.00007 0.00014
Ca2 0.00008 -0.00003 0.00020
Ca3 0.00181 0.00031 -0.00088
Ca4 0.00291 0.00017 -0.00182
Rb1 0.00031 0.00071 -0.00017
Rb2 -0.00020 0.00024 -0.00006
Rb3 0.00300 0.02467 -0.00102
Rb4 0.00030 -0.00225 0.00003
Rb5 0.00001 -0.00045 0.00016
Rb6 0.00005 -0.00053 0.00009
Rb7 -0.00030 0.00030 -0.00010
Rb8 0.00031 0.00064 -0.00003
Rb9 -0.00154 0.00121 0.00013
Rb10 -0.00038 -0.00211 0.00013
Rb11 0.00007 -0.00037 -0.00011
Rb12 -0.00006 -0.00050 -0.00033
Sr1 -0.00275 -0.00141 0.00269
Sr2 -0.00290 -0.00180 -0.00264
Sr3 0.00275 0.00018 0.00219
Sr4 -0.00008 0.00005 -0.00025
Cd1 -0.00248 -0.00146 0.00340
Cd2 -0.00012 -0.00005 -0.00037
Cd3 -0.00225 -0.00127 -0.00256
Cd4 0.00214 0.00071 0.00087

Rb3 moved by 0.00474 0.00006 0.01423; energy -133003.364518
Cl1 -0.00112 -0.00064 -0.00043
Cl2 -0.00035 0.00052 0.00218
Cl3 0.00008 0.00006 -0.00058
Cl4 0.00014 -0.00012 -0.00091
Cl5 -0.00011 0.00374 0.00450
Cl6 -0.00007 0.00002 -0.00065
Cl7 0.00013 0.00026 -0.00113
Cl8 0.00057 -0.00358 0.00394
Cl9 -0.00017 -0.00050 0.00301
Cl10 0.00000 -0.00001 -0.00045
Cl11 -0.00006 -0.00036 0.00010
Cl12 0.00005 -0.00016 0.00028
Cl13 -0.00011 -0.00033 0.00002
Cl14 -0.00024 0.00034 -0.00021
Cl15 -0.00008 -0.00029 -0.00087
Cl16 -0.00009 0.00028 -0.00124
Cl17 -0.00021 -0.00045 0.00156
Cl18 0.00014 0.00000 -0.00043
Cl19 0.00117 -0.00007 -0.00046
Cl20 -0.00146 0.00066 -0.00014
Cl21 -0.00010 0.00008 -0.00064
Cl22 -0.00018 -0.00029 -0.00192
Cl23 -0.00033 -0.00035 0.00015
Cl24 0.00007 0.00001 -0.00060
Cl25 -0.00019 0.00034 -0.00139
Cl26 -0.00031 0.00041 0.00023
Cl27 -0.00016 0.00041 0.00238
Cl28 0.00002 -0.00004 -0.00046
Cl29 0.00010 0.00027 0.00017
Cl30 -0.00003 0.00016 0.00028
Cl31 0.00043 0.00175 0.00239
Cl32 0.00028 -0.00203 0.00258
Cl33 0.00017 -0.00030 -0.00069
Cl34 0.00015 0.00007 -0.00088
Cl35 -0.00036 0.00058 0.00192
Cl36 0.00001 0.00003 -0.00048
Ca1 -0.00002 -0.00009 0.00150
Ca2 0.00028 -0.00004 0.00222
Ca3 -0.00209 0.00095 -0.00073
Ca4 -0.00196 0.00139 -0.00065
Rb1 -0.00008 0.00009 0.00182
Rb2 0.00028 -0.00005 0.00105
Rb3 0.00059 0.00001 -0.02097
Rb4 -0.00001 0.00005 -0.00130
Rb5 0.00003 -0.00007 0.00061
Rb6 -0.00002 -0.00026 0.00042
Rb7 0.00008 0.00005 0.00084
Rb8 -0.00019 -0.00015 0.00161
Rb9 0.00095 0.00001 -0.00161
Rb10 0.00007 -0.00009 -0.00118
Rb11 -0.00001 0.00022 0.00067
Rb12 0.00000 0.00011 0.00036
Sr1 -0.00178 -0.00073 -0.00002
Sr2 0.00193 0.00255 0.00039
Sr3 0.00216 -0.00317 0.00147
Sr4 -0.00023 0.00008 0.00110
Cd1 -0.00208 -0.00171 -0.00108
Cd2 0.00007 -0.00005 0.00138
Cd3 0.00214 0.00310 0.00092
Cd4 0.00209 -0.00267 0.00003

Rb3 moved by -0.00474 -0.00006 -0.01423; energy -133003.364513
Cl1 0.00109 0.00067 -0.00003
Cl2 0.00020 -0.00054 -0.00214
Cl3 -0.00010 0.00009 0.00073
Cl4 -0.00028 0.00021 0.00109
Cl5 0.00018 -0.00398 -0.00500
Cl6 0.00000 0.00004 0.00060
Cl7 -0.00025 -0.00024 0.00148
Cl8 -0.00090 0.00346 -0.00379
Cl9 0.00024 0.00025 -0.00341
Cl10 0.00000 -0.00005 0.00062
Cl11 0.00014 0.00029 -0.00028
Cl12 -0.00019 0.00033 -0.00030
Cl13 0.00018 0.00039 0.00002
Cl14 0.00020 -0.00032 0.00020
Cl15 0.00018 0.00026 0.00130
Cl16 0.00014 -0.00028 0.00120
Cl17 0.00043 0.00036 -0.00197
Cl18 0.00009 0.00002 0.00059
Cl19 -0.00135 0.00004 0.00009
Cl20 0.00147 -0.00049 0.00034
Cl21 0.00003 0.00009 0.00080
Cl22 0.00011 0.00034 0.00125
Cl23 0.00037 0.00046 -0.00009
Cl24 0.00002 -0.00002 0.00057
Cl25 0.00012 -0.00028 0.00150
Cl26 0.00052 -0.00041 -0.00028
Cl27 0.00045 -0.00041 -0.00270
Cl28 0.00006 -0.00004 0.00067
Cl29 -0.00001 -0.00013 -0.00038
Cl30 0.00003 -0.00013 -0.00017
Cl31 -0.00066 -0.00156 -0.00229
Cl32 -0.00047 0.00225 -0.00291
Cl33 -0.00022 0.00018 0.00112
Cl34 -0.00020 -0.00022 0.00086
Cl35 0.00032 -0.00063 -0.00249
Cl36 0.00000 0.00000 0.00058
Ca1 0.00020 -0.00001 -0.00162
Ca2 -0.00006 -0.00007 -0.00150
Ca3 0.00201 -0.00113 0.00067
Ca4 0.00207 -0.00166 0.00055
Rb1 0.00011 -0.00005 -0.00204
Rb2 -0.00018 -0.00004 -0.00103
Rb3 -0.00036 0.00027 0.02129
Rb4 0.00014 -0.00002 0.00155
Rb5 -0.00003 0.00005 -0.00053
Rb6 0.00004 0.00024 -0.00076
Rb7 -0.00017 0.00002 -0.00106
Rb8 0.00032 0.00002 -0.00167
Rb9 -0.00116 -0.00005 0.00181
Rb10 -0.00024 -0.00005 0.00140
Rb11 0.00007 -0.00012 -0.00058
Rb12 -0.00005 -0.00008 -0.00066
Sr1 0.00151 0.00099 0.00065
Sr2 -0.00201 -0.00260 -0.00040
Sr3 -0.00192 0.00290 -0.00058
Sr4 0.00010 0.00000 -0.00177
Cd1 0.00236 0.00189 0.00110
Cd2 -0.00022 -0.00003 -0.00188
Cd3 -0.00238 -0.00297 -0.00017
Cd4 -0.00207 0.00251 -0.00017

Rb4 moved by 0.01500 0.00003 0.00002; energy -133003.364572
Cl1 0.00004 0.00084 -0.00022
Cl2 -0.00004 0.00072 0.00000
Cl3 -0.00001 0.00007 0.00009
Cl4 0.00003 -0.00022 0.00056
Cl5 0.00210 -0.00005 -0.00011
Cl6 -0.00006 0.00002 -0.00003
Cl7 0.00000 0.00026 0.00046
Cl8 0.00174 -0.00013 -0.00007
Cl9 -0.00094 0.00145 0.00011
Cl10 0.00001 -0.00003 0.00020
Cl11 0.00153 0.00070 0.00041
Cl12 -0.00056 0.00063 0.00138
Cl13 0.00112 0.00007 -0.00002
Cl14 0.00105 0.00000 0.00000
Cl15 -0.00004 -0.00019 0.00063
Cl16 -0.00003 0.00019 0.00042
Cl17 0.00206 0.00131 -0.00012
Cl18 0.00012 0.00001 0.00008
Cl19 -0.00008 -0.00084 -0.00016
Cl20 -0.00001 -0.00060 0.00002
Cl21 -0.00003 0.00009 0.00006
Cl22 0.00000 0.00031 -0.00078
Cl23 -0.00137 0.00006 0.00000
Cl24 0.00004 -0.00001 -0.00003
Cl25 0.00004 -0.00024 -0.00031
Cl26 -0.00131 -0.00003 -0.00004
Cl27 -0.00085 -0.00166 -0.00054
Cl28 0.00003 -0.00005 -0.00003
Cl29 0.00104 -0.00007 -0.00002
Cl30 0.00016 -0.00054 -0.00080
Cl31 -0.00128 0.00010 0.00000
Cl32 -0.00126 0.00009 -0.00015
Cl33 -0.00013 0.00018 -0.00024
Cl34 -0.00017 -0.00027 -0.00047
Cl35 0.00163 -0.00085 -0.00034
Cl36 0.00001 0.00001 0.00005
Ca1 0.00015 -0.00004 -0.00041
Ca2 0.00020 -0.00005 0.00078
Ca3 0.00050 0.00295 -0.00231
Ca4 0.00085 -0.00237 0.00193
Rb1 0.00001 0.00001 -0.00011
Rb2 0.00007 -0.00008 0.00003
Rb3 -0.00003 -0.00013 0.00010
Rb4 -0.01230 -0.00099 -0.00052
Rb5 0.00059 0.00001 -0.00007
Rb6 -0.00064 -0.00001 -0.00018
Rb7 -0.00003 0.00003 -0.00010
Rb8 0.00005 -0.00008 0.00000
Rb9 -0.00012 -0.00002 0.00007
Rb10 0.00318 -0.00002 0.00013
Rb11 -0.00059 0.00007 0.00014
Rb12 0.00066 0.00003 -0.00011
Sr1 0.00084 0.00261 0.00234
Sr2 0.00086 0.00213 -0.00198
Sr3 0.00084 -0.00279 -0.00151
Sr4 -0.00016 0.00006 0.00002
Cd1 0.00027 -0.00235 -0.00190
Cd2 -0.00019 -0.00004 -0.00058
Cd3 0.00034 -0.00283 0.00223
Cd4 0.00005 0.00256 0.00200

Rb4 moved by -0.01500 -0.00003 -0.00002; energy -133003.364571
Cl1 0.00000 -0.00081 -0.00015
Cl2 -0.00005 -0.00074 -0.00002
Cl3 -0.00001 0.00008 0.00007
Cl4 -0.00017 0.00030 -0.00039
Cl5 -0.00206 0.00001 -0.00022
Cl6 -0.00001 0.00004 -0.00002
Cl7 -0.00013 -0.00024 -0.00011
Cl8 -0.00208 0.00017 0.00009
Cl9 0.00099 -0.00170 -0.00051
Cl10 -0.00001 -0.00003 -0.00002
Cl11 -0.00156 -0.00079 -0.00070
Cl12 0.00037 -0.00046 -0.00138
Cl13 -0.00105 -0.00002 0.00006
Cl14 -0.00110 0.00002 -0.00001
Cl15 0.00013 0.00016 -0.00020
Cl16 0.00007 -0.00019 -0.00046
Cl17 -0.00188 -0.00151 -0.00029
Cl18 0.00010 0.00001 0.00008
Cl19 -0.00009 0.00082 -0.00019
Cl20 -0.00003 0.00077 0.00011
Cl21 -0.00004 0.00007 0.00010
Cl22 -0.00008 -0.00026 0.00011
Cl23 0.00142 0.00004 0.00007
Cl24 0.00005 -0.00001 0.00000
Cl25 -0.00011 0.00030 0.00041
Cl26 0.00152 0.00002 -0.00002
Cl27 0.00116 0.00167 0.00020
Cl28 0.00005 -0.00003 0.00023
Cl29 -0.00083 0.00020 -0.00028
Cl30 -0.00008 0.00057 0.00096
Cl31 0.00105 -0.00001 0.00005
Cl32 0.00106 0.00001 -0.00012
Cl33 0.00007 -0.00030 0.00067
Cl34 0.00012 0.00012 0.00046
Cl35 -0.00162 0.00070 -0.00022
Cl36 0.00000 0.00002 0.00005
Ca1 0.00002 -0.00006 0.00029
Ca2 0.00003 -0.00006 -0.00006
Ca3 -0.00060 -0.00312 0.00223
Ca4 -0.00076 0.00209 -0.00200
Rb1 0.00002 0.00003 -0.00013
Rb2 0.00004 -0.00001 -0.00001
Rb3 0.00023 0.00025 0.00017
Rb4 0.01240 0.00128 0.00093
Rb5 -0.00059 -0.00003 0.00015
Rb6 0.00066 -0.00002 -0.00016
Rb7 -0.00006 0.00004 -0.00012
Rb8 0.00008 -0.00006 -0.00004
Rb9 -0.00010 -0.00002 0.00013
Rb10 -0.00334 -0.00011 0.00009
Rb11 0.00066 0.00003 -0.00005
Rb12 -0.00071 0.00000 -0.00018
Sr1 -0.00110 -0.00236 -0.00173
Sr2 -0.00095 -0.00223 0.00198
Sr3 -0.00060 0.00246 0.00240
Sr4 0.00003 0.00003 -0.00068
Cd1 0.00003 0.00254 0.00195
Cd2 0.00004 -0.00004 0.00008
Cd3 -0.00055 0.00302 -0.00150
Cd4 -0.00006 -0.00268 -0.00212

Rb4 moved by 0.00651 0.01351 0.00001; energy -133003.364506
Cl1 0.00048 -0.00119 -0.00023
Cl2 0.00036 -0.00127 0.00005
Cl3 -0.00001 -0.00016 0.00008
Cl4 -0.00020 0.00004 0.00075
Cl5 0.00145 0.00236 -0.00104
Cl6 -0.00005 0.00002 -0.00006
Cl7 0.00019 0.00015 -0.00020
Cl8 0.00063 0.00471 0.00348
Cl9 0.00100 0.00008 -0.00015
Cl10 0.00001 0.00027 0.00013
Cl11 0.00074 0.00262 0.00004
Cl12 -0.00030 0.00236 0.00071
Cl13 0.00054 -0.00060 0.00126
Cl14 0.00043 -0.00053 -0.00129
Cl15 -0.00010 -0.00010 0.00081
Cl16 0.00012 0.00002 -0.00024
Cl17 0.00218 0.00371 -0.00007
Cl18 0.00010 0.00003 0.00019
Cl19 -0.00046 -0.00155 -0.00021
Cl20 -0.00041 -0.00172 0.00004
Cl21 -0.00003 -0.00022 0.00007
Cl22 0.00019 0.00018 -0.00006
Cl23 -0.00074 0.00017 0.00030
Cl24 0.00004 0.00000 -0.00002
Cl25 -0.00022 -0.00006 -0.00058
Cl26 -0.00053 0.00001 -0.00032
Cl27 -0.00176 -0.00127 -0.00060
Cl28 0.00003 0.00020 0.00004
Cl29 0.00045 0.00215 -0.00012
Cl30 0.00008 0.00199 -0.00020
Cl31 -0.00057 -0.00001 0.00026
Cl32 -0.00063 -0.00009 -0.00036
Cl33 0.00009 0.00003 0.00039
Cl34 -0.00025 -0.00016 -0.00061
Cl35 -0.00005 0.00189 -0.00011
Cl36 0.00002 0.00000 -0.00007
Ca1 0.00010 -0.00008 -0.00016
Ca2 0.00015 -0.00003 0.00056
Ca3 0.00265 0.00149 -0.00319
Ca4 -0.00149 -0.00055 -0.00191
Rb1 0.00002 0.00046 0.00010
Rb2 0.00002 0.00036 0.00008
Rb3 -0.00014 0.00232 0.00020
Rb4 -0.00615 -0.02038 -0.00244
Rb5 0.00024 -0.00026 0.00000
Rb6 -0.00027 -0.00071 -0.00012
Rb7 -0.00003 0.00046 -0.00018
Rb8 0.00009 0.00042 -0.00030
Rb9 -0.00014 0.00192 0.00004
Rb10 0.00131 -0.00119 0.00010
Rb11 -0.00022 -0.00052 0.00011
Rb12 0.00027 -0.00024 -0.00013
Sr1 0.00227 0.00184 0.00395
Sr2 0.00227 0.00155 -0.00354
Sr3 -0.00144 -0.00037 0.00221
Sr4 -0.00009 0.00007 -0.00018
Cd1 -0.00198 -0.00068 0.00097
Cd2 -0.00014 -0.00003 -0.00038
Cd3 -0.00232 -0.00118 -0.00069
Cd4 0.00223 0.00124 0.00282

Rb4 moved by -0.00651 -0.01351 -0.00001; energy -133003.364504
Cl1 -0.00044 0.00121 -0.00014
Cl2 -0.00045 0.00124 -0.00007
Cl3 -0.00001 0.00031 0.00007
Cl4 0.00006 0.00005 -0.00057
Cl5 -0.00141 -0.00224 0.00057
Cl6 -0.00003 0.00005 0.00001
Cl7 -0.00031 -0.00013 0.00055
Cl8 -0.00099 -0.00445 -0.00324
Cl9 -0.00093 -0.00032 -0.00024
Cl10 -0.00001 -0.00033 0.00005
Cl11 -0.00068 -0.00271 -0.00023
Cl12 0.00015 -0.00220 -0.00073
Cl13 -0.00048 0.00065 -0.00123
Cl14 -0.00048 0.00056 0.00129
Cl15 0.00020 0.00007 -0.00039
Cl16 -0.00007 -0.00002 0.00020
Cl17 -0.00221 -0.00424 -0.00034
Cl18 0.00013 -0.00001 -0.00003
Cl19 0.00029 0.00153 -0.00014
Cl20 0.00037 0.00189 0.00009
Cl21 -0.00003 0.00038 0.00009
Cl22 -0.00026 -0.00013 -0.00061
Cl23 0.00078 -0.00006 -0.00023
Cl24 0.00005 -0.00002 -0.00002
Cl25 0.00014 0.00012 0.00069
Cl26 0.00074 -0.00001 0.00027
Cl27 0.00205 0.00130 0.00026
Cl28 0.00005 -0.00028 0.00017
Cl29 -0.00033 -0.00201 -0.00010
Cl30 -0.00005 -0.00195 0.00032
Cl31 0.00034 0.00009 -0.00021
Cl32 0.00044 0.00019 0.00009
Cl33 -0.00015 -0.00015 0.00004
Cl34 0.00021 0.00001 0.00060
Cl35 0.00008 -0.00204 -0.00044
Cl36 -0.00001 0.00003 0.00018
Ca1 0.00007 -0.00002 0.00005
Ca2 0.00007 -0.00008 0.00016
Ca3 -0.00271 -0.00167 0.00309
Ca4 0.00159 0.00029 0.00182
Rb1 0.00002 -0.00043 -0.00034
Rb2 0.00009 -0.00045 -0.00006
Rb3 0.00032 -0.00219 0.00007
Rb4 0.00652 0.02057 0.00263
Rb5 -0.00024 0.00023 0.00008
Rb6 0.00029 0.00068 -0.00023
Rb7 -0.00006 -0.00039 -0.00004
Rb8 0.00004 -0.00055 0.00025
Rb9 -0.00007 -0.00197 0.00016
Rb10 -0.00148 0.00106 0.00011
Rb11 0.00029 0.00062 -0.00002
Rb12 -0.00032 0.00028 -0.00017
Sr1 -0.00256 -0.00158 -0.00338
Sr2 -0.00238 -0.00163 0.00357
Sr3 0.00169 0.00008 -0.00131
Sr4 -0.00004 0.00002 -0.00049
Cd1 0.00226 0.00084 -0.00094
Cd2 -0.00001 -0.00005 -0.00013
Cd3 0.00209 0.00133 0.00145
Cd4 -0.00222 -0.00138 -0.00292

Rb4 moved by 0.00474 0.00006 0.01423; energy -133003.364543
Cl1 -0.00017 0.00034 0.00012
Cl2 0.00009 0.00007 0.00028
Cl3 0.00001 0.00006 -0.00043
Cl4 0.00014 0.00020 -0.00088
Cl5 0.00032 -0.00096 0.00195
Cl6 -0.00006 0.00002 -0.00061
Cl7 0.00014 -0.00015 -0.00104
Cl8 0.00052 0.00376 0.00442
Cl9 -0.00020 0.00041 0.00277
Cl10 0.00008 -0.00001 -0.00051
Cl11 0.00099 0.00070 0.00189
Cl12 0.00111 -0.00009 0.00034
Cl13 0.00037 0.00149 -0.00071
Cl14 0.00032 -0.00136 -0.00092
Cl15 0.00007 0.00010 -0.00045
Cl16 0.00007 -0.00008 -0.00073
Cl17 0.00066 0.00025 0.00229
Cl18 0.00017 0.00008 -0.00050
Cl19 0.00006 -0.00014 0.00000
Cl20 -0.00019 -0.00033 0.00025
Cl21 -0.00002 0.00007 -0.00045
Cl22 -0.00018 0.00039 -0.00180
Cl23 -0.00041 0.00052 0.00016
Cl24 0.00005 -0.00001 -0.00061
Cl25 -0.00018 -0.00035 -0.00142
Cl26 -0.00043 -0.00041 0.00016
Cl27 -0.00023 -0.00055 0.00235
Cl28 -0.00005 -0.00003 -0.00059
Cl29 0.00045 -0.00005 0.00119
Cl30 -0.00076 -0.00046 0.00022
Cl31 -0.00053 0.00041 0.00049
Cl32 -0.00045 -0.00029 0.00041
Cl33 -0.00016 0.00024 -0.00069
Cl34 -0.00016 -0.00034 -0.00091
Cl35 0.00058 -0.00031 0.00231
Cl36 0.00006 -0.00005 -0.00053
Ca1 -0.00002 -0.00008 0.00145
Ca2 0.00028 -0.00002 0.00216
Ca3 -0.00204 -0.00154 -0.00079
Ca4 0.00164 -0.00293 0.00016
Rb1 0.00003 0.00025 0.00041
Rb2 0.00005 0.00009 0.00056
Rb3 0.00004 0.00012 -0.00130
Rb4 -0.00446 -0.00292 -0.01570
Rb5 0.00016 0.00001 0.00088
Rb6 -0.00025 -0.00008 0.00166
Rb7 -0.00005 -0.00008 0.00044
Rb8 0.00005 -0.00029 0.00053
Rb9 -0.00009 0.00000 -0.00069
Rb10 0.00098 -0.00010 -0.00167
Rb11 -0.00017 0.00004 0.00170
Rb12 0.00023 -0.00001 0.00071
Sr1 0.00166 0.00323 0.00063
Sr2 -0.00110 -0.00130 -0.00090
Sr3 -0.00110 0.00138 -0.00048
Sr4 -0.00005 0.00007 0.00113
Cd1 -0.00191 0.00127 -0.00094
Cd2 -0.00024 -0.00006 0.00098
Cd3 0.00211 -0.00318 0.00066
Cd4 0.00215 0.00298 0.00055

Rb4 moved by -0.00474 -0.00006 -0.01423; energy -133003.364538
Cl1 0.00021 -0.00032 -0.00049
Cl2 -0.00018 -0.00009 -0.00029
Cl3 -0.00003 0.00009 0.00058
Cl4 -0.00028 -0.00011 0.00105
Cl5 -0.00029 0.00104 -0.00236
Cl6 -0.00002 0.00004 0.00056
Cl7 -0.00026 0.00017 0.00139
Cl8 -0.00087 -0.00350 -0.00424
Cl9 0.00027 -0.00065 -0.00317
Cl10 -0.00007 -0.00005 0.00068
Cl11 -0.00111 -0.00078 -0.00227
Cl12 -0.00126 0.00026 -0.00034
Cl13 -0.00029 -0.00142 0.00075
Cl14 -0.00037 0.00141 0.00092
Cl15 0.00003 -0.00013 0.00088
Cl16 -0.00002 0.00008 0.00069
Cl17 -0.00044 -0.00035 -0.00270
Cl18 0.00005 -0.00006 0.00066
Cl19 -0.00023 0.00012 -0.00036
Cl20 0.00014 0.00050 -0.00011
Cl21 -0.00004 0.00009 0.00060
Cl22 0.00011 -0.00034 0.00113
Cl23 0.00046 -0.00041 -0.00010
Cl24 0.00004 -0.00001 0.00058
Cl25 0.00011 0.00041 0.00153
Cl26 0.00064 0.00040 -0.00021
Cl27 0.00052 0.00056 -0.00268
Cl28 0.00013 -0.00005 0.00080
Cl29 -0.00032 0.00019 -0.00144
Cl30 0.00086 0.00049 -0.00002
Cl31 0.00029 -0.00032 -0.00044
Cl32 0.00025 0.00039 -0.00068
Cl33 0.00011 -0.00035 0.00112
Cl34 0.00011 0.00019 0.00089
Cl35 -0.00061 0.00025 -0.00286
Cl36 -0.00005 0.00007 0.00064
Ca1 0.00019 -0.00002 -0.00157
Ca2 -0.00005 -0.00009 -0.00144
Ca3 0.00196 0.00136 0.00074
Ca4 -0.00153 0.00263 -0.00026
Rb1 0.00000 -0.00022 -0.00065
Rb2 0.00006 -0.00018 -0.00053
Rb3 0.00015 0.00001 0.00157
Rb4 0.00468 0.00261 0.01599
Rb5 -0.00017 -0.00004 -0.00080
Rb6 0.00026 0.00005 -0.00199
Rb7 -0.00004 0.00016 -0.00067
Rb8 0.00008 0.00016 -0.00057
Rb9 -0.00013 -0.00003 0.00089
Rb10 -0.00115 -0.00004 0.00188
Rb11 0.00023 0.00006 -0.00163
Rb12 -0.00027 0.00005 -0.00101
Sr1 -0.00194 -0.00300 0.00000
Sr2 0.00100 0.00122 0.00087
Sr3 0.00135 -0.00168 0.00140
Sr4 -0.00008 0.00001 -0.00180
Cd1 0.00219 -0.00110 0.00096
Cd2 0.00009 -0.00002 -0.00149
Cd3 -0.00235 0.00338 0.00009
Cd4 -0.00213 -0.00309 -0.00069

Rb5 moved by 0.01500 0.00003 0.00002; energy -133003.364562
Cl1 0.00001 -0.00063 -0.00020
Cl2 -0.00004 0.00000 -0.00004
Cl3 0.00001 0.00105 0.00006
Cl4 -0.00091 0.00166 0.00028
Cl5 -0.00098 -0.00003 -0.00011
Cl6 0.00199 0.00033 -0.00019
Cl7 0.00002 0.00025 -0.00030
Cl8 -0.00015 0.00004 0.00001
Cl9 0.00006 -0.00029 -0.00053
Cl10 0.00189 -0.00027 0.00092
Cl11 -0.00104 -0.00061 -0.00176
Cl12 -0.00007 0.00010 -0.00013
Cl13 0.00007 0.00003 0.00001
Cl14 -0.00117 -0.00004 0.00003
Cl15 -0.00003 -0.00032 -0.00022
Cl16 0.00192 0.00141 -0.00030
Cl17 0.00000 0.00010 -0.00065
Cl18 0.00166 0.00004 0.00008
Cl19 -0.00008 0.00087 -0.00014
Cl20 -0.00003 0.00004 0.00008
Cl21 -0.00005 -0.00074 0.00003
Cl22 -0.00120 -0.00153 -0.00067
Cl23 0.00183 0.00045 0.00043
Cl24 -0.00111 0.00000 -0.00008
Cl25 0.00000 -0.00022 0.00053
Cl26 0.00009 0.00000 -0.00004
Cl27 0.00022 0.00021 0.00018
Cl28 0.00023 -0.00024 0.00084
Cl29 -0.00022 0.00030 0.00150
Cl30 0.00000 0.00003 0.00017
Cl31 -0.00012 0.00004 0.00001
Cl32 0.00083 0.00012 -0.00027
Cl33 -0.00016 0.00015 0.00070
Cl34 0.00363 -0.00414 0.00020
Cl35 -0.00009 -0.00022 0.00013
Cl36 -0.00146 -0.00010 0.00006
Ca1 0.00058 -0.00335 0.00261
Ca2 0.00078 0.00294 -0.00150
Ca3 -0.00023 -0.00259 -0.00226
Ca4 -0.00007 -0.00014 -0.00036
Rb1 0.00004 0.00006 -0.00011
Rb2 0.00000 0.00023 -0.00005
Rb3 0.00010 0.00005 0.00016
Rb4 0.00065 0.00000 0.00010
Rb5 -0.01357 0.00300 -0.00124
Rb6 -0.00071 -0.00005 -0.00020
Rb7 -0.00005 0.00005 -0.00009
Rb8 -0.00001 -0.00038 -0.00007
Rb9 -0.00011 0.00001 0.00014
Rb10 -0.00062 -0.00008 0.00014
Rb11 0.00332 0.00013 0.00005
Rb12 0.00064 0.00001 -0.00013
Sr1 0.00105 -0.00173 0.00235
Sr2 -0.00014 -0.00002 0.00037
Sr3 0.00075 0.00216 -0.00156
Sr4 0.00108 -0.00269 -0.00255
Cd1 0.00021 0.00007 0.00041
Cd2 0.00053 0.00257 0.00165
Cd3 0.00008 0.00203 0.00192
Cd4 0.00008 -0.00006 -0.00044

Rb5 moved by -0.01500 -0.00003 -0.00002; energy -133003.364562
Cl1 0.00003 0.00066 -0.00017
Cl2 -0.00005 -0.00002 0.00002
Cl3 -0.00004 -0.00090 0.00010
Cl4 0.00073 -0.00155 -0.00010
Cl5 0.00102 -0.00001 -0.00022
Cl6 -0.00207 -0.00028 0.00015
Cl7 -0.00014 -0.00023 0.00065
Cl8 -0.00019 0.00003 0.00003
Cl9 0.00001 0.00005 0.00013
Cl10 -0.00201 0.00021 -0.00088
Cl11 0.00113 0.00052 0.00157
Cl12 -0.00007 0.00007 0.00011
Cl13 0.00000 0.00003 0.00003
Cl14 0.00113 0.00008 -0.00004
Cl15 0.00013 0.00029 0.00065
Cl16 -0.00192 -0.00151 0.00026
Cl17 0.00023 -0.00019 0.00024
Cl18 -0.00143 -0.00003 0.00007
Cl19 -0.00010 -0.00089 -0.00021
Cl20 -0.00002 0.00013 0.00005
Cl21 -0.00002 0.00090 0.00013
Cl22 0.00113 0.00157 0.00000
Cl23 -0.00179 -0.00036 -0.00038
Cl24 0.00120 -0.00001 0.00005
Cl25 -0.00007 0.00028 -0.00043
Cl26 0.00013 0.00000 -0.00001
Cl27 0.00006 -0.00020 -0.00052
Cl28 -0.00006 0.00016 -0.00070
Cl29 0.00028 -0.00016 -0.00169
Cl30 0.00000 0.00000 -0.00006
Cl31 -0.00012 0.00005 0.00004
Cl32 -0.00103 -0.00002 0.00000
Cl33 0.00010 -0.00027 -0.00027
Cl34 -0.00358 0.00379 -0.00021
Cl35 0.00005 0.00017 -0.00069
Cl36 0.00147 0.00013 0.00005
Ca1 -0.00039 0.00327 -0.00275
Ca2 -0.00057 -0.00303 0.00221
Ca3 0.00017 0.00241 0.00221
Ca4 0.00017 -0.00013 0.00028
Rb1 -0.00001 -0.00002 -0.00013
Rb2 0.00011 -0.00033 0.00007
Rb3 0.00009 0.00007 0.00011
Rb4 -0.00053 0.00003 0.00014
Rb5 0.01362 -0.00267 0.00152
Rb6 0.00073 0.00002 -0.00014
Rb7 -0.00004 0.00003 -0.00014
Rb8 0.00013 0.00025 0.00003
Rb9 -0.00011 -0.00005 0.00006
Rb10 0.00045 -0.00005 0.00006
Rb11 -0.00326 -0.00003 0.00003
Rb12 -0.00069 0.00003 -0.00016
Sr1 -0.00132 0.00198 -0.00173
Sr2 0.00005 -0.00006 -0.00038
Sr3 -0.00050 -0.00248 0.00246
Sr4 -0.00122 0.00275 0.00187
Cd1 0.00007 0.00010 -0.00038
Cd2 -0.00067 -0.00266 -0.00216
Cd3 -0.00033 -0.00185 -0.00115
Cd4 -0.00007 -0.00008 0.00030

Rb5 moved by 0.00651 0.01351 0.00001; energy -133003.364501
Cl1 -0.00034 -0.00177 -0.00017
Cl2 -0.00004 -0.00035 -0.00003
Cl3 0.00044 -0.00092 0.00006
Cl4 0.00111 0.00037 0.00012
Cl5 -0.00020 -0.00007 -0.00047
Cl6 0.00081 0.00402 -0.00206
Cl7 0.00015 0.00015 0.00058
Cl8 -0.00018 0.00003 0.00003
Cl9 -0.00012 -0.00022 -0.00092
Cl10 0.00106 0.00232 0.00054
Cl11 -0.00050 0.00149 -0.00075
Cl12 -0.00007 0.00043 -0.00010
Cl13 0.00008 0.00004 -0.00016
Cl14 -0.00056 -0.00006 0.00029
Cl15 -0.00013 -0.00014 -0.00029
Cl16 0.00196 0.00363 -0.00077
Cl17 0.00021 0.00002 -0.00001
Cl18 0.00065 -0.00067 -0.00135
Cl19 0.00031 -0.00102 -0.00013
Cl20 -0.00003 -0.00025 0.00005
Cl21 -0.00048 -0.00195 -0.00007
Cl22 -0.00191 -0.00135 -0.00063
Cl23 0.00041 0.00375 0.00255
Cl24 -0.00038 0.00008 0.00032
Cl25 -0.00020 -0.00004 0.00080
Cl26 0.00012 -0.00002 -0.00007
Cl27 0.00033 0.00011 -0.00056
Cl28 0.00006 0.00209 0.00036
Cl29 -0.00003 0.00211 0.00066
Cl30 0.00001 0.00035 0.00008
Cl31 -0.00013 0.00007 0.00011
Cl32 0.00033 -0.00047 0.00103
Cl33 0.00006 0.00002 -0.00005
Cl34 -0.00193 0.00419 -0.00021
Cl35 -0.00016 -0.00013 0.00025
Cl36 -0.00082 -0.00014 -0.00018
Ca1 -0.00266 -0.00102 -0.00166
Ca2 0.00306 0.00173 -0.00240
Ca3 -0.00222 -0.00048 0.00133
Ca4 -0.00002 -0.00013 -0.00010
Rb1 0.00007 0.00058 -0.00035
Rb2 0.00030 0.00233 0.00007
Rb3 0.00014 0.00047 0.00007
Rb4 0.00033 -0.00024 0.00014
Rb5 -0.00321 -0.02261 0.00088
Rb6 -0.00033 -0.00074 -0.00016
Rb7 -0.00008 0.00053 0.00005
Rb8 -0.00008 0.00183 -0.00014
Rb9 -0.00012 0.00039 0.00030
Rb10 -0.00034 -0.00070 0.00027
Rb11 0.00138 -0.00116 -0.00001
Rb12 0.00029 -0.00027 -0.00009
Sr1 -0.00140 -0.00022 -0.00134
Sr2 -0.00006 -0.00003 0.00025
Sr3 0.00229 0.00167 -0.00329
Sr4 -0.00169 -0.00035 0.00136
Cd1 0.00016 0.00008 0.00022
Cd2 0.00215 0.00156 0.00340
Cd3 0.00211 0.00121 0.00259
Cd4 0.00004 -0.00007 -0.00021

Rb5 moved by -0.00651 -0.01351 -0.00001; energy -133003.364500
Cl1 0.00039 0.00179 -0.00021
Cl2 -0.00005 0.00033 0.00002
Cl3 -0.00047 0.00107 0.00010
Cl4 -0.00125 -0.00026 0.00006
Cl5 0.00024 0.00004 0.00013
Cl6 -0.00088 -0.00371 0.00182
Cl7 -0.00027 -0.00013 -0.00023
Cl8 -0.00015 0.00003 0.00001
Cl9 0.00019 -0.00003 0.00052
Cl10 -0.00108 -0.00238 -0.00039
Cl11 0.00059 -0.00156 0.00057
Cl12 -0.00006 -0.00026 0.00007
Cl13 -0.00001 0.00002 0.00021
Cl14 0.00052 0.00009 -0.00029
Cl15 0.00023 0.00011 0.00072
Cl16 -0.00215 -0.00404 0.00074
Cl17 0.00001 -0.00011 -0.00040
Cl18 -0.00043 0.00069 0.00151
Cl19 -0.00048 0.00099 -0.00022
Cl20 -0.00001 0.00042 0.00008
Cl21 0.00042 0.00212 0.00023
Cl22 0.00182 0.00140 -0.00005
Cl23 -0.00036 -0.00346 -0.00230
Cl24 0.00046 -0.00009 -0.00035
Cl25 0.00013 0.00010 -0.00069
Cl26 0.00010 0.00001 0.00002
Cl27 -0.00004 -0.00010 0.00023
Cl28 0.00004 -0.00216 -0.00017
Cl29 0.00012 -0.00198 -0.00085
Cl30 0.00000 -0.00032 0.00002
Cl31 -0.00011 0.00002 -0.00006
Cl32 -0.00054 0.00057 -0.00131
Cl33 -0.00012 -0.00014 0.00048
Cl34 0.00199 -0.00445 0.00020
Cl35 0.00013 0.00007 -0.00081
Cl36 0.00084 0.00016 0.00029
Ca1 0.00283 0.00091 0.00156
Ca2 -0.00282 -0.00184 0.00309
Ca3 0.00214 0.00029 -0.00140
Ca4 0.00012 -0.00014 0.00002
Rb1 -0.00004 -0.00054 0.00011
Rb2 -0.00020 -0.00240 -0.00004
Rb3 0.00006 -0.00035 0.00019
Rb4 -0.00021 0.00027 0.00011
Rb5 0.00339 0.02270 -0.00078
Rb6 0.00035 0.00072 -0.00017
Rb7 0.00000 -0.00045 -0.00028
Rb8 0.00021 -0.00197 0.00009
Rb9 -0.00010 -0.00043 -0.00010
Rb10 0.00017 0.00057 -0.00006
Rb11 -0.00132 0.00126 0.00010
Rb12 -0.00034 0.00030 -0.00020
Sr1 0.00113 0.00050 0.00195
Sr2 -0.00003 -0.00005 -0.00026
Sr3 -0.00206 -0.00198 0.00422
Sr4 0.00156 0.00045 -0.00202
Cd1 0.00011 0.00009 -0.00019
Cd2 -0.00232 -0.00164 -0.00394
Cd3 -0.00233 -0.00104 -0.00181
Cd4 -0.00003 -0.00006 0.00007

Rb5 moved by 0.00474 0.00006 0.01423; energy -133003.364547
Cl1 -0.00014 -0.00044 0.00000
Cl2 -0.00004 -0.00004 -0.00052
Cl3 -0.00017 0.00053 0.00036
Cl4 -0.00023 0.00054 0.00274
Cl5 -0.00013 -0.00038 -0.00005
Cl6 0.00065 -0.00199 0.00283
Cl7 -0.00020 0.00036 -0.00112
Cl8 -0.00018 0.00004 -0.00052
Cl9 -0.00011 -0.00038 -0.00165
Cl10 0.00139 -0.00056 0.00253
Cl11 -0.00187 -0.00046 -0.00124
Cl12 -0.00014 0.00017 -0.00069
Cl13 0.00011 -0.00005 -0.00060
Cl14 -0.00033 0.00027 0.00059
Cl15 -0.00019 -0.00037 -0.00095
Cl16 0.00079 0.00047 0.00265
Cl17 0.00004 0.00015 -0.00107
Cl18 0.00042 -0.00160 -0.00064
Cl19 0.00006 -0.00007 0.00012
Cl20 -0.00002 0.00002 -0.00043
Cl21 0.00006 0.00004 0.00034
Cl22 -0.00050 -0.00051 0.00184
Cl23 0.00029 0.00303 0.00388
Cl24 -0.00036 0.00042 0.00006
Cl25 0.00015 0.00016 -0.00089
Cl26 0.00012 0.00000 -0.00057
Cl27 0.00032 -0.00017 -0.00124
Cl28 0.00080 -0.00016 0.00113
Cl29 0.00144 0.00008 -0.00019
Cl30 0.00007 0.00003 -0.00053
Cl31 -0.00014 0.00010 -0.00058
Cl32 0.00006 0.00143 -0.00100
Cl33 -0.00002 -0.00017 -0.00037
Cl34 0.00131 -0.00167 0.00224
Cl35 0.00002 0.00011 -0.00098
Cl36 -0.00048 -0.00041 0.00051
Ca1 0.00272 -0.00378 0.00096
Ca2 -0.00167 -0.00114 -0.00043
Ca3 -0.00232 0.00158 -0.00048
Ca4 -0.00010 -0.00013 0.00122
Rb1 0.00005 -0.00010 0.00040
Rb2 0.00006 0.00016 -0.00140
Rb3 0.00010 -0.00007 0.00071
Rb4 0.00014 0.00002 0.00099
Rb5 -0.00547 0.00212 -0.01473
Rb6 -0.00029 -0.00011 0.00169
Rb7 -0.00007 0.00025 0.00044
Rb8 0.00001 -0.00011 -0.00084
Rb9 -0.00013 0.00015 0.00064
Rb10 -0.00016 -0.00007 0.00175
Rb11 0.00109 0.00001 -0.00166
Rb12 0.00024 -0.00003 0.00073
Sr1 0.00161 -0.00210 0.00076
Sr2 0.00000 -0.00002 0.00154
Sr3 -0.00127 -0.00192 -0.00040
Sr4 -0.00113 0.00128 -0.00157
Cd1 0.00026 0.00005 0.00177
Cd2 0.00148 0.00318 -0.00036
Cd3 0.00203 0.00229 0.00086
Cd4 -0.00007 -0.00005 0.00138

Rb5 moved by -0.00474 -0.00006 -0.01423; energy -133003.364544
Cl1 0.00018 0.00046 -0.00036
Cl2 -0.00005 0.00001 0.00051
Cl3 0.00015 -0.00039 -0.00021
Cl4 0.00008 -0.00045 -0.00257
Cl5 0.00017 0.00034 -0.00028
Cl6 -0.00072 0.00218 -0.00295
Cl7 0.00008 -0.00034 0.00146
Cl8 -0.00016 0.00002 0.00056
Cl9 0.00018 0.00013 0.00125
Cl10 -0.00161 0.00050 -0.00258
Cl11 0.00194 0.00037 0.00107
Cl12 0.00000 0.00001 0.00066
Cl13 -0.00004 0.00011 0.00064
Cl14 0.00028 -0.00024 -0.00059
Cl15 0.00029 0.00034 0.00138
Cl16 -0.00074 -0.00046 -0.00269
Cl17 0.00018 -0.00024 0.00066
Cl18 -0.00020 0.00164 0.00079
Cl19 -0.00023 0.00004 -0.00047
Cl20 -0.00003 0.00015 0.00056
Cl21 -0.00012 0.00012 -0.00019
Cl22 0.00043 0.00056 -0.00250
Cl23 -0.00024 -0.00273 -0.00365
Cl24 0.00046 -0.00044 -0.00009
Cl25 -0.00023 -0.00010 0.00100
Cl26 0.00009 -0.00001 0.00052
Cl27 -0.00004 0.00018 0.00091
Cl28 -0.00070 0.00008 -0.00095
Cl29 -0.00135 0.00006 0.00001
Cl30 -0.00006 0.00000 0.00064
Cl31 -0.00010 -0.00001 0.00063
Cl32 -0.00025 -0.00132 0.00073
Cl33 -0.00004 0.00005 0.00080
Cl34 -0.00136 0.00151 -0.00227
Cl35 -0.00005 -0.00017 0.00043
Cl36 0.00050 0.00044 -0.00041
Ca1 -0.00257 0.00373 -0.00108
Ca2 0.00189 0.00103 0.00116
Ca3 0.00223 -0.00176 0.00040
Ca4 0.00020 -0.00014 -0.00130
Rb1 -0.00001 0.00014 -0.00064
Rb2 0.00005 -0.00025 0.00142
Rb3 0.00009 0.00019 -0.00044
Rb4 -0.00002 0.00001 -0.00075
Rb5 0.00570 -0.00251 0.01497
Rb6 0.00031 0.00008 -0.00205
Rb7 -0.00002 -0.00018 -0.00066
Rb8 0.00012 -0.00002 0.00079
Rb9 -0.00009 -0.00020 -0.00045
Rb10 -0.00001 -0.00006 -0.00153
Rb11 -0.00103 0.00009 0.00174
Rb12 -0.00029 0.00007 -0.00103
Sr1 -0.00186 0.00233 -0.00016
Sr2 -0.00009 -0.00006 -0.00154
Sr3 0.00151 0.00161 0.00127
Sr4 0.00100 -0.00119 0.00093
Cd1 0.00002 0.00012 -0.00173
Cd2 -0.00164 -0.00329 -0.00013
Cd3 -0.00225 -0.00209 -0.00011
Cd4 0.00008 -0.00008 -0.00152

Rb6 moved by 0.01500 0.00003 0.00002; energy -133003.364562
Cl1 0.00003 0.00003 -0.00022
Cl2 -0.00005 0.00072 -0.00018
Cl3 -0.00002 0.00083 0.00023
Cl4 -0.00014 0.00026 0.00059
Cl5 0.00004 -0.00002 -0.00016
Cl6 0.00140 0.00004 -0.00003
Cl7 0.00303 -0.00274 -0.00039
Cl8 0.00185 -0.00002 0.00005
Cl9 0.00002 0.00013 -0.00060
Cl10 0.00002 -0.00056 0.00118
Cl11 0.00005 -0.00004 -0.00020
Cl12 0.00029 0.00054 -0.00065
Cl13 0.00179 -0.00014 -0.00016
Cl14 -0.00005 0.00002 0.00002
Cl15 -0.00100 -0.00165 0.00051
Cl16 0.00011 -0.00027 0.00028
Cl17 0.00024 -0.00027 -0.00054
Cl18 0.00187 0.00017 -0.00010
Cl19 -0.00009 -0.00001 -0.00014
Cl20 -0.00003 -0.00074 0.00026
Cl21 -0.00002 -0.00071 -0.00004
Cl22 -0.00010 -0.00019 -0.00080
Cl23 0.00002 0.00006 0.00003
Cl24 -0.00134 0.00001 -0.00002
Cl25 0.00356 0.00330 0.00055
Cl26 -0.00178 -0.00001 -0.00002
Cl27 0.00010 -0.00024 0.00021
Cl28 -0.00036 -0.00003 -0.00136
Cl29 0.00005 0.00008 0.00003
Cl30 -0.00024 -0.00033 0.00120
Cl31 -0.00093 0.00006 0.00006
Cl32 -0.00012 0.00005 -0.00013
Cl33 -0.00120 0.00156 0.00025
Cl34 0.00011 0.00015 -0.00035
Cl35 0.00007 0.00023 0.00010
Cl36 -0.00092 -0.00007 0.00014
Ca1 0.00105 -0.00247 -0.00246
Ca2 0.00094 0.00230 0.00256
Ca3 -0.00012 -0.00010 -0.00045
Ca4 0.00037 -0.00269 -0.00163
Rb1 -0.00039 0.00009 -0.00008
Rb2 0.00002 0.00001 0.00000
Rb3 0.00003 0.00005 0.00012
Rb4 -0.00059 0.00001 0.00008
Rb5 -0.00072 -0.00004 -0.00003
Rb6 -0.01369 -0.00004 -0.00071
Rb7 0.00028 0.00006 -0.00005
Rb8 0.00010 -0.00006 -0.00005
Rb9 -0.00003 -0.00003 0.00008
Rb10 0.00060 -0.00005 0.00011
Rb11 0.00073 0.00002 0.00006
Rb12 0.00319 0.00001 -0.00013
Sr1 -0.00003 0.00013 0.00055
Sr2 0.00036 0.00290 0.00186
Sr3 0.00018 -0.00018 0.00013
Sr4 0.00022 -0.00256 0.00135
Cd1 0.00078 -0.00242 0.00239
Cd2 -0.00015 0.00238 -0.00157
Cd3 -0.00020 0.00008 0.00079
Cd4 0.00079 0.00240 -0.00253

Rb6 moved by -0.01500 -0.00003 -0.00002; energy -133003.364561
Cl1 0.00002 -0.00001 -0.00015
Cl2 -0.00004 -0.00075 0.00017
Cl3 0.00000 -0.00069 -0.00007
Cl4 0.00000 -0.00017 -0.00042
Cl5 -0.00001 -0.00001 -0.00017
Cl6 -0.00148 0.00003 -0.00001
Cl7 -0.00327 0.00294 0.00074
Cl8 -0.00219 0.00009 -0.00002
Cl9 0.00005 -0.00037 0.00021
Cl10 -0.00007 0.00050 -0.00096
Cl11 0.00003 -0.00004 0.00002
Cl12 -0.00051 -0.00036 0.00055
Cl13 -0.00171 0.00022 0.00020
Cl14 0.00001 0.00001 -0.00002
Cl15 0.00109 0.00163 -0.00009
Cl16 -0.00007 0.00027 -0.00031
Cl17 -0.00002 0.00018 0.00012
Cl18 -0.00165 -0.00013 0.00025
Cl19 -0.00008 -0.00002 -0.00022
Cl20 -0.00002 0.00090 -0.00013
Cl21 -0.00005 0.00087 0.00019
Cl22 0.00003 0.00024 0.00013
Cl23 0.00002 0.00005 0.00004
Cl24 0.00143 -0.00003 -0.00002
Cl25 -0.00349 -0.00304 -0.00044
Cl26 0.00199 0.00000 -0.00003
Cl27 0.00018 0.00025 -0.00054
Cl28 0.00049 -0.00005 0.00160
Cl29 0.00005 0.00007 -0.00023
Cl30 0.00030 0.00036 -0.00113
Cl31 0.00069 0.00003 -0.00001
Cl32 -0.00008 0.00005 -0.00014
Cl33 0.00115 -0.00166 0.00018
Cl34 -0.00016 -0.00030 0.00034
Cl35 -0.00010 -0.00028 -0.00065
Cl36 0.00093 0.00010 -0.00004
Ca1 -0.00087 0.00239 0.00236
Ca2 -0.00072 -0.00240 -0.00183
Ca3 0.00003 -0.00008 0.00038
Ca4 -0.00030 0.00241 0.00153
Rb1 0.00042 -0.00006 -0.00016
Rb2 0.00009 -0.00009 0.00002
Rb3 0.00016 0.00007 0.00015
Rb4 0.00071 0.00001 0.00018
Rb5 0.00072 0.00001 0.00011
Rb6 0.01373 -0.00046 0.00040
Rb7 -0.00037 0.00002 -0.00017
Rb8 0.00003 -0.00007 0.00000
Rb9 -0.00019 -0.00001 0.00012
Rb10 -0.00077 -0.00008 0.00011
Rb11 -0.00067 0.00008 0.00003
Rb12 -0.00323 0.00003 -0.00017
Sr1 -0.00023 0.00013 0.00007
Sr2 -0.00043 -0.00300 -0.00188
Sr3 0.00006 -0.00013 0.00077
Sr4 -0.00037 0.00263 -0.00201
Cd1 -0.00050 0.00261 -0.00237
Cd2 0.00002 -0.00247 0.00108
Cd3 -0.00003 0.00009 -0.00004
Cd4 -0.00079 -0.00252 0.00238

Rb6 moved by 0.00651 0.01351 0.00001; energy -133003.364484
Cl1 0.00003 -0.00029 -0.00017
Cl2 0.00039 -0.00142 0.00003
Cl3 0.00040 -0.00086 0.00002
Cl4 0.00005 0.00021 -0.00001
Cl5 0.00004 -0.00002 -0.00006
Cl6 0.00051 -0.00065 -0.00162
Cl7 -0.00110 0.00282 0.00046
Cl8 0.00071 -0.00042 0.00145
Cl9 0.00019 0.00001 -0.00002
Cl10 -0.00005 0.00195 0.00045
Cl11 0.00004 0.00026 -0.00011
Cl12 -0.00002 0.00259 -0.00026
Cl13 0.00082 0.00451 0.00204
Cl14 -0.00005 0.00000 0.00003
Cl15 -0.00169 -0.00144 0.00043
Cl16 -0.00010 -0.00015 0.00085
Cl17 0.00004 -0.00014 -0.00092
Cl18 0.00025 0.00414 -0.00199
Cl19 -0.00008 -0.00025 -0.00014
Cl20 -0.00045 -0.00194 0.00027
Cl21 -0.00047 -0.00191 -0.00004
Cl22 -0.00021 -0.00008 -0.00088
Cl23 0.00002 0.00008 0.00000
Cl24 -0.00055 0.00002 -0.00039
Cl25 0.00432 0.00563 0.00076
Cl26 -0.00072 -0.00004 0.00032
Cl27 -0.00004 -0.00008 0.00030
Cl28 -0.00009 0.00191 -0.00057
Cl29 0.00004 0.00033 -0.00002
Cl30 0.00002 0.00216 0.00057
Cl31 -0.00049 0.00005 -0.00029
Cl32 -0.00011 0.00001 -0.00009
Cl33 0.00071 -0.00008 0.00016
Cl34 0.00016 0.00007 0.00036
Cl35 0.00018 0.00006 -0.00067
Cl36 -0.00027 -0.00007 0.00036
Ca1 -0.00147 -0.00087 0.00154
Ca2 0.00223 0.00157 0.00370
Ca3 -0.00006 -0.00010 -0.00031
Ca4 -0.00251 -0.00069 0.00141
Rb1 -0.00009 0.00229 0.00000
Rb2 0.00010 0.00044 0.00014
Rb3 0.00004 0.00058 -0.00010
Rb4 -0.00021 -0.00068 0.00005
Rb5 -0.00034 -0.00074 -0.00007
Rb6 -0.00588 -0.02381 -0.00162
Rb7 0.00006 0.00201 -0.00006
Rb8 0.00004 0.00037 -0.00020
Rb9 -0.00008 0.00050 0.00022
Rb10 0.00020 -0.00033 0.00008
Rb11 0.00036 -0.00023 0.00001
Rb12 0.00141 -0.00120 -0.00007
Sr1 -0.00009 0.00012 0.00040
Sr2 0.00299 0.00216 0.00323
Sr3 0.00016 -0.00015 0.00021
Sr4 -0.00227 -0.00038 -0.00164
Cd1 -0.00145 -0.00064 -0.00157
Cd2 0.00237 0.00146 -0.00271
Cd3 -0.00016 0.00008 0.00046
Cd4 0.00220 0.00129 -0.00368

Rb6 moved by -0.00651 -0.01351 -0.00001; energy -133003.364485
Cl1 0.00001 0.00031 -0.00020
Cl2 -0.00048 0.00139 -0.00005
Cl3 -0.00042 0.00101 0.00014
Cl4 -0.00019 -0.00012 0.00019
Cl5 0.00000 -0.00001 -0.00027
Cl6 -0.00058 0.00073 0.00157
Cl7 0.00091 -0.00274 -0.00011
Cl8 -0.00104 0.00051 -0.00141
Cl9 -0.00012 -0.00025 -0.00037
Cl10 0.00003 -0.00203 -0.00026
Cl11 0.00004 -0.00034 -0.00007
Cl12 -0.00014 -0.00242 0.00022
Cl13 -0.00072 -0.00474 -0.00219
Cl14 0.00001 0.00002 -0.00003
Cl15 0.00180 0.00142 -0.00001
Cl16 0.00015 0.00015 -0.00089
Cl17 0.00019 0.00005 0.00051
Cl18 -0.00002 -0.00438 0.00234
Cl19 -0.00009 0.00023 -0.00021
Cl20 0.00040 0.00211 -0.00013
Cl21 0.00040 0.00207 0.00019
Cl22 0.00014 0.00013 0.00020
Cl23 0.00003 0.00002 0.00006
Cl24 0.00064 -0.00003 0.00036
Cl25 -0.00401 -0.00514 -0.00063
Cl26 0.00092 0.00004 -0.00037
Cl27 0.00032 0.00009 -0.00063
Cl28 0.00018 -0.00198 0.00078
Cl29 0.00005 -0.00019 -0.00019
Cl30 0.00000 -0.00211 -0.00047
Cl31 0.00026 0.00003 0.00035
Cl32 -0.00009 0.00009 -0.00018
Cl33 -0.00076 -0.00005 0.00028
Cl34 -0.00021 -0.00023 -0.00038
Cl35 -0.00021 -0.00012 0.00012
Cl36 0.00028 0.00010 -0.00026
Ca1 0.00164 0.00075 -0.00167
Ca2 -0.00198 -0.00168 -0.00294
Ca3 -0.00002 -0.00009 0.00024
Ca4 0.00262 0.00043 -0.00149
Rb1 0.00012 -0.00224 -0.00024
Rb2 0.00001 -0.00053 -0.00011
Rb3 0.00016 -0.00046 0.00037
Rb4 0.00033 0.00071 0.00021
Rb5 0.00034 0.00071 0.00014
Rb6 0.00553 0.02381 0.00131
Rb7 -0.00014 -0.00194 -0.00016
Rb8 0.00009 -0.00050 0.00016
Rb9 -0.00014 -0.00054 -0.00002
Rb10 -0.00037 0.00020 0.00014
Rb11 -0.00030 0.00034 0.00007
Rb12 -0.00146 0.00124 -0.00023
Sr1 -0.00017 0.00014 0.00022
Sr2 -0.00310 -0.00224 -0.00327
Sr3 0.00008 -0.00016 0.00069
Sr4 0.00214 0.00048 0.00097
Cd1 0.00173 0.00080 0.00162
Cd2 -0.00253 -0.00153 0.00223
Cd3 -0.00007 0.00009 0.00029
Cd4 -0.00217 -0.00143 0.00351

Rb6 moved by 0.00474 0.00006 0.01423; energy -133003.364567
Cl1 0.00000 0.00008 -0.00073
Cl2 -0.00004 0.00007 0.00019
Cl3 0.00000 0.00044 0.00038
Cl4 0.00004 -0.00014 -0.00068
Cl5 0.00003 0.00004 -0.00077
Cl6 0.00033 -0.00159 -0.00084
Cl7 0.00096 -0.00094 0.00282
Cl8 0.00046 0.00147 -0.00045
Cl9 -0.00015 0.00016 -0.00154
Cl10 0.00099 0.00008 0.00064
Cl11 -0.00002 -0.00009 -0.00076
Cl12 -0.00058 0.00087 0.00053
Cl13 0.00050 0.00236 0.00272
Cl14 -0.00002 0.00004 -0.00053
Cl15 -0.00013 -0.00049 0.00250
Cl16 0.00013 0.00022 -0.00114
Cl17 -0.00001 -0.00038 -0.00121
Cl18 0.00103 -0.00244 0.00287
Cl19 -0.00008 0.00002 -0.00067
Cl20 -0.00001 -0.00030 0.00046
Cl21 0.00002 -0.00005 0.00031
Cl22 -0.00019 -0.00024 -0.00144
Cl23 -0.00003 -0.00001 -0.00062
Cl24 -0.00039 -0.00039 0.00048
Cl25 0.00109 0.00117 0.00297
Cl26 -0.00053 0.00037 0.00037
Cl27 0.00032 0.00016 -0.00115
Cl28 -0.00144 -0.00028 -0.00053
Cl29 0.00013 0.00003 -0.00073
Cl30 0.00103 0.00047 0.00061
Cl31 -0.00038 -0.00032 0.00005
Cl32 -0.00011 0.00005 -0.00067
Cl33 -0.00034 0.00045 0.00211
Cl34 -0.00016 0.00028 -0.00107
Cl35 0.00015 -0.00021 -0.00111
Cl36 -0.00036 0.00035 0.00013
Ca1 -0.00148 0.00153 -0.00115
Ca2 0.00202 0.00280 0.00056
Ca3 -0.00011 -0.00010 0.00133
Ca4 -0.00166 0.00089 -0.00053
Rb1 -0.00015 -0.00003 -0.00109
Rb2 0.00005 0.00015 0.00064
Rb3 0.00009 -0.00023 0.00071
Rb4 -0.00016 0.00007 0.00193
Rb5 -0.00026 -0.00001 0.00190
Rb6 -0.00480 -0.00118 -0.01195
Rb7 0.00011 -0.00001 -0.00140
Rb8 0.00009 -0.00022 0.00044
Rb9 -0.00009 0.00005 0.00052
Rb10 0.00014 -0.00005 0.00097
Rb11 0.00025 0.00008 0.00092
Rb12 0.00098 0.00009 -0.00186
Sr1 0.00003 0.00016 0.00188
Sr2 0.00214 0.00313 0.00051
Sr3 0.00005 -0.00014 0.00191
Sr4 0.00187 -0.00291 0.00023
Cd1 0.00199 -0.00291 0.00022
Cd2 -0.00188 -0.00121 -0.00072
Cd3 -0.00006 0.00007 0.00203
Cd4 -0.00140 -0.00138 -0.00151

Rb6 moved by -0.00474 -0.00006 -0.01423; energy -133003.364571
Cl1 0.00004 -0.00006 0.00036
Cl2 -0.00005 -0.00009 -0.00020
Cl3 -0.00002 -0.00029 -0.00022
Cl4 -0.00018 0.00023 0.00086
Cl5 0.00001 -0.00007 0.00044
Cl6 -0.00040 0.00164 0.00080
Cl7 -0.00108 0.00095 -0.00247
Cl8 -0.00080 -0.00140 0.00047
Cl9 0.00023 -0.00041 0.00115
Cl10 -0.00100 -0.00014 -0.00043
Cl11 0.00010 0.00001 0.00058
Cl12 0.00033 -0.00071 -0.00068
Cl13 -0.00042 -0.00242 -0.00273
Cl14 -0.00003 -0.00001 0.00053
Cl15 0.00023 0.00046 -0.00208
Cl16 -0.00008 -0.00022 0.00111
Cl17 0.00023 0.00029 0.00080
Cl18 -0.00081 0.00233 -0.00264
Cl19 -0.00009 -0.00004 0.00031
Cl20 -0.00004 0.00048 -0.00033
Cl21 -0.00009 0.00021 -0.00015
Cl22 0.00012 0.00029 0.00076
Cl23 0.00007 0.00011 0.00068
Cl24 0.00048 0.00037 -0.00051
Cl25 -0.00116 -0.00111 -0.00287
Cl26 0.00075 -0.00038 -0.00043
Cl27 -0.00004 -0.00015 0.00082
Cl28 0.00157 0.00019 0.00081
Cl29 -0.00004 0.00011 0.00052
Cl30 -0.00101 -0.00044 -0.00053
Cl31 0.00015 0.00041 0.00000
Cl32 -0.00009 0.00004 0.00039
Cl33 0.00029 -0.00057 -0.00167
Cl34 0.00011 -0.00043 0.00105
Cl35 -0.00019 0.00015 0.00055
Cl36 0.00037 -0.00032 -0.00002
Ca1 0.00165 -0.00163 0.00101
Ca2 -0.00178 -0.00288 0.00015
Ca3 0.00002 -0.00008 -0.00139
Ca4 0.00176 -0.00116 0.00046
Rb1 0.00019 0.00006 0.00085
Rb2 0.00006 -0.00024 -0.00062
Rb3 0.00010 0.00035 -0.00044
Rb4 0.00028 -0.00005 -0.00170
Rb5 0.00026 -0.00002 -0.00181
Rb6 0.00489 0.00143 0.01166
Rb7 -0.00019 0.00008 0.00118
Rb8 0.00004 0.00008 -0.00048
Rb9 -0.00013 -0.00009 -0.00031
Rb10 -0.00031 -0.00008 -0.00075
Rb11 -0.00018 0.00002 -0.00083
Rb12 -0.00103 -0.00005 0.00156
Sr1 -0.00029 0.00010 -0.00127
Sr2 -0.00224 -0.00325 -0.00051
Sr3 0.00019 -0.00017 -0.00102
Sr4 -0.00199 0.00296 -0.00091
Cd1 -0.00172 0.00311 -0.00017
Cd2 0.00173 0.00113 0.00020
Cd3 -0.00016 0.00011 -0.00128
Cd4 0.00142 0.00124 0.00139

Rb7 moved by 0.01500 0.00003 0.00002; energy -133003.364609
Cl1 0.00002 0.00000 -0.00007
Cl2 -0.00025 0.00041 0.00109
Cl3 0.00096 0.00013 0.00000
Cl4 -0.00002 0.00030 -0.00034
Cl5 0.00002 0.00000 -0.00015
Cl6 -0.00111 0.00000 -0.00004
Cl7 -0.00114 0.00165 0.00055
Cl8 -0.00154 0.00003 0.00002
Cl9 0.00008 0.00010 0.00013
Cl10 0.00010 0.00063 0.00004
Cl11 0.00002 -0.00003 -0.00005
Cl12 0.00001 0.00066 0.00009
Cl13 0.00164 0.00021 -0.00015
Cl14 -0.00006 0.00002 0.00003
Cl15 -0.00095 0.00151 0.00039
Cl16 0.00013 0.00029 0.00039
Cl17 0.00024 0.00014 -0.00053
Cl18 0.00191 -0.00013 -0.00008
Cl19 -0.00011 -0.00002 -0.00029
Cl20 -0.00002 -0.00042 -0.00084
Cl21 0.00128 0.00041 -0.00032
Cl22 0.00004 -0.00019 0.00014
Cl23 0.00000 0.00005 0.00005
Cl24 0.00192 -0.00004 -0.00004
Cl25 -0.00110 -0.00162 -0.00036
Cl26 0.00197 0.00005 -0.00001
Cl27 0.00022 -0.00023 -0.00050
Cl28 0.00013 -0.00074 0.00018
Cl29 0.00003 0.00008 -0.00012
Cl30 0.00008 -0.00053 -0.00003
Cl31 -0.00084 0.00002 0.00006
Cl32 -0.00011 0.00004 -0.00012
Cl33 -0.00116 -0.00164 0.00035
Cl34 0.00009 -0.00031 -0.00034
Cl35 0.00008 -0.00025 0.00010
Cl36 -0.00104 0.00010 0.00014
Ca1 0.00055 -0.00284 0.00192
Ca2 0.00068 0.00279 -0.00179
Ca3 0.00004 -0.00010 0.00033
Ca4 0.00024 0.00205 -0.00153
Rb1 0.00327 0.00004 -0.00008
Rb2 0.00062 -0.00001 -0.00014
Rb3 0.00070 0.00005 0.00006
Rb4 0.00008 0.00002 0.00011
Rb5 0.00000 -0.00006 0.00002
Rb6 0.00033 -0.00006 -0.00012
Rb7 -0.00732 -0.00026 -0.00031
Rb8 -0.00066 -0.00005 0.00005
Rb9 -0.00082 -0.00003 0.00005
Rb10 -0.00014 -0.00006 0.00009
Rb11 -0.00001 0.00001 0.00002
Rb12 -0.00008 0.00001 -0.00011
Sr1 -0.00003 0.00015 0.00054
Sr2 0.00027 -0.00259 0.00174
Sr3 0.00018 -0.00016 0.00010
Sr4 0.00037 0.00285 0.00141
Cd1 0.00026 -0.00223 -0.00192
Cd2 0.00001 -0.00259 -0.00160
Cd3 -0.00005 0.00009 -0.00002
Cd4 0.00002 0.00227 0.00176

Rb7 moved by -0.01500 -0.00003 -0.00002; energy -133003.364610
Cl1 0.00002 0.00002 -0.00030
Cl2 0.00022 -0.00043 -0.00114
Cl3 -0.00089 0.00002 0.00025
Cl4 -0.00012 -0.00021 0.00051
Cl5 0.00002 -0.00003 -0.00018
Cl6 0.00103 0.00006 -0.00002
Cl7 0.00104 -0.00162 -0.00020
Cl8 0.00120 0.00003 0.00002
Cl9 -0.00001 -0.00034 -0.00053
Cl10 -0.00010 -0.00069 0.00014
Cl11 0.00006 -0.00005 -0.00013
Cl12 -0.00014 -0.00049 -0.00011
Cl13 -0.00156 -0.00018 0.00021
Cl14 0.00002 0.00001 -0.00003
Cl15 0.00105 -0.00156 0.00004
Cl16 -0.00008 -0.00029 -0.00043
Cl17 -0.00002 -0.00023 0.00011
Cl18 -0.00169 0.00013 0.00023
Cl19 -0.00006 -0.00001 -0.00006
Cl20 -0.00009 0.00059 0.00092
Cl21 -0.00146 -0.00024 0.00059
Cl22 -0.00011 0.00024 -0.00082
Cl23 0.00004 0.00006 0.00001
Cl24 -0.00183 0.00005 -0.00001
Cl25 0.00101 0.00169 0.00047
Cl26 -0.00176 -0.00004 -0.00002
Cl27 0.00006 0.00024 0.00016
Cl28 -0.00005 0.00066 0.00003
Cl29 0.00007 0.00007 -0.00008
Cl30 -0.00007 0.00056 0.00014
Cl31 0.00060 0.00006 -0.00001
Cl32 -0.00009 0.00006 -0.00015
Cl33 0.00110 0.00150 0.00008
Cl34 -0.00014 0.00015 0.00032
Cl35 -0.00011 0.00019 -0.00066
Cl36 0.00105 -0.00008 -0.00004
Ca1 -0.00039 0.00273 -0.00202
Ca2 -0.00044 -0.00291 0.00253
Ca3 -0.00012 -0.00008 -0.00039
Ca4 -0.00016 -0.00231 0.00143
Rb1 -0.00323 -0.00001 -0.00016
Rb2 -0.00052 -0.00008 0.00016
Rb3 -0.00051 0.00007 0.00020
Rb4 0.00005 0.00000 0.00014
Rb5 0.00000 0.00003 0.00006
Rb6 -0.00031 0.00002 -0.00022
Rb7 0.00728 0.00035 -0.00005
Rb8 0.00079 -0.00008 -0.00010
Rb9 0.00060 -0.00001 0.00015
Rb10 -0.00003 -0.00007 0.00012
Rb11 0.00007 0.00009 0.00006
Rb12 0.00004 0.00003 -0.00019
Sr1 -0.00023 0.00012 0.00008
Sr2 -0.00034 0.00252 -0.00176
Sr3 0.00006 -0.00015 0.00079
Sr4 -0.00051 -0.00275 -0.00207
Cd1 0.00000 0.00239 0.00193
Cd2 -0.00014 0.00253 0.00110
Cd3 -0.00018 0.00008 0.00077
Cd4 0.00001 -0.00242 -0.00191

Rb7 moved by 0.00651 0.01351 0.00001; energy -133003.364506
Cl1 0.00002 0.00036 -0.00016
Cl2 -0.00020 0.00225 0.00053
Cl3 0.00041 0.00228 0.00005
Cl4 0.00015 0.00015 0.00038
Cl5 0.00003 0.00000 -0.00016
Cl6 -0.00050 0.00008 0.00030
Cl7 0.00092 0.00014 0.00007
Cl8 -0.00076 0.00005 -0.00027
Cl9 0.00026 0.00000 -0.00061
Cl10 0.00061 -0.00141 0.00008
Cl11 0.00003 -0.00036 -0.00008
Cl12 0.00043 -0.00115 -0.00001
Cl13 0.00068 0.00475 -0.00248
Cl14 -0.00002 -0.00002 0.00000
Cl15 0.00084 -0.00005 0.00023
Cl16 0.00023 0.00018 -0.00056
Cl17 0.00029 0.00004 0.00021
Cl18 0.00152 0.00354 0.00147
Cl19 -0.00010 0.00024 -0.00025
Cl20 0.00003 0.00197 -0.00025
Cl21 0.00046 0.00254 0.00001
Cl22 -0.00017 0.00001 0.00041
Cl23 -0.00001 0.00003 0.00000
Cl24 0.00089 0.00313 -0.00148
Cl25 -0.00196 -0.00134 -0.00042
Cl26 0.00092 0.00341 0.00212
Cl27 -0.00003 -0.00007 -0.00081
Cl28 -0.00044 -0.00161 0.00017
Cl29 0.00004 -0.00020 -0.00012
Cl30 -0.00043 -0.00177 -0.00002
Cl31 -0.00042 -0.00001 0.00036
Cl32 -0.00011 0.00004 -0.00015
Cl33 -0.00176 -0.00148 0.00037
Cl34 -0.00011 -0.00021 -0.00067
Cl35 -0.00012 -0.00009 0.00045
Cl36 -0.00059 0.00005 -0.00016
Ca1 -0.00228 -0.00066 -0.00135
Ca2 0.00304 0.00139 -0.00280
Ca3 -0.00002 -0.00011 0.00018
Ca4 0.00265 0.00135 -0.00269
Rb1 0.00141 -0.00113 -0.00016
Rb2 0.00027 -0.00029 -0.00001
Rb3 0.00037 -0.00022 0.00012
Rb4 0.00006 0.00045 0.00000
Rb5 0.00001 0.00045 0.00023
Rb6 0.00016 0.00194 -0.00020
Rb7 -0.00343 -0.02184 0.00120
Rb8 -0.00022 -0.00070 0.00002
Rb9 -0.00043 -0.00082 0.00014
Rb10 -0.00010 0.00040 0.00033
Rb11 0.00000 0.00058 -0.00023
Rb12 -0.00008 0.00224 -0.00008
Sr1 -0.00007 0.00016 0.00041
Sr2 -0.00257 -0.00037 -0.00148
Sr3 0.00012 -0.00016 0.00038
Sr4 0.00260 0.00203 0.00258
Cd1 -0.00192 -0.00070 0.00101
Cd2 -0.00261 -0.00082 0.00105
Cd3 -0.00008 0.00009 0.00024
Cd4 0.00210 0.00129 0.00252

Rb7 moved by -0.00651 -0.01351 -0.00001; energy -133003.364506
Cl1 0.00003 -0.00034 -0.00021
Cl2 0.00012 -0.00227 -0.00055
Cl3 -0.00041 -0.00212 0.00013
Cl4 -0.00028 -0.00006 -0.00021
Cl5 0.00001 -0.00003 -0.00017
Cl6 0.00043 -0.00002 -0.00035
Cl7 -0.00103 -0.00013 0.00027
Cl8 0.00043 0.00001 0.00031
Cl9 -0.00019 -0.00025 0.00022
Cl10 -0.00061 0.00135 0.00010
Cl11 0.00004 0.00028 -0.00010
Cl12 -0.00057 0.00132 -0.00002
Cl13 -0.00061 -0.00441 0.00232
Cl14 -0.00003 0.00006 -0.00001
Cl15 -0.00075 0.00003 0.00020
Cl16 -0.00018 -0.00017 0.00052
Cl17 -0.00007 -0.00014 -0.00062
Cl18 -0.00130 -0.00329 -0.00116
Cl19 -0.00008 -0.00027 -0.00011
Cl20 -0.00009 -0.00181 0.00038
Cl21 -0.00055 -0.00238 0.00016
Cl22 0.00010 0.00004 -0.00109
Cl23 0.00005 0.00008 0.00006
Cl24 -0.00079 -0.00334 0.00161
Cl25 0.00189 0.00139 0.00054
Cl26 -0.00070 -0.00359 -0.00234
Cl27 0.00032 0.00008 0.00048
Cl28 0.00052 0.00153 0.00003
Cl29 0.00006 0.00034 -0.00008
Cl30 0.00044 0.00180 0.00013
Cl31 0.00019 0.00009 -0.00031
Cl32 -0.00009 0.00006 -0.00012
Cl33 0.00169 0.00135 0.00006
Cl34 0.00006 0.00006 0.00065
Cl35 0.00009 0.00004 -0.00100
Cl36 0.00059 -0.00002 0.00027
Ca1 0.00245 0.00059 0.00123
Ca2 -0.00284 -0.00150 0.00356
Ca3 -0.00007 -0.00008 -0.00025
Ca4 -0.00254 -0.00161 0.00257
Rb1 -0.00137 0.00117 -0.00008
Rb2 -0.00016 0.00021 0.00003
Rb3 -0.00018 0.00034 0.00015
Rb4 0.00006 -0.00042 0.00024
Rb5 -0.00001 -0.00048 -0.00015
Rb6 -0.00015 -0.00197 -0.00013
Rb7 0.00336 0.02178 -0.00140
Rb8 0.00035 0.00056 -0.00007
Rb9 0.00021 0.00077 0.00007
Rb10 -0.00007 -0.00053 -0.00012
Rb11 0.00006 -0.00047 0.00032
Rb12 0.00004 -0.00222 -0.00022
Sr1 -0.00019 0.00010 0.00021
Sr2 0.00248 0.00028 0.00148
Sr3 0.00013 -0.00015 0.00052
Sr4 -0.00271 -0.00195 -0.00321
Cd1 0.00220 0.00089 -0.00097
Cd2 0.00246 0.00073 -0.00156
Cd3 -0.00015 0.00009 0.00051
Cd4 -0.00209 -0.00142 -0.00269

Rb7 moved by 0.00474 0.00006 0.01423; energy -133003.364516
Cl1 0.00008 0.00007 -0.00085
Cl2 0.00117 -0.00032 0.00027
Cl3 -0.00005 0.00020 0.00121
Cl4 -0.00025 0.00037 -0.00118
Cl5 0.00003 -0.00001 -0.00077
Cl6 -0.00042 0.00045 0.00011
Cl7 -0.00038 0.00047 0.00301
Cl8 -0.00066 -0.00036 0.00016
Cl9 0.00023 -0.00032 -0.00155
Cl10 0.00000 0.00024 0.00027
Cl11 0.00004 -0.00009 -0.00062
Cl12 0.00004 0.00024 0.00026
Cl13 0.00051 -0.00216 0.00272
Cl14 -0.00002 0.00001 -0.00055
Cl15 -0.00016 0.00044 0.00258
Cl16 0.00014 -0.00020 -0.00121
Cl17 -0.00002 0.00028 -0.00129
Cl18 0.00102 0.00151 0.00227
Cl19 -0.00018 0.00002 -0.00091
Cl20 -0.00119 -0.00057 0.00004
Cl21 0.00031 -0.00012 0.00148
Cl22 0.00016 0.00021 -0.00142
Cl23 0.00000 0.00005 -0.00056
Cl24 0.00060 -0.00176 0.00258
Cl25 -0.00040 -0.00045 0.00260
Cl26 0.00070 0.00241 0.00323
Cl27 -0.00001 -0.00032 -0.00168
Cl28 0.00018 -0.00025 0.00033
Cl29 0.00005 0.00004 -0.00068
Cl30 -0.00002 -0.00017 0.00022
Cl31 -0.00034 0.00039 0.00002
Cl32 -0.00011 0.00007 -0.00070
Cl33 -0.00027 -0.00054 0.00228
Cl34 -0.00015 -0.00043 -0.00109
Cl35 0.00016 0.00017 -0.00121
Cl36 -0.00039 -0.00037 0.00012
Ca1 0.00248 -0.00328 0.00034
Ca2 -0.00208 -0.00159 -0.00029
Ca3 0.00013 -0.00011 0.00178
Ca4 -0.00176 -0.00119 -0.00047
Rb1 0.00102 -0.00008 -0.00189
Rb2 0.00021 -0.00006 0.00096
Rb3 0.00027 0.00005 0.00107
Rb4 0.00008 -0.00006 0.00067
Rb5 0.00002 0.00014 0.00057
Rb6 0.00017 0.00001 -0.00146
Rb7 -0.00249 0.00132 -0.01996
Rb8 -0.00017 -0.00011 0.00183
Rb9 -0.00038 -0.00006 0.00207
Rb10 -0.00011 0.00017 0.00073
Rb11 -0.00001 -0.00015 0.00067
Rb12 -0.00009 0.00013 -0.00154
Sr1 0.00004 0.00017 0.00196
Sr2 0.00215 -0.00300 0.00052
Sr3 0.00003 -0.00014 0.00202
Sr4 0.00199 0.00333 0.00016
Cd1 -0.00185 0.00135 -0.00074
Cd2 -0.00182 0.00117 -0.00081
Cd3 -0.00020 0.00008 0.00201
Cd4 0.00198 0.00270 0.00030

Rb7 moved by -0.00474 -0.00006 -0.01423; energy -133003.364519
Cl1 -0.00004 -0.00004 0.00048
Cl2 -0.00126 0.00029 -0.00031
Cl3 0.00017 -0.00006 -0.00089
Cl4 0.00011 -0.00028 0.00135
Cl5 0.00001 -0.00002 0.00044
Cl6 0.00034 -0.00039 -0.00016
Cl7 0.00027 -0.00046 -0.00266
Cl8 0.00033 0.00043 -0.00013
Cl9 -0.00016 0.00008 0.00115
Cl10 0.00000 -0.00030 -0.00009
Cl11 0.00003 0.00001 0.00045
Cl12 -0.00018 -0.00007 -0.00029
Cl13 -0.00043 0.00234 -0.00274
Cl14 -0.00002 0.00002 0.00054
Cl15 0.00025 -0.00047 -0.00216
Cl16 -0.00009 0.00020 0.00117
Cl17 0.00025 -0.00038 0.00087
Cl18 -0.00080 -0.00139 -0.00206
Cl19 0.00000 -0.00005 0.00056
Cl20 0.00107 0.00075 0.00001
Cl21 -0.00041 0.00029 -0.00129
Cl22 -0.00023 -0.00016 0.00075
Cl23 0.00005 0.00006 0.00063
Cl24 -0.00051 0.00163 -0.00253
Cl25 0.00032 0.00051 -0.00250
Cl26 -0.00048 -0.00258 -0.00340
Cl27 0.00029 0.00033 0.00135
Cl28 -0.00010 0.00017 -0.00011
Cl29 0.00005 0.00010 0.00047
Cl30 0.00003 0.00020 -0.00012
Cl31 0.00011 -0.00031 0.00003
Cl32 -0.00009 0.00003 0.00043
Cl33 0.00022 0.00043 -0.00184
Cl34 0.00010 0.00028 0.00108
Cl35 -0.00020 -0.00022 0.00065
Cl36 0.00040 0.00039 -0.00001
Ca1 -0.00229 0.00315 -0.00046
Ca2 0.00230 0.00148 0.00099
Ca3 -0.00021 -0.00007 -0.00185
Ca4 0.00185 0.00092 0.00040
Rb1 -0.00099 0.00012 0.00165
Rb2 -0.00009 -0.00002 -0.00094
Rb3 -0.00008 0.00007 -0.00080
Rb4 0.00004 0.00009 -0.00042
Rb5 -0.00002 -0.00017 -0.00050
Rb6 -0.00015 -0.00004 0.00112
Rb7 0.00234 -0.00120 0.01971
Rb8 0.00030 -0.00003 -0.00185
Rb9 0.00016 0.00001 -0.00189
Rb10 -0.00006 -0.00030 -0.00051
Rb11 0.00008 0.00025 -0.00058
Rb12 0.00004 -0.00010 0.00124
Sr1 -0.00031 0.00009 -0.00134
Sr2 -0.00225 0.00295 -0.00052
Sr3 0.00022 -0.00017 -0.00113
Sr4 -0.00210 -0.00321 -0.00083
Cd1 0.00213 -0.00118 0.00078
Cd2 0.00168 -0.00125 0.00029
Cd3 -0.00002 0.00009 -0.00126
Cd4 -0.00198 -0.00287 -0.00043

Rb8 moved by 0.01500 0.00003 0.00002; energy -133003.364519
Cl1 -0.00099 -0.00037 0.00157
Cl2 -0.00004 -0.00001 0.00012
Cl3 0.00129 0.00017 0.00010
Cl4 0.00208 -0.00136 0.00009
Cl5 0.00197 -0.00003 -0.00014
Cl6 -0.00146 0.00003 -0.00003
Cl7 -0.00013 0.00026 0.00072
Cl8 -0.00015 0.00003 0.00004
Cl9 0.00002 -0.00033 0.00023
Cl10 -0.00006 0.00104 0.00012
Cl11 -0.00006 -0.00100 0.00006
Cl12 -0.00005 0.00009 0.00002
Cl13 0.00006 0.00002 0.00000
Cl14 -0.00123 -0.00006 0.00005
Cl15 -0.00003 0.00025 -0.00012
Cl16 0.00259 -0.00216 -0.00037
Cl17 0.00001 -0.00028 -0.00071
Cl18 0.00144 0.00009 -0.00007
Cl19 0.00008 0.00015 -0.00113
Cl20 -0.00001 0.00008 -0.00006
Cl21 -0.00070 0.00035 -0.00160
Cl22 0.00384 0.00343 0.00015
Cl23 -0.00161 0.00006 0.00007
Cl24 0.00149 -0.00008 -0.00012
Cl25 -0.00009 -0.00018 -0.00040
Cl26 0.00010 0.00000 -0.00003
Cl27 0.00014 0.00023 -0.00071
Cl28 -0.00005 -0.00105 0.00004
Cl29 -0.00003 0.00100 -0.00023
Cl30 0.00003 0.00002 0.00002
Cl31 -0.00011 0.00005 0.00003
Cl32 0.00105 0.00010 -0.00012
Cl33 -0.00015 -0.00028 0.00067
Cl34 0.00203 0.00162 -0.00005
Cl35 -0.00010 0.00017 0.00016
Cl36 -0.00150 0.00004 0.00005
Ca1 0.00087 -0.00283 -0.00246
Ca2 0.00117 0.00241 0.00282
Ca3 0.00074 -0.00312 0.00267
Ca4 -0.00006 -0.00013 -0.00036
Rb1 0.00073 0.00005 -0.00011
Rb2 0.00338 -0.00007 -0.00009
Rb3 -0.00041 0.00003 0.00003
Rb4 0.00005 0.00005 0.00011
Rb5 -0.00007 -0.00014 0.00001
Rb6 0.00005 -0.00006 -0.00015
Rb7 -0.00077 0.00006 -0.00011
Rb8 -0.01938 -0.00177 0.00101
Rb9 0.00052 -0.00004 0.00014
Rb10 -0.00002 -0.00005 0.00011
Rb11 -0.00042 0.00014 0.00003
Rb12 0.00000 0.00001 -0.00013
Sr1 0.00078 0.00297 0.00241
Sr2 -0.00015 -0.00004 0.00037
Sr3 0.00109 -0.00263 -0.00170
Sr4 0.00087 0.00286 -0.00255
Cd1 0.00006 0.00007 -0.00045
Cd2 0.00075 -0.00221 0.00179
Cd3 0.00057 0.00243 -0.00216
Cd4 -0.00008 -0.00007 0.00036

Rb8 moved by -0.01500 -0.00003 -0.00002; energy -133003.364517
Cl1 0.00100 0.00040 -0.00194
Cl2 -0.00005 -0.00002 -0.00013
Cl3 -0.00122 -0.00002 -0.00005
Cl4 -0.00214 0.00133 0.00008
Cl5 -0.00194 -0.00001 -0.00019
Cl6 0.00138 0.00004 -0.00001
Cl7 0.00001 -0.00024 -0.00038
Cl8 -0.00018 0.00004 0.00000
Cl9 0.00005 0.00008 -0.00062
Cl10 0.00006 -0.00110 0.00005
Cl11 0.00014 0.00092 -0.00023
Cl12 -0.00009 0.00008 -0.00005
Cl13 0.00001 0.00004 0.00004
Cl14 0.00118 0.00008 -0.00005
Cl15 0.00013 -0.00029 0.00055
Cl16 -0.00264 0.00233 0.00032
Cl17 0.00022 0.00019 0.00030
Cl18 -0.00122 -0.00007 0.00023
Cl19 -0.00015 -0.00017 0.00085
Cl20 -0.00004 0.00009 0.00019
Cl21 0.00060 -0.00019 0.00174
Cl22 -0.00408 -0.00361 -0.00083
Cl23 0.00166 0.00005 -0.00001
Cl24 -0.00140 0.00006 0.00008
Cl25 0.00002 0.00024 0.00051
Cl26 0.00011 -0.00001 -0.00003
Cl27 0.00015 -0.00022 0.00038
Cl28 0.00012 0.00097 0.00016
Cl29 0.00013 -0.00086 0.00002
Cl30 -0.00002 0.00001 0.00008
Cl31 -0.00013 0.00004 0.00002
Cl32 -0.00125 0.00000 -0.00014
Cl33 0.00009 0.00016 -0.00024
Cl34 -0.00204 -0.00166 0.00003
Cl35 0.00006 -0.00023 -0.00071
Cl36 0.00151 -0.00002 0.00005
Ca1 -0.00071 0.00272 0.00234
Ca2 -0.00094 -0.00254 -0.00211
Ca3 -0.00083 0.00291 -0.00272
Ca4 0.00016 -0.00014 0.00028
Rb1 -0.00070 -0.00001 -0.00013
Rb2 -0.00328 -0.00001 0.00011
Rb3 0.00060 0.00009 0.00023
Rb4 0.00008 -0.00002 0.00014
Rb5 0.00007 0.00010 0.00007
Rb6 -0.00003 0.00003 -0.00019
Rb7 0.00068 0.00001 -0.00010
Rb8 0.01952 0.00174 -0.00100
Rb9 -0.00074 0.00000 0.00006
Rb10 -0.00015 -0.00008 0.00010
Rb11 0.00049 -0.00004 0.00006
Rb12 -0.00005 0.00002 -0.00017
Sr1 -0.00105 -0.00269 -0.00179
Sr2 0.00006 -0.00004 -0.00038
Sr3 -0.00084 0.00234 0.00261
Sr4 -0.00102 -0.00276 0.00188
Cd1 0.00022 0.00010 0.00049
Cd2 -0.00089 0.00215 -0.00230
Cd3 -0.00079 -0.00227 0.00292
Cd4 0.00009 -0.00007 -0.00049

Rb8 moved by 0.00651 0.01351 0.00001; energy -133003.364472
Cl1 -0.00041 0.00182 0.00056
Cl2 -0.00005 0.00028 0.00008
Cl3 0.00051 0.00241 0.00014
Cl4 -0.00033 0.00224 0.00000
Cl5 0.00051 -0.00030 0.00131
Cl6 -0.00061 0.00003 -0.00040
Cl7 0.00005 0.00015 0.00005
Cl8 -0.00016 0.00004 0.00012
Cl9 -0.00013 -0.00019 0.00035
Cl10 0.00031 -0.00121 0.00009
Cl11 -0.00033 -0.00210 0.00003
Cl12 -0.00005 -0.00019 0.00003
Cl13 0.00003 0.00005 0.00015
Cl14 -0.00056 -0.00015 -0.00023
Cl15 0.00013 0.00008 0.00033
Cl16 -0.00096 0.00280 0.00034
Cl17 -0.00011 -0.00018 -0.00084
Cl18 0.00090 -0.00053 0.00127
Cl19 -0.00002 0.00235 -0.00064
Cl20 -0.00002 0.00036 0.00004
Cl21 -0.00034 0.00225 -0.00066
Cl22 0.00447 0.00563 0.00020
Cl23 -0.00069 -0.00002 0.00040
Cl24 0.00062 -0.00071 -0.00163
Cl25 -0.00020 -0.00006 -0.00048
Cl26 0.00010 0.00002 -0.00005
Cl27 0.00031 0.00011 0.00008
Cl28 -0.00035 -0.00184 0.00010
Cl29 0.00033 -0.00081 -0.00006
Cl30 0.00002 -0.00026 0.00007
Cl31 -0.00010 0.00005 -0.00010
Cl32 0.00047 -0.00056 -0.00158
Cl33 -0.00022 -0.00017 0.00089
Cl34 0.00268 0.00523 -0.00010
Cl35 0.00008 0.00006 -0.00042
Cl36 -0.00051 -0.00004 0.00029
Ca1 -0.00144 -0.00077 0.00169
Ca2 0.00234 0.00137 0.00388
Ca3 -0.00192 -0.00105 -0.00158
Ca4 -0.00001 -0.00013 -0.00024
Rb1 0.00031 -0.00024 -0.00016
Rb2 0.00154 -0.00128 0.00003
Rb3 -0.00014 -0.00065 0.00002
Rb4 0.00005 0.00052 -0.00010
Rb5 -0.00032 0.00197 0.00007
Rb6 0.00003 0.00039 -0.00031
Rb7 -0.00034 -0.00059 -0.00015
Rb8 -0.00985 -0.02373 0.00018
Rb9 0.00019 -0.00029 0.00010
Rb10 -0.00005 0.00040 0.00015
Rb11 0.00002 0.00238 0.00014
Rb12 -0.00002 0.00047 -0.00001
Sr1 0.00252 0.00220 0.00409
Sr2 -0.00009 -0.00003 0.00011
Sr3 -0.00147 -0.00049 0.00206
Sr4 0.00244 0.00196 -0.00434
Cd1 0.00011 0.00007 -0.00028
Cd2 -0.00127 -0.00058 -0.00196
Cd3 0.00203 0.00153 -0.00316
Cd4 -0.00003 -0.00006 0.00002

Rb8 moved by -0.00651 -0.01351 -0.00001; energy -133003.364473
Cl1 0.00044 -0.00181 -0.00093
Cl2 -0.00004 -0.00031 -0.00009
Cl3 -0.00052 -0.00225 -0.00001
Cl4 0.00026 -0.00222 0.00018
Cl5 -0.00049 0.00024 -0.00163
Cl6 0.00053 0.00003 0.00035
Cl7 -0.00017 -0.00013 0.00029
Cl8 -0.00018 0.00003 -0.00008
Cl9 0.00020 -0.00005 -0.00075
Cl10 -0.00031 0.00115 0.00009
Cl11 0.00041 0.00202 -0.00021
Cl12 -0.00008 0.00036 -0.00006
Cl13 0.00004 0.00001 -0.00011
Cl14 0.00051 0.00019 0.00022
Cl15 -0.00003 -0.00011 0.00010
Cl16 0.00094 -0.00273 -0.00038
Cl17 0.00033 0.00009 0.00042
Cl18 -0.00067 0.00056 -0.00111
Cl19 -0.00013 -0.00236 0.00030
Cl20 -0.00003 -0.00019 0.00009
Cl21 0.00025 -0.00209 0.00081
Cl22 -0.00495 -0.00603 -0.00088
Cl23 0.00074 0.00012 -0.00033
Cl24 -0.00054 0.00069 0.00161
Cl25 0.00013 0.00012 0.00059
Cl26 0.00011 -0.00003 -0.00001
Cl27 -0.00003 -0.00010 -0.00041
Cl28 0.00043 0.00176 0.00011
Cl29 -0.00023 0.00095 -0.00015
Cl30 -0.00001 0.00030 0.00004
Cl31 -0.00014 0.00003 0.00015
Cl32 -0.00066 0.00067 0.00130
Cl33 0.00016 0.00006 -0.00045
Cl34 -0.00245 -0.00487 0.00008
Cl35 -0.00012 -0.00011 -0.00013
Cl36 0.00051 0.00007 -0.00019
Ca1 0.00162 0.00069 -0.00180
Ca2 -0.00213 -0.00148 -0.00319
Ca3 0.00184 0.00088 0.00151
Ca4 0.00011 -0.00014 0.00016
Rb1 -0.00028 0.00027 -0.00008
Rb2 -0.00143 0.00119 -0.00001
Rb3 0.00033 0.00078 0.00025
Rb4 0.00008 -0.00049 0.00035
Rb5 0.00032 -0.00199 0.00001
Rb6 -0.00001 -0.00042 -0.00003
Rb7 0.00025 0.00066 -0.00006
Rb8 0.01009 0.02354 -0.00022
Rb9 -0.00041 0.00024 0.00010
Rb10 -0.00011 -0.00053 0.00006
Rb11 0.00005 -0.00229 -0.00006
Rb12 -0.00003 -0.00043 -0.00029
Sr1 -0.00276 -0.00193 -0.00343
Sr2 0.00000 -0.00005 -0.00012
Sr3 0.00172 0.00017 -0.00117
Sr4 -0.00255 -0.00187 0.00363
Cd1 0.00017 0.00010 0.00032
Cd2 0.00112 0.00050 0.00146
Cd3 -0.00227 -0.00136 0.00394
Cd4 0.00004 -0.00007 -0.00016

Rb8 moved by 0.00474 0.00006 0.01423; energy -133003.364609
Cl1 0.00111 0.00023 0.00009
Cl2 0.00003 -0.00005 -0.00057
Cl3 -0.00002 -0.00001 0.00169
Cl4 0.00053 -0.00025 0.00270
Cl5 0.00110 0.00146 -0.00073
Cl6 -0.00034 -0.00034 0.00038
Cl7 0.00006 -0.00013 -0.00065
Cl8 -0.00018 0.00009 -0.00055
Cl9 0.00022 -0.00003 -0.00121
Cl10 0.00002 0.00014 0.00040
Cl11 0.00012 -0.00026 0.00023
Cl12 -0.00006 0.00013 -0.00049
Cl13 0.00008 0.00010 -0.00056
Cl14 -0.00052 -0.00034 0.00061
Cl15 -0.00013 0.00028 -0.00078
Cl16 0.00115 -0.00099 0.00223
Cl17 0.00002 -0.00027 -0.00109
Cl18 0.00016 0.00139 -0.00064
Cl19 -0.00058 0.00010 0.00028
Cl20 -0.00008 0.00004 -0.00055
Cl21 -0.00159 0.00045 -0.00072
Cl22 0.00129 0.00116 0.00230
Cl23 -0.00064 0.00044 0.00043
Cl24 0.00037 -0.00160 -0.00092
Cl25 -0.00017 -0.00023 -0.00096
Cl26 0.00013 -0.00005 -0.00061
Cl27 -0.00001 0.00025 -0.00131
Cl28 -0.00006 -0.00032 0.00040
Cl29 -0.00004 0.00052 0.00013
Cl30 0.00000 0.00005 -0.00041
Cl31 -0.00011 -0.00002 -0.00058
Cl32 0.00032 -0.00156 -0.00103
Cl33 -0.00001 0.00007 -0.00044
Cl34 0.00062 0.00049 0.00228
Cl35 0.00001 -0.00012 -0.00084
Cl36 -0.00034 0.00036 0.00045
Ca1 -0.00142 0.00169 -0.00096
Ca2 0.00213 0.00271 0.00075
Ca3 0.00224 -0.00361 0.00072
Ca4 -0.00009 -0.00013 0.00116
Rb1 0.00020 0.00007 0.00067
Rb2 0.00117 -0.00002 -0.00176
Rb3 -0.00016 0.00010 0.00178
Rb4 0.00008 -0.00028 0.00067
Rb5 -0.00007 -0.00014 -0.00077
Rb6 0.00000 -0.00021 0.00031
Rb7 -0.00020 0.00006 0.00170
Rb8 -0.00520 -0.00094 -0.00604
Rb9 0.00008 -0.00003 0.00090
Rb10 -0.00008 0.00011 0.00057
Rb11 -0.00006 0.00010 -0.00093
Rb12 0.00000 0.00018 0.00040
Sr1 0.00167 0.00329 0.00069
Sr2 -0.00001 -0.00005 0.00147
Sr3 -0.00115 0.00101 -0.00079
Sr4 -0.00128 -0.00173 -0.00108
Cd1 0.00008 0.00008 0.00135
Cd2 0.00131 -0.00242 -0.00015
Cd3 -0.00171 -0.00100 -0.00103
Cd4 0.00003 -0.00005 0.00142

Rb8 moved by -0.00474 -0.00006 -0.01423; energy -133003.364610
Cl1 -0.00108 -0.00021 -0.00044
Cl2 -0.00013 0.00002 0.00056
Cl3 0.00006 0.00016 -0.00160
Cl4 -0.00067 0.00035 -0.00252
Cl5 -0.00104 -0.00151 0.00044
Cl6 0.00027 0.00040 -0.00044
Cl7 -0.00018 0.00014 0.00100
Cl8 -0.00016 -0.00002 0.00059
Cl9 -0.00014 -0.00021 0.00082
Cl10 -0.00002 -0.00020 -0.00023
Cl11 -0.00004 0.00017 -0.00040
Cl12 -0.00008 0.00004 0.00046
Cl13 -0.00001 -0.00005 0.00060
Cl14 0.00047 0.00036 -0.00061
Cl15 0.00023 -0.00031 0.00121
Cl16 -0.00110 0.00101 -0.00227
Cl17 0.00020 0.00018 0.00068
Cl18 0.00007 -0.00138 0.00080
Cl19 0.00053 -0.00013 -0.00053
Cl20 0.00003 0.00013 0.00069
Cl21 0.00149 -0.00029 0.00083
Cl22 -0.00135 -0.00111 -0.00296
Cl23 0.00068 -0.00033 -0.00037
Cl24 -0.00029 0.00159 0.00087
Cl25 0.00010 0.00029 0.00107
Cl26 0.00009 0.00004 0.00056
Cl27 0.00030 -0.00024 0.00098
Cl28 0.00014 0.00025 -0.00020
Cl29 0.00014 -0.00037 -0.00033
Cl30 0.00000 -0.00002 0.00052
Cl31 -0.00013 0.00010 0.00063
Cl32 -0.00051 0.00164 0.00076
Cl33 -0.00005 -0.00019 0.00087
Cl34 -0.00068 -0.00066 -0.00230
Cl35 -0.00004 0.00006 0.00029
Cl36 0.00035 -0.00033 -0.00035
Ca1 0.00160 -0.00178 0.00087
Ca2 -0.00192 -0.00285 -0.00002
Ca3 -0.00230 0.00339 -0.00079
Ca4 0.00019 -0.00014 -0.00124
Rb1 -0.00017 -0.00004 -0.00091
Rb2 -0.00105 -0.00006 0.00179
Rb3 0.00034 0.00002 -0.00150
Rb4 0.00005 0.00030 -0.00042
Rb5 0.00007 0.00011 0.00085
Rb6 0.00002 0.00018 -0.00064
Rb7 0.00012 0.00002 -0.00193
Rb8 0.00518 0.00085 0.00593
Rb9 -0.00030 -0.00002 -0.00070
Rb10 -0.00009 -0.00023 -0.00036
Rb11 0.00013 0.00001 0.00101
Rb12 -0.00005 -0.00015 -0.00069
Sr1 -0.00191 -0.00300 -0.00008
Sr2 -0.00008 -0.00003 -0.00148
Sr3 0.00139 -0.00133 0.00166
Sr4 0.00115 0.00181 0.00043
Cd1 0.00020 0.00010 -0.00132
Cd2 -0.00146 0.00236 -0.00033
Cd3 0.00148 0.00117 0.00176
Cd4 -0.00002 -0.00008 -0.00156

Rb9 moved by 0.01500 0.00003 0.00002; energy -133003.364502
Cl1 0.00038 0.00047 0.00069
Cl2 0.00111 0.00057 0.00003
Cl3 0.00000 0.00007 -0.00005
Cl4 -0.00015 -0.00018 -0.00031
Cl5 -0.00160 0.00006 -0.00016
Cl6 -0.00004 0.00004 -0.00001
Cl7 -0.00009 0.00032 -0.00024
Cl8 -0.00223 0.00009 -0.00001
Cl9 0.00385 -0.00362 -0.00055
Cl10 0.00003 -0.00001 0.00008
Cl11 -0.00004 0.00089 0.00002
Cl12 -0.00014 0.00098 -0.00014
Cl13 0.00138 0.00001 0.00000
Cl14 0.00083 0.00003 -0.00001
Cl15 -0.00004 0.00020 0.00070
Cl16 -0.00004 -0.00017 0.00044
Cl17 0.00243 -0.00209 -0.00011
Cl18 0.00014 0.00001 0.00010
Cl19 -0.00068 -0.00009 -0.00211
Cl20 -0.00027 -0.00040 0.00127
Cl21 -0.00002 0.00008 0.00021
Cl22 -0.00010 0.00027 0.00013
Cl23 0.00147 0.00005 0.00001
Cl24 0.00008 -0.00001 0.00000
Cl25 -0.00008 -0.00027 0.00047
Cl26 0.00236 0.00000 0.00003
Cl27 0.00374 0.00310 0.00056
Cl28 0.00006 -0.00004 0.00014
Cl29 -0.00001 -0.00092 -0.00021
Cl30 -0.00009 -0.00098 0.00016
Cl31 -0.00137 -0.00004 -0.00002
Cl32 -0.00123 -0.00001 -0.00014
Cl33 -0.00014 -0.00035 -0.00027
Cl34 -0.00016 0.00012 -0.00041
Cl35 0.00238 0.00202 -0.00042
Cl36 0.00000 0.00001 0.00007
Ca1 0.00001 -0.00005 0.00032
Ca2 0.00003 -0.00005 -0.00010
Ca3 0.00087 0.00217 0.00235
Ca4 0.00096 0.00266 0.00211
Rb1 0.00081 0.00001 -0.00013
Rb2 -0.00059 -0.00002 -0.00011
Rb3 0.00339 0.00006 0.00015
Rb4 0.00005 -0.00002 0.00015
Rb5 0.00000 -0.00003 0.00002
Rb6 0.00009 -0.00002 -0.00018
Rb7 -0.00075 0.00002 -0.00016
Rb8 0.00069 -0.00003 -0.00003
Rb9 -0.02148 0.00025 -0.00041
Rb10 -0.00059 0.00002 0.00013
Rb11 0.00009 0.00002 0.00003
Rb12 -0.00003 0.00005 -0.00016
Sr1 0.00076 -0.00199 0.00226
Sr2 0.00109 -0.00286 -0.00222
Sr3 0.00084 0.00202 -0.00149
Sr4 -0.00016 0.00004 -0.00001
Cd1 0.00093 -0.00299 0.00260
Cd2 -0.00019 -0.00005 -0.00063
Cd3 0.00056 -0.00224 -0.00177
Cd4 0.00092 0.00279 -0.00265

Rb9 moved by -0.01500 -0.00003 -0.00002; energy -133003.364506
Cl1 -0.00028 -0.00044 -0.00111
Cl2 -0.00108 -0.00059 0.00006
Cl3 -0.00002 0.00008 0.00021
Cl4 0.00002 0.00027 0.00049
Cl5 0.00164 -0.00009 -0.00017
Cl6 -0.00004 0.00003 -0.00004
Cl7 -0.00003 -0.00030 0.00059
Cl8 0.00189 -0.00002 0.00005
Cl9 -0.00363 0.00318 0.00014
Cl10 -0.00002 -0.00005 0.00009
Cl11 0.00011 -0.00097 -0.00020
Cl12 0.00001 -0.00081 0.00011
Cl13 -0.00130 0.00005 0.00005
Cl14 -0.00087 0.00001 0.00000
Cl15 0.00014 -0.00023 -0.00028
Cl16 0.00008 0.00017 -0.00048
Cl17 -0.00227 0.00213 -0.00030
Cl18 0.00009 0.00001 0.00007
Cl19 0.00049 0.00006 0.00176
Cl20 0.00015 0.00057 -0.00109
Cl21 -0.00004 0.00008 -0.00006
Cl22 0.00003 -0.00022 -0.00081
Cl23 -0.00143 0.00005 0.00005
Cl24 0.00001 -0.00001 -0.00004
Cl25 0.00001 0.00033 -0.00036
Cl26 -0.00215 -0.00002 -0.00008
Cl27 -0.00362 -0.00330 -0.00091
Cl28 0.00002 -0.00003 0.00007
Cl29 0.00011 0.00106 0.00000
Cl30 0.00010 0.00102 -0.00005
Cl31 0.00113 0.00012 0.00006
Cl32 0.00103 0.00011 -0.00013
Cl33 0.00008 0.00023 0.00070
Cl34 0.00011 -0.00027 0.00039
Cl35 -0.00235 -0.00195 -0.00014
Cl36 0.00001 0.00002 0.00003
Ca1 0.00017 -0.00005 -0.00043
Ca2 0.00019 -0.00006 0.00082
Ca3 -0.00094 -0.00237 -0.00242
Ca4 -0.00087 -0.00292 -0.00218
Rb1 -0.00078 0.00003 -0.00010
Rb2 0.00070 -0.00007 0.00014
Rb3 -0.00319 0.00006 0.00012
Rb4 0.00007 0.00004 0.00010
Rb5 0.00000 0.00000 0.00006
Rb6 -0.00007 -0.00001 -0.00016
Rb7 0.00067 0.00005 -0.00007
Rb8 -0.00057 -0.00010 -0.00001
Rb9 0.02118 -0.00016 0.00055
Rb10 0.00042 -0.00015 0.00008
Rb11 -0.00002 0.00008 0.00006
Rb12 -0.00002 -0.00001 -0.00014
Sr1 -0.00101 0.00226 -0.00165
Sr2 -0.00117 0.00280 0.00222
Sr3 -0.00060 -0.00232 0.00238
Sr4 0.00003 0.00004 -0.00066
Cd1 -0.00066 0.00315 -0.00256
Cd2 0.00004 -0.00003 0.00012
Cd3 -0.00079 0.00240 0.00251
Cd4 -0.00090 -0.00294 0.00253

Rb9 moved by 0.00651 0.01351 0.00001; energy -133003.364468
Cl1 0.00007 0.00241 0.00024
Cl2 0.00043 0.00271 -0.00005
Cl3 -0.00001 0.00029 0.00004
Cl4 -0.00022 -0.00006 -0.00038
Cl5 -0.00075 0.00006 -0.00055
Cl6 -0.00004 0.00006 -0.00004
Cl7 0.00010 0.00018 0.00029
Cl8 -0.00106 0.00004 0.00035
Cl9 -0.00128 0.00281 -0.00016
Cl10 0.00002 -0.00030 0.00009
Cl11 0.00031 -0.00117 -0.00009
Cl12 0.00027 -0.00121 0.00001
Cl13 0.00058 -0.00082 -0.00151
Cl14 0.00036 -0.00041 0.00105
Cl15 0.00016 0.00005 -0.00002
Cl16 -0.00009 -0.00005 0.00058
Cl17 -0.00098 0.00353 -0.00047
Cl18 0.00015 0.00002 -0.00007
Cl19 -0.00028 0.00174 -0.00096
Cl20 -0.00006 0.00216 0.00054
Cl21 -0.00003 0.00037 0.00015
Cl22 0.00004 0.00018 -0.00031
Cl23 0.00088 -0.00050 -0.00137
Cl24 0.00006 0.00000 0.00011
Cl25 -0.00023 -0.00007 0.00053
Cl26 0.00108 -0.00007 0.00110
Cl27 0.00435 0.00518 0.00079
Cl28 0.00005 -0.00026 0.00013
Cl29 -0.00028 -0.00163 -0.00016
Cl30 -0.00042 -0.00223 0.00012
Cl31 -0.00074 -0.00012 -0.00025
Cl32 -0.00057 -0.00006 0.00012
Cl33 -0.00029 -0.00021 -0.00041
Cl34 0.00006 -0.00003 0.00021
Cl35 0.00307 0.00518 -0.00069
Cl36 0.00000 0.00003 0.00015
Ca1 0.00004 -0.00003 0.00000
Ca2 0.00009 -0.00009 0.00008
Ca3 0.00182 0.00124 0.00343
Ca4 0.00277 0.00198 0.00381
Rb1 0.00037 -0.00026 -0.00014
Rb2 -0.00021 -0.00056 -0.00004
Rb3 0.00157 -0.00119 0.00016
Rb4 0.00005 0.00195 0.00014
Rb5 0.00003 0.00038 0.00018
Rb6 0.00003 0.00051 -0.00010
Rb7 -0.00036 -0.00076 -0.00016
Rb8 0.00032 -0.00031 -0.00002
Rb9 -0.00908 -0.02465 0.00049
Rb10 -0.00025 0.00233 0.00021
Rb11 0.00004 0.00040 -0.00004
Rb12 -0.00002 0.00060 -0.00039
Sr1 -0.00135 -0.00009 -0.00157
Sr2 -0.00192 -0.00037 0.00188
Sr3 0.00202 0.00126 -0.00309
Sr4 -0.00009 0.00005 -0.00017
Cd1 -0.00170 -0.00094 -0.00146
Cd2 -0.00015 -0.00004 -0.00041
Cd3 -0.00117 -0.00080 0.00176
Cd4 0.00245 0.00161 -0.00368

Rb9 moved by -0.00651 -0.01351 -0.00001; energy -133003.364470
Cl1 -0.00001 -0.00237 -0.00063
Cl2 -0.00049 -0.00273 0.00005
Cl3 -0.00002 -0.00014 0.00012
Cl4 0.00009 0.00015 0.00055
Cl5 0.00080 -0.00009 0.00021
Cl6 -0.00004 0.00001 -0.00001
Cl7 -0.00022 -0.00016 0.00006
Cl8 0.00074 0.00002 -0.00031
Cl9 0.00141 -0.00311 -0.00024
Cl10 -0.00001 0.00024 0.00008
Cl11 -0.00023 0.00109 -0.00008
Cl12 -0.00041 0.00138 -0.00003
Cl13 -0.00050 0.00088 0.00154
Cl14 -0.00040 0.00044 -0.00104
Cl15 -0.00006 -0.00007 0.00044
Cl16 0.00014 0.00006 -0.00061
Cl17 0.00111 -0.00350 0.00005
Cl18 0.00008 0.00000 0.00022
Cl19 0.00009 -0.00177 0.00060
Cl20 0.00000 -0.00200 -0.00039
Cl21 -0.00004 -0.00021 0.00000
Cl22 -0.00011 -0.00014 -0.00037
Cl23 -0.00084 0.00059 0.00144
Cl24 0.00003 -0.00002 -0.00015
Cl25 0.00016 0.00013 -0.00043
Cl26 -0.00087 0.00003 -0.00112
Cl27 -0.00446 -0.00559 -0.00116
Cl28 0.00003 0.00019 0.00008
Cl29 0.00037 0.00177 -0.00004
Cl30 0.00043 0.00226 -0.00002
Cl31 0.00050 0.00021 0.00029
Cl32 0.00037 0.00016 -0.00039
Cl33 0.00023 0.00010 0.00084
Cl34 -0.00011 -0.00012 -0.00023
Cl35 -0.00280 -0.00476 0.00011
Cl36 0.00001 0.00000 -0.00004
Ca1 0.00013 -0.00006 -0.00012
Ca2 0.00013 -0.00002 0.00065
Ca3 -0.00192 -0.00142 -0.00353
Ca4 -0.00264 -0.00224 -0.00385
Rb1 -0.00034 0.00030 -0.00010
Rb2 0.00032 0.00048 0.00007
Rb3 -0.00137 0.00131 0.00011
Rb4 0.00007 -0.00192 0.00010
Rb5 -0.00003 -0.00040 -0.00011
Rb6 -0.00001 -0.00054 -0.00023
Rb7 0.00027 0.00083 -0.00007
Rb8 -0.00019 0.00018 -0.00002
Rb9 0.00896 0.02452 -0.00026
Rb10 0.00009 -0.00248 0.00001
Rb11 0.00003 -0.00030 0.00013
Rb12 -0.00002 -0.00056 0.00009
Sr1 0.00109 0.00034 0.00219
Sr2 0.00183 0.00028 -0.00189
Sr3 -0.00175 -0.00157 0.00395
Sr4 -0.00005 0.00003 -0.00050
Cd1 0.00197 0.00113 0.00148
Cd2 0.00000 -0.00004 -0.00010
Cd3 0.00095 0.00098 -0.00099
Cd4 -0.00246 -0.00175 0.00358

Rb9 moved by 0.00474 0.00006 0.01423; energy -133003.364599
Cl1 0.00070 -0.00041 0.00057
Cl2 0.00068 0.00064 0.00166
Cl3 -0.00006 0.00005 -0.00058
Cl4 -0.00020 -0.00025 -0.00090
Cl5 -0.00043 -0.00035 0.00022
Cl6 -0.00007 -0.00002 -0.00062
Cl7 -0.00027 0.00036 -0.00099
Cl8 -0.00082 0.00042 0.00046
Cl9 0.00084 -0.00071 0.00246
Cl10 0.00001 0.00000 -0.00038
Cl11 0.00010 0.00034 0.00021
Cl12 -0.00020 0.00036 0.00032
Cl13 0.00043 -0.00169 -0.00070
Cl14 0.00024 0.00107 -0.00074
Cl15 0.00007 -0.00009 -0.00031
Cl16 0.00004 0.00013 -0.00073
Cl17 0.00097 -0.00100 0.00203
Cl18 0.00019 -0.00006 -0.00049
Cl19 -0.00185 -0.00011 -0.00174
Cl20 0.00068 0.00033 0.00095
Cl21 0.00006 0.00007 -0.00049
Cl22 0.00010 -0.00013 -0.00131
Cl23 0.00068 -0.00134 -0.00079
Cl24 0.00008 0.00006 -0.00062
Cl25 0.00014 0.00013 -0.00083
Cl26 0.00088 0.00105 0.00023
Cl27 0.00157 0.00129 0.00270
Cl28 0.00004 -0.00004 -0.00036
Cl29 -0.00004 -0.00030 0.00014
Cl30 0.00006 -0.00028 0.00047
Cl31 -0.00053 -0.00032 0.00052
Cl32 -0.00045 0.00031 0.00030
Cl33 -0.00017 -0.00036 -0.00059
Cl34 -0.00014 0.00017 -0.00084
Cl35 0.00069 0.00040 0.00208
Cl36 0.00004 0.00007 -0.00047
Ca1 0.00012 -0.00008 0.00146
Ca2 0.00004 -0.00005 0.00169
Ca3 0.00182 0.00281 0.00054
Ca4 0.00182 0.00287 -0.00012
Rb1 0.00029 0.00006 0.00063
Rb2 -0.00024 -0.00005 0.00158
Rb3 0.00109 0.00006 -0.00156
Rb4 0.00003 -0.00004 -0.00065
Rb5 0.00004 0.00017 0.00057
Rb6 0.00002 0.00013 0.00025
Rb7 -0.00032 0.00009 0.00188
Rb8 0.00030 -0.00008 0.00076
Rb9 -0.00738 0.00059 -0.00675
Rb10 -0.00022 0.00000 -0.00089
Rb11 0.00004 -0.00006 0.00052
Rb12 -0.00001 -0.00029 0.00032
Sr1 0.00139 -0.00256 0.00084
Sr2 -0.00121 0.00115 -0.00127
Sr3 -0.00095 -0.00160 -0.00013
Sr4 -0.00004 0.00007 0.00104
Cd1 0.00236 -0.00327 0.00001
Cd2 -0.00023 -0.00004 0.00090
Cd3 -0.00130 0.00149 -0.00069
Cd4 -0.00148 -0.00119 -0.00175

Rb9 moved by -0.00474 -0.00006 -0.01423; energy -133003.364599
Cl1 -0.00062 0.00043 -0.00098
Cl2 -0.00060 -0.00065 -0.00151
Cl3 0.00004 0.00010 0.00073
Cl4 0.00007 0.00034 0.00108
Cl5 0.00047 0.00032 -0.00055
Cl6 -0.00001 0.00008 0.00057
Cl7 0.00014 -0.00034 0.00134
Cl8 0.00048 -0.00035 -0.00042
Cl9 -0.00079 0.00049 -0.00286
Cl10 0.00000 -0.00005 0.00056
Cl11 -0.00002 -0.00042 -0.00039
Cl12 0.00006 -0.00019 -0.00034
Cl13 -0.00035 0.00173 0.00074
Cl14 -0.00029 -0.00105 0.00074
Cl15 0.00002 0.00006 0.00074
Cl16 0.00000 -0.00013 0.00069
Cl17 -0.00074 0.00091 -0.00243
Cl18 0.00004 0.00008 0.00065
Cl19 0.00166 0.00009 0.00135
Cl20 -0.00075 -0.00016 -0.00079
Cl21 -0.00013 0.00009 0.00065
Cl22 -0.00017 0.00018 0.00064
Cl23 -0.00064 0.00145 0.00085
Cl24 0.00001 -0.00008 0.00058
Cl25 -0.00022 -0.00007 0.00094
Cl26 -0.00066 -0.00109 -0.00023
Cl27 -0.00129 -0.00129 -0.00301
Cl28 0.00004 -0.00004 0.00057
Cl29 0.00014 0.00045 -0.00035
Cl30 -0.00005 0.00031 -0.00036
Cl31 0.00030 0.00040 -0.00046
Cl32 0.00025 -0.00021 -0.00058
Cl33 0.00011 0.00024 0.00102
Cl34 0.00009 -0.00033 0.00083
Cl35 -0.00074 -0.00047 -0.00263
Cl36 -0.00003 -0.00004 0.00058
Ca1 0.00006 -0.00001 -0.00157
Ca2 0.00018 -0.00006 -0.00097
Ca3 -0.00192 -0.00303 -0.00060
Ca4 -0.00170 -0.00311 0.00002
Rb1 -0.00026 -0.00002 -0.00087
Rb2 0.00035 -0.00003 -0.00157
Rb3 -0.00089 0.00007 0.00182
Rb4 0.00009 0.00006 0.00089
Rb5 -0.00004 -0.00020 -0.00049
Rb6 0.00000 -0.00015 -0.00059
Rb7 0.00023 -0.00001 -0.00208
Rb8 -0.00018 -0.00005 -0.00080
Rb9 0.00702 -0.00059 0.00677
Rb10 0.00006 -0.00013 0.00110
Rb11 0.00003 0.00016 -0.00043
Rb12 -0.00004 0.00032 -0.00062
Sr1 -0.00166 0.00285 -0.00021
Sr2 0.00111 -0.00124 0.00124
Sr3 0.00120 0.00129 0.00105
Sr4 -0.00008 0.00001 -0.00171
Cd1 -0.00206 0.00341 0.00002
Cd2 0.00008 -0.00004 -0.00140
Cd3 0.00108 -0.00132 0.00145
Cd4 0.00149 0.00106 0.00160

Rb10 moved by 0.01500 0.00003 0.00002; energy -133003.364559
Cl1 0.00003 -0.00081 0.00002
Cl2 -0.00004 -0.00075 -0.00017
Cl3 -0.00001 0.00007 0.00005
Cl4 -0.00015 0.00028 -0.00044
Cl5 -0.00156 -0.00006 -0.00018
Cl6 -0.00003 0.00004 -0.00002
Cl7 -0.00011 -0.00025 -0.00021
Cl8 -0.00213 0.00007 0.00001
Cl9 0.00329 0.00269 -0.00039
Cl10 0.00000 -0.00003 -0.00003
Cl11 -0.00064 -0.00044 0.00136
Cl12 -0.00004 -0.00025 -0.00103
Cl13 -0.00068 -0.00003 0.00006
Cl14 -0.00075 0.00000 -0.00001
Cl15 0.00013 0.00018 -0.00012
Cl16 0.00007 -0.00019 -0.00035
Cl17 -0.00102 0.00145 -0.00021
Cl18 0.00010 0.00001 0.00007
Cl19 -0.00006 0.00074 -0.00034
Cl20 -0.00002 0.00080 0.00028
Cl21 -0.00004 0.00008 0.00011
Cl22 -0.00005 -0.00019 0.00008
Cl23 0.00192 0.00006 0.00005
Cl24 0.00006 -0.00001 -0.00001
Cl25 -0.00009 0.00029 0.00046
Cl26 0.00206 0.00001 -0.00004
Cl27 0.00300 -0.00231 0.00031
Cl28 0.00005 -0.00003 0.00022
Cl29 0.00041 -0.00002 -0.00086
Cl30 0.00032 0.00032 0.00078
Cl31 0.00167 0.00011 -0.00004
Cl32 0.00167 0.00002 -0.00011
Cl33 0.00007 -0.00031 0.00057
Cl34 0.00008 0.00011 0.00032
Cl35 -0.00104 -0.00161 -0.00022
Cl36 0.00000 0.00002 0.00004
Ca1 0.00001 -0.00006 0.00035
Ca2 0.00003 -0.00007 -0.00007
Ca3 0.00074 -0.00279 0.00252
Ca4 0.00022 0.00238 -0.00154
Rb1 0.00009 0.00003 -0.00013
Rb2 0.00000 0.00000 -0.00002
Rb3 0.00049 0.00021 0.00017
Rb4 0.00332 -0.00001 0.00016
Rb5 -0.00053 -0.00004 0.00014
Rb6 0.00069 -0.00003 -0.00016
Rb7 -0.00010 0.00005 -0.00012
Rb8 0.00013 -0.00006 -0.00004
Rb9 -0.00062 0.00003 0.00012
Rb10 -0.01389 0.00022 -0.00086
Rb11 0.00061 0.00003 -0.00001
Rb12 -0.00075 0.00000 -0.00016
Sr1 0.00025 -0.00239 -0.00132
Sr2 0.00025 -0.00261 0.00159
Sr3 0.00042 0.00258 0.00197
Sr4 0.00001 0.00004 -0.00061
Cd1 0.00087 0.00249 0.00237
Cd2 0.00002 -0.00005 0.00003
Cd3 0.00048 0.00248 -0.00189
Cd4 0.00081 -0.00249 -0.00251

Rb10 moved by -0.01500 -0.00003 -0.00002; energy -133003.364562
Cl1 0.00001 0.00083 -0.00039
Cl2 -0.00006 0.00072 0.00016
Cl3 -0.00001 0.00008 0.00011
Cl4 0.00001 -0.00019 0.00062
Cl5 0.00159 0.00003 -0.00015
Cl6 -0.00005 0.00002 -0.00003
Cl7 -0.00001 0.00027 0.00055
Cl8 0.00179 -0.00001 0.00003
Cl9 -0.00308 -0.00274 0.00000
Cl10 0.00001 -0.00003 0.00020
Cl11 0.00077 0.00036 -0.00156
Cl12 -0.00003 0.00042 0.00105
Cl13 0.00075 0.00009 -0.00002
Cl14 0.00070 0.00003 0.00001
Cl15 -0.00003 -0.00021 0.00055
Cl16 -0.00002 0.00019 0.00031
Cl17 0.00124 -0.00152 -0.00020
Cl18 0.00013 0.00001 0.00008
Cl19 -0.00011 -0.00076 -0.00001
Cl20 -0.00002 -0.00063 -0.00014
Cl21 -0.00003 0.00008 0.00005
Cl22 -0.00002 0.00024 -0.00075
Cl23 -0.00187 0.00005 0.00001
Cl24 0.00003 -0.00001 -0.00002
Cl25 0.00002 -0.00023 -0.00036
Cl26 -0.00185 -0.00001 -0.00001
Cl27 -0.00284 0.00249 -0.00064
Cl28 0.00003 -0.00004 -0.00001
Cl29 -0.00041 0.00017 0.00059
Cl30 -0.00039 -0.00029 -0.00061
Cl31 -0.00191 -0.00001 0.00008
Cl32 -0.00187 0.00008 -0.00017
Cl33 -0.00013 0.00020 -0.00013
Cl34 -0.00013 -0.00026 -0.00034
Cl35 0.00100 0.00158 -0.00033
Cl36 0.00001 0.00001 0.00006
Ca1 0.00017 -0.00004 -0.00047
Ca2 0.00020 -0.00004 0.00079
Ca3 -0.00082 0.00263 -0.00260
Ca4 -0.00010 -0.00266 0.00147
Rb1 -0.00006 0.00001 -0.00011
Rb2 0.00011 -0.00009 0.00004
Rb3 -0.00029 -0.00007 0.00010
Rb4 -0.00320 0.00004 0.00009
Rb5 0.00053 0.00001 -0.00006
Rb6 -0.00067 0.00000 -0.00018
Rb7 0.00001 0.00002 -0.00010
Rb8 -0.00001 -0.00007 0.00000
Rb9 0.00040 -0.00008 0.00008
Rb10 0.01377 -0.00078 0.00106
Rb11 -0.00054 0.00007 0.00010
Rb12 0.00071 0.00003 -0.00015
Sr1 -0.00053 0.00263 0.00192
Sr2 -0.00036 0.00252 -0.00158
Sr3 -0.00015 -0.00291 -0.00108
Sr4 -0.00014 0.00005 -0.00006
Cd1 -0.00060 -0.00230 -0.00232
Cd2 -0.00017 -0.00003 -0.00053
Cd3 -0.00071 -0.00230 0.00263
Cd4 -0.00079 0.00236 0.00238

Rb10 moved by 0.00651 0.01351 0.00001; energy -133003.364509
Cl1 -0.00036 -0.00191 0.00005
Cl2 -0.00047 -0.00195 -0.00018
Cl3 -0.00001 -0.00017 0.00005
Cl4 0.00006 0.00021 0.00019
Cl5 -0.00059 -0.00011 0.00017
Cl6 -0.00003 0.00004 0.00005
Cl7 -0.00021 -0.00006 -0.00023
Cl8 -0.00101 0.00006 -0.00033
Cl9 0.00389 0.00481 -0.00044
Cl10 0.00001 0.00027 0.00004
Cl11 -0.00017 0.00187 0.00054
Cl12 0.00008 0.00211 -0.00046
Cl13 -0.00028 -0.00006 0.00036
Cl14 -0.00035 0.00001 -0.00035
Cl15 0.00020 0.00007 0.00062
Cl16 -0.00006 -0.00011 -0.00071
Cl17 0.00076 -0.00012 -0.00016
Cl18 0.00013 -0.00001 0.00005
Cl19 0.00031 -0.00089 -0.00013
Cl20 0.00040 -0.00116 -0.00001
Cl21 -0.00003 -0.00023 0.00008
Cl22 -0.00022 -0.00008 0.00013
Cl23 0.00051 -0.00014 0.00147
Cl24 0.00005 0.00003 -0.00009
Cl25 0.00007 0.00019 0.00001
Cl26 0.00090 -0.00048 -0.00148
Cl27 -0.00063 0.00252 -0.00050
Cl28 0.00004 0.00022 0.00015
Cl29 0.00011 0.00217 -0.00038
Cl30 -0.00002 0.00247 0.00039
Cl31 0.00057 0.00343 -0.00147
Cl32 0.00057 0.00225 0.00043
Cl33 -0.00016 -0.00018 0.00095
Cl34 0.00015 0.00003 -0.00043
Cl35 -0.00164 -0.00153 -0.00021
Cl36 -0.00002 -0.00002 0.00007
Ca1 0.00004 -0.00008 0.00016
Ca2 0.00008 -0.00005 0.00016
Ca3 -0.00173 -0.00092 -0.00147
Ca4 0.00268 0.00159 -0.00272
Rb1 0.00003 0.00046 -0.00025
Rb2 0.00003 0.00046 -0.00018
Rb3 0.00037 0.00211 0.00008
Rb4 0.00152 -0.00114 0.00010
Rb5 -0.00025 -0.00066 0.00009
Rb6 0.00032 -0.00029 -0.00016
Rb7 -0.00006 0.00051 0.00010
Rb8 0.00011 0.00039 0.00012
Rb9 -0.00027 0.00238 0.00014
Rb10 -0.00575 -0.02015 0.00074
Rb11 0.00030 -0.00022 0.00005
Rb12 -0.00035 -0.00072 -0.00022
Sr1 -0.00259 -0.00038 0.00170
Sr2 -0.00240 -0.00041 -0.00143
Sr3 0.00279 0.00182 0.00323
Sr4 -0.00002 0.00006 -0.00045
Cd1 0.00211 0.00140 0.00342
Cd2 -0.00004 -0.00003 -0.00012
Cd3 0.00195 0.00139 -0.00275
Cd4 -0.00138 -0.00110 0.00143

Rb10 moved by -0.00651 -0.01351 -0.00001; energy -133003.364513
Cl1 0.00040 0.00193 -0.00042
Cl2 0.00038 0.00193 0.00016
Cl3 -0.00001 0.00032 0.00011
Cl4 -0.00020 -0.00012 -0.00002
Cl5 0.00062 0.00008 -0.00050
Cl6 -0.00005 0.00002 -0.00010
Cl7 0.00009 0.00008 0.00058
Cl8 0.00066 0.00001 0.00037
Cl9 -0.00347 -0.00467 0.00005
Cl10 0.00000 -0.00033 0.00014
Cl11 0.00026 -0.00193 -0.00072
Cl12 -0.00020 -0.00193 0.00044
Cl13 0.00036 0.00011 -0.00032
Cl14 0.00031 0.00001 0.00035
Cl15 -0.00010 -0.00010 -0.00019
Cl16 0.00011 0.00011 0.00068
Cl17 -0.00053 0.00001 -0.00025
Cl18 0.00010 0.00003 0.00011
Cl19 -0.00048 0.00087 -0.00022
Cl20 -0.00044 0.00133 0.00015
Cl21 -0.00004 0.00039 0.00007
Cl22 0.00015 0.00013 -0.00081
Cl23 -0.00046 0.00027 -0.00142
Cl24 0.00004 -0.00004 0.00005
Cl25 -0.00014 -0.00013 0.00010
Cl26 -0.00067 0.00049 0.00143
Cl27 0.00085 -0.00246 0.00018
Cl28 0.00004 -0.00030 0.00006
Cl29 -0.00003 -0.00204 0.00016
Cl30 0.00000 -0.00246 -0.00026
Cl31 -0.00080 -0.00359 0.00169
Cl32 -0.00076 -0.00237 -0.00083
Cl33 0.00010 0.00006 -0.00052
Cl34 -0.00020 -0.00018 0.00042
Cl35 0.00163 0.00149 -0.00035
Cl36 0.00003 0.00004 0.00003
Ca1 0.00014 -0.00002 -0.00027
Ca2 0.00015 -0.00006 0.00056
Ca3 0.00165 0.00072 0.00142
Ca4 -0.00259 -0.00186 0.00268
Rb1 0.00001 -0.00043 0.00001
Rb2 0.00008 -0.00055 0.00021
Rb3 -0.00018 -0.00199 0.00018
Rb4 -0.00139 0.00116 0.00015
Rb5 0.00025 0.00063 -0.00001
Rb6 -0.00030 0.00026 -0.00018
Rb7 -0.00002 -0.00043 -0.00032
Rb8 0.00002 -0.00052 -0.00017
Rb9 0.00004 -0.00241 0.00006
Rb10 0.00526 0.01999 -0.00057
Rb11 -0.00023 0.00032 0.00004
Rb12 0.00031 0.00076 -0.00009
Sr1 0.00233 0.00065 -0.00108
Sr2 0.00231 0.00034 0.00143
Sr3 -0.00256 -0.00213 -0.00237
Sr4 -0.00011 0.00003 -0.00022
Cd1 -0.00181 -0.00123 -0.00335
Cd2 -0.00010 -0.00004 -0.00039
Cd3 -0.00216 -0.00122 0.00347
Cd4 0.00140 0.00095 -0.00159

Rb10 moved by 0.00474 0.00006 0.01423; energy -133003.364575
Cl1 0.00007 -0.00034 0.00021
Cl2 -0.00005 -0.00004 0.00024
Cl3 -0.00001 0.00006 -0.00044
Cl4 -0.00027 0.00033 -0.00107
Cl5 -0.00058 0.00036 0.00028
Cl6 -0.00004 0.00008 -0.00068
Cl7 -0.00026 -0.00029 -0.00108
Cl8 -0.00073 -0.00035 0.00045
Cl9 0.00111 0.00081 0.00270
Cl10 -0.00007 -0.00003 -0.00059
Cl11 0.00115 0.00039 0.00035
Cl12 -0.00096 -0.00064 0.00000
Cl13 -0.00017 0.00036 0.00000
Cl14 -0.00028 -0.00033 -0.00018
Cl15 -0.00007 0.00028 -0.00088
Cl16 -0.00008 -0.00025 -0.00111
Cl17 -0.00025 0.00042 0.00152
Cl18 0.00013 0.00002 -0.00042
Cl19 -0.00011 0.00033 -0.00007
Cl20 0.00000 0.00049 0.00037
Cl21 -0.00002 0.00009 -0.00044
Cl22 0.00017 0.00015 -0.00135
Cl23 0.00107 0.00151 -0.00057
Cl24 0.00006 -0.00007 -0.00067
Cl25 0.00013 -0.00014 -0.00097
Cl26 0.00064 -0.00152 -0.00058
Cl27 0.00091 -0.00063 0.00290
Cl28 0.00010 -0.00004 -0.00050
Cl29 -0.00053 0.00018 0.00033
Cl30 0.00075 -0.00041 0.00093
Cl31 0.00048 -0.00169 0.00243
Cl32 0.00047 0.00069 0.00172
Cl33 0.00016 0.00015 -0.00062
Cl34 0.00017 -0.00027 -0.00084
Cl35 -0.00028 -0.00052 0.00165
Cl36 0.00003 0.00002 -0.00045
Ca1 0.00013 -0.00007 0.00161
Ca2 0.00003 -0.00003 0.00178
Ca3 0.00225 -0.00346 0.00047
Ca4 -0.00168 -0.00125 -0.00056
Rb1 0.00006 -0.00004 0.00034
Rb2 0.00001 -0.00032 0.00065
Rb3 0.00022 0.00009 -0.00114
Rb4 0.00111 -0.00002 -0.00165
Rb5 -0.00013 0.00013 0.00169
Rb6 0.00023 -0.00005 0.00069
Rb7 -0.00008 0.00029 0.00051
Rb8 0.00009 -0.00002 0.00044
Rb9 -0.00024 0.00010 -0.00090
Rb10 -0.00532 0.00125 -0.01085
Rb11 0.00022 0.00006 0.00092
Rb12 -0.00025 -0.00008 0.00178
Sr1 -0.00179 0.00116 -0.00010
Sr2 0.00184 -0.00282 0.00065
Sr3 0.00188 0.00282 0.00110
Sr4 -0.00021 0.00007 0.00102
Cd1 0.00198 0.00297 0.00005
Cd2 0.00006 -0.00006 0.00130
Cd3 -0.00179 -0.00122 -0.00107
Cd4 -0.00142 0.00135 -0.00133

Rb10 moved by -0.00474 -0.00006 -0.01423; energy -133003.364573
Cl1 -0.00003 0.00036 -0.00058
Cl2 -0.00004 0.00002 -0.00025
Cl3 -0.00001 0.00008 0.00060
Cl4 0.00013 -0.00024 0.00125
Cl5 0.00063 -0.00039 -0.00062
Cl6 -0.00004 -0.00002 0.00063
Cl7 0.00013 0.00031 0.00142
Cl8 0.00038 0.00041 -0.00040
Cl9 -0.00104 -0.00105 -0.00310
Cl10 0.00008 -0.00002 0.00077
Cl11 -0.00106 -0.00047 -0.00055
Cl12 0.00090 0.00080 0.00007
Cl13 0.00024 -0.00030 0.00005
Cl14 0.00024 0.00036 0.00017
Cl15 0.00017 -0.00031 0.00131
Cl16 0.00013 0.00026 0.00107
Cl17 0.00048 -0.00051 -0.00193
Cl18 0.00010 0.00000 0.00058
Cl19 -0.00006 -0.00035 -0.00029
Cl20 -0.00005 -0.00032 -0.00023
Cl21 -0.00005 0.00008 0.00059
Cl22 -0.00024 -0.00010 0.00067
Cl23 -0.00104 -0.00139 0.00060
Cl24 0.00003 0.00006 0.00063
Cl25 -0.00020 0.00020 0.00108
Cl26 -0.00042 0.00152 0.00055
Cl27 -0.00062 0.00064 -0.00323
Cl28 -0.00002 -0.00004 0.00071
Cl29 0.00051 -0.00005 -0.00065
Cl30 -0.00076 0.00044 -0.00079
Cl31 -0.00072 0.00166 -0.00232
Cl32 -0.00067 -0.00067 -0.00203
Cl33 -0.00021 -0.00026 0.00106
Cl34 -0.00022 0.00012 0.00082
Cl35 0.00024 0.00046 -0.00222
Cl36 -0.00002 0.00000 0.00056
Ca1 0.00005 -0.00002 -0.00172
Ca2 0.00019 -0.00008 -0.00106
Ca3 -0.00236 0.00332 -0.00053
Ca4 0.00179 0.00098 0.00047
Rb1 -0.00002 0.00008 -0.00058
Rb2 0.00010 0.00024 -0.00063
Rb3 -0.00002 0.00003 0.00141
Rb4 -0.00099 0.00004 0.00190
Rb5 0.00013 -0.00016 -0.00163
Rb6 -0.00020 0.00002 -0.00103
Rb7 -0.00001 -0.00021 -0.00073
Rb8 0.00004 -0.00012 -0.00048
Rb9 0.00002 -0.00015 0.00110
Rb10 0.00522 -0.00118 0.01108
Rb11 -0.00015 0.00004 -0.00083
Rb12 0.00020 0.00011 -0.00206
Sr1 0.00153 -0.00090 0.00072
Sr2 -0.00192 0.00271 -0.00065
Sr3 -0.00165 -0.00317 -0.00020
Sr4 0.00008 0.00002 -0.00169
Cd1 -0.00169 -0.00277 -0.00003
Cd2 -0.00020 -0.00002 -0.00181
Cd3 0.00157 0.00139 0.00185
Cd4 0.00142 -0.00149 0.00118

Rb11 moved by 0.01500 0.00003 0.00002; energy -133003.364552
Cl1 -0.00001 0.00070 -0.00001
Cl2 -0.00005 -0.00001 0.00004
Cl3 0.00001 -0.00086 0.00024
Cl4 0.00457 0.00429 0.00023
Cl5 0.00149 -0.00005 -0.00025
Cl6 -0.00147 0.00004 -0.00001
Cl7 -0.00012 -0.00020 0.00073
Cl8 -0.00018 0.00003 0.00003
Cl9 -0.00001 0.00009 0.00025
Cl10 0.00004 0.00046 0.00091
Cl11 0.00023 0.00033 0.00094
Cl12 -0.00007 0.00007 0.00012
Cl13 0.00000 0.00003 0.00004
Cl14 0.00136 -0.00038 0.00023
Cl15 0.00013 0.00029 0.00058
Cl16 -0.00091 0.00149 0.00004
Cl17 0.00021 -0.00025 0.00014
Cl18 -0.00094 0.00008 0.00014
Cl19 -0.00009 -0.00085 -0.00035
Cl20 -0.00002 0.00013 0.00004
Cl21 -0.00002 0.00085 -0.00006
Cl22 0.00230 -0.00171 -0.00005
Cl23 -0.00156 0.00007 0.00003
Cl24 0.00191 -0.00005 0.00003
Cl25 -0.00007 0.00027 -0.00049
Cl26 0.00012 0.00000 -0.00001
Cl27 0.00010 -0.00017 -0.00061
Cl28 0.00109 -0.00008 0.00006
Cl29 -0.00079 0.00010 -0.00195
Cl30 0.00001 0.00000 -0.00006
Cl31 -0.00012 0.00004 0.00003
Cl32 -0.00069 0.00006 -0.00009
Cl33 0.00009 -0.00029 -0.00016
Cl34 -0.00137 -0.00179 0.00012
Cl35 0.00005 0.00016 -0.00058
Cl36 0.00193 -0.00018 -0.00010
Ca1 0.00120 0.00277 -0.00284
Ca2 0.00097 -0.00309 0.00286
Ca3 0.00086 0.00191 0.00226
Ca4 0.00014 -0.00013 0.00022
Rb1 0.00006 -0.00002 -0.00015
Rb2 0.00040 -0.00026 0.00006
Rb3 0.00005 0.00005 0.00011
Rb4 -0.00056 0.00003 0.00012
Rb5 0.00329 -0.00010 0.00006
Rb6 0.00071 0.00002 -0.00017
Rb7 -0.00008 0.00002 -0.00014
Rb8 -0.00039 0.00014 0.00003
Rb9 -0.00006 -0.00004 0.00008
Rb10 0.00049 -0.00005 0.00011
Rb11 -0.01501 -0.00267 -0.00101
Rb12 -0.00068 0.00003 -0.00017
Sr1 -0.00007 0.00257 -0.00138
Sr2 0.00004 -0.00005 -0.00034
Sr3 0.00049 -0.00240 0.00189
Sr4 0.00033 0.00327 0.00162
Cd1 0.00006 0.00010 -0.00047
Cd2 0.00017 -0.00271 -0.00155
Cd3 0.00052 -0.00201 -0.00176
Cd4 -0.00009 -0.00008 0.00035

Rb11 moved by -0.01500 -0.00003 -0.00002; energy -133003.364551
Cl1 0.00005 -0.00068 -0.00036
Cl2 -0.00005 -0.00002 -0.00005
Cl3 -0.00003 0.00101 -0.00008
Cl4 -0.00452 -0.00395 -0.00004
Cl5 -0.00145 0.00002 -0.00008
Cl6 0.00139 0.00002 -0.00004
Cl7 0.00000 0.00022 -0.00038
Cl8 -0.00016 0.00003 0.00001
Cl9 0.00008 -0.00033 -0.00065
Cl10 0.00004 -0.00051 -0.00079
Cl11 -0.00020 -0.00041 -0.00107
Cl12 -0.00007 0.00010 -0.00015
Cl13 0.00007 0.00003 0.00000
Cl14 -0.00141 0.00044 -0.00025
Cl15 -0.00003 -0.00031 -0.00015
Cl16 0.00096 -0.00147 -0.00007
Cl17 0.00001 0.00015 -0.00055
Cl18 0.00117 -0.00005 0.00003
Cl19 -0.00008 0.00082 0.00000
Cl20 -0.00003 0.00004 0.00009
Cl21 -0.00005 -0.00068 0.00021
Cl22 -0.00246 0.00190 -0.00062
Cl23 0.00160 0.00003 0.00003
Cl24 -0.00182 0.00004 -0.00007
Cl25 0.00000 -0.00021 0.00060
Cl26 0.00010 -0.00001 -0.00004
Cl27 0.00018 0.00018 0.00027
Cl28 -0.00113 0.00001 0.00004
Cl29 0.00091 0.00004 0.00174
Cl30 0.00000 0.00003 0.00016
Cl31 -0.00012 0.00004 0.00002
Cl32 0.00049 0.00004 -0.00018
Cl33 -0.00015 0.00017 0.00059
Cl34 0.00132 0.00166 -0.00014
Cl35 -0.00008 -0.00022 0.00003
Cl36 -0.00192 0.00021 0.00020
Ca1 -0.00103 -0.00285 0.00270
Ca2 -0.00074 0.00300 -0.00216
Ca3 -0.00095 -0.00207 -0.00232
Ca4 -0.00004 -0.00014 -0.00030
Rb1 -0.00002 0.00006 -0.00008
Rb2 -0.00029 0.00018 -0.00004
Rb3 0.00014 0.00008 0.00016
Rb4 0.00069 0.00000 0.00012
Rb5 -0.00329 0.00007 0.00002
Rb6 -0.00069 -0.00004 -0.00017
Rb7 0.00000 0.00005 -0.00008
Rb8 0.00052 -0.00027 -0.00007
Rb9 -0.00017 0.00000 0.00011
Rb10 -0.00066 -0.00008 0.00010
Rb11 0.01504 0.00228 0.00124
Rb12 0.00063 0.00000 -0.00012
Sr1 -0.00017 -0.00231 0.00201
Sr2 -0.00013 -0.00003 0.00034
Sr3 -0.00026 0.00208 -0.00099
Sr4 -0.00044 -0.00321 -0.00231
Cd1 0.00022 0.00008 0.00050
Cd2 -0.00034 0.00261 0.00103
Cd3 -0.00075 0.00218 0.00252
Cd4 0.00010 -0.00005 -0.00049

Rb11 moved by 0.00651 0.01351 0.00001; energy -133003.364457
Cl1 0.00040 -0.00124 -0.00025
Cl2 -0.00005 -0.00032 0.00001
Cl3 -0.00043 -0.00169 0.00028
Cl4 0.00558 0.00688 0.00030
Cl5 0.00083 -0.00063 -0.00158
Cl6 -0.00072 -0.00003 0.00032
Cl7 -0.00028 -0.00007 0.00088
Cl8 -0.00018 0.00005 0.00000
Cl9 0.00011 -0.00001 -0.00025
Cl10 0.00002 0.00248 0.00056
Cl11 0.00003 0.00234 0.00031
Cl12 -0.00008 0.00039 0.00003
Cl13 0.00003 -0.00001 0.00003
Cl14 0.00044 0.00661 -0.00363
Cl15 0.00028 0.00015 -0.00038
Cl16 0.00070 -0.00009 -0.00004
Cl17 0.00007 -0.00011 0.00045
Cl18 -0.00051 0.00004 -0.00015
Cl19 -0.00052 -0.00176 -0.00034
Cl20 -0.00001 -0.00020 0.00004
Cl21 0.00045 -0.00126 0.00009
Cl22 -0.00050 0.00230 -0.00060
Cl23 -0.00064 0.00009 -0.00036
Cl24 0.00087 -0.00045 0.00162
Cl25 0.00014 0.00016 0.00025
Cl26 0.00011 0.00000 0.00007
Cl27 0.00001 -0.00005 -0.00075
Cl28 0.00049 0.00217 0.00021
Cl29 -0.00023 0.00188 -0.00092
Cl30 0.00001 0.00032 0.00000
Cl31 -0.00013 0.00003 0.00000
Cl32 -0.00038 -0.00001 0.00025
Cl33 -0.00011 -0.00014 -0.00051
Cl34 -0.00198 -0.00150 0.00011
Cl35 0.00011 0.00003 0.00008
Cl36 0.00147 0.00285 0.00105
Ca1 0.00296 0.00163 -0.00396
Ca2 -0.00193 -0.00057 -0.00125
Ca3 0.00187 0.00122 0.00339
Ca4 0.00010 -0.00013 0.00011
Rb1 0.00006 0.00051 0.00007
Rb2 -0.00002 0.00187 -0.00001
Rb3 0.00007 0.00048 0.00029
Rb4 -0.00019 -0.00056 0.00011
Rb5 0.00150 -0.00130 -0.00001
Rb6 0.00028 -0.00027 -0.00013
Rb7 -0.00010 0.00057 -0.00030
Rb8 -0.00006 0.00233 0.00001
Rb9 -0.00011 0.00033 0.00000
Rb10 0.00015 -0.00032 0.00013
Rb11 -0.00891 -0.02645 0.00260
Rb12 -0.00028 -0.00072 -0.00016
Sr1 0.00235 0.00179 -0.00277
Sr2 -0.00003 -0.00004 -0.00006
Sr3 -0.00212 -0.00048 -0.00104
Sr4 0.00285 0.00241 0.00281
Cd1 0.00012 0.00009 -0.00023
Cd2 -0.00261 -0.00084 0.00103
Cd3 -0.00131 -0.00068 0.00211
Cd4 -0.00005 -0.00008 0.00008

Rb11 moved by -0.00651 -0.01351 -0.00001; energy -133003.364457
Cl1 -0.00036 0.00126 -0.00012
Cl2 -0.00004 0.00029 -0.00002
Cl3 0.00041 0.00184 -0.00012
Cl4 -0.00526 -0.00631 -0.00008
Cl5 -0.00078 0.00060 0.00124
Cl6 0.00063 0.00010 -0.00037
Cl7 0.00016 0.00009 -0.00053
Cl8 -0.00016 0.00001 0.00004
Cl9 -0.00004 -0.00023 -0.00014
Cl10 0.00000 -0.00252 -0.00039
Cl11 0.00004 -0.00243 -0.00047
Cl12 -0.00006 -0.00022 -0.00006
Cl13 0.00004 0.00006 0.00001
Cl14 -0.00044 -0.00692 0.00388
Cl15 -0.00019 -0.00018 0.00081
Cl16 -0.00065 0.00008 0.00000
Cl17 0.00016 0.00002 -0.00087
Cl18 0.00073 -0.00002 0.00031
Cl19 0.00034 0.00174 -0.00002
Cl20 -0.00004 0.00037 0.00009
Cl21 -0.00052 0.00143 0.00006
Cl22 0.00036 -0.00218 -0.00007
Cl23 0.00068 0.00002 0.00043
Cl24 -0.00076 0.00045 -0.00166
Cl25 -0.00021 -0.00009 -0.00015
Cl26 0.00010 -0.00001 -0.00012
Cl27 0.00027 0.00006 0.00042
Cl28 -0.00044 -0.00225 -0.00003
Cl29 0.00033 -0.00173 0.00072
Cl30 0.00000 -0.00028 0.00010
Cl31 -0.00011 0.00005 0.00005
Cl32 0.00018 0.00010 -0.00052
Cl33 0.00005 0.00002 0.00095
Cl34 0.00195 0.00136 -0.00013
Cl35 -0.00014 -0.00009 -0.00063
Cl36 -0.00144 -0.00304 -0.00107
Ca1 -0.00275 -0.00172 0.00380
Ca2 0.00216 0.00043 0.00198
Ca3 -0.00193 -0.00140 -0.00342
Ca4 0.00000 -0.00014 -0.00020
Rb1 -0.00003 -0.00047 -0.00031
Rb2 0.00013 -0.00196 0.00003
Rb3 0.00012 -0.00035 -0.00002
Rb4 0.00032 0.00058 0.00013
Rb5 -0.00150 0.00127 0.00008
Rb6 -0.00026 0.00024 -0.00020
Rb7 0.00001 -0.00050 0.00008
Rb8 0.00018 -0.00244 -0.00005
Rb9 -0.00011 -0.00038 0.00020
Rb10 -0.00032 0.00019 0.00009
Rb11 0.00848 0.02653 -0.00263
Rb12 0.00023 0.00075 -0.00013
Sr1 -0.00263 -0.00153 0.00343
Sr2 -0.00006 -0.00004 0.00006
Sr3 0.00236 0.00018 0.00193
Sr4 -0.00300 -0.00233 -0.00352
Cd1 0.00016 0.00009 0.00026
Cd2 0.00247 0.00077 -0.00154
Cd3 0.00109 0.00083 -0.00136
Cd4 0.00007 -0.00006 -0.00022

Rb11 moved by 0.00474 0.00006 0.01423; energy -133003.364560
Cl1 0.00002 0.00043 0.00006
Cl2 -0.00003 -0.00006 -0.00050
Cl3 0.00002 -0.00023 0.00045
Cl4 0.00182 0.00186 0.00268
Cl5 0.00055 -0.00142 -0.00095
Cl6 -0.00055 0.00044 0.00048
Cl7 0.00010 0.00014 -0.00060
Cl8 -0.00022 -0.00001 -0.00056
Cl9 0.00016 -0.00031 -0.00135
Cl10 0.00081 -0.00007 0.00098
Cl11 0.00102 -0.00066 0.00028
Cl12 0.00000 0.00014 -0.00062
Cl13 0.00005 0.00002 -0.00048
Cl14 0.00048 -0.00453 0.00398
Cl15 0.00017 -0.00019 -0.00083
Cl16 -0.00023 0.00046 0.00210
Cl17 0.00027 0.00017 -0.00111
Cl18 -0.00030 -0.00037 0.00013
Cl19 -0.00005 -0.00010 0.00002
Cl20 -0.00002 0.00009 -0.00044
Cl21 -0.00002 0.00037 0.00032
Cl22 0.00049 -0.00025 0.00258
Cl23 -0.00036 -0.00030 0.00043
Cl24 0.00066 0.00154 -0.00057
Cl25 -0.00023 0.00029 -0.00113
Cl26 0.00017 0.00006 -0.00065
Cl27 0.00003 -0.00023 -0.00128
Cl28 0.00033 0.00015 0.00144
Cl29 -0.00192 -0.00010 -0.00148
Cl30 -0.00007 0.00001 -0.00060
Cl31 -0.00013 0.00004 -0.00049
Cl32 -0.00025 0.00037 -0.00022
Cl33 -0.00015 -0.00040 -0.00085
Cl34 -0.00030 -0.00055 0.00193
Cl35 -0.00013 0.00025 -0.00133
Cl36 0.00097 0.00126 0.00216
Ca1 -0.00176 -0.00147 -0.00146
Ca2 0.00250 -0.00363 0.00058
Ca3 0.00164 0.00236 0.00047
Ca4 0.00020 -0.00010 0.00151
Rb1 0.00005 0.00015 0.00032
Rb2 0.00019 -0.00019 -0.00127
Rb3 0.00008 0.00023 0.00076
Rb4 -0.00005 0.00004 0.00177
Rb5 0.00105 -0.00011 -0.00166
Rb6 0.00024 -0.00004 0.00070
Rb7 -0.00008 -0.00025 0.00051
Rb8 -0.00009 0.00012 -0.00097
Rb9 -0.00011 -0.00011 0.00057
Rb10 0.00005 -0.00003 0.00100
Rb11 -0.00570 0.00259 -0.01285
Rb12 -0.00025 0.00010 0.00170
Sr1 -0.00212 -0.00135 0.00020
Sr2 -0.00019 -0.00004 0.00143
Sr3 0.00209 -0.00273 0.00105
Sr4 0.00198 0.00343 0.00024
Cd1 0.00007 0.00007 0.00140
Cd2 -0.00162 0.00092 -0.00097
Cd3 -0.00136 0.00178 -0.00055
Cd4 0.00003 -0.00007 0.00152

Rb11 moved by -0.00474 -0.00006 -0.01423; energy -133003.364557
Cl1 0.00002 -0.00041 -0.00042
Cl2 -0.00006 0.00003 0.00049
Cl3 -0.00004 0.00038 -0.00030
Cl4 -0.00194 -0.00176 -0.00251
Cl5 -0.00050 0.00137 0.00062
Cl6 0.00048 -0.00038 -0.00053
Cl7 -0.00022 -0.00012 0.00094
Cl8 -0.00011 0.00008 0.00060
Cl9 -0.00009 0.00007 0.00096
Cl10 -0.00079 0.00001 -0.00083
Cl11 -0.00096 0.00058 -0.00041
Cl12 -0.00014 0.00003 0.00059
Cl13 0.00003 0.00003 0.00052
Cl14 -0.00053 0.00437 -0.00390
Cl15 -0.00008 0.00017 0.00125
Cl16 0.00028 -0.00045 -0.00214
Cl17 -0.00005 -0.00026 0.00070
Cl18 0.00053 0.00039 0.00003
Cl19 -0.00013 0.00008 -0.00037
Cl20 -0.00002 0.00008 0.00057
Cl21 -0.00005 -0.00021 -0.00017
Cl22 -0.00056 0.00028 -0.00325
Cl23 0.00040 0.00040 -0.00036
Cl24 -0.00058 -0.00154 0.00049
Cl25 0.00016 -0.00024 0.00124
Cl26 0.00004 -0.00007 0.00059
Cl27 0.00026 0.00024 0.00094
Cl28 -0.00041 -0.00023 -0.00139
Cl29 0.00202 0.00024 0.00130
Cl30 0.00007 0.00002 0.00071
Cl31 -0.00011 0.00004 0.00054
Cl32 0.00005 -0.00027 -0.00005
Cl33 0.00009 0.00028 0.00128
Cl34 0.00025 0.00040 -0.00195
Cl35 0.00010 -0.00030 0.00078
Cl36 -0.00096 -0.00132 -0.00209
Ca1 0.00194 0.00137 0.00137
Ca2 -0.00230 0.00356 0.00014
Ca3 -0.00170 -0.00251 -0.00055
Ca4 -0.00010 -0.00017 -0.00159
Rb1 -0.00002 -0.00011 -0.00055
Rb2 -0.00008 0.00011 0.00129
Rb3 0.00011 -0.00010 -0.00049
Rb4 0.00017 -0.00001 -0.00151
Rb5 -0.00105 0.00008 0.00173
Rb6 -0.00022 0.00001 -0.00104
Rb7 -0.00001 0.00032 -0.00073
Rb8 0.00022 -0.00026 0.00093
Rb9 -0.00011 0.00006 -0.00037
Rb10 -0.00021 -0.00010 -0.00079
Rb11 0.00594 -0.00221 0.01307
Rb12 0.00021 -0.00006 -0.00201
Sr1 0.00186 0.00161 0.00040
Sr2 0.00010 -0.00004 -0.00144
Sr3 -0.00184 0.00238 -0.00016
Sr4 -0.00212 -0.00339 -0.00091
Cd1 0.00021 0.00011 -0.00137
Cd2 0.00147 -0.00099 0.00048
Cd3 0.00112 -0.00161 0.00128
Cd4 -0.00002 -0.00006 -0.00166

Rb12 moved by 0.01500 0.00003 0.00002; energy -133003.364572
Cl1 0.00002 -0.00002 -0.00017
Cl2 -0.00004 -0.00075 -0.00001
Cl3 -0.00001 -0.00068 0.00008
Cl4 0.00001 -0.00017 -0.00032
Cl5 -0.00002 -0.00002 -0.00017
Cl6 -0.00091 0.00004 -0.00002
Cl7 -0.00114 -0.00167 0.00041
Cl8 -0.00170 0.00004 0.00001
Cl9 0.00008 -0.00041 0.00018
Cl10 -0.00047 0.00016 -0.00137
Cl11 0.00003 -0.00004 0.00002
Cl12 0.00085 -0.00063 0.00011
Cl13 -0.00120 -0.00002 0.00003
Cl14 0.00001 0.00001 -0.00003
Cl15 0.00276 -0.00278 -0.00002
Cl16 -0.00005 0.00024 -0.00037
Cl17 -0.00003 0.00017 0.00024
Cl18 -0.00130 0.00007 0.00011
Cl19 -0.00008 -0.00001 -0.00021
Cl20 0.00002 0.00086 0.00003
Cl21 -0.00005 0.00096 0.00003
Cl22 0.00004 0.00023 0.00001
Cl23 0.00004 0.00005 0.00003
Cl24 0.00175 -0.00007 -0.00003
Cl25 -0.00107 0.00168 -0.00009
Cl26 0.00212 0.00007 -0.00006
Cl27 0.00021 0.00029 -0.00052
Cl28 -0.00065 0.00023 0.00182
Cl29 0.00005 0.00007 -0.00023
Cl30 0.00046 0.00064 -0.00050
Cl31 0.00123 0.00003 -0.00004
Cl32 -0.00007 0.00005 -0.00015
Cl33 0.00262 0.00251 0.00022
Cl34 -0.00017 -0.00027 0.00043
Cl35 -0.00014 -0.00029 -0.00078
Cl36 0.00133 0.00005 -0.00003
Ca1 0.00036 0.00242 0.00196
Ca2 0.00023 -0.00248 -0.00151
Ca3 0.00002 -0.00009 0.00034
Ca4 0.00103 0.00235 0.00210
Rb1 -0.00009 -0.00001 -0.00017
Rb2 0.00005 -0.00009 0.00004
Rb3 0.00012 0.00009 0.00015
Rb4 0.00075 0.00001 0.00016
Rb5 0.00067 0.00001 0.00010
Rb6 0.00322 0.00003 -0.00018
Rb7 -0.00010 0.00000 -0.00016
Rb8 0.00009 -0.00007 0.00000
Rb9 -0.00012 -0.00002 0.00012
Rb10 -0.00081 -0.00008 0.00012
Rb11 -0.00062 0.00008 0.00002
Rb12 -0.01225 -0.00025 0.00030
Sr1 -0.00025 0.00013 0.00003
Sr2 0.00102 -0.00282 -0.00221
Sr3 0.00006 -0.00013 0.00082
Sr4 0.00088 0.00226 -0.00243
Cd1 0.00036 0.00293 -0.00186
Cd2 0.00066 -0.00207 0.00165
Cd3 -0.00004 0.00009 0.00002
Cd4 0.00029 -0.00293 0.00194

Rb12 moved by -0.01500 -0.00003 -0.00002; energy -133003.364573
Cl1 0.00002 0.00004 -0.00020
Cl2 -0.00005 0.00072 0.00000
Cl3 -0.00001 0.00083 0.00007
Cl4 -0.00014 0.00026 0.00049
Cl5 0.00006 -0.00002 -0.00016
Cl6 0.00084 0.00002 -0.00003
Cl7 0.00104 0.00168 -0.00006
Cl8 0.00136 0.00002 0.00003
Cl9 -0.00001 0.00016 -0.00057
Cl10 0.00052 -0.00022 0.00157
Cl11 0.00004 -0.00004 -0.00019
Cl12 -0.00088 0.00079 -0.00023
Cl13 0.00128 0.00008 0.00001
Cl14 -0.00005 0.00002 0.00003
Cl15 -0.00259 0.00260 0.00046
Cl16 0.00010 -0.00023 0.00033
Cl17 0.00026 -0.00027 -0.00065
Cl18 0.00152 -0.00005 0.00005
Cl19 -0.00009 -0.00001 -0.00015
Cl20 -0.00006 -0.00069 0.00011
Cl21 -0.00002 -0.00080 0.00012
Cl22 -0.00011 -0.00019 -0.00069
Cl23 0.00001 0.00005 0.00003
Cl24 -0.00166 0.00003 -0.00002
Cl25 0.00097 -0.00162 0.00019
Cl26 -0.00190 -0.00009 0.00002
Cl27 0.00008 -0.00028 0.00019
Cl28 0.00069 -0.00031 -0.00160
Cl29 0.00005 0.00008 0.00003
Cl30 -0.00054 -0.00061 0.00053
Cl31 -0.00147 0.00005 0.00008
Cl32 -0.00013 0.00005 -0.00012
Cl33 -0.00275 -0.00278 0.00021
Cl34 0.00012 0.00012 -0.00045
Cl35 0.00010 0.00023 0.00022
Cl36 -0.00132 -0.00003 0.00014
Ca1 -0.00021 -0.00250 -0.00206
Ca2 0.00002 0.00238 0.00225
Ca3 -0.00011 -0.00009 -0.00041
Ca4 -0.00092 -0.00263 -0.00219
Rb1 0.00012 0.00005 -0.00007
Rb2 0.00006 0.00001 -0.00001
Rb3 0.00007 0.00004 0.00011
Rb4 -0.00062 0.00002 0.00009
Rb5 -0.00067 -0.00004 -0.00002
Rb6 -0.00320 -0.00006 -0.00015
Rb7 0.00002 0.00006 -0.00006
Rb8 0.00004 -0.00006 -0.00004
Rb9 -0.00010 -0.00003 0.00009
Rb10 0.00065 -0.00005 0.00010
Rb11 0.00069 0.00002 0.00006
Rb12 0.01218 0.00066 -0.00047
Sr1 -0.00001 0.00014 0.00059
Sr2 -0.00112 0.00272 0.00219
Sr3 0.00019 -0.00018 0.00007
Sr4 -0.00100 -0.00219 0.00177
Cd1 -0.00010 -0.00274 0.00187
Cd2 -0.00081 0.00198 -0.00215
Cd3 -0.00019 0.00008 0.00073
Cd4 -0.00026 0.00281 -0.00210

Rb12 moved by 0.00651 0.01351 0.00001; energy -133003.364482
Cl1 0.00002 -0.00033 -0.00015
Cl2 -0.00048 -0.00198 -0.00007
Cl3 -0.00041 -0.00158 0.00009
Cl4 -0.00022 0.00001 -0.00056
Cl5 -0.00001 -0.00005 -0.00018
Cl6 -0.00043 0.00001 -0.00036
Cl7 -0.00201 -0.00137 0.00046
Cl8 -0.00081 0.00007 0.00032
Cl9 -0.00016 -0.00021 0.00055
Cl10 -0.00027 0.00217 -0.00051
Cl11 0.00003 0.00028 -0.00002
Cl12 0.00029 0.00203 -0.00007
Cl13 -0.00064 -0.00010 -0.00024
Cl14 -0.00002 0.00005 0.00015
Cl15 -0.00102 0.00322 0.00045
Cl16 0.00010 0.00008 0.00011
Cl17 0.00022 0.00003 -0.00040
Cl18 -0.00031 -0.00001 0.00035
Cl19 -0.00009 -0.00026 -0.00016
Cl20 0.00043 -0.00116 0.00002
Cl21 0.00037 -0.00122 0.00014
Cl22 0.00016 0.00009 -0.00071
Cl23 0.00005 0.00006 0.00007
Cl24 0.00083 0.00453 0.00314
Cl25 0.00098 0.00018 0.00015
Cl26 0.00090 0.00390 -0.00223
Cl27 0.00040 0.00017 0.00020
Cl28 -0.00021 0.00198 0.00094
Cl29 0.00004 0.00033 -0.00015
Cl30 0.00023 0.00261 -0.00029
Cl31 0.00043 -0.00074 -0.00152
Cl32 -0.00009 0.00005 -0.00031
Cl33 0.00332 0.00550 0.00003
Cl34 -0.00022 -0.00012 0.00060
Cl35 -0.00026 -0.00017 -0.00091
Cl36 0.00072 -0.00060 0.00127
Ca1 0.00264 0.00134 0.00292
Ca2 -0.00214 -0.00046 0.00154
Ca3 -0.00001 -0.00009 0.00005
Ca4 0.00261 0.00160 0.00374
Rb1 -0.00007 0.00200 -0.00008
Rb2 0.00005 0.00037 -0.00012
Rb3 0.00012 0.00059 0.00022
Rb4 0.00037 -0.00026 0.00011
Rb5 0.00028 -0.00028 0.00002
Rb6 0.00139 -0.00121 -0.00010
Rb7 -0.00008 0.00226 -0.00003
Rb8 0.00007 0.00039 0.00014
Rb9 -0.00009 0.00055 -0.00019
Rb10 -0.00041 -0.00080 0.00003
Rb11 -0.00024 -0.00068 0.00011
Rb12 -0.00552 -0.02422 -0.00130
Sr1 -0.00023 0.00011 0.00017
Sr2 -0.00188 -0.00035 0.00177
Sr3 0.00013 -0.00013 0.00057
Sr4 0.00226 0.00165 -0.00395
Cd1 0.00257 0.00170 -0.00271
Cd2 -0.00138 -0.00056 -0.00207
Cd3 -0.00008 0.00008 0.00015
Cd4 -0.00223 -0.00105 -0.00118

Rb12 moved by -0.00651 -0.01351 -0.00001; energy -133003.364480
Cl1 0.00002 0.00036 -0.00022
Cl2 0.00039 0.00196 0.00006
Cl3 0.00039 0.00173 0.00006
Cl4 0.00008 0.00008 0.00073
Cl5 0.00004 0.00002 -0.00016
Cl6 0.00035 0.00005 0.00031
Cl7 0.00188 0.00140 -0.00011
Cl8 0.00047 -0.00001 -0.00028
Cl9 0.00023 -0.00003 -0.00094
Cl10 0.00028 -0.00222 0.00069
Cl11 0.00004 -0.00036 -0.00015
Cl12 -0.00040 -0.00185 0.00002
Cl13 0.00072 0.00016 0.00028
Cl14 -0.00003 -0.00002 -0.00015
Cl15 0.00121 -0.00335 -0.00001
Cl16 -0.00006 -0.00008 -0.00015
Cl17 0.00000 -0.00013 -0.00002
Cl18 0.00054 0.00003 -0.00020
Cl19 -0.00008 0.00023 -0.00019
Cl20 -0.00047 0.00132 0.00012
Cl21 -0.00044 0.00138 0.00001
Cl22 -0.00024 -0.00004 0.00004
Cl23 0.00000 0.00004 -0.00001
Cl24 -0.00075 -0.00435 -0.00296
Cl25 -0.00106 -0.00011 -0.00004
Cl26 -0.00069 -0.00370 0.00200
Cl27 -0.00011 -0.00016 -0.00053
Cl28 0.00027 -0.00207 -0.00072
Cl29 0.00005 -0.00019 -0.00006
Cl30 -0.00024 -0.00259 0.00038
Cl31 -0.00068 0.00082 0.00158
Cl32 -0.00011 0.00004 0.00004
Cl33 -0.00372 -0.00613 0.00040
Cl34 0.00017 -0.00003 -0.00062
Cl35 0.00023 0.00012 0.00036
Cl36 -0.00072 0.00062 -0.00117
Ca1 -0.00245 -0.00144 -0.00300
Ca2 0.00237 0.00034 -0.00082
Ca3 -0.00007 -0.00010 -0.00012
Ca4 -0.00254 -0.00188 -0.00386
Rb1 0.00011 -0.00197 -0.00015
Rb2 0.00007 -0.00046 0.00015
Rb3 0.00007 -0.00047 0.00004
Rb4 -0.00025 0.00028 0.00014
Rb5 -0.00028 0.00026 0.00005
Rb6 -0.00138 0.00118 -0.00023
Rb7 -0.00001 -0.00218 -0.00019
Rb8 0.00006 -0.00052 -0.00019
Rb9 -0.00013 -0.00059 0.00039
Rb10 0.00025 0.00067 0.00019
Rb11 0.00030 0.00078 -0.00003
Rb12 0.00579 0.02447 0.00096
Sr1 -0.00004 0.00015 0.00045
Sr2 0.00179 0.00029 -0.00177
Sr3 0.00012 -0.00018 0.00032
Sr4 -0.00241 -0.00157 0.00332
Cd1 -0.00228 -0.00153 0.00271
Cd2 0.00123 0.00049 0.00155
Cd3 -0.00015 0.00009 0.00060
Cd4 0.00224 0.00091 0.00105

Rb12 moved by 0.00474 0.00006 0.01423; energy -133003.364554
Cl1 0.00001 0.00005 -0.00072
Cl2 0.00007 -0.00015 0.00027
Cl3 -0.00016 -0.00039 0.00029
Cl4 -0.00025 -0.00029 -0.00115
Cl5 0.00002 -0.00001 -0.00072
Cl6 -0.00030 -0.00034 0.00009
Cl7 -0.00051 -0.00061 0.00278
Cl8 -0.00066 0.00045 0.00020
Cl9 0.00021 0.00003 -0.00141
Cl10 -0.00154 0.00048 -0.00066
Cl11 0.00011 -0.00009 -0.00069
Cl12 0.00036 0.00027 0.00126
Cl13 -0.00041 -0.00033 0.00058
Cl14 -0.00002 0.00011 -0.00065
Cl15 0.00122 -0.00130 0.00266
Cl16 -0.00016 0.00031 -0.00110
Cl17 0.00013 -0.00016 -0.00075
Cl18 -0.00035 0.00037 0.00053
Cl19 -0.00008 0.00002 -0.00069
Cl20 -0.00015 0.00042 0.00040
Cl21 0.00007 0.00006 0.00031
Cl22 0.00015 -0.00014 -0.00137
Cl23 0.00001 0.00005 -0.00056
Cl24 0.00066 0.00362 0.00424
Cl25 -0.00028 0.00057 0.00261
Cl26 0.00080 -0.00235 0.00299
Cl27 0.00001 0.00038 -0.00153
Cl28 0.00145 -0.00003 0.00013
Cl29 -0.00001 0.00004 -0.00080
Cl30 -0.00034 0.00056 0.00070
Cl31 0.00023 -0.00169 -0.00079
Cl32 -0.00009 -0.00003 -0.00080
Cl33 0.00083 0.00070 0.00266
Cl34 -0.00003 0.00008 -0.00065
Cl35 -0.00017 -0.00032 -0.00120
Cl36 0.00012 0.00145 -0.00062
Ca1 0.00252 0.00287 0.00071
Ca2 -0.00202 0.00121 -0.00021
Ca3 0.00010 -0.00011 0.00167
Ca4 0.00194 0.00280 0.00004
Rb1 -0.00006 -0.00010 -0.00098
Rb2 0.00005 -0.00022 0.00060
Rb3 0.00012 0.00025 0.00065
Rb4 0.00031 0.00001 0.00099
Rb5 0.00023 0.00004 0.00094
Rb6 0.00105 0.00007 -0.00189
Rb7 -0.00002 0.00009 -0.00153
Rb8 0.00009 0.00007 0.00052
Rb9 -0.00012 -0.00027 0.00058
Rb10 -0.00032 -0.00014 0.00203
Rb11 -0.00020 0.00005 0.00191
Rb12 -0.00348 -0.00178 -0.01410
Sr1 -0.00030 0.00015 0.00161
Sr2 -0.00142 0.00138 -0.00138
Sr3 0.00025 -0.00012 0.00203
Sr4 -0.00116 -0.00135 -0.00120
Cd1 -0.00165 -0.00114 -0.00088
Cd2 0.00130 -0.00251 -0.00008
Cd3 -0.00018 0.00007 0.00191
Cd4 0.00204 -0.00316 0.00020

Rb12 moved by -0.00474 -0.00006 -0.01423; energy -133003.364559
Cl1 0.00003 -0.00003 0.00035
Cl2 -0.00016 0.00012 -0.00029
Cl3 0.00014 0.00053 -0.00013
Cl4 0.00012 0.00037 0.00132
Cl5 0.00002 -0.00002 0.00038
Cl6 0.00022 0.00040 -0.00014
Cl7 0.00039 0.00063 -0.00243
Cl8 0.00033 -0.00039 -0.00017
Cl9 -0.00014 -0.00028 0.00102
Cl10 0.00159 -0.00053 0.00089
Cl11 -0.00003 0.00000 0.00051
Cl12 -0.00047 -0.00009 -0.00132
Cl13 0.00048 0.00039 -0.00054
Cl14 -0.00002 -0.00008 0.00065
Cl15 -0.00111 0.00125 -0.00223
Cl16 0.00020 -0.00030 0.00106
Cl17 0.00009 0.00006 0.00033
Cl18 0.00057 -0.00034 -0.00037
Cl19 -0.00009 -0.00004 0.00033
Cl20 0.00010 -0.00026 -0.00027
Cl21 -0.00014 0.00010 -0.00015
Cl22 -0.00022 0.00019 0.00070
Cl23 0.00003 0.00005 0.00063
Cl24 -0.00057 -0.00343 -0.00413
Cl25 0.00021 -0.00050 -0.00251
Cl26 -0.00058 0.00249 -0.00313
Cl27 0.00027 -0.00037 0.00120
Cl28 -0.00137 -0.00004 0.00010
Cl29 0.00011 0.00010 0.00060
Cl30 0.00022 -0.00054 -0.00072
Cl31 -0.00047 0.00179 0.00083
Cl32 -0.00011 0.00013 0.00053
Cl33 -0.00089 -0.00081 -0.00223
Cl34 -0.00002 -0.00023 0.00063
Cl35 0.00014 0.00027 0.00064
Cl36 -0.00010 -0.00141 0.00073
Ca1 -0.00233 -0.00293 -0.00082
Ca2 0.00224 -0.00132 0.00092
Ca3 -0.00018 -0.00007 -0.00173
Ca4 -0.00186 -0.00310 -0.00010
Rb1 0.00010 0.00014 0.00074
Rb2 0.00006 0.00013 -0.00057
Rb3 0.00008 -0.00013 -0.00038
Rb4 -0.00019 0.00001 -0.00074
Rb5 -0.00022 -0.00007 -0.00086
Rb6 -0.00103 -0.00010 0.00155
Rb7 -0.00007 -0.00002 0.00131
Rb8 0.00004 -0.00020 -0.00057
Rb9 -0.00010 0.00022 -0.00038
Rb10 0.00016 0.00001 -0.00183
Rb11 0.00026 0.00005 -0.00181
Rb12 0.00349 0.00142 0.01383
Sr1 0.00004 0.00011 -0.00099
Sr2 0.00133 -0.00145 0.00140
Sr3 -0.00001 -0.00019 -0.00114
Sr4 0.00103 0.00143 0.00050
Cd1 0.00193 0.00130 0.00092
Cd2 -0.00144 0.00240 -0.00044
Cd3 -0.00005 0.00010 -0.00115
Cd4 -0.00204 0.00305 -0.00033

Sr1 moved by 0.01500 0.00003 0.00002; energy -133003.363818
Cl1 -0.00210 0.00022 -0.00063
Cl2 -0.00040 -0.00010 0.00005
Cl3 0.00032 -0.00050 -0.00018
Cl4 -0.00018 -0.00015 0.00023
Cl5 0.00011 -0.00044 -0.00028
Cl6 0.00000 0.00039 0.00009
Cl7 -0.00006 -0.00007 0.00013
Cl8 -0.00015 -0.00034 0.00008
Cl9 0.00006 -0.00005 -0.00043
Cl10 -0.00037 -0.00005 0.00012
Cl11 0.00218 0.00189 -0.00010
Cl12 0.00028 -0.00033 -0.00017
Cl13 -0.00038 0.00002 -0.00036
Cl14 0.04081 0.00124 -0.01917
Cl15 0.00008 -0.00003 0.00007
Cl16 -0.00234 0.00005 -0.00072
Cl17 0.00684 -0.00030 0.01284
Cl18 -0.00037 0.00000 -0.00033
Cl19 0.00272 -0.00282 -0.00046
Cl20 0.00034 0.00050 -0.00008
Cl21 -0.00032 0.00009 0.00012
Cl22 -0.00010 -0.00020 -0.00020
Cl23 0.00037 0.00038 0.00003
Cl24 0.00006 -0.00011 0.00007
Cl25 -0.00003 0.00011 0.00000
Cl26 0.00012 0.00010 -0.00004
Cl27 0.00010 0.00026 -0.00028
Cl28 0.00048 0.00062 -0.00017
Cl29 -0.00240 0.00018 -0.00058
Cl30 -0.00030 0.00010 0.00007
Cl31 0.00015 0.00007 0.00161
Cl32 0.03766 0.00170 -0.01570
Cl33 0.00005 -0.00006 -0.00010
Cl34 0.00826 -0.00063 0.01377
Cl35 -0.00237 0.00003 -0.00105
Cl36 0.00015 0.00008 0.00157
Ca1 0.00010 0.00029 -0.00019
Ca2 0.00009 -0.00039 0.00022
Ca3 0.00003 -0.00055 0.00014
Ca4 0.00146 -0.00012 0.00008
Rb1 -0.00011 0.00002 -0.00026
Rb2 0.00069 -0.00284 -0.00173
Rb3 0.00065 0.00271 -0.00179
Rb4 0.00103 0.00223 0.00170
Rb5 0.00119 -0.00198 0.00147
Rb6 0.00011 -0.00002 -0.00003
Rb7 0.00006 0.00006 0.00004
Rb8 0.00099 0.00242 0.00155
Rb9 0.00077 -0.00181 0.00142
Rb10 0.00031 -0.00297 -0.00175
Rb11 0.00007 0.00281 -0.00209
Rb12 -0.00015 -0.00003 -0.00029
Sr1 -0.11269 -0.00185 0.00180
Sr2 -0.00212 -0.00001 0.00202
Sr3 0.01888 -0.00058 0.00546
Sr4 -0.00224 0.00018 0.00215
Cd1 0.00021 0.00035 0.00004
Cd2 0.00129 -0.00005 -0.00016
Cd3 0.00014 0.00059 0.00045
Cd4 -0.00003 -0.00032 -0.00007

Sr1 moved by -0.01500 -0.00003 -0.00002; energy -133003.363821
Cl1 0.00215 -0.00017 0.00026
Cl2 0.00031 0.00008 -0.00006
Cl3 -0.00034 0.00065 0.00033
Cl4 0.00004 0.00023 -0.00006
Cl5 -0.00007 0.00042 -0.00005
Cl6 -0.00008 -0.00032 -0.00014
Cl7 -0.00006 0.00008 0.00022
Cl8 -0.00019 0.00041 -0.00004
Cl9 0.00001 -0.00019 0.00004
Cl10 0.00037 -0.00001 0.00006
Cl11 -0.00214 -0.00217 -0.00008
Cl12 -0.00042 0.00050 0.00015
Cl13 0.00046 0.00003 0.00040
Cl14 -0.03812 -0.00113 0.01793
Cl15 0.00002 0.00000 0.00036
Cl16 0.00239 -0.00004 0.00070
Cl17 -0.00674 0.00020 -0.01315
Cl18 0.00059 0.00002 0.00049
Cl19 -0.00294 0.00303 0.00013
Cl20 -0.00039 -0.00033 0.00022
Cl21 0.00025 0.00008 0.00003
Cl22 0.00002 0.00025 -0.00049
Cl23 -0.00034 -0.00027 0.00003
Cl24 0.00003 0.00010 -0.00010
Cl25 -0.00004 -0.00005 0.00011
Cl26 0.00009 -0.00011 -0.00001
Cl27 0.00018 -0.00026 -0.00005
Cl28 -0.00040 -0.00070 0.00037
Cl29 0.00250 -0.00007 0.00037
Cl30 0.00031 -0.00007 0.00004
Cl31 -0.00039 0.00001 -0.00157
Cl32 -0.04067 -0.00174 0.01651
Cl33 -0.00011 -0.00006 0.00052
Cl34 -0.00821 0.00048 -0.01396
Cl35 0.00233 -0.00008 0.00046
Cl36 -0.00014 -0.00005 -0.00145
Ca1 0.00008 -0.00038 0.00008
Ca2 0.00013 0.00027 0.00051
Ca3 -0.00011 0.00043 -0.00021
Ca4 -0.00137 -0.00015 -0.00015
Rb1 0.00014 0.00001 0.00002
Rb2 -0.00059 0.00273 0.00175
Rb3 -0.00045 -0.00261 0.00207
Rb4 -0.00092 -0.00220 -0.00144
Rb5 -0.00118 0.00197 -0.00141
Rb6 -0.00009 -0.00001 -0.00030
Rb7 -0.00014 0.00002 -0.00026
Rb8 -0.00085 -0.00257 -0.00161
Rb9 -0.00100 0.00176 -0.00121
Rb10 -0.00047 0.00286 0.00198
Rb11 -0.00002 -0.00268 0.00217
Rb12 0.00010 0.00006 -0.00001
Sr1 0.11263 0.00214 -0.00096
Sr2 0.00205 -0.00007 -0.00205
Sr3 -0.01864 0.00027 -0.00457
Sr4 0.00210 -0.00010 -0.00280
Cd1 0.00007 -0.00019 -0.00001
Cd2 -0.00143 -0.00003 -0.00036
Cd3 -0.00037 -0.00049 0.00030
Cd4 0.00004 0.00019 -0.00007

Sr1 moved by 0.00651 0.01351 0.00001; energy -133003.363940
Cl1 -0.00063 -0.00047 -0.00033
Cl2 -0.00020 -0.00038 0.00002
Cl3 0.00010 -0.00006 -0.00054
Cl4 -0.00050 -0.00162 -0.00116
Cl5 -0.00405 -0.00286 -0.00018
Cl6 0.00034 -0.00013 -0.00003
Cl7 -0.00005 -0.00012 -0.00005
Cl8 -0.00068 -0.00044 -0.00005
Cl9 0.00031 -0.00153 -0.00237
Cl10 -0.00015 -0.00017 0.00012
Cl11 0.00282 0.03011 0.00079
Cl12 0.00004 0.00011 -0.00049
Cl13 -0.00012 0.00013 -0.00012
Cl14 0.01800 0.00233 -0.00858
Cl15 0.00006 0.00006 0.00015
Cl16 -0.00105 0.00036 -0.00040
Cl17 0.00277 0.00189 0.00479
Cl18 -0.00007 0.00011 -0.00010
Cl19 -0.00143 0.03083 0.00295
Cl20 0.00013 0.00028 0.00035
Cl21 -0.00014 -0.00011 0.00006
Cl22 -0.00025 -0.00162 0.00153
Cl23 0.00446 -0.00244 0.00030
Cl24 -0.00025 -0.00021 0.00004
Cl25 -0.00003 -0.00003 0.00013
Cl26 0.00061 -0.00011 -0.00006
Cl27 0.00020 -0.00118 0.00136
Cl28 0.00033 0.00041 0.00037
Cl29 -0.00116 -0.00088 -0.00021
Cl30 -0.00017 -0.00012 0.00001
Cl31 -0.00002 0.00040 0.00076
Cl32 0.01814 0.00298 -0.00764
Cl33 0.00000 0.00003 0.00009
Cl34 0.00309 0.00187 0.00497
Cl35 -0.00106 0.00038 -0.00054
Cl36 0.00007 0.00044 0.00069
Ca1 0.00000 0.00052 0.00071
Ca2 -0.00011 0.00018 -0.00052
Ca3 0.00055 0.00964 -0.00079
Ca4 0.00065 -0.00021 -0.00004
Rb1 -0.00004 0.00004 -0.00014
Rb2 -0.00211 -0.00066 0.00105
Rb3 0.00203 0.00193 -0.00208
Rb4 0.00273 0.00161 0.00304
Rb5 -0.00116 -0.00043 -0.00088
Rb6 0.00005 -0.00003 -0.00008
Rb7 0.00001 0.00007 -0.00001
Rb8 0.00300 0.00185 0.00277
Rb9 -0.00164 -0.00008 -0.00126
Rb10 -0.00218 -0.00077 0.00103
Rb11 0.00226 0.00184 -0.00304
Rb12 -0.00008 -0.00002 -0.00019
Sr1 -0.05072 -0.08283 -0.00078
Sr2 -0.00089 -0.00062 0.00070
Sr3 0.00869 -0.00087 0.00277
Sr4 -0.00095 -0.00063 0.00073
Cd1 0.00030 0.00055 0.00113
Cd2 0.00050 -0.00013 -0.00013
Cd3 -0.00060 0.01058 0.00023
Cd4 0.00021 0.00020 -0.00088

Sr1 moved by -0.00651 -0.01351 -0.00001; energy -133003.363940
Cl1 0.00067 0.00047 -0.00004
Cl2 0.00011 0.00035 -0.00003
Cl3 -0.00013 0.00020 0.00069
Cl4 0.00036 0.00171 0.00135
Cl5 0.00410 0.00284 -0.00016
Cl6 -0.00042 0.00019 -0.00002
Cl7 -0.00007 0.00014 0.00040
Cl8 0.00034 0.00050 0.00008
Cl9 -0.00024 0.00128 0.00197
Cl10 0.00015 0.00012 0.00006
Cl11 -0.00272 -0.02785 -0.00091
Cl12 -0.00018 0.00007 0.00046
Cl13 0.00020 -0.00007 0.00016
Cl14 -0.01774 -0.00247 0.00843
Cl15 0.00004 -0.00009 0.00028
Cl16 0.00110 -0.00036 0.00036
Cl17 -0.00266 -0.00203 -0.00545
Cl18 0.00029 -0.00009 0.00025
Cl19 0.00157 -0.03306 -0.00353
Cl20 -0.00018 -0.00013 -0.00022
Cl21 0.00007 0.00026 0.00010
Cl22 0.00018 0.00167 -0.00220
Cl23 -0.00442 0.00255 -0.00023
Cl24 0.00034 0.00019 -0.00008
Cl25 -0.00005 0.00009 -0.00002
Cl26 -0.00039 0.00011 0.00001
Cl27 0.00009 0.00119 -0.00171
Cl28 -0.00025 -0.00048 -0.00016
Cl29 0.00125 0.00103 0.00001
Cl30 0.00018 0.00016 0.00009
Cl31 -0.00022 -0.00032 -0.00071
Cl32 -0.01875 -0.00272 0.00752
Cl33 -0.00006 -0.00015 0.00034
Cl34 -0.00301 -0.00198 -0.00476
Cl35 0.00103 -0.00043 -0.00002
Cl36 -0.00005 -0.00042 -0.00058
Ca1 0.00017 -0.00062 -0.00083
Ca2 0.00034 -0.00029 0.00123
Ca3 -0.00063 -0.00988 0.00072
Ca4 -0.00055 -0.00006 -0.00005
Rb1 0.00007 0.00000 -0.00010
Rb2 0.00222 0.00059 -0.00103
Rb3 -0.00186 -0.00181 0.00237
Rb4 -0.00258 -0.00158 -0.00275
Rb5 0.00116 0.00039 0.00096
Rb6 -0.00003 0.00000 -0.00026
Rb7 -0.00010 0.00001 -0.00021
Rb8 -0.00289 -0.00199 -0.00286
Rb9 0.00142 0.00006 0.00146
Rb10 0.00201 0.00062 -0.00081
Rb11 -0.00217 -0.00174 0.00309
Rb12 0.00003 0.00005 -0.00011
Sr1 0.05019 0.08297 0.00157
Sr2 0.00082 0.00054 -0.00074
Sr3 -0.00844 0.00056 -0.00188
Sr4 0.00081 0.00071 -0.00137
Cd1 -0.00003 -0.00038 -0.00109
Cd2 -0.00065 0.00005 -0.00037
Cd3 0.00037 -0.01038 0.00052
Cd4 -0.00019 -0.00033 0.00075

Sr1 moved by 0.00474 0.00006 0.01423; energy -133003.363822
Cl1 -0.00025 0.00003 0.00102
Cl2 -0.00020 0.00047 -0.00063
Cl3 0.00021 -0.00182 -0.00142
Cl4 0.00008 -0.00004 0.00081
Cl5 -0.00020 -0.00032 0.00076
Cl6 0.00000 0.00024 -0.00050
Cl7 -0.00008 -0.00019 -0.00170
Cl8 -0.00016 -0.00014 -0.00040
Cl9 -0.00015 -0.00011 0.00082
Cl10 -0.00018 0.00032 -0.00063
Cl11 0.00075 0.00079 0.00265
Cl12 0.00027 -0.00200 -0.00143
Cl13 -0.00127 0.00002 -0.00199
Cl14 -0.00194 -0.00014 0.00357
Cl15 0.00019 -0.00002 -0.00323
Cl16 -0.00173 -0.00010 0.00042
Cl17 0.01776 -0.00088 0.04499
Cl18 -0.00139 -0.00003 -0.00178
Cl19 0.00058 0.00228 0.00325
Cl20 0.00031 0.00214 -0.00138
Cl21 -0.00014 -0.00031 -0.00059
Cl22 -0.00027 -0.00012 0.00083
Cl23 0.00054 0.00010 0.00100
Cl24 0.00006 0.00000 -0.00058
Cl25 -0.00001 0.00026 -0.00184
Cl26 0.00012 0.00006 -0.00053
Cl27 0.00026 0.00023 0.00090
Cl28 0.00038 0.00206 -0.00156
Cl29 -0.00033 0.00002 0.00120
Cl30 -0.00013 -0.00049 -0.00056
Cl31 0.00176 0.00004 -0.00076
Cl32 0.00085 0.00007 0.00240
Cl33 0.00022 -0.00005 -0.00295
Cl34 0.01776 -0.00145 0.04035
Cl35 -0.00213 -0.00001 0.00027
Cl36 0.00205 -0.00002 -0.00075
Ca1 0.00006 0.00068 0.00111
Ca2 0.00004 -0.00102 0.00137
Ca3 0.00013 0.00062 -0.00196
Ca4 0.00063 -0.00011 0.00242
Rb1 -0.00028 0.00010 0.00115
Rb2 -0.00107 0.00107 -0.00048
Rb3 -0.00101 -0.00100 -0.00039
Rb4 0.00231 0.00366 0.00029
Rb5 0.00230 -0.00329 0.00031
Rb6 0.00027 -0.00003 0.00137
Rb7 0.00021 0.00004 0.00151
Rb8 0.00234 0.00371 0.00020
Rb9 0.00203 -0.00347 0.00042
Rb10 -0.00151 0.00122 -0.00039
Rb11 -0.00154 -0.00157 -0.00018
Rb12 -0.00033 -0.00002 0.00119
Sr1 -0.03429 -0.00264 -0.10729
Sr2 -0.00297 0.00007 0.01068
Sr3 0.00160 -0.00009 -0.00410
Sr4 -0.00282 0.00047 0.01000
Cd1 0.00015 0.00094 0.00094
Cd2 0.00034 -0.00002 0.00224
Cd3 -0.00021 0.00071 -0.00135
Cd4 0.00005 -0.00093 0.00087

Sr1 moved by -0.00474 -0.00006 -0.01423; energy -133003.363815
Cl1 0.00030 -0.00001 -0.00139
Cl2 0.00011 -0.00050 0.00062
Cl3 -0.00023 0.00198 0.00158
Cl4 -0.00022 0.00013 -0.00065
Cl5 0.00024 0.00029 -0.00109
Cl6 -0.00008 -0.00018 0.00044
Cl7 -0.00004 0.00021 0.00204
Cl8 -0.00018 0.00020 0.00044
Cl9 0.00022 -0.00013 -0.00119
Cl10 0.00019 -0.00038 0.00080
Cl11 -0.00069 -0.00109 -0.00284
Cl12 -0.00041 0.00215 0.00140
Cl13 0.00134 0.00004 0.00203
Cl14 0.00162 0.00017 -0.00342
Cl15 -0.00009 -0.00001 0.00365
Cl16 0.00179 0.00011 -0.00047
Cl17 -0.01646 0.00073 -0.04216
Cl18 0.00162 0.00005 0.00194
Cl19 -0.00077 -0.00206 -0.00356
Cl20 -0.00036 -0.00195 0.00150
Cl21 0.00007 0.00047 0.00074
Cl22 0.00020 0.00017 -0.00153
Cl23 -0.00050 0.00000 -0.00094
Cl24 0.00003 -0.00002 0.00054
Cl25 -0.00007 -0.00019 0.00194
Cl26 0.00009 -0.00007 0.00048
Cl27 0.00002 -0.00022 -0.00121
Cl28 -0.00030 -0.00215 0.00178
Cl29 0.00043 0.00013 -0.00141
Cl30 0.00014 0.00052 0.00067
Cl31 -0.00198 0.00004 0.00081
Cl32 -0.00073 0.00004 -0.00279
Cl33 -0.00027 -0.00007 0.00338
Cl34 -0.01900 0.00140 -0.04349
Cl35 0.00207 -0.00004 -0.00081
Cl36 -0.00206 0.00005 0.00085
Ca1 0.00011 -0.00078 -0.00121
Ca2 0.00019 0.00092 -0.00063
Ca3 -0.00021 -0.00076 0.00189
Ca4 -0.00053 -0.00016 -0.00250
Rb1 0.00031 -0.00006 -0.00139
Rb2 0.00118 -0.00115 0.00053
Rb3 0.00120 0.00112 0.00063
Rb4 -0.00217 -0.00360 -0.00005
Rb5 -0.00232 0.00329 -0.00023
Rb6 -0.00025 0.00001 -0.00171
Rb7 -0.00029 0.00003 -0.00173
Rb8 -0.00223 -0.00388 -0.00024
Rb9 -0.00223 0.00340 -0.00023
Rb10 0.00134 -0.00135 0.00058
Rb11 0.00162 0.00167 0.00029
Rb12 0.00028 0.00006 -0.00149
Sr1 0.03416 0.00284 0.10770
Sr2 0.00288 -0.00015 -0.01061
Sr3 -0.00136 -0.00022 0.00499
Sr4 0.00269 -0.00039 -0.01074
Cd1 0.00013 -0.00076 -0.00092
Cd2 -0.00049 -0.00006 -0.00274
Cd3 -0.00001 -0.00058 0.00210
Cd4 -0.00004 0.00079 -0.00102

Sr2 moved by 0.01500 0.00003 0.00002; energy -133003.363863
Cl1 -0.00027 0.00004 -0.00016
Cl2 -0.00249 0.00004 0.00042
Cl3 -0.00032 0.00011 0.00000
Cl4 -0.00007 0.00013 0.00017
Cl5 0.00000 -0.00036 -0.00029
Cl6 -0.00005 -0.00006 -0.00002
Cl7 -0.00002 -0.00014 0.00023
Cl8 0.00007 -0.00026 0.00008
Cl9 0.00000 0.00007 -0.00024
Cl10 0.00042 0.00067 0.00037
Cl11 0.00035 -0.00063 0.00016
Cl12 0.00239 -0.00052 0.00000
Cl13 0.03798 -0.00050 0.01335
Cl14 -0.00037 0.00000 0.00041
Cl15 0.00517 -0.00025 -0.00881
Cl16 0.00007 0.00001 -0.00013
Cl17 0.00738 -0.00025 -0.01397
Cl18 0.00153 0.00002 -0.00133
Cl19 0.00018 0.00045 0.00010
Cl20 0.00250 0.00119 0.00005
Cl21 0.00042 -0.00062 0.00030
Cl22 -0.00004 -0.00004 -0.00021
Cl23 0.00007 0.00015 -0.00001
Cl24 0.00004 0.00037 -0.00006
Cl25 -0.00015 -0.00022 0.00010
Cl26 0.00047 0.00032 0.00001
Cl27 0.00014 0.00021 -0.00030
Cl28 -0.00023 -0.00006 0.00008
Cl29 -0.00029 0.00009 -0.00011
Cl30 -0.00245 0.00007 0.00046
Cl31 0.03578 -0.00070 0.01338
Cl32 0.00032 0.00002 -0.00171
Cl33 -0.00297 -0.00009 0.00106
Cl34 0.00013 -0.00008 0.00035
Cl35 -0.00273 -0.00004 0.00054
Cl36 -0.00075 -0.00001 0.00062
Ca1 0.00011 -0.00034 -0.00001
Ca2 0.00009 0.00021 0.00038
Ca3 -0.00008 -0.00038 0.00002
Ca4 0.02007 0.00020 -0.00451
Rb1 0.00097 0.00229 -0.00175
Rb2 0.00014 -0.00003 -0.00019
Rb3 0.00076 0.00292 0.00198
Rb4 0.00096 0.00216 -0.00131
Rb5 -0.00010 0.00002 0.00012
Rb6 0.00039 0.00320 0.00201
Rb7 0.00025 -0.00293 0.00213
Rb8 -0.00004 -0.00007 0.00005
Rb9 0.00101 -0.00265 -0.00150
Rb10 0.00022 -0.00282 0.00199
Rb11 0.00012 0.00003 -0.00013
Rb12 0.00105 -0.00252 -0.00193
Sr1 -0.00220 0.00019 -0.00206
Sr2 -0.10684 0.00106 0.00274
Sr3 0.00141 -0.00015 0.00035
Sr4 0.00122 0.00004 -0.00039
Cd1 0.00038 -0.00013 0.00000
Cd2 -0.00220 0.00002 -0.00318
Cd3 -0.00011 0.00037 0.00040
Cd4 0.00018 0.00019 -0.00010

Sr2 moved by -0.01500 -0.00003 -0.00002; energy -133003.363864
Cl1 0.00031 -0.00001 -0.00020
Cl2 0.00240 -0.00003 -0.00043
Cl3 0.00029 0.00005 0.00016
Cl4 -0.00007 -0.00004 0.00000
Cl5 0.00004 0.00033 -0.00004
Cl6 -0.00003 0.00012 -0.00003
Cl7 -0.00010 0.00017 0.00013
Cl8 -0.00041 0.00032 -0.00004
Cl9 0.00007 -0.00030 -0.00016
Cl10 -0.00042 -0.00072 -0.00019
Cl11 -0.00028 0.00055 -0.00034
Cl12 -0.00252 0.00048 -0.00002
Cl13 -0.03510 0.00052 -0.01241
Cl14 0.00033 0.00003 -0.00042
Cl15 -0.00495 0.00022 0.00925
Cl16 -0.00002 -0.00001 0.00010
Cl17 -0.00728 0.00016 0.01343
Cl18 -0.00129 0.00000 0.00148
Cl19 -0.00036 -0.00048 -0.00046
Cl20 -0.00253 -0.00082 0.00008
Cl21 -0.00049 0.00078 -0.00014
Cl22 -0.00003 0.00009 -0.00046
Cl23 -0.00003 -0.00004 0.00008
Cl24 0.00005 -0.00038 0.00002
Cl25 0.00007 0.00027 0.00002
Cl26 -0.00025 -0.00032 -0.00006
Cl27 0.00015 -0.00021 -0.00005
Cl28 0.00031 -0.00003 0.00013
Cl29 0.00039 0.00004 -0.00010
Cl30 0.00246 -0.00008 -0.00036
Cl31 -0.03884 0.00084 -0.01429
Cl32 -0.00053 0.00008 0.00145
Cl33 0.00293 -0.00003 -0.00066
Cl34 -0.00018 -0.00007 -0.00037
Cl35 0.00269 -0.00001 -0.00106
Cl36 0.00074 0.00003 -0.00050
Ca1 0.00007 0.00023 -0.00010
Ca2 0.00013 -0.00031 0.00034
Ca3 0.00000 0.00020 -0.00009
Ca4 -0.01997 -0.00047 0.00442
Rb1 -0.00092 -0.00227 0.00153
Rb2 -0.00003 -0.00005 0.00021
Rb3 -0.00056 -0.00282 -0.00173
Rb4 -0.00085 -0.00212 0.00154
Rb5 0.00009 -0.00004 -0.00004
Rb6 -0.00039 -0.00320 -0.00233
Rb7 -0.00035 0.00298 -0.00233
Rb8 0.00016 -0.00007 -0.00010
Rb9 -0.00124 0.00258 0.00168
Rb10 -0.00038 0.00271 -0.00179
Rb11 -0.00005 0.00007 0.00022
Rb12 -0.00108 0.00257 0.00165
Sr1 0.00196 0.00007 0.00269
Sr2 0.10674 -0.00115 -0.00256
Sr3 -0.00117 -0.00016 0.00053
Sr4 -0.00134 0.00004 -0.00026
Cd1 -0.00011 0.00024 0.00004
Cd2 0.00203 -0.00010 0.00264
Cd3 -0.00012 -0.00020 0.00035
Cd4 -0.00017 -0.00026 -0.00003

Sr2 moved by 0.00651 0.01351 0.00001; energy -133003.363991
Cl1 -0.00009 -0.00028 -0.00017
Cl2 -0.00115 -0.00026 0.00021
Cl3 -0.00009 -0.00011 0.00009
Cl4 -0.00007 -0.00002 -0.00010
Cl5 -0.00044 -0.00048 -0.00025
Cl6 -0.00037 -0.00018 -0.00001
Cl7 -0.00036 -0.00167 -0.00156
Cl8 -0.00474 -0.00258 0.00003
Cl9 0.00021 -0.00155 0.00164
Cl10 0.00025 0.00055 -0.00016
Cl11 0.00011 -0.00015 0.00041
Cl12 0.00049 0.02831 -0.00027
Cl13 0.01582 0.00186 0.00557
Cl14 -0.00017 0.00011 0.00016
Cl15 0.00208 0.00164 -0.00334
Cl16 0.00005 0.00011 -0.00006
Cl17 0.00306 0.00194 -0.00570
Cl18 0.00069 0.00045 -0.00054
Cl19 0.00004 0.00029 -0.00037
Cl20 0.00198 0.02744 -0.00035
Cl21 0.00012 0.00011 0.00061
Cl22 -0.00003 -0.00010 -0.00010
Cl23 0.00042 -0.00005 0.00006
Cl24 0.00044 -0.00023 -0.00007
Cl25 -0.00040 -0.00173 0.00188
Cl26 0.00501 -0.00238 -0.00002
Cl27 0.00044 -0.00147 -0.00204
Cl28 -0.00006 -0.00025 0.00009
Cl29 -0.00012 -0.00010 -0.00006
Cl30 -0.00104 -0.00024 0.00024
Cl31 0.01546 0.00180 0.00576
Cl32 0.00005 0.00048 -0.00084
Cl33 -0.00127 0.00038 0.00059
Cl34 0.00003 0.00001 0.00013
Cl35 -0.00114 0.00033 0.00006
Cl36 -0.00028 0.00013 0.00027
Ca1 -0.00006 0.00021 0.00088
Ca2 -0.00010 0.00043 -0.00057
Ca3 0.00008 0.00016 0.00092
Ca4 0.00852 -0.00020 -0.00193
Rb1 0.00284 0.00173 -0.00300
Rb2 0.00008 -0.00003 -0.00011
Rb3 0.00259 0.00199 0.00262
Rb4 0.00243 0.00159 -0.00236
Rb5 -0.00002 0.00000 0.00009
Rb6 0.00284 0.00230 0.00293
Rb7 -0.00221 -0.00045 -0.00120
Rb8 0.00002 -0.00006 0.00000
Rb9 -0.00217 -0.00024 0.00139
Rb10 -0.00226 -0.00053 -0.00093
Rb11 0.00006 0.00004 -0.00003
Rb12 -0.00206 -0.00021 0.00125
Sr1 -0.00100 -0.00044 -0.00061
Sr2 -0.04513 -0.07781 0.00074
Sr3 0.00069 -0.00026 0.00044
Sr4 0.00050 -0.00012 -0.00036
Cd1 0.00033 0.00988 -0.00016
Cd2 -0.00095 -0.00053 -0.00140
Cd3 0.00009 0.00057 -0.00056
Cd4 -0.00006 0.00989 0.00017

Sr2 moved by -0.00651 -0.01351 -0.00001; energy -133003.363992
Cl1 0.00013 0.00030 -0.00019
Cl2 0.00107 0.00021 -0.00022
Cl3 0.00007 0.00025 0.00006
Cl4 -0.00007 0.00011 0.00028
Cl5 0.00048 0.00045 -0.00007
Cl6 0.00029 0.00025 -0.00005
Cl7 0.00025 0.00169 0.00191
Cl8 0.00440 0.00265 0.00001
Cl9 -0.00014 0.00131 -0.00204
Cl10 -0.00024 -0.00059 0.00034
Cl11 -0.00003 0.00008 -0.00059
Cl12 -0.00078 -0.02597 0.00022
Cl13 -0.01547 -0.00196 -0.00544
Cl14 0.00013 -0.00008 -0.00017
Cl15 -0.00188 -0.00163 0.00353
Cl16 0.00000 -0.00011 0.00002
Cl17 -0.00296 -0.00210 0.00552
Cl18 -0.00045 -0.00042 0.00070
Cl19 -0.00021 -0.00032 0.00002
Cl20 -0.00197 -0.02957 0.00051
Cl21 -0.00019 0.00004 -0.00046
Cl22 -0.00005 0.00015 -0.00057
Cl23 -0.00038 0.00016 0.00000
Cl24 -0.00035 0.00021 0.00003
Cl25 0.00032 0.00180 -0.00177
Cl26 -0.00480 0.00237 -0.00003
Cl27 -0.00016 0.00148 0.00171
Cl28 0.00014 0.00018 0.00012
Cl29 0.00022 0.00025 -0.00014
Cl30 0.00104 0.00029 -0.00014
Cl31 -0.01595 -0.00156 -0.00580
Cl32 -0.00026 -0.00039 0.00057
Cl33 0.00121 -0.00050 -0.00016
Cl34 -0.00008 -0.00016 -0.00015
Cl35 0.00110 -0.00038 -0.00062
Cl36 0.00029 -0.00010 -0.00016
Ca1 0.00023 -0.00030 -0.00098
Ca2 0.00033 -0.00054 0.00130
Ca3 -0.00016 -0.00034 -0.00100
Ca4 -0.00843 -0.00007 0.00185
Rb1 -0.00283 -0.00170 0.00280
Rb2 0.00003 -0.00005 0.00013
Rb3 -0.00243 -0.00187 -0.00239
Rb4 -0.00228 -0.00156 0.00258
Rb5 0.00002 -0.00003 -0.00001
Rb6 -0.00280 -0.00232 -0.00323
Rb7 0.00213 0.00054 0.00099
Rb8 0.00010 -0.00007 -0.00004
Rb9 0.00195 0.00022 -0.00120
Rb10 0.00209 0.00038 0.00114
Rb11 0.00000 0.00005 0.00012
Rb12 0.00201 0.00022 -0.00154
Sr1 0.00075 0.00070 0.00125
Sr2 0.04514 0.07788 -0.00076
Sr3 -0.00044 -0.00005 0.00045
Sr4 -0.00063 0.00020 -0.00031
Cd1 -0.00006 -0.00969 0.00019
Cd2 0.00079 0.00045 0.00085
Cd3 -0.00032 -0.00040 0.00131
Cd4 0.00008 -0.01005 -0.00031

Sr2 moved by 0.00474 0.00006 0.01423; energy -133003.363866
Cl1 -0.00003 -0.00047 -0.00084
Cl2 -0.00120 -0.00005 0.00145
Cl3 -0.00011 0.00042 -0.00051
Cl4 -0.00008 -0.00021 -0.00151
Cl5 0.00004 -0.00006 -0.00067
Cl6 -0.00005 0.00002 -0.00051
Cl7 0.00017 -0.00005 0.00146
Cl8 -0.00007 0.00003 0.00094
Cl9 0.00021 -0.00008 0.00089
Cl10 -0.00016 -0.00222 -0.00143
Cl11 0.00002 0.00189 -0.00139
Cl12 0.00068 -0.00028 0.00294
Cl13 0.02145 -0.00025 0.01015
Cl14 0.00088 0.00006 -0.00189
Cl15 -0.01082 0.00060 0.03449
Cl16 -0.00010 0.00003 -0.00265
Cl17 -0.01266 0.00038 0.03355
Cl18 -0.00206 -0.00002 -0.00160
Cl19 -0.00012 -0.00148 -0.00158
Cl20 0.00073 0.00034 0.00299
Cl21 -0.00013 0.00235 -0.00142
Cl22 -0.00003 0.00024 -0.00216
Cl23 -0.00005 0.00011 -0.00054
Cl24 0.00007 0.00006 -0.00041
Cl25 -0.00027 -0.00002 0.00130
Cl26 0.00012 0.00001 0.00094
Cl27 -0.00006 -0.00005 0.00081
Cl28 -0.00005 -0.00038 -0.00049
Cl29 0.00001 0.00040 -0.00077
Cl30 -0.00115 0.00017 0.00148
Cl31 0.02146 -0.00043 0.01056
Cl32 -0.00192 -0.00001 -0.00208
Cl33 -0.00003 -0.00007 0.00198
Cl34 -0.00036 -0.00007 -0.00293
Cl35 0.00044 -0.00004 0.00114
Cl36 0.00167 0.00007 -0.00193
Ca1 0.00015 0.00088 0.00073
Ca2 0.00000 -0.00103 0.00127
Ca3 -0.00004 0.00054 0.00098
Ca4 0.01080 0.00002 -0.00674
Rb1 -0.00174 -0.00217 -0.00105
Rb2 -0.00024 -0.00013 0.00159
Rb3 0.00173 0.00307 0.00064
Rb4 -0.00151 -0.00215 -0.00058
Rb5 0.00032 0.00010 0.00149
Rb6 0.00192 0.00359 0.00043
Rb7 0.00172 -0.00327 0.00056
Rb8 0.00038 -0.00012 0.00136
Rb9 -0.00188 0.00216 -0.00095
Rb10 0.00151 -0.00316 0.00086
Rb11 -0.00027 0.00014 0.00153
Rb12 -0.00179 0.00209 -0.00142
Sr1 0.00114 -0.00003 0.00954
Sr2 -0.03117 -0.00038 -0.10187
Sr3 0.00056 -0.00008 0.00309
Sr4 0.00024 0.00009 0.00166
Cd1 0.00024 -0.00002 -0.00176
Cd2 0.00141 -0.00020 0.00930
Cd3 0.00004 -0.00076 0.00140
Cd4 0.00000 -0.00009 -0.00181

Sr2 moved by -0.00474 -0.00006 -0.01423; energy -133003.363867
Cl1 0.00008 0.00050 0.00046
Cl2 0.00111 0.00003 -0.00147
Cl3 0.00009 -0.00027 0.00067
Cl4 -0.00006 0.00030 0.00168
Cl5 0.00000 0.00003 0.00033
Cl6 -0.00003 0.00004 0.00046
Cl7 -0.00029 0.00007 -0.00109
Cl8 -0.00027 0.00004 -0.00091
Cl9 -0.00014 -0.00016 -0.00131
Cl10 0.00017 0.00216 0.00160
Cl11 0.00005 -0.00198 0.00122
Cl12 -0.00082 0.00024 -0.00296
Cl13 -0.02054 0.00030 -0.01010
Cl14 -0.00093 -0.00003 0.00188
Cl15 0.01017 -0.00059 -0.03210
Cl16 0.00015 -0.00003 0.00261
Cl17 0.01378 -0.00049 -0.03582
Cl18 0.00227 0.00004 0.00175
Cl19 -0.00005 0.00147 0.00123
Cl20 -0.00077 0.00005 -0.00285
Cl21 0.00007 -0.00218 0.00157
Cl22 -0.00004 -0.00019 0.00148
Cl23 0.00010 -0.00001 0.00060
Cl24 0.00001 -0.00008 0.00038
Cl25 0.00019 0.00007 -0.00117
Cl26 0.00010 -0.00002 -0.00099
Cl27 0.00035 0.00006 -0.00116
Cl28 0.00012 0.00029 0.00070
Cl29 0.00009 -0.00026 0.00056
Cl30 0.00115 -0.00014 -0.00138
Cl31 -0.02260 0.00053 -0.01055
Cl32 0.00174 0.00011 0.00182
Cl33 -0.00002 -0.00005 -0.00154
Cl34 0.00031 -0.00008 0.00291
Cl35 -0.00048 -0.00001 -0.00170
Cl36 -0.00167 -0.00005 0.00205
Ca1 0.00002 -0.00097 -0.00086
Ca2 0.00022 0.00091 -0.00055
Ca3 -0.00004 -0.00073 -0.00104
Ca4 -0.01070 -0.00029 0.00666
Rb1 0.00178 0.00220 0.00080
Rb2 0.00035 0.00005 -0.00156
Rb3 -0.00156 -0.00297 -0.00037
Rb4 0.00164 0.00218 0.00084
Rb5 -0.00032 -0.00012 -0.00141
Rb6 -0.00188 -0.00358 -0.00078
Rb7 -0.00179 0.00331 -0.00079
Rb8 -0.00026 -0.00002 -0.00140
Rb9 0.00165 -0.00220 0.00116
Rb10 -0.00169 0.00305 -0.00064
Rb11 0.00033 -0.00004 -0.00144
Rb12 0.00174 -0.00205 0.00110
Sr1 -0.00138 0.00030 -0.00896
Sr2 0.03100 0.00027 0.10179
Sr3 -0.00033 -0.00022 -0.00219
Sr4 -0.00036 0.00000 -0.00233
Cd1 0.00004 0.00014 0.00179
Cd2 -0.00159 0.00013 -0.00978
Cd3 -0.00027 0.00094 -0.00064
Cd4 0.00001 0.00000 0.00168

Sr3 moved by 0.01500 0.00003 0.00002; energy -133003.363860
Cl1 0.00220 0.00234 -0.00011
Cl2 0.00036 -0.00041 0.00013
Cl3 -0.00030 0.00012 0.00010
Cl4 0.00005 0.00025 0.00006
Cl5 0.00046 0.00036 -0.00001
Cl6 -0.00010 -0.00033 -0.00016
Cl7 -0.00006 -0.00004 0.00019
Cl8 -0.00017 0.00040 -0.00006
Cl9 -0.00003 -0.00033 0.00005
Cl10 0.00039 -0.00059 0.00027
Cl11 -0.00203 0.00035 0.00040
Cl12 -0.00032 0.00002 -0.00005
Cl13 -0.00027 0.00003 0.00035
Cl14 0.03867 -0.00170 0.01782
Cl15 0.00010 -0.00001 -0.00003
Cl16 0.00451 -0.00044 -0.00699
Cl17 -0.00229 -0.00008 0.00071
Cl18 -0.00041 -0.00001 0.00052
Cl19 -0.00249 -0.00039 0.00032
Cl20 -0.00030 0.00014 0.00001
Cl21 0.00030 0.00070 0.00028
Cl22 0.00002 0.00021 -0.00055
Cl23 0.00000 -0.00029 0.00010
Cl24 0.00007 0.00010 -0.00011
Cl25 -0.00004 0.00009 0.00006
Cl26 0.00009 -0.00010 -0.00003
Cl27 0.00016 -0.00015 -0.00009
Cl28 -0.00031 -0.00011 0.00004
Cl29 0.00244 -0.00070 -0.00004
Cl30 0.00035 0.00041 0.00021
Cl31 0.00050 0.00001 -0.00152
Cl32 0.03994 -0.00081 0.01690
Cl33 0.00008 -0.00006 0.00039
Cl34 -0.00269 -0.00011 0.00119
Cl35 0.00559 -0.00007 -0.01061
Cl36 0.00122 -0.00005 -0.00141
Ca1 0.00008 0.00009 0.00006
Ca2 0.00011 -0.00028 0.00058
Ca3 0.00020 0.00009 -0.00019
Ca4 -0.00180 -0.00020 -0.00208
Rb1 -0.00005 0.00002 0.00003
Rb2 0.00022 0.00319 0.00233
Rb3 -0.00001 -0.00283 0.00233
Rb4 0.00079 -0.00207 -0.00139
Rb5 0.00062 0.00211 -0.00165
Rb6 0.00007 0.00000 -0.00026
Rb7 0.00001 0.00001 -0.00023
Rb8 0.00102 -0.00230 -0.00168
Rb9 0.00062 0.00172 -0.00128
Rb10 0.00020 0.00278 0.00188
Rb11 0.00041 -0.00261 0.00199
Rb12 -0.00009 0.00006 0.00001
Sr1 0.01864 0.00061 -0.00440
Sr2 0.00125 -0.00003 0.00005
Sr3 -0.10741 0.00030 -0.01157
Sr4 0.00125 0.00007 -0.00043
Cd1 0.00008 0.00029 0.00001
Cd2 -0.00192 0.00006 -0.00266
Cd3 0.00001 0.00048 0.00023
Cd4 0.00006 -0.00028 -0.00002

Sr3 moved by -0.01500 -0.00003 -0.00002; energy -133003.363856
Cl1 -0.00211 -0.00209 -0.00028
Cl2 -0.00045 0.00038 -0.00015
Cl3 0.00028 0.00004 0.00005
Cl4 -0.00019 -0.00016 0.00011
Cl5 -0.00042 -0.00039 -0.00032
Cl6 0.00002 0.00040 0.00011
Cl7 -0.00006 0.00006 0.00016
Cl8 -0.00017 -0.00033 0.00010
Cl9 0.00010 0.00007 -0.00044
Cl10 -0.00039 0.00054 -0.00010
Cl11 0.00211 -0.00046 -0.00058
Cl12 0.00018 0.00014 0.00002
Cl13 0.00034 0.00003 -0.00031
Cl14 -0.04150 0.00187 -0.01908
Cl15 0.00000 -0.00002 0.00046
Cl16 -0.00459 0.00045 0.00697
Cl17 0.00252 -0.00001 -0.00115
Cl18 0.00065 0.00003 -0.00037
Cl19 0.00232 0.00041 -0.00067
Cl20 0.00025 0.00003 0.00013
Cl21 -0.00037 -0.00054 -0.00013
Cl22 -0.00009 -0.00017 -0.00013
Cl23 0.00005 0.00040 -0.00004
Cl24 0.00002 -0.00012 0.00008
Cl25 -0.00003 -0.00003 0.00005
Cl26 0.00013 0.00009 -0.00003
Cl27 0.00013 0.00017 -0.00023
Cl28 0.00039 0.00003 0.00017
Cl29 -0.00233 0.00056 -0.00019
Cl30 -0.00034 -0.00037 -0.00010
Cl31 -0.00073 0.00007 0.00156
Cl32 -0.03737 0.00086 -0.01604
Cl33 -0.00013 -0.00006 0.00005
Cl34 0.00262 -0.00005 -0.00117
Cl35 -0.00549 0.00001 0.01009
Cl36 -0.00123 0.00007 0.00153
Ca1 0.00010 -0.00019 -0.00017
Ca2 0.00012 0.00017 0.00014
Ca3 -0.00029 -0.00034 0.00013
Ca4 0.00188 -0.00007 0.00197
Rb1 0.00008 0.00002 -0.00027
Rb2 -0.00009 -0.00330 -0.00232
Rb3 0.00019 0.00293 -0.00205
Rb4 -0.00065 0.00210 0.00165
Rb5 -0.00063 -0.00212 0.00172
Rb6 -0.00005 -0.00003 -0.00008
Rb7 -0.00010 0.00007 0.00001
Rb8 -0.00091 0.00215 0.00162
Rb9 -0.00083 -0.00177 0.00149
Rb10 -0.00037 -0.00289 -0.00165
Rb11 -0.00034 0.00273 -0.00192
Rb12 0.00004 -0.00002 -0.00031
Sr1 -0.01890 -0.00034 0.00501
Sr2 -0.00133 -0.00005 -0.00004
Sr3 0.10760 -0.00065 0.01255
Sr4 -0.00138 0.00002 -0.00026
Cd1 0.00020 -0.00011 0.00002
Cd2 0.00180 -0.00014 0.00219
Cd3 -0.00024 -0.00024 0.00052
Cd4 -0.00004 0.00014 -0.00012

Sr3 moved by 0.00651 0.01351 0.00001; energy -133003.363913
Cl1 0.00307 0.02990 -0.00160
Cl2 0.00010 0.00006 0.00041
Cl3 -0.00009 -0.00009 0.00005
Cl4 0.00030 -0.00138 0.00172
Cl5 0.00435 -0.00241 0.00005
Cl6 -0.00046 -0.00054 -0.00012
Cl7 -0.00007 -0.00010 0.00030
Cl8 0.00039 -0.00020 -0.00003
Cl9 -0.00019 -0.00167 0.00204
Cl10 0.00014 0.00009 0.00051
Cl11 -0.00067 -0.00042 0.00017
Cl12 -0.00016 -0.00027 -0.00003
Cl13 -0.00008 0.00015 0.00014
Cl14 0.01576 0.00128 0.00725
Cl15 0.00007 0.00008 0.00008
Cl16 0.00154 0.00225 -0.00187
Cl17 -0.00089 0.00041 0.00014
Cl18 -0.00002 0.00011 0.00021
Cl19 -0.00140 -0.00122 0.00011
Cl20 -0.00013 -0.00010 0.00002
Cl21 0.00014 0.00058 -0.00014
Cl22 0.00031 -0.00142 -0.00233
Cl23 -0.00425 -0.00289 -0.00002
Cl24 0.00036 -0.00012 -0.00007
Cl25 -0.00005 -0.00005 -0.00012
Cl26 -0.00041 -0.00023 0.00001
Cl27 -0.00005 -0.00155 -0.00173
Cl28 -0.00015 -0.00028 0.00013
Cl29 0.00062 0.03713 0.00216
Cl30 0.00020 0.00029 -0.00034
Cl31 0.00012 0.00044 -0.00067
Cl32 0.01642 0.00187 0.00685
Cl33 0.00001 0.00005 0.00026
Cl34 -0.00115 0.00040 0.00061
Cl35 0.00245 0.00243 -0.00526
Cl36 0.00040 0.00037 -0.00058
Ca1 0.00025 0.00037 -0.00093
Ca2 0.00028 0.00025 0.00143
Ca3 0.00022 0.01006 -0.00049
Ca4 -0.00074 -0.00070 -0.00078
Rb1 -0.00001 0.00002 -0.00004
Rb2 0.00267 0.00224 0.00365
Rb3 -0.00201 -0.00052 -0.00110
Rb4 -0.00200 0.00001 0.00170
Rb5 0.00237 0.00172 -0.00309
Rb6 0.00002 0.00000 -0.00019
Rb7 -0.00002 0.00003 -0.00015
Rb8 -0.00176 -0.00027 0.00111
Rb9 0.00215 0.00121 -0.00251
Rb10 0.00252 0.00195 0.00290
Rb11 -0.00182 -0.00047 -0.00087
Rb12 -0.00003 0.00005 -0.00006
Sr1 0.00763 -0.00020 -0.00155
Sr2 0.00052 -0.00015 0.00008
Sr3 -0.04582 -0.08906 -0.00640
Sr4 0.00051 -0.00011 -0.00043
Cd1 -0.00010 0.00050 -0.00105
Cd2 -0.00075 -0.00040 -0.00095
Cd3 -0.00048 0.01029 0.00048
Cd4 -0.00012 0.00023 0.00088

Sr3 moved by -0.00651 -0.01351 -0.00001; energy -133003.363916
Cl1 -0.00304 -0.03233 0.00133
Cl2 -0.00019 -0.00009 -0.00042
Cl3 0.00007 0.00024 0.00011
Cl4 -0.00043 0.00146 -0.00152
Cl5 -0.00430 0.00238 -0.00039
Cl6 0.00039 0.00060 0.00008
Cl7 -0.00005 0.00012 0.00004
Cl8 -0.00073 0.00026 0.00007
Cl9 0.00026 0.00143 -0.00243
Cl10 -0.00014 -0.00013 -0.00034
Cl11 0.00074 0.00036 -0.00035
Cl12 0.00002 0.00045 0.00000
Cl13 0.00015 -0.00009 -0.00009
Cl14 -0.01596 -0.00108 -0.00734
Cl15 0.00003 -0.00011 0.00034
Cl16 -0.00157 -0.00225 0.00203
Cl17 0.00112 -0.00051 -0.00055
Cl18 0.00026 -0.00009 -0.00006
Cl19 0.00124 0.00119 -0.00046
Cl20 0.00008 0.00027 0.00011
Cl21 -0.00022 -0.00043 0.00030
Cl22 -0.00039 0.00147 0.00166
Cl23 0.00427 0.00298 0.00008
Cl24 -0.00027 0.00010 0.00004
Cl25 -0.00002 0.00011 0.00022
Cl26 0.00063 0.00022 -0.00007
Cl27 0.00033 0.00155 0.00139
Cl28 0.00023 0.00021 0.00008
Cl29 -0.00070 -0.03448 -0.00219
Cl30 -0.00019 -0.00024 0.00044
Cl31 -0.00035 -0.00036 0.00072
Cl32 -0.01638 -0.00194 -0.00702
Cl33 -0.00007 -0.00017 0.00017
Cl34 0.00110 -0.00055 -0.00062
Cl35 -0.00239 -0.00244 0.00448
Cl36 -0.00040 -0.00034 0.00068
Ca1 -0.00008 -0.00047 0.00080
Ca2 -0.00005 -0.00035 -0.00072
Ca3 -0.00031 -0.01018 0.00042
Ca4 0.00083 0.00043 0.00067
Rb1 0.00005 0.00002 -0.00020
Rb2 -0.00258 -0.00233 -0.00367
Rb3 0.00221 0.00066 0.00138
Rb4 0.00211 -0.00001 -0.00145
Rb5 -0.00235 -0.00175 0.00312
Rb6 0.00000 -0.00003 -0.00015
Rb7 -0.00007 0.00005 -0.00007
Rb8 0.00189 0.00016 -0.00116
Rb9 -0.00239 -0.00125 0.00275
Rb10 -0.00266 -0.00208 -0.00266
Rb11 0.00188 0.00056 0.00095
Rb12 -0.00002 -0.00001 -0.00024
Sr1 -0.00790 0.00046 0.00216
Sr2 -0.00061 0.00007 -0.00009
Sr3 0.04617 0.08863 0.00700
Sr4 -0.00064 0.00019 -0.00023
Cd1 0.00038 -0.00033 0.00109
Cd2 0.00062 0.00032 0.00049
Cd3 0.00025 -0.01015 0.00027
Cd4 0.00013 -0.00036 -0.00101

Sr3 moved by 0.00474 0.00006 0.01423; energy -133003.363854
Cl1 0.00075 -0.00080 0.00249
Cl2 -0.00011 0.00204 -0.00148
Cl3 -0.00004 -0.00029 -0.00055
Cl4 0.00017 0.00022 0.00114
Cl5 0.00018 0.00006 0.00085
Cl6 -0.00008 -0.00008 -0.00056
Cl7 -0.00009 0.00027 -0.00177
Cl8 -0.00015 0.00015 -0.00051
Cl9 -0.00011 -0.00004 0.00095
Cl10 -0.00004 0.00214 -0.00144
Cl11 -0.00101 0.00030 0.00140
Cl12 -0.00014 -0.00040 -0.00068
Cl13 0.00127 0.00003 -0.00199
Cl14 0.02570 -0.00114 0.01454
Cl15 -0.00006 0.00001 -0.00250
Cl16 -0.00742 0.00118 0.02693
Cl17 0.00072 -0.00011 0.00093
Cl18 0.00172 0.00009 -0.00201
Cl19 -0.00134 -0.00044 0.00142
Cl20 -0.00010 0.00053 -0.00066
Cl21 -0.00010 -0.00207 -0.00153
Cl22 -0.00021 -0.00010 0.00087
Cl23 0.00002 -0.00002 0.00108
Cl24 0.00002 0.00004 -0.00060
Cl25 0.00000 -0.00024 -0.00190
Cl26 0.00008 0.00000 -0.00057
Cl27 0.00032 -0.00009 0.00070
Cl28 -0.00004 0.00030 -0.00054
Cl29 0.00079 0.00223 0.00296
Cl30 -0.00011 -0.00201 -0.00136
Cl31 -0.00190 -0.00003 -0.00195
Cl32 0.02435 -0.00052 0.01258
Cl33 -0.00028 -0.00005 -0.00290
Cl34 0.00027 -0.00004 0.00149
Cl35 -0.01024 -0.00006 0.03200
Cl36 -0.00204 -0.00002 -0.00175
Ca1 0.00015 -0.00096 0.00104
Ca2 0.00007 0.00085 0.00140
Ca3 0.00013 0.00067 -0.00203
Ca4 0.00157 0.00003 0.00980
Rb1 0.00037 0.00013 0.00137
Rb2 0.00196 0.00406 0.00088
Rb3 0.00168 -0.00348 0.00132
Rb4 -0.00158 0.00211 -0.00069
Rb5 -0.00169 -0.00238 -0.00068
Rb6 -0.00028 -0.00011 0.00137
Rb7 -0.00035 0.00011 0.00154
Rb8 -0.00169 0.00191 -0.00109
Rb9 -0.00171 -0.00229 -0.00032
Rb10 0.00146 0.00310 0.00083
Rb11 0.00150 -0.00300 0.00081
Rb12 0.00031 -0.00001 0.00137
Sr1 0.01056 0.00044 -0.00731
Sr2 0.00028 0.00000 0.00268
Sr3 -0.04502 -0.00181 -0.09940
Sr4 0.00024 0.00005 0.00190
Cd1 0.00004 -0.00082 0.00101
Cd2 0.00139 -0.00028 0.00951
Cd3 -0.00019 -0.00017 -0.00148
Cd4 0.00003 0.00079 0.00106

Sr3 moved by -0.00474 -0.00006 -0.01423; energy -133003.363839
Cl1 -0.00070 0.00106 -0.00288
Cl2 0.00002 -0.00206 0.00146
Cl3 0.00002 0.00044 0.00071
Cl4 -0.00031 -0.00012 -0.00098
Cl5 -0.00014 -0.00009 -0.00118
Cl6 0.00000 0.00014 0.00051
Cl7 -0.00003 -0.00025 0.00212
Cl8 -0.00019 -0.00009 0.00055
Cl9 0.00018 -0.00021 -0.00132
Cl10 0.00004 -0.00221 0.00162
Cl11 0.00109 -0.00038 -0.00158
Cl12 0.00000 0.00056 0.00066
Cl13 -0.00120 0.00003 0.00203
Cl14 -0.02693 0.00123 -0.01475
Cl15 0.00016 -0.00004 0.00293
Cl16 0.00805 -0.00125 -0.02881
Cl17 -0.00048 0.00002 -0.00133
Cl18 -0.00149 -0.00007 0.00216
Cl19 0.00117 0.00043 -0.00178
Cl20 0.00006 -0.00036 0.00079
Cl21 0.00003 0.00224 0.00169
Cl22 0.00014 0.00014 -0.00156
Cl23 0.00003 0.00013 -0.00102
Cl24 0.00007 -0.00006 0.00057
Cl25 -0.00007 0.00030 0.00200
Cl26 0.00014 -0.00001 0.00052
Cl27 -0.00003 0.00010 -0.00101
Cl28 0.00012 -0.00038 0.00075
Cl29 -0.00070 -0.00235 -0.00321
Cl30 0.00012 0.00203 0.00146
Cl31 0.00166 0.00012 0.00199
Cl32 -0.02349 0.00059 -0.01271
Cl33 0.00022 -0.00007 0.00333
Cl34 -0.00033 -0.00011 -0.00152
Cl35 0.00948 0.00000 -0.03065
Cl36 0.00206 0.00005 0.00186
Ca1 0.00003 0.00086 -0.00114
Ca2 0.00016 -0.00096 -0.00067
Ca3 -0.00022 -0.00090 0.00197
Ca4 -0.00149 -0.00030 -0.00984
Rb1 -0.00034 -0.00009 -0.00161
Rb2 -0.00187 -0.00419 -0.00085
Rb3 -0.00147 0.00357 -0.00105
Rb4 0.00170 -0.00208 0.00092
Rb5 0.00169 0.00236 0.00078
Rb6 0.00030 0.00009 -0.00171
Rb7 0.00027 -0.00004 -0.00176
Rb8 0.00182 -0.00205 0.00106
Rb9 0.00148 0.00224 0.00051
Rb10 -0.00162 -0.00321 -0.00062
Rb11 -0.00146 0.00313 -0.00072
Rb12 -0.00035 0.00005 -0.00167
Sr1 -0.01083 -0.00017 0.00793
Sr2 -0.00036 -0.00008 -0.00269
Sr3 0.04552 0.00159 0.10035
Sr4 -0.00038 0.00003 -0.00257
Cd1 0.00024 0.00099 -0.00099
Cd2 -0.00152 0.00020 -0.01004
Cd3 -0.00004 0.00039 0.00223
Cd4 -0.00002 -0.00092 -0.00121

Sr4 moved by 0.01500 0.00003 0.00002; energy -133003.363976
Cl1 -0.00026 0.00007 -0.00025
Cl2 0.00030 0.00057 0.00023
Cl3 0.00235 0.00285 -0.00018
Cl4 -0.00021 -0.00024 0.00016
Cl5 0.00001 -0.00008 -0.00011
Cl6 0.00021 0.00039 0.00001
Cl7 -0.00007 0.00020 -0.00004
Cl8 -0.00015 0.00013 -0.00001
Cl9 0.00004 -0.00005 -0.00005
Cl10 -0.00275 0.00001 0.00053
Cl11 0.00039 0.00038 0.00008
Cl12 -0.00037 0.00004 -0.00002
Cl13 0.00082 0.00002 -0.00129
Cl14 0.00031 -0.00002 -0.00161
Cl15 -0.00293 -0.00008 0.00116
Cl16 -0.00273 -0.00006 0.00067
Cl17 0.00021 -0.00005 0.00019
Cl18 0.02896 -0.00066 0.01027
Cl19 0.00040 -0.00044 -0.00003
Cl20 -0.00032 0.00011 0.00008
Cl21 -0.00276 -0.00002 0.00056
Cl22 -0.00009 -0.00013 -0.00034
Cl23 0.00006 0.00035 0.00005
Cl24 0.00009 -0.00033 0.00000
Cl25 0.00000 0.00022 -0.00004
Cl26 0.00010 -0.00032 -0.00010
Cl27 0.00013 -0.00005 -0.00003
Cl28 0.00235 -0.00128 -0.00003
Cl29 -0.00020 0.00001 -0.00006
Cl30 0.00035 -0.00055 0.00031
Cl31 -0.00055 0.00003 0.00052
Cl32 -0.00048 0.00003 0.00034
Cl33 0.00523 -0.00006 -0.01023
Cl34 0.00657 -0.00078 -0.01252
Cl35 0.00012 -0.00002 0.00005
Cl36 0.03142 -0.00092 0.00968
Ca1 0.00019 0.00039 -0.00004
Ca2 0.00032 -0.00017 0.00036
Ca3 -0.00005 0.00011 -0.00012
Ca4 -0.00191 -0.00016 -0.00265
Rb1 0.00106 -0.00238 -0.00175
Rb2 0.00065 -0.00249 0.00190
Rb3 0.00017 0.00004 -0.00006
Rb4 -0.00003 0.00003 0.00018
Rb5 0.00116 -0.00236 -0.00144
Rb6 0.00031 -0.00260 0.00176
Rb7 0.00040 0.00277 0.00189
Rb8 0.00102 0.00225 -0.00162
Rb9 -0.00021 0.00000 0.00015
Rb10 -0.00001 -0.00006 -0.00007
Rb11 0.00041 0.00313 0.00208
Rb12 0.00091 0.00217 -0.00164
Sr1 -0.00231 0.00020 -0.00187
Sr2 0.00123 -0.00003 -0.00012
Sr3 0.00144 -0.00015 0.00035
Sr4 -0.09179 -0.00024 0.00899
Cd1 0.00014 -0.00019 0.00011
Cd2 0.02043 0.00045 -0.00465
Cd3 -0.00007 -0.00018 0.00037
Cd4 0.00000 0.00019 -0.00003

Sr4 moved by -0.01500 -0.00003 -0.00002; energy -133003.363978
Cl1 0.00030 -0.00004 -0.00012
Cl2 -0.00039 -0.00061 -0.00025
Cl3 -0.00232 -0.00245 0.00033
Cl4 0.00007 0.00032 0.00002
Cl5 0.00003 0.00005 -0.00022
Cl6 -0.00028 -0.00033 -0.00006
Cl7 -0.00005 -0.00019 0.00038
Cl8 -0.00019 -0.00006 0.00004
Cl9 0.00003 -0.00019 -0.00034
Cl10 0.00276 -0.00009 -0.00036
Cl11 -0.00030 -0.00046 -0.00026
Cl12 0.00023 0.00012 -0.00001
Cl13 -0.00076 0.00004 0.00134
Cl14 -0.00034 0.00005 0.00158
Cl15 0.00302 0.00005 -0.00072
Cl16 0.00279 0.00007 -0.00072
Cl17 0.00001 -0.00004 -0.00059
Cl18 -0.03126 0.00073 -0.01086
Cl19 -0.00057 0.00042 -0.00032
Cl20 0.00028 0.00006 0.00006
Cl21 0.00269 0.00021 -0.00040
Cl22 0.00001 0.00018 -0.00033
Cl23 -0.00002 -0.00025 0.00001
Cl24 0.00000 0.00031 -0.00003
Cl25 -0.00008 -0.00015 0.00014
Cl26 0.00012 0.00031 0.00005
Cl27 0.00015 0.00006 -0.00030
Cl28 -0.00225 0.00095 0.00024
Cl29 0.00030 0.00013 -0.00014
Cl30 -0.00034 0.00058 -0.00021
Cl31 0.00032 0.00005 -0.00047
Cl32 0.00028 0.00007 -0.00060
Cl33 -0.00541 -0.00006 0.01062
Cl34 -0.00651 0.00063 0.01261
Cl35 -0.00016 -0.00004 -0.00062
Cl36 -0.02883 0.00088 -0.00891
Ca1 -0.00002 -0.00043 -0.00007
Ca2 -0.00010 -0.00001 0.00037
Ca3 -0.00003 -0.00029 0.00005
Ca4 0.00203 -0.00011 0.00260
Rb1 -0.00104 0.00240 0.00150
Rb2 -0.00055 0.00238 -0.00186
Rb3 0.00002 0.00008 0.00033
Rb4 0.00016 0.00000 0.00007
Rb5 -0.00114 0.00235 0.00154
Rb6 -0.00028 0.00259 -0.00211
Rb7 -0.00048 -0.00272 -0.00212
Rb8 -0.00087 -0.00239 0.00159
Rb9 -0.00002 -0.00005 0.00005
Rb10 -0.00016 -0.00008 0.00028
Rb11 -0.00036 -0.00300 -0.00198
Rb12 -0.00097 -0.00212 0.00132
Sr1 0.00202 0.00006 0.00246
Sr2 -0.00133 -0.00005 0.00010
Sr3 -0.00119 -0.00016 0.00056
Sr4 0.09155 0.00034 -0.00965
Cd1 0.00014 0.00037 -0.00007
Cd2 -0.02058 -0.00053 0.00415
Cd3 -0.00015 0.00035 0.00038
Cd4 0.00001 -0.00033 -0.00010

Sr4 moved by 0.00651 0.01351 0.00001; energy -133003.363910
Cl1 -0.00006 -0.00018 -0.00019
Cl2 0.00014 0.00038 -0.00031
Cl3 0.00316 0.03527 -0.00051
Cl4 -0.00034 -0.00166 0.00156
Cl5 -0.00035 -0.00023 -0.00012
Cl6 0.00355 -0.00242 0.00005
Cl7 0.00023 -0.00132 -0.00158
Cl8 0.00030 -0.00009 0.00001
Cl9 0.00004 -0.00020 -0.00026
Cl10 -0.00111 -0.00077 0.00035
Cl11 0.00023 0.00016 -0.00043
Cl12 -0.00023 -0.00019 0.00001
Cl13 0.00036 0.00052 -0.00057
Cl14 0.00003 0.00052 -0.00075
Cl15 -0.00120 0.00028 0.00057
Cl16 -0.00110 0.00037 0.00036
Cl17 0.00014 0.00006 -0.00012
Cl18 0.01262 0.00213 0.00446
Cl19 0.00012 -0.00002 0.00044
Cl20 -0.00017 -0.00019 0.00002
Cl21 -0.00136 -0.00082 0.00034
Cl22 -0.00036 -0.00157 -0.00181
Cl23 0.00043 -0.00013 -0.00005
Cl24 -0.00350 -0.00290 0.00004
Cl25 0.00014 -0.00130 0.00175
Cl26 -0.00038 -0.00050 -0.00009
Cl27 0.00015 -0.00013 0.00000
Cl28 0.00016 0.03478 0.00084
Cl29 -0.00002 -0.00015 -0.00010
Cl30 0.00010 -0.00006 0.00052
Cl31 -0.00029 0.00015 0.00021
Cl32 -0.00022 0.00016 0.00001
Cl33 0.00235 0.00218 -0.00474
Cl34 0.00207 0.00219 -0.00358
Cl35 0.00003 0.00008 -0.00018
Cl36 0.01263 0.00206 0.00391
Ca1 -0.00029 0.00991 0.00009
Ca2 0.00046 0.00972 0.00011
Ca3 -0.00025 0.00044 -0.00086
Ca4 -0.00079 -0.00067 -0.00109
Rb1 -0.00193 -0.00024 0.00117
Rb2 -0.00164 -0.00054 -0.00067
Rb3 0.00012 0.00005 0.00009
Rb4 0.00004 0.00003 0.00017
Rb5 -0.00196 -0.00026 0.00138
Rb6 -0.00220 -0.00045 -0.00134
Rb7 0.00265 0.00200 0.00300
Rb8 0.00299 0.00163 -0.00323
Rb9 -0.00015 0.00000 0.00015
Rb10 -0.00005 -0.00005 0.00006
Rb11 0.00313 0.00235 0.00320
Rb12 0.00239 0.00159 -0.00280
Sr1 -0.00095 -0.00057 -0.00028
Sr2 0.00051 -0.00020 0.00000
Sr3 0.00072 -0.00031 0.00040
Sr4 -0.03975 -0.09242 0.00119
Cd1 0.00029 0.00036 0.00103
Cd2 0.00836 0.00037 -0.00202
Cd3 -0.00018 0.00037 0.00122
Cd4 0.00021 0.00043 -0.00101

Sr4 moved by -0.00651 -0.01351 -0.00001; energy -133003.363908
Cl1 0.00011 0.00019 -0.00018
Cl2 -0.00023 -0.00041 0.00030
Cl3 -0.00320 -0.03776 0.00070
Cl4 0.00020 0.00176 -0.00140
Cl5 0.00039 0.00019 -0.00021
Cl6 -0.00363 0.00248 -0.00010
Cl7 -0.00035 0.00135 0.00194
Cl8 -0.00064 0.00016 0.00003
Cl9 0.00003 -0.00005 -0.00013
Cl10 0.00111 0.00074 -0.00017
Cl11 -0.00015 -0.00023 0.00025
Cl12 0.00009 0.00037 -0.00003
Cl13 -0.00029 -0.00047 0.00061
Cl14 -0.00007 -0.00048 0.00075
Cl15 0.00129 -0.00031 -0.00016
Cl16 0.00115 -0.00037 -0.00039
Cl17 0.00008 -0.00015 -0.00029
Cl18 -0.01264 -0.00199 -0.00436
Cl19 -0.00030 -0.00001 -0.00079
Cl20 0.00013 0.00035 0.00012
Cl21 0.00130 0.00096 -0.00019
Cl22 0.00029 0.00161 0.00113
Cl23 -0.00039 0.00023 0.00011
Cl24 0.00359 0.00288 -0.00007
Cl25 -0.00021 0.00135 -0.00162
Cl26 0.00060 0.00049 0.00005
Cl27 0.00014 0.00014 -0.00033
Cl28 -0.00028 -0.03247 -0.00056
Cl29 0.00011 0.00030 -0.00010
Cl30 -0.00009 0.00011 -0.00041
Cl31 0.00006 -0.00007 -0.00016
Cl32 0.00002 -0.00007 -0.00027
Cl33 -0.00251 -0.00236 0.00538
Cl34 -0.00201 -0.00232 0.00330
Cl35 -0.00007 -0.00014 -0.00038
Cl36 -0.01237 -0.00216 -0.00375
Ca1 0.00047 -0.01008 -0.00020
Ca2 -0.00024 -0.00977 0.00061
Ca3 0.00017 -0.00062 0.00080
Ca4 0.00090 0.00041 0.00104
Rb1 0.00196 0.00030 -0.00141
Rb2 0.00175 0.00048 0.00070
Rb3 0.00007 0.00007 0.00018
Rb4 0.00009 -0.00001 0.00008
Rb5 0.00196 0.00021 -0.00130
Rb6 0.00222 0.00040 0.00099
Rb7 -0.00276 -0.00193 -0.00326
Rb8 -0.00289 -0.00177 0.00322
Rb9 -0.00007 -0.00004 0.00005
Rb10 -0.00011 -0.00009 0.00016
Rb11 -0.00303 -0.00225 -0.00308
Rb12 -0.00242 -0.00156 0.00247
Sr1 0.00067 0.00083 0.00086
Sr2 -0.00060 0.00012 0.00000
Sr3 -0.00047 0.00000 0.00048
Sr4 0.03983 0.09282 -0.00192
Cd1 -0.00001 -0.00018 -0.00100
Cd2 -0.00852 -0.00045 0.00152
Cd3 -0.00005 -0.00020 -0.00046
Cd4 -0.00020 -0.00057 0.00086

Sr4 moved by 0.00474 0.00006 0.01423; energy -133003.363918
Cl1 -0.00008 0.00046 -0.00084
Cl2 -0.00013 -0.00202 -0.00140
Cl3 0.00048 0.00057 0.00297
Cl4 -0.00027 -0.00001 0.00091
Cl5 0.00003 -0.00002 -0.00072
Cl6 0.00005 0.00000 0.00094
Cl7 -0.00022 -0.00008 0.00107
Cl8 -0.00022 0.00006 -0.00046
Cl9 0.00004 -0.00036 -0.00220
Cl10 -0.00129 0.00017 0.00158
Cl11 -0.00013 -0.00181 -0.00139
Cl12 -0.00010 0.00055 -0.00060
Cl13 -0.00189 -0.00002 -0.00171
Cl14 -0.00195 0.00001 -0.00176
Cl15 -0.00006 -0.00006 0.00211
Cl16 0.00020 0.00002 0.00197
Cl17 -0.00019 -0.00003 -0.00306
Cl18 0.01676 -0.00039 0.00912
Cl19 -0.00026 0.00179 -0.00156
Cl20 -0.00006 -0.00037 -0.00047
Cl21 -0.00136 -0.00009 0.00155
Cl22 0.00016 -0.00003 0.00047
Cl23 -0.00001 0.00005 -0.00045
Cl24 -0.00002 -0.00006 0.00096
Cl25 0.00013 0.00015 0.00106
Cl26 0.00012 -0.00004 -0.00049
Cl27 0.00018 0.00021 -0.00195
Cl28 0.00063 0.00040 0.00308
Cl29 0.00002 -0.00022 -0.00078
Cl30 -0.00009 0.00198 -0.00130
Cl31 0.00111 0.00006 -0.00188
Cl32 0.00091 0.00013 -0.00205
Cl33 -0.01105 -0.00014 0.03321
Cl34 -0.01299 0.00179 0.03489
Cl35 -0.00028 -0.00005 -0.00316
Cl36 0.01640 -0.00048 0.00772
Ca1 0.00001 0.00007 -0.00187
Ca2 0.00025 0.00026 -0.00147
Ca3 -0.00015 -0.00099 0.00111
Ca4 0.00153 -0.00010 0.00932
Rb1 -0.00182 0.00207 -0.00096
Rb2 0.00163 -0.00248 0.00055
Rb3 -0.00013 0.00008 0.00159
Rb4 0.00036 0.00002 0.00149
Rb5 -0.00174 0.00203 -0.00100
Rb6 0.00168 -0.00296 0.00049
Rb7 0.00174 0.00315 0.00048
Rb8 -0.00172 -0.00252 -0.00059
Rb9 0.00017 0.00001 0.00139
Rb10 -0.00032 -0.00006 0.00149
Rb11 0.00203 0.00348 0.00063
Rb12 -0.00170 -0.00217 -0.00079
Sr1 0.00151 0.00012 0.00923
Sr2 0.00029 -0.00004 0.00198
Sr3 0.00046 -0.00022 0.00268
Sr4 -0.01999 -0.00305 -0.09781
Cd1 0.00011 0.00092 0.00106
Cd2 0.01129 0.00030 -0.00669
Cd3 -0.00012 0.00087 0.00148
Cd4 0.00007 -0.00091 0.00082

Sr4 moved by -0.00474 -0.00006 -0.01423; energy -133003.363927
Cl1 0.00012 -0.00043 0.00048
Cl2 0.00003 0.00200 0.00139
Cl3 -0.00048 -0.00015 -0.00281
Cl4 0.00014 0.00010 -0.00072
Cl5 0.00001 -0.00001 0.00039
Cl6 -0.00013 0.00007 -0.00099
Cl7 0.00010 0.00009 -0.00074
Cl8 -0.00012 0.00000 0.00050
Cl9 0.00003 0.00012 0.00180
Cl10 0.00129 -0.00022 -0.00141
Cl11 0.00021 0.00172 0.00121
Cl12 -0.00004 -0.00038 0.00057
Cl13 0.00198 0.00007 0.00176
Cl14 0.00189 0.00002 0.00174
Cl15 0.00014 0.00003 -0.00170
Cl16 -0.00014 -0.00001 -0.00199
Cl17 0.00041 -0.00006 0.00264
Cl18 -0.01728 0.00043 -0.00896
Cl19 0.00009 -0.00180 0.00120
Cl20 0.00002 0.00054 0.00061
Cl21 0.00129 0.00026 -0.00139
Cl22 -0.00023 0.00008 -0.00113
Cl23 0.00006 0.00006 0.00051
Cl24 0.00011 0.00004 -0.00100
Cl25 -0.00020 -0.00009 -0.00097
Cl26 0.00010 0.00003 0.00044
Cl27 0.00011 -0.00020 0.00162
Cl28 -0.00054 -0.00075 -0.00288
Cl29 0.00007 0.00036 0.00058
Cl30 0.00009 -0.00196 0.00141
Cl31 -0.00134 0.00002 0.00192
Cl32 -0.00111 -0.00004 0.00178
Cl33 0.01181 0.00004 -0.03470
Cl34 0.01207 -0.00182 -0.03306
Cl35 0.00024 0.00000 0.00261
Cl36 -0.01571 0.00049 -0.00765
Ca1 0.00016 -0.00013 0.00176
Ca2 -0.00003 -0.00041 0.00219
Ca3 0.00007 0.00080 -0.00118
Ca4 -0.00141 -0.00017 -0.00944
Rb1 0.00186 -0.00204 0.00074
Rb2 -0.00151 0.00238 -0.00053
Rb3 0.00032 0.00004 -0.00132
Rb4 -0.00024 0.00001 -0.00124
Rb5 0.00174 -0.00206 0.00106
Rb6 -0.00168 0.00296 -0.00082
Rb7 -0.00184 -0.00311 -0.00069
Rb8 0.00185 0.00238 0.00053
Rb9 -0.00039 -0.00006 -0.00119
Rb10 0.00015 -0.00007 -0.00128
Rb11 -0.00195 -0.00334 -0.00055
Rb12 0.00166 0.00221 0.00051
Sr1 -0.00179 0.00015 -0.00857
Sr2 -0.00040 -0.00004 -0.00198
Sr3 -0.00020 -0.00009 -0.00179
Sr4 0.01998 0.00299 0.09728
Cd1 0.00017 -0.00075 -0.00102
Cd2 -0.01145 -0.00037 0.00619
Cd3 -0.00010 -0.00070 -0.00074
Cd4 -0.00006 0.00078 -0.00095

Cd1 moved by 0.01500 0.00003 0.00002; energy -133003.364148
Cl1 0.00024 0.00067 -0.00045
Cl2 0.00227 0.00022 -0.00003
Cl3 0.00028 -0.00033 -0.00010
Cl4 -0.00002 0.00005 -0.00023
Cl5 0.00087 0.00002 0.00040
Cl6 -0.00037 0.00003 -0.00018
Cl7 0.00291 0.00013 0.00671
Cl8 0.02311 -0.00078 -0.00625
Cl9 0.00283 -0.00003 0.00416
Cl10 0.00023 0.00040 -0.00010
Cl11 0.00035 -0.00067 -0.00030
Cl12 0.00198 0.00069 0.00002
Cl13 0.00026 0.00030 -0.00004
Cl14 -0.00001 0.00006 0.00000
Cl15 0.00009 -0.00025 0.00028
Cl16 0.00002 0.00006 -0.00008
Cl17 0.00013 0.00023 -0.00025
Cl18 0.00011 0.00038 0.00012
Cl19 -0.00025 -0.00003 -0.00020
Cl20 -0.00347 0.00004 -0.00047
Cl21 -0.00028 0.00009 0.00013
Cl22 -0.00003 0.00002 -0.00038
Cl23 -0.00040 0.00004 -0.00014
Cl24 0.00050 -0.00001 0.00062
Cl25 -0.00334 -0.00007 -0.00031
Cl26 0.01888 -0.00082 -0.00539
Cl27 -0.00325 -0.00011 -0.00041
Cl28 -0.00016 -0.00004 0.00010
Cl29 -0.00021 0.00008 -0.00004
Cl30 -0.00319 0.00011 -0.00046
Cl31 -0.00008 -0.00016 -0.00004
Cl32 -0.00013 -0.00036 -0.00002
Cl33 -0.00010 -0.00032 0.00021
Cl34 -0.00004 -0.00011 -0.00005
Cl35 -0.00001 0.00023 -0.00020
Cl36 0.00001 -0.00003 0.00005
Ca1 -0.00069 -0.00014 0.00183
Ca2 0.00066 -0.00003 0.00037
Ca3 0.00042 -0.00004 -0.00007
Ca4 0.00031 -0.00007 0.00004
Rb1 0.00079 0.00183 0.00143
Rb2 0.00013 -0.00004 0.00015
Rb3 0.00019 0.00293 -0.00227
Rb4 0.00017 -0.00241 -0.00207
Rb5 0.00007 -0.00002 0.00015
Rb6 0.00064 -0.00210 0.00159
Rb7 0.00009 -0.00229 -0.00223
Rb8 -0.00002 -0.00006 -0.00006
Rb9 0.00069 -0.00243 0.00215
Rb10 0.00067 0.00175 0.00178
Rb11 -0.00005 0.00007 0.00000
Rb12 0.00021 0.00259 -0.00212
Sr1 -0.00006 0.00029 0.00030
Sr2 0.00020 0.00012 0.00002
Sr3 0.00006 -0.00040 0.00036
Sr4 -0.00006 0.00020 -0.00037
Cd1 -0.06896 0.00005 -0.00466
Cd2 -0.00007 -0.00026 -0.00031
Cd3 -0.00082 0.00009 0.00270
Cd4 0.02568 0.00065 0.00463

Cd1 moved by -0.01500 -0.00003 -0.00002; energy -133003.364145
Cl1 -0.00020 -0.00063 0.00008
Cl2 -0.00237 -0.00043 0.00001
Cl3 -0.00031 0.00049 0.00025
Cl4 -0.00012 0.00004 0.00042
Cl5 -0.00081 -0.00005 -0.00072
Cl6 0.00031 0.00004 0.00014
Cl7 -0.00316 -0.00012 -0.00644
Cl8 -0.02071 0.00074 0.00578
Cl9 -0.00265 -0.00022 -0.00447
Cl10 -0.00023 -0.00047 0.00028
Cl11 -0.00027 0.00058 0.00011
Cl12 -0.00210 -0.00031 -0.00005
Cl13 -0.00019 -0.00024 0.00008
Cl14 -0.00004 -0.00003 0.00000
Cl15 0.00001 0.00021 0.00016
Cl16 0.00002 -0.00006 0.00004
Cl17 0.00010 -0.00034 -0.00017
Cl18 0.00012 -0.00037 0.00004
Cl19 0.00008 0.00000 -0.00015
Cl20 0.00343 0.00009 0.00060
Cl21 0.00022 0.00007 0.00002
Cl22 -0.00005 0.00003 -0.00030
Cl23 0.00043 0.00006 0.00020
Cl24 -0.00043 -0.00001 -0.00067
Cl25 0.00326 0.00013 0.00039
Cl26 -0.02131 0.00084 0.00582
Cl27 0.00354 0.00012 0.00011
Cl28 0.00024 -0.00003 0.00011
Cl29 0.00031 0.00006 -0.00016
Cl30 0.00320 -0.00004 0.00057
Cl31 -0.00016 0.00025 0.00009
Cl32 -0.00007 0.00046 -0.00025
Cl33 0.00005 0.00021 0.00022
Cl34 -0.00001 -0.00004 0.00004
Cl35 -0.00003 -0.00027 -0.00036
Cl36 0.00000 0.00006 0.00006
Ca1 0.00089 0.00004 -0.00199
Ca2 -0.00044 -0.00008 0.00038
Ca3 -0.00050 -0.00015 -0.00002
Ca4 -0.00021 -0.00027 -0.00012
Rb1 -0.00078 -0.00177 -0.00165
Rb2 -0.00002 -0.00004 -0.00013
Rb3 -0.00002 -0.00278 0.00252
Rb4 -0.00006 0.00241 0.00230
Rb5 -0.00007 -0.00001 -0.00007
Rb6 -0.00064 0.00206 -0.00190
Rb7 -0.00016 0.00239 0.00203
Rb8 0.00014 -0.00007 0.00002
Rb9 -0.00089 0.00241 -0.00198
Rb10 -0.00081 -0.00190 -0.00159
Rb11 0.00011 0.00003 0.00009
Rb12 -0.00024 -0.00258 0.00183
Sr1 -0.00020 -0.00002 0.00032
Sr2 -0.00029 -0.00013 -0.00002
Sr3 0.00018 0.00008 0.00053
Sr4 -0.00007 -0.00013 -0.00030
Cd1 0.06916 0.00016 0.00472
Cd2 -0.00008 0.00019 -0.00020
Cd3 0.00057 0.00008 -0.00189
Cd4 -0.02567 -0.00079 -0.00477

Cd1 moved by 0.00651 0.01351 0.00001; energy -133003.364044
Cl1 0.00015 0.00086 -0.00010
Cl2 0.00117 0.02807 0.00061
Cl3 0.00009 0.00019 -0.00028
Cl4 -0.00005 0.00015 -0.00004
Cl5 0.00042 0.00037 0.00013
Cl6 -0.00019 0.00015 -0.00010
Cl7 0.00125 0.00185 0.00285
Cl8 0.00856 0.00162 -0.00242
Cl9 0.00145 0.00165 0.00251
Cl10 0.00016 0.00039 0.00031
Cl11 0.00011 0.00009 -0.00041
Cl12 0.00157 0.03052 -0.00014
Cl13 0.00374 -0.00249 -0.00016
Cl14 0.00017 -0.00007 0.00002
Cl15 -0.00027 -0.00150 0.00192
Cl16 0.00002 -0.00005 0.00012
Cl17 0.00071 -0.00144 -0.00169
Cl18 0.00055 -0.00020 0.00010
Cl19 -0.00014 -0.00011 -0.00014
Cl20 -0.00161 -0.00073 -0.00015
Cl21 -0.00010 -0.00013 0.00002
Cl22 -0.00003 0.00012 -0.00033
Cl23 -0.00017 0.00017 -0.00007
Cl24 0.00025 0.00035 0.00031
Cl25 -0.00140 0.00025 -0.00006
Cl26 0.00874 0.00187 -0.00240
Cl27 -0.00124 0.00024 -0.00035
Cl28 0.00000 -0.00018 0.00017
Cl29 -0.00009 -0.00012 -0.00016
Cl30 -0.00143 -0.00076 -0.00017
Cl31 -0.00384 -0.00285 0.00005
Cl32 -0.00048 -0.00059 -0.00002
Cl33 -0.00053 -0.00193 -0.00152
Cl34 -0.00003 -0.00018 -0.00022
Cl35 0.00051 -0.00160 0.00160
Cl36 -0.00036 -0.00014 0.00011
Ca1 -0.00028 -0.00039 0.00075
Ca2 0.00039 -0.00022 0.00033
Ca3 0.00021 -0.00025 -0.00004
Ca4 0.00016 0.01042 -0.00010
Rb1 0.00259 0.00099 0.00248
Rb2 0.00009 -0.00005 0.00005
Rb3 0.00274 0.00160 -0.00350
Rb4 -0.00209 -0.00072 0.00103
Rb5 0.00002 -0.00001 0.00006
Rb6 -0.00197 -0.00053 -0.00150
Rb7 -0.00207 -0.00078 0.00086
Rb8 0.00001 -0.00008 -0.00004
Rb9 -0.00253 -0.00079 -0.00126
Rb10 0.00238 0.00101 0.00282
Rb11 0.00000 0.00005 0.00001
Rb12 0.00262 0.00153 -0.00300
Sr1 0.00014 0.00055 0.00102
Sr2 -0.00013 0.00985 -0.00005
Sr3 0.00027 0.00007 -0.00052
Sr4 -0.00032 0.00051 0.00054
Cd1 -0.02964 -0.07760 -0.00207
Cd2 -0.00034 0.00020 -0.00117
Cd3 -0.00047 -0.00020 0.00152
Cd4 0.01057 0.00100 0.00190

Cd1 moved by -0.00651 -0.01351 -0.00001; energy -133003.364039
Cl1 -0.00010 -0.00081 -0.00027
Cl2 -0.00141 -0.02555 -0.00060
Cl3 -0.00011 -0.00002 0.00043
Cl4 -0.00009 -0.00006 0.00023
Cl5 -0.00037 -0.00040 -0.00047
Cl6 0.00012 -0.00009 0.00005
Cl7 -0.00144 -0.00188 -0.00270
Cl8 -0.00859 -0.00171 0.00241
Cl9 -0.00132 -0.00186 -0.00274
Cl10 -0.00016 -0.00046 -0.00014
Cl11 -0.00003 -0.00019 0.00023
Cl12 -0.00155 -0.03314 0.00015
Cl13 -0.00366 0.00254 0.00020
Cl14 -0.00021 0.00010 -0.00003
Cl15 0.00037 0.00148 -0.00150
Cl16 0.00003 0.00005 -0.00016
Cl17 -0.00049 0.00136 0.00130
Cl18 -0.00032 0.00022 0.00005
Cl19 -0.00003 0.00009 -0.00021
Cl20 0.00156 0.00093 0.00029
Cl21 0.00003 0.00030 0.00013
Cl22 -0.00004 -0.00007 -0.00035
Cl23 0.00020 -0.00007 0.00013
Cl24 -0.00017 -0.00037 -0.00035
Cl25 0.00132 -0.00019 0.00018
Cl26 -0.00889 -0.00173 0.00240
Cl27 0.00152 -0.00024 0.00001
Cl28 0.00009 0.00010 0.00004
Cl29 0.00019 0.00025 -0.00004
Cl30 0.00144 0.00076 0.00028
Cl31 0.00361 0.00294 0.00001
Cl32 0.00028 0.00068 -0.00024
Cl33 0.00048 0.00180 0.00193
Cl34 -0.00002 0.00003 0.00021
Cl35 -0.00054 0.00154 -0.00214
Cl36 0.00037 0.00016 -0.00001
Ca1 0.00047 0.00029 -0.00090
Ca2 -0.00016 0.00011 0.00039
Ca3 -0.00029 0.00007 -0.00003
Ca4 -0.00006 -0.01063 0.00002
Rb1 -0.00254 -0.00096 -0.00269
Rb2 0.00002 -0.00004 -0.00003
Rb3 -0.00252 -0.00148 0.00373
Rb4 0.00222 0.00076 -0.00079
Rb5 -0.00002 -0.00001 0.00002
Rb6 0.00200 0.00053 0.00118
Rb7 0.00198 0.00084 -0.00107
Rb8 0.00011 -0.00006 0.00000
Rb9 0.00231 0.00072 0.00145
Rb10 -0.00257 -0.00113 -0.00264
Rb11 0.00006 0.00005 0.00008
Rb12 -0.00269 -0.00149 0.00273
Sr1 -0.00040 -0.00028 -0.00041
Sr2 0.00004 -0.00999 0.00005
Sr3 -0.00003 -0.00038 0.00140
Sr4 0.00019 -0.00043 -0.00119
Cd1 0.02997 0.07804 0.00206
Cd2 0.00020 -0.00028 0.00068
Cd3 0.00022 0.00037 -0.00072
Cd4 -0.01056 -0.00113 -0.00204

Cd1 moved by 0.00474 0.00006 0.01423; energy -133003.363971
Cl1 0.00019 0.00334 -0.00228
Cl2 0.00067 0.00047 0.00287
Cl3 0.00047 -0.00225 -0.00180
Cl4 0.00010 0.00004 -0.00345
Cl5 0.00311 0.00013 -0.00140
Cl6 -0.00220 -0.00006 -0.00236
Cl7 0.00889 0.00054 0.03796
Cl8 0.00384 -0.00009 0.00154
Cl9 0.00737 0.00021 0.03038
Cl10 0.00028 0.00254 -0.00165
Cl11 0.00057 -0.00321 -0.00202
Cl12 0.00063 0.00038 0.00263
Cl13 0.00007 0.00023 0.00083
Cl14 0.00003 0.00002 -0.00066
Cl15 -0.00009 -0.00007 0.00102
Cl16 -0.00004 0.00033 -0.00179
Cl17 -0.00012 0.00006 0.00066
Cl18 0.00015 0.00023 -0.00023
Cl19 -0.00019 0.00020 -0.00079
Cl20 -0.00069 0.00009 0.00102
Cl21 -0.00013 -0.00027 -0.00051
Cl22 0.00002 0.00003 -0.00314
Cl23 -0.00263 -0.00011 -0.00237
Cl24 0.00258 0.00005 -0.00126
Cl25 -0.00153 0.00003 0.00145
Cl26 0.00427 -0.00012 0.00170
Cl27 -0.00124 -0.00005 0.00144
Cl28 -0.00008 0.00016 -0.00051
Cl29 -0.00010 -0.00012 -0.00060
Cl30 -0.00060 -0.00001 0.00099
Cl31 -0.00010 -0.00009 0.00086
Cl32 -0.00009 -0.00009 -0.00035
Cl33 0.00016 -0.00025 0.00104
Cl34 -0.00007 -0.00034 -0.00148
Cl35 0.00021 0.00016 0.00078
Cl36 0.00002 0.00002 -0.00048
Ca1 -0.00244 -0.00058 0.01219
Ca2 0.00046 0.00003 0.00210
Ca3 0.00028 -0.00005 0.00142
Ca4 0.00024 0.00007 -0.00162
Rb1 0.00258 0.00324 -0.00002
Rb2 0.00045 -0.00008 0.00184
Rb3 -0.00193 -0.00157 -0.00101
Rb4 -0.00173 0.00114 -0.00090
Rb5 0.00040 0.00002 0.00170
Rb6 0.00248 -0.00346 -0.00018
Rb7 -0.00185 0.00123 -0.00095
Rb8 -0.00041 -0.00017 0.00145
Rb9 0.00257 -0.00350 -0.00006
Rb10 0.00237 0.00299 -0.00005
Rb11 -0.00045 0.00001 0.00157
Rb12 -0.00171 -0.00117 -0.00110
Sr1 -0.00009 0.00134 0.00124
Sr2 0.00001 -0.00012 -0.00176
Sr3 0.00010 -0.00135 0.00143
Sr4 0.00001 0.00113 0.00066
Cd1 -0.02610 -0.00020 -0.08883
Cd2 -0.00015 -0.00115 0.00074
Cd3 -0.00253 0.00007 0.01373
Cd4 0.00371 0.00001 -0.00161

Cd1 moved by -0.00474 -0.00006 -0.01423; energy -133003.363970
Cl1 -0.00015 -0.00332 0.00192
Cl2 -0.00077 -0.00068 -0.00290
Cl3 -0.00049 0.00239 0.00195
Cl4 -0.00023 0.00005 0.00362
Cl5 -0.00309 -0.00016 0.00107
Cl6 0.00211 0.00012 0.00231
Cl7 -0.00846 -0.00052 -0.03419
Cl8 -0.00427 0.00016 -0.00153
Cl9 -0.00773 -0.00051 -0.03405
Cl10 -0.00027 -0.00258 0.00182
Cl11 -0.00049 0.00314 0.00185
Cl12 -0.00076 0.00002 -0.00266
Cl13 0.00000 -0.00017 -0.00079
Cl14 -0.00008 0.00001 0.00065
Cl15 0.00018 0.00004 -0.00057
Cl16 0.00009 -0.00032 0.00175
Cl17 0.00035 -0.00016 -0.00109
Cl18 0.00008 -0.00021 0.00040
Cl19 0.00002 -0.00022 0.00043
Cl20 0.00064 0.00009 -0.00088
Cl21 0.00007 0.00043 0.00067
Cl22 -0.00009 0.00002 0.00247
Cl23 0.00268 0.00021 0.00243
Cl24 -0.00247 -0.00006 0.00122
Cl25 0.00144 0.00003 -0.00130
Cl26 -0.00398 0.00011 -0.00171
Cl27 0.00154 0.00006 -0.00181
Cl28 0.00016 -0.00023 0.00073
Cl29 0.00020 0.00027 0.00039
Cl30 0.00061 0.00002 -0.00088
Cl31 -0.00013 0.00018 -0.00082
Cl32 -0.00011 0.00018 0.00008
Cl33 -0.00021 0.00013 -0.00059
Cl34 0.00002 0.00018 0.00146
Cl35 -0.00025 -0.00022 -0.00135
Cl36 -0.00001 0.00001 0.00059
Ca1 0.00261 0.00048 -0.01223
Ca2 -0.00024 -0.00014 -0.00139
Ca3 -0.00036 -0.00014 -0.00147
Ca4 -0.00014 -0.00037 0.00154
Rb1 -0.00253 -0.00317 -0.00023
Rb2 -0.00034 -0.00001 -0.00182
Rb3 0.00213 0.00170 0.00131
Rb4 0.00187 -0.00112 0.00117
Rb5 -0.00040 -0.00005 -0.00162
Rb6 -0.00244 0.00340 -0.00017
Rb7 0.00175 -0.00115 0.00070
Rb8 0.00054 0.00004 -0.00150
Rb9 -0.00282 0.00349 0.00028
Rb10 -0.00256 -0.00316 0.00028
Rb11 0.00052 0.00008 -0.00148
Rb12 0.00165 0.00120 0.00077
Sr1 -0.00017 -0.00108 -0.00061
Sr2 -0.00011 0.00007 0.00176
Sr3 0.00014 0.00105 -0.00052
Sr4 -0.00014 -0.00104 -0.00134
Cd1 0.02627 0.00039 0.08873
Cd2 0.00000 0.00106 -0.00126
Cd3 0.00231 0.00010 -0.01304
Cd4 -0.00370 -0.00015 0.00147

Cd2 moved by 0.01500 0.00003 0.00002; energy -133003.363956
Cl1 0.00038 0.00046 -0.00031
Cl2 -0.00033 0.00003 0.00003
Cl3 -0.00246 0.00032 -0.00044
Cl4 0.00004 0.00021 0.00004
Cl5 0.00001 0.00006 -0.00018
Cl6 0.00012 -0.00026 -0.00013
Cl7 -0.00004 -0.00015 0.00021
Cl8 -0.00015 -0.00007 0.00007
Cl9 0.00003 -0.00004 -0.00026
Cl10 0.00246 0.00032 0.00011
Cl11 -0.00019 0.00005 -0.00002
Cl12 0.00028 0.00067 -0.00021
Cl13 0.00041 0.00006 0.00166
Cl14 0.00071 0.00003 0.00179
Cl15 0.00589 -0.00029 0.01171
Cl16 0.00473 -0.00048 0.01010
Cl17 0.00031 -0.00005 -0.00060
Cl18 0.03546 0.00110 -0.01412
Cl19 -0.00044 -0.00012 -0.00008
Cl20 0.00033 -0.00050 -0.00011
Cl21 0.00235 -0.00042 0.00000
Cl22 -0.00005 0.00025 -0.00038
Cl23 0.00000 -0.00024 0.00005
Cl24 0.00017 0.00021 -0.00010
Cl25 -0.00011 -0.00019 0.00017
Cl26 0.00011 0.00031 0.00009
Cl27 0.00015 -0.00007 -0.00021
Cl28 -0.00236 -0.00012 -0.00044
Cl29 0.00034 -0.00032 -0.00028
Cl30 -0.00029 -0.00003 0.00009
Cl31 -0.00062 0.00004 -0.00035
Cl32 -0.00049 0.00004 -0.00048
Cl33 -0.00253 0.00001 -0.00059
Cl34 -0.00249 -0.00003 -0.00091
Cl35 0.00005 -0.00002 -0.00057
Cl36 0.02997 0.00118 -0.01110
Ca1 0.00040 -0.00010 0.00003
Ca2 0.00032 -0.00016 0.00052
Ca3 -0.00001 0.00018 -0.00008
Ca4 0.00144 -0.00013 -0.00003
Rb1 0.00072 0.00213 0.00128
Rb2 -0.00039 0.00259 -0.00206
Rb3 0.00018 0.00008 0.00026
Rb4 -0.00006 0.00000 -0.00001
Rb5 0.00059 0.00220 0.00149
Rb6 -0.00008 0.00276 -0.00206
Rb7 0.00003 -0.00282 -0.00197
Rb8 0.00088 -0.00180 0.00117
Rb9 -0.00023 -0.00005 -0.00003
Rb10 0.00001 -0.00008 0.00021
Rb11 0.00029 -0.00287 -0.00164
Rb12 0.00072 -0.00178 0.00105
Sr1 0.00123 0.00011 0.00030
Sr2 -0.00218 0.00001 0.00231
Sr3 -0.00173 -0.00002 0.00260
Sr4 0.02042 -0.00047 0.00481
Cd1 0.00015 -0.00022 -0.00007
Cd2 -0.09434 -0.00158 -0.00247
Cd3 -0.00012 -0.00019 0.00032
Cd4 0.00000 0.00026 -0.00019

Cd2 moved by -0.01500 -0.00003 -0.00002; energy -133003.363959
Cl1 -0.00034 -0.00044 -0.00006
Cl2 0.00024 -0.00006 -0.00004
Cl3 0.00244 -0.00013 0.00060
Cl4 -0.00018 -0.00012 0.00014
Cl5 0.00003 -0.00009 -0.00015
Cl6 -0.00020 0.00032 0.00008
Cl7 -0.00008 0.00018 0.00013
Cl8 -0.00018 0.00013 -0.00003
Cl9 0.00004 -0.00020 -0.00014
Cl10 -0.00246 -0.00053 0.00006
Cl11 0.00027 -0.00014 -0.00016
Cl12 -0.00042 -0.00049 0.00018
Cl13 -0.00033 0.00000 -0.00160
Cl14 -0.00076 0.00000 -0.00182
Cl15 -0.00563 0.00027 -0.01146
Cl16 -0.00483 0.00048 -0.01003
Cl17 -0.00008 -0.00004 0.00018
Cl18 -0.03206 -0.00098 0.01312
Cl19 0.00027 0.00010 -0.00028
Cl20 -0.00037 0.00067 0.00024
Cl21 -0.00244 0.00074 0.00016
Cl22 -0.00002 -0.00021 -0.00029
Cl23 0.00004 0.00035 0.00001
Cl24 -0.00008 -0.00023 0.00006
Cl25 0.00004 0.00024 -0.00007
Cl26 0.00011 -0.00032 -0.00014
Cl27 0.00014 0.00008 -0.00012
Cl28 0.00244 0.00001 0.00065
Cl29 -0.00025 0.00047 0.00008
Cl30 0.00030 0.00005 0.00001
Cl31 0.00037 0.00004 0.00040
Cl32 0.00030 0.00006 0.00022
Cl33 0.00248 -0.00012 0.00105
Cl34 0.00244 -0.00012 0.00086
Cl35 -0.00009 -0.00003 0.00003
Cl36 -0.03309 -0.00126 0.01220
Ca1 -0.00023 -0.00005 -0.00015
Ca2 -0.00010 0.00011 0.00020
Ca3 -0.00008 -0.00037 0.00001
Ca4 -0.00133 -0.00014 -0.00007
Rb1 -0.00067 -0.00210 -0.00154
Rb2 0.00052 -0.00270 0.00210
Rb3 0.00001 0.00005 0.00001
Rb4 0.00018 0.00003 0.00026
Rb5 -0.00061 -0.00221 -0.00140
Rb6 0.00009 -0.00277 0.00172
Rb7 -0.00012 0.00287 0.00174
Rb8 -0.00077 0.00166 -0.00120
Rb9 0.00001 0.00001 0.00023
Rb10 -0.00018 -0.00005 0.00000
Rb11 -0.00021 0.00300 0.00174
Rb12 -0.00075 0.00183 -0.00135
Sr1 -0.00150 0.00015 0.00033
Sr2 0.00207 -0.00009 -0.00229
Sr3 0.00200 -0.00029 -0.00173
Sr4 -0.02056 0.00055 -0.00549
Cd1 0.00013 0.00039 0.00010
Cd2 0.09417 0.00151 0.00221
Cd3 -0.00011 0.00036 0.00043
Cd4 0.00001 -0.00039 0.00006

Cd2 moved by 0.00651 0.01351 0.00001; energy -133003.364129
Cl1 0.00021 0.00031 0.00007
Cl2 -0.00015 -0.00024 0.00002
Cl3 -0.00082 -0.00125 -0.00016
Cl4 0.00031 -0.00148 -0.00190
Cl5 0.00042 -0.00011 -0.00015
Cl6 -0.00387 -0.00278 -0.00004
Cl7 -0.00027 -0.00148 0.00207
Cl8 -0.00064 -0.00014 0.00005
Cl9 0.00003 -0.00017 -0.00014
Cl10 0.00080 0.01954 0.00027
Cl11 -0.00005 -0.00024 -0.00004
Cl12 0.00015 0.00047 0.00028
Cl13 0.00018 0.00044 0.00077
Cl14 0.00024 0.00045 0.00078
Cl15 0.00231 0.00209 0.00473
Cl16 0.00152 0.00241 0.00286
Cl17 0.00019 0.00004 -0.00033
Cl18 0.01586 0.00269 -0.00627
Cl19 -0.00031 -0.00029 -0.00010
Cl20 0.00010 0.00002 -0.00041
Cl21 0.00031 0.01730 0.00094
Cl22 0.00024 -0.00129 0.00157
Cl23 -0.00047 -0.00041 -0.00002
Cl24 0.00412 -0.00266 0.00001
Cl25 -0.00034 -0.00156 -0.00174
Cl26 0.00062 -0.00016 0.00000
Cl27 0.00014 -0.00011 -0.00034
Cl28 -0.00110 -0.00148 -0.00007
Cl29 0.00014 0.00011 -0.00050
Cl30 -0.00010 -0.00026 0.00007
Cl31 -0.00030 0.00012 -0.00010
Cl32 -0.00022 0.00013 -0.00024
Cl33 -0.00115 0.00027 -0.00015
Cl34 -0.00115 0.00032 -0.00043
Cl35 0.00000 0.00005 -0.00032
Cl36 0.01445 0.00331 -0.00532
Ca1 -0.00001 0.01068 -0.00016
Ca2 0.00046 0.01058 0.00003
Ca3 0.00016 0.00040 0.00099
Ca4 0.00065 -0.00018 -0.00008
Rb1 0.00256 0.00130 0.00238
Rb2 0.00186 0.00160 -0.00295
Rb3 0.00015 0.00008 0.00018
Rb4 0.00001 0.00001 0.00005
Rb5 0.00262 0.00141 0.00296
Rb6 0.00216 0.00162 -0.00284
Rb7 -0.00231 -0.00085 0.00099
Rb8 -0.00154 -0.00040 -0.00111
Rb9 -0.00017 -0.00002 0.00005
Rb10 -0.00005 -0.00007 0.00014
Rb11 -0.00226 -0.00088 0.00102
Rb12 -0.00152 -0.00043 -0.00136
Sr1 0.00045 0.00003 0.00033
Sr2 -0.00092 -0.00053 0.00085
Sr3 -0.00059 -0.00050 0.00111
Sr4 0.00927 0.00002 0.00206
Cd1 -0.00006 0.00029 -0.00101
Cd2 -0.04223 -0.05882 0.00043
Cd3 0.00010 0.00029 -0.00064
Cd4 -0.00017 0.00040 0.00087

Cd2 moved by -0.00651 -0.01351 -0.00001; energy -133003.364132
Cl1 -0.00017 -0.00030 -0.00044
Cl2 0.00006 0.00020 -0.00003
Cl3 0.00080 0.00137 0.00031
Cl4 -0.00044 0.00156 0.00205
Cl5 -0.00038 0.00008 -0.00018
Cl6 0.00379 0.00284 -0.00001
Cl7 0.00015 0.00149 -0.00170
Cl8 0.00031 0.00021 -0.00001
Cl9 0.00004 -0.00007 -0.00025
Cl10 -0.00093 -0.01757 -0.00009
Cl11 0.00013 0.00017 -0.00014
Cl12 -0.00029 -0.00028 -0.00030
Cl13 -0.00010 -0.00039 -0.00073
Cl14 -0.00029 -0.00042 -0.00078
Cl15 -0.00211 -0.00206 -0.00413
Cl16 -0.00157 -0.00244 -0.00309
Cl17 0.00004 -0.00014 -0.00009
Cl18 -0.01513 -0.00288 0.00625
Cl19 0.00014 0.00026 -0.00025
Cl20 -0.00015 0.00013 0.00055
Cl21 -0.00018 -0.01907 -0.00086
Cl22 -0.00032 0.00135 -0.00227
Cl23 0.00052 0.00052 0.00008
Cl24 -0.00403 0.00264 -0.00004
Cl25 0.00027 0.00163 0.00187
Cl26 -0.00040 0.00015 -0.00005
Cl27 0.00014 0.00012 0.00001
Cl28 0.00117 0.00143 0.00028
Cl29 -0.00004 0.00004 0.00030
Cl30 0.00010 0.00030 0.00004
Cl31 0.00006 -0.00004 0.00015
Cl32 0.00003 -0.00003 -0.00002
Cl33 0.00109 -0.00039 0.00057
Cl34 0.00110 -0.00046 0.00042
Cl35 -0.00004 -0.00011 -0.00023
Cl36 -0.01495 -0.00309 0.00558
Ca1 0.00018 -0.01070 0.00005
Ca2 -0.00024 -0.01076 0.00069
Ca3 -0.00024 -0.00058 -0.00104
Ca4 -0.00055 -0.00009 0.00000
Rb1 -0.00255 -0.00125 -0.00264
Rb2 -0.00177 -0.00168 0.00301
Rb3 0.00004 0.00005 0.00009
Rb4 0.00011 0.00001 0.00020
Rb5 -0.00260 -0.00144 -0.00285
Rb6 -0.00213 -0.00166 0.00248
Rb7 0.00224 0.00095 -0.00123
Rb8 0.00167 0.00029 0.00108
Rb9 -0.00005 -0.00001 0.00015
Rb10 -0.00012 -0.00007 0.00007
Rb11 0.00231 0.00096 -0.00092
Rb12 0.00147 0.00044 0.00105
Sr1 -0.00072 0.00023 0.00029
Sr2 0.00082 0.00045 -0.00081
Sr3 0.00085 0.00019 -0.00026
Sr4 -0.00940 0.00006 -0.00274
Cd1 0.00034 -0.00012 0.00103
Cd2 0.04201 0.05864 -0.00082
Cd3 -0.00033 -0.00011 0.00140
Cd4 0.00018 -0.00053 -0.00102

Cd2 moved by 0.00474 0.00006 0.01423; energy -133003.363910
Cl1 0.00039 0.00232 -0.00169
Cl2 -0.00018 -0.00050 -0.00061
Cl3 -0.00042 0.00007 0.00122
Cl4 -0.00022 0.00009 0.00096
Cl5 -0.00002 0.00009 -0.00071
Cl6 -0.00007 -0.00018 0.00092
Cl7 -0.00022 -0.00006 0.00116
Cl8 -0.00021 0.00001 -0.00045
Cl9 0.00003 0.00012 -0.00231
Cl10 0.00082 -0.00051 0.00309
Cl11 -0.00002 -0.00054 -0.00067
Cl12 0.00025 0.00251 -0.00148
Cl13 0.00213 0.00002 -0.00061
Cl14 0.00243 -0.00009 -0.00068
Cl15 0.01494 -0.00078 0.03747
Cl16 0.01386 -0.00158 0.03880
Cl17 0.00059 -0.00005 -0.00359
Cl18 0.00072 0.00001 0.00199
Cl19 -0.00020 0.00033 -0.00075
Cl20 0.00029 -0.00231 -0.00132
Cl21 0.00064 0.00090 0.00307
Cl22 0.00011 0.00029 0.00070
Cl23 -0.00002 -0.00007 -0.00043
Cl24 0.00020 0.00009 0.00088
Cl25 0.00007 -0.00009 0.00100
Cl26 0.00019 0.00017 -0.00044
Cl27 0.00018 -0.00024 -0.00200
Cl28 -0.00033 -0.00007 0.00124
Cl29 0.00036 -0.00188 -0.00156
Cl30 -0.00017 0.00047 -0.00055
Cl31 -0.00176 0.00003 -0.00213
Cl32 -0.00152 0.00001 -0.00233
Cl33 -0.00197 -0.00008 0.00090
Cl34 -0.00234 -0.00016 0.00083
Cl35 0.00025 -0.00003 -0.00368
Cl36 0.00263 0.00007 0.00136
Ca1 0.00009 0.00007 -0.00167
Ca2 0.00030 0.00026 -0.00129
Ca3 -0.00004 0.00065 0.00099
Ca4 0.00070 -0.00009 0.00228
Rb1 0.00214 0.00346 -0.00023
Rb2 -0.00159 -0.00157 -0.00069
Rb3 0.00039 0.00006 0.00171
Rb4 -0.00029 0.00003 0.00142
Rb5 0.00200 0.00370 -0.00023
Rb6 -0.00126 -0.00113 -0.00080
Rb7 -0.00131 0.00113 -0.00081
Rb8 0.00227 -0.00336 -0.00020
Rb9 -0.00051 -0.00002 0.00133
Rb10 0.00021 -0.00006 0.00161
Rb11 -0.00113 0.00107 -0.00082
Rb12 0.00200 -0.00332 -0.00018
Sr1 0.00039 0.00021 0.00276
Sr2 -0.00348 0.00011 0.01115
Sr3 -0.00279 0.00023 0.01170
Sr4 0.00225 0.00003 -0.00376
Cd1 0.00009 -0.00095 0.00102
Cd2 -0.03194 0.00109 -0.09509
Cd3 0.00004 -0.00091 0.00137
Cd4 0.00004 0.00094 0.00084

Cd2 moved by -0.00474 -0.00006 -0.01423; energy -133003.363918
Cl1 -0.00034 -0.00228 0.00131
Cl2 0.00009 0.00048 0.00059
Cl3 0.00040 0.00008 -0.00106
Cl4 0.00008 0.00000 -0.00076
Cl5 0.00006 -0.00012 0.00038
Cl6 -0.00001 0.00025 -0.00096
Cl7 0.00010 0.00008 -0.00084
Cl8 -0.00013 0.00006 0.00049
Cl9 0.00005 -0.00036 0.00192
Cl10 -0.00081 0.00029 -0.00292
Cl11 0.00010 0.00045 0.00050
Cl12 -0.00039 -0.00236 0.00146
Cl13 -0.00208 0.00004 0.00064
Cl14 -0.00245 0.00012 0.00068
Cl15 -0.01597 0.00083 -0.04062
Cl16 -0.01282 0.00143 -0.03534
Cl17 -0.00037 -0.00004 0.00318
Cl18 -0.00073 0.00000 -0.00176
Cl19 0.00003 -0.00035 0.00040
Cl20 -0.00034 0.00250 0.00146
Cl21 -0.00071 -0.00058 -0.00289
Cl22 -0.00018 -0.00024 -0.00135
Cl23 0.00007 0.00017 0.00050
Cl24 -0.00011 -0.00011 -0.00092
Cl25 -0.00015 0.00015 -0.00091
Cl26 0.00002 -0.00018 0.00039
Cl27 0.00011 0.00025 0.00167
Cl28 0.00041 0.00000 -0.00103
Cl29 -0.00026 0.00201 0.00135
Cl30 0.00018 -0.00044 0.00065
Cl31 0.00153 0.00005 0.00218
Cl32 0.00131 0.00009 0.00205
Cl33 0.00193 -0.00004 -0.00049
Cl34 0.00226 0.00001 -0.00083
Cl35 -0.00029 -0.00002 0.00312
Cl36 -0.00242 -0.00003 -0.00130
Ca1 0.00008 -0.00020 0.00156
Ca2 -0.00008 -0.00034 0.00201
Ca3 -0.00004 -0.00082 -0.00107
Ca4 -0.00061 -0.00018 -0.00235
Rb1 -0.00212 -0.00345 0.00000
Rb2 0.00169 0.00149 0.00069
Rb3 -0.00020 0.00006 -0.00145
Rb4 0.00041 0.00000 -0.00117
Rb5 -0.00199 -0.00370 0.00029
Rb6 0.00128 0.00111 0.00048
Rb7 0.00123 -0.00106 0.00061
Rb8 -0.00213 0.00321 0.00015
Rb9 0.00029 -0.00002 -0.00113
Rb10 -0.00038 -0.00007 -0.00139
Rb11 0.00119 -0.00097 0.00088
Rb12 -0.00206 0.00338 -0.00011
Sr1 -0.00065 0.00005 -0.00215
Sr2 0.00340 -0.00019 -0.01122
Sr3 0.00302 -0.00054 -0.01074
Sr4 -0.00238 0.00005 0.00308
Cd1 0.00019 0.00113 -0.00097
Cd2 0.03196 -0.00108 0.09462
Cd3 -0.00026 0.00107 -0.00063
Cd4 -0.00003 -0.00108 -0.00096

Cd3 moved by 0.01500 0.00003 0.00002; energy -133003.364062
Cl1 0.00206 -0.00325 -0.00029
Cl2 0.00026 0.00063 0.00014
Cl3 -0.00025 0.00009 0.00014
Cl4 -0.00297 0.00030 0.00064
Cl5 0.02886 0.00337 0.00707
Cl6 0.00036 0.00009 -0.00070
Cl7 -0.00006 0.00002 0.00014
Cl8 0.00071 0.00005 -0.00061
Cl9 0.00298 0.00003 -0.00228
Cl10 -0.00027 0.00000 0.00001
Cl11 0.00176 -0.00305 -0.00004
Cl12 0.00016 -0.00057 0.00023
Cl13 0.00001 0.00008 0.00000
Cl14 -0.00024 0.00032 0.00004
Cl15 0.00006 -0.00008 0.00023
Cl16 0.00005 -0.00027 -0.00020
Cl17 0.00010 0.00026 -0.00034
Cl18 0.00014 -0.00007 0.00005
Cl19 -0.00318 0.00044 0.00034
Cl20 -0.00024 0.00013 -0.00001
Cl21 0.00019 -0.00035 0.00025
Cl22 0.00321 0.00020 -0.00420
Cl23 0.02717 0.00310 0.00695
Cl24 -0.00024 0.00002 0.00016
Cl25 -0.00001 0.00005 0.00031
Cl26 -0.00043 -0.00001 0.00013
Cl27 -0.00265 0.00020 -0.00001
Cl28 0.00035 0.00030 0.00026
Cl29 -0.00303 0.00012 0.00050
Cl30 -0.00022 -0.00001 0.00003
Cl31 -0.00010 -0.00039 -0.00005
Cl32 0.00027 -0.00042 -0.00002
Cl33 -0.00003 -0.00002 0.00025
Cl34 0.00011 -0.00036 0.00014
Cl35 -0.00011 0.00026 -0.00014
Cl36 -0.00004 0.00033 -0.00003
Ca1 0.00072 -0.00012 -0.00010
Ca2 -0.00068 -0.00016 -0.00135
Ca3 0.02241 -0.00220 -0.00449
Ca4 0.00000 -0.00031 -0.00001
Rb1 -0.00005 0.00001 -0.00004
Rb2 0.00010 -0.00269 0.00227
Rb3 -0.00032 0.00265 0.00266
Rb4 0.00050 -0.00267 0.00234
Rb5 0.00021 0.00234 0.00222
Rb6 -0.00007 -0.00002 -0.00009
Rb7 0.00002 0.00004 -0.00023
Rb8 0.00073 0.00200 -0.00195
Rb9 0.00057 -0.00152 -0.00137
Rb10 0.00052 0.00192 -0.00187
Rb11 0.00066 -0.00159 -0.00147
Rb12 0.00005 0.00002 -0.00024
Sr1 0.00013 -0.00048 0.00012
Sr2 -0.00004 0.00019 0.00016
Sr3 0.00025 -0.00063 0.00032
Sr4 -0.00003 -0.00005 -0.00035
Cd1 -0.00056 0.00004 -0.00231
Cd2 -0.00008 0.00019 -0.00010
Cd3 -0.08025 0.00155 -0.00320
Cd4 0.00048 -0.00010 -0.00001

Cd3 moved by -0.01500 -0.00003 -0.00002; energy -133003.364064
Cl1 -0.00194 0.00306 -0.00009
Cl2 -0.00035 -0.00065 -0.00015
Cl3 0.00023 0.00005 0.00002
Cl4 0.00283 -0.00021 -0.00042
Cl5 -0.02586 -0.00311 -0.00679
Cl6 -0.00045 -0.00003 0.00066
Cl7 -0.00006 0.00000 0.00022
Cl8 -0.00103 0.00001 0.00064
Cl9 -0.00282 -0.00027 0.00183
Cl10 0.00028 -0.00006 0.00017
Cl11 -0.00176 0.00322 -0.00014
Cl12 -0.00030 0.00073 -0.00025
Cl13 0.00006 -0.00002 0.00004
Cl14 0.00020 -0.00029 -0.00004
Cl15 0.00004 0.00005 0.00020
Cl16 0.00000 0.00028 0.00016
Cl17 0.00013 -0.00036 -0.00006
Cl18 0.00009 0.00009 0.00011
Cl19 0.00300 -0.00051 -0.00069
Cl20 0.00019 0.00003 0.00014
Cl21 -0.00026 0.00053 -0.00010
Cl22 -0.00338 -0.00016 0.00360
Cl23 -0.03018 -0.00328 -0.00753
Cl24 0.00034 -0.00003 -0.00020
Cl25 -0.00007 0.00001 -0.00021
Cl26 0.00063 0.00000 -0.00017
Cl27 0.00294 -0.00019 -0.00036
Cl28 -0.00027 -0.00039 -0.00005
Cl29 0.00313 0.00007 -0.00070
Cl30 0.00022 0.00004 0.00008
Cl31 -0.00013 0.00047 0.00010
Cl32 -0.00047 0.00052 -0.00025
Cl33 -0.00003 -0.00010 0.00018
Cl34 -0.00017 0.00020 -0.00016
Cl35 0.00007 -0.00031 -0.00041
Cl36 0.00005 -0.00031 0.00014
Ca1 -0.00055 0.00002 -0.00004
Ca2 0.00092 0.00005 0.00211
Ca3 -0.02248 0.00202 0.00442
Ca4 0.00010 0.00004 -0.00008
Rb1 0.00009 0.00003 -0.00020
Rb2 0.00003 0.00263 -0.00226
Rb3 0.00050 -0.00250 -0.00238
Rb4 -0.00039 0.00267 -0.00208
Rb5 -0.00020 -0.00239 -0.00216
Rb6 0.00009 -0.00001 -0.00025
Rb7 -0.00011 0.00003 0.00000
Rb8 -0.00062 -0.00212 0.00189
Rb9 -0.00078 0.00149 0.00158
Rb10 -0.00067 -0.00207 0.00210
Rb11 -0.00061 0.00168 0.00155
Rb12 -0.00010 0.00002 -0.00006
Sr1 -0.00039 0.00080 0.00050
Sr2 -0.00005 -0.00027 -0.00017
Sr3 -0.00001 0.00025 0.00057
Sr4 -0.00011 0.00014 -0.00031
Cd1 0.00082 0.00014 0.00230
Cd2 -0.00007 -0.00028 -0.00041
Cd3 0.08013 -0.00142 0.00398
Cd4 -0.00046 -0.00004 -0.00010

Cd3 moved by 0.00651 0.01351 0.00001; energy -133003.363893
Cl1 -0.00295 0.03754 0.00161
Cl2 0.00012 0.00070 -0.00020
Cl3 -0.00015 -0.00004 0.00018
Cl4 -0.00147 0.00048 0.00029
Cl5 0.01424 0.00367 0.00349
Cl6 0.00022 0.00041 -0.00029
Cl7 -0.00006 0.00011 0.00017
Cl8 0.00021 0.00042 -0.00024
Cl9 0.00134 0.00184 -0.00078
Cl10 -0.00008 -0.00023 -0.00002
Cl11 -0.00269 0.03927 -0.00111
Cl12 -0.00004 0.00026 0.00034
Cl13 0.00029 -0.00007 0.00001
Cl14 0.00338 -0.00273 0.00002
Cl15 0.00004 -0.00012 0.00037
Cl16 -0.00021 -0.00139 0.00155
Cl17 0.00056 -0.00159 0.00140
Cl18 -0.00020 -0.00014 0.00011
Cl19 -0.00119 -0.00102 -0.00006
Cl20 -0.00013 -0.00001 -0.00002
Cl21 0.00003 0.00009 0.00038
Cl22 0.00157 0.00240 -0.00304
Cl23 0.01407 0.00364 0.00370
Cl24 -0.00015 0.00013 0.00009
Cl25 -0.00002 0.00013 0.00022
Cl26 -0.00015 0.00013 0.00003
Cl27 -0.00122 0.00041 -0.00007
Cl28 0.00020 0.00043 -0.00014
Cl29 -0.00118 -0.00120 0.00005
Cl30 -0.00011 -0.00014 0.00014
Cl31 -0.00049 -0.00054 -0.00002
Cl32 -0.00318 -0.00256 -0.00013
Cl33 -0.00003 -0.00012 0.00002
Cl34 -0.00049 -0.00165 -0.00151
Cl35 0.00033 -0.00154 -0.00192
Cl36 0.00039 -0.00024 0.00004
Ca1 0.00033 -0.00024 0.00002
Ca2 -0.00030 -0.00039 -0.00069
Ca3 0.01133 -0.00075 -0.00247
Ca4 0.00029 0.00013 0.00086
Rb1 -0.00001 0.00002 -0.00009
Rb2 -0.00232 -0.00092 -0.00149
Rb3 0.00193 0.00157 0.00345
Rb4 -0.00237 -0.00113 -0.00115
Rb5 0.00182 0.00130 0.00247
Rb6 -0.00003 -0.00002 -0.00015
Rb7 -0.00001 0.00004 -0.00016
Rb8 0.00248 0.00125 -0.00260
Rb9 -0.00191 -0.00057 0.00150
Rb10 0.00232 0.00107 -0.00270
Rb11 -0.00158 -0.00050 0.00162
Rb12 0.00001 0.00001 -0.00020
Sr1 0.00044 0.01008 0.00064
Sr2 0.00022 0.00042 -0.00082
Sr3 0.00048 0.00975 -0.00002
Sr4 -0.00029 0.00040 0.00048
Cd1 -0.00016 -0.00022 -0.00102
Cd2 -0.00032 0.00038 -0.00105
Cd3 -0.03331 -0.09816 -0.00099
Cd4 0.00019 -0.00025 -0.00006

Cd3 moved by -0.00651 -0.01351 -0.00001; energy -133003.363890
Cl1 0.00249 -0.03475 -0.00187
Cl2 -0.00021 -0.00071 0.00019
Cl3 0.00012 0.00019 -0.00002
Cl4 0.00134 -0.00039 -0.00011
Cl5 -0.01356 -0.00386 -0.00369
Cl6 -0.00031 -0.00034 0.00024
Cl7 -0.00006 -0.00010 0.00018
Cl8 -0.00053 -0.00035 0.00028
Cl9 -0.00122 -0.00206 0.00027
Cl10 0.00009 0.00017 0.00020
Cl11 0.00331 -0.04239 0.00102
Cl12 -0.00010 -0.00010 -0.00036
Cl13 -0.00021 0.00013 0.00003
Cl14 -0.00342 0.00276 -0.00002
Cl15 0.00006 0.00009 0.00006
Cl16 0.00026 0.00139 -0.00158
Cl17 -0.00034 0.00150 -0.00182
Cl18 0.00042 0.00016 0.00005
Cl19 0.00102 0.00101 -0.00030
Cl20 0.00009 0.00019 0.00016
Cl21 -0.00010 0.00009 -0.00023
Cl22 -0.00170 -0.00241 0.00251
Cl23 -0.01467 -0.00336 -0.00377
Cl24 0.00024 -0.00015 -0.00013
Cl25 -0.00005 -0.00007 -0.00011
Cl26 0.00035 -0.00014 -0.00007
Cl27 0.00151 -0.00040 -0.00026
Cl28 -0.00012 -0.00052 0.00035
Cl29 0.00128 0.00133 -0.00025
Cl30 0.00011 0.00016 -0.00004
Cl31 0.00025 0.00062 0.00006
Cl32 0.00298 0.00265 -0.00015
Cl33 -0.00003 0.00000 0.00041
Cl34 0.00044 0.00150 0.00150
Cl35 -0.00037 0.00148 0.00136
Cl36 -0.00038 0.00027 0.00007
Ca1 -0.00016 0.00015 -0.00013
Ca2 0.00053 0.00029 0.00145
Ca3 -0.01141 0.00056 0.00241
Ca4 -0.00019 -0.00040 -0.00094
Rb1 0.00005 0.00002 -0.00015
Rb2 0.00243 0.00081 0.00151
Rb3 -0.00172 -0.00145 -0.00315
Rb4 0.00250 0.00117 0.00140
Rb5 -0.00184 -0.00132 -0.00241
Rb6 0.00005 0.00000 -0.00019
Rb7 -0.00007 0.00003 -0.00006
Rb8 -0.00234 -0.00139 0.00253
Rb9 0.00169 0.00051 -0.00129
Rb10 -0.00250 -0.00120 0.00294
Rb11 0.00165 0.00061 -0.00154
Rb12 -0.00006 0.00003 -0.00010
Sr1 -0.00070 -0.00986 -0.00003
Sr2 -0.00030 -0.00050 0.00082
Sr3 -0.00023 -0.01001 0.00091
Sr4 0.00016 -0.00032 -0.00116
Cd1 0.00042 0.00039 0.00100
Cd2 0.00017 -0.00046 0.00054
Cd3 0.03306 0.09862 0.00151
Cd4 -0.00017 0.00012 -0.00007

Cd3 moved by 0.00474 0.00006 0.01423; energy -133003.364129
Cl1 0.00053 0.00078 0.00221
Cl2 -0.00018 -0.00276 -0.00169
Cl3 0.00001 0.00029 -0.00058
Cl4 -0.00039 0.00015 0.00126
Cl5 0.01364 0.00165 0.00598
Cl6 -0.00211 0.00000 -0.00172
Cl7 -0.00007 0.00004 -0.00248
Cl8 -0.00319 0.00013 -0.00153
Cl9 -0.00442 -0.00038 0.01743
Cl10 -0.00002 -0.00037 -0.00057
Cl11 0.00061 -0.00216 0.00211
Cl12 -0.00022 0.00282 -0.00184
Cl13 0.00009 0.00001 -0.00053
Cl14 -0.00009 0.00004 0.00091
Cl15 -0.00003 0.00027 -0.00155
Cl16 -0.00009 0.00017 0.00071
Cl17 0.00031 -0.00002 0.00061
Cl18 0.00016 0.00004 -0.00050
Cl19 -0.00147 0.00024 0.00112
Cl20 -0.00006 -0.00024 -0.00054
Cl21 -0.00017 0.00235 -0.00171
Cl22 -0.00453 -0.00096 0.02229
Cl23 0.01341 0.00167 0.00651
Cl24 0.00183 -0.00018 -0.00224
Cl25 -0.00009 -0.00006 -0.00374
Cl26 0.00308 0.00003 -0.00220
Cl27 -0.00040 0.00009 0.00143
Cl28 -0.00013 -0.00208 -0.00158
Cl29 -0.00137 -0.00014 0.00123
Cl30 -0.00004 0.00039 -0.00048
Cl31 -0.00012 -0.00008 -0.00026
Cl32 -0.00002 -0.00012 0.00078
Cl33 -0.00005 -0.00030 -0.00132
Cl34 0.00026 -0.00020 0.00074
Cl35 -0.00019 -0.00007 0.00065
Cl36 0.00001 0.00013 -0.00035
Ca1 0.00005 -0.00002 0.00186
Ca2 0.00209 0.00028 0.01143
Ca3 0.01059 -0.00115 -0.00449
Ca4 -0.00006 0.00086 0.00080
Rb1 0.00042 0.00008 0.00137
Rb2 0.00214 -0.00351 0.00055
Rb3 0.00176 0.00310 0.00088
Rb4 0.00198 -0.00282 0.00051
Rb5 0.00152 0.00235 0.00074
Rb6 0.00038 -0.00012 0.00138
Rb7 -0.00040 0.00008 0.00162
Rb8 -0.00212 -0.00199 -0.00121
Rb9 -0.00195 0.00194 -0.00077
Rb10 -0.00203 -0.00169 -0.00128
Rb11 -0.00181 0.00234 -0.00066
Rb12 -0.00034 -0.00006 0.00146
Sr1 0.00003 -0.00020 -0.00150
Sr2 -0.00002 -0.00097 0.00105
Sr3 0.00002 -0.00010 -0.00140
Sr4 -0.00006 0.00090 0.00078
Cd1 0.00209 0.00019 0.01197
Cd2 -0.00012 -0.00101 0.00082
Cd3 -0.02878 0.00045 -0.06599
Cd4 0.00010 -0.00011 0.00151

Cd3 moved by -0.00474 -0.00006 -0.01423; energy -133003.364117
Cl1 -0.00047 -0.00100 -0.00259
Cl2 0.00009 0.00272 0.00167
Cl3 -0.00003 -0.00014 0.00073
Cl4 0.00025 -0.00006 -0.00110
Cl5 -0.01301 -0.00163 -0.00641
Cl6 0.00205 0.00007 0.00167
Cl7 -0.00005 -0.00003 0.00282
Cl8 0.00284 -0.00006 0.00157
Cl9 0.00404 0.00015 -0.01599
Cl10 0.00002 0.00032 0.00074
Cl11 -0.00057 0.00236 -0.00233
Cl12 0.00008 -0.00264 0.00181
Cl13 -0.00002 0.00005 0.00058
Cl14 0.00005 -0.00001 -0.00093
Cl15 0.00013 -0.00030 0.00198
Cl16 0.00014 -0.00016 -0.00077
Cl17 -0.00009 -0.00008 -0.00100
Cl18 0.00007 -0.00002 0.00065
Cl19 0.00130 -0.00027 -0.00147
Cl20 0.00001 0.00041 0.00068
Cl21 0.00010 -0.00220 0.00187
Cl22 0.00502 0.00111 -0.02513
Cl23 -0.01399 -0.00162 -0.00635
Cl24 -0.00175 0.00016 0.00221
Cl25 0.00002 0.00012 0.00385
Cl26 -0.00285 -0.00004 0.00215
Cl27 0.00069 -0.00008 -0.00174
Cl28 0.00021 0.00201 0.00179
Cl29 0.00146 0.00028 -0.00143
Cl30 0.00005 -0.00035 0.00058
Cl31 -0.00011 0.00017 0.00032
Cl32 -0.00018 0.00021 -0.00104
Cl33 -0.00001 0.00019 0.00175
Cl34 -0.00032 0.00004 -0.00078
Cl35 0.00015 0.00002 -0.00118
Cl36 0.00000 -0.00011 0.00045
Ca1 0.00012 -0.00008 -0.00196
Ca2 -0.00187 -0.00039 -0.01076
Ca3 -0.01067 0.00097 0.00443
Ca4 0.00016 -0.00112 -0.00089
Rb1 -0.00039 -0.00004 -0.00161
Rb2 -0.00205 0.00345 -0.00051
Rb3 -0.00155 -0.00295 -0.00062
Rb4 -0.00183 0.00282 -0.00027
Rb5 -0.00153 -0.00239 -0.00065
Rb6 -0.00036 0.00009 -0.00172
Rb7 0.00032 -0.00001 -0.00184
Rb8 0.00225 0.00187 0.00119
Rb9 0.00172 -0.00197 0.00095
Rb10 0.00185 0.00154 0.00147
Rb11 0.00188 -0.00225 0.00077
Rb12 0.00029 0.00009 -0.00176
Sr1 -0.00029 0.00050 0.00211
Sr2 -0.00007 0.00088 -0.00107
Sr3 0.00022 -0.00025 0.00230
Sr4 -0.00007 -0.00082 -0.00144
Cd1 -0.00180 -0.00002 -0.01188
Cd2 -0.00002 0.00094 -0.00131
Cd3 0.02849 -0.00045 0.06710
Cd4 -0.00008 -0.00003 -0.00166

Cd4 moved by 0.01500 0.00003 0.00002; energy -133003.364155
Cl1 -0.00020 -0.00001 -0.00018
Cl2 -0.00326 -0.00009 0.00050
Cl3 -0.00024 0.00005 0.00001
Cl4 -0.00002 0.00007 0.00037
Cl5 0.00046 -0.00001 -0.00075
Cl6 -0.00037 0.00003 0.00012
Cl7 -0.00336 0.00008 0.00052
Cl8 0.02043 0.00092 0.00600
Cl9 -0.00335 -0.00008 -0.00002
Cl10 -0.00020 -0.00002 0.00009
Cl11 -0.00021 0.00000 -0.00015
Cl12 -0.00349 0.00018 0.00051
Cl13 0.00023 -0.00024 0.00004
Cl14 -0.00001 -0.00003 -0.00001
Cl15 -0.00004 0.00027 0.00020
Cl16 0.00003 0.00005 0.00004
Cl17 0.00011 -0.00037 -0.00026
Cl18 0.00013 -0.00035 0.00004
Cl19 0.00007 -0.00038 0.00007
Cl20 0.00210 -0.00074 0.00001
Cl21 0.00024 0.00052 0.00021
Cl22 0.00001 0.00004 -0.00006
Cl23 -0.00035 0.00006 0.00017
Cl24 0.00057 -0.00002 -0.00066
Cl25 0.00304 0.00029 -0.00665
Cl26 0.01999 0.00084 0.00569
Cl27 0.00301 0.00030 -0.00593
Cl28 0.00028 -0.00046 0.00036
Cl29 0.00033 0.00049 0.00007
Cl30 0.00219 0.00006 0.00005
Cl31 -0.00004 0.00024 0.00007
Cl32 -0.00008 0.00046 -0.00023
Cl33 0.00001 0.00017 0.00019
Cl34 -0.00002 -0.00014 0.00002
Cl35 -0.00003 -0.00024 -0.00020
Cl36 -0.00001 0.00007 0.00005
Ca1 0.00064 -0.00006 -0.00006
Ca2 -0.00063 -0.00020 -0.00152
Ca3 -0.00065 -0.00021 -0.00188
Ca4 0.00039 -0.00022 -0.00007
Rb1 0.00068 -0.00181 -0.00164
Rb2 0.00013 -0.00006 -0.00011
Rb3 0.00054 -0.00251 0.00218
Rb4 0.00013 0.00245 0.00235
Rb5 0.00008 -0.00001 -0.00007
Rb6 0.00081 0.00203 -0.00192
Rb7 -0.00004 0.00238 0.00198
Rb8 -0.00003 -0.00007 0.00004
Rb9 0.00079 0.00227 -0.00180
Rb10 0.00070 -0.00200 -0.00166
Rb11 -0.00006 0.00003 0.00010
Rb12 0.00024 -0.00262 0.00192
Sr1 -0.00016 0.00037 0.00037
Sr2 0.00013 -0.00021 -0.00007
Sr3 0.00017 -0.00031 0.00046
Sr4 -0.00006 0.00027 -0.00027
Cd1 0.02583 -0.00054 -0.00464
Cd2 -0.00008 -0.00023 -0.00021
Cd3 0.00035 0.00006 0.00030
Cd4 -0.06785 -0.00080 0.00591

Cd4 moved by -0.01500 -0.00003 -0.00002; energy -133003.364154
Cl1 0.00025 0.00003 -0.00018
Cl2 0.00316 0.00002 -0.00052
Cl3 0.00021 0.00009 0.00014
Cl4 -0.00012 0.00002 -0.00020
Cl5 -0.00043 -0.00002 0.00042
Cl6 0.00028 0.00004 -0.00016
Cl7 0.00324 -0.00006 -0.00020
Cl8 -0.02351 -0.00089 -0.00649
Cl9 0.00342 -0.00017 -0.00034
Cl10 0.00021 -0.00003 0.00008
Cl11 0.00029 -0.00007 -0.00002
Cl12 0.00335 0.00003 -0.00053
Cl13 -0.00016 0.00029 0.00000
Cl14 -0.00003 0.00006 0.00000
Cl15 0.00014 -0.00029 0.00023
Cl16 0.00002 -0.00004 -0.00008
Cl17 0.00012 0.00028 -0.00016
Cl18 0.00010 0.00037 0.00012
Cl19 -0.00024 0.00037 -0.00043
Cl20 -0.00213 0.00070 0.00012
Cl21 -0.00031 -0.00034 -0.00005
Cl22 -0.00008 0.00001 -0.00061
Cl23 0.00040 0.00005 -0.00011
Cl24 -0.00046 0.00000 0.00061
Cl25 -0.00299 -0.00023 0.00668
Cl26 -0.01722 -0.00074 -0.00529
Cl27 -0.00284 -0.00030 0.00568
Cl28 -0.00019 0.00038 -0.00014
Cl29 -0.00023 -0.00036 -0.00028
Cl30 -0.00220 0.00016 0.00007
Cl31 -0.00019 -0.00016 -0.00003
Cl32 -0.00012 -0.00036 -0.00004
Cl33 -0.00006 -0.00030 0.00025
Cl34 -0.00003 -0.00001 -0.00004
Cl35 -0.00001 0.00018 -0.00036
Cl36 0.00002 -0.00005 0.00005
Ca1 -0.00046 -0.00004 -0.00003
Ca2 0.00083 0.00009 0.00220
Ca3 0.00059 0.00003 0.00186
Ca4 -0.00029 0.00003 -0.00001
Rb1 -0.00063 0.00186 0.00142
Rb2 -0.00002 -0.00003 0.00013
Rb3 -0.00033 0.00266 -0.00193
Rb4 0.00001 -0.00245 -0.00212
Rb5 -0.00008 -0.00002 0.00014
Rb6 -0.00077 -0.00207 0.00160
Rb7 -0.00006 -0.00228 -0.00219
Rb8 0.00015 -0.00006 -0.00008
Rb9 -0.00103 -0.00229 0.00197
Rb10 -0.00089 0.00185 0.00185
Rb11 0.00012 0.00007 -0.00001
Rb12 -0.00031 0.00263 -0.00220
Sr1 -0.00010 -0.00011 0.00025
Sr2 -0.00022 0.00006 0.00007
Sr3 0.00007 0.00001 0.00044
Sr4 -0.00006 -0.00018 -0.00040
Cd1 -0.02554 0.00072 0.00467
Cd2 -0.00007 0.00014 -0.00029
Cd3 -0.00058 0.00011 0.00042
Cd4 0.06803 0.00061 -0.00596

Cd4 moved by 0.00651 0.01351 0.00001; energy -133003.364033
Cl1 -0.00009 -0.00018 -0.00011
Cl2 -0.00139 -0.00083 0.00020
Cl3 -0.00016 -0.00007 -0.00005
Cl4 -0.00004 0.00016 0.00023
Cl5 0.00027 0.00031 -0.00037
Cl6 -0.00023 0.00016 0.00005
Cl7 -0.00157 0.00031 0.00029
Cl8 0.00914 0.00246 0.00279
Cl9 -0.00151 0.00018 -0.00007
Cl10 -0.00014 -0.00025 0.00013
Cl11 -0.00010 -0.00011 -0.00023
Cl12 -0.00151 -0.00068 0.00021
Cl13 -0.00347 -0.00273 0.00021
Cl14 -0.00021 -0.00011 -0.00003
Cl15 0.00037 -0.00133 -0.00142
Cl16 0.00003 -0.00007 -0.00016
Cl17 -0.00046 -0.00168 0.00127
Cl18 -0.00031 -0.00052 0.00009
Cl19 -0.00002 0.00001 0.00013
Cl20 -0.00015 0.03219 0.00098
Cl21 0.00011 0.00056 -0.00023
Cl22 -0.00001 0.00013 -0.00019
Cl23 -0.00019 0.00019 0.00011
Cl24 0.00031 0.00035 -0.00026
Cl25 0.00139 0.00195 -0.00301
Cl26 0.00935 0.00247 0.00260
Cl27 0.00166 0.00203 -0.00386
Cl28 0.00009 0.00006 0.00045
Cl29 0.00024 0.00063 -0.00036
Cl30 0.00045 0.02675 0.00081
Cl31 0.00372 -0.00269 0.00003
Cl32 0.00026 -0.00018 -0.00018
Cl33 0.00046 -0.00165 0.00194
Cl34 -0.00002 -0.00018 0.00021
Cl35 -0.00052 -0.00184 -0.00200
Cl36 0.00035 -0.00009 -0.00001
Ca1 0.00030 -0.00023 -0.00004
Ca2 -0.00026 -0.00044 -0.00060
Ca3 -0.00038 -0.00043 -0.00114
Ca4 0.00023 0.01046 -0.00023
Rb1 -0.00203 -0.00050 0.00131
Rb2 0.00009 -0.00005 -0.00001
Rb3 -0.00192 -0.00078 -0.00070
Rb4 0.00243 0.00125 0.00317
Rb5 0.00004 -0.00002 0.00001
Rb6 0.00256 0.00117 -0.00290
Rb7 0.00208 0.00138 0.00275
Rb8 0.00003 -0.00007 0.00002
Rb9 0.00287 0.00140 -0.00266
Rb10 -0.00192 -0.00086 0.00141
Rb11 -0.00002 0.00004 0.00007
Rb12 -0.00248 -0.00085 -0.00134
Sr1 -0.00038 0.00061 -0.00041
Sr2 0.00021 0.00981 -0.00018
Sr3 -0.00005 0.00016 0.00132
Sr4 0.00017 0.00053 -0.00118
Cd1 0.01193 0.00057 -0.00215
Cd2 0.00022 0.00020 0.00063
Cd3 0.00006 -0.00010 0.00032
Cd4 -0.02990 -0.07898 0.00232

Cd4 moved by -0.00651 -0.01351 -0.00001; energy -133003.364035
Cl1 0.00013 0.00021 -0.00026
Cl2 0.00130 0.00083 -0.00022
Cl3 0.00014 0.00022 0.00020
Cl4 -0.00010 -0.00007 -0.00006
Cl5 -0.00024 -0.00034 0.00004
Cl6 0.00015 -0.00010 -0.00010
Cl7 0.00145 -0.00029 0.00007
Cl8 -0.00989 -0.00224 -0.00282
Cl9 0.00157 -0.00042 -0.00034
Cl10 0.00014 0.00018 0.00004
Cl11 0.00018 0.00002 0.00006
Cl12 0.00137 0.00083 -0.00023
Cl13 0.00354 0.00278 -0.00017
Cl14 0.00017 0.00014 0.00002
Cl15 -0.00027 0.00129 0.00183
Cl16 0.00002 0.00007 0.00012
Cl17 0.00069 0.00158 -0.00167
Cl18 0.00054 0.00054 0.00007
Cl19 -0.00015 -0.00002 -0.00049
Cl20 -0.00017 -0.02937 -0.00075
Cl21 -0.00017 -0.00038 0.00039
Cl22 -0.00006 -0.00008 -0.00048
Cl23 0.00024 -0.00008 -0.00006
Cl24 -0.00021 -0.00037 0.00023
Cl25 -0.00139 -0.00183 0.00293
Cl26 -0.00867 -0.00261 -0.00258
Cl27 -0.00144 -0.00208 0.00370
Cl28 0.00000 -0.00015 -0.00024
Cl29 -0.00015 -0.00050 0.00015
Cl30 -0.00021 -0.02928 -0.00077
Cl31 -0.00395 0.00277 0.00003
Cl32 -0.00046 0.00027 -0.00008
Cl33 -0.00052 0.00155 -0.00152
Cl34 -0.00003 0.00003 -0.00023
Cl35 0.00048 0.00180 0.00145
Cl36 -0.00034 0.00011 0.00011
Ca1 -0.00012 0.00013 -0.00007
Ca2 0.00047 0.00032 0.00128
Ca3 0.00031 0.00025 0.00112
Ca4 -0.00014 -0.01078 0.00015
Rb1 0.00206 0.00052 -0.00154
Rb2 0.00002 -0.00004 0.00004
Rb3 0.00211 0.00088 0.00096
Rb4 -0.00233 -0.00122 -0.00295
Rb5 -0.00004 0.00000 0.00007
Rb6 -0.00256 -0.00119 0.00260
Rb7 -0.00215 -0.00131 -0.00294
Rb8 0.00010 -0.00007 -0.00006
Rb9 -0.00307 -0.00145 0.00283
Rb10 0.00176 0.00075 -0.00121
Rb11 0.00008 0.00006 0.00002
Rb12 0.00244 0.00090 0.00105
Sr1 0.00011 -0.00035 0.00101
Sr2 -0.00030 -0.00983 0.00017
Sr3 0.00030 -0.00047 -0.00043
Sr4 -0.00030 -0.00044 0.00052
Cd1 -0.01165 -0.00039 0.00218
Cd2 -0.00036 -0.00028 -0.00113
Cd3 -0.00029 0.00027 0.00043
Cd4 0.02989 0.07874 -0.00246

Cd4 moved by 0.00474 0.00006 0.01423; energy -133003.364007
Cl1 -0.00003 0.00027 -0.00075
Cl2 -0.00146 -0.00003 0.00126
Cl3 -0.00005 -0.00012 -0.00050
Cl4 -0.00027 -0.00007 -0.00310
Cl5 -0.00259 0.00004 -0.00174
Cl6 0.00182 -0.00002 -0.00214
Cl7 -0.00065 0.00000 0.00193
Cl8 0.00926 0.00050 0.00550
Cl9 -0.00072 -0.00008 0.00146
Cl10 -0.00002 0.00031 -0.00049
Cl11 -0.00002 -0.00031 -0.00065
Cl12 -0.00159 -0.00005 0.00128
Cl13 -0.00008 -0.00001 0.00087
Cl14 -0.00002 0.00001 -0.00065
Cl15 -0.00011 -0.00005 0.00102
Cl16 -0.00005 -0.00021 -0.00168
Cl17 -0.00013 -0.00002 0.00058
Cl18 0.00014 -0.00005 -0.00021
Cl19 -0.00013 0.00190 -0.00192
Cl20 0.00056 0.00094 0.00279
Cl21 -0.00016 -0.00227 -0.00147
Cl22 -0.00018 -0.00001 -0.00389
Cl23 0.00211 -0.00008 -0.00193
Cl24 -0.00217 0.00007 -0.00165
Cl25 -0.00714 -0.00098 0.03391
Cl26 0.00817 0.00033 0.00527
Cl27 -0.00565 -0.00126 0.02964
Cl28 -0.00016 0.00203 -0.00169
Cl29 -0.00003 -0.00212 -0.00180
Cl30 0.00066 0.00080 0.00294
Cl31 -0.00001 -0.00005 0.00085
Cl32 -0.00009 0.00009 -0.00045
Cl33 0.00023 -0.00002 0.00115
Cl34 -0.00005 0.00019 -0.00140
Cl35 0.00022 -0.00003 0.00054
Cl36 0.00004 -0.00002 -0.00044
Ca1 0.00015 -0.00011 0.00148
Ca2 0.00205 0.00056 0.01129
Ca3 0.00168 0.00025 0.01083
Ca4 0.00021 0.00006 -0.00161
Rb1 -0.00200 0.00215 -0.00105
Rb2 -0.00030 0.00000 0.00163
Rb3 0.00190 -0.00254 0.00033
Rb4 0.00203 0.00285 0.00080
Rb5 -0.00033 0.00000 0.00157
Rb6 -0.00206 -0.00203 -0.00141
Rb7 0.00171 0.00269 0.00033
Rb8 0.00044 -0.00016 0.00135
Rb9 -0.00226 -0.00193 -0.00134
Rb10 -0.00216 0.00203 -0.00092
Rb11 0.00040 0.00001 0.00152
Rb12 0.00198 -0.00293 0.00012
Sr1 -0.00014 -0.00065 0.00127
Sr2 -0.00002 0.00020 -0.00176
Sr3 0.00018 0.00077 0.00158
Sr4 -0.00003 -0.00089 0.00055
Cd1 0.01273 -0.00018 -0.00448
Cd2 -0.00020 0.00096 0.00069
Cd3 0.00007 0.00006 0.00193
Cd4 -0.01565 -0.00076 -0.08717

Cd4 moved by -0.00474 -0.00006 -0.01423; energy -133003.364009
Cl1 0.00008 -0.00025 0.00038
Cl2 0.00137 0.00001 -0.00127
Cl3 0.00003 0.00027 0.00066
Cl4 0.00013 0.00016 0.00328
Cl5 0.00265 -0.00008 0.00141
Cl6 -0.00189 0.00008 0.00209
Cl7 0.00054 0.00002 -0.00156
Cl8 -0.01012 -0.00044 -0.00536
Cl9 0.00078 -0.00017 -0.00188
Cl10 0.00002 -0.00037 0.00067
Cl11 0.00010 0.00024 0.00047
Cl12 0.00145 0.00022 -0.00131
Cl13 0.00015 0.00007 -0.00082
Cl14 -0.00002 0.00002 0.00064
Cl15 0.00021 0.00002 -0.00057
Cl16 0.00010 0.00022 0.00164
Cl17 0.00036 -0.00007 -0.00101
Cl18 0.00009 0.00007 0.00038
Cl19 -0.00004 -0.00193 0.00157
Cl20 -0.00060 -0.00099 -0.00267
Cl21 0.00009 0.00242 0.00162
Cl22 0.00011 0.00005 0.00322
Cl23 -0.00207 0.00018 0.00200
Cl24 0.00225 -0.00008 0.00160
Cl25 0.00635 0.00100 -0.03121
Cl26 -0.00751 -0.00032 -0.00542
Cl27 0.00662 0.00138 -0.03250
Cl28 0.00024 -0.00209 0.00189
Cl29 0.00013 0.00228 0.00160
Cl30 -0.00065 -0.00057 -0.00282
Cl31 -0.00022 0.00013 -0.00080
Cl32 -0.00011 0.00000 0.00018
Cl33 -0.00028 -0.00010 -0.00071
Cl34 0.00000 -0.00034 0.00139
Cl35 -0.00025 -0.00002 -0.00111
Cl36 -0.00003 0.00004 0.00054
Ca1 0.00003 0.00002 -0.00161
Ca2 -0.00183 -0.00067 -0.01053
Ca3 -0.00177 -0.00043 -0.01094
Ca4 -0.00011 -0.00028 0.00153
Rb1 0.00203 -0.00210 0.00080
Rb2 0.00041 -0.00008 -0.00161
Rb3 -0.00172 0.00269 -0.00005
Rb4 -0.00193 -0.00286 -0.00055
Rb5 0.00033 -0.00003 -0.00150
Rb6 0.00207 0.00199 0.00105
Rb7 -0.00178 -0.00259 -0.00056
Rb8 -0.00031 0.00003 -0.00140
Rb9 0.00204 0.00190 0.00156
Rb10 0.00200 -0.00217 0.00115
Rb11 -0.00033 0.00009 -0.00143
Rb12 -0.00201 0.00293 -0.00043
Sr1 -0.00012 0.00092 -0.00065
Sr2 -0.00007 -0.00032 0.00176
Sr3 0.00006 -0.00108 -0.00067
Sr4 -0.00010 0.00097 -0.00123
Cd1 -0.01245 0.00035 0.00451
Cd2 0.00005 -0.00103 -0.00121
Cd3 -0.00031 0.00011 -0.00117
Cd4 0.01577 0.00057 0.08697
```

The force constants are Φ(iα, jβ) = −ΔF(jβ)/Δu(iα), with the forces at rest taken off. In the first cell the force on Cl1 changes by -0.01289 eV/Å along its shift, so its spring that way is 0.01289/0.015 = 0.859 eV/Å² from this one sense. The two senses are averaged, and symmetry supplies the other atoms.

An exact Φ is symmetric, and each row sums to zero over the atoms, since moving the whole crystal costs nothing. The raw one is asymmetric by 0.00014 eV/Å² in root mean square and 0.0036 at most, and its sums miss zero by up to 0.00025. Both faults were taken out. That repair, weighted by the masses and applied to a mode's eigenvector, measures the mode's noise, which is taken as no less than the root-mean-square asymmetry divided by the mode's mean mass, weighted by the squared displacements. For the lowest mode its size is 6.04e-06 eV/Å²/amu, which is worth 521.47 × √6.04e-06 = 1.3 cm⁻¹. A mode whose frequency is under its own noise can't be told from zero.

Each site's own block of Φ gives the springs that hold it when all other atoms stand still, and the frequencies at which it would rattle alone:

| Site | Atoms | Principal springs (eV/Å²) | Lone frequencies (cm⁻¹) |
| --- | --- | --- | --- |
| Cl1 | 1 | 0.75 1.12 7.32 | 76 93 237 |
| Cl2 | 1 | 1.03 1.17 5.71 | 89 95 209 |
| Cl3 | 1 | 0.69 0.78 7.39 | 73 77 238 |
| Cl4 | 1 | 1.16 1.61 6.93 | 94 111 231 |
| Cl5 | 1 | 1.09 1.72 6.28 | 92 115 219 |
| Cl6 | 1 | 1.19 1.39 7.29 | 95 103 236 |
| Cl7 | 1 | 1.36 1.37 6.92 | 102 102 230 |
| Cl8 | 1 | 1.52 1.63 5.72 | 108 112 209 |
| Cl9 | 1 | 1.43 1.53 5.99 | 105 108 214 |
| Cl10 | 1 | 0.87 1.05 6.24 | 82 90 219 |
| Cl11 | 1 | 0.65 0.89 7.50 | 70 83 240 |
| Cl12 | 1 | 0.85 0.89 6.70 | 81 82 227 |
| Cl13 | 1 | 1.16 1.92 6.89 | 94 121 230 |
| Cl14 | 1 | 1.38 2.22 7.12 | 103 131 234 |
| Cl15 | 1 | 1.28 1.91 7.03 | 99 121 232 |
| Cl16 | 1 | 1.10 1.96 6.42 | 92 122 222 |
| Cl17 | 1 | 0.96 1.94 7.05 | 86 122 233 |
| Cl18 | 1 | 1.32 1.93 6.42 | 101 122 222 |
| Cl19 | 1 | 0.54 0.80 7.57 | 65 79 241 |
| Cl20 | 1 | 0.74 0.94 6.71 | 76 85 227 |
| Cl21 | 1 | 0.83 1.05 6.44 | 80 90 222 |
| Cl22 | 1 | 1.27 1.54 6.17 | 99 109 218 |
| Cl23 | 1 | 1.05 1.52 6.30 | 90 108 220 |
| Cl24 | 1 | 1.20 1.53 7.58 | 96 108 241 |
| Cl25 | 1 | 1.26 1.50 6.83 | 98 107 229 |
| Cl26 | 1 | 1.43 1.47 5.35 | 105 106 203 |
| Cl27 | 1 | 1.25 1.48 6.66 | 98 106 226 |
| Cl28 | 1 | 0.73 0.79 7.44 | 75 78 239 |
| Cl29 | 1 | 0.66 0.74 7.68 | 71 75 243 |
| Cl30 | 1 | 0.90 0.95 5.95 | 83 86 214 |
| Cl31 | 1 | 1.12 1.82 6.95 | 93 118 231 |
| Cl32 | 1 | 0.79 1.90 6.97 | 78 121 231 |
| Cl33 | 1 | 1.12 1.81 7.11 | 93 118 234 |
| Cl34 | 1 | 1.20 2.01 6.90 | 96 124 230 |
| Cl35 | 1 | 1.07 1.91 6.93 | 91 121 231 |
| Cl36 | 1 | 1.03 1.95 6.19 | 89 122 218 |
| Ca1 | 1 | 6.43 6.71 7.16 | 209 213 220 |
| Ca2 | 1 | 5.90 6.90 7.25 | 200 216 222 |
| Ca3 | 1 | 5.64 6.24 7.71 | 196 206 229 |
| Ca4 | 1 | 4.44 7.41 7.68 | 174 224 228 |
| Rb1 | 1 | 0.42 1.22 1.56 | 36 62 70 |
| Rb2 | 1 | 0.59 1.23 1.84 | 43 63 76 |
| Rb3 | 1 | 0.40 1.57 1.82 | 36 71 76 |
| Rb4 | 1 | 0.81 1.04 1.55 | 51 57 70 |
| Rb5 | 1 | 0.84 1.02 1.83 | 52 57 76 |
| Rb6 | 1 | 0.80 0.93 1.78 | 50 54 75 |
| Rb7 | 1 | 0.49 1.35 1.65 | 39 66 72 |
| Rb8 | 1 | 0.44 1.27 1.72 | 37 64 74 |
| Rb9 | 1 | 0.46 1.42 1.83 | 38 67 76 |
| Rb10 | 1 | 0.72 0.94 1.51 | 48 55 69 |
| Rb11 | 1 | 0.78 1.04 1.95 | 50 57 79 |
| Rb12 | 1 | 0.81 0.98 1.80 | 51 56 76 |
| Sr1 | 1 | 6.06 7.46 7.66 | 137 152 154 |
| Sr2 | 1 | 5.80 6.98 7.37 | 134 147 151 |
| Sr3 | 1 | 6.11 6.62 7.78 | 138 143 155 |
| Sr4 | 1 | 5.79 6.81 7.42 | 134 145 152 |
| Cd1 | 1 | 4.54 5.76 6.20 | 105 118 122 |
| Cd2 | 1 | 4.29 6.23 6.68 | 102 123 127 |
| Cd3 | 1 | 4.53 5.40 7.34 | 105 114 133 |
| Cd4 | 1 | 4.44 5.82 6.34 | 104 119 124 |

#### The modes

Dividing Φ by the square roots of the two masses gives the dynamical matrix, whose eigenvalues are the squared frequencies. Three are the crystal's rigid translations, which leaves 177 optical modes. The matrix was first split by the point group's representations, so that each mode has a label however close two frequencies lie. By symmetry the optical modes are 177A, allowed in both Raman and infrared spectra.

For the highest mode the eigenvalue is 0.3213 eV/Å²/amu, and 521.47 × √0.3213 = 295.6 cm⁻¹. These are transverse frequencies, without the field of a long polar wave. The number of atoms that take part is the inverse of the sum of the squares of their shares of the kinetic energy.

| Mode | cm⁻¹ | THz | Symmetry | Allowed in | Atoms taking part | Kinetic energy and motion |
| --- | --- | --- | --- | --- | --- | --- |
| 1 | 12.7 | 0.38 | A | Raman and infrared | 21.3 | Rb 51%, Cl 47% |
| 2 | 13.5 | 0.40 | A | Raman and infrared | 22.5 | Cl 58%, Rb 40% |
| 3 | 16.5 | 0.50 | A | Raman and infrared | 5.9 | Rb 68%, Cl 30% |
| 4 | 17.5 | 0.52 | A | Raman and infrared | 12.2 | Rb 55%, Cl 39% |
| 5 | 20.8 | 0.62 | A | Raman and infrared | 14.5 | Rb 60%, Cl 37% |
| 6 | 22.3 | 0.67 | A | Raman and infrared | 24.5 | Cl 49%, Rb 43% |
| 7 | 22.8 | 0.68 | A | Raman and infrared | 8.5 | Rb 67%, Cl 30% |
| 8 | 24.8 | 0.74 | A | Raman and infrared | 23.3 | Rb 49%, Cl 45% |
| 9 | 27.7 | 0.83 | A | Raman and infrared | 22.8 | Rb 53%, Cl 40% |
| 10 | 28.8 | 0.86 | A | Raman and infrared | 20.8 | Rb 52%, Cl 37% |
| 11 | 30.1 | 0.90 | A | Raman and infrared | 24.8 | Rb 49%, Cl 41% |
| 12 | 30.9 | 0.93 | A | Raman and infrared | 11.5 | Rb 74%, Cl 23% |
| 13 | 31.5 | 0.94 | A | Raman and infrared | 16.9 | Rb 57%, Cl 34% |
| 14 | 32.4 | 0.97 | A | Raman and infrared | 25.5 | Rb 55%, Cl 29% |
| 15 | 33.6 | 1.01 | A | Raman and infrared | 16.7 | Rb 53%, Cl 42% |
| 16 | 34.6 | 1.04 | A | Raman and infrared | 14.2 | Rb 67%, Cl 25% |
| 17 | 35.7 | 1.07 | A | Raman and infrared | 21.2 | Rb 52%, Cl 43% |
| 18 | 36.3 | 1.09 | A | Raman and infrared | 14.4 | Rb 64%, Cl 31% |
| 19 | 37.5 | 1.12 | A | Raman and infrared | 16.2 | Rb 61%, Cl 32% |
| 20 | 39.7 | 1.19 | A | Raman and infrared | 13.1 | Rb 56%, Cl 31% |
| 21 | 40.9 | 1.23 | A | Raman and infrared | 23.4 | Rb 53%, Cl 39% |
| 22 | 42.0 | 1.26 | A | Raman and infrared | 28.1 | Rb 43%, Cl 42% |
| 23 | 42.3 | 1.27 | A | Raman and infrared | 21.0 | Rb 54%, Cl 32% |
| 24 | 43.6 | 1.31 | A | Raman and infrared | 29.1 | Cl 48%, Rb 41% |
| 25 | 44.9 | 1.35 | A | Raman and infrared | 24.4 | Rb 50%, Cl 36% |
| 26 | 45.4 | 1.36 | A | Raman and infrared | 23.4 | Cl 44%, Rb 41% |
| 27 | 46.2 | 1.39 | A | Raman and infrared | 24.6 | Rb 47%, Cl 39% |
| 28 | 48.0 | 1.44 | A | Raman and infrared | 24.7 | Rb 48%, Cl 43% |
| 29 | 48.4 | 1.45 | A | Raman and infrared | 22.9 | Rb 55%, Cl 37% |
| 30 | 48.7 | 1.46 | A | Raman and infrared | 20.8 | Rb 58%, Cl 36% |
| 31 | 49.1 | 1.47 | A | Raman and infrared | 16.9 | Rb 53%, Cl 36% |
| 32 | 49.9 | 1.49 | A | Raman and infrared | 20.1 | Rb 56%, Cl 36% |
| 33 | 51.1 | 1.53 | A | Raman and infrared | 16.8 | Rb 61%, Cl 25% |
| 34 | 52.0 | 1.56 | A | Raman and infrared | 22.8 | Cl 46%, Rb 36% |
| 35 | 52.4 | 1.57 | A | Raman and infrared | 20.3 | Rb 48%, Cl 41% |
| 36 | 53.2 | 1.60 | A | Raman and infrared | 18.7 | Rb 51%, Cl 26%, Cd 19% |
| 37 | 53.9 | 1.62 | A | Raman and infrared | 26.5 | Rb 49%, Cl 34% |
| 38 | 54.6 | 1.64 | A | Raman and infrared | 26.7 | Rb 49%, Cl 37% |
| 39 | 55.0 | 1.65 | A | Raman and infrared | 26.4 | Rb 37%, Cl 36% |
| 40 | 56.0 | 1.68 | A | Raman and infrared | 27.1 | Cl 47%, Rb 42% |
| 41 | 56.5 | 1.69 | A | Raman and infrared | 29.9 | Cl 45%, Rb 33% |
| 42 | 57.6 | 1.73 | A | Raman and infrared | 24.8 | Cl 43%, Rb 35% |
| 43 | 58.0 | 1.74 | A | Raman and infrared | 22.6 | Cl 54%, Rb 34% |
| 44 | 58.2 | 1.75 | A | Raman and infrared | 22.8 | Rb 48%, Cl 38% |
| 45 | 58.8 | 1.76 | A | Raman and infrared | 22.1 | Rb 37%, Cl 34%, Sr 17% |
| 46 | 59.0 | 1.77 | A | Raman and infrared | 21.2 | Cl 51%, Rb 31% |
| 47 | 60.7 | 1.82 | A | Raman and infrared | 28.6 | Cl 48%, Rb 42% |
| 48 | 60.7 | 1.82 | A | Raman and infrared | 15.4 | Rb 46%, Cl 44% |
| 49 | 61.5 | 1.84 | A | Raman and infrared | 23.3 | Rb 40%, Cl 34% |
| 50 | 62.2 | 1.87 | A | Raman and infrared | 31.5 | Cl 43%, Rb 39% |
| 51 | 63.0 | 1.89 | A | Raman and infrared | 26.1 | Cl 46%, Rb 39% |
| 52 | 65.6 | 1.97 | A | Raman and infrared | 20.2 | Cl 52%, Rb 35% |
| 53 | 67.0 | 2.01 | A | Raman and infrared | 27.4 | Cl 49%, Rb 26% |
| 54 | 68.1 | 2.04 | A | Raman and infrared | 21.8 | Cl 47%, Rb 37% |
| 55 | 69.4 | 2.08 | A | Raman and infrared | 27.3 | Cl 58%, Rb 32% |
| 56 | 71.0 | 2.13 | A | Raman and infrared | 24.2 | Cl 56%, Rb 31% |
| 57 | 71.8 | 2.15 | A | Raman and infrared | 25.9 | Cl 50%, Rb 32% |
| 58 | 72.8 | 2.18 | A | Raman and infrared | 23.6 | Rb 40%, Cl 32%, Cd 17% |
| 59 | 73.6 | 2.21 | A | Raman and infrared | 21.0 | Cl 68%, Rb 24% |
| 60 | 74.6 | 2.24 | A | Raman and infrared | 12.8 | Cl 57%, Rb 34% |
| 61 | 75.4 | 2.26 | A | Raman and infrared | 20.9 | Cl 62%, Rb 26% |
| 62 | 77.0 | 2.31 | A | Raman and infrared | 11.8 | Cl 82% |
| 63 | 77.6 | 2.33 | A | Raman and infrared | 15.5 | Cl 69% |
| 64 | 78.3 | 2.35 | A | Raman and infrared | 15.9 | Cl 79% |
| 65 | 79.7 | 2.39 | A | Raman and infrared | 20.0 | Cl 67% |
| 66 | 79.8 | 2.39 | A | Raman and infrared | 28.8 | Cl 65% |
| 67 | 81.7 | 2.45 | A | Raman and infrared | 6.5 | Cl 83% |
| 68 | 82.0 | 2.46 | A | Raman and infrared | 14.4 | Cl 72%, Rb 17% |
| 69 | 84.5 | 2.53 | A | Raman and infrared | 37.0 | Cl 69%, Rb 16% |
| 70 | 85.0 | 2.55 | A | Raman and infrared | 31.2 | Cl 61%, Rb 20%, Sr 15% |
| 71 | 86.1 | 2.58 | A | Raman and infrared | 25.7 | Cl 58%, Rb 31% |
| 72 | 87.2 | 2.61 | A | Raman and infrared | 33.5 | Cl 73% |
| 73 | 88.2 | 2.64 | A | Raman and infrared | 25.2 | Cl 76% |
| 74 | 88.5 | 2.65 | A | Raman and infrared | 30.7 | Cl 61%, Rb 18%, Cd 16% |
| 75 | 88.9 | 2.67 | A | Raman and infrared | 19.0 | Cl 67% |
| 76 | 89.6 | 2.69 | A | Raman and infrared | 34.8 | Cl 65%, Rb 26% |
| 77 | 91.6 | 2.75 | A | Raman and infrared | 21.8 | Cl 61%, Cd 22% |
| 78 | 93.0 | 2.79 | A | Raman and infrared | 27.5 | Cl 71% |
| 79 | 93.5 | 2.80 | A | Raman and infrared | 17.5 | Cl 74% |
| 80 | 94.2 | 2.83 | A | Raman and infrared | 26.6 | Cl 70%, Rb 22% |
| 81 | 94.4 | 2.83 | A | Raman and infrared | 23.0 | Cl 62%, Cd 21% |
| 82 | 95.9 | 2.87 | A | Raman and infrared | 21.4 | Cl 53%, Cd 26%, Rb 17% |
| 83 | 97.0 | 2.91 | A | Raman and infrared | 25.3 | Cl 75% |
| 84 | 97.5 | 2.92 | A | Raman and infrared | 22.8 | Cl 72% |
| 85 | 98.0 | 2.94 | A | Raman and infrared | 29.4 | Cl 70%, Rb 17% |
| 86 | 98.5 | 2.95 | A | Raman and infrared | 25.2 | Cl 76% |
| 87 | 99.6 | 2.99 | A | Raman and infrared | 15.4 | Cl 70%, Cd 16% |
| 88 | 100.5 | 3.01 | A | Raman and infrared | 27.0 | Cl 73% |
| 89 | 102.0 | 3.06 | A | Raman and infrared | 27.6 | Cl 68% |
| 90 | 102.8 | 3.08 | A | Raman and infrared | 25.0 | Cl 73% |
| 91 | 103.1 | 3.09 | A | Raman and infrared | 20.8 | Cl 73% |
| 92 | 104.2 | 3.12 | A | Raman and infrared | 27.9 | Cl 66%, Rb 16% |
| 93 | 105.2 | 3.15 | A | Raman and infrared | 24.3 | Cl 76% |
| 94 | 105.7 | 3.17 | A | Raman and infrared | 27.2 | Cl 69% |
| 95 | 106.1 | 3.18 | A | Raman and infrared | 28.2 | Cl 68% |
| 96 | 106.9 | 3.21 | A | Raman and infrared | 27.1 | Cl 74% |
| 97 | 107.7 | 3.23 | A | Raman and infrared | 19.0 | Cl 77% |
| 98 | 109.0 | 3.27 | A | Raman and infrared | 35.2 | Cl 64% |
| 99 | 109.7 | 3.29 | A | Raman and infrared | 25.2 | Cl 77% |
| 100 | 110.0 | 3.30 | A | Raman and infrared | 31.7 | Cl 67% |
| 101 | 111.1 | 3.33 | A | Raman and infrared | 20.2 | Cl 72% |
| 102 | 111.4 | 3.34 | A | Raman and infrared | 29.2 | Cl 79% |
| 103 | 112.1 | 3.36 | A | Raman and infrared | 24.3 | Cl 66%, Sr 19% |
| 104 | 113.2 | 3.39 | A | Raman and infrared | 18.2 | Cl 71%, Cd 17% |
| 105 | 113.6 | 3.41 | A | Raman and infrared | 22.4 | Cl 68%, Sr 19% |
| 106 | 114.9 | 3.44 | A | Raman and infrared | 20.8 | Cl 79% |
| 107 | 115.0 | 3.45 | A | Raman and infrared | 26.1 | Cl 75% |
| 108 | 116.8 | 3.50 | A | Raman and infrared | 15.5 | Cl 82% |
| 109 | 117.1 | 3.51 | A | Raman and infrared | 19.7 | Cl 76% |
| 110 | 119.0 | 3.57 | A | Raman and infrared | 10.8 | Cl 47%, Sr 44% |
| 111 | 120.1 | 3.60 | A | Raman and infrared | 15.5 | Cl 84% |
| 112 | 120.2 | 3.60 | A | Raman and infrared | 26.5 | Cl 81% |
| 113 | 120.4 | 3.61 | A | Raman and infrared | 29.1 | Cl 84% |
| 114 | 121.8 | 3.65 | A | Raman and infrared | 16.8 | Cl 84% |
| 115 | 123.1 | 3.69 | A | Raman and infrared | 20.5 | Cl 84% |
| 116 | 124.4 | 3.73 | A | Raman and infrared | 20.1 | Cl 71% |
| 117 | 125.0 | 3.75 | A | Raman and infrared | 23.7 | Cl 83% |
| 118 | 126.4 | 3.79 | A | Raman and infrared | 20.2 | Cl 82% |
| 119 | 126.9 | 3.81 | A | Raman and infrared | 24.8 | Cl 82% |
| 120 | 127.9 | 3.83 | A | Raman and infrared | 22.6 | Cl 78% |
| 121 | 129.0 | 3.87 | A | Raman and infrared | 10.4 | Cl 84% |
| 122 | 129.8 | 3.89 | A | Raman and infrared | 20.0 | Cl 71% |
| 123 | 131.4 | 3.94 | A | Raman and infrared | 12.5 | Cl 71%, Cd 17% |
| 124 | 134.2 | 4.02 | A | Raman and infrared | 13.3 | Cl 94% |
| 125 | 138.0 | 4.14 | A | Raman and infrared | 5.7 | Cd 55%, Cl 42% |
| 126 | 147.6 | 4.43 | A | Raman and infrared | 14.6 | Cl 53%, Cd 25%, Ca 20% |
| 127 | 151.3 | 4.53 | A | Raman and infrared | 7.7 | Cl 56%, Ca 41% |
| 128 | 152.3 | 4.56 | A | Raman and infrared | 12.9 | Cl 97% |
| 129 | 161.2 | 4.83 | A | Raman and infrared | 7.4 | Cl 41%, Sr 33%, Cd 23% |
| 130 | 162.4 | 4.87 | A | Raman and infrared | 9.0 | Cl 43%, Sr 33%, Cd 23% |
| 131 | 166.5 | 4.99 | A | Raman and infrared | 11.1 | Cl 66%; stretches Cd–Cl |
| 132 | 170.1 | 5.10 | A | Raman and infrared | 7.9 | Cl 52%, Ca 30%; stretches Cd–Cl |
| 133 | 171.5 | 5.14 | A | Raman and infrared | 7.5 | Cl 50%, Ca 34%; stretches Cd–Cl |
| 134 | 174.6 | 5.23 | A | Raman and infrared | 8.2 | Cl 52%, Sr 44% |
| 135 | 182.6 | 5.47 | A | Raman and infrared | 4.1 | Ca 40%, Cl 31%, Cd 24%; stretches Cd–Cl |
| 136 | 184.8 | 5.54 | A | Raman and infrared | 10.7 | Cl 37%, Ca 33%, Sr 21% |
| 137 | 188.9 | 5.66 | A | Raman and infrared | 13.9 | Cl 66%, Ca 23%; stretches Cd–Cl |
| 138 | 189.3 | 5.68 | A | Raman and infrared | 12.1 | Cl 38%, Sr 30%, Ca 27% |
| 139 | 190.0 | 5.70 | A | Raman and infrared | 9.8 | Sr 44%, Cl 38%, Ca 15% |
| 140 | 192.4 | 5.77 | A | Raman and infrared | 10.9 | Cl 43%, Sr 40%, Ca 15% |
| 141 | 193.0 | 5.79 | A | Raman and infrared | 14.4 | Cl 75%, Ca 17%; stretches Cd–Cl and Ca–Cl |
| 142 | 200.6 | 6.01 | A | Raman and infrared | 7.5 | Cl 88% |
| 143 | 204.7 | 6.14 | A | Raman and infrared | 10.4 | Cl 77%; stretches Cd–Cl |
| 144 | 209.0 | 6.27 | A | Raman and infrared | 13.4 | Cl 52%, Ca 26%, Sr 19% |
| 145 | 210.4 | 6.31 | A | Raman and infrared | 14.2 | Cl 58%, Sr 21%, Ca 20% |
| 146 | 216.8 | 6.50 | A | Raman and infrared | 4.7 | Cl 89%; stretches Cd–Cl |
| 147 | 218.1 | 6.54 | A | Raman and infrared | 18.4 | Cl 84%; stretches Cd–Cl |
| 148 | 222.8 | 6.68 | A | Raman and infrared | 10.1 | Cl 92%; stretches Cd–Cl |
| 149 | 228.0 | 6.83 | A | Raman and infrared | 9.8 | Cl 86%; stretches Ca–Cl |
| 150 | 230.2 | 6.90 | A | Raman and infrared | 20.8 | Cl 84%; stretches Ca–Cl and Cd–Cl |
| 151 | 230.7 | 6.92 | A | Raman and infrared | 14.1 | Cl 85%; stretches Cd–Cl and Ca–Cl |
| 152 | 235.0 | 7.04 | A | Raman and infrared | 13.0 | Cl 84%; stretches Cd–Cl |
| 153 | 235.5 | 7.06 | A | Raman and infrared | 6.6 | Cl 83%; stretches Cd–Cl |
| 154 | 236.3 | 7.08 | A | Raman and infrared | 13.3 | Cl 86%; stretches Cd–Cl |
| 155 | 240.3 | 7.20 | A | Raman and infrared | 14.2 | Cl 78%, Ca 16%; stretches Cd–Cl and Ca–Cl |
| 156 | 243.8 | 7.31 | A | Raman and infrared | 15.4 | Cl 84% |
| 157 | 247.1 | 7.41 | A | Raman and infrared | 16.5 | Cl 67%, Ca 23% |
| 158 | 248.2 | 7.44 | A | Raman and infrared | 3.9 | Ca 71%, Cl 24%; stretches Ca–Cl |
| 159 | 249.6 | 7.48 | A | Raman and infrared | 9.3 | Cl 67%, Ca 23%; stretches Ca–Cl |
| 160 | 250.7 | 7.52 | A | Raman and infrared | 9.3 | Cl 71%, Ca 23%; stretches Ca–Cl and Cd–Cl |
| 161 | 253.8 | 7.61 | A | Raman and infrared | 4.2 | Cl 75%, Sr 24% |
| 162 | 255.6 | 7.66 | A | Raman and infrared | 19.2 | Cl 82%; stretches Ca–Cl |
| 163 | 259.1 | 7.77 | A | Raman and infrared | 17.6 | Cl 86% |
| 164 | 263.5 | 7.90 | A | Raman and infrared | 12.2 | Cl 84%; stretches Cd–Cl |
| 165 | 265.4 | 7.96 | A | Raman and infrared | 14.3 | Cl 90% |
| 166 | 266.8 | 8.00 | A | Raman and infrared | 19.1 | Cl 77%, Ca 18%; stretches Ca–Cl |
| 167 | 267.0 | 8.00 | A | Raman and infrared | 11.7 | Cl 87% |
| 168 | 271.1 | 8.13 | A | Raman and infrared | 12.9 | Cl 82%; stretches Ca–Cl |
| 169 | 277.6 | 8.32 | A | Raman and infrared | 3.0 | Cl 51%, Ca 48%; stretches Ca–Cl |
| 170 | 278.7 | 8.36 | A | Raman and infrared | 9.8 | Cl 81%, Ca 15%; stretches Ca–Cl |
| 171 | 280.1 | 8.40 | A | Raman and infrared | 11.3 | Cl 74%, Ca 23%; stretches Ca–Cl |
| 172 | 281.0 | 8.42 | A | Raman and infrared | 11.1 | Cl 88%; stretches Cd–Cl |
| 173 | 284.3 | 8.52 | A | Raman and infrared | 18.1 | Cl 79%, Ca 19%; stretches Ca–Cl and Cd–Cl |
| 174 | 286.0 | 8.57 | A | Raman and infrared | 11.3 | Cl 63%, Ca 35%; stretches Ca–Cl |
| 175 | 287.4 | 8.62 | A | Raman and infrared | 4.1 | Cl 60%, Ca 40%; stretches Ca–Cl |
| 176 | 290.5 | 8.71 | A | Raman and infrared | 14.7 | Cl 64%, Ca 35%; stretches Ca–Cl |
| 177 | 295.6 | 8.86 | A | Raman and infrared | 7.3 | Cl 58%, Ca 40%; stretches Ca–Cl |

The eigenvectors of the lowest and highest modes follow, weighted by mass and of unit length, with one partner of any degenerate set:

| Atom | 13 cm⁻¹ (A) | 13 cm⁻¹ (A) | 17 cm⁻¹ (A) | 290 cm⁻¹ (A) | 296 cm⁻¹ (A) |
| --- | --- | --- | --- | --- | --- |
| Cl1 | 0.029 0.014 0.125 | -0.190 -0.018 0.165 | 0.011 0.014 0.025 | 0.002 0.008 -0.002 | 0.002 -0.113 -0.006 |
| Cl2 | 0.061 -0.008 -0.093 | -0.037 -0.009 -0.150 | -0.148 0.000 0.052 | 0.000 0.002 0.006 | 0.000 -0.006 0.006 |
| Cl3 | -0.053 -0.004 0.108 | 0.084 0.017 0.020 | 0.114 -0.011 0.110 | -0.004 0.227 -0.007 | 0.001 0.116 -0.002 |
| Cl4 | -0.035 -0.168 0.009 | 0.036 0.107 -0.005 | 0.014 -0.075 0.016 | 0.001 0.000 -0.029 | -0.002 -0.002 -0.031 |
| Cl5 | 0.007 -0.052 -0.009 | -0.008 0.145 -0.052 | 0.010 0.022 -0.012 | -0.007 -0.001 0.002 | -0.001 0.005 -0.001 |
| Cl6 | -0.020 0.047 0.021 | 0.022 -0.065 -0.019 | 0.026 -0.081 0.028 | 0.035 0.001 -0.003 | -0.001 0.002 -0.002 |
| Cl7 | -0.030 0.087 0.007 | -0.023 0.100 -0.011 | 0.002 0.038 0.015 | 0.001 0.000 -0.025 | 0.001 0.001 0.004 |
| Cl8 | 0.006 -0.076 0.000 | -0.018 -0.002 0.019 | -0.007 0.151 -0.012 | 0.013 0.000 0.007 | -0.010 0.002 0.005 |
| Cl9 | 0.009 -0.115 -0.002 | -0.023 -0.190 -0.017 | 0.025 0.030 -0.001 | 0.000 -0.002 0.011 | 0.002 0.003 0.010 |
| Cl10 | 0.043 -0.005 -0.032 | -0.006 0.014 0.048 | 0.060 -0.012 -0.005 | -0.007 0.177 0.002 | -0.003 0.069 0.000 |
| Cl11 | -0.045 0.003 -0.084 | 0.212 0.010 -0.218 | 0.050 0.015 -0.018 | -0.001 0.055 0.000 | 0.001 -0.087 -0.003 |
| Cl12 | -0.013 -0.009 0.052 | -0.032 0.001 0.108 | 0.061 0.000 -0.016 | -0.001 0.009 0.004 | -0.001 -0.002 0.004 |
| Cl13 | 0.011 -0.021 -0.029 | -0.008 0.012 0.033 | -0.012 0.066 0.022 | 0.008 0.001 0.004 | -0.010 -0.001 0.007 |
| Cl14 | 0.030 0.072 0.030 | -0.011 -0.095 -0.045 | 0.009 0.000 -0.009 | 0.075 0.016 -0.010 | -0.171 -0.016 -0.012 |
| Cl15 | -0.044 0.083 -0.009 | -0.007 0.064 0.014 | -0.008 0.089 -0.018 | -0.031 0.006 -0.166 | -0.017 0.001 -0.063 |
| Cl16 | -0.035 -0.099 -0.013 | 0.009 -0.091 0.008 | 0.008 -0.091 -0.020 | 0.014 0.007 0.131 | 0.013 -0.006 -0.050 |
| Cl17 | -0.042 -0.121 -0.011 | -0.029 0.071 0.015 | 0.043 0.028 -0.001 | -0.004 0.005 0.045 | -0.019 -0.006 -0.051 |
| Cl18 | -0.019 -0.035 -0.029 | 0.021 0.041 0.040 | 0.025 -0.088 0.018 | 0.235 0.006 -0.017 | 0.099 0.000 -0.003 |
| Cl19 | -0.088 0.004 -0.266 | 0.126 -0.004 0.214 | 0.020 0.009 -0.096 | -0.011 -0.279 0.010 | 0.014 0.371 -0.018 |
| Cl20 | -0.047 -0.007 0.142 | -0.029 -0.005 -0.018 | 0.153 -0.005 0.110 | -0.001 -0.029 0.003 | -0.001 0.018 0.004 |
| Cl21 | -0.059 0.001 -0.146 | -0.015 0.010 -0.113 | -0.085 -0.009 -0.153 | -0.004 -0.224 0.000 | -0.001 -0.075 0.001 |
| Cl22 | -0.013 0.123 -0.008 | -0.028 0.149 0.001 | 0.008 0.078 -0.018 | -0.003 -0.002 -0.004 | 0.001 0.002 -0.013 |
| Cl23 | 0.009 0.093 -0.024 | -0.010 -0.168 0.022 | 0.016 0.011 0.009 | 0.013 0.001 0.000 | -0.009 0.000 -0.001 |
| Cl24 | -0.019 -0.037 0.006 | 0.022 0.061 0.005 | 0.027 0.051 0.012 | 0.070 -0.003 -0.008 | 0.012 -0.001 -0.002 |
| Cl25 | -0.015 -0.128 -0.005 | -0.010 -0.058 0.009 | -0.015 -0.133 -0.012 | -0.004 0.001 -0.044 | -0.002 0.000 0.011 |
| Cl26 | 0.005 0.035 -0.027 | -0.021 0.007 0.000 | 0.003 -0.119 -0.003 | -0.011 -0.002 0.001 | 0.010 0.000 0.006 |
| Cl27 | -0.025 0.197 -0.008 | -0.050 -0.065 0.007 | 0.007 0.022 0.005 | 0.000 0.001 0.052 | -0.003 -0.001 -0.023 |
| Cl28 | -0.060 0.005 0.039 | 0.100 0.012 0.088 | 0.065 -0.008 0.010 | -0.008 -0.310 0.000 | -0.001 -0.134 -0.003 |
| Cl29 | 0.167 0.012 0.146 | -0.202 -0.013 -0.132 | 0.011 0.011 0.056 | -0.005 -0.245 0.005 | 0.012 0.406 -0.015 |
| Cl30 | 0.064 0.004 -0.096 | 0.003 -0.011 0.031 | -0.047 -0.007 -0.079 | 0.000 0.011 0.004 | 0.001 -0.003 0.009 |
| Cl31 | 0.011 -0.006 -0.014 | -0.008 -0.018 0.012 | -0.014 -0.063 0.027 | -0.008 0.001 0.004 | 0.016 -0.001 0.004 |
| Cl32 | 0.027 -0.060 0.016 | -0.013 0.052 -0.028 | 0.008 0.061 0.000 | -0.056 0.009 0.004 | 0.143 -0.012 -0.003 |
| Cl33 | -0.039 -0.041 -0.004 | -0.017 -0.068 -0.011 | -0.014 -0.050 0.007 | 0.021 0.002 0.224 | 0.032 -0.001 0.250 |
| Cl34 | -0.039 0.095 -0.006 | 0.007 -0.091 0.006 | 0.007 0.045 0.013 | 0.000 0.012 -0.175 | 0.017 -0.011 -0.020 |
| Cl35 | -0.037 0.070 -0.008 | -0.043 0.118 -0.009 | 0.048 -0.083 -0.009 | 0.032 0.010 0.151 | 0.026 -0.007 0.268 |
| Cl36 | -0.022 0.025 -0.007 | 0.024 0.019 0.021 | 0.025 0.072 0.007 | -0.203 0.006 0.005 | -0.096 0.000 -0.005 |
| Ca1 | -0.018 -0.005 0.019 | 0.021 0.013 -0.009 | 0.032 -0.013 0.023 | -0.028 -0.226 0.035 | 0.002 -0.106 0.014 |
| Ca2 | -0.026 0.006 -0.012 | 0.024 0.016 -0.001 | 0.013 -0.002 -0.025 | -0.042 0.319 0.032 | -0.005 0.122 0.003 |
| Ca3 | 0.015 0.013 -0.016 | -0.004 -0.014 0.002 | 0.013 0.016 0.010 | 0.010 0.341 -0.047 | -0.012 -0.496 0.066 |
| Ca4 | 0.016 -0.004 -0.028 | -0.025 -0.011 -0.017 | -0.028 0.012 0.013 | -0.072 -0.010 -0.258 | -0.096 -0.001 -0.344 |
| Rb1 | 0.092 0.007 0.058 | 0.087 0.015 0.010 | 0.126 -0.021 -0.193 | 0.014 -0.003 0.002 | 0.008 -0.005 -0.002 |
| Rb2 | 0.232 0.107 -0.006 | -0.043 -0.100 -0.011 | 0.076 0.026 -0.092 | 0.003 -0.001 0.004 | 0.015 0.000 0.002 |
| Rb3 | 0.334 -0.080 0.042 | 0.250 0.037 0.050 | -0.604 0.072 -0.142 | 0.002 0.003 -0.006 | -0.008 0.004 -0.001 |
| Rb4 | -0.115 -0.067 -0.056 | -0.068 0.120 -0.053 | 0.053 0.048 0.090 | -0.005 -0.005 -0.002 | 0.013 -0.005 -0.006 |
| Rb5 | -0.129 0.056 0.049 | 0.024 -0.135 -0.077 | -0.057 -0.022 0.076 | -0.007 0.000 0.000 | -0.015 0.001 0.009 |
| Rb6 | -0.177 -0.032 0.011 | -0.139 0.035 -0.004 | -0.157 -0.064 0.173 | -0.011 0.001 0.000 | -0.005 0.003 -0.003 |
| Rb7 | 0.131 -0.027 0.017 | 0.191 0.031 -0.011 | 0.235 -0.030 -0.106 | -0.012 -0.001 0.002 | -0.006 -0.003 -0.003 |
| Rb8 | 0.157 -0.001 0.141 | 0.091 -0.012 -0.057 | 0.144 -0.015 -0.011 | -0.005 -0.001 0.007 | -0.017 -0.001 0.000 |
| Rb9 | 0.212 -0.001 0.108 | -0.001 -0.027 -0.277 | -0.044 -0.010 -0.029 | -0.003 0.005 -0.007 | 0.011 0.005 0.001 |
| Rb10 | -0.158 0.012 0.009 | -0.179 -0.077 0.086 | 0.002 0.031 0.105 | 0.005 -0.003 -0.001 | -0.011 -0.002 -0.007 |
| Rb11 | -0.249 0.015 -0.083 | 0.064 0.075 0.207 | -0.093 0.032 0.057 | 0.008 0.000 0.004 | 0.012 0.001 0.009 |
| Rb12 | -0.139 0.022 -0.065 | -0.120 0.015 0.057 | -0.127 -0.009 0.101 | 0.013 0.003 0.000 | 0.006 0.006 -0.003 |
| Sr1 | 0.009 -0.009 -0.045 | 0.020 0.023 0.006 | 0.024 0.007 0.015 | 0.007 0.021 0.044 | 0.017 -0.026 0.020 |
| Sr2 | 0.000 -0.015 0.016 | -0.002 0.004 0.035 | 0.003 -0.011 -0.021 | -0.006 0.004 0.017 | -0.011 -0.002 0.017 |
| Sr3 | 0.058 0.016 0.021 | -0.050 -0.045 -0.004 | 0.014 0.029 -0.039 | 0.005 0.029 -0.043 | 0.019 -0.035 -0.018 |
| Sr4 | -0.049 -0.002 0.006 | 0.063 0.029 0.012 | 0.042 -0.015 0.034 | -0.014 0.012 0.018 | 0.006 0.005 -0.028 |
| Cd1 | 0.026 -0.017 -0.009 | -0.047 -0.006 -0.033 | -0.012 -0.022 0.025 | 0.000 -0.002 -0.003 | 0.000 0.001 -0.008 |
| Cd2 | -0.028 0.000 -0.037 | 0.013 0.002 0.011 | 0.018 -0.034 -0.048 | -0.005 -0.002 0.017 | 0.008 -0.001 0.032 |
| Cd3 | 0.003 0.026 0.001 | -0.025 0.005 -0.003 | 0.020 0.014 -0.034 | 0.002 -0.017 -0.004 | -0.005 0.053 0.003 |
| Cd4 | 0.002 -0.003 0.001 | -0.019 -0.014 0.034 | -0.015 0.004 -0.004 | 0.000 0.006 -0.004 | 0.000 -0.004 -0.005 |

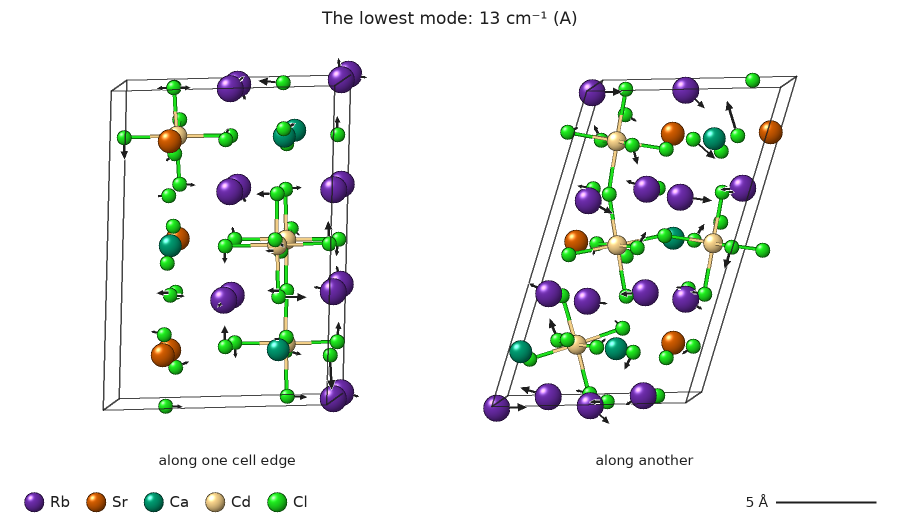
The lowest mode of ordering F4-916 (P1), at 13 cm⁻¹ (A). Its kinetic energy and motion: Rb 51%, Cl 47%. The arrows give the atoms' displacements, much enlarged and seen along two edges of the cell. Those under 15% of the largest are left out.

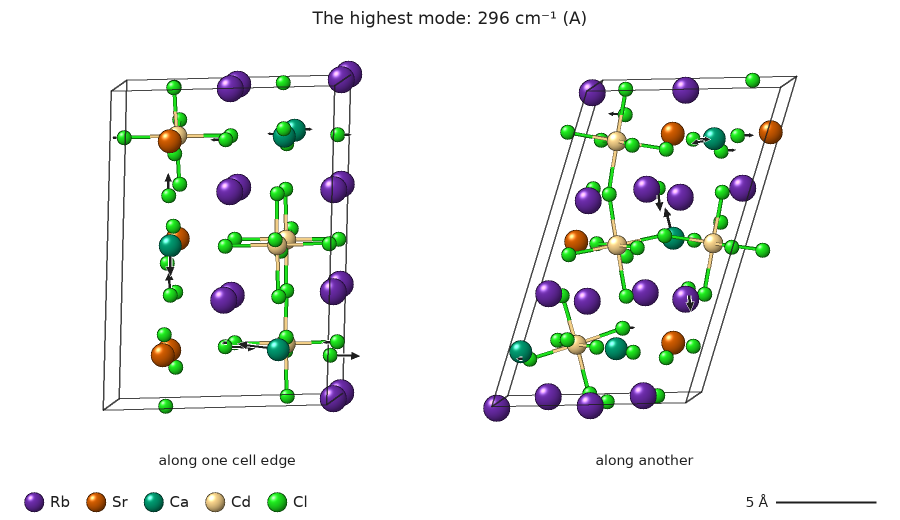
The highest mode of ordering F4-916 (P1), at 296 cm⁻¹ (A). Its kinetic energy and motion: Cl 58%, Ca 40%; stretches Ca–Cl. The arrows give the atoms' displacements, much enlarged and seen along two edges of the cell. Those under 15% of the largest are left out.

#### Convergence and error bars

To test the settings, a mode was frozen in, by 0.03 Å for the atom that moves most, in both senses. The table has its normal coordinate Q in Å √amu, and the returned forces projected on it, in eV/(Å √amu). The frequency is 521.47 times the root of (F₋ − F₊)/2Q.

| Mode | k-mesh | Cutoff (eV) | Q | F₊ | F₋ | cm⁻¹ |
| --- | --- | --- | --- | --- | --- | --- |
| 17 cm⁻¹ (A) | 3×2×2 | 500 | 0.44432 | -0.000463 | 0.000438 | 16.61 |
| 17 cm⁻¹ (A) | 4×3×2 | 500 | 0.44432 | -0.000463 | 0.000438 | 16.61 |
| 17 cm⁻¹ (A) | 3×2×2 | 650 | 0.44432 | -0.000463 | 0.000443 | 16.65 |
| 296 cm⁻¹ (A) | 3×2×2 | 500 | 0.37952 | -0.122620 | 0.122345 | 296.24 |
| 296 cm⁻¹ (A) | 4×3×2 | 500 | 0.37952 | -0.122619 | 0.122346 | 296.24 |
| 296 cm⁻¹ (A) | 3×2×2 | 650 | 0.37952 | -0.122627 | 0.122381 | 296.27 |

So the mode at 17 cm⁻¹ (A) moves by 0.00 for the finer mesh, 0.04 for the higher cutoff, 0.07 for freezing the mode in place of single atoms and 0.07 for the noise in the force constants, which add in quadrature to ±0.2 cm⁻¹.

So the mode at 296 cm⁻¹ (A) moves by 0.00 for the finer mesh, 0.03 for the higher cutoff, 0.64 for freezing the mode in place of single atoms and 0.01 for the noise in the force constants, which add in quadrature to ±0.7 cm⁻¹.

The error bars are numerical, and rounded up. They leave out the functional's own error, which is usually the larger, and all effects of temperature.

#### Against the learned potential

The search kept no frequencies for this cell, so they can't be compared.

```
Our DFT code, r²SCAN+rVV10, a relaxation of the cell and the atoms: 60 atoms (P1 at rest), 3×2×2 k-points, 500 eV, 37 s on one NVIDIA GB200 GPU
Our DFT code, r²SCAN+rVV10, the forces and stress at rest: 60 atoms (P1 at rest), 3×2×2 k-points, 500 eV, 6 s on one NVIDIA GB200 GPU
Our DFT code, r²SCAN+rVV10, the forces of a displaced cell: 60 atoms (P1 at rest), 3×2×2 k-points, 500 eV, 6 s (median of 360 runs) on one NVIDIA GB200 GPU
Our DFT code, r²SCAN+rVV10, the forces of a frozen mode: 60 atoms (P1 at rest), 3×2×2 k-points, 500 eV, 6 s (median of 4 runs) on one NVIDIA GB200 GPU
Our DFT code, r²SCAN+rVV10, the forces of a frozen mode: 60 atoms (P1 at rest), 4×3×3 k-points, 500 eV, 10 s (median of 4 runs) on one NVIDIA GB200 GPU
Our DFT code, r²SCAN+rVV10, the forces of a frozen mode: 60 atoms (P1 at rest), 3×2×2 k-points, 650 eV, 8 s (median of 4 runs) on one NVIDIA GB200 GPU
Our DFT code, r²SCAN+rVV10, a relaxation of the cell and the atoms: 60 atoms (P1 at rest), 3×2×2 k-points, 500 eV, 36 s on one NVIDIA GB200 GPU
Our DFT code, r²SCAN+rVV10, the forces and stress at rest: 60 atoms (P1 at rest), 3×2×2 k-points, 500 eV, 6 s on one NVIDIA GB200 GPU
Our DFT code, r²SCAN+rVV10, the forces of a displaced cell: 60 atoms (P1 at rest), 3×2×2 k-points, 500 eV, 6 s (median of 360 runs) on one NVIDIA GB200 GPU
Our DFT code, r²SCAN+rVV10, the forces of a frozen mode: 60 atoms (P1 at rest), 3×2×2 k-points, 500 eV, 6 s (median of 4 runs) on one NVIDIA GB200 GPU
Our DFT code, r²SCAN+rVV10, the forces of a frozen mode: 60 atoms (P1 at rest), 4×3×2 k-points, 500 eV, 8 s (median of 4 runs) on one NVIDIA GB200 GPU
Our DFT code, r²SCAN+rVV10, the forces of a frozen mode: 60 atoms (P1 at rest), 3×2×2 k-points, 650 eV, 8 s (median of 4 runs) on one NVIDIA GB200 GPU
Our DFT code, r²SCAN+rVV10, a relaxation of the cell and the atoms: 60 atoms (P1 at rest), 3×2×2 k-points, 500 eV, 17 s on one NVIDIA H100 GPU
Our DFT code, r²SCAN+rVV10, the forces and stress at rest: 60 atoms (P1 at rest), 3×2×2 k-points, 500 eV, 5 s on one NVIDIA H100 GPU
Our DFT code, r²SCAN+rVV10, the forces of a displaced cell: 60 atoms (P1 at rest), 3×2×2 k-points, 500 eV, 5 s (median of 360 runs) on one NVIDIA H100 GPU
Our DFT code, r²SCAN+rVV10, the forces of a frozen mode: 60 atoms (P1 at rest), 3×2×2 k-points, 500 eV, 5 s (median of 4 runs) on one NVIDIA H100 GPU
Our DFT code, r²SCAN+rVV10, the forces of a frozen mode: 60 atoms (P1 at rest), 4×3×2 k-points, 500 eV, 6 s (median of 4 runs) on one NVIDIA H100 GPU
Our DFT code, r²SCAN+rVV10, the forces of a frozen mode: 60 atoms (P1 at rest), 3×2×2 k-points, 650 eV, 6 s (median of 4 runs) on one NVIDIA H100 GPU
```

### Limits

Only Γ was calculated, so these modes say nothing of distortions that enlarge the cell. They are harmonic, at 0 K.

## Permittivity and Born charges: polymorph F4 of Rb3SrCaCdCl9

Polymorph F4 of Rb3SrCaCdCl9 has several orderings, and each that is calculated stands for those nearest to it. At 300 K, ordering F4-294 (P1) stands for 46%, ordering F4-1518 (P1) stands for 21% and ordering F4-916 (P1) stands for 17% of the polymorph. Orderings that stand for the other 16% weren't taken further.

### Ordering F4-294 (P1)

#### The electrons' response

A steady field polarises the electrons while the nuclei stay where they are. Density-functional perturbation theory gives that response, local fields included, here in r²SCAN in our DFT code, starting from a mesh of 2×2×2 k-points. The cell is the one that was relaxed for the vibrations, in r²SCAN+rVV10, and the axes are its Cartesian ones. The gap in this run is 4.75 eV.

It printed the following, with the sites numbered from 0 in the order Cl1, Cl2, Cl3, Cl4, Cl5, Cl6, Cl7, Cl8, Cl9, Cl10, Cl11, Cl12, Cl13, Cl14, Cl15, Cl16, Cl17, Cl18, Cl19, Cl20, Cl21, Cl22, Cl23, Cl24, Cl25, Cl26, Cl27, Cl28, Cl29, Cl30, Cl31, Cl32, Cl33, Cl34, Cl35, Cl36, Ca1, Ca2, Ca3, Ca4, Rb1, Rb2, Rb3, Rb4, Rb5, Rb6, Rb7, Rb8, Rb9, Rb10, Rb11, Rb12, Sr1, Sr2, Sr3, Sr4, Cd1, Cd2, Cd3, Cd4.

```
  ε∞ (high-frequency dielectric tensor):
        2.645100    -0.000375     0.000412
       -0.000375     2.676347    -0.001258
        0.000412    -0.001258     2.654711
  Born effective charges Z* (e; rows j = field, columns β = displacement):
    site 0:
        -0.92246   -0.00168   -0.00298
         0.00076   -1.86304   -0.01815
         0.03498   -0.02311   -0.87769
    site 1:
        -0.92004    0.00194   -0.00240
         0.00115   -1.85985   -0.02821
        -0.03850   -0.02114   -0.87982
    site 2:
        -0.88306    0.00364   -0.01816
        -0.00067   -1.93564   -0.02789
         0.01435   -0.04525   -0.88882
    site 3:
        -0.85293   -0.00159    0.00851
        -0.00081   -0.88539    0.05202
        -0.01260    0.04776   -1.97311
    site 4:
        -1.88809    0.04042   -0.00038
         0.01985   -0.88097    0.00138
         0.03624    0.00082   -0.90069
    site 5:
        -1.81922    0.04278    0.02715
         0.06024   -0.91457   -0.00033
         0.01917    0.00053   -0.89745
    site 6:
        -0.90166    0.00990    0.05144
         0.01004   -0.92030   -0.04991
         0.02357   -0.02648   -1.84113
    site 7:
        -1.81872    0.01469    0.03797
         0.01822   -0.89486   -0.00343
         0.02952   -0.00603   -0.90136
    site 8:
        -0.94923   -0.01323    0.01811
        -0.01216   -0.90346   -0.00094
         0.02249    0.00408   -1.79124
    site 9:
        -0.84469    0.00710   -0.00151
         0.00385   -2.06456    0.05684
         0.00371    0.05859   -0.86978
    site 10:
        -0.90536    0.00021   -0.02170
         0.00228   -1.86186   -0.01411
        -0.01538   -0.00769   -0.87556
    site 11:
        -0.90103   -0.00904    0.00439
        -0.00052   -1.83932    0.00987
         0.00055   -0.00504   -0.90981
    site 12:
        -1.76613    0.03988    0.01358
         0.04866   -0.94221    0.00318
         0.01802   -0.00080   -0.89778
    site 13:
        -1.73549    0.02805    0.04369
         0.04985   -0.95470   -0.00511
         0.04281   -0.00106   -0.90972
    site 14:
        -0.87570   -0.00100   -0.03472
        -0.00360   -0.93161    0.06546
         0.00662    0.05177   -1.84870
    site 15:
        -0.87727   -0.01060   -0.05835
        -0.01202   -0.93631   -0.02981
        -0.03266   -0.00817   -1.81483
    site 16:
        -0.88556    0.00745   -0.00570
         0.01093   -0.94766   -0.00310
         0.00336   -0.00752   -1.79145
    site 17:
        -1.81977   -0.03812    0.00600
        -0.05510   -0.92733    0.00231
         0.03946    0.00422   -0.87992
    site 18:
        -0.86020    0.00068    0.02578
         0.00060   -1.91942    0.01741
         0.00133    0.00339   -0.91763
    site 19:
        -0.86671    0.00768   -0.02945
         0.00142   -1.91776    0.04355
        -0.00552    0.07230   -0.93035
    site 20:
        -0.88568   -0.00441    0.01855
         0.00262   -1.94107    0.00260
        -0.01238    0.00530   -0.88852
    site 21:
        -0.95437   -0.00307    0.01668
        -0.00515   -0.91213   -0.01678
         0.01971   -0.02837   -1.77421
    site 22:
        -1.88535   -0.02487    0.00395
        -0.00397   -0.88521    0.00216
         0.04162    0.00293   -0.89755
    site 23:
        -1.84352   -0.05225   -0.09013
        -0.07729   -0.91711   -0.00858
        -0.12227   -0.00851   -0.91483
    site 24:
        -0.90070    0.00656    0.04885
         0.00997   -0.91192    0.00859
         0.02424    0.01425   -1.83640
    site 25:
        -1.83780   -0.01148   -0.08431
        -0.01451   -0.89487   -0.00258
        -0.12143   -0.00136   -0.91907
    site 26:
        -0.85244   -0.00134    0.01451
        -0.00342   -0.87557   -0.01227
        -0.00366   -0.01615   -1.98596
    site 27:
        -0.93519    0.00224   -0.00378
         0.00263   -1.86043   -0.02852
        -0.00794   -0.02152   -0.89226
    site 28:
        -0.86719    0.00634    0.00326
         0.00157   -1.89425    0.01651
        -0.00427    0.01266   -0.91462
    site 29:
        -0.87324    0.00512    0.01078
        -0.00105   -1.93730   -0.02984
         0.01537   -0.04566   -0.88410
    site 30:
        -1.78645   -0.05433   -0.01253
        -0.06538   -0.93542   -0.00032
        -0.01768    0.00123   -0.91096
    site 31:
        -1.73802   -0.03835   -0.01966
        -0.06201   -0.95371   -0.00203
        -0.01733   -0.00589   -0.92047
    site 32:
        -0.93515    0.00091   -0.01810
         0.00163   -0.93929   -0.03260
        -0.01862   -0.03900   -1.74890
    site 33:
        -0.92227   -0.00961   -0.02000
        -0.01451   -0.95404   -0.00802
        -0.01996    0.00502   -1.73730
    site 34:
        -0.89918    0.02057   -0.02010
         0.02018   -0.95112    0.00297
        -0.01948    0.00367   -1.77603
    site 35:
        -1.83898    0.05470    0.05232
         0.07720   -0.93118   -0.00520
         0.06167   -0.00276   -0.87455
    site 36:
         2.33463   -0.00343   -0.11601
         0.00439    2.42146    0.00027
         0.06660    0.01171    2.38061
    site 37:
         2.54287    0.00466    0.08074
         0.00289    2.35253    0.04187
        -0.17939    0.04019    2.33865
    site 38:
         2.33851   -0.00623    0.10903
         0.00933    2.41354   -0.04922
        -0.10738   -0.05642    2.43312
    site 39:
         2.39473   -0.00495   -0.04777
         0.00020    2.41611    0.06460
         0.13149    0.05955    2.35588
    site 40:
         1.26268   -0.01037   -0.00841
        -0.01803    1.33262   -0.00517
        -0.01678   -0.01405    1.12180
    site 41:
         1.12358   -0.06900   -0.00991
        -0.05732    1.32201    0.01388
        -0.01121    0.00914    1.25552
    site 42:
         1.09917    0.03970    0.00272
         0.03390    1.33531   -0.00862
         0.00265   -0.00210    1.25818
    site 43:
         1.18856   -0.04419    0.01217
        -0.03720    1.31017    0.01277
         0.00842    0.01245    1.19303
    site 44:
         1.17519    0.03614    0.02226
         0.02725    1.32328   -0.01837
         0.02276   -0.02329    1.17428
    site 45:
         1.18013   -0.02555   -0.04007
        -0.02051    1.32076    0.00249
        -0.04634    0.00630    1.17890
    site 46:
         1.12097    0.02664    0.00846
         0.02048    1.32039   -0.00905
         0.00944   -0.01331    1.27118
    site 47:
         1.26571    0.02977    0.00984
         0.04728    1.32940    0.02565
         0.01788    0.02962    1.11140
    site 48:
         1.25398   -0.02107   -0.00083
        -0.03179    1.32669   -0.02798
        -0.00137   -0.02424    1.12398
    site 49:
         1.19464    0.03161   -0.01091
         0.03727    1.30967    0.00937
        -0.00652    0.00889    1.18792
    site 50:
         1.18161   -0.00725   -0.02275
        -0.01638    1.31207   -0.02127
        -0.01986   -0.02336    1.17379
    site 51:
         1.18514    0.01355    0.03860
         0.01367    1.30555    0.00356
         0.04075    0.00883    1.19190
    site 52:
         2.50282   -0.00233   -0.13310
         0.01120    2.38884    0.00415
         0.16007   -0.00274    2.44266
    site 53:
         2.48831   -0.00603   -0.13985
         0.00548    2.44679    0.02951
         0.14805    0.03247    2.42052
    site 54:
         2.37288   -0.00889    0.12772
        -0.01105    2.43973   -0.01150
        -0.09496   -0.01292    2.45710
    site 55:
         2.51262   -0.00323    0.10531
        -0.01134    2.45246    0.06883
        -0.14166    0.07104    2.34525
    site 56:
         2.37336   -0.00453    0.11902
        -0.00611    2.50490   -0.01819
        -0.08638   -0.01634    2.51148
    site 57:
         2.38975    0.00469   -0.09046
        -0.00265    2.51305   -0.03535
         0.07251   -0.04345    2.40675
    site 58:
         2.37081    0.00342    0.11353
        -0.00371    2.40347   -0.00805
        -0.08750    0.00226    2.53235
    site 59:
         2.39621    0.00096   -0.09088
        -0.00872    2.39466   -0.02130
         0.12962   -0.02727    2.60636
  Z* charge neutrality: 1.493e-1 e pre-enforcement
  solved inside a basis spanned on kpoints, on 4×4×2 k-points, taken by the longest dipole's decay: ε∞ is read to err by 6.7e-3, Z* by 1.2e-1 e
```

From the change between its meshes, our DFT code puts the error of ε∞ at 0.0067 and that of the charges at 0.12 e.

The principal values of the electronic permittivity ε∞ are 2.645, 2.655 and 2.676, with a mean of 2.659. Their square roots, 1.626, 1.629 and 1.636, are the refractive indices well below the gap and above the vibrations.

#### Born charges

A Born charge Z*(αβ) is the dipole along α that appears for each Å that the atom moves along β, which is also the force along β in a field along α. The charges have to sum to zero over the cell. Our DFT code's raw ones missed that by 0.15 e, which it took off itself. The printed tensors come to the following in e, for one atom of each site:

| Site | Atoms | Mean | Principal values of the symmetric part |
| --- | --- | --- | --- |
| Cl1 | 1 | -1.221 | -1.86 -0.93 -0.87 |
| Cl2 | 1 | -1.220 | -1.86 -0.93 -0.87 |
| Cl3 | 1 | -1.236 | -1.94 -0.89 -0.88 |
| Cl4 | 1 | -1.237 | -1.98 -0.88 -0.85 |
| Cl5 | 1 | -1.223 | -1.89 -0.90 -0.88 |
| Cl6 | 1 | -1.210 | -1.82 -0.91 -0.90 |
| Cl7 | 1 | -1.221 | -1.84 -0.92 -0.90 |
| Cl8 | 1 | -1.205 | -1.82 -0.90 -0.89 |
| Cl9 | 1 | -1.215 | -1.79 -0.95 -0.90 |
| Cl10 | 1 | -1.260 | -2.07 -0.87 -0.84 |
| Cl11 | 1 | -1.214 | -1.86 -0.91 -0.87 |
| Cl12 | 1 | -1.217 | -1.84 -0.91 -0.90 |
| Cl13 | 1 | -1.202 | -1.77 -0.94 -0.90 |
| Cl14 | 1 | -1.200 | -1.74 -0.95 -0.91 |
| Cl15 | 1 | -1.219 | -1.85 -0.93 -0.88 |
| Cl16 | 1 | -1.209 | -1.82 -0.94 -0.87 |
| Cl17 | 1 | -1.208 | -1.79 -0.95 -0.88 |
| Cl18 | 1 | -1.209 | -1.82 -0.92 -0.88 |
| Cl19 | 1 | -1.232 | -1.92 -0.92 -0.86 |
| Cl20 | 1 | -1.238 | -1.92 -0.93 -0.86 |
| Cl21 | 1 | -1.238 | -1.94 -0.89 -0.88 |
| Cl22 | 1 | -1.214 | -1.78 -0.95 -0.91 |
| Cl23 | 1 | -1.223 | -1.89 -0.90 -0.88 |
| Cl24 | 1 | -1.225 | -1.86 -0.91 -0.90 |
| Cl25 | 1 | -1.216 | -1.84 -0.92 -0.89 |
| Cl26 | 1 | -1.217 | -1.85 -0.91 -0.89 |
| Cl27 | 1 | -1.238 | -1.99 -0.88 -0.85 |
| Cl28 | 1 | -1.229 | -1.86 -0.94 -0.89 |
| Cl29 | 1 | -1.225 | -1.89 -0.91 -0.87 |
| Cl30 | 1 | -1.232 | -1.94 -0.89 -0.86 |
| Cl31 | 1 | -1.211 | -1.79 -0.93 -0.91 |
| Cl32 | 1 | -1.204 | -1.74 -0.95 -0.92 |
| Cl33 | 1 | -1.208 | -1.75 -0.94 -0.93 |
| Cl34 | 1 | -1.205 | -1.74 -0.96 -0.92 |
| Cl35 | 1 | -1.209 | -1.78 -0.96 -0.89 |
| Cl36 | 1 | -1.215 | -1.85 -0.93 -0.87 |
| Ca1 | 1 | 2.379 | 2.32 2.39 2.42 |
| Ca2 | 1 | 2.411 | 2.30 2.38 2.55 |
| Ca3 | 1 | 2.395 | 2.34 2.37 2.48 |
| Ca4 | 1 | 2.389 | 2.30 2.40 2.46 |
| Rb1 | 1 | 1.239 | 1.12 1.26 1.34 |
| Rb2 | 1 | 1.234 | 1.10 1.25 1.34 |
| Rb3 | 1 | 1.231 | 1.09 1.26 1.34 |
| Rb4 | 1 | 1.231 | 1.17 1.20 1.32 |
| Rb5 | 1 | 1.224 | 1.14 1.20 1.33 |
| Rb6 | 1 | 1.227 | 1.14 1.22 1.33 |
| Rb7 | 1 | 1.238 | 1.12 1.27 1.33 |
| Rb8 | 1 | 1.236 | 1.11 1.25 1.35 |
| Rb9 | 1 | 1.235 | 1.12 1.25 1.34 |
| Rb10 | 1 | 1.231 | 1.18 1.20 1.32 |
| Rb11 | 1 | 1.222 | 1.15 1.20 1.32 |
| Rb12 | 1 | 1.228 | 1.15 1.23 1.31 |
| Sr1 | 1 | 2.445 | 2.39 2.44 2.51 |
| Sr2 | 1 | 2.452 | 2.40 2.47 2.49 |
| Sr3 | 1 | 2.423 | 2.37 2.43 2.47 |
| Sr4 | 1 | 2.437 | 2.31 2.48 2.52 |
| Cd1 | 1 | 2.463 | 2.37 2.49 2.53 |
| Cd2 | 1 | 2.437 | 2.38 2.40 2.53 |
| Cd3 | 1 | 2.436 | 2.37 2.40 2.53 |
| Cd4 | 1 | 2.466 | 2.39 2.40 2.61 |

The mean Born charges are -1.22 on Cl (nominally -1), +2.39 on Ca (nominally +2), +1.23 on Rb (nominally +1), +2.44 on Sr (nominally +2) and +2.45 on Cd (nominally +2). A Born charge differs from the ion's own charge because electrons shift along the bonds as their lengths change. The nominal charges are only those assumed for the formula, and needn't be the ions' own.

#### The lattice's part

In a slow field the ions move too, along the modes that were calculated for the vibrations at Γ. A mode with the mass-weighted eigenvector e has the dipole p(α) = Σ Z*(αβ) e(β)/√m, summed over the atoms, and adds 4π(e²/4πε₀) p(α) p(β)/(V ω²) to the permittivity, where e²/4πε₀ = 14.400 eV Å.

For the mode that adds most, at 17 cm⁻¹ (A), |p|² is 0.03688 e²/amu, ω² is 0.00107 eV/Å²/amu and V is 1793.29 Å³. So it adds 4π × 14.400 × 0.03688/(1793.29 × 0.00107) = 3.479 to the trace, or 1.160 to the mean. All the real modes that carry a dipole follow.

| cm⁻¹ | Symmetry | Dipole p (e/√amu) | Δε xx | yy | zz | yz | xz | xy | Mean |
| --- | --- | --- | --- | --- | --- | --- | --- | --- | --- |
| 8.1 | A | -0.0220 0.0021 0.0106 | 0.204 | 0.002 | 0.048 | 0.009 | -0.099 | -0.019 | 0.085 |
| 9.2 | A | 0.0132 -0.0017 0.0245 | 0.056 | 0.001 | 0.194 | -0.013 | 0.104 | -0.007 | 0.084 |
| 17.1 | A | -0.1889 -0.0001 0.0344 | 3.367 | 0.000 | 0.112 | 0.000 | -0.614 | 0.002 | 1.160 |
| 17.5 | A | -0.0427 0.0025 -0.1167 | 0.163 | 0.001 | 1.218 | -0.026 | 0.445 | -0.010 | 0.460 |
| 22.2 | A | -0.0946 0.0011 -0.0493 | 0.496 | 0.000 | 0.135 | -0.003 | 0.259 | -0.006 | 0.210 |
| 22.9 | A | 0.0631 -0.0003 0.0645 | 0.209 | 0.000 | 0.218 | -0.001 | 0.214 | -0.001 | 0.143 |
| 24.5 | A | 0.0451 -0.0011 -0.1327 | 0.093 | 0.000 | 0.804 | 0.006 | -0.273 | -0.002 | 0.299 |
| 25.6 | A | 0.0145 0.0066 0.0081 | 0.009 | 0.002 | 0.003 | 0.002 | 0.005 | 0.004 | 0.004 |
| 26.5 | A | 0.0818 -0.0073 -0.0839 | 0.261 | 0.002 | 0.275 | 0.024 | -0.267 | -0.023 | 0.179 |
| 27.4 | A | -0.0154 -0.0001 -0.0356 | 0.009 | 0.000 | 0.046 | 0.000 | 0.020 | 0.000 | 0.018 |
| 28.0 | A | 0.0300 0.0001 -0.1146 | 0.032 | 0.000 | 0.461 | 0.000 | -0.121 | 0.000 | 0.164 |
| 28.0 | A | 0.0634 0.0037 0.0704 | 0.141 | 0.000 | 0.173 | 0.009 | 0.156 | 0.008 | 0.105 |
| 29.2 | A | -0.0256 0.0027 0.0300 | 0.021 | 0.000 | 0.029 | 0.003 | -0.025 | -0.002 | 0.017 |
| 30.1 | A | 0.0355 -0.0062 0.1001 | 0.038 | 0.001 | 0.302 | -0.019 | 0.107 | -0.007 | 0.114 |
| 31.7 | A | 0.0180 0.0024 -0.0661 | 0.009 | 0.000 | 0.119 | -0.004 | -0.033 | 0.001 | 0.043 |
| 33.5 | A | -0.0125 -0.0011 -0.0274 | 0.004 | 0.000 | 0.018 | 0.001 | 0.008 | 0.000 | 0.007 |
| 33.6 | A | -0.0152 -0.0084 -0.1168 | 0.006 | 0.002 | 0.332 | 0.024 | 0.043 | 0.003 | 0.113 |
| 34.4 | A | 0.0282 -0.0027 0.0415 | 0.018 | 0.000 | 0.040 | -0.003 | 0.027 | -0.002 | 0.019 |
| 35.4 | A | -0.0594 0.0105 0.0679 | 0.077 | 0.002 | 0.101 | 0.016 | -0.088 | -0.014 | 0.060 |
| 36.5 | A | 0.0095 0.0008 -0.0568 | 0.002 | 0.000 | 0.066 | -0.001 | -0.011 | 0.000 | 0.023 |
| 40.4 | A | 0.1256 0.0010 0.0019 | 0.265 | 0.000 | 0.000 | 0.000 | 0.004 | 0.002 | 0.088 |
| 42.3 | A | -0.0983 -0.0097 0.0199 | 0.148 | 0.001 | 0.006 | -0.003 | -0.030 | 0.015 | 0.052 |
| 42.6 | A | 0.0479 -0.0014 -0.0356 | 0.035 | 0.000 | 0.019 | 0.001 | -0.026 | -0.001 | 0.018 |
| 43.7 | A | 0.0141 0.0110 0.0490 | 0.003 | 0.002 | 0.035 | 0.008 | 0.010 | 0.002 | 0.013 |
| 44.9 | A | -0.0120 -0.0107 0.1543 | 0.002 | 0.002 | 0.324 | -0.022 | -0.025 | 0.002 | 0.109 |
| 45.5 | A | 0.0396 0.0036 0.0287 | 0.021 | 0.000 | 0.011 | 0.001 | 0.015 | 0.002 | 0.011 |
| 46.7 | A | -0.0308 0.0235 -0.0355 | 0.012 | 0.007 | 0.016 | -0.011 | 0.014 | -0.009 | 0.012 |
| 48.4 | A | -0.1062 0.0015 0.0406 | 0.132 | 0.000 | 0.019 | 0.001 | -0.051 | -0.002 | 0.051 |
| 49.0 | A | 0.0137 0.0024 0.0319 | 0.002 | 0.000 | 0.012 | 0.001 | 0.005 | 0.000 | 0.005 |
| 49.4 | A | 0.0243 -0.0277 -0.0272 | 0.007 | 0.009 | 0.008 | 0.008 | -0.007 | -0.008 | 0.008 |
| 52.0 | A | -0.1342 0.0094 -0.1756 | 0.183 | 0.001 | 0.313 | -0.017 | 0.239 | -0.013 | 0.165 |
| 52.3 | A | 0.0846 -0.0103 0.1313 | 0.072 | 0.001 | 0.173 | -0.014 | 0.112 | -0.009 | 0.082 |
| 53.0 | A | 0.2083 0.0158 0.0534 | 0.423 | 0.002 | 0.028 | 0.008 | 0.108 | 0.032 | 0.151 |
| 53.5 | A | -0.1894 0.0102 0.0736 | 0.344 | 0.001 | 0.052 | 0.007 | -0.133 | -0.019 | 0.132 |
| 53.6 | A | -0.1488 0.0000 0.1379 | 0.212 | 0.000 | 0.182 | 0.000 | -0.196 | 0.000 | 0.131 |
| 54.6 | A | 0.0613 -0.0072 0.0018 | 0.035 | 0.000 | 0.000 | 0.000 | 0.001 | -0.004 | 0.012 |
| 55.0 | A | 0.0135 0.0213 -0.1532 | 0.002 | 0.004 | 0.213 | -0.030 | -0.019 | 0.003 | 0.073 |
| 55.2 | A | 0.0377 -0.0078 -0.1218 | 0.013 | 0.001 | 0.134 | 0.009 | -0.041 | -0.003 | 0.049 |
| 56.1 | A | -0.0087 0.0220 -0.1022 | 0.001 | 0.004 | 0.091 | -0.020 | 0.008 | -0.002 | 0.032 |
| 56.5 | A | -0.0533 -0.0220 -0.0718 | 0.024 | 0.004 | 0.044 | 0.014 | 0.033 | 0.010 | 0.024 |
| 57.6 | A | -0.1332 -0.0123 -0.0801 | 0.147 | 0.001 | 0.053 | 0.008 | 0.088 | 0.014 | 0.067 |
| 58.0 | A | 0.0471 -0.0133 -0.0967 | 0.018 | 0.001 | 0.076 | 0.010 | -0.037 | -0.005 | 0.032 |
| 58.8 | A | -0.0990 -0.0059 0.0374 | 0.078 | 0.000 | 0.011 | -0.002 | -0.029 | 0.005 | 0.030 |
| 59.0 | A | -0.0306 -0.0181 0.0603 | 0.007 | 0.003 | 0.029 | -0.009 | -0.015 | 0.004 | 0.013 |
| 59.9 | A | 0.0274 -0.0373 -0.0837 | 0.006 | 0.011 | 0.054 | 0.024 | -0.018 | -0.008 | 0.023 |
| 60.5 | A | -0.0625 0.0522 -0.0309 | 0.029 | 0.020 | 0.007 | -0.012 | 0.014 | -0.024 | 0.019 |
| 60.8 | A | 0.0899 0.0064 -0.0581 | 0.060 | 0.000 | 0.025 | -0.003 | -0.039 | 0.004 | 0.028 |
| 62.1 | A | -0.0177 -0.0338 0.0546 | 0.002 | 0.008 | 0.021 | -0.013 | -0.007 | 0.004 | 0.011 |
| 62.7 | A | -0.0427 0.0362 0.0238 | 0.013 | 0.009 | 0.004 | 0.006 | -0.007 | -0.011 | 0.009 |
| 63.2 | A | -0.1021 0.0031 -0.0034 | 0.072 | 0.000 | 0.000 | 0.000 | 0.002 | -0.002 | 0.024 |
| 64.5 | A | 0.0640 -0.0169 0.0626 | 0.027 | 0.002 | 0.026 | -0.007 | 0.026 | -0.007 | 0.018 |
| 66.5 | A | 0.0439 -0.0101 0.0129 | 0.012 | 0.001 | 0.001 | -0.001 | 0.004 | -0.003 | 0.005 |
| 67.2 | A | -0.0182 0.0110 -0.0625 | 0.002 | 0.001 | 0.024 | -0.004 | 0.007 | -0.001 | 0.009 |
| 69.1 | A | 0.1088 -0.0156 -0.0351 | 0.068 | 0.001 | 0.007 | 0.003 | -0.022 | -0.010 | 0.026 |
| 70.4 | A | 0.0665 0.0249 0.0920 | 0.024 | 0.003 | 0.047 | 0.013 | 0.034 | 0.009 | 0.025 |
| 71.3 | A | 0.1003 0.0029 0.0433 | 0.054 | 0.000 | 0.010 | 0.001 | 0.023 | 0.002 | 0.022 |
| 73.1 | A | -0.0373 -0.0105 0.0190 | 0.007 | 0.001 | 0.002 | -0.001 | -0.004 | 0.002 | 0.003 |
| 73.5 | A | -0.0126 -0.0314 -0.0274 | 0.001 | 0.005 | 0.004 | 0.004 | 0.002 | 0.002 | 0.003 |
| 74.3 | A | -0.1168 -0.0261 -0.0250 | 0.068 | 0.003 | 0.003 | 0.003 | 0.015 | 0.015 | 0.025 |
| 74.6 | A | 0.0419 -0.0011 -0.0045 | 0.009 | 0.000 | 0.000 | 0.000 | -0.001 | 0.000 | 0.003 |
| 75.0 | A | -0.0746 0.0451 0.0048 | 0.027 | 0.010 | 0.000 | 0.001 | -0.002 | -0.016 | 0.012 |
| 76.8 | A | -0.0211 0.0464 -0.0823 | 0.002 | 0.010 | 0.031 | -0.018 | 0.008 | -0.005 | 0.015 |
| 77.7 | A | -0.0382 0.0223 -0.0369 | 0.007 | 0.002 | 0.006 | -0.004 | 0.006 | -0.004 | 0.005 |
| 78.9 | A | -0.0051 0.0080 0.0797 | 0.000 | 0.000 | 0.028 | 0.003 | -0.002 | 0.000 | 0.009 |
| 80.1 | A | -0.1533 -0.0107 -0.3007 | 0.100 | 0.000 | 0.386 | 0.014 | 0.197 | 0.007 | 0.162 |
| 80.8 | A | 0.1238 -0.0026 -0.1027 | 0.065 | 0.000 | 0.044 | 0.001 | -0.053 | -0.001 | 0.036 |
| 83.4 | A | 0.0229 -0.1150 -0.0612 | 0.002 | 0.052 | 0.015 | 0.028 | -0.006 | -0.010 | 0.023 |
| 84.5 | A | 0.2451 -0.0121 -0.1675 | 0.231 | 0.001 | 0.108 | 0.008 | -0.158 | -0.011 | 0.113 |
| 85.9 | A | 0.1656 0.0351 -0.0542 | 0.102 | 0.005 | 0.011 | -0.007 | -0.033 | 0.022 | 0.039 |
| 86.9 | A | 0.0170 -0.0686 -0.1509 | 0.001 | 0.017 | 0.083 | 0.038 | -0.009 | -0.004 | 0.034 |
| 88.7 | A | 0.0103 -0.0333 0.2525 | 0.000 | 0.004 | 0.222 | -0.029 | 0.009 | -0.001 | 0.075 |
| 90.1 | A | 0.1219 -0.0432 0.0521 | 0.050 | 0.006 | 0.009 | -0.008 | 0.021 | -0.018 | 0.022 |
| 91.8 | A | 0.2191 0.0997 -0.1780 | 0.156 | 0.032 | 0.103 | -0.058 | -0.127 | 0.071 | 0.097 |
| 92.9 | A | -0.0655 -0.0832 -0.1015 | 0.014 | 0.022 | 0.033 | 0.027 | 0.021 | 0.017 | 0.023 |
| 93.7 | A | -0.1035 0.0918 0.0469 | 0.034 | 0.026 | 0.007 | 0.013 | -0.015 | -0.030 | 0.022 |
| 94.7 | A | 0.0309 -0.0896 -0.0641 | 0.003 | 0.025 | 0.013 | 0.018 | -0.006 | -0.008 | 0.013 |
| 95.4 | A | 0.0724 0.0978 0.1714 | 0.016 | 0.029 | 0.089 | 0.051 | 0.037 | 0.021 | 0.044 |
| 96.9 | A | 0.2468 0.0149 0.2486 | 0.178 | 0.001 | 0.181 | 0.011 | 0.179 | 0.011 | 0.120 |
| 97.7 | A | -0.0452 -0.0978 -0.1475 | 0.006 | 0.027 | 0.063 | 0.041 | 0.019 | 0.013 | 0.032 |
| 97.8 | A | -0.1119 0.0009 -0.0125 | 0.036 | 0.000 | 0.000 | 0.000 | 0.004 | 0.000 | 0.012 |
| 98.9 | A | -0.0286 -0.0460 -0.2116 | 0.002 | 0.006 | 0.126 | 0.027 | 0.017 | 0.004 | 0.045 |
| 99.6 | A | 0.0175 0.0191 -0.1561 | 0.001 | 0.001 | 0.067 | -0.008 | -0.008 | 0.001 | 0.023 |
| 100.4 | A | -0.0988 -0.0148 0.0642 | 0.027 | 0.001 | 0.011 | -0.003 | -0.017 | 0.004 | 0.013 |
| 100.5 | A | 0.0069 -0.0942 0.2078 | 0.000 | 0.024 | 0.117 | -0.053 | 0.004 | -0.002 | 0.047 |
| 101.2 | A | 0.0110 -0.0465 0.2107 | 0.000 | 0.006 | 0.119 | -0.026 | 0.006 | -0.001 | 0.042 |
| 102.9 | A | -0.0948 -0.1166 0.2123 | 0.023 | 0.035 | 0.117 | -0.064 | -0.052 | 0.029 | 0.058 |
| 104.0 | A | 0.0833 -0.0754 0.0157 | 0.018 | 0.014 | 0.001 | -0.003 | 0.003 | -0.016 | 0.011 |
| 104.4 | A | 0.0261 -0.2993 0.0334 | 0.002 | 0.225 | 0.003 | -0.025 | 0.002 | -0.020 | 0.077 |
| 105.1 | A | -0.1564 -0.3558 0.1452 | 0.061 | 0.314 | 0.052 | -0.128 | -0.056 | 0.138 | 0.143 |
| 105.6 | A | -0.1373 -0.0820 0.0607 | 0.046 | 0.017 | 0.009 | -0.012 | -0.021 | 0.028 | 0.024 |
| 106.1 | A | -0.1140 -0.0969 -0.0543 | 0.032 | 0.023 | 0.007 | 0.013 | 0.015 | 0.027 | 0.021 |
| 106.3 | A | -0.1849 0.4622 0.0185 | 0.083 | 0.518 | 0.001 | 0.021 | -0.008 | -0.207 | 0.201 |
| 107.2 | A | 0.1433 0.0269 0.0066 | 0.049 | 0.002 | 0.000 | 0.000 | 0.002 | 0.009 | 0.017 |
| 107.6 | A | -0.0741 0.0464 -0.0685 | 0.013 | 0.005 | 0.011 | -0.008 | 0.012 | -0.008 | 0.010 |
| 108.9 | A | 0.0335 -0.0362 0.0271 | 0.003 | 0.003 | 0.002 | -0.002 | 0.002 | -0.003 | 0.002 |
| 109.5 | A | -0.1742 -0.1162 0.0437 | 0.069 | 0.031 | 0.004 | -0.012 | -0.017 | 0.046 | 0.035 |
| 109.6 | A | -0.1760 0.1916 0.0037 | 0.071 | 0.084 | 0.000 | 0.002 | -0.001 | -0.077 | 0.052 |
| 110.1 | A | 0.0467 -0.0372 -0.0018 | 0.005 | 0.003 | 0.000 | 0.000 | 0.000 | -0.004 | 0.003 |
| 110.8 | A | 0.0033 -0.0184 -0.0993 | 0.000 | 0.001 | 0.022 | 0.004 | -0.001 | 0.000 | 0.008 |
| 111.4 | A | -0.2201 -0.2708 -0.0101 | 0.107 | 0.162 | 0.000 | 0.006 | 0.005 | 0.132 | 0.090 |
| 112.7 | A | 0.0532 -0.5196 -0.0234 | 0.006 | 0.583 | 0.001 | 0.026 | -0.003 | -0.060 | 0.197 |
| 113.8 | A | 0.0323 -0.1453 -0.0622 | 0.002 | 0.045 | 0.008 | 0.019 | -0.004 | -0.010 | 0.018 |
| 114.3 | A | 0.1196 0.1119 0.0166 | 0.030 | 0.026 | 0.001 | 0.004 | 0.004 | 0.028 | 0.019 |
| 114.5 | A | -0.0438 0.1703 0.0412 | 0.004 | 0.061 | 0.004 | 0.015 | -0.004 | -0.016 | 0.023 |
| 115.4 | A | 0.0160 0.3888 0.0368 | 0.001 | 0.312 | 0.003 | 0.029 | 0.001 | 0.013 | 0.105 |
| 115.6 | A | -0.0193 0.1328 0.0294 | 0.001 | 0.036 | 0.002 | 0.008 | -0.001 | -0.005 | 0.013 |
| 116.6 | A | 0.0728 -0.2517 -0.0114 | 0.011 | 0.128 | 0.000 | 0.006 | -0.002 | -0.037 | 0.046 |
| 117.1 | A | 0.0269 -0.0383 0.0179 | 0.001 | 0.003 | 0.001 | -0.001 | 0.001 | -0.002 | 0.002 |
| 117.8 | A | 0.0286 -0.0038 -0.0129 | 0.002 | 0.000 | 0.000 | 0.000 | -0.001 | 0.000 | 0.001 |
| 118.3 | A | -0.1121 0.0317 0.0664 | 0.025 | 0.002 | 0.009 | 0.004 | -0.015 | -0.007 | 0.012 |
| 119.7 | A | 0.1320 -0.0569 -0.0208 | 0.033 | 0.006 | 0.001 | 0.002 | -0.005 | -0.014 | 0.013 |
| 121.3 | A | -0.0811 -0.0183 0.0098 | 0.012 | 0.001 | 0.000 | 0.000 | -0.001 | 0.003 | 0.004 |
| 121.6 | A | -0.0253 0.0036 0.0918 | 0.001 | 0.000 | 0.016 | 0.001 | -0.004 | 0.000 | 0.006 |
| 122.9 | A | -0.0615 0.0006 -0.1009 | 0.007 | 0.000 | 0.018 | 0.000 | 0.011 | 0.000 | 0.008 |
| 124.0 | A | 0.0978 -0.0254 0.0975 | 0.017 | 0.001 | 0.017 | -0.004 | 0.017 | -0.004 | 0.012 |
| 125.4 | A | -0.0056 0.1470 -0.0112 | 0.000 | 0.038 | 0.000 | -0.003 | 0.000 | -0.001 | 0.013 |
| 125.8 | A | 0.0055 -0.0527 -0.0325 | 0.000 | 0.005 | 0.002 | 0.003 | 0.000 | -0.001 | 0.002 |
| 126.4 | A | 0.0275 0.0689 0.0150 | 0.001 | 0.008 | 0.000 | 0.002 | 0.001 | 0.003 | 0.003 |
| 128.1 | A | 0.0046 0.1137 -0.0231 | 0.000 | 0.022 | 0.001 | -0.004 | 0.000 | 0.001 | 0.008 |
| 129.0 | A | 0.0367 0.0699 0.0602 | 0.002 | 0.008 | 0.006 | 0.007 | 0.004 | 0.004 | 0.005 |
| 129.8 | A | 0.0623 0.0667 -0.0047 | 0.006 | 0.007 | 0.000 | -0.001 | 0.000 | 0.007 | 0.005 |
| 130.6 | A | 0.0048 -0.0786 -0.0440 | 0.000 | 0.010 | 0.003 | 0.006 | 0.000 | -0.001 | 0.004 |
| 136.8 | A | 0.0031 -0.2023 0.0072 | 0.000 | 0.060 | 0.000 | -0.002 | 0.000 | -0.001 | 0.020 |
| 141.6 | A | -0.0242 -0.0008 -0.0023 | 0.001 | 0.000 | 0.000 | 0.000 | 0.000 | 0.000 | 0.000 |
| 143.7 | A | -0.2759 0.0339 -0.0326 | 0.101 | 0.002 | 0.001 | -0.001 | 0.012 | -0.012 | 0.035 |
| 145.1 | A | -0.0595 0.0042 -0.0028 | 0.005 | 0.000 | 0.000 | 0.000 | 0.000 | 0.000 | 0.002 |
| 150.3 | A | 0.0025 0.0119 -0.0074 | 0.000 | 0.000 | 0.000 | 0.000 | 0.000 | 0.000 | 0.000 |
| 152.6 | A | -0.0176 0.0082 -0.0136 | 0.000 | 0.000 | 0.000 | 0.000 | 0.000 | 0.000 | 0.000 |
| 154.0 | A | -0.0139 -0.0077 -0.0126 | 0.000 | 0.000 | 0.000 | 0.000 | 0.000 | 0.000 | 0.000 |
| 162.1 | A | -0.0422 0.0192 0.2646 | 0.002 | 0.000 | 0.073 | 0.005 | -0.012 | -0.001 | 0.025 |
| 165.2 | A | 0.0714 0.0161 0.1605 | 0.005 | 0.000 | 0.026 | 0.003 | 0.012 | 0.001 | 0.010 |
| 165.4 | A | 0.0403 0.0006 -0.1675 | 0.002 | 0.000 | 0.028 | 0.000 | -0.007 | 0.000 | 0.010 |
| 170.3 | A | 0.0299 -0.0002 0.0395 | 0.001 | 0.000 | 0.001 | 0.000 | 0.001 | 0.000 | 0.001 |
| 178.3 | A | -0.0242 0.0450 -0.0428 | 0.001 | 0.002 | 0.002 | -0.002 | 0.001 | -0.001 | 0.001 |
| 183.5 | A | -0.0355 0.0516 -0.0397 | 0.001 | 0.002 | 0.001 | -0.002 | 0.001 | -0.001 | 0.001 |
| 185.1 | A | -0.0290 0.0039 0.0035 | 0.001 | 0.000 | 0.000 | 0.000 | 0.000 | 0.000 | 0.000 |
| 185.9 | A | -0.0119 0.0043 -0.0718 | 0.000 | 0.000 | 0.004 | 0.000 | 0.001 | 0.000 | 0.001 |
| 188.2 | A | 0.0670 0.0443 0.0164 | 0.003 | 0.002 | 0.000 | 0.001 | 0.001 | 0.002 | 0.002 |
| 192.2 | A | 0.1710 -0.0349 0.0060 | 0.022 | 0.001 | 0.000 | 0.000 | 0.001 | -0.004 | 0.008 |
| 193.8 | A | -0.0360 -0.0695 -0.0449 | 0.001 | 0.004 | 0.001 | 0.002 | 0.001 | 0.002 | 0.002 |
| 198.1 | A | -0.1381 -0.0668 0.0109 | 0.013 | 0.003 | 0.000 | -0.001 | -0.001 | 0.006 | 0.006 |
| 201.0 | A | 0.0957 -0.0137 -0.0282 | 0.006 | 0.000 | 0.001 | 0.000 | -0.002 | -0.001 | 0.002 |
| 206.2 | A | -0.1005 0.0496 0.1787 | 0.007 | 0.002 | 0.021 | 0.006 | -0.012 | -0.003 | 0.010 |
| 208.8 | A | 0.0720 0.0062 -0.0983 | 0.003 | 0.000 | 0.006 | 0.000 | -0.004 | 0.000 | 0.003 |
| 211.4 | A | 0.0315 0.0016 0.0828 | 0.001 | 0.000 | 0.004 | 0.000 | 0.002 | 0.000 | 0.002 |
| 212.9 | A | 0.1303 -0.0090 0.1468 | 0.010 | 0.000 | 0.013 | -0.001 | 0.012 | -0.001 | 0.008 |
| 216.6 | A | -0.0436 -0.0843 -0.0201 | 0.001 | 0.004 | 0.000 | 0.001 | 0.001 | 0.002 | 0.002 |
| 219.6 | A | 0.0290 -0.0404 -0.0692 | 0.000 | 0.001 | 0.003 | 0.002 | -0.001 | -0.001 | 0.001 |
| 223.5 | A | -0.0066 -0.2333 -0.0981 | 0.000 | 0.030 | 0.005 | 0.013 | 0.000 | 0.001 | 0.012 |
| 226.9 | A | 0.0011 -0.3151 0.0702 | 0.000 | 0.053 | 0.003 | -0.012 | 0.000 | 0.000 | 0.019 |
| 231.6 | A | -0.0168 -0.2093 0.3751 | 0.000 | 0.022 | 0.072 | -0.040 | -0.003 | 0.002 | 0.032 |
| 233.9 | A | 0.0288 -0.1543 -0.2407 | 0.000 | 0.012 | 0.029 | 0.019 | -0.003 | -0.002 | 0.014 |
| 237.0 | A | -0.0045 0.2106 -0.0381 | 0.000 | 0.022 | 0.001 | -0.004 | 0.000 | 0.000 | 0.007 |
| 240.0 | A | -0.0579 0.0588 0.0240 | 0.002 | 0.002 | 0.000 | 0.001 | -0.001 | -0.002 | 0.001 |
| 241.2 | A | -0.4174 0.3663 -0.0919 | 0.082 | 0.063 | 0.004 | -0.016 | 0.018 | -0.072 | 0.050 |
| 241.4 | A | -0.2844 -0.4567 -0.0659 | 0.038 | 0.098 | 0.002 | 0.014 | 0.009 | 0.061 | 0.046 |
| 244.6 | A | -0.0274 0.0023 -0.3837 | 0.000 | 0.000 | 0.068 | 0.000 | 0.005 | 0.000 | 0.023 |
| 246.2 | A | 0.4369 0.1066 -0.0828 | 0.086 | 0.005 | 0.003 | -0.004 | -0.016 | 0.021 | 0.032 |
| 249.3 | A | -0.1711 0.5570 0.4764 | 0.013 | 0.137 | 0.100 | 0.117 | -0.036 | -0.042 | 0.083 |
| 249.7 | A | -0.3398 -0.2535 -0.2010 | 0.051 | 0.028 | 0.018 | 0.022 | 0.030 | 0.038 | 0.032 |
| 251.0 | A | 0.6296 -0.0525 0.0516 | 0.173 | 0.001 | 0.001 | -0.001 | 0.014 | -0.014 | 0.058 |
| 253.2 | A | -0.0963 -0.3125 0.4843 | 0.004 | 0.042 | 0.100 | -0.065 | -0.020 | 0.013 | 0.049 |
| 256.0 | A | 0.0094 -0.1439 0.0801 | 0.000 | 0.009 | 0.003 | -0.005 | 0.000 | -0.001 | 0.004 |
| 259.0 | A | 0.0263 0.5106 -0.1631 | 0.000 | 0.107 | 0.011 | -0.034 | -0.002 | 0.005 | 0.039 |
| 260.7 | A | 0.0184 0.2610 -0.0551 | 0.000 | 0.027 | 0.001 | -0.006 | 0.000 | 0.002 | 0.010 |
| 265.4 | A | 0.1319 0.1769 -0.0881 | 0.007 | 0.012 | 0.003 | -0.006 | -0.005 | 0.009 | 0.007 |
| 266.0 | A | -0.5376 -0.0483 0.0131 | 0.112 | 0.001 | 0.000 | 0.000 | -0.003 | 0.010 | 0.038 |
| 270.0 | A | 0.3096 -0.3266 0.1493 | 0.036 | 0.040 | 0.008 | -0.018 | 0.017 | -0.038 | 0.028 |
| 272.9 | A | 0.0054 -0.0171 0.1156 | 0.000 | 0.000 | 0.005 | -0.001 | 0.000 | 0.000 | 0.002 |
| 274.8 | A | -0.0812 0.1011 -0.3442 | 0.002 | 0.004 | 0.043 | -0.013 | 0.010 | -0.003 | 0.016 |
| 277.5 | A | 0.0046 0.1730 0.1311 | 0.000 | 0.011 | 0.006 | 0.008 | 0.000 | 0.000 | 0.006 |
| 280.1 | A | 0.2816 0.1538 0.2234 | 0.028 | 0.008 | 0.017 | 0.012 | 0.022 | 0.015 | 0.018 |
| 281.2 | A | -0.1970 -0.0333 -0.3066 | 0.013 | 0.000 | 0.033 | 0.004 | 0.021 | 0.002 | 0.015 |
| 282.2 | A | 0.1216 0.1966 -0.1816 | 0.005 | 0.013 | 0.011 | -0.012 | -0.008 | 0.008 | 0.010 |
| 284.2 | A | 0.4004 -0.1027 -0.3020 | 0.054 | 0.004 | 0.031 | 0.011 | -0.041 | -0.014 | 0.030 |
| 290.9 | A | 0.0921 0.0878 0.3946 | 0.003 | 0.002 | 0.050 | 0.011 | 0.012 | 0.003 | 0.019 |
| 294.3 | A | -0.1424 0.0332 0.4110 | 0.006 | 0.000 | 0.054 | 0.004 | -0.019 | -0.001 | 0.020 |

With ε∞, the static permittivity is:

```
13.204  -0.064  -0.098
-0.064   6.683  -0.031
-0.098  -0.031  12.496
```

Its principal values are 6.68, 12.48 and 13.22, with a mean of 10.79, of which the lattice gives 75%. It is the value at fixed cell shape, harmonic and at 0 K.

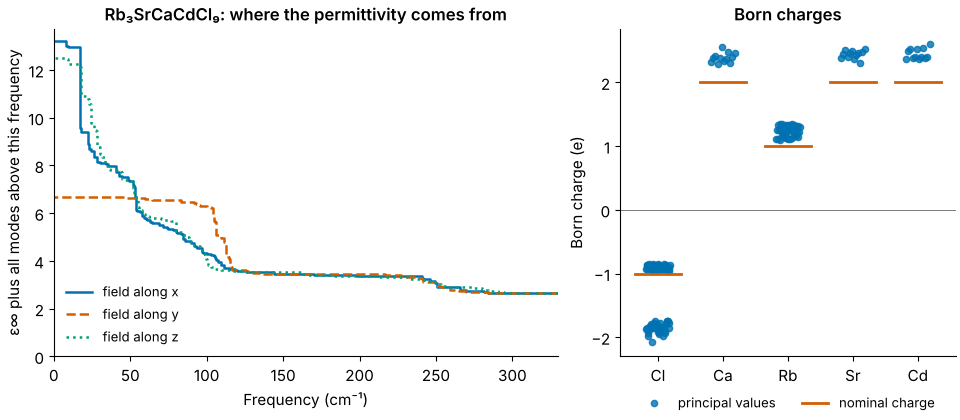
Left: the diagonal entries of the permittivity of ordering F4-294 (P1), as ε∞ plus what each real polar mode adds, summed from the highest mode down, so that they reach the static values at zero frequency. Right: the three principal values of the Born charge of each site, by element.

#### Longitudinal modes

A long longitudinal wave of polarisation carries its own field, which stiffens it. For a wave along the unit vector q, the dynamical matrix gains 4π(e²/4πε₀) (q·p)(q·p)′/(V q·ε∞·q) between any two polar modes. The table has the polar modes' frequencies in cm⁻¹, in order, without that field and for waves along each axis. A row needn't be one mode throughout, since the field mixes them.

| No field | q along x | q along y | q along z |
| --- | --- | --- | --- |
| 8.1 | 8.1 | 8.1 | 8.1 |
| 9.2 | 9.2 | 9.2 | 9.3 |
| 17.1 | 17.5 | 17.1 | 17.1 |
| 17.5 | 19.3 | 17.5 | 18.3 |
| 22.2 | 22.6 | 22.2 | 22.3 |
| 22.9 | 23.5 | 22.9 | 23.0 |
| 24.5 | 24.7 | 24.5 | 25.2 |
| 25.6 | 25.6 | 25.6 | 25.6 |
| 26.5 | 27.0 | 26.5 | 26.8 |
| 27.4 | 27.4 | 27.4 | 27.4 |
| 28.0 | 28.0 | 28.0 | 28.0 |
| 28.0 | 28.5 | 28.0 | 28.8 |
| 29.2 | 29.2 | 29.2 | 29.2 |
| 30.1 | 30.3 | 30.1 | 30.7 |
| 31.7 | 31.7 | 31.7 | 31.9 |
| 33.5 | 33.5 | 33.5 | 33.5 |
| 33.6 | 33.6 | 33.6 | 34.2 |
| 34.4 | 34.5 | 34.4 | 34.7 |
| 35.4 | 35.6 | 35.4 | 35.8 |
| 36.5 | 36.5 | 36.5 | 36.8 |
| 40.4 | 40.9 | 40.4 | 40.4 |
| 42.3 | 42.5 | 42.3 | 42.4 |
| 42.6 | 42.9 | 42.6 | 42.6 |
| 43.7 | 43.7 | 43.7 | 43.7 |
| 44.9 | 44.9 | 44.9 | 45.4 |
| 45.5 | 45.6 | 45.5 | 45.7 |
| 46.7 | 46.7 | 46.7 | 46.7 |
| 48.4 | 48.6 | 48.4 | 48.4 |
| 49.0 | 49.0 | 49.0 | 49.0 |
| 49.4 | 49.4 | 49.4 | 49.4 |
| 52.0 | 52.1 | 52.0 | 52.2 |
| 52.3 | 52.4 | 52.3 | 52.7 |
| 53.0 | 53.2 | 53.0 | 53.1 |
| 53.5 | 53.6 | 53.5 | 53.5 |
| 53.6 | 54.5 | 53.6 | 54.1 |
| 54.6 | 55.0 | 54.6 | 54.6 |
| 55.0 | 55.1 | 55.0 | 55.1 |
| 55.2 | 56.0 | 55.2 | 55.8 |
| 56.1 | 56.1 | 56.1 | 56.4 |
| 56.5 | 56.7 | 56.5 | 57.1 |
| 57.6 | 57.9 | 57.6 | 57.8 |
| 58.0 | 58.4 | 58.0 | 58.6 |
| 58.8 | 58.9 | 58.8 | 58.8 |
| 59.0 | 59.7 | 59.0 | 59.4 |
| 59.9 | 60.0 | 60.0 | 60.4 |
| 60.5 | 60.6 | 60.5 | 60.6 |
| 60.8 | 61.6 | 60.8 | 61.5 |
| 62.1 | 62.1 | 62.1 | 62.4 |
| 62.7 | 62.8 | 62.8 | 62.8 |
| 63.2 | 63.9 | 63.2 | 63.2 |
| 64.5 | 64.9 | 64.5 | 64.8 |
| 66.5 | 66.6 | 66.5 | 66.5 |
| 67.2 | 67.3 | 67.2 | 67.4 |
| 69.1 | 69.5 | 69.1 | 69.1 |
| 70.4 | 70.5 | 70.4 | 70.6 |
| 71.3 | 71.7 | 71.3 | 71.3 |
| 73.1 | 73.2 | 73.1 | 73.1 |
| 73.5 | 73.5 | 73.6 | 73.6 |
| 74.3 | 74.5 | 74.3 | 74.3 |
| 74.6 | 74.7 | 74.6 | 74.6 |
| 75.0 | 75.4 | 75.1 | 75.0 |
| 76.8 | 76.8 | 76.9 | 76.9 |
| 77.7 | 77.7 | 77.7 | 77.7 |
| 78.9 | 78.9 | 78.9 | 78.9 |
| 80.1 | 80.4 | 80.2 | 80.7 |
| 80.8 | 81.3 | 80.8 | 82.0 |
| 83.4 | 83.4 | 83.6 | 83.5 |
| 84.5 | 85.3 | 84.5 | 85.1 |
| 85.9 | 86.8 | 85.9 | 85.9 |
| 86.9 | 87.3 | 86.9 | 87.2 |
| 88.7 | 88.7 | 88.8 | 89.9 |
| 90.1 | 90.3 | 90.1 | 90.3 |
| 91.8 | 92.7 | 91.9 | 92.4 |
| 92.9 | 93.1 | 93.0 | 93.2 |
| 93.7 | 94.1 | 93.8 | 93.7 |
| 94.7 | 94.8 | 94.8 | 94.8 |
| 95.4 | 95.5 | 95.5 | 95.7 |
| 96.9 | 97.6 | 96.9 | 97.4 |
| 97.7 | 97.7 | 97.8 | 97.8 |
| 97.8 | 98.8 | 97.8 | 98.1 |
| 98.9 | 99.2 | 98.9 | 99.3 |
| 99.6 | 99.6 | 99.6 | 99.9 |
| 100.4 | 100.5 | 100.4 | 100.4 |
| 100.5 | 100.8 | 100.5 | 100.9 |
| 101.2 | 101.2 | 101.2 | 102.4 |
| 102.9 | 103.0 | 102.9 | 104.0 |
| 104.0 | 104.1 | 104.0 | 104.4 |
| 104.4 | 104.4 | 104.6 | 104.8 |
| 105.1 | 105.3 | 105.5 | 105.5 |
| 105.6 | 105.8 | 105.6 | 106.1 |
| 106.1 | 106.2 | 106.1 | 106.3 |
| 106.3 | 106.9 | 107.2 | 107.2 |
| 107.2 | 107.5 | 107.6 | 107.5 |
| 107.6 | 108.2 | 108.3 | 108.9 |
| 108.9 | 108.9 | 108.9 | 109.5 |
| 109.5 | 109.6 | 109.6 | 109.6 |
| 109.6 | 110.1 | 110.0 | 110.1 |
| 110.1 | 110.7 | 110.2 | 110.4 |
| 110.8 | 110.8 | 110.8 | 111.4 |
| 111.4 | 112.7 | 111.7 | 112.7 |
| 112.7 | 113.7 | 113.7 | 113.5 |
| 113.8 | 113.9 | 114.1 | 114.3 |
| 114.3 | 114.4 | 114.4 | 114.4 |
| 114.5 | 115.4 | 114.8 | 115.3 |
| 115.4 | 115.6 | 115.6 | 115.6 |
| 115.6 | 116.2 | 116.4 | 116.5 |
| 116.6 | 117.1 | 117.1 | 117.1 |
| 117.1 | 117.5 | 117.8 | 117.5 |
| 117.8 | 117.8 | 118.3 | 117.8 |
| 118.3 | 119.1 | 119.7 | 119.4 |
| 119.7 | 121.0 | 121.3 | 119.9 |
| 121.3 | 121.6 | 121.6 | 121.3 |
| 121.6 | 122.6 | 122.9 | 122.1 |
| 122.9 | 123.4 | 123.9 | 123.5 |
| 124.0 | 125.4 | 124.9 | 125.4 |
| 125.4 | 125.8 | 125.7 | 125.6 |
| 125.8 | 126.3 | 126.4 | 126.4 |
| 126.4 | 127.5 | 127.8 | 127.0 |
| 128.1 | 128.1 | 128.9 | 128.2 |
| 129.0 | 129.2 | 129.7 | 129.6 |
| 129.8 | 130.5 | 130.4 | 129.8 |
| 130.6 | 130.6 | 135.3 | 131.0 |
| 136.8 | 136.8 | 141.6 | 136.8 |
| 141.6 | 141.7 | 143.6 | 141.6 |
| 143.7 | 145.0 | 145.1 | 143.8 |
| 145.1 | 147.9 | 149.7 | 145.1 |
| 150.3 | 150.3 | 150.5 | 150.3 |
| 152.6 | 152.6 | 152.6 | 152.6 |
| 154.0 | 154.0 | 154.0 | 154.0 |
| 162.1 | 162.2 | 162.2 | 163.4 |
| 165.2 | 165.3 | 165.2 | 165.3 |
| 165.4 | 165.5 | 165.4 | 167.9 |
| 170.3 | 170.4 | 170.3 | 170.5 |
| 178.3 | 178.3 | 178.3 | 178.3 |
| 183.5 | 183.5 | 183.6 | 183.5 |
| 185.1 | 185.1 | 185.1 | 185.1 |
| 185.9 | 185.9 | 185.9 | 186.0 |
| 188.2 | 188.3 | 188.3 | 188.2 |
| 192.2 | 192.8 | 192.2 | 192.2 |
| 193.8 | 193.9 | 193.9 | 193.9 |
| 198.1 | 198.5 | 198.2 | 198.1 |
| 201.0 | 201.2 | 201.0 | 201.0 |
| 206.2 | 206.4 | 206.3 | 206.7 |
| 208.8 | 208.8 | 208.8 | 208.9 |
| 211.4 | 211.4 | 211.4 | 211.5 |
| 212.9 | 213.2 | 212.9 | 213.3 |
| 216.6 | 216.6 | 216.7 | 216.6 |
| 219.6 | 219.6 | 219.6 | 219.6 |
| 223.5 | 223.5 | 223.9 | 223.6 |
| 226.9 | 226.9 | 227.9 | 226.9 |
| 231.6 | 231.6 | 232.0 | 232.7 |
| 233.9 | 233.9 | 234.1 | 235.0 |
| 237.0 | 237.0 | 237.3 | 237.0 |
| 240.0 | 240.0 | 240.0 | 240.0 |
| 241.2 | 241.3 | 241.3 | 241.2 |
| 241.4 | 242.7 | 244.0 | 241.4 |
| 244.6 | 244.6 | 244.6 | 245.6 |
| 246.2 | 247.3 | 246.3 | 246.3 |
| 249.3 | 249.4 | 249.6 | 249.6 |
| 249.7 | 250.0 | 250.9 | 250.9 |
| 251.0 | 253.1 | 252.1 | 251.3 |
| 253.2 | 256.0 | 255.2 | 255.9 |
| 256.0 | 258.6 | 256.4 | 258.2 |
| 259.0 | 259.1 | 260.4 | 260.6 |
| 260.7 | 260.8 | 264.8 | 262.1 |
| 265.4 | 265.4 | 266.0 | 265.7 |
| 266.0 | 268.9 | 268.0 | 266.0 |
| 270.0 | 272.9 | 272.9 | 270.3 |
| 272.9 | 274.4 | 274.5 | 273.0 |
| 274.8 | 275.9 | 276.4 | 276.3 |
| 277.5 | 277.5 | 279.3 | 277.8 |
| 280.1 | 280.7 | 281.1 | 280.4 |
| 281.2 | 281.9 | 281.4 | 281.9 |
| 282.2 | 282.7 | 284.0 | 283.0 |
| 284.2 | 290.6 | 290.2 | 286.9 |
| 290.9 | 293.5 | 294.1 | 292.6 |
| 294.3 | 303.4 | 296.8 | 310.2 |

The Lyddane–Sachs–Teller relation checks the bookkeeping: the product of the squared frequencies with the field, over that without it, has to equal ε(0)/ε∞ along q. Along x the product is 4.992, and 13.204/2.645 = 4.992. Along y the product is 2.497, and 6.683/2.676 = 2.497. Along z the product is 4.707, and 12.496/2.655 = 4.707.

Over all directions the highest polar vibration reaches 310 cm⁻¹, against 294 without the field.

#### Error bars

The response was calculated again on the same structure in HSE06, from a mesh of 2×2×1, to see how much rests on the functional. That run printed:

```
  ε∞ (high-frequency dielectric tensor):
        2.595418    -0.000300    -0.001822
       -0.000300     2.631138    -0.001165
       -0.001822    -0.001165     2.600946
  Born effective charges Z* (e; rows j = field, columns β = displacement):
    site 0:
        -0.93155   -0.00189   -0.00078
         0.00103   -1.85992   -0.01727
         0.03750   -0.02255   -0.88471
    site 1:
        -0.92759    0.00234   -0.00270
         0.00101   -1.85718   -0.02631
        -0.03914   -0.02006   -0.88702
    site 2:
        -0.89237    0.00320   -0.01700
        -0.00086   -1.95950   -0.02710
         0.01565   -0.04233   -0.89401
    site 3:
        -0.86221   -0.00181    0.00799
        -0.00044   -0.89455    0.04960
        -0.01173    0.04799   -2.01500
    site 4:
        -1.89621    0.04065    0.00537
         0.02016   -0.88952    0.00153
         0.03974    0.00171   -0.90826
    site 5:
        -1.83735    0.04235    0.02467
         0.05770   -0.92159    0.00013
         0.01529    0.00106   -0.90326
    site 6:
        -0.90757    0.01007    0.05588
         0.00957   -0.92699   -0.04661
         0.02911   -0.02630   -1.85882
    site 7:
        -1.83745    0.01596    0.03592
         0.01832   -0.90177   -0.00275
         0.02579   -0.00518   -0.90784
    site 8:
        -0.95354   -0.01347    0.01579
        -0.01235   -0.91008   -0.00036
         0.02014    0.00390   -1.78347
    site 9:
        -0.85586    0.00697   -0.00076
         0.00409   -2.10991    0.05792
         0.00410    0.05713   -0.87792
    site 10:
        -0.91602    0.00024   -0.02089
         0.00211   -1.85132   -0.01307
        -0.01435   -0.00607   -0.88438
    site 11:
        -0.90936   -0.00980    0.00554
        -0.00087   -1.83753    0.00989
         0.00190   -0.00405   -0.91702
    site 12:
        -1.74962    0.03942    0.01647
         0.04872   -0.95144    0.00424
         0.02044    0.00048   -0.90385
    site 13:
        -1.72865    0.02892    0.04376
         0.05111   -0.96203   -0.00384
         0.04198   -0.00038   -0.91490
    site 14:
        -0.88338   -0.00098   -0.03988
        -0.00388   -0.94018    0.06303
         0.00013    0.05128   -1.85661
    site 15:
        -0.88457   -0.01066   -0.06063
        -0.01156   -0.94427   -0.02614
        -0.03582   -0.00814   -1.83437
    site 16:
        -0.89226    0.00752   -0.00395
         0.01100   -0.95684   -0.00234
         0.00431   -0.00738   -1.77291
    site 17:
        -1.83887   -0.03759    0.01158
        -0.05243   -0.93468    0.00238
         0.04438    0.00500   -0.88561
    site 18:
        -0.86952    0.00070    0.02766
         0.00071   -1.93330    0.01731
         0.00310    0.00331   -0.92740
    site 19:
        -0.87700    0.00799   -0.02988
         0.00205   -1.92920    0.04413
        -0.00617    0.07119   -0.93904
    site 20:
        -0.89349   -0.00456    0.01977
         0.00239   -1.96358    0.00399
        -0.01118    0.00816   -0.89508
    site 21:
        -0.95927   -0.00291    0.01491
        -0.00519   -0.91968   -0.01580
         0.01763   -0.02719   -1.76519
    site 22:
        -1.89361   -0.02489    0.01018
        -0.00404   -0.89381    0.00307
         0.04558    0.00370   -0.90543
    site 23:
        -1.86280   -0.05316   -0.09347
        -0.07585   -0.92468   -0.00732
        -0.12317   -0.00770   -0.92007
    site 24:
        -0.90678    0.00686    0.05324
         0.01025   -0.91939    0.00967
         0.02946    0.01364   -1.85532
    site 25:
        -1.85774   -0.01259   -0.08765
        -0.01511   -0.90142   -0.00184
        -0.12213   -0.00118   -0.92433
    site 26:
        -0.86214   -0.00167    0.01394
        -0.00364   -0.88525   -0.01223
        -0.00276   -0.01710   -2.02933
    site 27:
        -0.94279    0.00259   -0.00329
         0.00262   -1.86719   -0.02699
        -0.00711   -0.02113   -0.89607
    site 28:
        -0.87495    0.00613    0.00421
         0.00166   -1.91983    0.01665
        -0.00266    0.01443   -0.92259
    site 29:
        -0.88206    0.00491    0.01227
        -0.00130   -1.95209   -0.02833
         0.01636   -0.04229   -0.89280
    site 30:
        -1.77140   -0.05511   -0.00973
        -0.06623   -0.94527   -0.00016
        -0.01477    0.00242   -0.91731
    site 31:
        -1.73235   -0.04005   -0.02024
        -0.06357   -0.96197   -0.00117
        -0.01862   -0.00502   -0.92516
    site 32:
        -0.93911    0.00081   -0.01463
         0.00126   -0.94778   -0.03214
        -0.01657   -0.03724   -1.73880
    site 33:
        -0.92789   -0.01013   -0.01598
        -0.01493   -0.96221   -0.00659
        -0.01788    0.00544   -1.72731
    site 34:
        -0.90378    0.02083   -0.01521
         0.02011   -0.95936    0.00398
        -0.01560    0.00397   -1.76612
    site 35:
        -1.85837    0.05480    0.05761
         0.07529   -0.93803   -0.00369
         0.06673   -0.00204   -0.88083
    site 36:
         2.32706   -0.00323   -0.11174
         0.00431    2.41405   -0.00085
         0.06089    0.01092    2.36872
    site 37:
         2.53549    0.00490    0.07415
         0.00271    2.34413    0.04009
        -0.17130    0.03941    2.33065
    site 38:
         2.32751   -0.00579    0.10094
         0.00862    2.40853   -0.04848
        -0.10110   -0.05591    2.42273
    site 39:
         2.38292   -0.00531   -0.04410
         0.00077    2.41240    0.06231
         0.12365    0.05835    2.34668
    site 40:
         1.27550   -0.01021   -0.00724
        -0.01745    1.34818   -0.00511
        -0.01646   -0.01396    1.12649
    site 41:
         1.12835   -0.07033   -0.00971
        -0.05811    1.33602    0.01295
        -0.01020    0.00882    1.26938
    site 42:
         1.10343    0.04125    0.00243
         0.03487    1.35019   -0.00792
         0.00296   -0.00145    1.27289
    site 43:
         1.19840   -0.04427    0.01293
        -0.03684    1.32562    0.01274
         0.00902    0.01228    1.20459
    site 44:
         1.18409    0.03604    0.02170
         0.02717    1.34016   -0.01812
         0.02296   -0.02361    1.18415
    site 45:
         1.18894   -0.02537   -0.03959
        -0.02030    1.33783    0.00335
        -0.04625    0.00704    1.18789
    site 46:
         1.12575    0.02663    0.00759
         0.02051    1.33441   -0.01038
         0.00886   -0.01412    1.28403
    site 47:
         1.27814    0.03017    0.00947
         0.04693    1.34425    0.02629
         0.01783    0.03086    1.11700
    site 48:
         1.26592   -0.02148   -0.00045
        -0.03198    1.34236   -0.02687
        -0.00145   -0.02246    1.12968
    site 49:
         1.20435    0.03216   -0.01107
         0.03724    1.32543    0.00842
        -0.00642    0.00820    1.19911
    site 50:
         1.19073   -0.00731   -0.02275
        -0.01627    1.32867   -0.02112
        -0.01938   -0.02317    1.18450
    site 51:
         1.19439    0.01400    0.03841
         0.01350    1.32173    0.00401
         0.04048    0.00944    1.20096
    site 52:
         2.51374   -0.00188   -0.12849
         0.01065    2.39135    0.00297
         0.15204   -0.00315    2.44568
    site 53:
         2.49781   -0.00565   -0.13494
         0.00548    2.45496    0.02843
         0.14067    0.03124    2.42287
    site 54:
         2.37676   -0.00887    0.12043
        -0.01025    2.44634   -0.01289
        -0.08927   -0.01344    2.46339
    site 55:
         2.52065   -0.00328    0.09931
        -0.01093    2.46173    0.06751
        -0.13604    0.07013    2.34627
    site 56:
         2.41872   -0.00452    0.10833
        -0.00561    2.54487   -0.02294
        -0.08951   -0.02177    2.54680
    site 57:
         2.43174    0.00554   -0.09338
        -0.00259    2.55134   -0.04118
         0.06094   -0.04876    2.44417
    site 58:
         2.41578    0.00370    0.10303
        -0.00321    2.43508   -0.01324
        -0.09112   -0.00328    2.56932
    site 59:
         2.43331    0.00109   -0.09533
        -0.00811    2.43371   -0.02544
         0.11855   -0.03307    2.65019
  Z* charge neutrality: 8.210e-6 e pre-enforcement
```

Its mean ε∞ is 2.6092, and its Born charges differ from the first run's by at most 0.046 e.

The mean of ε∞ is 2.66 ± 0.01. Worked out again, it changes by 0.007 with ε∞ raised by the program's estimate of its error. With the field's response in HSE06 instead it is 2.61, which the error bar leaves out.

The mean static permittivity is 10.79 ± 0.78. Worked out again, it changes by 0.078 with every frequency raised by 0.35%, as the tests moved the first frozen mode, with its noise added in quadrature; by 0.766 with the Born charges raised by the program's estimate of their error; by 0.007 with ε∞ raised by the program's estimate of its error. In quadrature those give 0.770. With the field's response in HSE06 instead it is 10.85, which the error bar leaves out.

The error bars are numerical, and rounded up. They leave out the functional's own error, which is usually the larger, and all effects of temperature.

### Ordering F4-1518 (P1)

#### The electrons' response

A steady field polarises the electrons while the nuclei stay where they are. Density-functional perturbation theory gives that response, local fields included, here in r²SCAN in our DFT code, starting from a mesh of 2×2×2 k-points. The cell is the one that was relaxed for the vibrations, in r²SCAN+rVV10, and the axes are its Cartesian ones. The gap in this run is 4.46 eV.

It printed the following, with the sites numbered from 0 in the order Cl1, Cl2, Cl3, Cl4, Cl5, Cl6, Cl7, Cl8, Cl9, Cl10, Cl11, Cl12, Cl13, Cl14, Cl15, Cl16, Cl17, Cl18, Cl19, Cl20, Cl21, Cl22, Cl23, Cl24, Cl25, Cl26, Cl27, Cl28, Cl29, Cl30, Cl31, Cl32, Cl33, Cl34, Cl35, Cl36, Ca1, Ca2, Ca3, Ca4, Rb1, Rb2, Rb3, Rb4, Rb5, Rb6, Rb7, Rb8, Rb9, Rb10, Rb11, Rb12, Sr1, Sr2, Sr3, Sr4, Cd1, Cd2, Cd3, Cd4.

```
  ε∞ (high-frequency dielectric tensor):
        2.654543     0.000945    -0.002119
        0.000945     2.668385    -0.000481
       -0.002119    -0.000481     2.655888
  Born effective charges Z* (e; rows j = field, columns β = displacement):
    site 0:
        -0.90831    0.00175    0.01164
         0.00448   -1.84238   -0.00646
        -0.01951   -0.01756   -0.89276
    site 1:
        -0.83309    0.02683   -0.04699
         0.00356   -1.91537    0.02385
        -0.01960    0.06238   -0.90407
    site 2:
        -0.88121   -0.01456    0.02360
        -0.00649   -1.89030   -0.00614
        -0.00694   -0.01286   -0.91028
    site 3:
        -0.89763   -0.00133    0.02165
        -0.00936   -0.98492    0.01656
         0.02702    0.01428   -1.73929
    site 4:
        -1.77654   -0.01396   -0.01572
        -0.03374   -0.95882    0.00033
        -0.01566    0.00326   -0.87420
    site 5:
        -1.69210    0.00226    0.00341
         0.00721   -0.98888    0.00876
         0.00330    0.00789   -0.92121
    site 6:
        -0.89726   -0.00972    0.04617
        -0.00699   -0.96462   -0.00268
         0.04805   -0.00890   -1.75168
    site 7:
        -1.71290    0.04608   -0.01069
         0.04694   -0.96779    0.02126
        -0.01436    0.02131   -0.93247
    site 8:
        -0.89354   -0.01186    0.01214
        -0.01486   -0.96492    0.05992
         0.00756    0.04068   -1.77050
    site 9:
        -0.88653    0.02147   -0.02972
         0.00443   -1.92413   -0.02131
        -0.01838    0.02166   -0.86245
    site 10:
        -0.89407    0.01989    0.00342
         0.00345   -1.92036    0.03600
         0.00845    0.07875   -0.87676
    site 11:
        -0.88923   -0.02374    0.00749
         0.00085   -1.86561   -0.02021
        -0.00027   -0.04134   -0.90934
    site 12:
        -1.84310    0.04239    0.00880
         0.03033   -0.86250   -0.00919
         0.00676   -0.00828   -0.91949
    site 13:
        -1.89903    0.00709    0.04216
         0.00027   -0.87919    0.00589
         0.02687    0.01106   -0.89265
    site 14:
        -0.94432   -0.01689    0.06411
        -0.01785   -0.86676   -0.05607
         0.07475   -0.05373   -1.86663
    site 15:
        -0.92826    0.00696    0.02294
         0.00806   -0.85612   -0.02091
        -0.00396   -0.00763   -1.89648
    site 16:
        -0.89618    0.00459    0.02681
        -0.00332   -0.87347   -0.01074
         0.01574   -0.01224   -1.90125
    site 17:
        -2.03833    0.03267   -0.00571
         0.02668   -0.84255   -0.00129
        -0.00596   -0.00024   -0.88108
    site 18:
        -0.88562    0.00553   -0.01034
         0.00518   -1.92642   -0.02116
         0.01137   -0.03897   -0.86843
    site 19:
        -0.87966   -0.00778    0.00368
        -0.00135   -1.82977    0.00078
        -0.03139    0.00712   -0.92493
    site 20:
        -0.91358    0.00919   -0.00251
         0.01231   -1.91986    0.01093
         0.02986    0.02361   -0.83270
    site 21:
        -0.89690   -0.01037   -0.01611
        -0.01142   -0.95776    0.00148
        -0.03147    0.00816   -1.74383
    site 22:
        -1.78451    0.01377    0.01990
         0.03406   -0.97013   -0.00230
         0.01605   -0.00661   -0.87684
    site 23:
        -1.69524   -0.03474   -0.00369
        -0.04257   -0.99827    0.02359
        -0.00434    0.01682   -0.92411
    site 24:
        -0.92049    0.00112    0.02676
        -0.00370   -0.99958    0.03264
         0.03651    0.02132   -1.70713
    site 25:
        -1.76058   -0.06841   -0.01411
        -0.07250   -0.94047    0.01400
        -0.01148    0.01657   -0.91592
    site 26:
        -0.91753   -0.00367    0.00971
        -0.00008   -0.94465   -0.02584
         0.00863   -0.01480   -1.75214
    site 27:
        -0.86729   -0.02794    0.00613
         0.00046   -1.92070    0.01345
        -0.00832   -0.01395   -0.88311
    site 28:
        -0.92221   -0.00875    0.00197
         0.00416   -1.83742   -0.00409
        -0.00683   -0.00304   -0.88337
    site 29:
        -0.87383    0.04773    0.00260
         0.01109   -1.87988   -0.01215
         0.01098   -0.00445   -0.88351
    site 30:
        -1.83576   -0.03897   -0.03871
        -0.02477   -0.87488   -0.00502
        -0.06868   -0.01431   -0.94775
    site 31:
        -1.91587    0.00431   -0.02978
        -0.00108   -0.88574    0.00545
        -0.07853    0.00292   -0.91162
    site 32:
        -0.89936   -0.00816    0.02776
        -0.01087   -0.86872   -0.03232
         0.02722   -0.02503   -2.00516
    site 33:
        -0.87942    0.00710   -0.01078
         0.00484   -0.84296   -0.00109
        -0.00055   -0.01318   -1.98082
    site 34:
        -0.89635    0.01192    0.03894
         0.01528   -0.88862   -0.03307
        -0.00823   -0.03011   -1.93452
    site 35:
        -2.02878    0.00940    0.02531
         0.00002   -0.85126    0.01536
         0.00806    0.01640   -0.88928
    site 36:
         2.31394   -0.04387    0.11542
        -0.00243    2.44683    0.01361
        -0.05447   -0.03151    2.38798
    site 37:
         2.38883    0.02095   -0.04986
         0.00698    2.42452   -0.02706
         0.12971   -0.00982    2.33974
    site 38:
         2.49454   -0.02872   -0.11619
         0.00232    2.34453    0.02065
         0.16741   -0.03047    2.48408
    site 39:
         2.39776   -0.03414    0.03040
        -0.02080    2.42480    0.01821
        -0.14185    0.02172    2.32888
    site 40:
         1.24624   -0.00811    0.00253
        -0.01133    1.28422   -0.06151
        -0.00235   -0.06056    1.12269
    site 41:
         1.12896   -0.01452    0.00103
        -0.01481    1.31268    0.01908
        -0.00426    0.01460    1.24012
    site 42:
         1.13476    0.00228    0.02807
        -0.00153    1.27969    0.00598
         0.03016    0.00988    1.29974
    site 43:
         1.17202   -0.01843   -0.02362
        -0.02051    1.33259   -0.03831
        -0.03042   -0.03706    1.19090
    site 44:
         1.20399   -0.02527   -0.02271
        -0.02872    1.29757   -0.03751
        -0.02962   -0.03048    1.17959
    site 45:
         1.20109    0.00569    0.02210
         0.01284    1.28698    0.05123
         0.01987    0.04747    1.19138
    site 46:
         1.10243    0.02535    0.03345
         0.02049    1.31509   -0.02165
         0.02339   -0.01208    1.24068
    site 47:
         1.26825    0.00441   -0.00227
         0.01055    1.30473    0.03119
        -0.00143    0.03261    1.11590
    site 48:
         1.25547    0.00317   -0.04587
         0.00318    1.31670   -0.00366
        -0.05534   -0.00152    1.14777
    site 49:
         1.17799    0.01981    0.01756
         0.01801    1.32348    0.01984
         0.01283    0.01838    1.19656
    site 50:
         1.20206    0.03024    0.01127
         0.03248    1.30148   -0.02449
         0.00914   -0.02105    1.17624
    site 51:
         1.19805    0.02546    0.00681
         0.02768    1.28803   -0.01143
         0.00488    0.00210    1.18660
    site 52:
         2.32015    0.02387   -0.17287
         0.00592    2.52363    0.06584
         0.00936    0.08795    2.41546
    site 53:
         2.48777   -0.03485   -0.17894
         0.05102    2.37740   -0.02156
         0.09433   -0.06376    2.52114
    site 54:
         2.36391   -0.04272    0.10977
        -0.01867    2.51238   -0.00039
        -0.08142   -0.01865    2.38005
    site 55:
         2.40401   -0.00692   -0.08938
        -0.02086    2.43751    0.07062
         0.08705    0.07086    2.40402
    site 56:
         2.42836    0.01105    0.05787
        -0.00293    2.40363   -0.01012
        -0.10928    0.00084    2.50562
    site 57:
         2.63933    0.04518    0.08412
        -0.00538    2.38989   -0.02487
        -0.10977    0.00789    2.39375
    site 58:
         2.58658   -0.03169   -0.14165
         0.00437    2.37473    0.00753
         0.09349   -0.04384    2.56554
    site 59:
         2.36814    0.05060    0.10072
        -0.01060    2.40269   -0.03942
        -0.07410   -0.00046    2.55331
  Z* charge neutrality: 1.181e-1 e pre-enforcement
  solved inside a basis spanned on kpoints, on 4×4×2 k-points, taken by the longest dipole's decay: ε∞ is read to err by 6.8e-3, Z* by 1.2e-1 e
```

From the change between its meshes, our DFT code puts the error of ε∞ at 0.0068 and that of the charges at 0.12 e.

The principal values of the electronic permittivity ε∞ are 2.653, 2.657 and 2.668, with a mean of 2.660. Their square roots, 1.629, 1.630 and 1.634, are the refractive indices well below the gap and above the vibrations.

#### Born charges

A Born charge Z*(αβ) is the dipole along α that appears for each Å that the atom moves along β, which is also the force along β in a field along α. The charges have to sum to zero over the cell. Our DFT code's raw ones missed that by 0.12 e, which it took off itself. The printed tensors come to the following in e, for one atom of each site:

| Site | Atoms | Mean | Principal values of the symmetric part |
| --- | --- | --- | --- |
| Cl1 | 1 | -1.214 | -1.84 -0.91 -0.89 |
| Cl2 | 1 | -1.218 | -1.92 -0.92 -0.82 |
| Cl3 | 1 | -1.227 | -1.89 -0.91 -0.88 |
| Cl4 | 1 | -1.207 | -1.74 -0.98 -0.90 |
| Cl5 | 1 | -1.203 | -1.78 -0.96 -0.87 |
| Cl6 | 1 | -1.201 | -1.69 -0.99 -0.92 |
| Cl7 | 1 | -1.205 | -1.75 -0.97 -0.89 |
| Cl8 | 1 | -1.204 | -1.72 -0.97 -0.92 |
| Cl9 | 1 | -1.210 | -1.77 -0.96 -0.89 |
| Cl10 | 1 | -1.224 | -1.92 -0.90 -0.85 |
| Cl11 | 1 | -1.230 | -1.92 -0.90 -0.87 |
| Cl12 | 1 | -1.221 | -1.87 -0.91 -0.89 |
| Cl13 | 1 | -1.208 | -1.84 -0.92 -0.86 |
| Cl14 | 1 | -1.224 | -1.90 -0.90 -0.87 |
| Cl15 | 1 | -1.226 | -1.87 -0.94 -0.86 |
| Cl16 | 1 | -1.227 | -1.90 -0.93 -0.86 |
| Cl17 | 1 | -1.224 | -1.90 -0.90 -0.87 |
| Cl18 | 1 | -1.254 | -2.04 -0.88 -0.84 |
| Cl19 | 1 | -1.227 | -1.93 -0.89 -0.87 |
| Cl20 | 1 | -1.211 | -1.83 -0.93 -0.88 |
| Cl21 | 1 | -1.222 | -1.92 -0.92 -0.83 |
| Cl22 | 1 | -1.199 | -1.74 -0.96 -0.89 |
| Cl23 | 1 | -1.210 | -1.79 -0.97 -0.88 |
| Cl24 | 1 | -1.206 | -1.70 -1.00 -0.92 |
| Cl25 | 1 | -1.209 | -1.71 -1.00 -0.92 |
| Cl26 | 1 | -1.206 | -1.77 -0.94 -0.91 |
| Cl27 | 1 | -1.205 | -1.75 -0.94 -0.92 |
| Cl28 | 1 | -1.224 | -1.92 -0.88 -0.87 |
| Cl29 | 1 | -1.214 | -1.84 -0.92 -0.88 |
| Cl30 | 1 | -1.212 | -1.88 -0.89 -0.87 |
| Cl31 | 1 | -1.219 | -1.84 -0.95 -0.87 |
| Cl32 | 1 | -1.238 | -1.92 -0.91 -0.89 |
| Cl33 | 1 | -1.258 | -2.01 -0.90 -0.86 |
| Cl34 | 1 | -1.234 | -1.98 -0.88 -0.84 |
| Cl35 | 1 | -1.240 | -1.94 -0.91 -0.88 |
| Cl36 | 1 | -1.256 | -2.03 -0.89 -0.85 |
| Ca1 | 1 | 2.383 | 2.30 2.39 2.45 |
| Ca2 | 1 | 2.384 | 2.31 2.41 2.43 |
| Ca3 | 1 | 2.441 | 2.34 2.46 2.52 |
| Ca4 | 1 | 2.384 | 2.30 2.39 2.46 |
| Rb1 | 1 | 1.218 | 1.10 1.24 1.31 |
| Rb2 | 1 | 1.227 | 1.13 1.24 1.32 |
| Rb3 | 1 | 1.238 | 1.13 1.28 1.31 |
| Rb4 | 1 | 1.232 | 1.15 1.21 1.34 |
| Rb5 | 1 | 1.227 | 1.15 1.22 1.31 |
| Rb6 | 1 | 1.226 | 1.16 1.21 1.31 |
| Rb7 | 1 | 1.219 | 1.09 1.24 1.32 |
| Rb8 | 1 | 1.230 | 1.11 1.27 1.31 |
| Rb9 | 1 | 1.240 | 1.13 1.28 1.32 |
| Rb10 | 1 | 1.233 | 1.17 1.20 1.33 |
| Rb11 | 1 | 1.227 | 1.16 1.20 1.31 |
| Rb12 | 1 | 1.224 | 1.18 1.20 1.30 |
| Sr1 | 1 | 2.420 | 2.26 2.43 2.57 |
| Sr2 | 1 | 2.462 | 2.37 2.46 2.56 |
| Sr3 | 1 | 2.419 | 2.35 2.38 2.52 |
| Sr4 | 1 | 2.415 | 2.35 2.40 2.49 |
| Cd1 | 1 | 2.446 | 2.40 2.42 2.51 |
| Cd2 | 1 | 2.474 | 2.38 2.40 2.64 |
| Cd3 | 1 | 2.509 | 2.37 2.55 2.60 |
| Cd4 | 1 | 2.441 | 2.36 2.41 2.56 |

The mean Born charges are -1.22 on Cl (nominally -1), +2.40 on Ca (nominally +2), +1.23 on Rb (nominally +1), +2.43 on Sr (nominally +2) and +2.47 on Cd (nominally +2). A Born charge differs from the ion's own charge because electrons shift along the bonds as their lengths change. The nominal charges are only those assumed for the formula, and needn't be the ions' own.

#### The lattice's part

In a slow field the ions move too, along the modes that were calculated for the vibrations at Γ. A mode with the mass-weighted eigenvector e has the dipole p(α) = Σ Z*(αβ) e(β)/√m, summed over the atoms, and adds 4π(e²/4πε₀) p(α) p(β)/(V ω²) to the permittivity, where e²/4πε₀ = 14.400 eV Å.

For the mode that adds most, at 14 cm⁻¹ (A), |p|² is 0.00733 e²/amu, ω² is 0.00077 eV/Å²/amu and V is 1795.04 Å³. So it adds 4π × 14.400 × 0.00733/(1795.04 × 0.00077) = 0.956 to the trace, or 0.319 to the mean. All the real modes that carry a dipole follow.

| cm⁻¹ | Symmetry | Dipole p (e/√amu) | Δε xx | yy | zz | yz | xz | xy | Mean |
| --- | --- | --- | --- | --- | --- | --- | --- | --- | --- |
| 14.5 | A | 0.0824 -0.0213 0.0094 | 0.885 | 0.059 | 0.011 | -0.026 | 0.101 | -0.229 | 0.319 |
| 16.7 | A | -0.0416 -0.0131 -0.0292 | 0.170 | 0.017 | 0.084 | 0.038 | 0.120 | 0.054 | 0.090 |
| 17.9 | A | -0.0185 0.0063 0.0773 | 0.029 | 0.003 | 0.510 | 0.042 | -0.122 | -0.010 | 0.181 |
| 20.3 | A | -0.0593 0.0009 -0.0396 | 0.235 | 0.000 | 0.105 | -0.002 | 0.157 | -0.004 | 0.113 |
| 20.9 | A | 0.0056 -0.0201 0.0280 | 0.002 | 0.025 | 0.049 | -0.035 | 0.010 | -0.007 | 0.025 |
| 22.2 | A | 0.0932 -0.0355 -0.0033 | 0.482 | 0.070 | 0.001 | 0.006 | -0.017 | -0.184 | 0.184 |
| 26.0 | A | 0.0199 0.0126 0.0175 | 0.016 | 0.006 | 0.012 | 0.009 | 0.014 | 0.010 | 0.012 |
| 27.3 | A | -0.0116 -0.0052 0.0572 | 0.005 | 0.001 | 0.120 | -0.011 | -0.024 | 0.002 | 0.042 |
| 28.0 | A | 0.0574 -0.0151 0.0045 | 0.115 | 0.008 | 0.001 | -0.002 | 0.009 | -0.030 | 0.041 |
| 30.3 | A | -0.0806 0.0141 -0.0565 | 0.194 | 0.006 | 0.095 | -0.024 | 0.136 | -0.034 | 0.098 |
| 32.5 | A | 0.0103 -0.0124 -0.0522 | 0.003 | 0.004 | 0.071 | 0.017 | -0.014 | -0.003 | 0.026 |
| 33.0 | A | 0.0362 0.0166 -0.0352 | 0.033 | 0.007 | 0.031 | -0.015 | -0.032 | 0.015 | 0.024 |
| 34.1 | A | 0.0027 -0.0285 0.0895 | 0.000 | 0.019 | 0.189 | -0.060 | 0.006 | -0.002 | 0.069 |
| 35.3 | A | 0.0269 0.0139 -0.0347 | 0.016 | 0.004 | 0.026 | -0.011 | -0.021 | 0.008 | 0.016 |
| 36.8 | A | -0.0544 0.0202 0.0681 | 0.060 | 0.008 | 0.094 | 0.028 | -0.075 | -0.022 | 0.054 |
| 37.5 | A | 0.0388 0.0214 -0.0306 | 0.029 | 0.009 | 0.018 | -0.013 | -0.023 | 0.016 | 0.019 |
| 37.7 | A | -0.0867 -0.0028 -0.0841 | 0.145 | 0.000 | 0.136 | 0.004 | 0.141 | 0.005 | 0.094 |
| 38.9 | A | -0.1251 -0.0073 -0.1495 | 0.283 | 0.001 | 0.404 | 0.020 | 0.338 | 0.017 | 0.230 |
| 39.6 | A | 0.0278 -0.0281 0.1510 | 0.014 | 0.014 | 0.398 | -0.074 | 0.073 | -0.014 | 0.142 |
| 40.6 | A | 0.0393 -0.0096 -0.0548 | 0.026 | 0.002 | 0.050 | 0.009 | -0.036 | -0.006 | 0.026 |
| 42.0 | A | 0.0148 -0.0046 -0.1028 | 0.003 | 0.000 | 0.164 | 0.007 | -0.024 | -0.001 | 0.056 |
| 43.7 | A | -0.0331 0.0369 0.0674 | 0.016 | 0.020 | 0.065 | 0.036 | -0.032 | -0.018 | 0.033 |
| 44.3 | A | -0.0027 0.0019 0.0345 | 0.000 | 0.000 | 0.017 | 0.001 | -0.001 | 0.000 | 0.006 |
| 44.5 | A | -0.1184 0.0605 0.0419 | 0.194 | 0.051 | 0.024 | 0.035 | -0.069 | -0.099 | 0.090 |
| 45.7 | A | -0.0042 -0.0097 -0.0418 | 0.000 | 0.001 | 0.023 | 0.005 | 0.002 | 0.001 | 0.008 |
| 47.7 | A | 0.0141 0.0011 -0.0642 | 0.002 | 0.000 | 0.050 | -0.001 | -0.011 | 0.000 | 0.017 |
| 48.6 | A | 0.0225 -0.0114 -0.0250 | 0.006 | 0.002 | 0.007 | 0.003 | -0.007 | -0.003 | 0.005 |
| 48.7 | A | -0.0306 -0.0067 -0.0547 | 0.011 | 0.001 | 0.035 | 0.004 | 0.019 | 0.002 | 0.015 |
| 49.2 | A | 0.0294 0.0340 0.0441 | 0.010 | 0.013 | 0.022 | 0.017 | 0.015 | 0.011 | 0.015 |
| 50.2 | A | -0.0814 -0.0099 0.0098 | 0.072 | 0.001 | 0.001 | -0.001 | -0.009 | 0.009 | 0.025 |
| 50.4 | A | 0.0347 -0.0112 -0.0085 | 0.013 | 0.001 | 0.001 | 0.001 | -0.003 | -0.004 | 0.005 |
| 50.6 | A | -0.1040 0.0048 0.0618 | 0.116 | 0.000 | 0.041 | 0.003 | -0.069 | -0.005 | 0.052 |
| 51.7 | A | -0.0312 -0.0182 -0.0686 | 0.010 | 0.003 | 0.048 | 0.013 | 0.022 | 0.006 | 0.021 |
| 52.6 | A | 0.0574 -0.0083 0.0195 | 0.033 | 0.001 | 0.004 | -0.002 | 0.011 | -0.005 | 0.012 |
| 53.2 | A | -0.0644 0.0158 0.1281 | 0.040 | 0.002 | 0.159 | 0.020 | -0.080 | -0.010 | 0.067 |
| 54.6 | A | 0.0963 0.0085 -0.0663 | 0.085 | 0.001 | 0.040 | -0.005 | -0.059 | 0.007 | 0.042 |
| 55.4 | A | 0.0394 0.0198 0.0439 | 0.014 | 0.004 | 0.017 | 0.008 | 0.015 | 0.007 | 0.012 |
| 56.9 | A | -0.0815 0.0105 -0.0358 | 0.056 | 0.001 | 0.011 | -0.003 | 0.025 | -0.007 | 0.023 |
| 57.8 | A | 0.0107 0.0295 0.1139 | 0.001 | 0.007 | 0.106 | 0.028 | 0.010 | 0.003 | 0.038 |
| 58.1 | A | 0.0156 -0.0269 0.1218 | 0.002 | 0.006 | 0.121 | -0.027 | 0.015 | -0.003 | 0.043 |
| 59.0 | A | -0.1000 -0.0311 -0.1073 | 0.079 | 0.008 | 0.091 | 0.026 | 0.085 | 0.025 | 0.059 |
| 59.3 | A | -0.1828 0.0055 -0.0266 | 0.261 | 0.000 | 0.006 | -0.001 | 0.038 | -0.008 | 0.089 |
| 59.8 | A | 0.0914 0.0088 -0.0516 | 0.064 | 0.001 | 0.020 | -0.003 | -0.036 | 0.006 | 0.028 |
| 60.3 | A | 0.1430 0.0060 -0.0858 | 0.154 | 0.000 | 0.055 | -0.004 | -0.092 | 0.006 | 0.070 |
| 62.2 | A | 0.1769 -0.0070 0.0618 | 0.222 | 0.000 | 0.027 | -0.003 | 0.077 | -0.009 | 0.083 |
| 62.4 | A | -0.0850 -0.0454 -0.0128 | 0.051 | 0.015 | 0.001 | 0.004 | 0.008 | 0.027 | 0.022 |
| 63.6 | A | -0.0275 0.0523 0.1770 | 0.005 | 0.019 | 0.213 | 0.063 | -0.033 | -0.010 | 0.079 |
| 63.8 | A | 0.0814 -0.0457 0.0453 | 0.045 | 0.014 | 0.014 | -0.014 | 0.025 | -0.025 | 0.024 |
| 64.5 | A | 0.0075 -0.0193 -0.0040 | 0.000 | 0.002 | 0.000 | 0.001 | 0.000 | -0.001 | 0.001 |
| 64.8 | A | -0.0237 0.0298 -0.1288 | 0.004 | 0.006 | 0.108 | -0.025 | 0.020 | -0.005 | 0.039 |
| 65.8 | A | -0.0131 -0.0011 -0.0061 | 0.001 | 0.000 | 0.000 | 0.000 | 0.001 | 0.000 | 0.000 |
| 67.1 | A | 0.0087 0.0113 0.0574 | 0.000 | 0.001 | 0.020 | 0.004 | 0.003 | 0.001 | 0.007 |
| 70.0 | A | -0.0851 -0.0101 0.0014 | 0.041 | 0.001 | 0.000 | 0.000 | -0.001 | 0.005 | 0.014 |
| 70.9 | A | 0.0477 0.0339 -0.0167 | 0.012 | 0.006 | 0.002 | -0.003 | -0.004 | 0.009 | 0.007 |
| 71.5 | A | -0.1188 0.0456 -0.0721 | 0.076 | 0.011 | 0.028 | -0.018 | 0.046 | -0.029 | 0.038 |
| 72.3 | A | -0.0593 -0.0175 -0.0630 | 0.018 | 0.002 | 0.021 | 0.006 | 0.020 | 0.005 | 0.014 |
| 73.5 | A | 0.1844 -0.0640 0.0423 | 0.173 | 0.021 | 0.009 | -0.014 | 0.040 | -0.060 | 0.068 |
| 74.3 | A | -0.3311 -0.0409 -0.0440 | 0.545 | 0.008 | 0.010 | 0.009 | 0.072 | 0.067 | 0.188 |
| 75.0 | A | -0.0988 0.0301 -0.0274 | 0.048 | 0.004 | 0.004 | -0.004 | 0.013 | -0.015 | 0.019 |
| 75.6 | A | -0.0448 -0.0533 0.0061 | 0.010 | 0.014 | 0.000 | -0.002 | -0.001 | 0.011 | 0.008 |
| 76.4 | A | 0.1654 0.0510 -0.1015 | 0.128 | 0.012 | 0.048 | -0.024 | -0.079 | 0.040 | 0.063 |
| 76.9 | A | 0.0499 -0.0314 0.0174 | 0.012 | 0.005 | 0.001 | -0.003 | 0.004 | -0.007 | 0.006 |
| 79.1 | A | 0.1398 0.0311 -0.2908 | 0.086 | 0.004 | 0.370 | -0.040 | -0.178 | 0.019 | 0.153 |
| 79.6 | A | 0.1204 -0.0086 0.2184 | 0.063 | 0.000 | 0.207 | -0.008 | 0.114 | -0.004 | 0.090 |
| 80.3 | A | 0.0447 0.0349 -0.0337 | 0.008 | 0.005 | 0.005 | -0.005 | -0.006 | 0.007 | 0.006 |
| 82.0 | A | -0.0813 0.1335 0.1281 | 0.027 | 0.073 | 0.067 | 0.070 | -0.042 | -0.044 | 0.055 |
| 82.9 | A | -0.0534 -0.0726 0.1981 | 0.011 | 0.021 | 0.157 | -0.057 | -0.042 | 0.015 | 0.063 |
| 83.9 | A | -0.1244 0.0353 -0.1235 | 0.060 | 0.005 | 0.059 | -0.017 | 0.060 | -0.017 | 0.042 |
| 84.6 | A | -0.0474 -0.0947 -0.0910 | 0.009 | 0.034 | 0.032 | 0.033 | 0.017 | 0.017 | 0.025 |
| 85.1 | A | 0.0205 0.0446 -0.2304 | 0.002 | 0.008 | 0.201 | -0.039 | -0.018 | 0.003 | 0.070 |
| 87.1 | A | -0.0427 0.0453 -0.0893 | 0.007 | 0.007 | 0.029 | -0.015 | 0.014 | -0.007 | 0.014 |
| 89.0 | A | 0.1028 0.0293 -0.2608 | 0.037 | 0.003 | 0.236 | -0.026 | -0.093 | 0.010 | 0.092 |
| 89.4 | A | 0.0611 0.0810 -0.1095 | 0.013 | 0.022 | 0.041 | -0.030 | -0.023 | 0.017 | 0.025 |
| 90.5 | A | -0.1003 -0.0287 -0.2229 | 0.034 | 0.003 | 0.166 | 0.021 | 0.075 | 0.010 | 0.068 |
| 90.9 | A | -0.0732 -0.0070 -0.0179 | 0.018 | 0.000 | 0.001 | 0.000 | 0.004 | 0.002 | 0.006 |
| 92.3 | A | 0.0002 -0.0056 -0.0740 | 0.000 | 0.000 | 0.018 | 0.001 | 0.000 | 0.000 | 0.006 |
| 92.8 | A | -0.2190 -0.2086 -0.0317 | 0.153 | 0.139 | 0.003 | 0.021 | 0.022 | 0.145 | 0.098 |
| 93.5 | A | -0.0620 -0.0691 -0.0707 | 0.012 | 0.015 | 0.016 | 0.015 | 0.014 | 0.013 | 0.014 |
| 94.1 | A | -0.0809 -0.0170 -0.1494 | 0.020 | 0.001 | 0.069 | 0.008 | 0.037 | 0.004 | 0.030 |
| 95.9 | A | -0.0529 -0.0952 0.1607 | 0.008 | 0.027 | 0.077 | -0.046 | -0.025 | 0.015 | 0.037 |
| 96.2 | A | -0.1632 -0.2177 -0.0508 | 0.079 | 0.140 | 0.008 | 0.033 | 0.025 | 0.105 | 0.076 |
| 96.9 | A | -0.0438 0.2025 0.0190 | 0.006 | 0.120 | 0.001 | 0.011 | -0.002 | -0.026 | 0.042 |
| 97.3 | A | -0.1490 -0.0068 -0.0169 | 0.064 | 0.000 | 0.001 | 0.000 | 0.007 | 0.003 | 0.022 |
| 97.9 | A | 0.0557 -0.0094 0.0470 | 0.009 | 0.000 | 0.006 | -0.001 | 0.007 | -0.001 | 0.005 |
| 99.7 | A | 0.0424 -0.2431 0.0901 | 0.005 | 0.163 | 0.022 | -0.060 | 0.011 | -0.028 | 0.063 |
| 100.2 | A | -0.1484 -0.1319 -0.0202 | 0.060 | 0.048 | 0.001 | 0.007 | 0.008 | 0.054 | 0.036 |
| 101.7 | A | -0.0135 0.1078 0.1274 | 0.000 | 0.031 | 0.043 | 0.036 | -0.005 | -0.004 | 0.025 |
| 102.5 | A | 0.0079 -0.1214 0.3018 | 0.000 | 0.038 | 0.237 | -0.096 | 0.006 | -0.002 | 0.092 |
| 103.1 | A | -0.3813 0.1540 0.2289 | 0.375 | 0.061 | 0.135 | 0.091 | -0.225 | -0.151 | 0.190 |
| 104.1 | A | 0.2076 -0.3971 0.0964 | 0.109 | 0.399 | 0.023 | -0.097 | 0.051 | -0.209 | 0.177 |
| 104.3 | A | -0.0212 -0.3005 -0.0623 | 0.001 | 0.228 | 0.010 | 0.047 | 0.003 | 0.016 | 0.080 |
| 105.8 | A | -0.2609 -0.0906 0.0501 | 0.167 | 0.020 | 0.006 | -0.011 | -0.032 | 0.058 | 0.064 |
| 105.9 | A | -0.0660 -0.0876 0.0987 | 0.011 | 0.019 | 0.024 | -0.021 | -0.016 | 0.014 | 0.018 |
| 106.4 | A | 0.1297 -0.0135 0.0978 | 0.041 | 0.000 | 0.023 | -0.003 | 0.031 | -0.004 | 0.021 |
| 107.7 | A | 0.0060 0.1416 -0.0333 | 0.000 | 0.047 | 0.003 | -0.011 | 0.000 | 0.002 | 0.017 |
| 108.1 | A | -0.0456 0.0811 0.0548 | 0.005 | 0.015 | 0.007 | 0.010 | -0.006 | -0.009 | 0.009 |
| 108.9 | A | 0.0581 -0.1464 -0.0879 | 0.008 | 0.050 | 0.018 | 0.030 | -0.012 | -0.020 | 0.025 |
| 109.4 | A | 0.1209 -0.0408 -0.0120 | 0.034 | 0.004 | 0.000 | 0.001 | -0.003 | -0.011 | 0.013 |
| 110.2 | A | -0.0080 0.2265 -0.0725 | 0.000 | 0.116 | 0.012 | -0.037 | 0.001 | -0.004 | 0.043 |
| 112.1 | A | -0.1375 -0.0674 -0.0174 | 0.041 | 0.010 | 0.001 | 0.003 | 0.005 | 0.020 | 0.017 |
| 112.2 | A | 0.0181 0.1741 -0.0954 | 0.001 | 0.066 | 0.020 | -0.036 | -0.004 | 0.007 | 0.029 |
| 113.0 | A | 0.1357 0.0444 0.1120 | 0.040 | 0.004 | 0.027 | 0.011 | 0.033 | 0.013 | 0.024 |
| 113.2 | A | -0.0346 -0.0509 -0.0031 | 0.003 | 0.006 | 0.000 | 0.000 | 0.000 | 0.004 | 0.003 |
| 113.7 | A | -0.0914 -0.3684 -0.0883 | 0.018 | 0.288 | 0.017 | 0.069 | 0.017 | 0.071 | 0.107 |
| 115.0 | A | -0.0251 -0.2088 0.0148 | 0.001 | 0.090 | 0.000 | -0.006 | -0.001 | 0.011 | 0.031 |
| 115.6 | A | 0.1063 -0.0506 0.0829 | 0.023 | 0.005 | 0.014 | -0.009 | 0.018 | -0.011 | 0.014 |
| 116.7 | A | 0.0610 0.2722 0.1235 | 0.007 | 0.149 | 0.031 | 0.068 | 0.015 | 0.033 | 0.062 |
| 117.0 | A | -0.0824 0.1312 0.0341 | 0.014 | 0.034 | 0.002 | 0.009 | -0.006 | -0.022 | 0.017 |
| 118.7 | A | -0.0289 -0.1670 0.1199 | 0.002 | 0.054 | 0.028 | -0.039 | -0.007 | 0.009 | 0.028 |
| 120.9 | A | -0.0043 0.1893 -0.0027 | 0.000 | 0.067 | 0.000 | -0.001 | 0.000 | -0.002 | 0.022 |
| 121.2 | A | -0.0771 0.0492 -0.0153 | 0.011 | 0.005 | 0.000 | -0.001 | 0.002 | -0.007 | 0.005 |
| 122.0 | A | 0.0654 -0.1387 -0.0024 | 0.008 | 0.035 | 0.000 | 0.001 | 0.000 | -0.017 | 0.014 |
| 123.2 | A | -0.0601 0.1192 0.0401 | 0.007 | 0.026 | 0.003 | 0.009 | -0.004 | -0.013 | 0.012 |
| 123.4 | A | 0.0695 0.0464 0.0728 | 0.009 | 0.004 | 0.010 | 0.006 | 0.009 | 0.006 | 0.007 |
| 125.2 | A | 0.0368 0.0194 0.0063 | 0.002 | 0.001 | 0.000 | 0.000 | 0.000 | 0.001 | 0.001 |
| 126.9 | A | -0.0295 0.0869 0.0381 | 0.001 | 0.013 | 0.002 | 0.006 | -0.002 | -0.004 | 0.006 |
| 128.2 | A | 0.0242 -0.0576 -0.0885 | 0.001 | 0.006 | 0.013 | 0.009 | -0.004 | -0.002 | 0.007 |
| 128.8 | A | 0.0209 -0.0414 -0.0133 | 0.001 | 0.003 | 0.000 | 0.001 | 0.000 | -0.001 | 0.001 |
| 129.6 | A | 0.0091 0.0998 -0.0280 | 0.000 | 0.016 | 0.001 | -0.005 | 0.000 | 0.001 | 0.006 |
| 130.1 | A | 0.0032 0.2407 -0.0162 | 0.000 | 0.094 | 0.000 | -0.006 | 0.000 | 0.001 | 0.031 |
| 132.6 | A | 0.0086 -0.1840 -0.0160 | 0.000 | 0.053 | 0.000 | 0.005 | 0.000 | -0.002 | 0.018 |
| 133.3 | A | 0.0063 0.0393 -0.0584 | 0.000 | 0.002 | 0.005 | -0.004 | -0.001 | 0.000 | 0.003 |
| 135.8 | A | 0.0475 0.0123 0.0717 | 0.003 | 0.000 | 0.008 | 0.001 | 0.005 | 0.001 | 0.004 |
| 137.0 | A | 0.1294 0.0288 0.0745 | 0.024 | 0.001 | 0.008 | 0.003 | 0.014 | 0.005 | 0.011 |
| 138.0 | A | -0.0822 0.0777 0.1552 | 0.010 | 0.009 | 0.035 | 0.017 | -0.018 | -0.009 | 0.018 |
| 139.5 | A | 0.0670 -0.0842 -0.0121 | 0.006 | 0.010 | 0.000 | 0.001 | -0.001 | -0.008 | 0.006 |
| 146.8 | A | 0.1096 -0.0415 -0.0259 | 0.015 | 0.002 | 0.001 | 0.001 | -0.004 | -0.006 | 0.006 |
| 149.1 | A | -0.0117 -0.0042 -0.0240 | 0.000 | 0.000 | 0.001 | 0.000 | 0.000 | 0.000 | 0.000 |
| 151.8 | A | -0.0281 0.0100 -0.0040 | 0.001 | 0.000 | 0.000 | 0.000 | 0.000 | 0.000 | 0.000 |
| 155.1 | A | 0.0262 0.0054 -0.0103 | 0.001 | 0.000 | 0.000 | 0.000 | 0.000 | 0.000 | 0.000 |
| 163.7 | A | -0.0317 0.0515 0.0943 | 0.001 | 0.003 | 0.009 | 0.005 | -0.003 | -0.002 | 0.004 |
| 165.3 | A | 0.0428 -0.0929 -0.1164 | 0.002 | 0.009 | 0.014 | 0.011 | -0.005 | -0.004 | 0.008 |
| 169.9 | A | 0.1263 -0.0382 0.0594 | 0.015 | 0.001 | 0.003 | -0.002 | 0.007 | -0.005 | 0.007 |
| 175.8 | A | 0.0915 -0.0053 0.0531 | 0.007 | 0.000 | 0.003 | 0.000 | 0.004 | 0.000 | 0.003 |
| 185.9 | A | -0.0185 -0.0138 -0.0991 | 0.000 | 0.000 | 0.008 | 0.001 | 0.001 | 0.000 | 0.003 |
| 187.0 | A | 0.0204 -0.0488 -0.0283 | 0.000 | 0.002 | 0.001 | 0.001 | 0.000 | -0.001 | 0.001 |
| 187.5 | A | -0.0542 0.0083 0.1108 | 0.002 | 0.000 | 0.010 | 0.001 | -0.005 | 0.000 | 0.004 |
| 189.3 | A | 0.0868 0.0478 -0.1479 | 0.006 | 0.002 | 0.017 | -0.005 | -0.010 | 0.003 | 0.008 |
| 192.4 | A | -0.0774 0.0218 -0.1574 | 0.004 | 0.000 | 0.018 | -0.003 | 0.009 | -0.001 | 0.008 |
| 197.2 | A | 0.0069 0.0322 -0.0367 | 0.000 | 0.001 | 0.001 | -0.001 | 0.000 | 0.000 | 0.001 |
| 198.2 | A | 0.0197 0.0119 -0.0636 | 0.000 | 0.000 | 0.003 | -0.001 | -0.001 | 0.000 | 0.001 |
| 199.3 | A | 0.0284 0.0078 -0.1776 | 0.001 | 0.000 | 0.022 | -0.001 | -0.003 | 0.000 | 0.007 |
| 203.9 | A | -0.1910 -0.0214 -0.1253 | 0.024 | 0.000 | 0.010 | 0.002 | 0.016 | 0.003 | 0.012 |
| 207.0 | A | 0.1693 0.0277 -0.0625 | 0.018 | 0.000 | 0.002 | -0.001 | -0.007 | 0.003 | 0.007 |
| 210.7 | A | -0.2769 -0.0374 -0.0288 | 0.047 | 0.001 | 0.001 | 0.001 | 0.005 | 0.006 | 0.016 |
| 214.1 | A | -0.2133 0.0248 -0.0614 | 0.027 | 0.000 | 0.002 | -0.001 | 0.008 | -0.003 | 0.010 |
| 214.5 | A | 0.1837 0.0039 -0.0065 | 0.020 | 0.000 | 0.000 | 0.000 | -0.001 | 0.000 | 0.007 |
| 218.8 | A | 0.1427 0.0023 -0.2070 | 0.012 | 0.000 | 0.025 | 0.000 | -0.017 | 0.000 | 0.012 |
| 225.8 | A | 0.0658 -0.2259 0.0142 | 0.002 | 0.027 | 0.000 | -0.002 | 0.001 | -0.008 | 0.010 |
| 229.1 | A | 0.0426 0.1359 0.0005 | 0.001 | 0.010 | 0.000 | 0.000 | 0.000 | 0.003 | 0.004 |
| 232.3 | A | 0.0185 -0.1931 -0.0230 | 0.000 | 0.019 | 0.000 | 0.002 | 0.000 | -0.002 | 0.006 |
| 234.4 | A | -0.0180 -0.1058 0.3054 | 0.000 | 0.006 | 0.047 | -0.016 | -0.003 | 0.001 | 0.017 |
| 235.5 | A | 0.0128 0.2031 0.0936 | 0.000 | 0.020 | 0.004 | 0.009 | 0.001 | 0.001 | 0.008 |
| 237.2 | A | 0.0632 -0.0004 0.2322 | 0.002 | 0.000 | 0.026 | 0.000 | 0.007 | 0.000 | 0.009 |
| 239.0 | A | -0.0052 -0.3179 -0.1292 | 0.000 | 0.049 | 0.008 | 0.020 | 0.000 | 0.001 | 0.019 |
| 247.5 | A | -0.0874 -0.5193 0.6417 | 0.003 | 0.121 | 0.184 | -0.149 | -0.025 | 0.020 | 0.103 |
| 248.0 | A | 0.0340 -0.4247 -0.0617 | 0.001 | 0.080 | 0.002 | 0.012 | -0.001 | -0.006 | 0.028 |
| 250.4 | A | -0.1108 -0.5597 -0.4163 | 0.005 | 0.137 | 0.076 | 0.102 | 0.020 | 0.027 | 0.073 |
| 251.9 | A | -0.3260 0.2614 0.0304 | 0.046 | 0.030 | 0.000 | 0.003 | -0.004 | -0.037 | 0.025 |
| 253.9 | A | 0.4204 0.1150 0.1587 | 0.075 | 0.006 | 0.011 | 0.008 | 0.028 | 0.021 | 0.030 |
| 255.1 | A | -0.3232 0.0223 0.0533 | 0.044 | 0.000 | 0.001 | 0.001 | -0.007 | -0.003 | 0.015 |
| 255.9 | A | -0.4141 0.0787 -0.2215 | 0.072 | 0.003 | 0.021 | -0.007 | 0.038 | -0.014 | 0.032 |
| 256.5 | A | 0.1721 0.2710 -0.1793 | 0.012 | 0.031 | 0.013 | -0.020 | -0.013 | 0.019 | 0.019 |
| 257.3 | A | 0.2494 -0.0546 -0.3721 | 0.026 | 0.001 | 0.057 | 0.008 | -0.038 | -0.006 | 0.028 |
| 259.1 | A | -0.6375 0.2336 0.0386 | 0.166 | 0.022 | 0.001 | 0.004 | -0.010 | -0.061 | 0.063 |
| 262.4 | A | -0.1475 -0.4856 -0.0762 | 0.009 | 0.094 | 0.002 | 0.015 | 0.004 | 0.029 | 0.035 |
| 264.4 | A | 0.4507 0.0248 -0.1673 | 0.080 | 0.000 | 0.011 | -0.002 | -0.030 | 0.004 | 0.030 |
| 267.3 | A | 0.2440 0.2003 -0.0246 | 0.023 | 0.015 | 0.000 | -0.002 | -0.002 | 0.019 | 0.013 |
| 269.7 | A | -0.1464 -0.3773 -0.2648 | 0.008 | 0.054 | 0.026 | 0.038 | 0.015 | 0.021 | 0.029 |
| 271.0 | A | -0.0161 -0.0446 -0.3496 | 0.000 | 0.001 | 0.046 | 0.006 | 0.002 | 0.000 | 0.015 |
| 273.9 | A | 0.2853 -0.2021 0.0261 | 0.030 | 0.015 | 0.000 | -0.002 | 0.003 | -0.021 | 0.015 |
| 275.4 | A | -0.0219 0.1898 -0.3035 | 0.000 | 0.013 | 0.033 | -0.021 | 0.002 | -0.002 | 0.015 |
| 278.7 | A | 0.0667 0.0736 -0.0710 | 0.002 | 0.002 | 0.002 | -0.002 | -0.002 | 0.002 | 0.002 |
| 282.5 | A | -0.0467 0.0683 0.0324 | 0.001 | 0.002 | 0.000 | 0.001 | -0.001 | -0.001 | 0.001 |
| 284.1 | A | -0.2043 0.0735 -0.1880 | 0.014 | 0.002 | 0.012 | -0.005 | 0.013 | -0.005 | 0.009 |
| 288.7 | A | 0.0886 -0.1674 -0.0057 | 0.003 | 0.009 | 0.000 | 0.000 | 0.000 | -0.005 | 0.004 |
| 290.6 | A | -0.0185 -0.0307 0.5303 | 0.000 | 0.000 | 0.091 | -0.005 | -0.003 | 0.000 | 0.031 |

With ε∞, the static permittivity is:

```
10.630  -0.424   0.552
-0.424   6.902  -0.033
 0.552  -0.033  10.081
```

Its principal values are 6.85, 9.75 and 11.01, with a mean of 9.20, of which the lattice gives 71%. It is the value at fixed cell shape, harmonic and at 0 K.

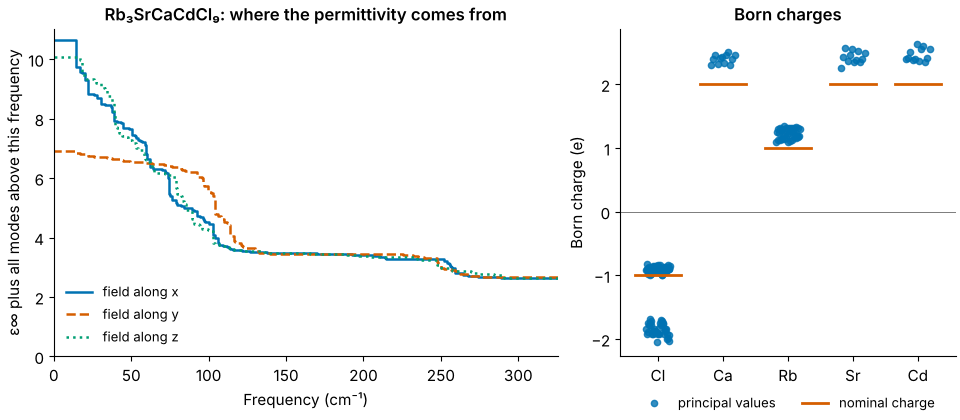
Left: the diagonal entries of the permittivity of ordering F4-1518 (P1), as ε∞ plus what each real polar mode adds, summed from the highest mode down, so that they reach the static values at zero frequency. Right: the three principal values of the Born charge of each site, by element.

#### Longitudinal modes

A long longitudinal wave of polarisation carries its own field, which stiffens it. For a wave along the unit vector q, the dynamical matrix gains 4π(e²/4πε₀) (q·p)(q·p)′/(V q·ε∞·q) between any two polar modes. The table has the polar modes' frequencies in cm⁻¹, in order, without that field and for waves along each axis. A row needn't be one mode throughout, since the field mixes them.

| No field | q along x | q along y | q along z |
| --- | --- | --- | --- |
| 14.5 | 15.0 | 14.6 | 14.5 |
| 16.7 | 16.8 | 16.7 | 16.7 |
| 17.9 | 17.9 | 17.9 | 18.3 |
| 20.3 | 20.5 | 20.3 | 20.4 |
| 20.9 | 20.9 | 21.0 | 21.0 |
| 22.2 | 22.8 | 22.3 | 22.2 |
| 26.0 | 26.0 | 26.0 | 26.0 |
| 27.3 | 27.3 | 27.3 | 27.5 |
| 28.0 | 28.2 | 28.0 | 28.0 |
| 30.3 | 30.7 | 30.4 | 30.5 |
| 32.5 | 32.5 | 32.5 | 32.6 |
| 33.0 | 33.1 | 33.0 | 33.0 |
| 34.1 | 34.1 | 34.1 | 34.3 |
| 35.3 | 35.3 | 35.3 | 35.3 |
| 36.8 | 36.8 | 36.8 | 36.9 |
| 37.5 | 37.5 | 37.5 | 37.5 |
| 37.7 | 37.9 | 37.7 | 37.8 |
| 38.9 | 39.5 | 38.9 | 39.2 |
| 39.6 | 39.8 | 39.7 | 40.4 |
| 40.6 | 40.6 | 40.6 | 41.0 |
| 42.0 | 42.0 | 42.0 | 42.6 |
| 43.7 | 43.7 | 43.7 | 43.9 |
| 44.3 | 44.3 | 44.3 | 44.4 |
| 44.5 | 45.0 | 44.6 | 44.7 |
| 45.7 | 45.7 | 45.7 | 45.8 |
| 47.7 | 47.7 | 47.7 | 47.8 |
| 48.6 | 48.6 | 48.6 | 48.6 |
| 48.7 | 48.7 | 48.7 | 48.8 |
| 49.2 | 49.2 | 49.2 | 49.3 |
| 50.2 | 50.3 | 50.3 | 50.3 |
| 50.4 | 50.4 | 50.4 | 50.4 |
| 50.6 | 51.0 | 50.6 | 50.7 |
| 51.7 | 51.8 | 51.7 | 51.9 |
| 52.6 | 52.7 | 52.6 | 52.6 |
| 53.2 | 53.3 | 53.2 | 53.6 |
| 54.6 | 54.8 | 54.6 | 54.7 |
| 55.4 | 55.4 | 55.4 | 55.4 |
| 56.9 | 57.0 | 56.9 | 56.9 |
| 57.8 | 57.8 | 57.8 | 57.9 |
| 58.1 | 58.1 | 58.1 | 58.5 |
| 59.0 | 59.0 | 59.0 | 59.2 |
| 59.3 | 59.6 | 59.3 | 59.4 |
| 59.8 | 60.0 | 59.8 | 59.9 |
| 60.3 | 61.0 | 60.3 | 60.6 |
| 62.2 | 62.4 | 62.2 | 62.3 |
| 62.4 | 63.3 | 62.5 | 62.4 |
| 63.6 | 63.6 | 63.6 | 63.8 |
| 63.8 | 64.4 | 63.8 | 64.2 |
| 64.5 | 64.5 | 64.5 | 64.5 |
| 64.8 | 64.9 | 64.9 | 65.7 |
| 65.8 | 65.8 | 65.8 | 65.8 |
| 67.1 | 67.1 | 67.1 | 67.2 |
| 70.0 | 70.1 | 70.0 | 70.0 |
| 70.9 | 70.9 | 70.9 | 70.9 |
| 71.5 | 71.7 | 71.5 | 71.6 |
| 72.3 | 72.3 | 72.3 | 72.4 |
| 73.5 | 73.6 | 73.6 | 73.5 |
| 74.3 | 74.9 | 74.3 | 74.3 |
| 75.0 | 75.5 | 75.0 | 75.0 |
| 75.6 | 76.0 | 75.6 | 75.6 |
| 76.4 | 76.9 | 76.5 | 76.6 |
| 76.9 | 78.1 | 76.9 | 76.9 |
| 79.1 | 79.4 | 79.1 | 79.4 |
| 79.6 | 80.3 | 79.6 | 80.3 |
| 80.3 | 81.2 | 80.3 | 80.9 |
| 82.0 | 82.4 | 82.2 | 82.2 |
| 82.9 | 83.0 | 83.0 | 83.4 |
| 83.9 | 84.5 | 83.9 | 84.2 |
| 84.6 | 85.0 | 84.8 | 84.7 |
| 85.1 | 85.2 | 85.2 | 86.4 |
| 87.1 | 87.2 | 87.2 | 87.3 |
| 89.0 | 89.1 | 89.0 | 89.3 |
| 89.4 | 89.5 | 89.5 | 89.9 |
| 90.5 | 90.7 | 90.5 | 90.9 |
| 90.9 | 91.1 | 90.9 | 92.1 |
| 92.3 | 92.3 | 92.3 | 92.7 |
| 92.8 | 93.4 | 93.2 | 93.0 |
| 93.5 | 93.8 | 93.6 | 93.7 |
| 94.1 | 94.4 | 94.1 | 95.0 |
| 95.9 | 95.9 | 95.9 | 96.2 |
| 96.2 | 96.6 | 96.5 | 96.9 |
| 96.9 | 96.9 | 97.3 | 97.2 |
| 97.3 | 97.8 | 97.4 | 97.5 |
| 97.9 | 98.2 | 97.9 | 98.1 |
| 99.7 | 99.8 | 100.0 | 99.9 |
| 100.2 | 100.5 | 100.5 | 100.2 |
| 101.7 | 101.7 | 101.7 | 101.8 |
| 102.5 | 102.5 | 102.6 | 102.9 |
| 103.1 | 103.8 | 103.2 | 104.0 |
| 104.1 | 104.3 | 104.2 | 104.3 |
| 104.3 | 105.1 | 105.7 | 105.6 |
| 105.8 | 105.9 | 105.8 | 105.8 |
| 105.9 | 106.3 | 106.4 | 106.3 |
| 106.4 | 107.7 | 107.0 | 107.7 |
| 107.7 | 108.0 | 107.9 | 108.0 |
| 108.1 | 108.8 | 108.3 | 108.7 |
| 108.9 | 109.1 | 109.2 | 109.4 |
| 109.4 | 110.2 | 109.4 | 110.0 |
| 110.2 | 111.3 | 111.0 | 111.4 |
| 112.1 | 112.2 | 112.1 | 112.1 |
| 112.2 | 112.6 | 112.5 | 112.6 |
| 113.0 | 113.2 | 113.0 | 113.2 |
| 113.2 | 113.6 | 113.2 | 113.5 |
| 113.7 | 115.0 | 114.7 | 115.0 |
| 115.0 | 115.2 | 115.5 | 115.1 |
| 115.6 | 116.5 | 116.0 | 116.1 |
| 116.7 | 116.9 | 116.9 | 117.0 |
| 117.0 | 118.7 | 118.4 | 118.1 |
| 118.7 | 120.6 | 120.3 | 120.9 |
| 120.9 | 120.9 | 121.2 | 121.2 |
| 121.2 | 121.8 | 121.8 | 122.0 |
| 122.0 | 122.8 | 123.0 | 122.4 |
| 123.2 | 123.3 | 123.3 | 123.2 |
| 123.4 | 125.1 | 125.2 | 125.2 |
| 125.2 | 126.7 | 126.5 | 125.4 |
| 126.9 | 127.9 | 127.7 | 127.1 |
| 128.2 | 128.6 | 128.4 | 128.8 |
| 128.8 | 129.2 | 128.9 | 129.2 |
| 129.6 | 129.7 | 129.7 | 129.8 |
| 130.1 | 130.1 | 132.0 | 130.2 |
| 132.6 | 132.6 | 133.3 | 132.6 |
| 133.3 | 133.3 | 135.8 | 133.5 |
| 135.8 | 135.9 | 136.9 | 136.0 |
| 137.0 | 137.6 | 137.7 | 137.2 |
| 138.0 | 138.8 | 139.2 | 139.5 |
| 139.5 | 140.3 | 146.2 | 140.3 |
| 146.8 | 147.6 | 148.3 | 146.9 |
| 149.1 | 149.2 | 149.2 | 149.2 |
| 151.8 | 151.8 | 151.8 | 151.8 |
| 155.1 | 155.1 | 155.1 | 155.1 |
| 163.7 | 163.7 | 163.8 | 163.9 |
| 165.3 | 165.4 | 165.8 | 165.8 |
| 169.9 | 170.3 | 169.9 | 170.0 |
| 175.8 | 176.1 | 175.8 | 175.9 |
| 185.9 | 185.9 | 185.9 | 186.1 |
| 187.0 | 187.0 | 187.1 | 187.0 |
| 187.5 | 187.6 | 187.5 | 187.7 |
| 189.3 | 189.4 | 189.3 | 189.7 |
| 192.4 | 192.5 | 192.4 | 193.0 |
| 197.2 | 197.2 | 197.2 | 197.2 |
| 198.2 | 198.2 | 198.2 | 198.3 |
| 199.3 | 199.3 | 199.3 | 200.0 |
| 203.9 | 204.4 | 204.0 | 204.3 |
| 207.0 | 207.4 | 207.1 | 207.1 |
| 210.7 | 211.7 | 210.8 | 210.7 |
| 214.1 | 214.3 | 214.1 | 214.1 |
| 214.5 | 216.0 | 214.5 | 214.5 |
| 218.8 | 219.4 | 218.8 | 219.5 |
| 225.8 | 225.9 | 226.3 | 225.8 |
| 229.1 | 229.1 | 229.3 | 229.1 |
| 232.3 | 232.3 | 232.6 | 232.3 |
| 234.4 | 234.4 | 234.5 | 235.1 |
| 235.5 | 235.5 | 235.9 | 235.7 |
| 237.2 | 237.2 | 237.2 | 237.8 |
| 239.0 | 239.0 | 239.8 | 239.2 |
| 247.5 | 247.6 | 247.8 | 248.0 |
| 248.0 | 248.1 | 249.1 | 249.3 |
| 250.4 | 250.4 | 251.6 | 251.9 |
| 251.9 | 252.2 | 253.8 | 253.1 |
| 253.9 | 254.4 | 255.1 | 254.4 |
| 255.1 | 255.4 | 255.3 | 255.2 |
| 255.9 | 256.4 | 256.0 | 256.2 |
| 256.5 | 256.9 | 257.3 | 256.7 |
| 257.3 | 257.7 | 258.0 | 259.1 |
| 259.1 | 262.2 | 260.1 | 261.9 |
| 262.4 | 263.1 | 264.4 | 262.9 |
| 264.4 | 266.9 | 266.4 | 265.5 |
| 267.3 | 269.5 | 268.3 | 267.3 |
| 269.7 | 271.0 | 271.0 | 270.2 |
| 271.0 | 272.7 | 273.2 | 273.6 |
| 273.9 | 275.4 | 275.0 | 273.9 |
| 275.4 | 278.6 | 278.6 | 278.5 |
| 278.7 | 282.3 | 282.3 | 280.3 |
| 282.5 | 282.9 | 283.9 | 282.6 |
| 284.1 | 288.4 | 287.2 | 285.0 |
| 288.7 | 290.5 | 290.5 | 288.7 |
| 290.6 | 298.2 | 298.4 | 306.4 |

The Lyddane–Sachs–Teller relation checks the bookkeeping: the product of the squared frequencies with the field, over that without it, has to equal ε(0)/ε∞ along q. Along x the product is 4.004, and 10.630/2.655 = 4.004. Along y the product is 2.587, and 6.902/2.668 = 2.587. Along z the product is 3.796, and 10.081/2.656 = 3.796.

Over all directions the highest polar vibration reaches 306 cm⁻¹, against 291 without the field.

#### Error bars

The response was calculated again on the same structure in HSE06, from a mesh of 2×2×1, to see how much rests on the functional. That run printed:

```
  ε∞ (high-frequency dielectric tensor):
        2.603391     0.001157    -0.004373
        0.001157     2.623354    -0.000629
       -0.004373    -0.000629     2.601697
  Born effective charges Z* (e; rows j = field, columns β = displacement):
    site 0:
        -0.91800    0.00161    0.01099
         0.00444   -1.83069   -0.00727
        -0.02057   -0.01754   -0.90116
    site 1:
        -0.84187    0.02767   -0.04871
         0.00524   -1.93012    0.02541
        -0.02228    0.06133   -0.91026
    site 2:
        -0.88822   -0.01519    0.02405
        -0.00721   -1.91296   -0.00744
        -0.00599   -0.01347   -0.91711
    site 3:
        -0.90214   -0.00151    0.01695
        -0.00913   -0.99282    0.01710
         0.02346    0.01454   -1.72958
    site 4:
        -1.76096   -0.01350   -0.01584
        -0.03455   -0.96880   -0.00105
        -0.01585    0.00158   -0.88108
    site 5:
        -1.69558    0.00261    0.00249
         0.00745   -0.99754    0.00746
         0.00173    0.00695   -0.92529
    site 6:
        -0.90414   -0.01018    0.04285
        -0.00729   -0.97377   -0.00394
         0.04565   -0.00889   -1.74356
    site 7:
        -1.70569    0.04437   -0.00826
         0.04614   -0.97565    0.02059
        -0.01095    0.02127   -0.93728
    site 8:
        -0.89912   -0.01182    0.01184
        -0.01468   -0.97403    0.05925
         0.00832    0.04049   -1.75217
    site 9:
        -0.89302    0.02115   -0.03005
         0.00441   -1.94772   -0.01954
        -0.02034    0.02189   -0.86864
    site 10:
        -0.90385    0.01986    0.00385
         0.00459   -1.93432    0.03644
         0.00775    0.07538   -0.88497
    site 11:
        -0.89755   -0.02274    0.00698
        -0.00008   -1.86310   -0.02219
        -0.00000   -0.04110   -0.91543
    site 12:
        -1.86362    0.04237    0.00507
         0.02913   -0.87012   -0.01033
         0.00181   -0.00952   -0.92578
    site 13:
        -1.90731    0.00538    0.03584
        -0.00060   -0.88714    0.00546
         0.02058    0.01055   -0.90051
    site 14:
        -0.95034   -0.01743    0.06744
        -0.01862   -0.87375   -0.05851
         0.07751   -0.05662   -1.88650
    site 15:
        -0.93486    0.00720    0.02785
         0.00796   -0.86389   -0.02264
         0.00148   -0.00929   -1.90699
    site 16:
        -0.90222    0.00431    0.02993
        -0.00416   -0.88038   -0.01274
         0.01905   -0.01334   -1.92140
    site 17:
        -2.07926    0.03403   -0.00748
         0.02740   -0.85251   -0.00275
        -0.00745   -0.00124   -0.88953
    site 18:
        -0.89472    0.00580   -0.01035
         0.00554   -1.94020   -0.02151
         0.01125   -0.03706   -0.87699
    site 19:
        -0.88467   -0.00769    0.00242
        -0.00133   -1.83485    0.00012
        -0.03285    0.00551   -0.93162
    site 20:
        -0.92101    0.00977   -0.00121
         0.01367   -1.94375    0.01140
         0.03095    0.02347   -0.83833
    site 21:
        -0.90210   -0.01058   -0.01357
        -0.01155   -0.96617    0.00061
        -0.02917    0.00845   -1.73623
    site 22:
        -1.76818    0.01344    0.01905
         0.03444   -0.97908   -0.00384
         0.01506   -0.00832   -0.88400
    site 23:
        -1.69751   -0.03674   -0.00395
        -0.04376   -1.00539    0.02264
        -0.00425    0.01650   -0.92718
    site 24:
        -0.92533    0.00060    0.02629
        -0.00406   -1.00746    0.03181
         0.03499    0.02162   -1.70694
    site 25:
        -1.75611   -0.07016   -0.01177
        -0.07420   -0.94897    0.01290
        -0.00854    0.01538   -0.92065
    site 26:
        -0.92227   -0.00368    0.00527
        -0.00008   -0.95310   -0.02692
         0.00543   -0.01443   -1.74430
    site 27:
        -0.87372   -0.02799    0.00505
        -0.00112   -1.94474    0.01166
        -0.00814   -0.01433   -0.88940
    site 28:
        -0.93244   -0.00853    0.00170
         0.00358   -1.82653   -0.00446
        -0.00712   -0.00381   -0.89208
    site 29:
        -0.88173    0.04799    0.00267
         0.01346   -1.90552   -0.01028
         0.01001   -0.00168   -0.88853
    site 30:
        -1.85622   -0.04120   -0.04314
        -0.02562   -0.88113   -0.00559
        -0.07094   -0.01416   -0.95325
    site 31:
        -1.92434    0.00338   -0.03461
        -0.00154   -0.89443    0.00536
        -0.07980    0.00273   -0.91830
    site 32:
        -0.90996   -0.00955    0.02996
        -0.01226   -0.87998   -0.03394
         0.02914   -0.02643   -2.04368
    site 33:
        -0.88849    0.00695   -0.00942
         0.00502   -0.85247   -0.00128
        -0.00028   -0.01299   -2.02502
    site 34:
        -0.90400    0.01219    0.04483
         0.01499   -0.89717   -0.03426
         0.00000   -0.03179   -1.94023
    site 35:
        -2.06765    0.00856    0.02445
         0.00004   -0.86181    0.01537
         0.00718    0.01611   -0.89932
    site 36:
         2.30690   -0.04292    0.11071
        -0.00155    2.44200    0.01378
        -0.05087   -0.02746    2.37627
    site 37:
         2.37725    0.01985   -0.04453
         0.00739    2.41940   -0.02516
         0.12321   -0.00903    2.32857
    site 38:
         2.48782   -0.02689   -0.11085
         0.00213    2.33302    0.02079
         0.16047   -0.02890    2.47492
    site 39:
         2.38524   -0.03326    0.02741
        -0.02051    2.42001    0.01880
        -0.13496    0.02206    2.31911
    site 40:
         1.25957   -0.00782    0.00254
        -0.01141    1.30007   -0.06438
        -0.00187   -0.06326    1.12919
    site 41:
         1.13399   -0.01452    0.00113
        -0.01485    1.32747    0.01846
        -0.00418    0.01440    1.25482
    site 42:
         1.14084    0.00249    0.02864
        -0.00138    1.29379    0.00626
         0.02990    0.00998    1.31337
    site 43:
         1.18107   -0.01755   -0.02426
        -0.01977    1.34872   -0.03929
        -0.03186   -0.03729    1.20027
    site 44:
         1.21415   -0.02606   -0.02422
        -0.02912    1.31214   -0.03758
        -0.03100   -0.03124    1.19149
    site 45:
         1.21174    0.00746    0.02347
         0.01511    1.30110    0.05082
         0.02131    0.04677    1.20192
    site 46:
         1.10845    0.02716    0.03282
         0.02189    1.33133   -0.02036
         0.02263   -0.01114    1.25389
    site 47:
         1.28113    0.00437   -0.00299
         0.01045    1.32080    0.02940
        -0.00243    0.02999    1.12330
    site 48:
         1.26733    0.00330   -0.04655
         0.00336    1.33237   -0.00505
        -0.05646   -0.00287    1.15341
    site 49:
         1.18689    0.01978    0.01797
         0.01741    1.33841    0.01911
         0.01264    0.01737    1.20587
    site 50:
         1.21228    0.03134    0.01186
         0.03290    1.31641   -0.02495
         0.00930   -0.02106    1.18762
    site 51:
         1.20816    0.02605    0.00727
         0.02828    1.30220   -0.01298
         0.00505    0.00062    1.19677
    site 52:
         2.32760    0.02322   -0.16806
         0.00661    2.53270    0.06641
         0.00433    0.08704    2.41621
    site 53:
         2.49655   -0.03359   -0.17383
         0.04901    2.38098   -0.02118
         0.08997   -0.06305    2.52887
    site 54:
         2.37335   -0.04246    0.10616
        -0.01862    2.52152    0.00051
        -0.07477   -0.01707    2.38237
    site 55:
         2.40857   -0.00775   -0.08258
        -0.01933    2.44657    0.07071
         0.08162    0.07141    2.40786
    site 56:
         2.46518    0.01068    0.05477
        -0.00228    2.43751   -0.00261
        -0.10357    0.00710    2.54698
    site 57:
         2.68096    0.04546    0.08023
        -0.00546    2.43250   -0.01709
        -0.10544    0.01245    2.43081
    site 58:
         2.63146   -0.03044   -0.13674
         0.00390    2.41856    0.01459
         0.09519   -0.03767    2.60527
    site 59:
         2.41171    0.05134    0.10014
        -0.00981    2.44248   -0.03211
        -0.06505    0.00309    2.58414
  Z* charge neutrality: 1.531e-5 e pre-enforcement
```

Its mean ε∞ is 2.6095, and its Born charges differ from the first run's by at most 0.045 e.

The mean of ε∞ is 2.66 ± 0.01. Worked out again, it changes by 0.007 with ε∞ raised by the program's estimate of its error. With the field's response in HSE06 instead it is 2.61, which the error bar leaves out.

The mean static permittivity is 9.20 ± 0.62. Worked out again, it changes by 0.102 with every frequency raised by 0.71%, as the tests moved the first frozen mode, with its noise added in quadrature; by 0.609 with the Born charges raised by the program's estimate of their error; by 0.007 with ε∞ raised by the program's estimate of its error. In quadrature those give 0.617. With the field's response in HSE06 instead it is 9.25, which the error bar leaves out.

The error bars are numerical, and rounded up. They leave out the functional's own error, which is usually the larger, and all effects of temperature.

### Ordering F4-916 (P1)

#### The electrons' response

A steady field polarises the electrons while the nuclei stay where they are. Density-functional perturbation theory gives that response, local fields included, here in r²SCAN in our DFT code, starting from a mesh of 2×2×2 k-points. The cell is the one that was relaxed for the vibrations, in r²SCAN+rVV10, and the axes are its Cartesian ones. The gap in this run is 4.47 eV.

It returned the following, as our script lays it out, with the sites numbered from 0 in the order Cl1, Cl2, Cl3, Cl4, Cl5, Cl6, Cl7, Cl8, Cl9, Cl10, Cl11, Cl12, Cl13, Cl14, Cl15, Cl16, Cl17, Cl18, Cl19, Cl20, Cl21, Cl22, Cl23, Cl24, Cl25, Cl26, Cl27, Cl28, Cl29, Cl30, Cl31, Cl32, Cl33, Cl34, Cl35, Cl36, Ca1, Ca2, Ca3, Ca4, Rb1, Rb2, Rb3, Rb4, Rb5, Rb6, Rb7, Rb8, Rb9, Rb10, Rb11, Rb12, Sr1, Sr2, Sr3, Sr4, Cd1, Cd2, Cd3, Cd4.

```
  ε∞ (high-frequency dielectric tensor):
        2.653951    -0.000143     0.000373
       -0.000143     2.665339    -0.000179
        0.000373    -0.000179     2.648755
  Born effective charges Z* (e; rows j = field, columns β = displacement):
    site 0:
         -0.841369     0.028784    -0.030025
          0.010257    -1.877854     0.018210
         -0.008150     0.058032    -0.926266
    site 1:
         -0.897546    -0.004400     0.017721
         -0.004302    -1.930508    -0.005318
         -0.006468    -0.039359    -0.869020
    site 2:
         -0.901807     0.007584     0.000253
          0.002734    -1.853987    -0.007104
          0.033304    -0.020088    -0.892767
    site 3:
         -0.916017     0.013739    -0.016721
          0.010078    -0.897427    -0.046428
         -0.023208    -0.037180    -1.849320
    site 4:
         -1.894985     0.007165     0.016808
          0.005711    -0.856055    -0.003716
          0.002678    -0.003137    -0.906024
    site 5:
         -1.811023    -0.059846    -0.016919
         -0.072059    -0.898592    -0.001414
         -0.023671    -0.006353    -0.932494
    site 6:
         -0.899450    -0.000848    -0.021669
         -0.001022    -0.869959     0.024700
          0.001049     0.027906    -1.889873
    site 7:
         -2.033595     0.035117    -0.012392
          0.015194    -0.854030     0.001938
         -0.048071     0.005832    -0.850989
    site 8:
         -0.892437    -0.006241     0.004687
         -0.006631    -0.848397    -0.011168
         -0.001378    -0.030321    -1.988926
    site 9:
         -0.878752     0.020011    -0.005921
         -0.000416    -1.941630     0.011188
         -0.003966     0.003140    -0.889910
    site 10:
         -0.851546     0.035277     0.001845
          0.007455    -1.892584    -0.009526
          0.006375    -0.054543    -0.881388
    site 11:
         -0.905799    -0.006814     0.001669
          0.003146    -1.919748     0.027534
         -0.004159     0.073038    -0.873443
    site 12:
         -1.739759    -0.004418     0.045708
          0.000776    -0.981989    -0.001447
          0.047877    -0.000683    -0.889302
    site 13:
         -1.679663     0.036774     0.008413
          0.052191    -0.984721     0.016646
          0.008615     0.012587    -0.949268
    site 14:
         -0.883360     0.003253    -0.049947
          0.005611    -0.939757     0.011943
         -0.031221     0.013370    -1.796162
    site 15:
         -0.876023     0.002437    -0.055465
         -0.000130    -0.928649     0.024720
         -0.040035     0.019315    -1.834865
    site 16:
         -0.914744     0.017365     0.005301
          0.015994    -0.974629     0.029986
          0.014060     0.017287    -1.732561
    site 17:
         -1.821931    -0.006990     0.032625
         -0.006164    -0.930370     0.004327
          0.060181     0.003459    -0.884358
    site 18:
         -0.906774    -0.018306     0.015077
         -0.008694    -1.860211     0.011146
         -0.019848     0.032389    -0.883944
    site 19:
         -0.916822     0.004212    -0.005548
          0.000371    -1.924010    -0.023075
          0.023239    -0.037942    -0.854813
    site 20:
         -0.866125    -0.001007     0.026472
         -0.002026    -1.943843     0.000866
          0.001992    -0.004174    -0.905318
    site 21:
         -0.884287     0.010290     0.016994
          0.015012    -0.884377     0.007874
         -0.008077    -0.001271    -1.940649
    site 22:
         -1.913829    -0.020181    -0.010776
         -0.038413    -0.857391    -0.005158
         -0.045973    -0.011040    -0.932669
    site 23:
         -1.796310     0.035995     0.007938
          0.046053    -0.900941     0.000922
          0.017712     0.001490    -0.923320
    site 24:
         -0.901315    -0.008088     0.023595
         -0.011693    -0.874799    -0.028885
          0.007949    -0.042819    -1.901066
    site 25:
         -2.043194    -0.030632     0.013338
         -0.007917    -0.863055     0.007690
          0.049615     0.007504    -0.871236
    site 26:
         -0.928352    -0.016549     0.024024
         -0.018000    -0.848006    -0.014565
          0.008845    -0.000259    -1.879354
    site 27:
         -0.913468    -0.016309    -0.017169
         -0.002711    -1.847795    -0.007193
         -0.018034     0.007837    -0.898577
    site 28:
         -0.885815    -0.020960     0.021505
         -0.004588    -1.859342    -0.020726
          0.016563    -0.028221    -0.914761
    site 29:
         -0.895959     0.015348    -0.009345
         -0.001431    -1.945834    -0.001229
         -0.007074     0.003571    -0.849425
    site 30:
         -1.763445    -0.013233    -0.009224
         -0.014820    -0.992758     0.002238
         -0.012614    -0.004836    -0.893777
    site 31:
         -1.708015    -0.030284    -0.002852
         -0.044148    -0.956466     0.011152
         -0.006784     0.011593    -0.950889
    site 32:
         -0.925906    -0.000172    -0.011764
         -0.002456    -0.958762    -0.000820
         -0.011049     0.005344    -1.732083
    site 33:
         -0.951954     0.007678    -0.014840
          0.007858    -0.969067    -0.007172
         -0.019537    -0.007677    -1.704343
    site 34:
         -0.885794    -0.001228    -0.023485
          0.003181    -0.986310    -0.014113
         -0.018561    -0.004864    -1.769254
    site 35:
         -1.849008     0.013731     0.016216
          0.018054    -0.913873     0.003130
          0.052561     0.007086    -0.881980
    site 36:
          2.361207     0.010720     0.100584
         -0.012310     2.413129    -0.019793
         -0.088582    -0.044342     2.451890
    site 37:
          2.341662    -0.028299    -0.102653
          0.008970     2.420761    -0.001819
          0.104054     0.036396     2.504815
    site 38:
          2.493310    -0.051524    -0.119176
          0.025969     2.352205    -0.049233
          0.110365    -0.015091     2.440913
    site 39:
          2.358457     0.027187    -0.089556
          0.026666     2.493853     0.004946
          0.100067     0.025305     2.344784
    site 40:
          1.271274     0.013633     0.025968
          0.017500     1.313146     0.043011
          0.034772     0.058254     1.132958
    site 41:
          1.125937    -0.001272    -0.021775
         -0.004447     1.298970    -0.022617
         -0.018829    -0.020503     1.280803
    site 42:
          1.114600     0.007082     0.019471
          0.009279     1.321228    -0.005569
          0.017721    -0.006947     1.238298
    site 43:
          1.201481    -0.024041     0.020655
         -0.027087     1.286494     0.016779
          0.017088     0.016448     1.184004
    site 44:
          1.191210     0.007233     0.018855
          0.003537     1.311115     0.048741
          0.017764     0.050773     1.195802
    site 45:
          1.188670     0.022612    -0.015172
          0.020516     1.316645    -0.056185
         -0.013291    -0.063639     1.185784
    site 46:
          1.136269    -0.021993    -0.022114
         -0.018320     1.296278     0.039477
         -0.025128     0.035513     1.263076
    site 47:
          1.257067     0.003605     0.001028
          0.000310     1.311029    -0.045136
          0.002365    -0.060475     1.146638
    site 48:
          1.256200    -0.001003    -0.015637
         -0.007042     1.307666    -0.021364
         -0.024174    -0.027353     1.114607
    site 49:
          1.204226     0.027093    -0.004211
          0.031506     1.296144    -0.004835
         -0.001831     0.008065     1.188042
    site 50:
          1.175712    -0.028316    -0.028759
         -0.026947     1.310430     0.002238
         -0.028803     0.004748     1.208817
    site 51:
          1.194444    -0.012687     0.017902
         -0.017879     1.314797    -0.030785
          0.020191    -0.036815     1.181324
    site 52:
          2.383739     0.025012    -0.103664
          0.021912     2.439578     0.057921
          0.087920     0.038736     2.408394
    site 53:
          2.397559    -0.020414     0.079764
         -0.008271     2.503714    -0.019109
         -0.144765    -0.005563     2.403501
    site 54:
          2.301273    -0.014043     0.193048
          0.008129     2.454555     0.016338
         -0.019921     0.028837     2.513273
    site 55:
          2.541966    -0.005776     0.074539
          0.005131     2.402614     0.038514
         -0.173833     0.045567     2.339168
    site 56:
          2.609950    -0.016423    -0.094003
         -0.000501     2.395928    -0.016232
          0.097249    -0.018578     2.468116
    site 57:
          2.413966     0.018145    -0.080387
          0.001435     2.416760    -0.014216
          0.084273    -0.023567     2.408507
    site 58:
          2.420451     0.012869     0.079417
         -0.026760     2.382954    -0.005055
         -0.057898    -0.015981     2.535479
    site 59:
          2.635546     0.022344     0.079749
         -0.003347     2.407731     0.036830
         -0.091510     0.014196     2.385403
  Z* charge neutrality: 0.01549663 e pre-enforcement
  ε∞ is read to err by 0.001543, Z* by 0.004681 e
```

This build chooses its own k-points for the field. Its relative estimates, times the values, put the error of ε∞ at 0.00154 and that of the charges at 0.00468 e.

The principal values of the electronic permittivity ε∞ are 2.649, 2.654 and 2.665, with a mean of 2.656. Their square roots, 1.627, 1.629 and 1.633, are the refractive indices well below the gap and above the vibrations.

#### Born charges

A Born charge Z*(αβ) is the dipole along α that appears for each Å that the atom moves along β, which is also the force along β in a field along α. The charges have to sum to zero over the cell. Our DFT code's raw ones missed that by 0.015 e, which it took off itself. The printed tensors come to the following in e, for one atom of each site:

| Site | Atoms | Mean | Principal values of the symmetric part |
| --- | --- | --- | --- |
| Cl1 | 1 | -1.215 | -1.88 -0.93 -0.84 |
| Cl2 | 1 | -1.232 | -1.93 -0.90 -0.87 |
| Cl3 | 1 | -1.216 | -1.85 -0.91 -0.88 |
| Cl4 | 1 | -1.221 | -1.85 -0.92 -0.89 |
| Cl5 | 1 | -1.219 | -1.90 -0.91 -0.86 |
| Cl6 | 1 | -1.214 | -1.82 -0.93 -0.89 |
| Cl7 | 1 | -1.220 | -1.89 -0.90 -0.87 |
| Cl8 | 1 | -1.246 | -2.03 -0.86 -0.85 |
| Cl9 | 1 | -1.243 | -1.99 -0.89 -0.85 |
| Cl10 | 1 | -1.237 | -1.94 -0.89 -0.88 |
| Cl11 | 1 | -1.209 | -1.89 -0.88 -0.85 |
| Cl12 | 1 | -1.233 | -1.92 -0.91 -0.87 |
| Cl13 | 1 | -1.204 | -1.74 -0.98 -0.89 |
| Cl14 | 1 | -1.205 | -1.68 -0.99 -0.94 |
| Cl15 | 1 | -1.206 | -1.80 -0.94 -0.88 |
| Cl16 | 1 | -1.213 | -1.84 -0.93 -0.87 |
| Cl17 | 1 | -1.207 | -1.73 -0.98 -0.91 |
| Cl18 | 1 | -1.212 | -1.82 -0.93 -0.88 |
| Cl19 | 1 | -1.217 | -1.86 -0.91 -0.88 |
| Cl20 | 1 | -1.232 | -1.92 -0.92 -0.85 |
| Cl21 | 1 | -1.238 | -1.94 -0.91 -0.86 |
| Cl22 | 1 | -1.236 | -1.94 -0.90 -0.87 |
| Cl23 | 1 | -1.235 | -1.92 -0.93 -0.86 |
| Cl24 | 1 | -1.207 | -1.80 -0.92 -0.90 |
| Cl25 | 1 | -1.226 | -1.90 -0.90 -0.87 |
| Cl26 | 1 | -1.259 | -2.04 -0.87 -0.86 |
| Cl27 | 1 | -1.219 | -1.88 -0.93 -0.84 |
| Cl28 | 1 | -1.220 | -1.85 -0.93 -0.89 |
| Cl29 | 1 | -1.220 | -1.86 -0.92 -0.88 |
| Cl30 | 1 | -1.230 | -1.95 -0.90 -0.85 |
| Cl31 | 1 | -1.217 | -1.76 -0.99 -0.89 |
| Cl32 | 1 | -1.205 | -1.71 -0.96 -0.94 |
| Cl33 | 1 | -1.206 | -1.73 -0.96 -0.93 |
| Cl34 | 1 | -1.208 | -1.70 -0.97 -0.95 |
| Cl35 | 1 | -1.214 | -1.77 -0.99 -0.89 |
| Cl36 | 1 | -1.215 | -1.85 -0.91 -0.88 |
| Ca1 | 1 | 2.409 | 2.36 2.40 2.47 |
| Ca2 | 1 | 2.422 | 2.34 2.42 2.51 |
| Ca3 | 1 | 2.429 | 2.34 2.45 2.49 |
| Ca4 | 1 | 2.399 | 2.34 2.35 2.50 |
| Rb1 | 1 | 1.239 | 1.12 1.27 1.33 |
| Rb2 | 1 | 1.235 | 1.12 1.27 1.31 |
| Rb3 | 1 | 1.225 | 1.11 1.24 1.32 |
| Rb4 | 1 | 1.224 | 1.17 1.21 1.29 |
| Rb5 | 1 | 1.233 | 1.17 1.20 1.33 |
| Rb6 | 1 | 1.230 | 1.16 1.19 1.34 |
| Rb7 | 1 | 1.232 | 1.13 1.24 1.33 |
| Rb8 | 1 | 1.238 | 1.13 1.26 1.33 |
| Rb9 | 1 | 1.226 | 1.11 1.26 1.31 |
| Rb10 | 1 | 1.229 | 1.19 1.20 1.30 |
| Rb11 | 1 | 1.232 | 1.16 1.22 1.32 |
| Rb12 | 1 | 1.230 | 1.16 1.20 1.33 |
| Sr1 | 1 | 2.411 | 2.36 2.40 2.48 |
| Sr2 | 1 | 2.435 | 2.37 2.43 2.51 |
| Sr3 | 1 | 2.423 | 2.27 2.45 2.55 |
| Sr4 | 1 | 2.428 | 2.31 2.42 2.55 |
| Cd1 | 1 | 2.491 | 2.39 2.47 2.61 |
| Cd2 | 1 | 2.413 | 2.39 2.41 2.43 |
| Cd3 | 1 | 2.446 | 2.38 2.42 2.54 |
| Cd4 | 1 | 2.476 | 2.37 2.42 2.64 |

The mean Born charges are -1.22 on Cl (nominally -1), +2.41 on Ca (nominally +2), +1.23 on Rb (nominally +1), +2.42 on Sr (nominally +2) and +2.46 on Cd (nominally +2). A Born charge differs from the ion's own charge because electrons shift along the bonds as their lengths change. The nominal charges are only those assumed for the formula, and needn't be the ions' own.

#### The lattice's part

In a slow field the ions move too, along the modes that were calculated for the vibrations at Γ. A mode with the mass-weighted eigenvector e has the dipole p(α) = Σ Z*(αβ) e(β)/√m, summed over the atoms, and adds 4π(e²/4πε₀) p(α) p(β)/(V ω²) to the permittivity, where e²/4πε₀ = 14.400 eV Å.

For the mode that adds most, at 17 cm⁻¹ (A), |p|² is 0.01234 e²/amu, ω² is 0.00101 eV/Å²/amu and V is 1795.78 Å³. So it adds 4π × 14.400 × 0.01234/(1795.78 × 0.00101) = 1.236 to the trace, or 0.412 to the mean. All the real modes that carry a dipole follow.

| cm⁻¹ | Symmetry | Dipole p (e/√amu) | Δε xx | yy | zz | yz | xz | xy | Mean |
| --- | --- | --- | --- | --- | --- | --- | --- | --- | --- |
| 12.7 | A | 0.0682 0.0055 0.0481 | 0.784 | 0.005 | 0.391 | 0.045 | 0.554 | 0.063 | 0.393 |
| 13.5 | A | 0.0417 -0.0086 -0.0114 | 0.263 | 0.011 | 0.020 | 0.015 | -0.072 | -0.054 | 0.098 |
| 16.5 | A | -0.1104 0.0057 -0.0108 | 1.221 | 0.003 | 0.012 | -0.006 | 0.120 | -0.063 | 0.412 |
| 17.5 | A | 0.0064 0.0097 0.0294 | 0.004 | 0.008 | 0.078 | 0.026 | 0.017 | 0.006 | 0.030 |
| 20.8 | A | 0.0079 0.0033 -0.0447 | 0.004 | 0.001 | 0.126 | -0.009 | -0.022 | 0.002 | 0.044 |
| 22.3 | A | 0.0537 -0.0031 -0.0578 | 0.159 | 0.001 | 0.185 | 0.010 | -0.171 | -0.009 | 0.115 |
| 22.8 | A | -0.0012 -0.0142 -0.0772 | 0.000 | 0.011 | 0.314 | 0.058 | 0.005 | 0.001 | 0.108 |
| 24.8 | A | -0.0283 0.0019 0.0209 | 0.036 | 0.000 | 0.019 | 0.002 | -0.026 | -0.002 | 0.018 |
| 27.7 | A | -0.0374 -0.0018 -0.0092 | 0.050 | 0.000 | 0.003 | 0.001 | 0.012 | 0.002 | 0.018 |
| 28.8 | A | -0.0088 0.0025 0.0776 | 0.003 | 0.000 | 0.199 | 0.007 | -0.023 | -0.001 | 0.067 |
| 30.1 | A | -0.0241 -0.0063 -0.0320 | 0.018 | 0.001 | 0.031 | 0.006 | 0.023 | 0.005 | 0.017 |
| 30.9 | A | 0.1036 -0.0124 -0.0940 | 0.307 | 0.004 | 0.253 | 0.033 | -0.279 | -0.037 | 0.188 |
| 31.5 | A | 0.0309 -0.0106 0.1655 | 0.026 | 0.003 | 0.756 | -0.048 | 0.141 | -0.009 | 0.262 |
| 32.4 | A | 0.0212 0.0009 -0.0957 | 0.012 | 0.000 | 0.238 | -0.002 | -0.053 | 0.001 | 0.083 |
| 33.6 | A | -0.0077 0.0084 -0.1732 | 0.001 | 0.002 | 0.726 | -0.035 | 0.032 | -0.002 | 0.243 |
| 34.6 | A | -0.0850 0.0032 -0.0459 | 0.165 | 0.000 | 0.048 | -0.003 | 0.089 | -0.006 | 0.071 |
| 35.7 | A | -0.1115 -0.0089 0.0279 | 0.267 | 0.002 | 0.017 | -0.005 | -0.067 | 0.021 | 0.095 |
| 36.3 | A | 0.0278 -0.0020 -0.0356 | 0.016 | 0.000 | 0.026 | 0.001 | -0.021 | -0.001 | 0.014 |
| 37.5 | A | 0.0964 -0.0070 0.0514 | 0.181 | 0.001 | 0.052 | -0.007 | 0.097 | -0.013 | 0.078 |
| 39.7 | A | 0.0024 -0.0025 -0.0499 | 0.000 | 0.000 | 0.043 | 0.002 | -0.002 | 0.000 | 0.015 |
| 40.9 | A | 0.0234 0.0106 -0.0832 | 0.009 | 0.002 | 0.114 | -0.014 | -0.032 | 0.004 | 0.041 |
| 42.0 | A | -0.0439 -0.0263 -0.0684 | 0.030 | 0.011 | 0.073 | 0.028 | 0.047 | 0.018 | 0.038 |
| 42.3 | A | 0.0393 0.0277 -0.0023 | 0.024 | 0.012 | 0.000 | -0.001 | -0.001 | 0.017 | 0.012 |
| 43.6 | A | -0.0031 -0.0021 -0.1063 | 0.000 | 0.000 | 0.163 | 0.003 | 0.005 | 0.000 | 0.054 |
| 44.9 | A | -0.0079 0.0143 0.0265 | 0.001 | 0.003 | 0.010 | 0.005 | -0.003 | -0.002 | 0.004 |
| 45.4 | A | 0.0475 -0.0001 -0.0145 | 0.030 | 0.000 | 0.003 | 0.000 | -0.009 | 0.000 | 0.011 |
| 46.2 | A | -0.0428 -0.0021 -0.1024 | 0.024 | 0.000 | 0.134 | 0.003 | 0.056 | 0.001 | 0.053 |
| 48.0 | A | -0.0717 -0.0024 -0.1276 | 0.061 | 0.000 | 0.194 | 0.004 | 0.109 | 0.002 | 0.085 |
| 48.4 | A | -0.0001 -0.0015 0.0677 | 0.000 | 0.000 | 0.054 | -0.001 | 0.000 | 0.000 | 0.018 |
| 48.7 | A | 0.2291 -0.0037 -0.0400 | 0.606 | 0.000 | 0.018 | 0.002 | -0.106 | -0.010 | 0.208 |
| 49.1 | A | -0.0327 0.0115 -0.0163 | 0.012 | 0.002 | 0.003 | -0.002 | 0.006 | -0.004 | 0.006 |
| 49.9 | A | -0.0395 0.0357 -0.0136 | 0.017 | 0.014 | 0.002 | -0.005 | 0.006 | -0.016 | 0.011 |
| 51.1 | A | -0.1804 0.0221 -0.0397 | 0.341 | 0.005 | 0.017 | -0.009 | 0.075 | -0.042 | 0.121 |
| 52.0 | A | -0.0794 0.0046 0.0769 | 0.064 | 0.000 | 0.060 | 0.004 | -0.062 | -0.004 | 0.041 |
| 52.4 | A | -0.0045 0.0304 0.0245 | 0.000 | 0.009 | 0.006 | 0.007 | -0.001 | -0.001 | 0.005 |
| 53.2 | A | 0.0607 0.0192 0.0412 | 0.036 | 0.004 | 0.016 | 0.008 | 0.024 | 0.011 | 0.019 |
| 53.9 | A | -0.1155 -0.0101 0.1275 | 0.126 | 0.001 | 0.153 | -0.012 | -0.139 | 0.011 | 0.093 |
| 54.6 | A | -0.0261 -0.0166 0.0551 | 0.006 | 0.003 | 0.028 | -0.008 | -0.013 | 0.004 | 0.012 |
| 55.0 | A | -0.0681 -0.0186 -0.0591 | 0.042 | 0.003 | 0.032 | 0.010 | 0.036 | 0.011 | 0.026 |
| 56.0 | A | -0.0359 -0.0053 0.0598 | 0.011 | 0.000 | 0.031 | -0.003 | -0.019 | 0.002 | 0.014 |
| 56.5 | A | 0.0610 0.0167 0.1425 | 0.032 | 0.002 | 0.174 | 0.020 | 0.075 | 0.009 | 0.069 |
| 57.6 | A | 0.1136 -0.0073 0.0677 | 0.106 | 0.000 | 0.038 | -0.004 | 0.063 | -0.007 | 0.048 |
| 58.0 | A | -0.0249 0.0109 0.1856 | 0.005 | 0.001 | 0.280 | 0.016 | -0.038 | -0.002 | 0.095 |
| 58.2 | A | -0.0254 0.0147 -0.0276 | 0.005 | 0.002 | 0.006 | -0.003 | 0.006 | -0.003 | 0.004 |
| 58.8 | A | -0.1199 0.0481 0.0219 | 0.114 | 0.018 | 0.004 | 0.008 | -0.021 | -0.046 | 0.045 |
| 59.0 | A | -0.1498 -0.0190 0.0072 | 0.177 | 0.003 | 0.000 | -0.001 | -0.008 | 0.022 | 0.060 |
| 60.7 | A | -0.0800 -0.0035 0.0493 | 0.048 | 0.000 | 0.018 | -0.001 | -0.029 | 0.002 | 0.022 |
| 60.7 | A | 0.0127 -0.0256 0.0551 | 0.001 | 0.005 | 0.023 | -0.010 | 0.005 | -0.002 | 0.010 |
| 61.5 | A | 0.0021 -0.0278 -0.0306 | 0.000 | 0.006 | 0.007 | 0.006 | 0.000 | 0.000 | 0.004 |
| 62.2 | A | -0.0964 -0.0151 0.1538 | 0.066 | 0.002 | 0.167 | -0.016 | -0.105 | 0.010 | 0.078 |
| 63.0 | A | -0.1400 -0.0148 -0.0506 | 0.135 | 0.002 | 0.018 | 0.005 | 0.049 | 0.014 | 0.051 |
| 65.6 | A | -0.0761 0.0186 -0.0241 | 0.037 | 0.002 | 0.004 | -0.003 | 0.012 | -0.009 | 0.014 |
| 67.0 | A | 0.2274 -0.0324 0.0089 | 0.316 | 0.006 | 0.000 | -0.002 | 0.012 | -0.045 | 0.108 |
| 68.1 | A | -0.0313 -0.0135 0.0642 | 0.006 | 0.001 | 0.024 | -0.005 | -0.012 | 0.003 | 0.010 |
| 69.4 | A | 0.0637 0.0182 0.0133 | 0.023 | 0.002 | 0.001 | 0.001 | 0.005 | 0.007 | 0.009 |
| 71.0 | A | -0.1347 0.0184 0.0477 | 0.099 | 0.002 | 0.012 | 0.005 | -0.035 | -0.013 | 0.038 |
| 71.8 | A | 0.0153 -0.0437 0.0245 | 0.001 | 0.010 | 0.003 | -0.006 | 0.002 | -0.004 | 0.005 |
| 72.8 | A | 0.0589 0.0676 -0.0145 | 0.018 | 0.024 | 0.001 | -0.005 | -0.004 | 0.021 | 0.014 |
| 73.6 | A | -0.0436 0.0109 0.0379 | 0.010 | 0.001 | 0.007 | 0.002 | -0.008 | -0.002 | 0.006 |
| 74.6 | A | 0.0454 -0.0068 0.0489 | 0.010 | 0.000 | 0.012 | -0.002 | 0.011 | -0.002 | 0.007 |
| 75.4 | A | -0.0408 0.0312 0.0408 | 0.008 | 0.005 | 0.008 | 0.006 | -0.008 | -0.006 | 0.007 |
| 77.0 | A | -0.1093 -0.0023 0.0235 | 0.055 | 0.000 | 0.003 | 0.000 | -0.012 | 0.001 | 0.019 |
| 77.6 | A | 0.1754 0.0248 -0.2730 | 0.140 | 0.003 | 0.339 | -0.031 | -0.218 | 0.020 | 0.161 |
| 78.3 | A | -0.2535 -0.0045 -0.1013 | 0.288 | 0.000 | 0.046 | 0.002 | 0.115 | 0.005 | 0.111 |
| 79.7 | A | 0.0618 -0.0107 0.0670 | 0.016 | 0.000 | 0.019 | -0.003 | 0.018 | -0.003 | 0.012 |
| 79.8 | A | 0.0509 0.0500 0.1487 | 0.011 | 0.011 | 0.095 | 0.032 | 0.033 | 0.011 | 0.039 |
| 81.7 | A | 0.1747 -0.0304 -0.0119 | 0.125 | 0.004 | 0.001 | 0.001 | -0.009 | -0.022 | 0.043 |
| 82.0 | A | -0.0198 -0.0959 -0.0549 | 0.002 | 0.038 | 0.012 | 0.021 | 0.004 | 0.008 | 0.017 |
| 84.5 | A | -0.0821 0.0023 -0.1296 | 0.026 | 0.000 | 0.064 | -0.001 | 0.041 | -0.001 | 0.030 |
| 85.0 | A | -0.0581 -0.0235 -0.0012 | 0.013 | 0.002 | 0.000 | 0.000 | 0.000 | 0.005 | 0.005 |
| 86.1 | A | -0.1088 -0.0160 -0.1673 | 0.044 | 0.001 | 0.103 | 0.010 | 0.067 | 0.006 | 0.049 |
| 87.2 | A | 0.1352 0.0480 -0.1131 | 0.066 | 0.008 | 0.046 | -0.020 | -0.055 | 0.023 | 0.040 |
| 88.2 | A | 0.0040 -0.0782 0.2826 | 0.000 | 0.022 | 0.281 | -0.078 | 0.004 | -0.001 | 0.101 |
| 88.5 | A | -0.1762 0.0552 0.0514 | 0.109 | 0.011 | 0.009 | 0.010 | -0.032 | -0.034 | 0.043 |
| 88.9 | A | 0.0740 0.0178 -0.1633 | 0.019 | 0.001 | 0.092 | -0.010 | -0.042 | 0.005 | 0.037 |
| 89.6 | A | -0.1084 0.0770 -0.0873 | 0.040 | 0.020 | 0.026 | -0.023 | 0.032 | -0.028 | 0.029 |
| 91.6 | A | -0.1683 -0.0601 0.0562 | 0.092 | 0.012 | 0.010 | -0.011 | -0.031 | 0.033 | 0.038 |
| 93.0 | A | -0.0864 0.0168 -0.2527 | 0.024 | 0.001 | 0.202 | -0.013 | 0.069 | -0.005 | 0.076 |
| 93.5 | A | 0.1795 0.3503 -0.0806 | 0.101 | 0.385 | 0.020 | -0.088 | -0.045 | 0.197 | 0.169 |
| 94.2 | A | 0.1150 0.0186 0.1253 | 0.041 | 0.001 | 0.048 | 0.007 | 0.044 | 0.007 | 0.030 |
| 94.4 | A | 0.0267 -0.1385 0.0364 | 0.002 | 0.059 | 0.004 | -0.016 | 0.003 | -0.011 | 0.022 |
| 95.9 | A | 0.2353 -0.0248 0.0575 | 0.165 | 0.002 | 0.010 | -0.004 | 0.040 | -0.017 | 0.059 |
| 97.0 | A | 0.0367 0.0047 0.0039 | 0.004 | 0.000 | 0.000 | 0.000 | 0.000 | 0.001 | 0.001 |
| 97.5 | A | -0.0306 -0.0281 -0.2974 | 0.003 | 0.002 | 0.255 | 0.024 | 0.026 | 0.002 | 0.087 |
| 98.0 | A | -0.1114 -0.0969 -0.1278 | 0.035 | 0.027 | 0.047 | 0.035 | 0.041 | 0.031 | 0.036 |
| 98.5 | A | -0.1143 0.0600 0.1992 | 0.037 | 0.010 | 0.112 | 0.034 | -0.064 | -0.019 | 0.053 |
| 99.6 | A | -0.0802 0.0646 -0.0833 | 0.018 | 0.012 | 0.019 | -0.015 | 0.018 | -0.014 | 0.016 |
| 100.5 | A | -0.1424 0.4385 -0.0902 | 0.055 | 0.521 | 0.022 | -0.107 | 0.035 | -0.169 | 0.199 |
| 102.0 | A | 0.1248 -0.4049 -0.0999 | 0.041 | 0.431 | 0.026 | 0.106 | -0.033 | -0.133 | 0.166 |
| 102.8 | A | -0.0642 0.0443 0.0656 | 0.011 | 0.005 | 0.011 | 0.008 | -0.011 | -0.007 | 0.009 |
| 103.1 | A | 0.1248 0.1096 -0.1879 | 0.040 | 0.031 | 0.091 | -0.053 | -0.060 | 0.035 | 0.054 |
| 104.2 | A | -0.0225 0.0994 0.0914 | 0.001 | 0.025 | 0.021 | 0.023 | -0.005 | -0.006 | 0.016 |
| 105.2 | A | 0.0109 0.1897 0.0645 | 0.000 | 0.089 | 0.010 | 0.030 | 0.002 | 0.005 | 0.033 |
| 105.7 | A | 0.2256 -0.0495 -0.0254 | 0.125 | 0.006 | 0.002 | 0.003 | -0.014 | -0.027 | 0.044 |
| 106.1 | A | -0.1222 -0.2238 -0.0826 | 0.036 | 0.122 | 0.017 | 0.045 | 0.025 | 0.067 | 0.058 |
| 106.9 | A | -0.1871 0.0743 0.0170 | 0.084 | 0.013 | 0.001 | 0.003 | -0.008 | -0.033 | 0.033 |
| 107.7 | A | 0.0879 0.3090 0.0276 | 0.018 | 0.226 | 0.002 | 0.020 | 0.006 | 0.064 | 0.082 |
| 109.0 | A | 0.1231 0.2217 0.0704 | 0.035 | 0.113 | 0.011 | 0.036 | 0.020 | 0.063 | 0.053 |
| 109.7 | A | 0.0558 0.0341 -0.0235 | 0.007 | 0.003 | 0.001 | -0.002 | -0.003 | 0.004 | 0.004 |
| 110.0 | A | 0.0891 0.0252 0.0680 | 0.018 | 0.001 | 0.010 | 0.004 | 0.014 | 0.005 | 0.010 |
| 111.1 | A | -0.0023 0.3477 -0.0262 | 0.000 | 0.268 | 0.002 | -0.020 | 0.000 | -0.002 | 0.090 |
| 111.4 | A | 0.0373 -0.0829 -0.0471 | 0.003 | 0.015 | 0.005 | 0.009 | -0.004 | -0.007 | 0.008 |
| 112.1 | A | 0.1216 -0.3423 0.0375 | 0.032 | 0.255 | 0.003 | -0.028 | 0.010 | -0.091 | 0.097 |
| 113.2 | A | -0.0139 -0.1383 -0.0587 | 0.000 | 0.041 | 0.007 | 0.017 | 0.002 | 0.004 | 0.016 |
| 113.6 | A | -0.0377 0.0932 -0.0139 | 0.003 | 0.018 | 0.000 | -0.003 | 0.001 | -0.007 | 0.007 |
| 114.9 | A | 0.1234 0.2635 0.0381 | 0.032 | 0.144 | 0.003 | 0.021 | 0.010 | 0.068 | 0.060 |
| 115.0 | A | 0.2166 0.0838 0.0714 | 0.097 | 0.015 | 0.011 | 0.012 | 0.032 | 0.038 | 0.041 |
| 116.8 | A | 0.1183 -0.0457 -0.1293 | 0.028 | 0.004 | 0.034 | 0.012 | -0.031 | -0.011 | 0.022 |
| 117.1 | A | -0.0058 0.1774 -0.0435 | 0.000 | 0.063 | 0.004 | -0.015 | 0.001 | -0.002 | 0.022 |
| 119.0 | A | -0.0019 0.0005 0.0158 | 0.000 | 0.000 | 0.000 | 0.000 | 0.000 | 0.000 | 0.000 |
| 120.1 | A | 0.0417 0.0037 -0.0053 | 0.003 | 0.000 | 0.000 | 0.000 | 0.000 | 0.000 | 0.001 |
| 120.2 | A | -0.0680 0.0838 -0.0805 | 0.009 | 0.013 | 0.012 | -0.013 | 0.010 | -0.011 | 0.011 |
| 120.4 | A | 0.0155 -0.0400 0.1840 | 0.000 | 0.003 | 0.064 | -0.014 | 0.005 | -0.001 | 0.023 |
| 121.8 | A | 0.0671 0.0550 -0.1463 | 0.008 | 0.006 | 0.040 | -0.015 | -0.018 | 0.007 | 0.018 |
| 123.1 | A | 0.0095 -0.0678 -0.0537 | 0.000 | 0.008 | 0.005 | 0.007 | -0.001 | -0.001 | 0.005 |
| 124.4 | A | 0.0443 0.0571 0.0199 | 0.003 | 0.006 | 0.001 | 0.002 | 0.002 | 0.004 | 0.003 |
| 125.0 | A | -0.0340 -0.0515 0.0439 | 0.002 | 0.005 | 0.003 | -0.004 | -0.003 | 0.003 | 0.003 |
| 126.4 | A | 0.0492 0.0481 -0.0580 | 0.004 | 0.004 | 0.006 | -0.005 | -0.005 | 0.004 | 0.005 |
| 126.9 | A | -0.0639 0.0109 -0.0629 | 0.007 | 0.000 | 0.007 | -0.001 | 0.007 | -0.001 | 0.005 |
| 127.9 | A | -0.0612 -0.0004 0.0642 | 0.006 | 0.000 | 0.007 | 0.000 | -0.007 | 0.000 | 0.004 |
| 129.0 | A | -0.0093 -0.1410 0.0187 | 0.000 | 0.033 | 0.001 | -0.004 | 0.000 | 0.002 | 0.011 |
| 129.8 | A | 0.0020 -0.1351 -0.0677 | 0.000 | 0.030 | 0.007 | 0.015 | 0.000 | 0.000 | 0.012 |
| 131.4 | A | 0.0102 -0.0439 -0.0508 | 0.000 | 0.003 | 0.004 | 0.004 | -0.001 | -0.001 | 0.002 |
| 134.2 | A | 0.0111 0.0153 0.0358 | 0.000 | 0.000 | 0.002 | 0.001 | 0.001 | 0.000 | 0.001 |
| 138.0 | A | 0.0246 -0.0443 -0.1467 | 0.001 | 0.003 | 0.031 | 0.009 | -0.005 | -0.002 | 0.012 |
| 147.6 | A | -0.0818 0.0056 0.0325 | 0.008 | 0.000 | 0.001 | 0.000 | -0.003 | -0.001 | 0.003 |
| 151.3 | A | 0.0181 -0.0039 -0.0024 | 0.000 | 0.000 | 0.000 | 0.000 | 0.000 | 0.000 | 0.000 |
| 152.3 | A | -0.0189 0.0068 -0.0126 | 0.000 | 0.000 | 0.000 | 0.000 | 0.000 | 0.000 | 0.000 |
| 161.2 | A | -0.1173 0.0374 -0.1759 | 0.015 | 0.001 | 0.033 | -0.007 | 0.022 | -0.005 | 0.016 |
| 162.4 | A | 0.1225 0.0077 -0.1687 | 0.016 | 0.000 | 0.030 | -0.001 | -0.021 | 0.001 | 0.015 |
| 166.5 | A | -0.0141 -0.0482 0.0290 | 0.000 | 0.002 | 0.001 | -0.001 | 0.000 | 0.001 | 0.001 |
| 170.1 | A | 0.1523 -0.0057 0.0458 | 0.022 | 0.000 | 0.002 | 0.000 | 0.007 | -0.001 | 0.008 |
| 171.5 | A | 0.0403 0.0895 0.0093 | 0.002 | 0.007 | 0.000 | 0.001 | 0.000 | 0.003 | 0.003 |
| 174.6 | A | -0.1169 0.0372 0.0397 | 0.012 | 0.001 | 0.001 | 0.001 | -0.004 | -0.004 | 0.005 |
| 182.6 | A | 0.0015 -0.0589 -0.0800 | 0.000 | 0.003 | 0.005 | 0.004 | 0.000 | 0.000 | 0.003 |
| 184.8 | A | -0.0115 -0.0718 -0.0202 | 0.000 | 0.004 | 0.000 | 0.001 | 0.000 | 0.001 | 0.002 |
| 188.9 | A | -0.0972 0.0384 -0.0053 | 0.007 | 0.001 | 0.000 | 0.000 | 0.000 | -0.003 | 0.003 |
| 189.3 | A | 0.0792 0.0958 0.0098 | 0.005 | 0.007 | 0.000 | 0.001 | 0.001 | 0.006 | 0.004 |
| 190.0 | A | 0.1010 -0.0866 0.0847 | 0.008 | 0.006 | 0.005 | -0.006 | 0.006 | -0.007 | 0.006 |
| 192.4 | A | -0.1654 0.0064 0.1559 | 0.020 | 0.000 | 0.018 | 0.001 | -0.019 | -0.001 | 0.013 |
| 193.0 | A | 0.0258 0.0721 0.0500 | 0.000 | 0.004 | 0.002 | 0.003 | 0.001 | 0.001 | 0.002 |
| 200.6 | A | -0.0382 0.0096 -0.0913 | 0.001 | 0.000 | 0.006 | -0.001 | 0.002 | 0.000 | 0.002 |
| 204.7 | A | -0.0203 0.0085 0.0334 | 0.000 | 0.000 | 0.001 | 0.000 | 0.000 | 0.000 | 0.000 |
| 209.0 | A | 0.1190 0.0182 0.0955 | 0.009 | 0.000 | 0.006 | 0.001 | 0.007 | 0.001 | 0.005 |
| 210.4 | A | 0.0144 -0.0180 0.0536 | 0.000 | 0.000 | 0.002 | -0.001 | 0.000 | 0.000 | 0.001 |
| 216.8 | A | 0.3873 -0.0517 0.0523 | 0.087 | 0.002 | 0.002 | -0.002 | 0.012 | -0.012 | 0.030 |
| 218.1 | A | 0.1849 0.0351 -0.0883 | 0.020 | 0.001 | 0.004 | -0.002 | -0.009 | 0.004 | 0.008 |
| 222.8 | A | 0.0259 -0.0852 0.1434 | 0.000 | 0.004 | 0.011 | -0.007 | 0.002 | -0.001 | 0.005 |
| 228.0 | A | 0.0376 -0.0045 -0.0353 | 0.001 | 0.000 | 0.001 | 0.000 | -0.001 | 0.000 | 0.000 |
| 230.2 | A | 0.0234 0.1568 0.0673 | 0.000 | 0.013 | 0.002 | 0.005 | 0.001 | 0.002 | 0.005 |
| 230.7 | A | -0.0446 0.0082 -0.2549 | 0.001 | 0.000 | 0.033 | -0.001 | 0.006 | 0.000 | 0.011 |
| 235.0 | A | 0.1729 0.5457 -0.0771 | 0.015 | 0.148 | 0.003 | -0.021 | -0.007 | 0.047 | 0.055 |
| 235.5 | A | -0.3690 0.3488 0.0618 | 0.067 | 0.060 | 0.002 | 0.011 | -0.011 | -0.064 | 0.043 |
| 236.3 | A | 0.2057 0.2127 0.0674 | 0.021 | 0.022 | 0.002 | 0.007 | 0.007 | 0.021 | 0.015 |
| 240.3 | A | 0.0428 -0.1860 0.0369 | 0.001 | 0.016 | 0.001 | -0.003 | 0.001 | -0.004 | 0.006 |
| 243.8 | A | -0.0081 -0.1535 -0.0996 | 0.000 | 0.011 | 0.005 | 0.007 | 0.000 | 0.001 | 0.005 |
| 247.1 | A | 0.2304 -0.0793 0.5264 | 0.024 | 0.003 | 0.124 | -0.019 | 0.054 | -0.008 | 0.050 |
| 248.2 | A | -0.0213 -0.0549 0.3991 | 0.000 | 0.001 | 0.071 | -0.010 | -0.004 | 0.001 | 0.024 |
| 249.6 | A | 0.4016 0.0003 -0.2456 | 0.071 | 0.000 | 0.027 | 0.000 | -0.043 | 0.000 | 0.032 |
| 250.7 | A | -0.2771 0.0008 0.2202 | 0.033 | 0.000 | 0.021 | 0.000 | -0.027 | 0.000 | 0.018 |
| 253.8 | A | 0.5066 -0.1036 -0.1313 | 0.109 | 0.005 | 0.007 | 0.006 | -0.028 | -0.022 | 0.040 |
| 255.6 | A | 0.1268 0.2055 0.7259 | 0.007 | 0.018 | 0.221 | 0.063 | 0.039 | 0.011 | 0.082 |
| 259.1 | A | -0.0878 -0.2294 -0.2514 | 0.003 | 0.021 | 0.026 | 0.024 | 0.009 | 0.008 | 0.017 |
| 263.5 | A | 0.1045 0.2744 -0.0210 | 0.004 | 0.030 | 0.000 | -0.002 | -0.001 | 0.011 | 0.011 |
| 265.4 | A | 0.0220 -0.3621 0.0868 | 0.000 | 0.051 | 0.003 | -0.012 | 0.001 | -0.003 | 0.018 |
| 266.8 | A | -0.0059 -0.5646 0.2462 | 0.000 | 0.123 | 0.023 | -0.054 | -0.001 | 0.001 | 0.049 |
| 267.0 | A | 0.0219 -0.1749 0.0133 | 0.000 | 0.012 | 0.000 | -0.001 | 0.000 | -0.001 | 0.004 |
| 271.1 | A | -0.0030 -0.3195 0.0629 | 0.000 | 0.038 | 0.001 | -0.007 | 0.000 | 0.000 | 0.013 |
| 277.6 | A | -0.5486 0.0499 0.0949 | 0.107 | 0.001 | 0.003 | 0.002 | -0.019 | -0.010 | 0.037 |
| 278.7 | A | -0.1982 -0.3429 -0.3015 | 0.014 | 0.041 | 0.032 | 0.036 | 0.021 | 0.024 | 0.029 |
| 280.1 | A | 0.0764 0.2239 -0.1629 | 0.002 | 0.018 | 0.009 | -0.013 | -0.004 | 0.006 | 0.010 |
| 281.0 | A | -0.0657 0.0043 -0.2623 | 0.001 | 0.000 | 0.024 | 0.000 | 0.006 | 0.000 | 0.008 |
| 284.3 | A | 0.0526 -0.0455 0.2318 | 0.001 | 0.001 | 0.018 | -0.004 | 0.004 | -0.001 | 0.007 |
| 286.0 | A | -0.1008 0.1084 -0.3167 | 0.003 | 0.004 | 0.034 | -0.011 | 0.011 | -0.004 | 0.014 |
| 287.4 | A | -0.6020 0.0197 0.1177 | 0.120 | 0.000 | 0.005 | 0.001 | -0.024 | -0.004 | 0.042 |
| 290.5 | A | -0.0955 0.3475 -0.1294 | 0.003 | 0.039 | 0.005 | -0.015 | 0.004 | -0.011 | 0.016 |
| 295.6 | A | -0.0367 -0.3530 -0.1728 | 0.000 | 0.039 | 0.009 | 0.019 | 0.002 | 0.004 | 0.016 |

With ε∞, the static permittivity is:

```
11.858  -0.099   0.326
-0.099   6.793   0.075
 0.326   0.075  11.298
```

Its principal values are 6.79, 11.15 and 12.01, with a mean of 9.98, of which the lattice gives 73%. It is the value at fixed cell shape, harmonic and at 0 K.

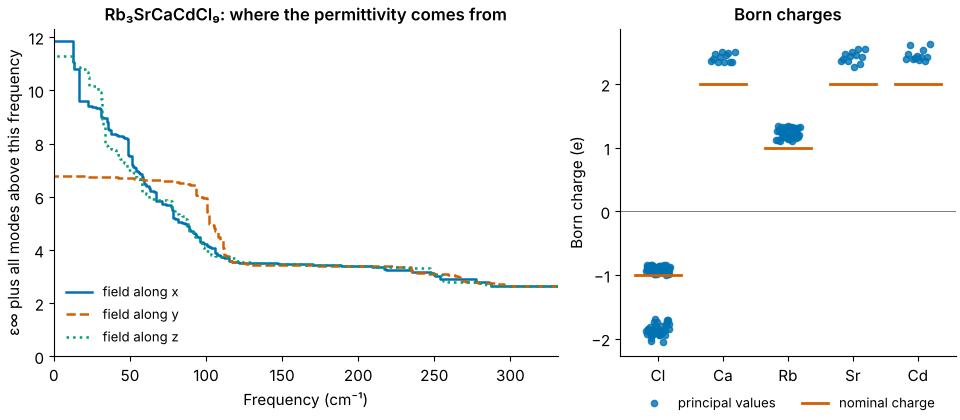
Left: the diagonal entries of the permittivity of ordering F4-916 (P1), as ε∞ plus what each real polar mode adds, summed from the highest mode down, so that they reach the static values at zero frequency. Right: the three principal values of the Born charge of each site, by element.

#### Longitudinal modes

A long longitudinal wave of polarisation carries its own field, which stiffens it. For a wave along the unit vector q, the dynamical matrix gains 4π(e²/4πε₀) (q·p)(q·p)′/(V q·ε∞·q) between any two polar modes. The table has the polar modes' frequencies in cm⁻¹, in order, without that field and for waves along each axis. A row needn't be one mode throughout, since the field mixes them.

| No field | q along x | q along y | q along z |
| --- | --- | --- | --- |
| 12.7 | 13.0 | 12.7 | 12.9 |
| 13.5 | 13.7 | 13.5 | 13.5 |
| 16.5 | 17.4 | 16.5 | 16.5 |
| 17.5 | 17.6 | 17.5 | 17.5 |
| 20.8 | 20.8 | 20.8 | 20.9 |
| 22.3 | 22.5 | 22.3 | 22.4 |
| 22.8 | 22.8 | 22.8 | 23.2 |
| 24.8 | 24.8 | 24.8 | 24.8 |
| 27.7 | 27.7 | 27.7 | 27.7 |
| 28.8 | 28.8 | 28.8 | 28.9 |
| 30.1 | 30.1 | 30.1 | 30.1 |
| 30.9 | 31.3 | 31.0 | 31.0 |
| 31.5 | 31.6 | 31.5 | 32.0 |
| 32.4 | 32.5 | 32.4 | 32.8 |
| 33.6 | 33.6 | 33.6 | 34.6 |
| 34.6 | 34.8 | 34.6 | 35.5 |
| 35.7 | 36.1 | 35.7 | 35.9 |
| 36.3 | 36.4 | 36.3 | 36.5 |
| 37.5 | 38.0 | 37.5 | 37.7 |
| 39.7 | 39.7 | 39.7 | 39.8 |
| 40.9 | 40.9 | 40.9 | 41.1 |
| 42.0 | 42.0 | 42.0 | 42.2 |
| 42.3 | 42.3 | 42.3 | 42.3 |
| 43.6 | 43.6 | 43.6 | 44.0 |
| 44.9 | 44.9 | 45.0 | 45.0 |
| 45.4 | 45.5 | 45.4 | 45.4 |
| 46.2 | 46.3 | 46.2 | 46.5 |
| 48.0 | 48.0 | 48.0 | 48.3 |
| 48.4 | 48.4 | 48.4 | 48.6 |
| 48.7 | 49.1 | 48.7 | 49.0 |
| 49.1 | 49.6 | 49.1 | 49.2 |
| 49.9 | 49.9 | 49.9 | 49.9 |
| 51.1 | 51.7 | 51.1 | 51.2 |
| 52.0 | 52.4 | 52.0 | 52.1 |
| 52.4 | 52.5 | 52.5 | 52.5 |
| 53.2 | 53.4 | 53.3 | 53.3 |
| 53.9 | 54.4 | 53.9 | 54.3 |
| 54.6 | 54.7 | 54.6 | 54.7 |
| 55.0 | 55.3 | 55.1 | 55.2 |
| 56.0 | 56.0 | 56.0 | 56.0 |
| 56.5 | 56.6 | 56.5 | 56.9 |
| 57.6 | 57.9 | 57.6 | 57.7 |
| 58.0 | 58.1 | 58.0 | 58.2 |
| 58.2 | 58.2 | 58.2 | 58.8 |
| 58.8 | 58.9 | 58.8 | 59.0 |
| 59.0 | 59.9 | 59.0 | 59.6 |
| 60.7 | 60.7 | 60.7 | 60.7 |
| 60.7 | 61.0 | 60.7 | 60.9 |
| 61.5 | 61.5 | 61.5 | 61.5 |
| 62.2 | 62.4 | 62.3 | 62.9 |
| 63.0 | 63.8 | 63.1 | 63.9 |
| 65.6 | 65.7 | 65.6 | 65.6 |
| 67.0 | 68.0 | 67.0 | 67.0 |
| 68.1 | 68.5 | 68.1 | 68.2 |
| 69.4 | 69.6 | 69.4 | 69.4 |
| 71.0 | 71.6 | 71.0 | 71.0 |
| 71.8 | 71.9 | 71.9 | 71.9 |
| 72.8 | 72.9 | 72.9 | 72.8 |
| 73.6 | 73.7 | 73.6 | 73.7 |
| 74.6 | 74.6 | 74.6 | 74.6 |
| 75.4 | 75.5 | 75.5 | 75.5 |
| 77.0 | 77.1 | 77.0 | 77.0 |
| 77.6 | 77.8 | 77.6 | 78.1 |
| 78.3 | 79.5 | 78.3 | 78.9 |
| 79.7 | 79.7 | 79.7 | 79.7 |
| 79.8 | 80.4 | 79.8 | 80.7 |
| 81.7 | 82.0 | 81.7 | 81.7 |
| 82.0 | 82.9 | 82.1 | 82.1 |
| 84.5 | 84.6 | 84.5 | 84.7 |
| 85.0 | 85.1 | 85.0 | 85.0 |
| 86.1 | 86.3 | 86.1 | 86.4 |
| 87.2 | 87.5 | 87.2 | 87.3 |
| 88.2 | 88.2 | 88.2 | 88.5 |
| 88.5 | 88.9 | 88.6 | 88.7 |
| 88.9 | 89.3 | 88.9 | 89.5 |
| 89.6 | 90.1 | 89.7 | 90.6 |
| 91.6 | 92.2 | 91.7 | 91.7 |
| 93.0 | 93.1 | 93.0 | 93.4 |
| 93.5 | 93.9 | 94.2 | 93.9 |
| 94.2 | 94.4 | 94.2 | 94.4 |
| 94.4 | 94.7 | 94.9 | 95.1 |
| 95.9 | 97.0 | 95.9 | 96.0 |
| 97.0 | 97.3 | 97.0 | 97.0 |
| 97.5 | 97.5 | 97.5 | 97.9 |
| 98.0 | 98.3 | 98.0 | 98.3 |
| 98.5 | 99.2 | 98.6 | 99.6 |
| 99.6 | 99.9 | 99.7 | 100.4 |
| 100.5 | 101.2 | 101.2 | 101.6 |
| 102.0 | 102.4 | 102.8 | 102.4 |
| 102.8 | 102.9 | 103.1 | 102.8 |
| 103.1 | 103.8 | 103.9 | 104.0 |
| 104.2 | 104.2 | 104.4 | 105.1 |
| 105.2 | 105.2 | 105.5 | 105.7 |
| 105.7 | 106.0 | 105.7 | 105.9 |
| 106.1 | 106.5 | 106.6 | 106.9 |
| 106.9 | 107.6 | 107.0 | 107.6 |
| 107.7 | 108.6 | 108.5 | 108.6 |
| 109.0 | 109.6 | 109.7 | 109.6 |
| 109.7 | 109.9 | 109.8 | 109.8 |
| 110.0 | 111.1 | 110.1 | 111.0 |
| 111.1 | 111.2 | 111.4 | 111.2 |
| 111.4 | 111.5 | 111.7 | 111.9 |
| 112.1 | 113.1 | 113.1 | 112.6 |
| 113.2 | 113.2 | 113.5 | 113.5 |
| 113.6 | 113.7 | 114.4 | 113.7 |
| 114.9 | 114.9 | 115.0 | 114.9 |
| 115.0 | 116.6 | 116.8 | 115.4 |
| 116.8 | 117.1 | 116.9 | 117.1 |
| 117.1 | 119.0 | 119.0 | 117.9 |
| 119.0 | 119.8 | 120.1 | 119.0 |
| 120.1 | 120.1 | 120.1 | 120.1 |
| 120.2 | 120.4 | 120.4 | 120.2 |
| 120.4 | 121.5 | 121.7 | 121.3 |
| 121.8 | 123.1 | 123.0 | 123.0 |
| 123.1 | 124.1 | 124.4 | 124.4 |
| 124.4 | 124.8 | 124.9 | 124.8 |
| 125.0 | 125.8 | 126.3 | 125.7 |
| 126.4 | 126.6 | 126.9 | 126.7 |
| 126.9 | 127.6 | 127.9 | 127.5 |
| 127.9 | 129.0 | 128.1 | 128.8 |
| 129.0 | 129.8 | 129.5 | 129.1 |
| 129.8 | 130.8 | 131.4 | 130.7 |
| 131.4 | 131.5 | 134.2 | 132.0 |
| 134.2 | 134.2 | 137.9 | 134.3 |
| 138.0 | 138.1 | 144.7 | 139.7 |
| 147.6 | 148.0 | 147.7 | 147.7 |
| 151.3 | 151.3 | 151.3 | 151.3 |
| 152.3 | 152.3 | 152.3 | 152.3 |
| 161.2 | 161.5 | 161.3 | 161.7 |
| 162.4 | 163.0 | 162.4 | 163.9 |
| 166.5 | 166.5 | 166.6 | 166.6 |
| 170.1 | 170.7 | 170.1 | 170.2 |
| 171.5 | 171.6 | 171.8 | 171.5 |
| 174.6 | 175.0 | 174.6 | 174.6 |
| 182.6 | 182.6 | 182.7 | 182.7 |
| 184.8 | 184.8 | 184.9 | 184.8 |
| 188.9 | 189.0 | 188.9 | 188.9 |
| 189.3 | 189.4 | 189.5 | 189.3 |
| 190.0 | 190.2 | 190.2 | 190.1 |
| 192.4 | 192.9 | 192.4 | 192.8 |
| 193.0 | 193.1 | 193.1 | 193.2 |
| 200.6 | 200.6 | 200.6 | 200.7 |
| 204.7 | 204.7 | 204.7 | 204.7 |
| 209.0 | 209.2 | 209.0 | 209.2 |
| 210.4 | 210.4 | 210.4 | 210.4 |
| 216.8 | 217.7 | 216.8 | 216.8 |
| 218.1 | 219.9 | 218.1 | 218.2 |
| 222.8 | 222.8 | 222.9 | 223.1 |
| 228.0 | 228.0 | 228.0 | 228.0 |
| 230.2 | 230.2 | 230.4 | 230.3 |
| 230.7 | 230.8 | 230.7 | 231.4 |
| 235.0 | 235.1 | 235.3 | 235.0 |
| 235.5 | 236.1 | 236.2 | 235.5 |
| 236.3 | 238.2 | 239.5 | 236.3 |
| 240.3 | 240.4 | 242.1 | 240.3 |
| 243.8 | 243.8 | 244.8 | 243.8 |
| 247.1 | 247.4 | 247.3 | 247.7 |
| 248.2 | 248.2 | 248.3 | 249.2 |
| 249.6 | 250.2 | 249.6 | 250.2 |
| 250.7 | 251.7 | 250.7 | 251.6 |
| 253.8 | 255.5 | 253.9 | 253.9 |
| 255.6 | 258.9 | 256.0 | 258.7 |
| 259.1 | 261.4 | 259.6 | 263.5 |
| 263.5 | 264.0 | 263.8 | 264.9 |
| 265.4 | 265.5 | 265.8 | 265.8 |
| 266.8 | 266.8 | 267.0 | 267.0 |
| 267.0 | 267.0 | 270.1 | 270.8 |
| 271.1 | 271.1 | 275.5 | 272.1 |
| 277.6 | 278.6 | 277.6 | 277.6 |
| 278.7 | 280.0 | 279.7 | 279.5 |
| 280.1 | 280.9 | 281.0 | 280.4 |
| 281.0 | 282.0 | 284.1 | 282.8 |
| 284.3 | 284.3 | 284.9 | 285.0 |
| 286.0 | 286.1 | 286.7 | 287.3 |
| 287.4 | 290.4 | 287.4 | 290.1 |
| 290.5 | 295.6 | 293.2 | 294.4 |
| 295.6 | 307.1 | 309.2 | 304.7 |

The Lyddane–Sachs–Teller relation checks the bookkeeping: the product of the squared frequencies with the field, over that without it, has to equal ε(0)/ε∞ along q. Along x the product is 4.468, and 11.858/2.654 = 4.468. Along y the product is 2.549, and 6.793/2.665 = 2.549. Along z the product is 4.266, and 11.298/2.649 = 4.266.

Over all directions the highest polar vibration reaches 309 cm⁻¹, against 296 without the field.

#### Error bars

The response was calculated again on the same structure in HSE06, from a mesh of 2×2×1, to see how much rests on the functional. That run printed:

```
  ε∞ (high-frequency dielectric tensor):
        2.604032    -0.000176    -0.001539
       -0.000176     2.621685    -0.000347
       -0.001539    -0.000347     2.596783
  Born effective charges Z* (e; rows j = field, columns β = displacement):
    site 0:
        -0.84706    0.03049   -0.03180
         0.01241   -1.90251    0.01761
        -0.01013    0.05627   -0.93293
    site 1:
        -0.90669   -0.00414    0.01809
        -0.00437   -1.94386   -0.00570
        -0.00636   -0.03707   -0.87820
    site 2:
        -0.90834    0.00702    0.00120
         0.00253   -1.84965   -0.00729
         0.03449   -0.02072   -0.89959
    site 3:
        -0.92269    0.01419   -0.01608
         0.01049   -0.90633   -0.04669
        -0.02201   -0.03745   -1.83031
    site 4:
        -1.90432    0.00597    0.01199
         0.00429   -0.86446   -0.00353
        -0.00332   -0.00339   -0.91425
    site 5:
        -1.79479   -0.06024   -0.01743
        -0.07248   -0.90750   -0.00084
        -0.02464   -0.00620   -0.93743
    site 6:
        -0.90528   -0.00080   -0.02446
        -0.00068   -0.87785    0.02400
        -0.00382    0.02701   -1.89999
    site 7:
        -2.07396    0.03583   -0.01359
         0.01497   -0.86324    0.00215
        -0.04733    0.00589   -0.86030
    site 8:
        -0.90070   -0.00640    0.00569
        -0.00679   -0.85753   -0.01114
        -0.00000   -0.03061   -2.03145
    site 9:
        -0.88720    0.01963   -0.00608
        -0.00001   -1.95338    0.01022
        -0.00455    0.00374   -0.89827
    site 10:
        -0.85706    0.03667    0.00228
         0.00986   -1.91899   -0.00951
         0.00569   -0.05219   -0.88749
    site 11:
        -0.91234   -0.00718    0.00080
         0.00252   -1.94346    0.02796
        -0.00387    0.07157   -0.88057
    site 12:
        -1.73180   -0.00398    0.04408
         0.00098   -0.99064   -0.00170
         0.04481   -0.00085   -0.89415
    site 13:
        -1.68118    0.03775    0.00942
         0.05396   -0.99059    0.01717
         0.00921    0.01346   -0.95251
    site 14:
        -0.88893    0.00360   -0.05411
         0.00574   -0.94630    0.01259
        -0.03612    0.01375   -1.81576
    site 15:
        -0.88262    0.00256   -0.05859
        -0.00024   -0.93596    0.02606
        -0.04352    0.02025   -1.85456
    site 16:
        -0.91845    0.01783    0.00521
         0.01645   -0.98206    0.03091
         0.01358    0.01828   -1.73472
    site 17:
        -1.84072   -0.00756    0.03676
        -0.00672   -0.93642    0.00455
         0.06348    0.00386   -0.89111
    site 18:
        -0.91410   -0.01741    0.01481
        -0.00836   -1.85524    0.01049
        -0.02053    0.03184   -0.89022
    site 19:
        -0.92328    0.00400   -0.00454
         0.00072   -1.94760   -0.02387
         0.02435   -0.03863   -0.86173
    site 20:
        -0.87403   -0.00059    0.02772
        -0.00159   -1.95432   -0.00031
         0.00325   -0.00522   -0.91411
    site 21:
        -0.89157    0.01085    0.02107
         0.01568   -0.89405    0.00823
        -0.00322   -0.00057   -1.94848
    site 22:
        -1.92456   -0.02421   -0.01549
        -0.04081   -0.86579   -0.00521
        -0.04767   -0.01090   -0.93865
    site 23:
        -1.77957    0.03528    0.00757
         0.04567   -0.90908    0.00163
         0.01776    0.00203   -0.92940
    site 24:
        -0.90747   -0.00833    0.02687
        -0.01187   -0.88293   -0.02798
         0.01183   -0.04163   -1.91001
    site 25:
        -2.08470   -0.03058    0.01296
        -0.00754   -0.87288    0.00839
         0.04685    0.00798   -0.88011
    site 26:
        -0.93512   -0.01747    0.02778
        -0.01860   -0.85621   -0.01467
         0.01311   -0.00064   -1.89151
    site 27:
        -0.92079   -0.01576   -0.01813
        -0.00327   -1.84357   -0.00657
        -0.01834    0.00766   -0.90491
    site 28:
        -0.89261   -0.02034    0.02205
        -0.00503   -1.85511   -0.02105
         0.01792   -0.03017   -0.92175
    site 29:
        -0.90471    0.01571   -0.00881
        -0.00050   -1.96013   -0.00153
        -0.00764    0.00310   -0.85812
    site 30:
        -1.75481   -0.01381   -0.01150
        -0.01509   -1.00091    0.00201
        -0.01559   -0.00494   -0.89817
    site 31:
        -1.71165   -0.03128   -0.00227
        -0.04560   -0.96391    0.01148
        -0.00588    0.01200   -0.95476
    site 32:
        -0.93013   -0.00035   -0.00923
        -0.00241   -0.96631    0.00000
        -0.00942    0.00556   -1.72410
    site 33:
        -0.95571    0.00858   -0.01644
         0.00807   -0.97515   -0.00731
        -0.02096   -0.00649   -1.70540
    site 34:
        -0.89074   -0.00103   -0.01950
         0.00324   -0.99400   -0.01348
        -0.01568   -0.00389   -1.76046
    site 35:
        -1.86899    0.01431    0.01957
         0.01843   -0.92072    0.00318
         0.05580    0.00724   -0.88812
    site 36:
         2.34937    0.00920    0.09369
        -0.01142    2.40492   -0.01957
        -0.08226   -0.04328    2.43925
    site 37:
         2.32906   -0.02730   -0.09683
         0.00850    2.41192   -0.00161
         0.09883    0.03478    2.49587
    site 38:
         2.48631   -0.04997   -0.11316
         0.02495    2.34266   -0.04721
         0.10439   -0.01614    2.43295
    site 39:
         2.34960    0.02624   -0.08537
         0.02619    2.49059    0.00498
         0.09528    0.02488    2.33514
    site 40:
         1.28450    0.01435    0.02602
         0.01789    1.32883    0.04423
         0.03511    0.05947    1.13924
    site 41:
         1.13283   -0.00277   -0.02255
        -0.00595    1.31428   -0.02267
        -0.01886   -0.02071    1.29377
    site 42:
         1.11945    0.00856    0.02000
         0.01017    1.33694   -0.00595
         0.01808   -0.00718    1.25241
    site 43:
         1.21280   -0.02455    0.02154
        -0.02712    1.30137    0.01765
         0.01795    0.01747    1.19569
    site 44:
         1.20179    0.00720    0.01914
         0.00292    1.32674    0.04898
         0.01801    0.05088    1.20463
    site 45:
         1.19844    0.02313   -0.01521
         0.02041    1.33234   -0.05751
        -0.01299   -0.06512    1.19616
    site 46:
         1.14304   -0.02276   -0.02241
        -0.01862    1.31121    0.04034
        -0.02505    0.03641    1.27672
    site 47:
         1.27015    0.00382    0.00069
         0.00088    1.32634   -0.04637
         0.00153   -0.06190    1.15173
    site 48:
         1.26936   -0.00154   -0.01609
        -0.00778    1.32335   -0.02314
        -0.02516   -0.02944    1.12149
    site 49:
         1.21482    0.02762   -0.00374
         0.03184    1.31164   -0.00457
        -0.00174    0.00776    1.19961
    site 50:
         1.18500   -0.02934   -0.02940
        -0.02768    1.32569    0.00205
        -0.02952    0.00482    1.21857
    site 51:
         1.20488   -0.01330    0.01763
        -0.01799    1.33032   -0.03208
         0.02033   -0.03814    1.19127
    site 52:
         2.39089    0.02519   -0.09941
         0.02192    2.44480    0.05688
         0.08275    0.03934    2.41525
    site 53:
         2.40020   -0.01994    0.07513
        -0.00813    2.51300   -0.01914
        -0.13938   -0.00529    2.41117
    site 54:
         2.30781   -0.01369    0.18853
         0.00799    2.46037    0.01593
        -0.01605    0.02958    2.51799
    site 55:
         2.55062   -0.00499    0.07048
         0.00505    2.40470    0.03787
        -0.16877    0.04591    2.34278
    site 56:
         2.64894   -0.01609   -0.09066
        -0.00078    2.43214   -0.01567
         0.09646   -0.01914    2.50710
    site 57:
         2.45116    0.01882   -0.07714
         0.00147    2.44592   -0.01530
         0.08173   -0.02324    2.44616
    site 58:
         2.45307    0.01108    0.07626
        -0.02563    2.42478   -0.00515
        -0.05281   -0.01633    2.56923
    site 59:
         2.67457    0.02221    0.07499
        -0.00309    2.44379    0.03678
        -0.08936    0.01467    2.41941
  Z* charge neutrality: 6.317e-6 e pre-enforcement
```

Its mean ε∞ is 2.6075, and its Born charges differ from the first run's by at most 0.043 e.

The mean of ε∞ is 2.66 ± 0.01. Worked out again, it changes by 0.002 with ε∞ raised by the program's estimate of its error. With the field's response in HSE06 instead it is 2.61, which the error bar leaves out.

The mean static permittivity is 9.98 ± 0.09. Worked out again, it changes by 0.083 with every frequency raised by 0.47%, as the tests moved the first frozen mode, with its noise added in quadrature; by 0.026 with the Born charges raised by the program's estimate of their error; by 0.002 with ε∞ raised by the program's estimate of its error. In quadrature those give 0.087. With the field's response in HSE06 instead it is 10.03, which the error bar leaves out.

The error bars are numerical, and rounded up. They leave out the functional's own error, which is usually the larger, and all effects of temperature.

Weighted over these orderings, which stand for 84% of the polymorph, the mean of ε∞ is 2.66 ± 0.01, with a spread among them of 0.00, and that of the static permittivity is 10.2 ± 0.6, with a spread among them of 0.7.

```
Our DFT code, r²SCAN, ε∞ and the Born charges: 60 atoms (P1 at rest), 2×2×2 k-points, 500 eV, 170 s on one NVIDIA GB200 GPU
Our DFT code, HSE06, ε∞ and the Born charges: 60 atoms (P1 at rest), 2×2×1 k-points, 500 eV, 132 s on one NVIDIA GB200 GPU
Our DFT code, r²SCAN, ε∞ and the Born charges: 60 atoms (P1 at rest), 2×2×2 k-points, 500 eV, 3.1 min on one NVIDIA GB200 GPU
Our DFT code, HSE06, ε∞ and the Born charges: 60 atoms (P1 at rest), 2×2×1 k-points, 500 eV, 134 s on one NVIDIA GB200 GPU
Our DFT code, r²SCAN, ε∞ and the Born charges: 60 atoms (P1 at rest), 2×2×2 k-points, 500 eV, 8 s on one NVIDIA H100 GPU
Our DFT code, HSE06, ε∞ and the Born charges: 60 atoms (P1 at rest), 2×2×1 k-points, 500 eV, 3.7 min on one NVIDIA H100 GPU
```

### Limits

The static value is harmonic, at 0 K and fixed cell shape, and leaves out any conduction by ions or electrons.

## Piezoelectricity, polarisation and second harmonics: polymorph F4 of Rb3SrCaCdCl9

Polymorph F4 of Rb3SrCaCdCl9 has several orderings, and each that is calculated stands for those nearest to it. At 300 K, ordering F4-294 (P1) stands for 46%, ordering F4-1518 (P1) stands for 21% and ordering F4-916 (P1) stands for 17% of the polymorph. Orderings that stand for the other 16% weren't taken further.

### Ordering F4-294 (P1)

#### Strained cells

The point group 1 has no inversion centre, so a strain can polarise the crystal. The relaxed cell was strained in each of the six ways, in both senses, with the atoms held at their fractional places. Each cell gave its polarisation as a Berry phase, its stress and its forces, in r²SCAN+rVV10 in our DFT code, on a mesh of 3×3×2 k-points. Shears are engineering strains, and a positive stress is a tension. The phases are along the cell's three vectors, in cycles, and only their changes mean anything. For each cell our DFT code printed the axis, the mesh, and the electronic, ionic and total phases, and returned the stress in GPa, as xx, yy, zz, yz, xz and xy, and the forces in eV/Å:

```
strain xx +1%
b1 3×3×2 0.41515031 249.56141269 249.97656300
b2 3×3×2 -0.60036224 282.59677261 281.99641037
b3 3×3×2 -0.94153447 272.94273231 272.00119784
stress 0.5857 0.1538 0.1545 0.0007 -0.0002 -0.0009
Cl1 0.00125 -0.00193 0.00216
Cl2 0.00194 0.00637 -0.00203
Cl3 -0.00126 -0.02425 -0.00370
Cl4 -0.00551 -0.00077 0.00255
Cl5 -0.00537 -0.00169 0.03151
Cl6 0.00061 0.00207 0.04491
Cl7 -0.00062 -0.00023 -0.02231
Cl8 -0.00228 -0.00197 -0.04376
Cl9 0.00806 0.00046 0.00198
Cl10 0.00190 0.00245 -0.00107
Cl11 -0.00199 -0.00228 -0.00193
Cl12 0.00025 -0.00558 -0.00066
Cl13 0.00474 -0.00031 0.04080
Cl14 0.00025 -0.00083 -0.05209
Cl15 -0.00313 0.00059 -0.01876
Cl16 -0.00064 0.00161 0.02034
Cl17 -0.00095 -0.00291 0.00089
Cl18 0.00063 -0.00159 -0.04357
Cl19 0.00204 -0.02091 -0.00127
Cl20 0.00183 -0.01590 0.00142
Cl21 -0.00080 0.02443 0.00224
Cl22 -0.00741 0.00174 -0.00147
Cl23 0.00644 -0.00059 -0.03239
Cl24 0.00162 0.00013 -0.03777
Cl25 -0.00013 0.00052 0.02455
Cl26 0.00116 0.00168 0.03857
Cl27 0.00680 0.00098 -0.00296
Cl28 -0.00048 -0.00031 0.00187
Cl29 -0.00111 0.02332 -0.00026
Cl30 -0.00299 0.01787 0.00323
Cl31 -0.00310 0.00234 -0.03870
Cl32 -0.00005 0.00067 0.05278
Cl33 -0.00615 -0.00136 0.00434
Cl34 0.00651 -0.00140 -0.00510
Cl35 0.00531 0.00028 -0.00112
Cl36 -0.00063 -0.00065 0.04101
Ca1 0.00032 0.00515 0.00560
Ca2 -0.00003 0.00241 -0.00070
Ca3 -0.00467 0.00415 0.00021
Ca4 0.00058 -0.00651 -0.00301
Rb1 -0.00240 0.00178 0.00136
Rb2 0.00249 0.00030 -0.00048
Rb3 -0.00762 -0.00285 -0.00073
Rb4 -0.00184 -0.00718 0.00145
Rb5 0.00354 -0.00815 0.00049
Rb6 0.00210 0.00783 -0.00213
Rb7 0.00285 -0.00029 0.00145
Rb8 -0.00219 -0.00335 -0.00093
Rb9 0.00211 -0.00183 -0.00029
Rb10 -0.00076 0.01129 -0.00222
Rb11 -0.00244 0.01015 0.00187
Rb12 -0.00071 -0.00947 -0.00225
Sr1 0.00358 -0.00104 0.00854
Sr2 -0.00331 -0.00750 -0.00920
Sr3 0.00492 -0.00321 -0.00524
Sr4 -0.00090 0.00773 0.00339
Cd1 -0.00559 0.00515 0.00450
Cd2 -0.00066 -0.00798 -0.00026
Cd3 0.00513 0.00076 -0.00593
Cd4 -0.00123 0.00064 0.00023

strain xx -1%
b1 3×3×2 0.41503788 249.56141269 249.97645057
b2 3×3×2 -0.60028843 282.59677261 281.99648418
b3 3×3×2 -0.94154481 272.94273231 272.00118750
stress -0.6499 -0.1568 -0.1679 0.0008 -0.0001 0.0003
Cl1 -0.00252 0.00259 -0.00199
Cl2 -0.00211 -0.00602 0.00261
Cl3 0.00170 0.02490 0.00320
Cl4 0.00550 0.00000 -0.00246
Cl5 0.00533 0.00284 -0.03598
Cl6 -0.00209 -0.00402 -0.04989
Cl7 0.00095 0.00260 0.02420
Cl8 0.00299 0.00325 0.04984
Cl9 -0.00807 -0.00128 -0.00139
Cl10 -0.00335 -0.00094 0.00087
Cl11 0.00047 0.00296 0.00112
Cl12 0.00073 0.00670 0.00187
Cl13 -0.00551 0.00049 -0.04577
Cl14 0.00209 0.00059 0.05912
Cl15 0.00380 -0.00031 0.02071
Cl16 0.00035 -0.00160 -0.02249
Cl17 0.00297 0.00098 -0.00116
Cl18 -0.00085 0.00203 0.04926
Cl19 -0.00098 0.01903 0.00044
Cl20 -0.00099 0.01611 -0.00038
Cl21 0.00224 -0.02280 -0.00241
Cl22 0.00872 -0.00025 0.00132
Cl23 -0.00717 0.00069 0.03470
Cl24 -0.00185 0.00020 0.04260
Cl25 -0.00039 -0.00021 -0.02502
Cl26 0.00009 -0.00210 -0.04247
Cl27 -0.00647 -0.00152 0.00392
Cl28 0.00102 0.00009 -0.00055
Cl29 0.00156 -0.02441 -0.00051
Cl30 0.00002 -0.01941 -0.00434
Cl31 0.00334 -0.00225 0.04442
Cl32 0.00074 -0.00141 -0.06085
Cl33 0.00726 -0.00001 -0.00427
Cl34 -0.00689 0.00113 0.00439
Cl35 -0.00758 0.00073 0.00128
Cl36 0.00086 0.00098 -0.04558
Ca1 -0.00340 -0.00408 -0.00423
Ca2 0.00084 -0.00375 -0.00022
Ca3 0.00423 -0.00404 -0.00069
Ca4 0.00077 0.00649 0.00373
Rb1 0.00104 -0.00266 -0.00131
Rb2 -0.00369 0.00234 0.00012
Rb3 0.00856 0.00147 -0.00119
Rb4 0.00269 0.00668 0.00016
Rb5 -0.00207 0.00825 0.00208
Rb6 -0.00196 -0.01114 -0.00079
Rb7 -0.00395 0.00034 -0.00195
Rb8 0.00141 0.00380 0.00106
Rb9 -0.00411 0.00276 -0.00023
Rb10 -0.00159 -0.01049 0.00134
Rb11 0.00125 -0.01321 -0.00305
Rb12 0.00127 0.01120 0.00193
Sr1 -0.00373 0.00036 -0.01010
Sr2 0.00314 0.00687 0.01128
Sr3 -0.00308 0.00188 0.00699
Sr4 0.00046 -0.00656 -0.00490
Cd1 0.00795 -0.00725 -0.00416
Cd2 0.00135 0.00604 0.00099
Cd3 -0.00490 0.00143 0.00526
Cd4 0.00161 0.00298 -0.00051

strain yy +1%
b1 3×3×2 0.41508292 249.56141269 249.97649560
b2 3×3×2 -0.60031533 282.59677261 281.99645729
b3 3×3×2 -0.94154043 272.94273231 272.00119188
stress 0.1500 0.6563 0.1454 0.0012 0.0003 0.0000
Cl1 -0.00214 0.00077 -0.00096
Cl2 -0.00301 -0.01586 0.00142
Cl3 0.00106 0.02338 0.00122
Cl4 0.01066 -0.00129 -0.00195
Cl5 -0.02031 0.00155 -0.00769
Cl6 0.01943 -0.00205 -0.01203
Cl7 -0.00782 -0.00253 -0.01599
Cl8 -0.02018 0.00129 0.01184
Cl9 0.01209 -0.00053 0.00329
Cl10 -0.00173 0.00676 -0.00053
Cl11 -0.00024 0.00955 0.00091
Cl12 0.00048 0.00962 -0.00146
Cl13 0.00047 0.00012 -0.01225
Cl14 0.00392 -0.00110 0.01209
Cl15 0.01148 0.00088 -0.01398
Cl16 -0.00787 0.00501 0.01746
Cl17 -0.00917 -0.00597 -0.00095
Cl18 0.01879 0.00198 0.01059
Cl19 0.00144 -0.00314 -0.00310
Cl20 0.00193 0.01784 0.00177
Cl21 0.00038 -0.03126 0.00074
Cl22 -0.01128 0.00138 -0.00370
Cl23 0.01979 0.00033 0.00754
Cl24 -0.02113 -0.00286 0.00539
Cl25 0.00753 0.00172 0.01823
Cl26 0.02142 0.00117 -0.00463
Cl27 -0.00938 0.00156 0.00167
Cl28 0.00199 0.00390 0.00054
Cl29 0.00003 -0.00735 0.00268
Cl30 -0.00201 -0.00799 -0.00292
Cl31 -0.00179 -0.00048 0.00855
Cl32 -0.00327 -0.00186 -0.01299
Cl33 -0.01206 -0.00048 0.00220
Cl34 0.01106 -0.00268 -0.00292
Cl35 0.01143 0.00232 -0.00276
Cl36 -0.01963 0.00305 -0.00515
Ca1 -0.00183 0.01125 0.00123
Ca2 0.00133 0.00435 0.00073
Ca3 -0.00160 0.01036 0.00079
Ca4 0.00293 -0.00754 -0.00020
Rb1 -0.00202 0.00296 -0.00121
Rb2 -0.00045 0.00000 -0.00072
Rb3 0.00287 -0.00083 -0.00068
Rb4 -0.00445 -0.00174 -0.00126
Rb5 0.00348 0.00012 0.00473
Rb6 0.00216 -0.00517 -0.00264
Rb7 -0.00119 0.00594 -0.00008
Rb8 -0.00286 -0.00048 0.00067
Rb9 0.00020 0.00179 -0.00023
Rb10 -0.00194 0.00087 0.00188
Rb11 -0.00215 -0.00064 -0.00119
Rb12 0.00016 -0.00495 -0.00127
Sr1 0.00286 0.00362 0.00066
Sr2 -0.00220 -0.00432 -0.00132
Sr3 0.00285 -0.00813 -0.00149
Sr4 -0.00294 0.00524 -0.00060
Cd1 0.00057 0.00484 0.00319
Cd2 0.00105 -0.00817 -0.00023
Cd3 0.00115 -0.00848 -0.00335
Cd4 -0.00034 -0.00759 0.00036

strain yy -1%
b1 3×3×2 0.41510004 249.56141269 249.97651272
b2 3×3×2 -0.60033158 282.59677261 281.99644103
b3 3×3×2 -0.94153909 272.94273231 272.00119322
stress -0.1608 -0.7306 -0.1565 0.0003 -0.0005 -0.0006
Cl1 0.00124 -0.00046 0.00166
Cl2 0.00346 0.01794 -0.00151
Cl3 -0.00083 -0.02583 -0.00234
Cl4 -0.01229 0.00061 0.00229
Cl5 0.02095 -0.00067 0.00843
Cl6 -0.02147 0.00050 0.01441
Cl7 0.00912 0.00505 0.01742
Cl8 0.02151 -0.00031 -0.01293
Cl9 -0.01322 -0.00045 -0.00278
Cl10 0.00064 -0.00568 0.00031
Cl11 -0.00138 -0.00966 -0.00214
Cl12 0.00053 -0.00951 0.00284
Cl13 -0.00074 0.00001 0.01422
Cl14 -0.00241 0.00083 -0.01334
Cl15 -0.01236 -0.00069 0.01565
Cl16 0.00836 -0.00529 -0.01938
Cl17 0.01212 0.00417 0.00077
Cl18 -0.01996 -0.00189 -0.01203
Cl19 -0.00046 0.00072 0.00259
Cl20 -0.00125 -0.02010 -0.00091
Cl21 0.00103 0.03660 -0.00067
Cl22 0.01369 -0.00006 0.00368
Cl23 -0.02094 -0.00026 -0.01049
Cl24 0.02270 0.00347 -0.00652
Cl25 -0.00902 -0.00156 -0.01837
Cl26 -0.02190 -0.00141 0.00669
Cl27 0.01123 -0.00193 -0.00091
Cl28 -0.00188 -0.00437 0.00097
Cl29 0.00036 0.00780 -0.00384
Cl30 -0.00093 0.00784 0.00260
Cl31 0.00209 0.00080 -0.00914
Cl32 0.00406 0.00125 0.01339
Cl33 0.01425 -0.00075 -0.00203
Cl34 -0.01213 0.00266 0.00209
Cl35 -0.01463 -0.00139 0.00300
Cl36 0.02122 -0.00310 0.00682
Ca1 -0.00074 -0.01130 0.00026
Ca2 -0.00071 -0.00571 -0.00178
Ca3 0.00096 -0.01109 -0.00136
Ca4 -0.00221 0.00789 0.00070
Rb1 0.00064 -0.00391 0.00148
Rb2 -0.00046 0.00253 0.00038
Rb3 -0.00299 -0.00079 -0.00124
Rb4 0.00567 0.00093 0.00316
Rb5 -0.00206 -0.00038 -0.00258
Rb6 -0.00214 0.00273 -0.00021
Rb7 0.00047 -0.00639 -0.00029
Rb8 0.00219 0.00052 -0.00067
Rb9 -0.00194 -0.00131 -0.00027
Rb10 -0.00019 0.00084 -0.00316
Rb11 0.00095 -0.00145 0.00033
Rb12 0.00032 0.00636 0.00082
Sr1 -0.00245 -0.00486 -0.00151
Sr2 0.00132 0.00367 0.00268
Sr3 -0.00055 0.00786 0.00304
Sr4 0.00239 -0.00414 -0.00041
Cd1 0.00096 -0.00697 -0.00294
Cd2 -0.00058 0.00636 0.00106
Cd3 -0.00023 0.01183 0.00266
Cd4 0.00061 0.01190 -0.00069

strain zz +1%
b1 3×3×2 0.41504796 249.56141269 249.97646065
b2 3×3×2 -0.60033021 282.59677261 281.99644240
b3 3×3×2 -0.94154851 272.94273231 272.00118380
stress 0.1547 0.1495 0.5856 0.0016 0.0001 -0.0004
Cl1 -0.00006 -0.00339 0.00247
Cl2 0.00037 0.00437 -0.00228
Cl3 -0.00097 -0.01969 -0.00468
Cl4 -0.03282 -0.00023 0.00196
Cl5 -0.01569 0.00145 -0.00012
Cl6 0.02286 -0.00145 0.00062
Cl7 0.04205 0.00133 0.01271
Cl8 -0.02456 0.00159 -0.00109
Cl9 -0.04429 -0.00103 0.00210
Cl10 0.00061 0.00003 -0.00076
Cl11 -0.00144 0.00040 -0.00215
Cl12 0.00036 -0.00288 -0.00103
Cl13 -0.00043 0.00016 -0.00365
Cl14 0.00350 -0.00100 0.00531
Cl15 -0.03574 -0.00087 0.00373
Cl16 0.04295 0.00075 -0.00725
Cl17 0.04216 0.00184 0.00382
Cl18 0.02309 0.00083 -0.00079
Cl19 0.00247 -0.01578 -0.00312
Cl20 0.00176 -0.01557 0.00268
Cl21 -0.00028 0.02215 0.00353
Cl22 0.04405 0.00373 -0.00310
Cl23 0.01441 0.00032 0.00011
Cl24 -0.01829 -0.00105 -0.00044
Cl25 -0.04163 0.00154 -0.00987
Cl26 0.01999 0.00086 0.00111
Cl27 0.03257 -0.00338 -0.00590
Cl28 -0.00074 -0.00088 0.00225
Cl29 -0.00032 0.01874 0.00058
Cl30 -0.00171 0.01370 0.00331
Cl31 0.00105 -0.00028 0.00379
Cl32 -0.00403 -0.00184 -0.00453
Cl33 0.04657 -0.00405 -0.00084
Cl34 -0.05141 -0.00170 0.00177
Cl35 -0.05049 0.00338 -0.00097
Cl36 -0.02014 0.00141 0.00027
Ca1 0.00209 -0.00197 0.00336
Ca2 0.00139 -0.00054 -0.00100
Ca3 -0.00075 0.00055 0.00363
Ca4 0.00275 -0.00216 0.00036
Rb1 -0.00180 -0.00172 0.00163
Rb2 0.00347 -0.00145 -0.00237
Rb3 -0.00891 -0.00243 -0.00097
Rb4 -0.00001 0.00891 0.00036
Rb5 0.00378 0.01115 0.00150
Rb6 0.00101 -0.01098 -0.00091
Rb7 0.00404 0.00167 0.00284
Rb8 -0.00147 -0.00008 -0.00136
Rb9 -0.00033 -0.00067 -0.00057
Rb10 0.00267 -0.00636 -0.00074
Rb11 -0.00414 -0.00919 0.00090
Rb12 -0.00221 0.00937 -0.00199
Sr1 -0.00292 -0.00383 0.00337
Sr2 0.00279 -0.00626 -0.00155
Sr3 0.00155 -0.00001 -0.00179
Sr4 0.00276 0.00795 0.00020
Cd1 -0.00249 0.00353 0.00775
Cd2 -0.00361 -0.00586 -0.00657
Cd3 0.00320 0.00522 -0.00744
Cd4 0.00134 0.00170 0.00176

strain zz -1%
b1 3×3×2 0.41513850 249.56141269 249.97655119
b2 3×3×2 -0.60032111 282.59677261 281.99645150
b3 3×3×2 -0.94153147 272.94273231 272.00120084
stress -0.1676 -0.1522 -0.6506 -0.0001 -0.0003 -0.0002
Cl1 -0.00127 0.00406 -0.00219
Cl2 -0.00063 -0.00395 0.00267
Cl3 0.00151 0.02018 0.00410
Cl4 0.03678 -0.00060 -0.00171
Cl5 0.01593 -0.00059 -0.00017
Cl6 -0.02524 -0.00004 0.00016
Cl7 -0.04740 0.00091 -0.01325
Cl8 0.02618 -0.00057 0.00152
Cl9 0.05063 -0.00001 -0.00144
Cl10 -0.00208 0.00159 0.00054
Cl11 -0.00005 0.00020 0.00125
Cl12 0.00064 0.00393 0.00227
Cl13 0.00027 -0.00009 0.00441
Cl14 -0.00191 0.00054 -0.00566
Cl15 0.04094 0.00126 -0.00313
Cl16 -0.04920 -0.00072 0.00693
Cl17 -0.04591 -0.00430 -0.00421
Cl18 -0.02454 -0.00066 0.00066
Cl19 -0.00155 0.01374 0.00251
Cl20 -0.00100 0.01578 -0.00182
Cl21 0.00178 -0.02047 -0.00371
Cl22 -0.04892 -0.00280 0.00312
Cl23 -0.01517 -0.00028 -0.00196
Cl24 0.01959 0.00145 0.00026
Cl25 0.04665 -0.00143 0.01165
Cl26 -0.02016 -0.00090 0.00004
Cl27 -0.03608 0.00347 0.00710
Cl28 0.00127 0.00070 -0.00088
Cl29 0.00079 -0.01968 -0.00142
Cl30 -0.00133 -0.01506 -0.00421
Cl31 -0.00104 0.00067 -0.00370
Cl32 0.00486 0.00109 0.00390
Cl33 -0.05205 0.00332 0.00131
Cl34 0.05845 0.00171 -0.00320
Cl35 0.05546 -0.00254 0.00103
Cl36 0.02168 -0.00128 0.00072
Ca1 -0.00525 0.00369 -0.00133
Ca2 -0.00072 -0.00036 0.00002
Ca3 0.00019 -0.00012 -0.00447
Ca4 -0.00186 0.00171 0.00015
Rb1 0.00043 0.00095 -0.00153
Rb2 -0.00475 0.00420 0.00203
Rb3 0.01001 0.00107 -0.00092
Rb4 0.00083 -0.01062 0.00128
Rb5 -0.00240 -0.01241 0.00107
Rb6 -0.00086 0.00900 -0.00210
Rb7 -0.00524 -0.00165 -0.00327
Rb8 0.00070 0.00036 0.00148
Rb9 -0.00145 0.00148 0.00006
Rb10 -0.00522 0.00846 -0.00024
Rb11 0.00311 0.00753 -0.00199
Rb12 0.00290 -0.00904 0.00157
Sr1 0.00373 0.00340 -0.00434
Sr2 -0.00389 0.00566 0.00285
Sr3 0.00061 -0.00144 0.00304
Sr4 -0.00391 -0.00699 -0.00139
Cd1 0.00455 -0.00551 -0.00751
Cd2 0.00466 0.00376 0.00756
Cd3 -0.00275 -0.00350 0.00674
Cd4 -0.00129 0.00178 -0.00228

strain yz +2%
b1 3×3×2 0.41492914 249.56141269 249.97634182
b2 3×3×2 -0.60028933 282.59677261 281.99648329
b3 3×3×2 -0.94152116 272.94273231 272.00121115
stress -0.0022 -0.0046 -0.0006 0.2464 -0.0001 -0.0002
Cl1 0.00065 -0.00141 -0.00663
Cl2 0.00036 0.00233 0.00768
Cl3 -0.00051 0.00329 -0.01543
Cl4 -0.00005 -0.00006 0.00082
Cl5 0.00159 -0.02175 0.00268
Cl6 -0.00218 -0.03190 0.00105
Cl7 0.00074 -0.00831 0.00147
Cl8 -0.00286 0.02964 0.00068
Cl9 0.00170 0.00515 -0.00021
Cl10 0.00090 0.00011 0.00078
Cl11 -0.00098 0.00283 0.00106
Cl12 0.00013 -0.00322 -0.00575
Cl13 -0.00068 -0.02480 0.00311
Cl14 0.00065 0.02332 -0.00190
Cl15 0.00010 -0.00361 -0.00197
Cl16 0.00048 0.00944 -0.00087
Cl17 0.00189 -0.00121 0.00295
Cl18 -0.00243 0.02761 -0.00031
Cl19 0.00108 -0.00369 -0.00412
Cl20 0.00066 0.00097 -0.00492
Cl21 0.00019 0.00172 0.01328
Cl22 0.00089 -0.00457 0.00552
Cl23 -0.00070 0.02442 -0.00317
Cl24 0.00112 0.02075 -0.00408
Cl25 0.00133 0.00979 0.00121
Cl26 -0.00015 -0.02037 0.00287
Cl27 0.00077 -0.00046 -0.00194
Cl28 0.00092 -0.00089 0.00058
Cl29 -0.00090 0.00345 0.01147
Cl30 -0.00102 -0.00330 0.00309
Cl31 0.00128 0.01803 -0.00163
Cl32 -0.00187 -0.02522 -0.00130
Cl33 0.00097 0.00379 -0.00616
Cl34 0.00156 -0.00620 -0.00318
Cl35 0.00061 -0.00496 0.00343
Cl36 0.00139 -0.01893 0.00451
Ca1 -0.00179 -0.00093 -0.00583
Ca2 -0.00195 0.00129 -0.00060
Ca3 -0.00120 -0.00026 -0.00140
Ca4 -0.00195 -0.00288 -0.00040
Rb1 -0.01022 -0.00109 0.00010
Rb2 0.00501 -0.00088 -0.00472
Rb3 0.00219 -0.00009 -0.00256
Rb4 0.00045 -0.00693 0.02408
Rb5 0.00418 0.00220 0.03050
Rb6 0.00334 0.00077 -0.03142
Rb7 0.00912 0.00082 0.00450
Rb8 -0.00637 -0.00038 0.00160
Rb9 -0.00340 0.00036 0.00171
Rb10 -0.00044 0.00776 -0.02398
Rb11 -0.00381 -0.00085 -0.02713
Rb12 -0.00321 -0.00200 0.02465
Sr1 0.00190 0.00068 -0.00593
Sr2 -0.00045 -0.00276 -0.00570
Sr3 0.00301 -0.00121 0.00394
Sr4 -0.00087 0.00214 0.00792
Cd1 -0.00043 -0.00170 0.00188
Cd2 -0.00024 -0.00012 -0.00084
Cd3 0.00015 0.00328 0.00514
Cd4 -0.00066 0.00103 -0.00020

strain yz -2%
b1 3×3×2 0.41526099 249.56141269 249.97667368
b2 3×3×2 -0.60036249 282.59677261 281.99641013
b3 3×3×2 -0.94155888 272.94273231 272.00117344
stress -0.0022 -0.0064 -0.0040 -0.2446 -0.0002 -0.0004
Cl1 -0.00175 0.00277 0.00688
Cl2 -0.00032 -0.00285 -0.00729
Cl3 0.00081 -0.00213 0.01477
Cl4 0.00072 -0.00083 -0.00041
Cl5 -0.00211 0.02223 0.00023
Cl6 0.00151 0.03067 0.00370
Cl7 -0.00147 0.01057 0.00006
Cl8 0.00296 -0.02904 -0.00396
Cl9 -0.00065 -0.00568 0.00032
Cl10 -0.00194 0.00161 -0.00103
Cl11 -0.00068 -0.00225 -0.00193
Cl12 0.00082 0.00472 0.00688
Cl13 0.00036 0.02469 0.00076
Cl14 0.00102 -0.02382 -0.00084
Cl15 0.00135 0.00395 0.00302
Cl16 -0.00192 -0.00933 -0.00097
Cl17 -0.00093 -0.00072 -0.00292
Cl18 0.00259 -0.02756 -0.00325
Cl19 -0.00007 0.00099 0.00350
Cl20 0.00014 -0.00061 0.00571
Cl21 0.00113 -0.00083 -0.01338
Cl22 -0.00069 0.00621 -0.00533
Cl23 0.00081 -0.02434 -0.00212
Cl24 -0.00103 -0.02020 0.00084
Cl25 -0.00084 -0.00965 -0.00101
Cl26 0.00112 0.02049 0.00134
Cl27 -0.00098 0.00009 0.00244
Cl28 -0.00037 0.00076 0.00075
Cl29 0.00122 -0.00445 -0.01231
Cl30 -0.00216 0.00216 -0.00384
Cl31 -0.00091 -0.01727 -0.00056
Cl32 0.00262 0.02471 0.00314
Cl33 -0.00112 -0.00534 0.00623
Cl34 -0.00043 0.00602 0.00255
Cl35 -0.00152 0.00573 -0.00276
Cl36 -0.00123 0.01881 -0.00092
Ca1 -0.00093 0.00261 0.00772
Ca2 0.00272 -0.00205 -0.00034
Ca3 0.00039 0.00118 0.00109
Ca4 0.00304 0.00194 0.00079
Rb1 0.00861 0.00025 -0.00006
Rb2 -0.00577 0.00406 0.00439
Rb3 -0.00289 -0.00105 0.00083
Rb4 0.00028 0.00081 -0.02222
Rb5 -0.00238 -0.00865 -0.02830
Rb6 -0.00311 0.00263 0.02839
Rb7 -0.00962 -0.00161 -0.00466
Rb8 0.00536 0.00067 -0.00146
Rb9 0.00195 0.00038 -0.00227
Rb10 -0.00159 -0.00134 0.02274
Rb11 0.00222 0.00400 0.02628
Rb12 0.00354 -0.00214 -0.02527
Sr1 -0.00115 -0.00153 0.00545
Sr2 -0.00060 0.00115 0.00673
Sr3 -0.00055 -0.00034 -0.00281
Sr4 0.00000 0.00002 -0.00906
Cd1 0.00204 0.00050 -0.00091
Cd2 0.00084 -0.00278 0.00130
Cd3 0.00069 -0.00118 -0.00661
Cd4 0.00084 0.00215 -0.00003

strain xz +2%
b1 3×3×2 0.41514835 249.56141269 249.97656104
b2 3×3×2 -0.60031096 282.59677261 281.99646165
b3 3×3×2 -0.94163171 272.94273231 272.00110060
stress -0.0124 -0.0003 -0.0121 0.0008 0.2503 -0.0002
Cl1 0.00313 -0.00014 0.00092
Cl2 -0.00508 0.00145 0.00156
Cl3 -0.00615 -0.00037 -0.00283
Cl4 0.00219 -0.00234 -0.02101
Cl5 0.03410 0.00338 -0.00513
Cl6 0.05949 -0.00134 0.01029
Cl7 -0.01157 0.00119 0.05831
Cl8 -0.05813 -0.00311 -0.01154
Cl9 0.00455 0.00123 -0.07471
Cl10 -0.00255 0.00293 0.00242
Cl11 -0.00323 0.00139 -0.00065
Cl12 -0.00213 0.00028 0.00126
Cl13 0.06751 0.00037 -0.00021
Cl14 -0.09457 -0.00191 0.00737
Cl15 -0.00238 -0.00193 -0.04380
Cl16 0.00691 0.00078 0.06090
Cl17 0.00086 0.00011 0.07429
Cl18 -0.06052 -0.00094 0.01123
Cl19 -0.00156 -0.00283 0.00421
Cl20 0.00110 -0.00097 0.00360
Cl21 0.00586 -0.00034 -0.00280
Cl22 -0.00357 0.00165 0.07393
Cl23 -0.03406 0.00053 0.00229
Cl24 -0.05381 0.00177 -0.00785
Cl25 0.01382 0.00053 -0.05680
Cl26 0.05440 -0.00217 0.00958
Cl27 -0.00264 -0.00039 0.02052
Cl28 0.00233 -0.00151 -0.00227
Cl29 0.00075 0.00084 -0.00139
Cl30 0.00536 0.00019 -0.00097
Cl31 -0.06508 0.00240 0.00100
Cl32 0.09454 -0.00380 -0.01034
Cl33 0.00768 0.00056 0.08044
Cl34 -0.00870 0.00087 -0.08947
Cl35 -0.00356 0.00185 -0.08718
Cl36 0.06061 0.00173 -0.01032
Ca1 0.00690 0.00296 0.00296
Ca2 -0.00021 -0.00351 0.00083
Ca3 0.00047 -0.00095 -0.00774
Ca4 -0.00265 -0.00315 0.00538
Rb1 0.00133 -0.00788 0.00078
Rb2 -0.00351 0.00563 0.00756
Rb3 0.00245 0.00243 -0.01850
Rb4 0.00223 -0.00084 -0.00029
Rb5 -0.00174 0.00207 0.00540
Rb6 0.00105 0.00179 0.00002
Rb7 0.00470 0.00623 0.00787
Rb8 -0.00150 -0.00437 0.00136
Rb9 -0.00102 -0.00127 -0.00568
Rb10 -0.00547 0.00065 0.00296
Rb11 0.00259 -0.00308 -0.00272
Rb12 -0.00359 -0.00109 -0.00240
Sr1 0.01368 0.00058 -0.00656
Sr2 -0.01526 -0.00063 0.00675
Sr3 -0.00805 0.00000 0.00360
Sr4 0.00474 0.00026 0.00730
Cd1 0.00741 -0.00128 -0.00828
Cd2 -0.00295 -0.00082 -0.00519
Cd3 -0.00807 0.00380 0.00761
Cd4 0.00057 0.00055 0.00213

strain xz -2%
b1 3×3×2 0.41503682 249.56141269 249.97644951
b2 3×3×2 -0.60034189 282.59677261 281.99643072
b3 3×3×2 -0.94144645 272.94273231 272.00128586
stress -0.0120 -0.0019 -0.0130 0.0007 -0.2505 -0.0004
Cl1 -0.00481 0.00061 -0.00123
Cl2 0.00443 -0.00103 -0.00043
Cl3 0.00700 0.00103 0.00315
Cl4 0.00005 0.00153 0.02140
Cl5 -0.03454 -0.00245 0.00299
Cl6 -0.06001 -0.00040 -0.01134
Cl7 0.00984 0.00106 -0.05715
Cl8 0.05780 0.00417 0.01378
Cl9 -0.00368 -0.00215 0.07465
Cl10 0.00058 -0.00131 -0.00249
Cl11 0.00196 -0.00059 0.00021
Cl12 0.00317 0.00067 0.00018
Cl13 -0.06751 -0.00029 -0.00112
Cl14 0.09482 0.00150 -0.00529
Cl15 0.00524 0.00228 0.04446
Cl16 -0.00969 -0.00070 -0.06252
Cl17 -0.00090 -0.00237 -0.07444
Cl18 0.06012 0.00124 -0.00921
Cl19 0.00223 0.00063 -0.00473
Cl20 -0.00047 0.00144 -0.00268
Cl21 -0.00410 0.00182 0.00199
Cl22 0.00401 -0.00036 -0.07356
Cl23 0.03410 -0.00041 -0.00228
Cl24 0.05596 -0.00146 0.00912
Cl25 -0.01235 -0.00027 0.05702
Cl26 -0.05550 0.00209 -0.00988
Cl27 0.00076 0.00017 -0.01975
Cl28 -0.00156 0.00132 0.00330
Cl29 -0.00009 -0.00151 0.00059
Cl30 -0.00825 -0.00181 -0.00096
Cl31 0.06554 -0.00205 0.00100
Cl32 -0.09400 0.00311 0.00742
Cl33 -0.00809 -0.00167 -0.08084
Cl34 0.01091 -0.00107 0.08911
Cl35 0.00345 -0.00090 0.08794
Cl36 -0.05891 -0.00147 0.00930
Ca1 -0.00936 -0.00157 -0.00242
Ca2 0.00092 0.00258 -0.00160
Ca3 -0.00135 0.00136 0.00708
Ca4 0.00302 0.00268 -0.00518
Rb1 -0.00264 0.00705 -0.00103
Rb2 0.00153 -0.00307 -0.00768
Rb3 0.00030 -0.00401 0.01650
Rb4 -0.00148 -0.00012 0.00175
Rb5 0.00284 -0.00248 -0.00249
Rb6 -0.00099 -0.00443 -0.00302
Rb7 -0.00664 -0.00625 -0.00890
Rb8 0.00085 0.00455 -0.00095
Rb9 -0.00061 0.00195 0.00519
Rb10 0.00233 0.00100 -0.00357
Rb11 -0.00327 0.00088 0.00112
Rb12 0.00466 0.00213 0.00248
Sr1 -0.01101 -0.00122 0.00568
Sr2 0.01227 -0.00036 -0.00531
Sr3 0.01147 -0.00145 -0.00144
Sr4 -0.00678 0.00120 -0.00820
Cd1 -0.00629 -0.00057 0.00801
Cd2 0.00356 -0.00140 0.00659
Cd3 0.00962 -0.00173 -0.00783
Cd4 -0.00047 0.00289 -0.00251

strain xy +2%
b1 3×3×2 0.41503981 249.56141269 249.97645250
b2 3×3×2 -0.60037231 282.59677261 281.99640030
b3 3×3×2 -0.94143144 272.94273231 272.00130087
stress -0.0033 -0.0052 -0.0027 0.0010 0.0000 0.2480
Cl1 -0.01074 -0.00114 0.00131
Cl2 0.00965 -0.00373 0.00008
Cl3 -0.01454 0.00101 -0.00226
Cl4 -0.00322 0.02905 -0.00103
Cl5 -0.00178 -0.00747 0.00061
Cl6 0.00347 0.00999 -0.00167
Cl7 -0.00119 -0.02059 0.00087
Cl8 -0.00290 -0.01230 -0.00187
Cl9 0.00001 0.02605 0.00141
Cl10 0.00045 -0.00015 -0.00019
Cl11 -0.00274 0.00166 -0.00109
Cl12 -0.00828 0.00092 0.00074
Cl13 -0.00281 0.00053 -0.00086
Cl14 -0.00178 0.00637 -0.00036
Cl15 -0.00112 0.02773 -0.00106
Cl16 0.00410 -0.02091 0.00140
Cl17 -0.00044 -0.02103 0.00099
Cl18 -0.00295 0.01067 -0.00171
Cl19 -0.00634 -0.00049 0.00013
Cl20 -0.00350 0.00158 0.00006
Cl21 0.01505 -0.00058 -0.00124
Cl22 0.00309 -0.02527 -0.00005
Cl23 0.00055 0.00648 -0.00100
Cl24 0.00055 -0.01149 0.00050
Cl25 -0.00226 0.02197 0.00188
Cl26 0.00365 0.01166 -0.00133
Cl27 0.00587 -0.02787 0.00063
Cl28 0.00036 0.00207 0.00169
Cl29 0.01495 -0.00014 -0.00075
Cl30 0.00569 0.00038 -0.00046
Cl31 0.00272 -0.00267 0.00133
Cl32 0.00126 -0.00765 -0.00283
Cl33 0.00165 -0.02634 0.00038
Cl34 -0.00116 0.02151 0.00026
Cl35 -0.00308 0.02517 0.00070
Cl36 -0.00085 -0.01062 0.00023
Ca1 0.00102 0.00069 0.00216
Ca2 0.00421 0.00109 -0.00063
Ca3 0.00305 0.00070 -0.00074
Ca4 -0.00499 0.00173 0.00038
Rb1 0.00402 -0.00156 -0.00876
Rb2 0.00110 -0.00088 0.00565
Rb3 0.00186 0.00679 0.00160
Rb4 -0.02333 -0.00410 0.00144
Rb5 -0.02642 0.00345 0.00451
Rb6 0.02654 -0.00150 0.00125
Rb7 -0.00012 -0.00326 0.01015
Rb8 -0.00546 -0.00241 -0.00535
Rb9 -0.00387 -0.00081 -0.00254
Rb10 0.02331 -0.00681 0.00033
Rb11 0.02811 -0.00224 -0.00352
Rb12 -0.02920 0.00524 -0.00430
Sr1 -0.00033 0.00322 -0.00019
Sr2 -0.00837 -0.00339 -0.00044
Sr3 0.00080 0.00057 0.00019
Sr4 0.00675 -0.00326 -0.00138
Cd1 0.00466 0.00135 0.00229
Cd2 -0.00355 -0.00040 0.00214
Cd3 0.00048 0.00004 0.00061
Cd4 -0.00169 0.00143 -0.00032

strain xy -2%
b1 3×3×2 0.41514700 249.56141269 249.97655969
b2 3×3×2 -0.60028204 282.59677261 281.99649057
b3 3×3×2 -0.94164913 272.94273231 272.00108318
stress -0.0008 -0.0064 -0.0023 0.0007 -0.0002 -0.2488
Cl1 0.00937 0.00224 -0.00087
Cl2 -0.01002 0.00329 0.00023
Cl3 0.01492 0.00047 0.00129
Cl4 -0.00085 -0.02966 0.00119
Cl5 0.00155 0.00843 -0.00174
Cl6 -0.00503 -0.01154 0.00155
Cl7 0.00437 0.02336 -0.00074
Cl8 0.00361 0.01347 0.00300
Cl9 -0.00331 -0.02692 -0.00070
Cl10 -0.00191 0.00174 -0.00012
Cl11 0.00123 -0.00051 0.00001
Cl12 0.00927 0.00085 0.00034
Cl13 0.00265 -0.00034 0.00039
Cl14 0.00297 -0.00694 0.00138
Cl15 -0.00188 -0.02746 0.00165
Cl16 -0.00194 0.02042 -0.00197
Cl17 0.00497 0.02006 -0.00123
Cl18 0.00220 -0.01041 0.00256
Cl19 0.00754 -0.00184 -0.00106
Cl20 0.00439 -0.00111 0.00108
Cl21 -0.01363 0.00123 0.00146
Cl22 0.00157 0.02674 -0.00020
Cl23 -0.00087 -0.00654 0.00009
Cl24 0.00070 0.01173 0.00020
Cl25 -0.00113 -0.02183 -0.00062
Cl26 -0.00354 -0.01158 0.00165
Cl27 -0.00172 0.02647 0.00022
Cl28 0.00015 -0.00225 -0.00017
Cl29 -0.01448 -0.00120 0.00001
Cl30 -0.00858 -0.00205 -0.00008
Cl31 -0.00258 0.00307 -0.00013
Cl32 -0.00037 0.00671 0.00102
Cl33 0.00254 0.02481 -0.00003
Cl34 -0.00137 -0.02161 -0.00125
Cl35 -0.00165 -0.02423 -0.00066
Cl36 0.00194 0.01092 -0.00033
Ca1 -0.00367 0.00110 -0.00028
Ca2 -0.00342 -0.00183 -0.00035
Ca3 -0.00381 0.00029 0.00035
Ca4 0.00612 -0.00273 0.00004
Rb1 -0.00523 0.00016 0.00899
Rb2 -0.00216 0.00345 -0.00599
Rb3 -0.00090 -0.00826 -0.00351
Rb4 0.02446 0.00810 0.00025
Rb5 0.02794 0.00155 -0.00200
Rb6 -0.02648 -0.00659 -0.00428
Rb7 -0.00088 0.00331 -0.01057
Rb8 0.00480 0.00320 0.00542
Rb9 0.00141 0.00174 0.00204
Rb10 -0.02507 0.00315 -0.00142
Rb11 -0.02947 -0.00584 0.00276
Rb12 0.02951 0.00171 0.00361
Sr1 0.00117 -0.00400 -0.00020
Sr2 0.00719 0.00172 0.00138
Sr3 0.00173 -0.00221 0.00089
Sr4 -0.00771 0.00546 0.00039
Cd1 -0.00307 -0.00248 -0.00145
Cd2 0.00420 -0.00258 -0.00162
Cd3 0.00037 0.00191 -0.00189
Cd4 0.00185 0.00171 0.00001
```

A change of one cycle is a polarisation of one electron's charge times that vector over the volume. For the strain xy the phases change by -0.00011, -0.00009, 0.00022 over 4%. Multiplying by the unstrained vectors, dividing by 1793.29 Å³ and by the strain, and taking 1 e/Å² as 16.022 C/m² gives 0.000, 0.000, 0.001 C/m² along x, y and z. Here and below a 3×6 matrix has the polarisation along x, y and z as rows and the strains xx, yy, zz, yz, xz and xy as columns. With the atoms held, and averaged over the symmetry, the piezoelectric tensor e in C/m² is:

```
 0.000   0.000   0.000  -0.001   0.000   0.000
 0.000   0.000   0.000   0.000   0.000   0.000
 0.000   0.000   0.000   0.000  -0.001   0.001
```

Real atoms don't stay put. The strain's forces on them, Λ, shift them by Φ⁻¹Λ, where Φ is the force constants, and the Born charges turn those shifts into a polarisation. The shifts, in Å for a strain of 1, are the following for one atom of each site, along x, y and z:

| Site | xx | yy | zz | yz | xz | xy |
| --- | --- | --- | --- | --- | --- | --- |
| Cl1 | 2.25 -0.23 2.70 | 1.52 -0.19 1.57 | 1.66 -0.13 1.25 | -3.65 -0.12 -2.73 | -0.97 -0.02 0.67 | -1.09 -0.04 3.10 |
| Cl2 | 3.88 0.36 -3.35 | -4.30 -0.47 1.45 | 1.84 0.17 -1.04 | 0.56 0.14 1.14 | 0.72 0.04 -1.45 | 0.47 -0.11 -3.36 |
| Cl3 | -2.11 -0.25 -1.33 | 3.19 0.89 1.81 | 0.26 -0.27 -0.47 | -2.87 -0.03 -2.43 | -3.29 0.05 -0.07 | -3.03 0.24 5.20 |
| Cl4 | -2.02 -1.13 0.23 | 0.87 2.16 -0.09 | -1.87 -0.42 0.08 | -0.22 -0.52 0.09 | -0.13 -0.49 -0.14 | 0.14 4.51 0.43 |
| Cl5 | 0.12 0.43 2.03 | -0.04 0.71 -0.82 | -0.29 1.04 1.07 | -0.42 -3.02 0.26 | 0.27 -0.27 -0.32 | 0.27 -0.36 0.56 |
| Cl6 | -1.05 -0.90 2.96 | 0.74 2.75 -0.97 | 0.88 -0.35 1.22 | -0.33 -3.17 0.52 | 0.02 -1.08 0.65 | -0.08 0.77 -0.03 |
| Cl7 | 0.83 -0.32 0.09 | -0.95 0.24 -0.28 | 2.73 -0.32 0.58 | -0.15 0.09 -0.08 | -0.59 -1.41 0.66 | 0.36 -4.72 0.35 |
| Cl8 | 0.80 1.24 -3.14 | -0.90 -1.90 1.30 | -0.77 1.00 -1.43 | 0.49 1.79 0.43 | 0.08 0.20 -0.95 | 0.36 -1.18 0.47 |
| Cl9 | 0.42 0.78 0.14 | 0.97 1.05 0.10 | -3.33 -0.45 0.09 | -0.28 -0.56 0.01 | 0.05 0.59 -0.58 | 0.99 3.32 0.10 |
| Cl10 | 0.12 0.03 0.11 | -1.01 0.42 -0.58 | 0.88 -0.04 0.25 | 1.97 -0.07 0.38 | 0.24 -0.13 0.89 | 0.33 0.06 -1.92 |
| Cl11 | 0.17 -0.04 -1.70 | 1.53 0.38 -0.73 | -0.50 -0.15 -0.80 | -0.08 -0.07 1.57 | -0.43 -0.01 0.09 | 1.55 0.01 -1.61 |
| Cl12 | 1.14 0.17 1.14 | -1.15 0.34 -1.73 | 0.13 0.02 0.69 | -0.40 0.14 -1.18 | 0.49 -0.05 -0.49 | 0.24 -0.17 0.90 |
| Cl13 | 0.59 2.17 2.26 | -0.79 -1.91 -0.91 | 0.21 0.87 0.59 | 0.30 -0.30 -0.74 | 1.01 0.34 0.44 | 0.16 -0.68 0.71 |
| Cl14 | 0.31 0.35 -2.68 | 0.64 1.33 0.90 | -0.28 0.11 0.04 | -0.40 -1.12 -1.36 | -1.02 -0.97 -0.31 | 0.04 0.98 -0.16 |
| Cl15 | -1.54 0.25 -0.46 | 0.76 -0.06 -0.47 | -1.76 0.00 0.26 | -0.29 -0.68 0.02 | -0.36 -2.60 -0.42 | -0.74 -1.05 -0.19 |
| Cl16 | 0.86 0.37 -0.14 | -0.54 0.71 0.47 | 2.00 0.72 -0.36 | -0.14 -0.44 0.01 | 0.04 0.74 0.58 | -1.49 0.76 0.04 |
| Cl17 | 2.19 -2.41 0.30 | -1.31 1.93 -0.41 | 2.21 -1.35 0.07 | -0.50 1.00 -0.01 | -0.17 0.73 0.83 | -0.75 0.81 -0.10 |
| Cl18 | -0.68 -0.02 -2.57 | 0.30 1.01 1.00 | 0.63 0.49 -0.78 | 0.05 0.38 -0.87 | -0.26 -1.05 0.71 | 0.01 0.32 0.56 |
| Cl19 | -0.41 -0.40 2.25 | -0.52 0.14 -2.84 | -0.92 -0.33 0.68 | 1.68 -0.15 -0.41 | 0.24 -0.09 0.27 | -0.73 0.06 -2.65 |
| Cl20 | -0.61 -0.07 -1.61 | 0.97 0.56 0.94 | -0.94 -0.10 -0.73 | 0.24 0.18 1.24 | -0.22 0.00 2.00 | -0.09 -0.15 2.68 |
| Cl21 | -0.57 0.20 0.20 | -2.13 -0.87 -0.05 | -0.11 0.34 0.16 | 1.18 -0.06 0.94 | 1.90 -0.03 -2.86 | 0.58 0.08 -2.69 |
| Cl22 | -0.42 -0.89 -0.20 | -1.58 -1.48 -0.05 | 3.33 -0.49 -0.12 | -0.16 0.84 0.15 | -0.45 -0.45 0.50 | 0.42 -3.59 -0.08 |
| Cl23 | 0.11 -1.07 -2.34 | 0.89 -1.06 1.29 | 0.17 -0.91 -1.08 | -0.50 2.68 0.18 | -0.68 0.64 0.29 | 0.28 0.02 0.57 |
| Cl24 | -0.66 1.41 -2.80 | -0.03 -2.63 1.02 | 0.41 0.25 -0.88 | -0.31 3.31 0.72 | -1.07 2.15 0.13 | -0.12 0.67 -0.40 |
| Cl25 | -0.64 -0.47 -0.24 | 0.33 0.28 0.37 | -2.44 0.11 -0.65 | -0.26 0.97 0.28 | -0.10 2.26 -0.66 | 0.23 3.67 -0.07 |
| Cl26 | 0.55 -1.04 2.42 | -0.15 1.91 -0.31 | -0.23 -0.35 0.64 | 0.49 -1.61 0.85 | 1.16 -1.45 -0.03 | 0.42 -0.20 0.07 |
| Cl27 | 2.73 2.20 -0.12 | -1.33 -1.98 -0.05 | 1.99 0.97 -0.21 | -0.20 -0.71 0.33 | 0.14 -0.52 0.58 | 0.36 -3.26 0.24 |
| Cl28 | -2.16 -0.01 0.66 | 2.65 0.06 -0.10 | -0.29 0.02 0.10 | -2.20 -0.05 0.57 | 0.04 0.03 0.42 | 1.12 0.17 0.72 |
| Cl29 | 0.25 0.12 -1.41 | 0.91 -0.52 1.56 | 0.23 0.20 -0.64 | -2.06 -0.15 1.46 | -0.35 0.02 -0.06 | 1.15 0.06 2.56 |
| Cl30 | 0.68 0.33 2.36 | -1.35 -0.68 -1.44 | -0.07 0.39 0.64 | 2.02 0.11 0.21 | 1.95 0.06 0.11 | 1.44 -0.09 -1.19 |
| Cl31 | 0.38 -1.38 -1.98 | -0.82 2.12 0.69 | 0.15 -0.94 -0.56 | 0.29 0.85 -0.63 | -0.21 0.16 0.01 | 0.20 0.03 0.81 |
| Cl32 | 0.39 -0.79 2.99 | 0.52 -1.31 -0.69 | -0.37 -0.93 0.61 | -0.36 0.72 -1.09 | 0.40 0.07 -0.71 | 0.08 -0.64 0.38 |
| Cl33 | -0.36 1.01 0.30 | -1.09 -0.76 -0.19 | 3.02 0.35 0.00 | -0.33 0.22 0.03 | 0.05 1.60 0.65 | -1.47 2.00 -0.01 |
| Cl34 | 0.19 0.88 0.57 | 0.49 -1.32 -0.42 | -2.72 -0.06 0.14 | -0.36 -0.01 -0.03 | -0.09 0.25 -0.58 | -1.48 -1.73 0.09 |
| Cl35 | 0.73 -0.75 -0.15 | 0.20 -0.63 -0.08 | -2.54 0.79 0.01 | -0.19 -0.02 0.06 | -0.22 -0.64 -0.68 | -1.47 -0.71 0.01 |
| Cl36 | -0.34 -0.21 2.17 | -0.39 -0.86 -0.17 | 0.10 -0.38 0.83 | 0.01 -0.30 -1.18 | 0.90 1.69 0.07 | -0.02 0.13 0.03 |
| Ca1 | 0.49 0.17 0.76 | 0.34 0.48 -0.67 | -0.43 -0.07 0.17 | 0.13 -0.16 -0.22 | -0.07 -0.11 0.11 | -0.10 0.00 -0.54 |
| Ca2 | 0.00 0.01 -0.04 | 0.54 0.11 0.29 | -0.05 -0.05 -0.03 | -0.41 -0.15 0.03 | -0.24 -0.02 -0.02 | 0.50 0.05 -0.08 |
| Ca3 | 0.37 0.30 -0.09 | -0.57 0.40 -0.36 | 0.08 0.12 0.04 | 0.04 0.17 0.27 | 0.37 0.05 0.43 | 0.47 -0.17 0.29 |
| Ca4 | 0.38 0.03 -0.02 | -0.80 -0.53 -0.06 | 0.19 0.11 0.02 | 0.58 0.11 -0.20 | 0.29 0.00 -0.13 | -0.28 -0.17 -0.55 |
| Rb1 | -0.19 0.17 0.72 | -0.56 -0.04 -2.21 | 0.28 0.13 0.74 | -0.06 0.06 1.33 | 2.36 -0.41 -0.98 | 3.24 -0.17 -6.06 |
| Rb2 | -0.55 -0.68 -0.18 | 4.27 0.41 -1.70 | 1.28 -0.71 -0.42 | 0.24 -0.47 1.22 | -2.35 0.32 1.63 | 2.96 0.39 -0.09 |
| Rb3 | -7.58 -0.47 0.41 | 3.11 0.12 -1.73 | -5.95 -0.29 -0.05 | 4.09 0.08 1.23 | 0.95 -0.13 -0.41 | 2.34 -0.30 0.00 |
| Rb4 | 0.75 -0.39 -0.93 | -2.04 -0.14 1.25 | 0.03 0.96 -0.28 | -0.26 -0.04 0.15 | -0.43 0.02 -0.66 | -2.90 -0.56 0.69 |
| Rb5 | 1.12 -0.01 0.05 | -0.32 0.04 2.47 | 0.19 0.44 0.32 | 0.25 -0.24 -0.51 | -0.42 0.36 -0.32 | -4.62 -0.17 0.68 |
| Rb6 | 0.47 0.48 -1.21 | 0.05 -0.11 1.25 | 0.17 -0.03 -0.19 | 0.01 0.26 -2.23 | -2.12 0.22 0.34 | -2.13 -0.26 2.05 |
| Rb7 | 1.16 0.75 1.14 | -1.21 -0.19 -1.75 | 1.08 0.40 0.33 | 4.48 0.40 1.50 | 5.08 0.39 1.95 | 3.42 -0.11 0.85 |
| Rb8 | -0.75 -0.57 0.22 | 1.33 0.30 -0.78 | 0.13 -0.36 -0.83 | -1.11 -0.10 1.82 | -0.33 -0.26 0.40 | 2.41 0.00 -1.19 |
| Rb9 | 0.06 -0.25 0.77 | 1.69 0.20 -2.29 | -1.35 -0.21 -0.20 | 0.14 -0.12 2.38 | 0.77 0.05 1.15 | 2.39 0.17 -2.05 |
| Rb10 | 0.97 0.96 0.36 | -1.18 -0.33 1.72 | 0.48 -0.20 0.27 | 0.07 0.13 -2.75 | -0.29 0.16 -0.42 | -0.25 -0.35 0.19 |
| Rb11 | -0.79 -0.07 0.48 | -2.44 0.22 1.16 | -0.11 -0.33 0.62 | 0.45 -0.37 -3.39 | -0.09 -0.42 -1.50 | -1.71 0.69 -0.38 |
| Rb12 | -1.15 0.12 -1.64 | 0.32 -0.49 2.22 | -0.15 0.26 -0.56 | -0.82 0.25 0.07 | -2.58 -0.52 -2.05 | -4.61 0.53 -1.15 |
| Sr1 | 0.95 0.41 0.20 | -0.68 -0.06 0.11 | -0.26 0.14 0.33 | 0.31 0.21 -0.24 | 0.81 0.03 -0.36 | 0.25 -0.06 0.24 |
| Sr2 | -1.03 -0.02 -0.27 | 0.20 -0.35 -0.22 | 0.48 0.14 -0.37 | -0.33 -0.16 0.13 | -0.64 -0.10 0.00 | -0.14 0.03 -0.11 |
| Sr3 | 0.54 -0.31 -0.36 | 0.53 -0.50 0.36 | -0.14 -0.08 -0.12 | -0.79 -0.12 -0.09 | -0.50 0.01 -0.15 | -0.02 -0.02 0.56 |
| Sr4 | -0.71 -0.04 0.31 | 0.20 0.56 -0.14 | 0.35 -0.07 0.17 | -0.35 -0.07 0.16 | 0.39 -0.04 0.25 | 0.09 0.25 0.61 |
| Cd1 | -0.92 0.17 0.23 | 0.38 0.54 0.12 | 0.59 0.00 0.46 | -0.01 -0.04 0.03 | -0.47 0.03 0.19 | -0.25 0.06 0.17 |
| Cd2 | -0.49 -0.19 -0.32 | -0.20 -0.39 0.09 | 0.29 -0.03 -0.24 | 0.49 0.04 -0.17 | 0.17 0.04 -0.13 | -0.27 0.17 -0.52 |
| Cd3 | 0.64 -0.23 -0.53 | -0.36 -0.35 0.09 | -0.52 0.05 -0.59 | 0.63 0.18 0.62 | 0.41 -0.07 0.18 | 0.49 -0.07 0.04 |
| Cd4 | 0.11 -0.28 0.25 | 0.29 -0.27 -0.31 | -0.09 -0.20 0.11 | -0.39 -0.09 0.13 | -0.15 0.07 0.26 | 0.07 0.06 0.22 |

They add this to e, in C/m²:

```
-0.109   0.052  -0.059   0.134   0.015   0.021
-0.002  -0.013   0.001  -0.003  -0.003   0.000
 0.004  -0.017  -0.005   0.020  -0.004  -0.112
```

So the whole tensor is:

```
-0.109   0.051  -0.060   0.133   0.015   0.021
-0.002  -0.013   0.001  -0.003  -0.003   0.000
 0.004  -0.017  -0.006   0.020  -0.004  -0.112
```

Its largest entry has a size of 0.13 ± 0.01 C/m². Worked out again, it changes by 0.002 with every frequency raised by 0.35%, as the tests moved the first frozen mode, with its noise added in quadrature; by 0.006 with the Born charges raised by the program's estimate of their error. In quadrature those give 0.006. With the field's response in HSE06 instead it is 0.13 C/m², which the error bar leaves out.

The same shifts lower the elastic constants by ΛᵀΦ⁻¹Λ/V, from a mean of 64.3 GPa for C₁₁, C₂₂ and C₃₃ with the atoms held to 53.3. At zero field, in GPa, they are:

```
47.5  19.7  12.7   0.0  -0.1   0.1
19.7  64.8  19.3   0.0   0.2  -0.2
12.7  19.3  47.8   0.1   0.0   0.0
 0.0   0.0   0.1   8.9  -0.2   0.0
-0.1   0.2   0.0  -0.2   7.5  -0.3
 0.1  -0.2   0.0   0.0  -0.3   8.6
```

The response to a stress is d = e C⁻¹, in pC/N:

```
 -2.79    2.05   -1.37   15.11    2.40    2.52
  0.03   -0.24    0.10   -0.33   -0.41   -0.06
  0.26   -0.37   -0.04    2.29   -1.00  -13.05
```

Over all directions, the largest longitudinal coefficient, the charge on two faces for a force across them, is 3.5 ± 0.2 pC/N, along (-0.92, 0.12, 0.37). Worked out again, it changes by 0.08 with every frequency raised by 0.35%, as the tests moved the first frozen mode, with its noise added in quadrature; by 0.16 with the Born charges raised by the program's estimate of their error. In quadrature those give 0.18. With the field's response in HSE06 instead it is 3.5 pC/N, which the error bar leaves out. The strained cells' mesh, cutoff and step weren't tested, and aren't in these error bars. In Kelvin's form, which doubles the shear constants, the lowest eigenvalue of the elastic constants is 14.9 GPa.

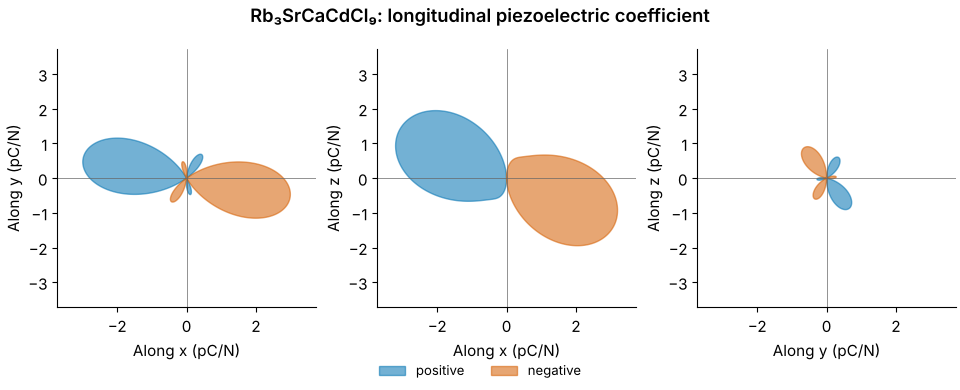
The longitudinal piezoelectric coefficient of ordering F4-294 (P1) in the three Cartesian planes. The distance from the centre is its size along that direction, and the colour its sign. A plane that looks empty has almost none.

#### Polarisation

The point group 1 is polar. A polarisation has a meaning only against a non-polar reference, and the nearest centrosymmetric arrangement that was found in this cell needs an atom to move by 2.78 Å, so none is given.

#### Second harmonics

Third-order perturbation theory in r²SCAN gives the electrons' static second-order susceptibility, half of which is the second-harmonic tensor. In pm/V, with the harmonic's polarisation as rows and the pump's pairs xx, yy, zz, yz, xz and xy as columns, it returned the susceptibility:

```
-0.0008   0.0008   0.0375  -0.0008   0.0165  -0.0094
-0.0094   0.0007  -0.0114   0.0095  -0.0008   0.0008
 0.0165   0.0095   0.0178  -0.0114   0.0375  -0.0008
```

Halved and averaged over the symmetry, that is:

```
 0.000   0.000   0.019   0.000   0.008  -0.005
-0.005   0.000  -0.006   0.005   0.000   0.000
 0.008   0.005   0.009  -0.006   0.019   0.000
```

The largest static second-harmonic coefficient is d₁₃ = 0.0187 ± 0.0017 pm/V, and the root mean square for a powder is 0.0156. That error bar is the program's own estimate, and leaves out the cutoff and the relaxation's tolerance, which can matter more. These are the limits at long wavelength. The indices' dispersion, which decides whether the phases can be matched, isn't included.

### Ordering F4-1518 (P1)

#### Strained cells

The point group 1 has no inversion centre, so a strain can polarise the crystal. The relaxed cell was strained in each of the six ways, in both senses, with the atoms held at their fractional places. Each cell gave its polarisation as a Berry phase, its stress and its forces, in r²SCAN+rVV10 in our DFT code, on a mesh of 3×3×2 k-points. Shears are engineering strains, and a positive stress is a tension. The phases are along the cell's three vectors, in cycles, and only their changes mean anything. For each cell our DFT code printed the axis, the mesh, and the electronic, ionic and total phases, and returned the stress in GPa, as xx, yy, zz, yz, xz and xy, and the forces in eV/Å:

```
strain xx +1%
b1 3×3×2 0.55161246 255.37814076 255.92975322
b2 3×3×2 -0.66598487 316.68391161 316.01792674
b3 3×3×2 0.80514045 247.18506231 247.99020276
stress 0.5786 0.1560 0.1562 0.0003 -0.0120 -0.0022
Cl1 0.00071 0.00307 0.00064
Cl2 0.00380 -0.02069 -0.00247
Cl3 0.00008 -0.02246 -0.00424
Cl4 0.00864 -0.00193 0.00169
Cl5 0.00102 0.00291 -0.04042
Cl6 0.00134 0.00480 -0.06259
Cl7 -0.00601 0.00072 0.00173
Cl8 0.00369 -0.00532 0.05795
Cl9 0.00143 0.00033 0.00174
Cl10 -0.00637 0.01679 0.00162
Cl11 -0.00051 0.01551 0.00309
Cl12 -0.00131 -0.00498 0.00239
Cl13 0.00592 -0.01478 -0.03415
Cl14 -0.00508 0.00259 0.02981
Cl15 0.00219 0.00088 0.01809
Cl16 -0.00165 0.00266 -0.01276
Cl17 -0.00069 -0.00187 -0.02167
Cl18 -0.00794 0.00271 0.02455
Cl19 0.00188 -0.01624 -0.00578
Cl20 0.00569 0.00149 -0.00200
Cl21 0.00626 -0.01888 -0.00419
Cl22 -0.00727 -0.00033 0.00099
Cl23 0.00071 -0.00116 0.04020
Cl24 -0.00081 -0.00618 0.06540
Cl25 0.00784 -0.00191 0.00523
Cl26 0.00160 0.01000 -0.04092
Cl27 -0.00390 0.00098 0.00004
Cl28 -0.00419 0.02111 0.00035
Cl29 -0.00406 -0.00241 0.00246
Cl30 -0.00618 0.02750 0.00404
Cl31 0.00143 0.01061 0.03609
Cl32 0.00639 -0.00336 -0.02590
Cl33 0.00357 0.00375 -0.00061
Cl34 -0.00085 -0.00130 0.00784
Cl35 -0.00166 -0.00079 0.01570
Cl36 0.00754 -0.00491 -0.02431
Ca1 -0.00254 0.00674 -0.00998
Ca2 -0.00105 -0.00272 0.00050
Ca3 0.00432 -0.00240 -0.00334
Ca4 -0.00124 0.00407 -0.00008
Rb1 0.00160 -0.00502 0.00181
Rb2 0.00323 -0.00201 0.00536
Rb3 0.00396 -0.00139 0.00887
Rb4 -0.00035 0.01173 -0.00556
Rb5 0.00157 0.01175 -0.00046
Rb6 -0.00117 -0.00179 -0.00556
Rb7 -0.00614 -0.00459 0.00441
Rb8 -0.00219 -0.00500 0.00215
Rb9 -0.00587 -0.00011 -0.00231
Rb10 -0.00180 -0.00980 -0.00642
Rb11 0.00037 -0.00376 -0.00368
Rb12 -0.00059 0.01061 -0.00476
Sr1 0.00018 0.00210 0.00295
Sr2 -0.00311 0.00369 0.00081
Sr3 0.00387 0.00099 -0.00792
Sr4 0.00066 -0.00987 -0.01021
Cd1 -0.00788 -0.00053 0.00007
Cd2 -0.00338 0.00098 -0.00246
Cd3 0.00417 0.00260 0.00017
Cd4 0.00011 -0.00519 -0.00399

strain xx -1%
b1 3×3×2 0.55176923 255.37814076 255.92990998
b2 3×3×2 -0.66589447 316.68391161 316.01801714
b3 3×3×2 0.80455984 247.18506231 247.98962215
stress -0.6383 -0.1565 -0.1678 0.0003 0.0143 0.0023
Cl1 -0.00256 -0.00133 -0.00254
Cl2 -0.00275 0.02332 0.00419
Cl3 -0.00164 0.02489 0.00275
Cl4 -0.00600 0.00137 -0.00277
Cl5 0.00048 -0.00269 0.04251
Cl6 -0.00053 -0.00573 0.06934
Cl7 0.00710 -0.00023 -0.00076
Cl8 -0.00499 0.00732 -0.06342
Cl9 -0.00002 0.00086 -0.00236
Cl10 0.00470 -0.01889 -0.00406
Cl11 0.00057 -0.01736 -0.00442
Cl12 0.00088 0.00572 -0.00357
Cl13 -0.00694 0.01680 0.03744
Cl14 0.00563 -0.00459 -0.03104
Cl15 -0.00363 -0.00087 -0.02041
Cl16 0.00369 -0.00160 0.01210
Cl17 0.00298 -0.00015 0.02391
Cl18 0.01141 -0.00389 -0.02575
Cl19 -0.00154 0.01555 0.00736
Cl20 -0.00816 -0.00128 0.00219
Cl21 -0.00477 0.02104 0.00585
Cl22 0.00634 -0.00015 -0.00168
Cl23 0.00123 0.00151 -0.04472
Cl24 0.00163 0.00811 -0.07383
Cl25 -0.00894 0.00264 -0.00430
Cl26 -0.00463 -0.00975 0.04742
Cl27 0.00408 0.00116 0.00190
Cl28 0.00461 -0.02338 -0.00065
Cl29 0.00372 0.00085 -0.00133
Cl30 0.00689 -0.02854 -0.00747
Cl31 -0.00080 -0.01589 -0.03966
Cl32 -0.00723 0.00269 0.02603
Cl33 -0.00228 -0.00504 0.00074
Cl34 -0.00026 0.00058 -0.00958
Cl35 -0.00075 -0.00093 -0.01994
Cl36 -0.00508 0.00516 0.02420
Ca1 0.00347 -0.00760 0.00868
Ca2 -0.00034 0.00259 0.00224
Ca3 -0.00366 0.00081 0.00756
Ca4 -0.00145 -0.00200 -0.00161
Rb1 -0.00141 0.00350 -0.00217
Rb2 -0.00496 0.00230 -0.00602
Rb3 -0.00347 -0.00052 -0.00863
Rb4 -0.00077 -0.01092 0.00681
Rb5 -0.00236 -0.01177 0.00186
Rb6 0.00238 0.00428 0.00755
Rb7 0.00578 0.00398 -0.00688
Rb8 0.00338 0.00438 -0.00295
Rb9 0.00674 -0.00014 0.00157
Rb10 0.00109 0.01112 0.00906
Rb11 -0.00011 0.00594 0.00536
Rb12 0.00083 -0.01251 0.00647
Sr1 -0.00105 -0.00031 -0.00099
Sr2 0.00366 -0.00238 -0.00028
Sr3 -0.00464 -0.00061 0.00872
Sr4 0.00425 0.00749 0.00959
Cd1 0.00776 0.00199 0.00044
Cd2 -0.00114 -0.00248 0.00384
Cd3 -0.00748 -0.00173 0.00076
Cd4 0.00106 0.00730 0.00536

strain yy +1%
b1 3×3×2 0.55182068 255.37814076 255.92996144
b2 3×3×2 -0.66594382 316.68391161 316.01796779
b3 3×3×2 0.80458109 247.18506231 247.98964339
stress 0.1528 0.6558 0.1511 0.0010 0.0006 0.0037
Cl1 -0.00477 -0.01430 -0.00507
Cl2 0.01084 -0.00727 0.01061
Cl3 -0.00735 -0.00830 -0.01029
Cl4 0.01048 -0.00284 0.00245
Cl5 0.00134 0.00270 0.01053
Cl6 0.00216 -0.00309 0.01155
Cl7 -0.00564 -0.00795 -0.00266
Cl8 0.00165 0.00118 -0.00822
Cl9 0.01337 0.00014 -0.00200
Cl10 -0.00064 0.00162 -0.01060
Cl11 -0.00091 -0.00016 -0.00075
Cl12 0.00129 0.01992 -0.00821
Cl13 -0.02757 -0.00210 0.00653
Cl14 0.01508 0.00126 -0.01109
Cl15 0.00293 0.00305 0.02158
Cl16 -0.00700 -0.00125 -0.02161
Cl17 -0.00608 -0.00423 -0.02073
Cl18 0.00062 0.00230 -0.00528
Cl19 0.00307 -0.00301 0.00316
Cl20 -0.03034 -0.01633 -0.00777
Cl21 0.00927 -0.00873 0.01068
Cl22 -0.00926 0.00024 0.00402
Cl23 0.00126 -0.00006 -0.00652
Cl24 0.00163 0.00080 -0.01231
Cl25 0.01027 0.00265 -0.00212
Cl26 -0.00624 -0.00120 0.00674
Cl27 -0.01162 0.00376 -0.00376
Cl28 0.00598 0.01768 0.00209
Cl29 0.00104 0.01560 0.00360
Cl30 -0.00851 0.00051 -0.01212
Cl31 0.02296 0.00132 0.00003
Cl32 -0.01528 -0.00372 0.00660
Cl33 -0.00665 -0.00235 0.00358
Cl34 0.00782 0.00161 -0.00245
Cl35 0.00748 0.00273 0.01166
Cl36 0.00965 -0.00039 0.00514
Ca1 -0.00272 0.00828 -0.00099
Ca2 0.00152 -0.00401 0.00297
Ca3 0.00193 0.00068 0.00377
Ca4 -0.00374 0.00099 -0.00332
Rb1 0.00322 0.00366 -0.00329
Rb2 0.00039 0.00258 -0.00249
Rb3 0.00135 0.00911 -0.00165
Rb4 -0.00159 -0.00733 0.00334
Rb5 -0.00277 -0.00269 -0.00134
Rb6 -0.00718 -0.00020 0.00367
Rb7 0.00144 0.00274 -0.00157
Rb8 -0.00060 0.00382 -0.00287
Rb9 -0.00215 0.00571 -0.00139
Rb10 -0.00208 -0.00723 0.00154
Rb11 -0.00031 -0.00104 0.00194
Rb12 0.00043 -0.00210 0.00813
Sr1 -0.00006 0.00692 0.01133
Sr2 0.01771 0.00757 0.00865
Sr3 -0.00661 -0.00236 -0.00651
Sr4 0.02060 -0.01107 0.00896
Cd1 -0.00247 0.00366 0.00233
Cd2 -0.00835 -0.00006 -0.00133
Cd3 -0.00284 -0.00813 0.00536
Cd4 0.00257 -0.00127 -0.00221

strain yy -1%
b1 3×3×2 0.55156119 255.37814076 255.92970194
b2 3×3×2 -0.66594111 316.68391161 316.01797050
b3 3×3×2 0.80512476 247.18506231 247.99018707
stress -0.1598 -0.7257 -0.1607 -0.0003 0.0006 -0.0041
Cl1 0.00361 0.01724 0.00395
Cl2 -0.01074 0.00952 -0.01103
Cl3 0.00650 0.01050 0.01012
Cl4 -0.00817 0.00254 -0.00371
Cl5 0.00028 -0.00239 -0.01499
Cl6 -0.00154 0.00281 -0.01410
Cl7 0.00664 0.00867 0.00393
Cl8 -0.00284 0.00019 0.01142
Cl9 -0.01334 0.00133 0.00174
Cl10 -0.00146 -0.00303 0.01020
Cl11 0.00119 -0.00074 0.00001
Cl12 -0.00173 -0.02075 0.00883
Cl13 0.02858 0.00246 -0.00873
Cl14 -0.01559 -0.00296 0.01493
Cl15 -0.00519 -0.00399 -0.02422
Cl16 0.01010 0.00286 0.02125
Cl17 0.00944 0.00259 0.02296
Cl18 0.00183 -0.00315 0.00817
Cl19 -0.00309 0.00161 -0.00256
Cl20 0.03257 0.01774 0.00881
Cl21 -0.00862 0.01064 -0.01119
Cl22 0.00860 -0.00087 -0.00496
Cl23 0.00074 0.00010 0.00819
Cl24 -0.00105 0.00051 0.01352
Cl25 -0.01154 -0.00184 0.00307
Cl26 0.00399 0.00257 -0.00659
Cl27 0.01278 -0.00183 0.00593
Cl28 -0.00657 -0.02074 -0.00247
Cl29 -0.00184 -0.01844 -0.00254
Cl30 0.01008 -0.00023 0.01107
Cl31 -0.02361 -0.00501 0.00180
Cl32 0.01595 0.00302 -0.01064
Cl33 0.00912 0.00215 -0.00365
Cl34 -0.01016 -0.00281 0.00118
Cl35 -0.01119 -0.00506 -0.01551
Cl36 -0.00714 -0.00001 -0.00923
Ca1 0.00474 -0.00984 -0.00108
Ca2 -0.00354 0.00425 -0.00062
Ca3 -0.00146 -0.00253 -0.00035
Ca4 0.00126 0.00094 0.00224
Rb1 -0.00281 -0.00643 0.00361
Rb2 -0.00179 -0.00315 0.00244
Rb3 -0.00054 -0.01218 0.00257
Rb4 0.00053 0.00992 -0.00282
Rb5 0.00230 0.00438 0.00283
Rb6 0.00923 0.00296 -0.00246
Rb7 -0.00272 -0.00446 -0.00050
Rb8 0.00178 -0.00578 0.00244
Rb9 0.00290 -0.00669 0.00051
Rb10 0.00138 0.00873 0.00031
Rb11 0.00054 0.00350 -0.00089
Rb12 -0.00020 0.00170 -0.00767
Sr1 -0.00121 -0.00558 -0.01111
Sr2 -0.01996 -0.00598 -0.00938
Sr3 0.00730 0.00326 0.00784
Sr4 -0.01965 0.00859 -0.01199
Cd1 0.00184 -0.00260 -0.00199
Cd2 0.00470 -0.00136 0.00276
Cd3 0.00025 0.01016 -0.00518
Cd4 -0.00146 0.00299 0.00354

strain zz +1%
b1 3×3×2 0.55164859 255.37814076 255.92978935
b2 3×3×2 -0.66589827 316.68391161 316.01801334
b3 3×3×2 0.80472984 247.18506231 247.98979215
stress 0.1576 0.1555 0.5811 0.0005 0.0075 0.0006
Cl1 0.00188 0.00134 0.00015
Cl2 0.00006 -0.01433 -0.00291
Cl3 0.00400 -0.01902 -0.00897
Cl4 -0.05178 -0.00047 0.00187
Cl5 0.00086 0.00107 0.00113
Cl6 -0.00131 -0.00102 0.00403
Cl7 0.04489 0.01258 0.00703
Cl8 0.00114 0.00062 -0.00643
Cl9 -0.04072 -0.00339 -0.01033
Cl10 -0.00154 0.02507 0.00152
Cl11 -0.00023 0.01584 0.00331
Cl12 -0.00179 -0.00392 0.00679
Cl13 -0.02132 0.00215 0.00250
Cl14 0.02016 -0.00045 0.00094
Cl15 -0.02853 0.00645 -0.00592
Cl16 0.02652 -0.00623 0.00319
Cl17 0.03188 -0.00436 0.00428
Cl18 0.00034 -0.00094 -0.00072
Cl19 0.00032 -0.01805 -0.00467
Cl20 0.00673 0.00189 0.00088
Cl21 0.00542 -0.02186 0.00034
Cl22 0.04880 0.00315 -0.00236
Cl23 0.00131 -0.00152 -0.00346
Cl24 -0.00017 -0.00145 -0.00560
Cl25 -0.06125 -0.00290 0.00223
Cl26 -0.00531 0.00098 0.00715
Cl27 0.04426 0.00382 -0.00499
Cl28 -0.00344 0.01911 0.00300
Cl29 -0.00238 -0.00163 0.00440
Cl30 -0.00055 0.01767 0.00604
Cl31 0.01918 -0.00260 -0.00102
Cl32 -0.01718 0.00020 -0.00293
Cl33 0.02323 -0.00693 0.01357
Cl34 -0.02678 0.00305 0.01942
Cl35 -0.03082 0.00411 -0.02373
Cl36 -0.00523 0.00159 -0.00382
Ca1 -0.00322 -0.00061 0.00209
Ca2 -0.00285 -0.00130 -0.00199
Ca3 0.00433 -0.00006 0.00502
Ca4 0.00176 0.00404 -0.00130
Rb1 -0.00777 -0.00412 -0.00217
Rb2 0.00253 -0.00439 0.00134
Rb3 0.00155 -0.00055 0.00505
Rb4 0.00170 -0.00739 -0.00335
Rb5 0.00369 -0.00446 0.00184
Rb6 0.00200 0.01154 -0.00270
Rb7 -0.00601 -0.00461 -0.00107
Rb8 -0.00466 -0.00209 0.00228
Rb9 -0.00517 -0.00223 -0.00425
Rb10 0.00047 0.01188 -0.00287
Rb11 0.00191 0.01236 0.00250
Rb12 0.00497 -0.00583 -0.00013
Sr1 0.00663 -0.01009 0.00263
Sr2 -0.00304 -0.00247 -0.00129
Sr3 0.00673 0.00384 0.00526
Sr4 0.00952 -0.00247 -0.00047
Cd1 -0.00142 -0.00030 0.00033
Cd2 0.00277 -0.00519 -0.00154
Cd3 0.00075 0.00348 -0.00148
Cd4 0.00220 0.00134 -0.00962

strain zz -1%
b1 3×3×2 0.55172086 255.37814076 255.92986161
b2 3×3×2 -0.66598220 316.68391161 316.01792941
b3 3×3×2 0.80498403 247.18506231 247.99004634
stress -0.1663 -0.1561 -0.6441 -0.0001 -0.0067 -0.0008
Cl1 -0.00401 0.00045 -0.00198
Cl2 0.00111 0.01674 0.00412
Cl3 -0.00626 0.02138 0.00790
Cl4 0.06227 0.00003 -0.00299
Cl5 0.00076 -0.00034 -0.00455
Cl6 0.00217 0.00071 -0.00604
Cl7 -0.05042 -0.01409 -0.00652
Cl8 -0.00237 0.00036 0.00932
Cl9 0.04787 0.00538 0.01081
Cl10 -0.00004 -0.02761 -0.00345
Cl11 0.00032 -0.01764 -0.00432
Cl12 0.00161 0.00465 -0.00776
Cl13 0.02211 -0.00243 -0.00368
Cl14 -0.02096 -0.00067 0.00126
Cl15 0.03087 -0.00821 0.00543
Cl16 -0.02780 0.00846 -0.00463
Cl17 -0.03370 0.00290 -0.00359
Cl18 0.00211 0.00062 0.00268
Cl19 0.00020 0.01738 0.00586
Cl20 -0.01014 -0.00162 -0.00104
Cl21 -0.00369 0.02414 0.00056
Cl22 -0.05716 -0.00403 0.00193
Cl23 0.00064 0.00143 0.00477
Cl24 0.00065 0.00233 0.00641
Cl25 0.06914 0.00428 -0.00037
Cl26 0.00300 0.00056 -0.00700
Cl27 -0.05057 -0.00205 0.00724
Cl28 0.00426 -0.02134 -0.00320
Cl29 0.00210 0.00007 -0.00311
Cl30 0.00077 -0.01836 -0.00898
Cl31 -0.01967 -0.00021 0.00222
Cl32 0.01780 -0.00152 0.00021
Cl33 -0.02468 0.00732 -0.01517
Cl34 0.02894 -0.00455 -0.02260
Cl35 0.03225 -0.00683 0.02242
Cl36 0.00856 -0.00260 0.00085
Ca1 0.00490 0.00045 -0.00454
Ca2 0.00165 0.00097 0.00444
Ca3 -0.00414 -0.00180 -0.00175
Ca4 -0.00501 -0.00204 -0.00051
Rb1 0.00895 0.00249 0.00241
Rb2 -0.00423 0.00489 -0.00161
Rb3 -0.00062 -0.00132 -0.00466
Rb4 -0.00297 0.00955 0.00434
Rb5 -0.00466 0.00573 -0.00062
Rb6 -0.00081 -0.01017 0.00413
Rb7 0.00553 0.00414 -0.00090
Rb8 0.00611 0.00121 -0.00306
Rb9 0.00619 0.00203 0.00354
Rb10 -0.00128 -0.01212 0.00502
Rb11 -0.00190 -0.01146 -0.00126
Rb12 -0.00520 0.00522 0.00133
Sr1 -0.00847 0.01353 -0.00045
Sr2 0.00386 0.00439 0.00160
Sr3 -0.00786 -0.00349 -0.00663
Sr4 -0.00618 -0.00076 -0.00133
Cd1 0.00081 0.00172 0.00033
Cd2 -0.00795 0.00436 0.00232
Cd3 -0.00352 -0.00285 0.00319
Cd4 -0.00123 0.00022 0.01170

strain yz +2%
b1 3×3×2 0.55210262 255.37814076 255.93024338
b2 3×3×2 -0.66709835 316.68391161 316.01681326
b3 3×3×2 0.80501988 247.18506231 247.99008219
stress -0.0004 -0.0023 -0.0021 0.2492 0.0029 -0.0009
Cl1 -0.00120 -0.00317 -0.00384
Cl2 -0.00104 0.01461 -0.00582
Cl3 -0.00023 -0.00673 -0.01229
Cl4 0.00144 0.00192 -0.00614
Cl5 0.00143 0.02363 -0.00024
Cl6 0.00163 0.02419 -0.00359
Cl7 0.00437 -0.00428 0.02041
Cl8 -0.00160 -0.01624 0.00341
Cl9 0.00055 -0.00430 -0.00945
Cl10 -0.00113 -0.01164 0.01809
Cl11 -0.00006 -0.00091 0.00646
Cl12 -0.00314 -0.01461 -0.00390
Cl13 -0.00184 0.02159 0.00325
Cl14 0.00364 -0.02942 0.00185
Cl15 0.00174 0.00830 0.00923
Cl16 -0.00062 -0.00474 -0.00726
Cl17 -0.00063 -0.01735 -0.00625
Cl18 0.00191 -0.02070 0.00025
Cl19 0.00039 0.00158 -0.00855
Cl20 -0.00208 -0.00599 -0.00130
Cl21 0.00172 0.01501 -0.01263
Cl22 -0.00007 0.00532 0.00494
Cl23 0.00039 -0.01456 -0.00007
Cl24 -0.00454 -0.02201 -0.00222
Cl25 0.00048 -0.00428 -0.00814
Cl26 0.00035 0.01552 -0.00054
Cl27 0.00247 -0.01017 0.00752
Cl28 -0.00098 -0.00506 0.01257
Cl29 0.00029 0.00200 0.00218
Cl30 0.00286 -0.01410 0.01069
Cl31 -0.00068 -0.01157 -0.00414
Cl32 -0.00319 0.02117 -0.00201
Cl33 -0.00155 0.00157 -0.00087
Cl34 0.00066 -0.00089 0.00166
Cl35 0.00025 0.00027 0.00496
Cl36 0.00069 0.01997 0.00285
Ca1 0.00054 0.00204 -0.00340
Ca2 -0.00199 0.00412 0.00115
Ca3 0.00201 0.00039 0.00334
Ca4 -0.00182 0.00010 0.00165
Rb1 -0.00135 -0.00845 -0.00140
Rb2 0.00156 -0.00399 -0.00534
Rb3 0.00434 -0.00844 0.00485
Rb4 0.00553 0.01123 -0.02702
Rb5 0.00107 0.00246 -0.02023
Rb6 -0.00555 0.00658 0.02048
Rb7 0.00119 -0.00513 -0.00435
Rb8 -0.00134 -0.00369 0.00241
Rb9 -0.00356 -0.00286 -0.00023
Rb10 -0.00611 0.00186 0.02712
Rb11 -0.00096 0.00512 0.02471
Rb12 0.00575 0.01604 -0.02103
Sr1 -0.00333 0.01015 -0.01344
Sr2 0.00275 0.01299 -0.00374
Sr3 0.00247 -0.00672 0.00593
Sr4 0.00124 0.00784 0.00122
Cd1 -0.00250 -0.00029 0.00144
Cd2 -0.00285 -0.00460 -0.00722
Cd3 -0.00110 0.00651 0.00225
Cd4 0.00129 0.00279 -0.00023

strain yz -2%
b1 3×3×2 0.55128233 255.37814076 255.92942309
b2 3×3×2 -0.66478052 316.68391161 316.01913109
b3 3×3×2 0.80467170 247.18506231 247.98973401
stress -0.0004 -0.0049 -0.0033 -0.2475 -0.0014 0.0011
Cl1 -0.00071 0.00482 0.00208
Cl2 0.00185 -0.01277 0.00660
Cl3 -0.00168 0.00876 0.01059
Cl4 0.00306 -0.00275 0.00487
Cl5 0.00023 -0.02244 -0.00558
Cl6 -0.00093 -0.02355 -0.00002
Cl7 -0.00468 0.00532 -0.01890
Cl8 0.00052 0.01598 0.00150
Cl9 0.00193 0.00557 0.00898
Cl10 -0.00112 0.00918 -0.02012
Cl11 0.00017 -0.00064 -0.00718
Cl12 0.00291 0.01598 0.00260
Cl13 0.00177 -0.02318 -0.00820
Cl14 -0.00309 0.02851 0.00448
Cl15 -0.00246 -0.00801 -0.01176
Cl16 0.00210 0.00634 0.00662
Cl17 0.00228 0.01506 0.00838
Cl18 0.00053 0.02095 0.00536
Cl19 -0.00003 -0.00252 0.00912
Cl20 -0.00038 0.00590 0.00084
Cl21 -0.00015 -0.01282 0.01305
Cl22 -0.00227 -0.00587 -0.00609
Cl23 0.00164 0.01415 0.00302
Cl24 0.00517 0.02174 0.00462
Cl25 0.00039 0.00437 0.00985
Cl26 -0.00248 -0.01262 -0.00090
Cl27 -0.00332 0.01242 -0.00497
Cl28 0.00109 0.00332 -0.01313
Cl29 -0.00099 -0.00330 -0.00091
Cl30 -0.00264 0.01386 -0.01359
Cl31 0.00132 0.01021 0.00827
Cl32 0.00279 -0.02266 -0.00380
Cl33 0.00245 -0.00172 0.00087
Cl34 -0.00109 -0.00027 -0.00214
Cl35 -0.00192 -0.00237 -0.00884
Cl36 0.00228 -0.02205 -0.00914
Ca1 0.00073 -0.00194 0.00143
Ca2 0.00048 -0.00468 0.00118
Ca3 -0.00129 -0.00208 0.00031
Ca4 -0.00112 0.00234 -0.00327
Rb1 0.00198 0.00704 0.00046
Rb2 -0.00284 0.00435 0.00630
Rb3 -0.00353 0.00534 -0.00242
Rb4 -0.00660 -0.00391 0.02720
Rb5 -0.00179 0.00264 0.02132
Rb6 0.00691 -0.00881 -0.02002
Rb7 -0.00339 0.00465 0.00479
Rb8 0.00232 0.00295 -0.00374
Rb9 0.00416 0.00265 -0.00102
Rb10 0.00525 -0.00615 -0.02600
Rb11 0.00127 -0.00827 -0.02443
Rb12 -0.00527 -0.01284 0.02155
Sr1 0.00259 -0.00825 0.01611
Sr2 -0.00231 -0.01118 0.00419
Sr3 -0.00290 0.00762 -0.00561
Sr4 0.00271 -0.01165 -0.00270
Cd1 0.00166 0.00170 -0.00071
Cd2 -0.00186 0.00291 0.00856
Cd3 -0.00151 -0.00590 -0.00084
Cd4 -0.00017 -0.00145 0.00093

strain xz +2%
b1 3×3×2 0.55333738 255.37814076 255.93147813
b2 3×3×2 -0.66594445 316.68391161 316.01796715
b3 3×3×2 0.80443663 247.18506231 247.98949894
stress -0.0365 0.0010 0.0030 0.0024 0.2664 -0.0023
Cl1 0.00154 0.00070 0.00447
Cl2 -0.01053 -0.00276 -0.00005
Cl3 -0.00665 0.00093 0.01132
Cl4 0.01029 -0.00145 -0.09490
Cl5 -0.06376 0.00050 -0.00050
Cl6 -0.11511 -0.00003 -0.00506
Cl7 -0.00058 0.00548 0.08500
Cl8 0.09651 0.00042 0.00461
Cl9 0.00476 -0.00152 -0.07168
Cl10 0.00615 -0.00083 -0.00335
Cl11 0.00815 -0.00511 -0.00088
Cl12 0.00376 -0.00375 -0.00271
Cl13 -0.04762 -0.00322 -0.01363
Cl14 0.03133 0.00034 0.00554
Cl15 0.01165 0.00329 -0.03972
Cl16 0.00272 -0.00026 0.02668
Cl17 -0.01093 -0.00373 0.04308
Cl18 0.01362 0.00311 -0.00289
Cl19 -0.01307 0.00068 0.00067
Cl20 -0.00723 0.00030 0.01807
Cl21 -0.01149 0.00101 0.00853
Cl22 0.00683 0.00165 0.08952
Cl23 0.06914 -0.00027 -0.00116
Cl24 0.12153 -0.00495 -0.00514
Cl25 0.01431 -0.00065 -0.11062
Cl26 -0.07922 0.00194 -0.00958
Cl27 -0.00406 0.00504 0.08140
Cl28 0.00155 -0.00309 -0.00807
Cl29 0.00348 0.00195 -0.00401
Cl30 0.01194 0.00610 -0.00171
Cl31 0.05223 -0.00425 0.01170
Cl32 -0.02706 -0.00115 -0.00516
Cl33 0.00317 -0.00332 0.01187
Cl34 0.00607 0.00125 -0.01597
Cl35 0.00331 0.00129 -0.03696
Cl36 -0.00832 -0.00105 -0.00740
Ca1 -0.00998 -0.00013 -0.01160
Ca2 -0.00424 0.00027 -0.00295
Ca3 -0.00632 -0.00128 0.01105
Ca4 -0.00168 -0.00024 0.00733
Rb1 0.00431 -0.00232 -0.02317
Rb2 0.01355 0.00194 0.00627
Rb3 0.02030 0.00212 0.00078
Rb4 -0.01342 0.00595 0.00588
Rb5 -0.00387 0.00166 0.01281
Rb6 -0.01614 -0.00471 0.00516
Rb7 0.01363 0.00164 -0.01180
Rb8 0.00539 -0.00161 -0.01085
Rb9 -0.00160 -0.00366 -0.01325
Rb10 -0.01696 -0.00367 0.00390
Rb11 -0.00924 -0.00029 0.00486
Rb12 -0.01236 0.00522 0.01066
Sr1 0.00374 -0.00110 0.01219
Sr2 0.00018 0.00410 -0.00764
Sr3 -0.01801 0.00252 0.01293
Sr4 -0.01330 -0.00321 0.01338
Cd1 0.00020 0.00150 -0.00595
Cd2 -0.00738 -0.00282 0.01190
Cd3 -0.00194 0.00027 0.00065
Cd4 -0.00327 0.00324 0.00617

strain xz -2%
b1 3×3×2 0.55005876 255.37814076 255.92819952
b2 3×3×2 -0.66593839 316.68391161 316.01797322
b3 3×3×2 0.80525798 247.18506231 247.99032029
stress 0.0161 0.0010 -0.0253 -0.0019 -0.2649 0.0024
Cl1 -0.00434 0.00092 -0.00672
Cl2 0.01166 0.00501 0.00353
Cl3 0.00367 0.00061 -0.01201
Cl4 -0.00471 0.00091 0.09247
Cl5 0.06581 0.00002 -0.00045
Cl6 0.11574 -0.00058 0.00652
Cl7 -0.00097 -0.00567 -0.08269
Cl8 -0.09805 0.00103 -0.00551
Cl9 -0.00130 0.00304 0.07119
Cl10 -0.00687 -0.00072 -0.00018
Cl11 -0.00805 0.00377 -0.00133
Cl12 -0.00360 0.00450 0.00020
Cl13 0.04752 0.00357 0.01297
Cl14 -0.03074 -0.00189 -0.00450
Cl15 -0.01263 -0.00405 0.03609
Cl16 -0.00152 0.00178 -0.02846
Cl17 0.01259 0.00182 -0.04114
Cl18 -0.01120 -0.00377 0.00335
Cl19 0.01360 -0.00185 0.00218
Cl20 0.00232 -0.00008 -0.01762
Cl21 0.01246 0.00040 -0.00582
Cl22 -0.01029 -0.00227 -0.09136
Cl23 -0.06670 0.00034 -0.00005
Cl24 -0.12051 0.00648 0.00187
Cl25 -0.01115 0.00164 0.10931
Cl26 0.07766 -0.00064 0.01179
Cl27 0.00243 -0.00296 -0.07923
Cl28 0.00042 0.00178 0.00740
Cl29 -0.00302 -0.00335 0.00465
Cl30 -0.01142 -0.00661 -0.00368
Cl31 -0.05268 0.00062 -0.01086
Cl32 0.02759 0.00012 0.00356
Cl33 -0.00375 0.00290 -0.01147
Cl34 -0.00586 -0.00227 0.01436
Cl35 -0.00432 -0.00337 0.03378
Cl36 0.01137 0.00072 0.00601
Ca1 0.01335 -0.00039 0.01041
Ca2 0.00243 -0.00048 0.00611
Ca3 0.00609 -0.00042 -0.00807
Ca4 -0.00192 0.00232 -0.00797
Rb1 -0.00171 0.00014 0.02305
Rb2 -0.01624 -0.00210 -0.00822
Rb3 -0.02032 -0.00428 -0.00267
Rb4 0.01176 -0.00415 -0.00354
Rb5 0.00176 -0.00051 -0.01140
Rb6 0.01722 0.00723 -0.00183
Rb7 -0.01329 -0.00269 0.00782
Rb8 -0.00274 0.00036 0.00979
Rb9 0.00422 0.00321 0.01319
Rb10 0.01626 0.00453 0.00045
Rb11 0.00931 0.00236 -0.00231
Rb12 0.01099 -0.00603 -0.00832
Sr1 -0.00572 0.00329 -0.01156
Sr2 -0.00010 -0.00244 0.00893
Sr3 0.01679 -0.00237 -0.00956
Sr4 0.01429 -0.00004 -0.01439
Cd1 -0.00125 -0.00018 0.00624
Cd2 0.00300 0.00164 -0.00963
Cd3 -0.00052 0.00067 0.00018
Cd4 0.00517 -0.00156 -0.00484

strain xy +2%
b1 3×3×2 0.55177916 255.37814076 255.92991992
b2 3×3×2 -0.66619065 316.68391161 316.01772095
b3 3×3×2 0.80484912 247.18506231 247.98991143
stress -0.0059 0.0041 -0.0004 -0.0008 -0.0018 0.2471
Cl1 -0.00061 -0.00464 -0.00094
Cl2 -0.00841 0.01009 -0.00115
Cl3 -0.01789 -0.00745 0.00038
Cl4 -0.00142 0.01607 -0.00183
Cl5 0.00524 0.00170 -0.00115
Cl6 0.00978 0.00552 -0.00029
Cl7 0.00101 -0.00989 0.00418
Cl8 -0.01600 0.00439 0.00035
Cl9 -0.00001 0.02499 -0.00230
Cl10 0.01230 0.00376 -0.00111
Cl11 0.00625 -0.00034 -0.00235
Cl12 -0.00872 0.00627 -0.00326
Cl13 -0.02196 -0.02150 -0.00171
Cl14 0.00450 0.00364 0.00174
Cl15 -0.00196 0.01807 0.00317
Cl16 0.00768 -0.02292 -0.00427
Cl17 -0.00009 -0.02130 -0.00251
Cl18 0.00178 0.00223 0.00259
Cl19 -0.00547 0.00113 -0.00005
Cl20 -0.00244 -0.04272 -0.00060
Cl21 -0.01587 0.00996 0.00136
Cl22 0.00037 -0.01680 0.00208
Cl23 -0.00248 0.00072 0.00012
Cl24 -0.01477 0.00580 -0.00455
Cl25 -0.00596 0.01874 -0.00072
Cl26 0.01582 -0.01030 0.00022
Cl27 0.00311 -0.02134 0.00420
Cl28 0.01533 0.00407 -0.00079
Cl29 0.00108 0.00135 0.00283
Cl30 0.02119 -0.00338 0.00123
Cl31 0.01991 0.00729 -0.00231
Cl32 -0.00260 -0.00449 -0.00167
Cl33 0.01282 -0.02293 -0.00512
Cl34 -0.00498 0.02405 0.00153
Cl35 -0.00609 0.02247 0.00265
Cl36 0.00088 0.00652 -0.00192
Ca1 0.00780 -0.00143 0.00090
Ca2 -0.00131 0.00281 0.00161
Ca3 -0.00176 -0.00019 0.00116
Ca4 0.00011 -0.00181 -0.00179
Rb1 -0.00458 0.00423 -0.00116
Rb2 0.00276 -0.00037 0.00193
Rb3 0.00227 -0.00113 0.00478
Rb4 0.02668 -0.00410 0.00610
Rb5 0.02286 -0.00685 0.00247
Rb6 -0.01573 -0.00938 -0.00594
Rb7 -0.00047 0.00405 0.00160
Rb8 -0.00594 -0.00008 -0.00154
Rb9 0.00234 -0.00377 -0.00428
Rb10 -0.03109 0.00126 -0.00472
Rb11 -0.02076 0.00086 -0.00073
Rb12 0.02420 -0.00639 0.00687
Sr1 -0.00023 -0.00059 0.00000
Sr2 0.00665 0.02538 0.00029
Sr3 0.00234 -0.00587 -0.00010
Sr4 -0.00815 0.02154 0.00025
Cd1 -0.00167 0.00083 0.00125
Cd2 -0.00030 -0.00791 0.00067
Cd3 -0.00039 -0.00021 0.00001
Cd4 -0.00694 0.00026 0.00234

strain xy -2%
b1 3×3×2 0.55158283 255.37814076 255.92972359
b2 3×3×2 -0.66569406 316.68391161 316.01821755
b3 3×3×2 0.80485558 247.18506231 247.98991789
stress 0.0030 -0.0115 -0.0031 0.0012 0.0029 -0.2480
Cl1 -0.00091 0.00619 -0.00054
Cl2 0.00907 -0.00781 0.00229
Cl3 0.01688 0.00970 -0.00199
Cl4 0.00247 -0.01659 0.00069
Cl5 -0.00372 -0.00073 -0.00121
Cl6 -0.00946 -0.00576 -0.00030
Cl7 0.00123 0.01276 -0.00347
Cl8 0.01414 -0.00344 0.00005
Cl9 -0.00178 -0.02428 0.00205
Cl10 -0.01359 -0.00563 -0.00061
Cl11 -0.00623 -0.00119 0.00157
Cl12 0.00825 -0.00465 0.00296
Cl13 0.02238 0.02165 0.00120
Cl14 -0.00439 -0.00473 -0.00010
Cl15 -0.00265 -0.01766 -0.00440
Cl16 -0.00192 0.02328 0.00246
Cl17 0.00567 0.01929 0.00322
Cl18 0.00054 -0.00313 -0.00147
Cl19 0.00576 -0.00221 0.00099
Cl20 -0.00030 0.04300 0.00134
Cl21 0.01812 -0.00791 -0.00008
Cl22 0.00022 0.01672 -0.00287
Cl23 0.00436 -0.00109 -0.00020
Cl24 0.01498 -0.00542 0.00351
Cl25 0.00375 -0.01915 0.00135
Cl26 -0.01804 0.01194 0.00108
Cl27 -0.00019 0.02352 -0.00228
Cl28 -0.01502 -0.00586 0.00086
Cl29 -0.00149 -0.00275 -0.00127
Cl30 -0.02052 0.00203 -0.00352
Cl31 -0.02050 -0.01045 0.00230
Cl32 0.00270 0.00339 -0.00073
Cl33 -0.00819 0.02062 0.00510
Cl34 -0.00009 -0.02439 -0.00290
Cl35 0.00002 -0.02390 -0.00554
Cl36 0.00167 -0.00693 -0.00056
Ca1 -0.00624 0.00164 -0.00286
Ca2 -0.00018 -0.00333 0.00078
Ca3 0.00246 -0.00159 0.00232
Ca4 -0.00299 0.00421 0.00023
Rb1 0.00236 -0.00602 0.00207
Rb2 -0.00395 0.00071 -0.00236
Rb3 -0.00127 -0.00070 -0.00415
Rb4 -0.02726 0.00052 -0.00554
Rb5 -0.02268 0.00300 -0.00116
Rb6 0.01744 0.01517 0.00726
Rb7 0.00130 -0.00452 -0.00343
Rb8 0.00602 -0.00096 0.00129
Rb9 -0.00248 0.00278 0.00345
Rb10 0.03057 0.00520 0.00638
Rb11 0.02095 0.00535 0.00192
Rb12 -0.02293 0.00084 -0.00594
Sr1 -0.00082 0.00286 0.00232
Sr2 -0.00606 -0.02503 0.00024
Sr3 -0.00263 0.00654 0.00036
Sr4 0.01247 -0.02420 -0.00190
Cd1 0.00082 0.00049 -0.00060
Cd2 -0.00467 0.00644 0.00045
Cd3 -0.00212 0.00100 0.00121
Cd4 0.00868 0.00115 -0.00132
```

A change of one cycle is a polarisation of one electron's charge times that vector over the volume. For the strain xz the phases change by 0.00328, -0.00001, -0.00082 over 4%. Multiplying by the unstrained vectors, dividing by 1795.04 Å³ and by the strain, and taking 1 e/Å² as 16.022 C/m² gives 0.007, 0.000, -0.003 C/m² along x, y and z. Here and below a 3×6 matrix has the polarisation along x, y and z as rows and the strains xx, yy, zz, yz, xz and xy as columns. With the atoms held, and averaged over the symmetry, the piezoelectric tensor e in C/m² is:

```
 0.000   0.000  -0.001   0.000   0.007   0.000
 0.000   0.000   0.000  -0.006   0.000  -0.001
 0.004  -0.004  -0.002   0.001  -0.003   0.000
```

Real atoms don't stay put. The strain's forces on them, Λ, shift them by Φ⁻¹Λ, where Φ is the force constants, and the Born charges turn those shifts into a polarisation. The shifts, in Å for a strain of 1, are the following for one atom of each site, along x, y and z:

| Site | xx | yy | zz | yz | xz | xy |
| --- | --- | --- | --- | --- | --- | --- |
| Cl1 | -0.39 -0.13 1.58 | -2.42 -0.74 -3.66 | 0.94 0.35 -0.63 | 0.27 -0.03 -0.09 | -0.95 0.04 -2.06 | -0.09 0.12 -0.92 |
| Cl2 | 1.60 -0.14 -1.96 | 4.85 0.92 5.49 | -2.28 -0.41 0.22 | -0.56 0.08 0.33 | -0.97 0.17 4.49 | -0.37 0.07 1.58 |
| Cl3 | -0.03 -0.28 1.23 | -4.76 -0.21 -3.07 | 2.24 -0.48 -1.04 | 1.47 -0.07 -0.93 | 0.24 -0.13 -0.80 | -1.01 0.01 -1.20 |
| Cl4 | 0.45 0.24 0.20 | 0.30 -0.62 0.49 | -2.89 -0.65 -0.08 | -0.60 -0.77 -0.01 | -0.10 -0.88 -0.11 | -1.37 -0.10 0.23 |
| Cl5 | -0.26 0.42 -1.43 | -0.15 0.40 1.22 | 0.23 0.05 -0.78 | -0.12 0.98 -0.66 | -0.97 0.39 0.79 | -0.19 0.40 0.40 |
| Cl6 | 0.29 0.54 -2.10 | 1.06 2.33 2.58 | 0.12 -1.00 -0.99 | -0.03 0.59 -1.22 | -0.26 0.85 -0.01 | -0.22 0.41 -0.18 |
| Cl7 | 1.61 -1.92 0.35 | 0.11 2.28 0.16 | 0.37 1.31 0.15 | -0.37 0.57 -0.12 | -0.65 3.83 1.19 | -0.93 0.56 0.01 |
| Cl8 | 0.09 0.85 3.33 | -0.02 -2.09 1.43 | -0.12 1.05 -0.67 | -0.03 -0.47 -0.97 | 0.49 0.04 0.89 | -0.20 -0.45 0.40 |
| Cl9 | -0.90 0.83 -0.03 | 0.10 -2.77 -0.26 | -2.23 0.11 -0.03 | -0.09 -0.92 -0.36 | -1.01 -3.22 -0.68 | -1.10 0.08 -0.18 |
| Cl10 | -0.52 0.45 0.90 | -2.31 -0.50 -5.58 | 1.96 0.11 0.67 | 1.91 0.00 2.51 | 1.88 -0.09 -0.88 | 1.26 0.02 -0.73 |
| Cl11 | -0.09 0.06 0.31 | -0.67 -0.74 -1.26 | 0.59 0.57 0.65 | 0.97 -0.02 0.07 | -0.34 -0.15 0.30 | -0.07 0.04 -1.57 |
| Cl12 | 0.07 0.16 1.08 | 0.71 0.67 -2.37 | -0.19 -0.12 1.81 | -0.80 -0.04 -1.42 | 1.42 0.19 -2.08 | -0.22 0.05 -0.37 |
| Cl13 | 0.14 -0.50 -3.02 | -0.97 -5.78 4.37 | -0.45 1.65 -2.66 | 0.33 1.73 0.01 | -0.17 -0.75 -0.74 | 0.33 -0.73 0.17 |
| Cl14 | -0.63 -0.33 2.58 | 0.08 1.22 -2.91 | 0.63 0.09 2.45 | -0.06 -1.29 0.77 | -0.10 0.61 0.30 | 0.19 0.56 -0.02 |
| Cl15 | -1.54 -0.27 -0.02 | 1.66 3.72 -0.52 | -3.19 0.46 -0.10 | 0.24 -1.32 0.31 | 0.37 1.27 -0.81 | 1.23 0.74 0.01 |
| Cl16 | 1.80 1.98 -0.34 | -2.39 -4.92 -0.44 | 2.84 -0.49 0.13 | -0.18 0.95 0.00 | -0.30 -1.70 0.11 | 0.29 -1.60 -0.08 |
| Cl17 | 1.09 0.32 -0.48 | -3.01 -4.52 -0.89 | 3.26 0.16 0.60 | 0.23 -0.96 0.26 | -1.42 -2.02 0.38 | 0.61 -1.96 0.09 |
| Cl18 | -0.09 0.46 2.79 | 1.29 6.83 -2.15 | -0.11 -2.77 2.10 | -0.13 -2.91 0.71 | 0.82 -0.37 0.15 | 0.14 -0.54 0.15 |
| Cl19 | -0.24 -0.45 -1.76 | 0.63 -0.17 2.57 | 0.26 0.01 0.49 | -0.58 0.06 0.73 | -0.77 0.08 1.61 | -0.22 0.24 1.60 |
| Cl20 | 0.51 0.18 -0.60 | -11.64 0.33 -6.59 | 3.53 -0.16 0.78 | 0.41 -0.02 0.05 | -0.45 0.14 -1.64 | 0.61 -0.25 -0.57 |
| Cl21 | 1.12 -0.22 -1.95 | 9.84 -0.24 6.38 | -1.73 -0.51 0.22 | -1.93 -0.20 -2.89 | 0.72 -0.25 1.03 | -1.49 -0.02 -0.06 |
| Cl22 | 0.59 -1.12 -0.45 | -0.95 1.17 -0.27 | 1.58 1.38 0.40 | -0.29 -0.19 -0.13 | -0.50 1.31 0.56 | -1.40 -0.81 0.00 |
| Cl23 | -0.29 -0.67 1.84 | -0.16 -2.65 -0.04 | 0.25 0.56 0.12 | -0.12 -0.46 -1.02 | 0.34 -0.44 0.22 | -0.24 0.50 0.08 |
| Cl24 | 0.20 -0.02 3.77 | 1.23 -1.63 2.45 | 0.10 -1.02 -1.08 | -0.04 -0.48 -1.45 | 1.46 -1.56 -0.10 | -0.36 0.15 -0.19 |
| Cl25 | 1.45 -0.93 -0.29 | 0.65 -1.85 -0.67 | -4.38 0.40 0.13 | -0.29 0.20 -0.14 | -0.72 -1.02 -1.23 | -1.57 0.94 0.02 |
| Cl26 | 0.11 1.22 -1.15 | -0.34 5.89 3.10 | -0.22 -2.25 -1.17 | 0.00 1.14 -0.72 | -1.03 0.66 0.27 | 0.00 -0.77 0.13 |
| Cl27 | 0.15 -0.28 -0.03 | -1.54 3.85 -0.10 | 2.10 0.01 -0.23 | -0.48 -0.22 0.05 | -1.51 2.29 0.68 | -1.29 -0.28 0.19 |
| Cl28 | 0.06 0.27 -1.74 | 8.15 -0.46 0.88 | -2.66 0.17 1.87 | -2.21 -0.09 2.03 | 0.45 -0.35 0.37 | 0.51 -0.08 2.06 |
| Cl29 | -1.28 -0.16 -0.75 | 0.10 0.03 2.02 | 0.18 0.23 -0.09 | -1.10 0.17 -0.04 | -0.29 0.17 0.53 | 0.21 0.18 1.13 |
| Cl30 | -1.54 0.37 2.75 | -5.18 0.05 -3.18 | 1.04 0.12 0.44 | 1.87 0.09 0.56 | 1.03 -0.04 -1.32 | 1.98 -0.16 -1.54 |
| Cl31 | -0.31 0.79 3.60 | -0.12 7.16 -0.78 | 0.05 -2.30 0.95 | 0.30 -1.09 1.15 | 0.66 0.09 0.98 | 0.71 -0.61 -0.34 |
| Cl32 | -0.09 0.00 -2.75 | -0.48 -1.27 2.82 | 0.23 0.86 -1.75 | -0.10 1.42 0.65 | -0.86 -0.02 0.51 | 0.11 0.11 -0.15 |
| Cl33 | 2.04 1.80 -0.02 | -1.13 -3.02 0.52 | 2.02 -0.88 0.41 | 0.32 -0.37 0.28 | 0.87 -1.75 0.75 | 0.53 -1.70 0.05 |
| Cl34 | -2.03 -1.63 0.04 | 2.92 2.30 0.17 | -3.06 0.85 0.56 | -0.27 0.93 0.42 | 0.06 0.91 0.12 | 0.40 2.36 0.13 |
| Cl35 | -2.08 -2.10 0.22 | 2.11 4.19 0.22 | -3.16 0.23 -0.77 | -0.29 0.08 0.26 | -1.07 3.32 -0.48 | 0.79 2.22 -0.07 |
| Cl36 | 0.36 -0.75 -2.61 | 1.56 -7.19 1.44 | -0.18 2.13 -1.58 | -0.17 2.44 0.53 | 0.29 -0.30 -0.22 | 0.09 0.62 0.30 |
| Ca1 | 0.39 0.23 0.14 | 0.77 1.18 0.28 | -0.56 -0.19 0.22 | -0.23 0.01 -0.24 | -0.16 0.23 0.45 | 0.01 0.02 0.24 |
| Ca2 | -0.32 -0.12 -0.22 | -0.25 -0.52 -0.46 | 0.29 0.35 -0.02 | 0.16 0.00 -0.32 | -0.56 0.05 -0.29 | -0.40 0.09 -0.47 |
| Ca3 | -0.39 -0.19 -0.12 | -0.20 -0.50 -0.18 | 0.23 0.36 -0.38 | -0.27 0.07 0.05 | -0.69 0.02 -0.30 | 0.16 0.12 0.05 |
| Ca4 | -0.26 -0.21 -0.16 | -0.26 -0.06 0.45 | 0.20 0.20 0.07 | -0.47 0.20 0.10 | -0.21 0.16 0.61 | -0.19 0.24 0.64 |
| Rb1 | 0.14 -0.76 -0.73 | 1.93 0.01 -6.80 | -0.11 -0.04 0.56 | 0.14 -0.27 -0.01 | 1.84 0.22 -3.88 | 0.37 0.28 -0.17 |
| Rb2 | -0.56 -0.77 -0.48 | 0.95 -1.04 -4.02 | 3.13 -0.41 0.73 | 1.59 0.31 0.65 | 3.42 0.09 -0.59 | 2.24 0.45 0.23 |
| Rb3 | 0.79 0.45 0.50 | 3.96 0.97 0.44 | 0.10 -0.05 0.05 | 0.74 0.17 0.15 | 5.17 0.24 0.65 | 1.54 -0.08 0.22 |
| Rb4 | 0.65 0.26 -0.43 | -3.35 -1.54 1.44 | -0.10 0.57 -1.00 | 0.13 0.30 -1.58 | -3.78 0.50 1.33 | 0.71 0.02 1.55 |
| Rb5 | 0.95 1.12 0.34 | -1.53 -1.35 1.48 | -0.28 0.35 -1.04 | -0.44 0.43 -2.04 | -0.63 -0.13 0.61 | 0.46 0.41 -0.46 |
| Rb6 | -0.61 0.35 -0.03 | -3.46 0.44 3.35 | -0.79 0.46 -1.26 | 0.39 -0.19 0.19 | -1.14 -0.74 -0.07 | -0.68 -0.52 -0.49 |
| Rb7 | -0.74 -0.12 -0.10 | -0.71 1.48 -3.08 | 1.39 -1.63 0.68 | 1.16 -0.27 0.41 | 2.69 -0.78 -0.38 | 0.16 -0.42 0.15 |
| Rb8 | -1.17 -0.90 -0.76 | 1.84 0.17 -0.99 | 0.43 -0.19 0.70 | -0.28 0.21 1.52 | 1.13 -0.15 -1.02 | 0.28 -0.08 0.05 |
| Rb9 | -1.23 -0.45 -1.11 | 3.94 0.96 -5.37 | -0.90 -0.20 -0.22 | 0.02 -0.54 0.49 | 1.39 -0.20 -3.68 | 0.68 -0.09 -1.17 |
| Rb10 | 0.06 0.32 0.10 | -3.32 0.78 4.27 | 0.10 0.38 -1.59 | -1.15 0.10 1.29 | -4.43 -0.23 1.06 | -2.88 -0.11 -1.13 |
| Rb11 | 1.03 -0.14 -0.58 | 0.07 -1.69 1.22 | -1.01 1.68 0.49 | -0.70 -0.04 1.15 | -1.24 0.27 0.55 | -2.26 0.00 0.23 |
| Rb12 | -0.45 1.41 1.34 | -2.07 0.15 4.39 | -0.12 -0.48 -0.21 | 1.00 -0.05 -1.82 | -1.06 -0.10 1.20 | 1.74 -0.43 0.04 |
| Sr1 | 0.07 0.07 0.43 | 0.07 -0.27 0.46 | 0.52 -0.25 -0.40 | 0.43 0.13 -0.39 | 0.73 -0.06 0.37 | -0.22 0.06 -0.20 |
| Sr2 | -0.25 0.24 -0.16 | -1.15 -0.48 -0.69 | 0.15 0.06 0.26 | 0.16 0.09 0.28 | 0.09 0.13 -0.48 | 0.61 0.12 0.21 |
| Sr3 | 0.82 -0.07 -0.63 | 2.07 -0.43 0.31 | -0.51 -0.14 0.78 | -0.51 -0.31 -0.16 | 0.52 -0.28 0.22 | -0.47 -0.19 0.41 |
| Sr4 | -0.33 0.15 0.11 | -0.89 1.00 -0.28 | 0.08 -0.32 -0.33 | 0.30 0.12 -0.23 | -0.80 0.04 -0.38 | -0.33 -0.06 -0.32 |
| Cd1 | -0.41 -0.14 -0.21 | -0.07 -0.37 -0.11 | 0.48 0.20 0.57 | 0.08 -0.02 0.33 | -0.35 -0.04 0.39 | 0.07 0.09 0.00 |
| Cd2 | 0.15 0.20 -0.20 | 1.06 -0.61 -0.07 | 0.16 -0.19 0.11 | 0.06 0.00 0.12 | 0.68 -0.15 -0.11 | 0.27 0.04 -0.20 |
| Cd3 | 0.25 0.12 -0.14 | 1.18 -0.43 0.32 | -0.06 -0.19 0.08 | -0.28 -0.07 0.30 | 0.51 -0.34 0.25 | 0.06 -0.16 0.18 |
| Cd4 | -0.01 -0.07 0.02 | 0.35 0.21 0.08 | -0.48 -0.15 -0.34 | 0.45 0.07 0.28 | 0.20 -0.11 0.43 | 0.40 -0.10 -0.16 |

They add this to e, in C/m²:

```
-0.026   0.016   0.047   0.045   0.053   0.039
 0.020  -0.033   0.000   0.013  -0.025  -0.008
-0.064  -0.049  -0.034   0.005  -0.048  -0.011
```

So the whole tensor is:

```
-0.026   0.016   0.047   0.044   0.060   0.039
 0.019  -0.033   0.000   0.007  -0.025  -0.009
-0.060  -0.053  -0.036   0.006  -0.051  -0.011
```

Its largest entry has a size of 0.06 ± 0.01 C/m². Worked out again, it changes by 0.001 with every frequency raised by 0.71%, as the tests moved the first frozen mode, with its noise added in quadrature; by 0.003 with the Born charges raised by the program's estimate of their error. In quadrature those give 0.003. With the field's response in HSE06 instead it is 0.06 C/m², which the error bar leaves out.

The same shifts lower the elastic constants by ΛᵀΦ⁻¹Λ/V, from a mean of 63.7 GPa for C₁₁, C₂₂ and C₃₃ with the atoms held to 49.7. At zero field, in GPa, they are:

```
46.7  19.7  14.0   0.2  -1.3   0.5
19.7  55.0  21.1   1.4  -1.8  -0.4
14.0  21.1  47.4  -0.6   0.2  -0.4
 0.2   1.4  -0.6   9.5   0.0  -0.1
-1.3  -1.8   0.2   0.0   6.1  -0.7
 0.5  -0.4  -0.4  -0.1  -0.7   9.2
```

The response to a stress is d = e C⁻¹, in pC/N:

```
-0.85   0.44   1.11   4.79  10.40   5.16
 0.69  -1.16   0.33   0.91  -4.51  -1.40
-1.15  -0.90   0.00   0.71  -9.17  -1.86
```

Over all directions, the largest longitudinal coefficient, the charge on two faces for a force across them, is 7.0 ± 0.5 pC/N, along (-0.74, 0.21, 0.64). Worked out again, it changes by 0.30 with every frequency raised by 0.71%, as the tests moved the first frozen mode, with its noise added in quadrature; by 0.29 with the Born charges raised by the program's estimate of their error. In quadrature those give 0.42. With the field's response in HSE06 instead it is 7.0 pC/N, which the error bar leaves out. The strained cells' mesh, cutoff and step weren't tested, and aren't in these error bars. In Kelvin's form, which doubles the shear constants, the lowest eigenvalue of the elastic constants is 11.6 GPa.

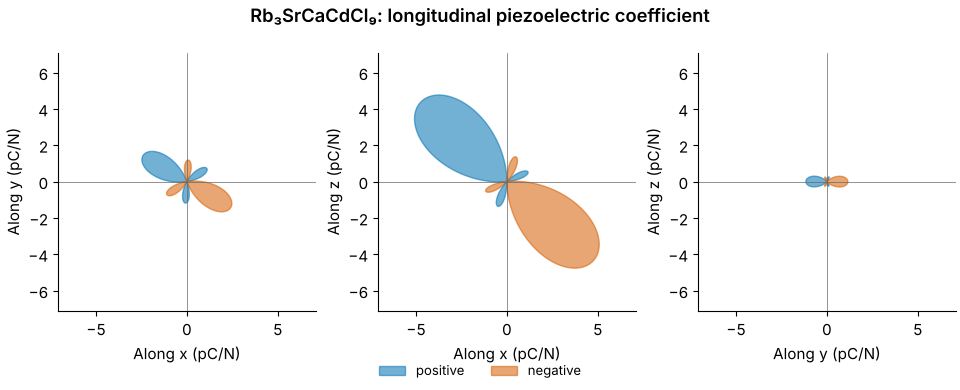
The longitudinal piezoelectric coefficient of ordering F4-1518 (P1) in the three Cartesian planes. The distance from the centre is its size along that direction, and the colour its sign. A plane that looks empty has almost none.

#### Polarisation

The point group 1 is polar. A polarisation has a meaning only against a non-polar reference, and the nearest centrosymmetric arrangement that was found in this cell needs an atom to move by 3.63 Å, so none is given.

#### Second harmonics

Third-order perturbation theory in r²SCAN gives the electrons' static second-order susceptibility, half of which is the second-harmonic tensor. In pm/V, with the harmonic's polarisation as rows and the pump's pairs xx, yy, zz, yz, xz and xy as columns, it returned the susceptibility:

```
 0.0214  -0.0137   0.0567  -0.0016  -0.1665  -0.0149
-0.0149  -0.0697  -0.0184   0.1037  -0.0016  -0.0137
-0.1665   0.1037   0.0945  -0.0184   0.0567  -0.0016
```

Halved and averaged over the symmetry, that is:

```
 0.011  -0.007   0.028  -0.001  -0.083  -0.007
-0.007  -0.035  -0.009   0.052  -0.001  -0.007
-0.083   0.052   0.047  -0.009   0.028  -0.001
```

The largest static second-harmonic coefficient is d₁₅ = -0.083 ± 0.007 pm/V, and the root mean square for a powder is 0.0668. That error bar is the program's own estimate, and leaves out the cutoff and the relaxation's tolerance, which can matter more. These are the limits at long wavelength. The indices' dispersion, which decides whether the phases can be matched, isn't included.

### Ordering F4-916 (P1)

#### Strained cells

The point group 1 has no inversion centre, so a strain can polarise the crystal. The relaxed cell was strained in each of the six ways, in both senses, with the atoms held at their fractional places. Each cell gave its polarisation as a Berry phase, its stress and its forces, in r²SCAN+rVV10 in our DFT code, on a mesh of 3×3×2 k-points. Shears are engineering strains, and a positive stress is a tension. The phases are along the cell's three vectors, in cycles, and only their changes mean anything. For each cell our DFT code printed the axis, the mesh, and the electronic, ionic and total phases, and returned the stress in GPa, as xx, yy, zz, yz, xz and xy, and the forces in eV/Å:

```
strain xx +1%
b1 3×3×2 -0.57112062 251.56082039 250.98969978
b2 3×3×2 -0.47701579 300.48176032 300.00474453
b3 3×3×2 -0.06425733 269.06532998 269.00107264
stress 0.5833 0.1490 0.1549 0.0001 0.0071 -0.0004
Cl1 0.00060 -0.02497 -0.00279
Cl2 -0.00003 -0.01453 -0.00587
Cl3 -0.00504 -0.00485 -0.00049
Cl4 -0.00446 -0.00192 -0.00140
Cl5 0.00521 -0.00899 -0.02429
Cl6 0.00131 -0.00660 -0.02981
Cl7 0.00179 -0.00035 -0.01340
Cl8 -0.00055 0.00142 0.02334
Cl9 -0.00047 0.00151 0.00285
Cl10 0.00326 -0.01619 0.00288
Cl11 0.00160 0.02577 0.00116
Cl12 -0.00139 0.01837 0.00181
Cl13 0.00147 0.00207 -0.05169
Cl14 0.00257 -0.00468 0.06822
Cl15 0.00169 -0.00103 0.02187
Cl16 -0.00025 0.00155 -0.01815
Cl17 0.01072 -0.00118 0.00127
Cl18 -0.00389 -0.00168 0.04388
Cl19 0.00138 -0.00191 -0.00423
Cl20 0.00103 -0.01788 0.00083
Cl21 -0.00212 0.01574 -0.00204
Cl22 -0.00004 0.00270 0.01426
Cl23 -0.00120 0.00762 0.02400
Cl24 -0.00081 0.00632 0.03349
Cl25 -0.00133 -0.00055 -0.01304
Cl26 0.00268 -0.00221 -0.02190
Cl27 0.00357 0.00083 0.01687
Cl28 0.00254 0.00554 0.00338
Cl29 0.00275 0.00219 0.00249
Cl30 0.00117 0.01389 -0.00019
Cl31 -0.00076 -0.00076 0.05277
Cl32 -0.00094 0.00550 -0.06065
Cl33 0.00521 -0.00033 -0.00366
Cl34 -0.00877 -0.00118 0.00331
Cl35 -0.00868 -0.00105 0.00265
Cl36 -0.00131 0.00303 -0.03989
Ca1 -0.00396 0.00416 -0.00008
Ca2 0.00177 -0.00652 -0.00255
Ca3 -0.00351 0.00030 -0.00063
Ca4 0.00122 -0.00055 0.00401
Rb1 0.00228 -0.00166 -0.00138
Rb2 0.00222 0.00001 0.00629
Rb3 -0.00622 -0.00233 0.00520
Rb4 0.00069 -0.00340 -0.00397
Rb5 -0.00090 -0.00810 -0.00567
Rb6 -0.00070 0.01025 -0.00140
Rb7 -0.00153 0.00048 0.00367
Rb8 0.00014 -0.00319 -0.00157
Rb9 0.00368 -0.00523 0.00342
Rb10 -0.00299 0.01071 0.00082
Rb11 0.00283 0.01046 -0.00440
Rb12 0.00078 -0.00806 -0.00508
Sr1 -0.00307 -0.00418 -0.00726
Sr2 0.00180 -0.00004 -0.00456
Sr3 -0.00207 0.00434 -0.00076
Sr4 0.00007 -0.00008 -0.00123
Cd1 0.00378 -0.00110 -0.00005
Cd2 0.00129 0.00042 -0.00628
Cd3 -0.00108 0.00007 -0.00137
Cd4 -0.00503 0.00191 -0.00296

strain xx -1%
b1 3×3×2 -0.57116402 251.56082039 250.98965637
b2 3×3×2 -0.47700022 300.48176032 300.00476011
b3 3×3×2 -0.06454893 269.06532998 269.00078104
stress -0.6458 -0.1549 -0.1656 0.0000 -0.0077 0.0006
Cl1 -0.00071 0.02641 0.00244
Cl2 -0.00004 0.01547 0.00628
Cl3 0.00517 0.00521 0.00068
Cl4 0.00450 0.00240 0.00175
Cl5 -0.00543 0.01028 0.02715
Cl6 -0.00164 0.00762 0.03372
Cl7 -0.00189 0.00034 0.01468
Cl8 0.00022 -0.00172 -0.02636
Cl9 0.00034 -0.00186 -0.00335
Cl10 -0.00335 0.01683 -0.00299
Cl11 -0.00152 -0.02733 -0.00155
Cl12 0.00137 -0.01933 -0.00204
Cl13 -0.00098 -0.00231 0.05798
Cl14 -0.00293 0.00545 -0.07589
Cl15 -0.00096 0.00100 -0.02292
Cl16 -0.00042 -0.00160 0.01921
Cl17 -0.01253 0.00115 -0.00164
Cl18 0.00439 0.00213 -0.04906
Cl19 -0.00167 0.00203 0.00447
Cl20 -0.00120 0.01917 -0.00079
Cl21 0.00210 -0.01631 0.00247
Cl22 0.00005 -0.00298 -0.01598
Cl23 0.00105 -0.00887 -0.02717
Cl24 0.00081 -0.00741 -0.03790
Cl25 0.00120 0.00075 0.01403
Cl26 -0.00273 0.00260 0.02465
Cl27 -0.00329 -0.00089 -0.01829
Cl28 -0.00252 -0.00590 -0.00358
Cl29 -0.00271 -0.00223 -0.00312
Cl30 -0.00120 -0.01485 0.00032
Cl31 0.00057 0.00121 -0.05901
Cl32 0.00062 -0.00602 0.06757
Cl33 -0.00641 0.00022 0.00433
Cl34 0.01045 0.00101 -0.00350
Cl35 0.01029 0.00103 -0.00321
Cl36 0.00129 -0.00348 0.04479
Ca1 0.00445 -0.00482 0.00012
Ca2 -0.00142 0.00706 0.00364
Ca3 0.00364 -0.00043 0.00046
Ca4 -0.00155 0.00026 -0.00445
Rb1 -0.00237 0.00201 0.00126
Rb2 -0.00225 0.00010 -0.00680
Rb3 0.00691 0.00275 -0.00540
Rb4 -0.00068 0.00362 0.00454
Rb5 0.00109 0.00845 0.00629
Rb6 0.00077 -0.01122 0.00120
Rb7 0.00158 -0.00026 -0.00416
Rb8 0.00002 0.00344 0.00157
Rb9 -0.00412 0.00577 -0.00350
Rb10 0.00299 -0.01184 -0.00067
Rb11 -0.00289 -0.01133 0.00492
Rb12 -0.00088 0.00849 0.00518
Sr1 0.00348 0.00472 0.00834
Sr2 -0.00201 -0.00009 0.00486
Sr3 0.00201 -0.00501 0.00191
Sr4 -0.00056 0.00023 0.00083
Cd1 -0.00369 0.00148 0.00011
Cd2 -0.00127 -0.00047 0.00625
Cd3 0.00102 0.00009 0.00225
Cd4 0.00546 -0.00232 0.00312

strain yy +1%
b1 3×3×2 -0.57114854 251.56082039 250.98967185
b2 3×3×2 -0.47706292 300.48176032 300.00469740
b3 3×3×2 -0.06453338 269.06532998 269.00079659
stress 0.1477 0.6551 0.1492 -0.0020 0.0002 0.0017
Cl1 0.01123 -0.00303 -0.00510
Cl2 -0.00169 -0.01502 -0.00130
Cl3 0.00925 -0.00103 -0.00337
Cl4 -0.00967 -0.00122 0.00114
Cl5 -0.02238 -0.00170 0.00765
Cl6 0.00153 -0.00223 0.01078
Cl7 0.00782 -0.00118 -0.02173
Cl8 -0.00022 0.00250 -0.01176
Cl9 -0.00847 0.00310 0.00098
Cl10 -0.00107 0.02956 -0.00046
Cl11 -0.00991 0.01551 -0.00333
Cl12 0.00192 0.00242 0.00046
Cl13 0.00245 0.00064 0.01178
Cl14 -0.00094 0.00127 -0.01203
Cl15 -0.00544 -0.00017 0.02048
Cl16 0.00579 -0.00002 -0.01991
Cl17 0.00871 -0.00130 0.00015
Cl18 -0.01916 -0.00009 -0.00372
Cl19 -0.01302 -0.01710 0.01357
Cl20 0.00333 -0.00013 -0.00203
Cl21 -0.00418 -0.03435 0.00513
Cl22 0.00852 0.00123 0.01554
Cl23 0.01894 0.00326 -0.00242
Cl24 0.00022 0.00012 -0.01004
Cl25 -0.00764 0.00087 -0.02119
Cl26 0.00183 -0.00123 0.00753
Cl27 0.00872 -0.00294 0.01952
Cl28 0.00372 0.00488 -0.00368
Cl29 0.00387 0.00822 -0.00896
Cl30 -0.00101 0.01400 0.00232
Cl31 -0.00296 -0.00072 -0.00825
Cl32 -0.00236 -0.00297 0.00748
Cl33 0.00975 0.00150 -0.00124
Cl34 -0.01099 0.00139 -0.00314
Cl35 -0.00717 -0.00369 0.00071
Cl36 0.01742 0.00111 0.00536
Ca1 -0.00512 0.00690 0.00380
Ca2 0.00095 -0.00285 -0.00025
Ca3 0.00502 0.00241 -0.00721
Ca4 0.00082 0.00310 -0.00177
Rb1 0.00040 0.00466 -0.00123
Rb2 -0.00158 0.00782 -0.00082
Rb3 0.00132 0.00176 0.00066
Rb4 -0.00182 -0.00253 0.00319
Rb5 0.00391 -0.00618 -0.00034
Rb6 -0.00026 -0.00519 -0.00194
Rb7 -0.00038 0.00514 -0.00183
Rb8 -0.00120 0.00433 -0.00123
Rb9 0.00022 0.00464 -0.00174
Rb10 0.00025 -0.00146 0.00226
Rb11 0.00279 -0.00600 0.00585
Rb12 0.00006 -0.00440 0.00082
Sr1 0.01166 -0.00516 -0.00429
Sr2 -0.00214 -0.00122 -0.00064
Sr3 -0.00708 0.00697 0.01142
Sr4 -0.00793 -0.00254 0.00317
Cd1 0.00051 -0.00820 0.00355
Cd2 0.00221 -0.00070 -0.00288
Cd3 0.00175 -0.00766 0.00294
Cd4 -0.00111 0.00469 0.00158

strain yy -1%
b1 3×3×2 -0.57113979 251.56082039 250.98968060
b2 3×3×2 -0.47694991 300.48176032 300.00481042
b3 3×3×2 -0.06427122 269.06532998 269.00105876
stress -0.1563 -0.7314 -0.1579 0.0024 -0.0001 -0.0015
Cl1 -0.01272 0.00343 0.00553
Cl2 0.00178 0.01668 0.00138
Cl3 -0.01089 0.00084 0.00390
Cl4 0.01088 0.00113 -0.00092
Cl5 0.02384 0.00196 -0.00903
Cl6 -0.00171 0.00262 -0.01226
Cl7 -0.00907 0.00134 0.02344
Cl8 -0.00009 -0.00274 0.01309
Cl9 0.00948 -0.00357 -0.00146
Cl10 0.00127 -0.03187 0.00079
Cl11 0.01154 -0.01722 0.00370
Cl12 -0.00236 -0.00270 -0.00042
Cl13 -0.00242 -0.00072 -0.01364
Cl14 0.00090 -0.00098 0.01419
Cl15 0.00682 0.00026 -0.02137
Cl16 -0.00693 -0.00027 0.02116
Cl17 -0.01023 0.00127 -0.00060
Cl18 0.02073 0.00027 0.00508
Cl19 0.01474 0.01827 -0.01629
Cl20 -0.00392 0.00049 0.00250
Cl21 0.00463 0.03726 -0.00571
Cl22 -0.00977 -0.00107 -0.01721
Cl23 -0.02010 -0.00358 0.00325
Cl24 -0.00019 -0.00035 0.01140
Cl25 0.00865 -0.00096 0.02262
Cl26 -0.00170 0.00145 -0.00857
Cl27 -0.00951 0.00318 -0.02116
Cl28 -0.00425 -0.00504 0.00451
Cl29 -0.00410 -0.00851 0.01014
Cl30 0.00126 -0.01559 -0.00249
Cl31 0.00292 0.00101 0.00992
Cl32 0.00232 0.00314 -0.00933
Cl33 -0.01152 -0.00175 0.00176
Cl34 0.01291 -0.00124 0.00323
Cl35 0.00863 0.00388 -0.00137
Cl36 -0.01867 -0.00138 -0.00640
Ca1 0.00601 -0.00784 -0.00424
Ca2 -0.00076 0.00329 0.00121
Ca3 -0.00601 -0.00261 0.00787
Ca4 -0.00090 -0.00377 0.00178
Rb1 -0.00036 -0.00534 0.00105
Rb2 0.00194 -0.00901 0.00081
Rb3 -0.00144 -0.00238 -0.00054
Rb4 0.00213 0.00326 -0.00325
Rb5 -0.00424 0.00704 0.00049
Rb6 0.00029 0.00599 0.00180
Rb7 0.00028 -0.00582 0.00173
Rb8 0.00128 -0.00527 0.00123
Rb9 -0.00042 -0.00569 0.00215
Rb10 -0.00041 0.00201 -0.00221
Rb11 -0.00300 0.00702 -0.00626
Rb12 -0.00003 0.00515 -0.00129
Sr1 -0.01363 0.00615 0.00574
Sr2 0.00256 0.00129 0.00065
Sr3 0.00827 -0.00838 -0.01196
Sr4 0.00896 0.00278 -0.00435
Cd1 -0.00021 0.00907 -0.00388
Cd2 -0.00269 0.00055 0.00280
Cd3 -0.00202 0.00870 -0.00284
Cd4 0.00125 -0.00518 -0.00185

strain zz +1%
b1 3×3×2 -0.57109783 251.56082039 250.98972256
b2 3×3×2 -0.47699321 300.48176032 300.00476711
b3 3×3×2 -0.06446856 269.06532998 269.00086142
stress 0.1549 0.1505 0.5850 0.0026 -0.0059 0.0000
Cl1 -0.00359 -0.02134 -0.00391
Cl2 0.00174 -0.01856 -0.00624
Cl3 -0.00451 -0.00286 -0.00046
Cl4 0.02853 0.00536 -0.00428
Cl5 -0.01354 0.00239 0.00207
Cl6 -0.00045 0.00104 0.00430
Cl7 -0.02743 -0.00267 0.00214
Cl8 -0.00098 0.00036 0.00025
Cl9 0.02352 0.00049 0.02040
Cl10 0.00248 -0.01558 0.00532
Cl11 0.00304 0.01906 0.00415
Cl12 -0.00052 0.02316 0.00286
Cl13 0.00205 0.00015 0.00458
Cl14 0.00064 -0.00011 -0.00833
Cl15 0.04600 -0.00184 -0.00877
Cl16 -0.04127 0.00421 -0.00148
Cl17 -0.06196 0.00352 0.00057
Cl18 -0.01932 -0.00119 -0.00006
Cl19 -0.00085 -0.00202 -0.00395
Cl20 0.00015 -0.02425 0.00063
Cl21 -0.00031 0.01751 -0.00087
Cl22 -0.02450 -0.00313 -0.01018
Cl23 0.01414 -0.00084 -0.00215
Cl24 0.00036 -0.00149 -0.00447
Cl25 0.02614 0.00407 -0.00329
Cl26 -0.00202 0.00099 -0.00201
Cl27 -0.02358 -0.00496 -0.00013
Cl28 0.00043 0.00163 0.00385
Cl29 -0.00138 0.00345 0.00463
Cl30 0.00076 0.01967 0.00132
Cl31 -0.00407 -0.00184 -0.00700
Cl32 0.00074 -0.00060 0.00799
Cl33 -0.05188 -0.00022 -0.00276
Cl34 0.06176 -0.00524 -0.00213
Cl35 0.05278 0.00241 0.00964
Cl36 0.02362 0.00135 0.00178
Ca1 0.00116 -0.00016 0.00261
Ca2 0.00077 -0.00124 -0.00037
Ca3 -0.00292 -0.00418 -0.00220
Ca4 -0.00038 -0.00296 -0.00196
Rb1 0.00328 -0.00076 -0.00148
Rb2 0.00507 -0.00176 0.00285
Rb3 -0.00556 -0.00545 0.00080
Rb4 0.00005 0.00978 -0.00087
Rb5 -0.00374 0.00991 -0.00470
Rb6 -0.00189 -0.00629 -0.00036
Rb7 -0.00119 -0.00271 0.00185
Rb8 0.00418 -0.00029 -0.00292
Rb9 0.00345 -0.00174 0.00363
Rb10 -0.00194 -0.00457 0.00147
Rb11 -0.00332 -0.00788 -0.00150
Rb12 0.00108 0.01127 -0.00011
Sr1 0.00001 -0.00003 0.00299
Sr2 0.00453 0.00096 -0.00091
Sr3 -0.00468 -0.00311 0.00370
Sr4 -0.00458 0.00593 -0.00091
Cd1 0.00176 -0.00108 -0.00058
Cd2 -0.00066 -0.00210 -0.00234
Cd3 -0.00023 0.00447 -0.00586
Cd4 -0.00094 0.00181 0.00319

strain zz -1%
b1 3×3×2 -0.57119674 251.56082039 250.98962366
b2 3×3×2 -0.47702389 300.48176032 300.00473643
b3 3×3×2 -0.06433095 269.06532998 269.00099903
stress -0.1655 -0.1565 -0.6477 -0.0029 0.0065 0.0002
Cl1 0.00410 0.02272 0.00377
Cl2 -0.00208 0.01967 0.00652
Cl3 0.00504 0.00311 0.00056
Cl4 -0.03252 -0.00632 0.00500
Cl5 0.01468 -0.00279 -0.00241
Cl6 0.00036 -0.00121 -0.00443
Cl7 0.03092 0.00303 -0.00152
Cl8 0.00068 -0.00015 -0.00044
Cl9 -0.02657 -0.00082 -0.02287
Cl10 -0.00276 0.01621 -0.00532
Cl11 -0.00338 -0.02035 -0.00446
Cl12 0.00051 -0.02429 -0.00297
Cl13 -0.00192 -0.00006 -0.00571
Cl14 -0.00059 0.00015 0.01032
Cl15 -0.05151 0.00216 0.00973
Cl16 0.04634 -0.00494 0.00158
Cl17 0.06950 -0.00388 -0.00079
Cl18 0.02077 0.00127 0.00104
Cl19 0.00048 0.00213 0.00372
Cl20 -0.00020 0.02581 -0.00064
Cl21 0.00026 -0.01817 0.00097
Cl22 0.02764 0.00376 0.00986
Cl23 -0.01500 0.00123 0.00229
Cl24 -0.00032 0.00180 0.00461
Cl25 -0.02966 -0.00460 0.00409
Cl26 0.00245 -0.00120 0.00216
Cl27 0.02703 0.00548 -0.00036
Cl28 -0.00031 -0.00183 -0.00370
Cl29 0.00152 -0.00355 -0.00502
Cl30 -0.00080 -0.02091 -0.00123
Cl31 0.00405 0.00199 0.00852
Cl32 -0.00105 0.00071 -0.01001
Cl33 0.05816 0.00019 0.00316
Cl34 -0.06904 0.00601 0.00262
Cl35 -0.05909 -0.00278 -0.01067
Cl36 -0.02516 -0.00143 -0.00260
Ca1 -0.00104 0.00008 -0.00330
Ca2 -0.00066 0.00128 0.00114
Ca3 0.00341 0.00462 0.00218
Ca4 0.00047 0.00297 0.00219
Rb1 -0.00350 0.00100 0.00134
Rb2 -0.00537 0.00204 -0.00301
Rb3 0.00619 0.00615 -0.00059
Rb4 0.00010 -0.01070 0.00118
Rb5 0.00407 -0.01093 0.00493
Rb6 0.00205 0.00662 0.00003
Rb7 0.00114 0.00313 -0.00217
Rb8 -0.00444 0.00038 0.00308
Rb9 -0.00399 0.00198 -0.00366
Rb10 0.00192 0.00467 -0.00134
Rb11 0.00368 0.00834 0.00173
Rb12 -0.00120 -0.01225 -0.00013
Sr1 -0.00012 0.00017 -0.00327
Sr2 -0.00528 -0.00110 0.00035
Sr3 0.00544 0.00330 -0.00300
Sr4 0.00472 -0.00661 0.00063
Cd1 -0.00172 0.00141 0.00075
Cd2 0.00069 0.00225 0.00167
Cd3 -0.00017 -0.00484 0.00752
Cd4 0.00107 -0.00222 -0.00362

strain yz +2%
b1 3×3×2 -0.57094848 251.56082039 250.98987192
b2 3×3×2 -0.47749652 300.48176032 300.00426380
b3 3×3×2 -0.06437163 269.06532998 269.00095835
stress -0.0011 -0.0107 0.0034 0.2439 -0.0013 0.0003
Cl1 0.00038 -0.00365 -0.01521
Cl2 -0.00026 -0.00200 -0.00780
Cl3 -0.00033 -0.00321 -0.01126
Cl4 -0.00004 -0.00162 0.00967
Cl5 -0.00168 0.02002 0.00447
Cl6 0.00225 0.02294 -0.00104
Cl7 0.00176 -0.00798 -0.00375
Cl8 0.00014 -0.02854 0.00192
Cl9 -0.00115 0.00012 0.00156
Cl10 0.00101 -0.00045 0.00079
Cl11 0.00162 -0.01019 0.01235
Cl12 0.00031 0.00023 0.01546
Cl13 -0.00038 0.02223 -0.00040
Cl14 0.00101 -0.02178 0.00183
Cl15 0.00089 0.00845 -0.00397
Cl16 -0.00155 -0.01217 0.00671
Cl17 -0.00023 0.00082 0.00510
Cl18 0.00198 -0.01621 0.00116
Cl19 0.00028 0.02440 -0.00697
Cl20 0.00079 0.00009 -0.01592
Cl21 0.00095 0.00641 0.00144
Cl22 0.00062 0.00161 -0.00452
Cl23 0.00022 -0.01238 -0.00153
Cl24 -0.00187 -0.02047 -0.00201
Cl25 -0.00044 -0.00608 0.00549
Cl26 0.00127 0.02150 0.00085
Cl27 0.00125 0.00818 -0.00728
Cl28 0.00052 -0.00685 0.00807
Cl29 -0.00138 -0.01569 0.01072
Cl30 -0.00017 0.00067 0.00833
Cl31 -0.00035 -0.01653 -0.00162
Cl32 0.00012 0.01784 -0.00259
Cl33 -0.00058 -0.00830 0.00061
Cl34 0.00035 -0.00442 -0.00963
Cl35 0.00137 0.00293 0.00067
Cl36 -0.00278 0.01624 0.00127
Ca1 -0.00260 0.00335 -0.00153
Ca2 -0.00003 -0.00076 0.00159
Ca3 0.00029 -0.00768 -0.00793
Ca4 -0.00132 -0.00208 -0.00393
Rb1 -0.00459 -0.00012 0.00053
Rb2 0.00499 -0.00356 -0.00070
Rb3 0.00168 -0.00104 -0.00753
Rb4 -0.00115 0.00377 0.01964
Rb5 0.00134 -0.00049 0.02453
Rb6 -0.00430 0.00168 -0.02301
Rb7 0.00396 -0.00237 -0.00234
Rb8 -0.00496 -0.00164 -0.00009
Rb9 -0.00285 -0.00404 0.00231
Rb10 0.00129 0.00411 -0.01862
Rb11 -0.00131 0.01356 -0.02404
Rb12 0.00388 0.00230 0.02697
Sr1 -0.00073 -0.00885 0.00213
Sr2 0.00244 0.00286 0.00104
Sr3 0.00036 0.01054 -0.00408
Sr4 -0.00050 0.00491 0.00792
Cd1 0.00039 -0.00075 0.00000
Cd2 0.00018 0.00067 -0.00224
Cd3 -0.00024 0.00824 0.00529
Cd4 -0.00212 0.00110 0.00112

strain yz -2%
b1 3×3×2 -0.57133048 251.56082039 250.98948991
b2 3×3×2 -0.47652036 300.48176032 300.00523996
b3 3×3×2 -0.06443801 269.06532998 269.00089197
stress -0.0013 -0.0019 -0.0074 -0.2431 0.0013 -0.0001
Cl1 -0.00027 0.00466 0.01432
Cl2 0.00008 0.00239 0.00758
Cl3 0.00026 0.00408 0.01133
Cl4 -0.00072 0.00196 -0.00974
Cl5 0.00188 -0.02154 -0.00851
Cl6 -0.00253 -0.02344 -0.00261
Cl7 -0.00111 0.00783 0.00492
Cl8 -0.00033 0.02872 0.00212
Cl9 0.00044 -0.00046 -0.00145
Cl10 -0.00084 0.00133 -0.00066
Cl11 -0.00146 0.00946 -0.01294
Cl12 -0.00050 -0.00146 -0.01547
Cl13 0.00059 -0.02190 -0.00255
Cl14 -0.00113 0.02072 0.00144
Cl15 -0.00137 -0.00864 0.00351
Cl16 0.00196 0.01257 -0.00569
Cl17 0.00037 -0.00109 -0.00527
Cl18 -0.00188 0.01580 0.00200
Cl19 -0.00009 -0.02408 0.00682
Cl20 -0.00083 0.00159 0.01588
Cl21 -0.00092 -0.00740 -0.00169
Cl22 -0.00007 -0.00154 0.00299
Cl23 -0.00015 0.01363 0.00477
Cl24 0.00198 0.02134 0.00561
Cl25 -0.00036 0.00601 -0.00490
Cl26 -0.00101 -0.02198 -0.00392
Cl27 -0.00037 -0.00773 0.00635
Cl28 -0.00026 0.00639 -0.00795
Cl29 0.00178 0.01514 -0.01133
Cl30 0.00027 -0.00125 -0.00835
Cl31 0.00019 0.01650 0.00437
Cl32 -0.00016 -0.01676 -0.00045
Cl33 0.00080 0.00828 0.00022
Cl34 -0.00072 0.00393 0.01013
Cl35 -0.00166 -0.00296 -0.00114
Cl36 0.00267 -0.01562 -0.00391
Ca1 0.00272 -0.00318 0.00158
Ca2 0.00036 0.00035 -0.00083
Ca3 -0.00032 0.00710 0.00779
Ca4 0.00141 0.00179 0.00382
Rb1 0.00468 0.00055 -0.00109
Rb2 -0.00417 0.00304 0.00238
Rb3 -0.00226 0.00170 0.00904
Rb4 0.00123 -0.00833 -0.02039
Rb5 -0.00149 -0.00443 -0.02504
Rb6 0.00423 0.00308 0.02265
Rb7 -0.00416 0.00228 0.00288
Rb8 0.00476 0.00195 -0.00040
Rb9 0.00278 0.00446 -0.00280
Rb10 -0.00137 -0.00047 0.01872
Rb11 0.00125 -0.00852 0.02367
Rb12 -0.00384 -0.00747 -0.02796
Sr1 0.00061 0.00934 -0.00155
Sr2 -0.00257 -0.00293 -0.00131
Sr3 -0.00034 -0.01071 0.00537
Sr4 0.00029 -0.00484 -0.00856
Cd1 -0.00009 0.00063 0.00026
Cd2 -0.00024 -0.00079 0.00150
Cd3 -0.00004 -0.00808 -0.00446
Cd4 0.00206 -0.00106 -0.00108

strain xz +2%
b1 3×3×2 -0.57040665 251.56082039 250.99041374
b2 3×3×2 -0.47697005 300.48176032 300.00479027
b3 3×3×2 -0.06419806 269.06532998 269.00113191
stress 0.0040 -0.0016 -0.0233 -0.0014 0.2605 -0.0014
Cl1 -0.00362 0.00023 -0.00998
Cl2 -0.01197 -0.00070 0.00536
Cl3 -0.00042 0.00061 -0.00966
Cl4 -0.00189 -0.00110 0.04811
Cl5 -0.02826 -0.00162 -0.00211
Cl6 -0.05037 0.00280 -0.00051
Cl7 -0.00191 0.00142 -0.03256
Cl8 0.01143 0.00232 -0.00260
Cl9 0.00434 -0.00213 0.01236
Cl10 0.00446 -0.00011 0.00445
Cl11 0.00184 0.00309 0.00637
Cl12 0.00449 0.00253 -0.00251
Cl13 -0.09170 -0.00037 0.00567
Cl14 0.12264 0.00274 0.00191
Cl15 0.00885 0.00163 0.06644
Cl16 -0.00340 -0.00329 -0.05943
Cl17 0.00665 -0.00110 -0.11411
Cl18 0.06179 0.00049 -0.00699
Cl19 -0.00966 0.00031 -0.00032
Cl20 0.00215 0.00021 -0.00067
Cl21 -0.00644 -0.00009 0.00006
Cl22 0.00441 0.00104 -0.03266
Cl23 0.02833 -0.00212 0.00421
Cl24 0.05638 -0.00071 -0.00097
Cl25 -0.00234 -0.00116 0.03109
Cl26 -0.01017 0.00093 -0.00064
Cl27 0.00747 0.00082 -0.02567
Cl28 0.00565 0.00072 -0.00103
Cl29 0.00480 -0.00249 -0.00338
Cl30 -0.00132 -0.00118 0.00247
Cl31 0.09284 -0.00101 -0.00940
Cl32 -0.11218 -0.00036 0.00141
Cl33 -0.00691 -0.00135 -0.08974
Cl34 0.00413 0.00139 0.10897
Cl35 0.00758 0.00223 0.09412
Cl36 -0.05478 -0.00187 0.01405
Ca1 -0.00007 -0.00203 -0.00273
Ca2 -0.00313 -0.00186 0.00486
Ca3 -0.00084 0.00160 -0.01091
Ca4 0.00466 -0.00061 -0.00552
Rb1 -0.00192 -0.00340 0.00603
Rb2 0.01547 0.00360 0.00844
Rb3 0.01174 0.00207 -0.01129
Rb4 -0.01217 -0.00091 0.00110
Rb5 -0.01454 0.00121 -0.00611
Rb6 -0.00383 -0.00291 -0.00417
Rb7 0.01149 0.00290 -0.00318
Rb8 -0.00435 -0.00371 0.01602
Rb9 0.00484 -0.00239 0.00581
Rb10 0.00116 0.00076 -0.00609
Rb11 -0.00775 -0.00085 -0.00538
Rb12 -0.00697 0.00264 0.00105
Sr1 -0.01209 0.00029 0.00492
Sr2 -0.01059 0.00219 0.01327
Sr3 -0.00126 -0.00081 -0.01359
Sr4 0.00070 -0.00079 -0.00712
Cd1 -0.00071 -0.00132 0.00619
Cd2 -0.00717 0.00171 0.00092
Cd3 -0.00252 0.00077 0.00774
Cd4 -0.00301 -0.00103 -0.00241

strain xz -2%
b1 3×3×2 -0.57187906 251.56082039 250.98894133
b2 3×3×2 -0.47704873 300.48176032 300.00471160
b3 3×3×2 -0.06461579 269.06532998 269.00071419
stress -0.0257 -0.0022 0.0015 0.0012 -0.2605 0.0016
Cl1 0.00489 0.00024 0.01024
Cl2 0.01141 0.00111 -0.00372
Cl3 0.00231 -0.00050 0.00994
Cl4 0.00136 0.00083 -0.04821
Cl5 0.02836 0.00188 0.00271
Cl6 0.05059 -0.00258 0.00065
Cl7 0.00260 -0.00135 0.03307
Cl8 -0.01178 -0.00238 0.00077
Cl9 -0.00587 0.00197 -0.01277
Cl10 -0.00542 0.00120 -0.00544
Cl11 -0.00331 -0.00353 -0.00766
Cl12 -0.00418 -0.00275 0.00167
Cl13 0.09065 0.00030 -0.00386
Cl14 -0.12312 -0.00232 -0.00480
Cl15 -0.01061 -0.00151 -0.06669
Cl16 0.00548 0.00304 0.06027
Cl17 -0.00454 0.00091 0.11296
Cl18 -0.06066 -0.00032 0.00506
Cl19 0.00894 -0.00054 0.00188
Cl20 -0.00213 0.00039 0.00034
Cl21 0.00648 -0.00097 0.00109
Cl22 -0.00340 -0.00080 0.03184
Cl23 -0.02889 0.00196 -0.00467
Cl24 -0.05616 0.00047 0.00077
Cl25 0.00136 0.00108 -0.03071
Cl26 0.01043 -0.00083 0.00240
Cl27 -0.00627 -0.00078 0.02454
Cl28 -0.00575 -0.00078 -0.00001
Cl29 -0.00472 0.00271 0.00162
Cl30 0.00094 0.00073 -0.00233
Cl31 -0.09279 0.00128 0.00812
Cl32 0.11231 0.00024 0.00001
Cl33 0.00823 0.00131 0.09037
Cl34 -0.00638 -0.00108 -0.10980
Cl35 -0.00922 -0.00245 -0.09585
Cl36 0.05406 0.00174 -0.01204
Ca1 0.00025 0.00188 0.00289
Ca2 0.00290 0.00183 -0.00422
Ca3 0.00072 -0.00160 0.01149
Ca4 -0.00403 0.00044 0.00515
Rb1 0.00101 0.00336 -0.00582
Rb2 -0.01597 -0.00367 -0.01056
Rb3 -0.00968 -0.00219 0.00994
Rb4 0.01205 0.00118 0.00063
Rb5 0.01553 -0.00121 0.00810
Rb6 0.00431 0.00299 0.00398
Rb7 -0.01123 -0.00294 0.00166
Rb8 0.00276 0.00353 -0.01532
Rb9 -0.00608 0.00215 -0.00633
Rb10 -0.00059 -0.00069 0.00608
Rb11 0.00882 0.00098 0.00655
Rb12 0.00663 -0.00251 -0.00004
Sr1 0.01126 -0.00008 -0.00261
Sr2 0.01043 -0.00232 -0.01189
Sr3 0.00249 0.00042 0.01439
Sr4 0.00016 0.00057 0.00608
Cd1 0.00106 0.00141 -0.00642
Cd2 0.00617 -0.00176 -0.00062
Cd3 0.00268 -0.00070 -0.00701
Cd4 0.00311 0.00093 0.00212

strain xy +2%
b1 3×3×2 -0.57110379 251.56082039 250.98971661
b2 3×3×2 -0.47712080 300.48176032 300.00463952
b3 3×3×2 -0.06432303 269.06532998 269.00100695
stress -0.0031 -0.0031 -0.0014 0.0002 -0.0015 0.2435
Cl1 -0.01773 0.01461 -0.00066
Cl2 -0.00680 -0.00027 -0.00006
Cl3 -0.00984 0.01348 -0.00064
Cl4 -0.00299 -0.01982 -0.00121
Cl5 -0.01079 -0.01095 -0.00133
Cl6 -0.01232 0.00293 0.00137
Cl7 -0.00325 0.02077 0.00198
Cl8 0.00009 -0.00009 0.00098
Cl9 0.00533 -0.02438 -0.00117
Cl10 -0.00357 -0.00387 0.00016
Cl11 0.01825 -0.01012 0.00151
Cl12 0.01446 0.00054 0.00112
Cl13 0.00285 0.00536 -0.00059
Cl14 -0.01195 -0.00421 0.00127
Cl15 0.00150 -0.01804 0.00338
Cl16 0.00085 0.01845 -0.00239
Cl17 -0.00333 0.01788 -0.00163
Cl18 -0.00334 -0.01068 0.00001
Cl19 -0.00900 -0.01595 -0.00032
Cl20 -0.01488 0.00476 0.00046
Cl21 0.00321 -0.00503 0.00086
Cl22 0.00356 0.02074 0.00082
Cl23 0.00935 0.00187 -0.00160
Cl24 0.01248 0.00121 -0.00130
Cl25 -0.00028 -0.02120 -0.00172
Cl26 0.00047 0.00084 0.00015
Cl27 0.00079 0.02349 0.00266
Cl28 0.01156 0.00376 0.00117
Cl29 0.00872 0.00353 -0.00192
Cl30 0.00626 -0.00026 -0.00098
Cl31 -0.00329 -0.00588 -0.00080
Cl32 0.01028 -0.00497 -0.00095
Cl33 -0.00067 0.01950 -0.00165
Cl34 0.00036 -0.02148 0.00124
Cl35 -0.00007 -0.01386 0.00102
Cl36 0.00391 0.01090 -0.00056
Ca1 0.00458 -0.00488 0.00061
Ca2 -0.00755 0.00042 -0.00102
Ca3 0.00128 0.00797 -0.00032
Ca4 -0.00071 0.00072 0.00097
Rb1 -0.00192 -0.00143 -0.00428
Rb2 -0.00093 -0.00538 0.00469
Rb3 0.00356 0.00336 0.00244
Rb4 -0.01773 0.00074 -0.00099
Rb5 -0.02282 0.01113 0.00168
Rb6 0.02546 -0.00149 -0.00427
Rb7 0.00176 0.00117 0.00433
Rb8 -0.00362 -0.00038 -0.00458
Rb9 -0.00658 -0.00208 -0.00221
Rb10 0.02130 -0.00190 0.00125
Rb11 0.02728 0.00318 -0.00210
Rb12 -0.02498 0.00148 0.00344
Sr1 -0.00367 0.01316 0.00208
Sr2 0.00033 -0.00358 0.00083
Sr3 0.00394 -0.00611 0.00116
Sr4 -0.00040 -0.01125 -0.00207
Cd1 -0.00095 -0.00071 -0.00110
Cd2 0.00118 0.00122 -0.00056
Cd3 -0.00060 0.00024 0.00183
Cd4 0.00161 0.00079 -0.00047

strain xy -2%
b1 3×3×2 -0.57117950 251.56082039 250.98964089
b2 3×3×2 -0.47689895 300.48176032 300.00486137
b3 3×3×2 -0.06448163 269.06532998 269.00084835
stress -0.0010 -0.0097 -0.0011 -0.0003 0.0016 -0.2429
Cl1 0.01734 -0.01326 0.00046
Cl2 0.00697 0.00046 -0.00008
Cl3 0.00989 -0.01244 0.00101
Cl4 0.00643 0.02104 0.00152
Cl5 0.01181 0.01128 0.00166
Cl6 0.01241 -0.00302 -0.00097
Cl7 -0.00044 -0.02076 -0.00173
Cl8 -0.00044 0.00018 -0.00172
Cl9 -0.00175 0.02367 0.00074
Cl10 0.00355 0.00483 0.00034
Cl11 -0.01807 0.00893 -0.00141
Cl12 -0.01449 -0.00148 -0.00101
Cl13 -0.00311 -0.00509 0.00079
Cl14 0.01219 0.00417 -0.00166
Cl15 0.00163 0.01782 -0.00282
Cl16 -0.00355 -0.01762 0.00220
Cl17 0.00090 -0.01744 0.00106
Cl18 0.00435 0.01065 -0.00047
Cl19 0.00826 0.01620 0.00022
Cl20 0.01465 -0.00347 -0.00013
Cl21 -0.00317 0.00409 -0.00061
Cl22 -0.00696 -0.02189 -0.00150
Cl23 -0.00970 -0.00201 0.00092
Cl24 -0.01223 -0.00103 0.00061
Cl25 0.00372 0.02166 0.00181
Cl26 -0.00023 -0.00079 0.00036
Cl27 -0.00436 -0.02380 -0.00320
Cl28 -0.01147 -0.00477 -0.00083
Cl29 -0.00899 -0.00384 0.00187
Cl30 -0.00623 0.00004 0.00113
Cl31 0.00340 0.00565 0.00063
Cl32 -0.01029 0.00515 0.00056
Cl33 -0.00250 -0.01972 0.00201
Cl34 0.00281 0.02035 -0.00128
Cl35 0.00258 0.01442 -0.00170
Cl36 -0.00469 -0.01082 0.00094
Ca1 -0.00473 0.00500 -0.00073
Ca2 0.00755 -0.00092 0.00168
Ca3 -0.00131 -0.00830 0.00020
Ca4 0.00083 -0.00095 -0.00096
Rb1 0.00243 0.00129 0.00406
Rb2 0.00025 0.00584 -0.00478
Rb3 -0.00293 -0.00283 -0.00223
Rb4 0.01786 0.00305 0.00130
Rb5 0.02234 -0.00654 -0.00176
Rb6 -0.02570 -0.00367 0.00390
Rb7 -0.00192 -0.00077 -0.00470
Rb8 0.00539 0.00038 0.00463
Rb9 0.00653 0.00219 0.00303
Rb10 -0.02159 -0.00290 -0.00094
Rb11 -0.02821 -0.00825 0.00202
Rb12 0.02502 0.00351 -0.00396
Sr1 0.00358 -0.01312 -0.00157
Sr2 -0.00041 0.00356 -0.00098
Sr3 -0.00379 0.00631 0.00004
Sr4 0.00004 0.01142 0.00151
Cd1 0.00120 0.00057 0.00126
Cd2 -0.00120 -0.00126 -0.00011
Cd3 0.00031 -0.00032 -0.00104
Cd4 -0.00179 -0.00075 0.00039
```

A change of one cycle is a polarisation of one electron's charge times that vector over the volume. For the strain xz the phases change by 0.00147, 0.00008, 0.00042 over 4%. Multiplying by the unstrained vectors, dividing by 1795.78 Å³ and by the strain, and taking 1 e/Å² as 16.022 C/m² gives 0.004, 0.000, 0.001 C/m² along x, y and z. Here and below a 3×6 matrix has the polarisation along x, y and z as rows and the strains xx, yy, zz, yz, xz and xy as columns. With the atoms held, and averaged over the symmetry, the piezoelectric tensor e in C/m² is:

```
 0.001  -0.001   0.000   0.000   0.004   0.000
 0.000  -0.001   0.000  -0.002   0.000  -0.001
 0.002  -0.002  -0.001   0.000   0.001   0.001
```

Real atoms don't stay put. The strain's forces on them, Λ, shift them by Φ⁻¹Λ, where Φ is the force constants, and the Born charges turn those shifts into a polarisation. The shifts, in Å for a strain of 1, are the following for one atom of each site, along x, y and z:

| Site | xx | yy | zz | yz | xz | xy |
| --- | --- | --- | --- | --- | --- | --- |
| Cl1 | 1.75 0.13 1.51 | 10.88 0.17 -10.36 | -6.38 -0.71 2.39 | -0.26 0.02 -0.53 | 2.28 0.46 1.38 | -3.26 -0.14 4.43 |
| Cl2 | 0.38 -0.29 -0.23 | -2.01 -0.16 3.08 | -0.41 -0.27 -0.62 | 1.64 -0.09 -0.26 | 1.38 -0.02 -0.38 | 0.05 -0.15 -3.61 |
| Cl3 | -1.54 -0.34 1.94 | 6.54 0.53 -5.30 | -1.62 0.00 -0.24 | -2.38 -0.10 -1.11 | -2.62 -0.28 2.17 | 0.43 0.29 2.31 |
| Cl4 | 1.25 -5.31 0.20 | -2.43 7.45 -0.71 | 3.90 0.35 0.03 | -0.04 -1.01 0.30 | -1.16 -5.30 0.84 | 0.88 -2.41 -0.02 |
| Cl5 | 0.45 -1.59 -2.81 | -1.46 -10.73 5.50 | -0.24 6.05 -3.46 | 0.26 1.51 0.15 | 0.34 -1.92 -0.11 | -0.13 0.41 -0.51 |
| Cl6 | -0.52 0.80 -3.06 | 1.21 -3.74 3.10 | 0.06 0.99 -2.31 | -0.40 2.80 0.49 | -1.05 1.97 0.81 | 0.25 -0.47 -0.01 |
| Cl7 | -2.14 0.78 0.06 | 4.07 -4.51 -1.14 | -3.69 0.51 0.32 | -0.27 -0.23 0.22 | -0.49 1.10 0.07 | 0.07 3.88 0.02 |
| Cl8 | 0.39 -0.16 2.45 | 0.27 3.07 -3.55 | -0.42 0.23 2.95 | -0.05 -2.96 0.58 | 0.70 -1.27 -0.42 | 0.32 -0.83 0.59 |
| Cl9 | 2.71 -0.49 0.18 | -3.47 7.28 -0.16 | 3.21 -1.73 0.50 | 0.09 0.12 0.36 | 0.99 -0.57 0.38 | 0.48 -5.46 -0.01 |
| Cl10 | 1.18 -0.42 -1.38 | -0.98 1.28 0.54 | 0.70 -0.22 0.96 | 1.21 0.01 0.13 | 0.74 -0.35 0.00 | 0.18 0.16 -1.61 |
| Cl11 | -0.91 0.37 -0.18 | -12.76 -0.85 5.98 | 6.77 0.64 -1.50 | 0.80 -0.04 1.56 | -1.85 0.07 1.18 | 2.99 -0.07 -4.67 |
| Cl12 | 0.50 -0.09 -0.12 | 1.80 -0.08 -4.05 | -0.89 0.38 1.71 | -1.86 -0.01 1.11 | 0.70 -0.14 -0.49 | 0.76 -0.11 3.54 |
| Cl13 | 0.51 0.74 -2.76 | -0.24 1.03 1.12 | -0.31 -0.29 0.21 | 0.08 0.18 -1.19 | -0.34 -0.62 -1.45 | 0.16 0.26 -0.10 |
| Cl14 | 0.68 2.03 4.23 | -2.12 -2.01 1.97 | 0.25 -1.03 -2.19 | 0.26 0.57 -0.97 | 1.67 2.99 1.07 | -0.06 -1.00 0.17 |
| Cl15 | -0.01 1.40 -0.42 | 1.18 -4.04 0.99 | 2.21 0.72 -0.13 | -0.12 0.15 -0.12 | -1.14 2.93 0.25 | -1.37 0.34 0.16 |
| Cl16 | -1.74 -1.80 -0.67 | 0.75 7.31 0.15 | -0.57 -1.09 0.39 | -0.20 -0.70 -0.10 | -1.42 -3.38 -1.14 | -0.83 -0.55 -0.06 |
| Cl17 | 0.36 -3.57 -0.68 | 0.68 2.41 0.19 | -2.32 1.59 0.46 | -0.26 -0.61 -0.06 | -0.65 -4.28 -1.23 | -1.91 -0.21 -0.05 |
| Cl18 | -0.28 -1.22 1.43 | -0.12 -1.30 0.55 | 0.33 0.80 0.81 | -0.16 -0.26 -1.21 | -0.21 -0.54 -1.27 | 0.01 -0.13 0.03 |
| Cl19 | -2.24 0.12 -9.38 | -9.52 -0.07 10.75 | 5.02 -0.30 1.33 | 0.93 0.09 -1.76 | -3.12 0.17 -8.87 | -1.29 -0.25 -2.25 |
| Cl20 | 1.25 -0.35 5.10 | 4.15 0.06 -5.89 | -0.80 -0.23 0.15 | -2.33 -0.03 -0.88 | -0.54 -0.10 4.39 | -1.29 -0.07 2.38 |
| Cl21 | -2.12 0.08 -3.37 | 0.19 -0.66 9.43 | 0.90 0.30 -1.58 | 0.68 0.03 0.03 | -1.90 -0.10 -4.25 | -0.52 0.14 -2.39 |
| Cl22 | -2.38 2.37 0.02 | 3.66 -9.69 0.32 | -3.18 2.33 -0.33 | -0.29 -0.28 0.25 | 0.25 2.08 -0.60 | -0.05 4.29 0.09 |
| Cl23 | 0.14 2.25 3.02 | -0.98 9.60 -2.39 | 0.27 -6.59 2.42 | 0.29 -1.12 0.64 | 1.04 2.85 -0.76 | 0.12 -0.90 0.23 |
| Cl24 | -0.54 -0.36 4.15 | 1.15 4.35 -2.95 | 0.07 -1.37 1.88 | -0.41 -2.40 0.94 | -0.21 -1.42 -0.23 | 0.45 1.24 0.37 |
| Cl25 | 1.94 -3.93 -0.36 | -1.95 6.64 -0.47 | 3.18 -0.71 0.20 | 0.02 -0.09 0.24 | -0.63 -3.54 0.09 | 0.71 -3.34 0.14 |
| Cl26 | 0.61 -0.56 -3.13 | 0.38 -2.94 3.24 | -0.55 0.73 -2.19 | -0.14 2.51 0.51 | 0.20 0.68 -0.71 | 0.21 0.35 -0.08 |
| Cl27 | -1.62 5.97 0.02 | 3.80 -7.98 0.39 | -3.88 -0.47 -0.02 | -0.01 1.09 0.03 | 0.39 5.59 -0.45 | -0.32 3.63 -0.03 |
| Cl28 | -1.22 0.07 1.90 | 4.51 -0.42 -5.88 | -0.73 0.24 1.85 | -2.43 0.00 0.96 | -1.56 0.01 0.41 | 2.14 0.28 2.15 |
| Cl29 | 4.06 0.57 5.60 | 2.43 -0.16 -8.51 | -5.46 -0.19 1.05 | 0.09 0.03 2.05 | 6.25 0.36 4.57 | 0.37 -0.10 1.41 |
| Cl30 | 1.54 0.43 -3.67 | -2.58 -0.27 4.31 | -0.04 0.37 -0.05 | 1.64 0.08 0.35 | 1.39 0.23 -2.62 | 1.59 0.08 -2.00 |
| Cl31 | 0.56 -0.93 2.39 | -0.32 -1.47 0.56 | -0.39 -0.02 -0.25 | 0.11 -0.28 -1.28 | 1.15 0.35 -1.11 | 0.12 -0.74 0.08 |
| Cl32 | 0.51 -0.30 -1.39 | -1.92 3.80 2.42 | 0.14 -0.57 -1.59 | 0.24 0.03 -0.99 | -0.06 -2.26 0.08 | 0.00 -0.41 0.24 |
| Cl33 | -0.47 0.02 0.33 | 1.82 1.37 -0.28 | -2.15 0.25 -0.36 | -0.13 -0.19 -0.05 | -1.28 -0.77 -0.45 | -1.41 -0.48 -0.23 |
| Cl34 | -1.72 2.12 0.00 | 0.47 -2.48 -0.66 | 4.19 -0.83 -0.05 | -0.34 -0.05 -0.12 | -1.51 3.84 0.94 | -1.52 -0.27 -0.15 |
| Cl35 | 0.63 -0.94 0.17 | -0.07 -2.74 0.01 | 1.82 0.24 0.15 | -0.16 0.05 -0.06 | -0.19 0.68 0.68 | -1.75 1.90 -0.19 |
| Cl36 | -0.70 1.36 -1.21 | 0.62 1.48 1.35 | 0.97 -0.47 -0.93 | -0.21 0.60 -0.92 | -1.65 -0.36 -0.03 | 0.05 0.96 0.42 |
| Ca1 | -0.40 -0.24 0.37 | 1.22 0.63 -0.89 | 0.04 -0.04 0.14 | -0.16 0.04 0.23 | -0.67 -0.20 0.71 | 0.40 0.13 -0.09 |
| Ca2 | -0.78 -0.04 -0.30 | 0.98 -0.74 0.22 | 0.16 0.31 -0.08 | -0.50 -0.01 0.23 | -0.70 0.02 -0.37 | 0.24 0.29 0.13 |
| Ca3 | 0.27 0.62 -0.15 | -1.72 -0.51 0.36 | 0.19 -0.24 0.05 | 0.23 0.08 0.02 | 0.87 0.41 -0.31 | 0.05 -0.09 -0.02 |
| Ca4 | 0.68 0.19 0.02 | -0.35 -0.22 0.52 | -0.48 0.07 -0.12 | 0.56 -0.07 -0.30 | 0.86 0.11 -0.47 | -0.08 -0.05 -0.84 |
| Rb1 | 1.44 -0.79 -1.27 | -3.16 0.32 -3.16 | 0.65 -0.28 -0.32 | -0.36 -0.01 1.27 | 1.33 0.05 2.65 | 1.52 0.03 -0.78 |
| Rb2 | 3.21 1.66 0.02 | -6.67 0.18 -0.82 | 0.36 -1.47 0.32 | 1.82 0.73 0.34 | 5.80 2.31 0.40 | 0.79 -0.34 0.04 |
| Rb3 | -1.64 -1.28 -0.61 | -4.73 0.49 -4.47 | -1.69 -0.08 1.13 | 2.41 -0.46 0.94 | 4.05 -1.15 0.20 | 5.31 -0.57 0.67 |
| Rb4 | -0.63 -1.23 -0.15 | 0.83 -1.97 2.57 | 0.02 2.99 -0.27 | 0.15 -0.52 0.37 | -1.96 -1.72 -0.18 | -3.06 0.23 -0.53 |
| Rb5 | -1.89 1.11 0.27 | 3.93 1.16 4.89 | 0.96 -1.11 -3.27 | -0.04 0.42 0.74 | -4.09 1.20 0.42 | -2.37 -0.15 0.03 |
| Rb6 | -2.18 -0.05 0.87 | 5.34 -0.40 0.70 | -0.95 0.30 -0.24 | -0.30 0.04 -2.37 | -2.51 -1.00 -0.56 | -0.91 0.31 -0.33 |
| Rb7 | 0.42 -0.48 -0.19 | -3.78 0.92 -1.64 | 0.27 -0.56 0.47 | 0.23 0.05 0.76 | 3.05 -0.26 0.26 | 2.62 0.28 0.10 |
| Rb8 | 1.69 -0.93 0.23 | -7.29 1.43 -7.22 | 1.80 -0.28 0.25 | -0.10 -0.38 1.56 | 2.66 -0.32 5.89 | 1.62 0.06 -1.39 |
| Rb9 | 3.30 -0.64 2.32 | -5.15 0.56 -1.07 | -0.34 -0.65 -0.53 | 0.47 0.06 1.51 | 3.71 0.19 4.80 | 2.24 -0.16 -1.49 |
| Rb10 | -1.85 2.22 1.04 | 5.59 -0.70 1.02 | -1.41 -0.04 0.02 | 0.19 0.09 -2.27 | -0.87 0.90 -1.28 | -1.87 -0.54 0.95 |
| Rb11 | -3.30 0.68 -0.58 | 6.96 -1.72 1.84 | 0.01 0.57 0.67 | -0.68 0.25 -2.75 | -4.66 -0.23 -3.03 | -0.07 0.40 1.27 |
| Rb12 | -0.58 0.47 -0.32 | 3.19 -1.18 3.27 | -0.01 1.02 -0.65 | 0.16 0.16 0.30 | -2.92 0.60 -1.48 | -3.21 0.26 1.11 |
| Sr1 | -0.36 -0.28 -0.65 | -2.68 -0.11 1.01 | 1.22 0.15 0.25 | 0.52 -0.12 -0.36 | 0.14 -0.18 -0.71 | -0.31 0.02 -0.70 |
| Sr2 | 0.55 -0.32 -0.49 | -0.10 0.03 -0.09 | -0.30 0.10 0.20 | -0.36 -0.01 -0.08 | -0.10 -0.23 0.04 | 0.01 -0.06 0.73 |
| Sr3 | 1.10 0.59 0.25 | -0.76 0.34 -0.17 | -0.77 -0.51 -0.06 | -0.09 0.15 -0.01 | 0.97 0.50 0.37 | -0.05 -0.40 0.37 |
| Sr4 | -0.65 -0.17 0.44 | 0.65 0.22 -0.75 | 0.74 0.11 -0.35 | -0.60 -0.04 -0.07 | -1.46 -0.22 0.44 | 0.14 0.23 0.41 |
| Cd1 | 0.61 -0.31 0.09 | 0.08 -0.01 -0.31 | -0.54 0.01 0.28 | -0.12 -0.02 0.22 | 0.76 -0.14 0.16 | 0.16 -0.17 -0.05 |
| Cd2 | -0.60 -0.07 -0.77 | 0.20 0.68 0.96 | 0.55 -0.20 0.17 | 0.27 0.09 -0.19 | -0.70 -0.20 -0.67 | -0.17 0.06 -0.38 |
| Cd3 | 0.15 0.20 -0.04 | -0.51 -0.73 -0.13 | -0.15 0.08 -0.22 | 0.35 0.05 0.48 | 0.47 0.29 0.04 | -0.05 0.12 -0.06 |
| Cd4 | 0.20 0.13 -0.28 | 0.28 -0.20 -0.31 | -0.33 0.12 0.18 | 0.08 -0.01 0.13 | 0.11 0.12 -0.07 | 0.40 -0.01 0.08 |

They add this to e, in C/m²:

```
-0.027  -0.142   0.002   0.077   0.069   0.057
 0.019  -0.024   0.005   0.013   0.014  -0.001
-0.006  -0.056  -0.041   0.008   0.128  -0.013
```

So the whole tensor is:

```
-0.026  -0.143   0.002   0.076   0.073   0.057
 0.019  -0.025   0.005   0.011   0.014  -0.002
-0.004  -0.058  -0.042   0.009   0.129  -0.013
```

Its largest entry has a size of 0.14 ± 0.01 C/m². Worked out again, it changes by 0.003 with every frequency raised by 0.47%, as the tests moved the first frozen mode, with its noise added in quadrature. With the field's response in HSE06 instead it is 0.14 C/m², which the error bar leaves out.

The same shifts lower the elastic constants by ΛᵀΦ⁻¹Λ/V, from a mean of 64.1 GPa for C₁₁, C₂₂ and C₃₃ with the atoms held to 49.8. At zero field, in GPa, they are:

```
47.2  20.7  13.9   0.2  -0.3  -0.6
20.7  54.8  22.3   1.3   1.7   1.8
13.9  22.3  47.3  -0.3  -0.2  -0.2
 0.2   1.3  -0.3   9.2  -0.6   0.0
-0.3   1.7  -0.2  -0.6   6.0  -0.4
-0.6   1.8  -0.2   0.0  -0.4   8.6
```

The response to a stress is d = e C⁻¹, in pC/N:

```
 1.13  -4.90   2.18  10.05  15.30   8.50
 0.75  -1.03   0.39   1.54   2.90   0.22
 1.02  -2.18  -0.04   2.74  22.67   0.12
```

Over all directions, the largest longitudinal coefficient, the charge on two faces for a force across them, is 16.3 ± 0.7 pC/N, along (0.69, 0.22, 0.69). Worked out again, it changes by 0.63 with every frequency raised by 0.47%, as the tests moved the first frozen mode, with its noise added in quadrature; by 0.03 with the Born charges raised by the program's estimate of their error. In quadrature those give 0.63. With the field's response in HSE06 instead it is 16.4 pC/N, which the error bar leaves out. The strained cells' mesh, cutoff and step weren't tested, and aren't in these error bars. In Kelvin's form, which doubles the shear constants, the lowest eigenvalue of the elastic constants is 11.1 GPa.

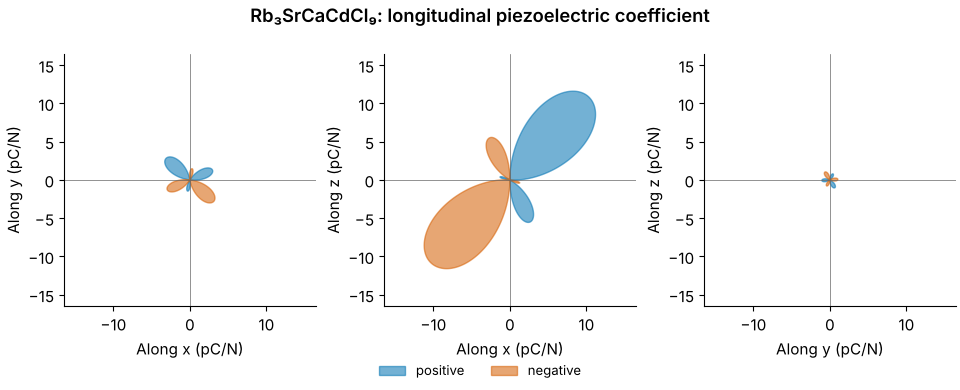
The longitudinal piezoelectric coefficient of ordering F4-916 (P1) in the three Cartesian planes. The distance from the centre is its size along that direction, and the colour its sign. A plane that looks empty has almost none.

#### Polarisation

The point group 1 is polar. A polarisation has a meaning only against a non-polar reference, and the nearest centrosymmetric arrangement that was found in this cell needs an atom to move by 2.62 Å, so none is given.

#### Second harmonics

Third-order perturbation theory in r²SCAN gives the electrons' static second-order susceptibility, half of which is the second-harmonic tensor. In pm/V, with the harmonic's polarisation as rows and the pump's pairs xx, yy, zz, yz, xz and xy as columns, it returned the susceptibility:

```
-0.0594   0.0406  -0.0910  -0.0015  -0.1078  -0.0205
-0.0205   0.0068  -0.0173   0.0462  -0.0015   0.0406
-0.1078   0.0462   0.0095  -0.0173  -0.0910  -0.0015
```

Halved and averaged over the symmetry, that is:

```
-0.030   0.020  -0.046  -0.001  -0.054  -0.010
-0.010   0.003  -0.009   0.023  -0.001   0.020
-0.054   0.023   0.005  -0.009  -0.046  -0.001
```

The largest static second-harmonic coefficient is d₁₅ = -0.0539 ± 0.0001 pm/V, and the root mean square for a powder is 0.0503. That error bar is the program's own estimate, and leaves out the cutoff and the relaxation's tolerance, which can matter more. These are the limits at long wavelength. The indices' dispersion, which decides whether the phases can be matched, isn't included.

These values belong to single orderings and aren't averaged. A disordered crystal that holds each ordering and its inverse equally has no net piezoelectricity, polarisation or second harmonic.

The error bars are numerical, and rounded up. They leave out the functional's own error, which is usually the larger, and all effects of temperature.

These are this log's own runs. The modes and the unstrained crystal's tensors are from those of the earlier logs, whose wall times name their builds.

```
Our DFT code, r²SCAN+rVV10, the stress and forces of a strained cell: 60 atoms (P1 at rest), 3×3×2 k-points, 500 eV, 26 s (median of 12 runs) on one NVIDIA GB200 GPU
Our DFT code, r²SCAN+rVV10, the stress and forces of a strained cell: 60 atoms (P1 at rest), 3×3×2 k-points, 500 eV, 26 s (median of 12 runs) on one NVIDIA GB200 GPU
Our DFT code, r²SCAN+rVV10, the stress and forces of a strained cell: 60 atoms (P1 at rest), 3×3×2 k-points, 500 eV, 38 s (median of 12 runs) on one NVIDIA H100 GPU
```

### Limits

All values are at 0 K, for a single domain.

## Infrared spectrum and reflectivity: polymorph F4 of Rb3SrCaCdCl9

Polymorph F4 of Rb3SrCaCdCl9 has several orderings, and each that is calculated stands for those nearest to it. At 300 K, ordering F4-294 (P1) stands for 46%, ordering F4-1518 (P1) stands for 21% and ordering F4-916 (P1) stands for 17% of the polymorph. Orderings that stand for the other 16% weren't taken further.

### Ordering F4-294 (P1)

#### The lines

A vibration absorbs infrared light if it moves charge. Its dipole p is the sum over the atoms of the Born charge times the mass-weighted eigenvector over the root of the mass. The modes are from r²SCAN+rVV10 and the Born charges from r²SCAN, both in our DFT code. A line's strength, averaged over directions, is 974.88 |p|² in km/mol of cells, with p in e/√amu. For the strongest, at 249 cm⁻¹ (A), that is 974.88 × 0.56651 = 552.3 km/mol, or 138.1 for each of the cell's 4 formula units.

| cm⁻¹ | µm | Symmetry | Strength (km/mol per formula unit) | Share of all (%) | Share along x, y, z (%) | Kinetic energy and motion |
| --- | --- | --- | --- | --- | --- | --- |
| 8.1 | 1238.5 | A | 0.147 | 0.0 | 81 1 19 | Rb 61%, Cl 37% |
| 9.2 | 1084.7 | A | 0.190 | 0.0 | 22 0 77 | Rb 60%, Cl 37% |
| 17.1 | 586.3 | A | 8.99 | 0.4 | 97 0 3 | Rb 71%, Cl 28% |
| 17.5 | 570.9 | A | 3.76 | 0.2 | 12 0 88 | Rb 81%, Cl 18% |
| 22.2 | 449.5 | A | 2.77 | 0.1 | 79 0 21 | Cl 52%, Rb 41% |
| 22.9 | 437.4 | A | 1.98 | 0.1 | 49 0 51 | Rb 48%, Cl 47% |
| 24.5 | 408.0 | A | 4.79 | 0.2 | 10 0 90 | Rb 70%, Cl 27% |
| 25.6 | 390.4 | A | 0.0778 | 0.0 | 66 14 21 | Rb 83%, Cl 16% |
| 26.5 | 376.9 | A | 3.36 | 0.2 | 49 0 51 | Rb 70%, Cl 24% |
| 27.4 | 365.3 | A | 0.366 | 0.0 | 16 0 84 | Rb 59%, Cl 33% |
| 28.0 | 357.6 | A | 3.42 | 0.2 | 6 0 94 | Rb 53%, Cl 41% |
| 28.0 | 356.9 | A | 2.19 | 0.1 | 45 0 55 | Rb 63%, Cl 28% |
| 29.2 | 342.8 | A | 0.381 | 0.0 | 42 0 58 | Rb 46%, Cl 43% |
| 30.1 | 331.7 | A | 2.76 | 0.1 | 11 0 88 | Rb 49%, Cl 42% |
| 31.7 | 315.8 | A | 1.14 | 0.1 | 7 0 93 | Rb 55%, Cl 36% |
| 33.5 | 298.6 | A | 0.221 | 0.0 | 17 0 83 | Cl 49%, Rb 41% |
| 33.6 | 297.6 | A | 3.40 | 0.2 | 2 1 98 | Rb 56%, Cl 40% |
| 34.4 | 290.5 | A | 0.615 | 0.0 | 32 0 68 | Rb 57%, Cl 34% |
| 35.4 | 282.2 | A | 2.01 | 0.1 | 43 1 56 | Rb 56%, Cl 34% |
| 36.5 | 274.1 | A | 0.808 | 0.0 | 3 0 97 | Rb 51%, Cl 40% |
| 40.4 | 247.4 | A | 3.85 | 0.2 | 100 0 0 | Rb 55%, Cl 33% |
| 42.3 | 236.2 | A | 2.48 | 0.1 | 95 1 4 | Rb 53%, Cl 34% |
| 42.6 | 235.0 | A | 0.868 | 0.0 | 64 0 36 | Rb 56%, Cl 33% |
| 43.7 | 229.1 | A | 0.663 | 0.0 | 7 4 88 | Rb 48%, Cl 35% |
| 44.9 | 222.7 | A | 5.86 | 0.3 | 1 0 99 | Cl 58%, Rb 22% |
| 45.5 | 219.7 | A | 0.585 | 0.0 | 65 1 34 | Cl 45%, Rb 41% |
| 46.7 | 214.3 | A | 0.673 | 0.0 | 34 20 46 | Rb 50%, Cl 37% |
| 48.4 | 206.6 | A | 3.15 | 0.1 | 87 0 13 | Rb 53%, Cl 32% |
| 49.0 | 204.1 | A | 0.296 | 0.0 | 15 0 84 | Cl 48%, Rb 38% |
| 49.4 | 202.6 | A | 0.511 | 0.0 | 28 37 35 | Rb 53%, Cl 33% |
| 52.0 | 192.2 | A | 11.9 | 0.5 | 37 0 63 | Rb 45%, Cl 39% |
| 52.3 | 191.3 | A | 5.97 | 0.3 | 29 0 70 | Rb 59%, Cl 35% |
| 53.0 | 188.6 | A | 11.3 | 0.5 | 93 1 6 | Rb 55%, Cl 35% |
| 53.5 | 186.8 | A | 10.1 | 0.5 | 87 0 13 | Rb 57%, Cl 34% |
| 53.6 | 186.7 | A | 10.0 | 0.5 | 54 0 46 | Rb 49%, Cl 38% |
| 54.6 | 183.1 | A | 0.930 | 0.0 | 99 1 0 | Rb 54%, Cl 31% |
| 55.0 | 181.8 | A | 5.88 | 0.3 | 1 2 97 | Rb 54%, Cl 38% |
| 55.2 | 181.3 | A | 3.98 | 0.2 | 9 0 91 | Rb 53%, Cl 34% |
| 56.1 | 178.4 | A | 2.68 | 0.1 | 1 4 95 | Rb 57%, Cl 35% |
| 56.5 | 177.1 | A | 2.07 | 0.1 | 34 6 61 | Cl 56%, Rb 27% |
| 57.6 | 173.7 | A | 5.92 | 0.3 | 73 1 26 | Rb 45%, Cl 44% |
| 58.0 | 172.4 | A | 2.86 | 0.1 | 19 2 80 | Cl 47%, Rb 28%, Cd 16% |
| 58.8 | 170.1 | A | 2.74 | 0.1 | 87 0 12 | Cl 50%, Rb 35% |
| 59.0 | 169.6 | A | 1.19 | 0.1 | 19 7 74 | Cl 47%, Rb 38% |
| 59.9 | 166.9 | A | 2.23 | 0.1 | 8 15 77 | Cl 40%, Rb 31%, Cd 17% |
| 60.5 | 165.4 | A | 1.85 | 0.1 | 51 36 13 | Cl 48%, Rb 27% |
| 60.8 | 164.4 | A | 2.80 | 0.1 | 70 0 29 | Cl 49%, Rb 28% |
| 62.1 | 161.0 | A | 1.08 | 0.0 | 7 26 67 | Cl 44%, Rb 34% |
| 62.7 | 159.4 | A | 0.902 | 0.0 | 49 35 15 | Cl 42%, Rb 32% |
| 63.2 | 158.1 | A | 2.55 | 0.1 | 100 0 0 | Cl 48%, Rb 37% |
| 64.5 | 155.0 | A | 2.02 | 0.1 | 49 3 47 | Cl 46%, Rb 23% |
| 66.5 | 150.4 | A | 0.535 | 0.0 | 88 5 8 | Cl 60%, Rb 18% |
| 67.2 | 148.7 | A | 1.06 | 0.0 | 8 3 90 | Rb 48%, Cl 48% |
| 69.1 | 144.7 | A | 3.25 | 0.1 | 89 2 9 | Cl 66% |
| 70.4 | 142.1 | A | 3.29 | 0.2 | 33 5 63 | Cl 69%, Rb 17% |
| 71.3 | 140.3 | A | 2.91 | 0.1 | 84 0 16 | Cl 72%, Rb 18% |
| 73.1 | 136.7 | A | 0.454 | 0.0 | 75 6 19 | Cl 71%, Rb 22% |
| 73.5 | 136.0 | A | 0.462 | 0.0 | 8 52 40 | Cl 42%, Rb 37% |
| 74.3 | 134.5 | A | 3.65 | 0.2 | 91 5 4 | Cl 51%, Rb 33% |
| 74.6 | 134.1 | A | 0.434 | 0.0 | 99 0 1 | Cl 58%, Rb 30% |
| 75.0 | 133.3 | A | 1.86 | 0.1 | 73 27 0 | Cl 51%, Rb 39% |
| 76.8 | 130.2 | A | 2.28 | 0.1 | 5 23 72 | Rb 44%, Cl 38% |
| 77.7 | 128.7 | A | 0.810 | 0.0 | 44 15 41 | Cl 73% |
| 78.9 | 126.8 | A | 1.57 | 0.1 | 0 1 99 | Cl 82% |
| 80.1 | 124.8 | A | 27.8 | 1.3 | 21 0 79 | Cl 67%; bends Cd₄Cl₂₁ groups |
| 80.8 | 123.8 | A | 6.31 | 0.3 | 59 0 41 | Cl 66%, Rb 16%; bends Cd₄Cl₂₁ groups |
| 83.4 | 119.9 | A | 4.27 | 0.2 | 3 76 21 | Cl 58%, Rb 15% |
| 84.5 | 118.3 | A | 21.5 | 1.0 | 68 0 32 | Cl 64% |
| 85.9 | 116.4 | A | 7.70 | 0.4 | 87 4 9 | Cl 57%, Rb 19% |
| 86.9 | 115.1 | A | 6.77 | 0.3 | 1 17 82 | Cl 65%, Rb 16% |
| 88.7 | 112.7 | A | 15.8 | 0.7 | 0 2 98 | Cl 60%, Cd 20% |
| 90.1 | 111.0 | A | 4.74 | 0.2 | 76 10 14 | Cl 67% |
| 91.8 | 108.9 | A | 21.8 | 1.0 | 54 11 35 | Cl 62% |
| 92.9 | 107.6 | A | 5.25 | 0.2 | 20 32 48 | Cl 56%, Cd 24% |
| 93.7 | 106.8 | A | 5.20 | 0.2 | 50 39 10 | Cl 78%; bends Cd₄Cl₂₁ groups |
| 94.7 | 105.6 | A | 3.19 | 0.1 | 7 61 31 | Cl 59%, Cd 16% |
| 95.4 | 104.8 | A | 10.8 | 0.5 | 12 22 66 | Cl 68% |
| 96.9 | 103.2 | A | 30.0 | 1.4 | 50 0 50 | Cl 68% |
| 97.7 | 102.3 | A | 8.13 | 0.4 | 6 29 65 | Cl 65%, Rb 15% |
| 97.8 | 102.3 | A | 3.09 | 0.1 | 99 0 1 | Cl 76% |
| 98.9 | 101.1 | A | 11.6 | 0.5 | 2 4 94 | Cl 63% |
| 99.6 | 100.4 | A | 6.10 | 0.3 | 1 1 97 | Cl 66% |
| 100.4 | 99.6 | A | 3.44 | 0.2 | 69 2 29 | Cl 80% |
| 100.5 | 99.5 | A | 12.7 | 0.6 | 0 17 83 | Cl 72% |
| 101.2 | 98.8 | A | 11.4 | 0.5 | 0 5 95 | Cl 73% |
| 102.9 | 97.2 | A | 16.5 | 0.8 | 13 20 67 | Cl 69% |
| 104.0 | 96.1 | A | 3.14 | 0.1 | 54 44 2 | Cl 76%; bends Cd₄Cl₂₁ groups |
| 104.4 | 95.8 | A | 22.3 | 1.0 | 1 98 1 | Cl 77% |
| 105.1 | 95.1 | A | 42.0 | 1.9 | 14 74 12 | Cl 64% |
| 105.6 | 94.7 | A | 7.13 | 0.3 | 64 23 13 | Cl 73% |
| 106.1 | 94.3 | A | 6.18 | 0.3 | 51 37 12 | Cl 71% |
| 106.3 | 94.1 | A | 60.5 | 2.8 | 14 86 0 | Cl 72% |
| 107.2 | 93.3 | A | 5.19 | 0.2 | 96 3 0 | Cl 66% |
| 107.6 | 92.9 | A | 3.00 | 0.1 | 45 17 38 | Cl 71%, Rb 17% |
| 108.9 | 91.8 | A | 0.773 | 0.0 | 35 41 23 | Cl 75%, Rb 16% |
| 109.5 | 91.3 | A | 11.2 | 0.5 | 66 30 4 | Cl 70% |
| 109.6 | 91.2 | A | 16.5 | 0.8 | 46 54 0 | Cl 70% |
| 110.1 | 90.8 | A | 0.869 | 0.0 | 61 39 0 | Cl 73% |
| 110.8 | 90.2 | A | 2.49 | 0.1 | 0 3 97 | Cl 70%, Rb 18% |
| 111.4 | 89.8 | A | 29.7 | 1.4 | 40 60 0 | Cl 74% |
| 112.7 | 88.7 | A | 66.6 | 3.0 | 1 99 0 | Cl 76% |
| 113.8 | 87.9 | A | 6.35 | 0.3 | 4 81 15 | Cl 77% |
| 114.3 | 87.5 | A | 6.60 | 0.3 | 53 46 1 | Cl 73% |
| 114.5 | 87.4 | A | 7.95 | 0.4 | 6 89 5 | Cl 75% |
| 115.4 | 86.7 | A | 37.2 | 1.7 | 0 99 1 | Cl 62%, Sr 20% |
| 115.6 | 86.5 | A | 4.60 | 0.2 | 2 93 5 | Cl 74%, Rb 16% |
| 116.6 | 85.8 | A | 16.8 | 0.8 | 8 92 0 | Cl 78% |
| 117.1 | 85.4 | A | 0.612 | 0.0 | 29 58 13 | Cl 79% |
| 117.8 | 84.9 | A | 0.243 | 0.0 | 82 1 17 | Cl 72% |
| 118.3 | 84.5 | A | 4.38 | 0.2 | 70 6 25 | Cl 78% |
| 119.7 | 83.5 | A | 5.14 | 0.2 | 83 15 2 | Cl 84% |
| 121.3 | 82.4 | A | 1.71 | 0.1 | 94 5 1 | Cl 87%; bends Cd₄Cl₂₁ groups |
| 121.6 | 82.2 | A | 2.21 | 0.1 | 7 0 93 | Cl 86% |
| 122.9 | 81.4 | A | 3.41 | 0.2 | 27 0 73 | Cl 80%; bends Cd₄Cl₂₁ groups |
| 124.0 | 80.7 | A | 4.81 | 0.2 | 48 3 48 | Cl 81% |
| 125.4 | 79.7 | A | 5.30 | 0.2 | 0 99 1 | Cl 82% |
| 125.8 | 79.5 | A | 0.941 | 0.0 | 1 72 27 | Cl 76%; bends Cd₄Cl₂₁ groups |
| 126.4 | 79.1 | A | 1.40 | 0.1 | 13 83 4 | Cl 84%; bends Cd₄Cl₂₁ groups |
| 128.1 | 78.1 | A | 3.28 | 0.2 | 0 96 4 | Cl 83%; bends Cd₄Cl₂₁ groups |
| 129.0 | 77.5 | A | 2.40 | 0.1 | 14 50 37 | Cl 81% |
| 129.8 | 77.0 | A | 2.04 | 0.1 | 46 53 0 | Cl 88%; bends Cd₄Cl₂₁ groups |
| 130.6 | 76.6 | A | 1.98 | 0.1 | 0 76 24 | Cl 87%; bends Cd₄Cl₂₁ groups |
| 136.8 | 73.1 | A | 9.99 | 0.5 | 0 100 0 | Cl 44%, Ca 42% |
| 141.6 | 70.6 | A | 0.144 | 0.0 | 99 0 1 | Cl 96%; bends Cd₄Cl₂₁ groups |
| 143.7 | 69.6 | A | 19.1 | 0.9 | 97 1 1 | Cl 52%, Cd 43%; stretches Cd–Cl |
| 145.1 | 68.9 | A | 0.870 | 0.0 | 99 0 0 | Cl 95% |
| 150.3 | 66.5 | A | 0.0491 | 0.0 | 3 70 27 | Cl 54%, Ca 25% |
| 152.6 | 65.5 | A | 0.137 | 0.0 | 55 12 33 | Sr 44%, Cl 29%, Cd 16% |
| 154.0 | 64.9 | A | 0.101 | 0.0 | 47 14 39 | Cl 53%, Sr 21% |
| 162.1 | 61.7 | A | 17.6 | 0.8 | 2 1 97 | Sr 39%, Cd 33%, Cl 24% |
| 165.2 | 60.5 | A | 7.58 | 0.3 | 16 1 83 | Cl 41%, Sr 28%, Cd 23% |
| 165.4 | 60.5 | A | 7.23 | 0.3 | 5 0 95 | Cl 38%, Sr 31%, Cd 25% |
| 170.3 | 58.7 | A | 0.598 | 0.0 | 36 0 64 | Sr 36%, Cl 33%, Cd 30% |
| 178.3 | 56.1 | A | 1.08 | 0.0 | 13 46 41 | Cl 87%; stretches Cd–Cl |
| 183.5 | 54.5 | A | 1.34 | 0.1 | 23 48 29 | Cl 68%, Ca 20% |
| 185.1 | 54.0 | A | 0.211 | 0.0 | 97 2 1 | Cl 60%, Ca 23% |
| 185.9 | 53.8 | A | 1.30 | 0.1 | 3 0 97 | Ca 40%, Cl 31%, Cd 27% |
| 188.2 | 53.1 | A | 1.64 | 0.1 | 67 29 4 | Cl 67%, Ca 16% |
| 192.2 | 52.0 | A | 7.43 | 0.3 | 96 4 0 | Cl 53%, Ca 28%, Sr 18% |
| 193.8 | 51.6 | A | 1.99 | 0.1 | 16 59 25 | Cl 57%, Ca 21%, Sr 20% |
| 198.1 | 50.5 | A | 5.77 | 0.3 | 81 19 0 | Cl 68%, Ca 19% |
| 201.0 | 49.8 | A | 2.47 | 0.1 | 90 2 8 | Cl 52%, Ca 39% |
| 206.2 | 48.5 | A | 10.8 | 0.5 | 23 6 72 | Cl 84%; stretches Cd–Cl out of phase |
| 208.8 | 47.9 | A | 3.63 | 0.2 | 35 0 65 | Cl 63%, Ca 23% |
| 211.4 | 47.3 | A | 1.91 | 0.1 | 13 0 87 | Cl 84%; stretches Cd–Cl out of phase |
| 212.9 | 47.0 | A | 9.41 | 0.4 | 44 0 56 | Cl 44%, Sr 32%, Ca 23% |
| 216.6 | 46.2 | A | 2.30 | 0.1 | 20 76 4 | Cl 85% |
| 219.6 | 45.5 | A | 1.77 | 0.1 | 12 23 66 | Cl 84%; stretches Cd–Cl out of phase |
| 223.5 | 44.7 | A | 15.6 | 0.7 | 0 85 15 | Cl 82% |
| 226.9 | 44.1 | A | 25.4 | 1.2 | 0 95 5 | Cl 86%; stretches Cd–Cl out of phase |
| 231.6 | 43.2 | A | 45.0 | 2.1 | 0 24 76 | Cl 82% |
| 233.9 | 42.8 | A | 20.1 | 0.9 | 1 29 70 | Cl 82% |
| 237.0 | 42.2 | A | 11.2 | 0.5 | 0 97 3 | Cl 77% |
| 240.0 | 41.7 | A | 1.80 | 0.1 | 45 47 8 | Ca 75%, Cl 24% |
| 241.2 | 41.5 | A | 77.2 | 3.5 | 55 42 3 | Cl 72%, Ca 23% |
| 241.4 | 41.4 | A | 71.6 | 3.3 | 28 71 1 | Cl 76%, Ca 17% |
| 244.6 | 40.9 | A | 36.1 | 1.6 | 1 0 99 | Cl 75%, Ca 18% |
| 246.2 | 40.6 | A | 51.0 | 2.3 | 91 5 3 | Cl 82%; stretches Cd–Cl out of phase |
| 249.3 | 40.1 | A | 138 | 6.3 | 5 55 40 | Cl 77%, Ca 15% |
| 249.7 | 40.0 | A | 53.6 | 2.5 | 52 29 18 | Cl 81%; stretches Cd–Cl out of phase |
| 251.0 | 39.8 | A | 97.9 | 4.5 | 99 1 1 | Cl 82%; stretches Cd–Cl out of phase |
| 253.2 | 39.5 | A | 83.2 | 3.8 | 3 29 69 | Cl 76%, Ca 17% |
| 256.0 | 39.1 | A | 6.63 | 0.3 | 0 76 24 | Cl 89% |
| 259.0 | 38.6 | A | 70.2 | 3.2 | 0 91 9 | Cl 72%, Ca 21% |
| 260.7 | 38.4 | A | 17.4 | 0.8 | 0 95 4 | Cl 78%, Ca 15% |
| 265.4 | 37.7 | A | 13.8 | 0.6 | 31 55 14 | Cl 90% |
| 266.0 | 37.6 | A | 71.1 | 3.3 | 99 1 0 | Cl 65%, Ca 33% |
| 270.0 | 37.0 | A | 54.8 | 2.5 | 43 47 10 | Cl 82% |
| 272.9 | 36.6 | A | 3.34 | 0.2 | 0 2 98 | Cl 87% |
| 274.8 | 36.4 | A | 33.0 | 1.5 | 5 8 88 | Cl 78%, Ca 20% |
| 277.5 | 36.0 | A | 11.5 | 0.5 | 0 64 36 | Cl 92%; stretches Cd–Cl |
| 280.1 | 35.7 | A | 37.2 | 1.7 | 52 15 33 | Cl 70%, Ca 28% |
| 281.2 | 35.6 | A | 32.6 | 1.5 | 29 1 70 | Cl 77%, Ca 21% |
| 282.2 | 35.4 | A | 21.1 | 1.0 | 17 45 38 | Cl 80%, Ca 16%; stretches Cd–Cl |
| 284.2 | 35.2 | A | 63.9 | 2.9 | 61 4 35 | Cl 54%, Ca 45% |
| 290.9 | 34.4 | A | 41.9 | 1.9 | 5 4 91 | Cl 57%, Ca 41% |
| 294.3 | 34.0 | A | 46.4 | 2.1 | 11 1 89 | Cl 55%, Ca 45% |

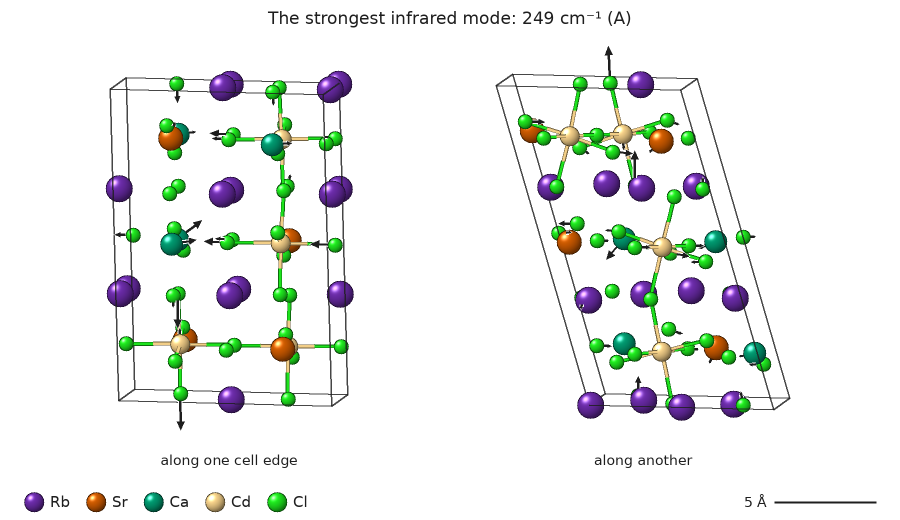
The strongest infrared mode of ordering F4-294 (P1), at 249 cm⁻¹ (A). Its kinetic energy and motion: Cl 77%, Ca 15%. The arrows give the atoms' displacements, much enlarged and seen along two edges of the cell. Those under 15% of the largest are left out.

#### The spectrum

A line's oscillator tensor is S(αβ) = 4π(e²/4πε₀) p(α) p(β)/V, with e²/4πε₀ = 14.400 eV Å and V = 1793.29 Å³, times 521.47² to put it in cm⁻². With ε∞, from the permittivity's run, in the last row:

| cm⁻¹ | S xx | yy | zz | yz | xz | xy |
| --- | --- | --- | --- | --- | --- | --- |
| 8.1 | 13 | 0 | 3 | 1 | -6 | -1 |
| 9.2 | 5 | 0 | 17 | -1 | 9 | -1 |
| 17.1 | 979 | 0 | 33 | 0 | -179 | 0 |
| 17.5 | 50 | 0 | 374 | -8 | 137 | -3 |
| 22.2 | 246 | 0 | 67 | -1 | 128 | -3 |
| 22.9 | 109 | 0 | 114 | 0 | 112 | 0 |
| 24.5 | 56 | 0 | 483 | 4 | -164 | -1 |
| 25.6 | 6 | 1 | 2 | 1 | 3 | 3 |
| 26.5 | 183 | 1 | 193 | 17 | -188 | -16 |
| 27.4 | 6 | 0 | 35 | 0 | 15 | 0 |
| 28.0 | 25 | 0 | 360 | 0 | -94 | 0 |
| 28.0 | 110 | 0 | 136 | 7 | 122 | 6 |
| 29.2 | 18 | 0 | 25 | 2 | -21 | -2 |
| 30.1 | 35 | 1 | 275 | -17 | 98 | -6 |
| 31.7 | 9 | 0 | 120 | -4 | -33 | 1 |
| 33.5 | 4 | 0 | 21 | 1 | 9 | 0 |
| 33.6 | 6 | 2 | 374 | 27 | 49 | 3 |
| 34.4 | 22 | 0 | 47 | -3 | 32 | -2 |
| 35.4 | 97 | 3 | 127 | 20 | -111 | -17 |
| 36.5 | 2 | 0 | 88 | -1 | -15 | 0 |
| 40.4 | 433 | 0 | 0 | 0 | 7 | 4 |
| 42.3 | 265 | 3 | 11 | -5 | -54 | 26 |
| 42.6 | 63 | 0 | 35 | 1 | -47 | -2 |
| 43.7 | 5 | 3 | 66 | 15 | 19 | 4 |
| 44.9 | 4 | 3 | 653 | -45 | -51 | 4 |
| 45.5 | 43 | 0 | 23 | 3 | 31 | 4 |
| 46.7 | 26 | 15 | 35 | -23 | 30 | -20 |
| 48.4 | 310 | 0 | 45 | 2 | -118 | -5 |
| 49.0 | 5 | 0 | 28 | 2 | 12 | 1 |
| 49.4 | 16 | 21 | 20 | 21 | -18 | -18 |
| 52.0 | 494 | 2 | 846 | -45 | 647 | -34 |
| 52.3 | 196 | 3 | 473 | -37 | 305 | -24 |
| 53.0 | 1190 | 7 | 78 | 23 | 305 | 90 |
| 53.5 | 984 | 3 | 148 | 21 | -382 | -53 |
| 53.6 | 607 | 0 | 522 | 0 | -563 | 0 |
| 54.6 | 103 | 1 | 0 | 0 | 3 | -12 |
| 55.0 | 5 | 12 | 644 | -90 | -57 | 8 |
| 55.2 | 39 | 2 | 407 | 26 | -126 | -8 |
| 56.1 | 2 | 13 | 287 | -62 | 24 | -5 |
| 56.5 | 78 | 13 | 142 | 43 | 105 | 32 |
| 57.6 | 487 | 4 | 176 | 27 | 293 | 45 |
| 58.0 | 61 | 5 | 257 | 35 | -125 | -17 |
| 58.8 | 269 | 1 | 38 | -6 | -102 | 16 |
| 59.0 | 26 | 9 | 100 | -30 | -51 | 15 |
| 59.9 | 21 | 38 | 192 | 86 | -63 | -28 |
| 60.5 | 107 | 75 | 26 | -44 | 53 | -90 |
| 60.8 | 222 | 1 | 93 | -10 | -143 | 16 |
| 62.1 | 9 | 31 | 82 | -51 | -27 | 16 |
| 62.7 | 50 | 36 | 16 | 24 | -28 | -42 |
| 63.2 | 286 | 0 | 0 | 0 | 10 | -9 |
| 64.5 | 112 | 8 | 108 | -29 | 110 | -30 |
| 66.5 | 53 | 3 | 5 | -4 | 16 | -12 |
| 67.2 | 9 | 3 | 107 | -19 | 31 | -5 |
| 69.1 | 325 | 7 | 34 | 15 | -105 | -47 |
| 70.4 | 121 | 17 | 232 | 63 | 168 | 45 |
| 71.3 | 276 | 0 | 51 | 3 | 119 | 8 |
| 73.1 | 38 | 3 | 10 | -5 | -19 | 11 |
| 73.5 | 4 | 27 | 21 | 24 | 9 | 11 |
| 74.3 | 375 | 19 | 17 | 18 | 80 | 84 |
| 74.6 | 48 | 0 | 1 | 0 | -5 | -1 |
| 75.0 | 153 | 56 | 1 | 6 | -10 | -92 |
| 76.8 | 12 | 59 | 186 | -105 | 48 | -27 |
| 77.7 | 40 | 14 | 37 | -23 | 39 | -23 |
| 78.9 | 1 | 2 | 174 | 18 | -11 | -1 |
| 80.1 | 645 | 3 | 2481 | 89 | 1265 | 45 |
| 80.8 | 421 | 0 | 289 | 7 | -349 | -9 |
| 83.4 | 14 | 363 | 103 | 193 | -39 | -72 |
| 84.5 | 1649 | 4 | 770 | 55 | -1127 | -81 |
| 85.9 | 753 | 34 | 81 | -52 | -246 | 159 |
| 86.9 | 8 | 129 | 625 | 284 | -70 | -32 |
| 88.7 | 3 | 30 | 1750 | -231 | 71 | -9 |
| 90.1 | 408 | 51 | 74 | -62 | 174 | -144 |
| 91.8 | 1317 | 273 | 869 | -487 | -1070 | 599 |
| 92.9 | 118 | 190 | 283 | 232 | 183 | 150 |
| 93.7 | 294 | 231 | 60 | 118 | -133 | -261 |
| 94.7 | 26 | 220 | 113 | 158 | -54 | -76 |
| 95.4 | 144 | 262 | 806 | 460 | 340 | 194 |
| 96.9 | 1672 | 6 | 1696 | 101 | 1684 | 101 |
| 97.7 | 56 | 262 | 597 | 396 | 183 | 121 |
| 97.8 | 344 | 0 | 4 | 0 | 38 | -3 |
| 98.9 | 22 | 58 | 1228 | 267 | 166 | 36 |
| 99.6 | 8 | 10 | 668 | -82 | -75 | 9 |
| 100.4 | 268 | 6 | 113 | -26 | -174 | 40 |
| 100.5 | 1 | 243 | 1185 | -537 | 39 | -18 |
| 101.2 | 3 | 59 | 1218 | -269 | 63 | -14 |
| 102.9 | 247 | 373 | 1237 | -679 | -552 | 303 |
| 104.0 | 190 | 156 | 7 | -32 | 36 | -172 |
| 104.4 | 19 | 2458 | 31 | -274 | 24 | -214 |
| 105.1 | 672 | 3474 | 578 | -1417 | -623 | 1527 |
| 105.6 | 517 | 184 | 101 | -136 | -228 | 309 |
| 106.1 | 357 | 258 | 81 | 145 | 170 | 303 |
| 106.3 | 938 | 5861 | 9 | 235 | -94 | -2345 |
| 107.2 | 563 | 20 | 1 | 5 | 26 | 106 |
| 107.6 | 150 | 59 | 129 | -87 | 139 | -94 |
| 108.9 | 31 | 36 | 20 | -27 | 25 | -33 |
| 109.5 | 833 | 371 | 52 | -139 | -209 | 556 |
| 109.6 | 850 | 1007 | 0 | 19 | -18 | -925 |
| 110.1 | 60 | 38 | 0 | 2 | -2 | -48 |
| 110.8 | 0 | 9 | 270 | 50 | -9 | -2 |
| 111.4 | 1329 | 2012 | 3 | 75 | 61 | 1636 |
| 112.7 | 78 | 7407 | 15 | 334 | -34 | -759 |
| 113.8 | 29 | 580 | 106 | 248 | -55 | -129 |
| 114.3 | 392 | 343 | 8 | 51 | 54 | 367 |
| 114.5 | 53 | 796 | 47 | 192 | -50 | -205 |
| 115.4 | 7 | 4147 | 37 | 392 | 16 | 171 |
| 115.6 | 10 | 484 | 24 | 107 | -16 | -70 |
| 116.6 | 145 | 1738 | 4 | 79 | -23 | -503 |
| 117.1 | 20 | 40 | 9 | -19 | 13 | -28 |
| 117.8 | 22 | 0 | 5 | 1 | -10 | -3 |
| 118.3 | 345 | 28 | 121 | 58 | -204 | -98 |
| 119.7 | 478 | 89 | 12 | 33 | -75 | -206 |
| 121.3 | 181 | 9 | 3 | -5 | -22 | 41 |
| 121.6 | 17 | 0 | 231 | 9 | -64 | -3 |
| 122.9 | 104 | 0 | 279 | -2 | 170 | -1 |
| 124.0 | 262 | 18 | 261 | -68 | 262 | -68 |
| 125.4 | 1 | 593 | 3 | -45 | 2 | -22 |
| 125.8 | 1 | 76 | 29 | 47 | -5 | -8 |
| 126.4 | 21 | 130 | 6 | 28 | 11 | 52 |
| 128.1 | 1 | 354 | 15 | -72 | -3 | 14 |
| 129.0 | 37 | 134 | 99 | 115 | 61 | 70 |
| 129.8 | 106 | 122 | 1 | -9 | -8 | 114 |
| 130.6 | 1 | 170 | 53 | 95 | -6 | -10 |
| 136.8 | 0 | 1122 | 1 | -40 | 1 | -17 |
| 141.6 | 16 | 0 | 0 | 0 | 2 | 1 |
| 143.7 | 2088 | 32 | 29 | -30 | 247 | -257 |
| 145.1 | 97 | 0 | 0 | 0 | 5 | -7 |
| 150.3 | 0 | 4 | 1 | -2 | -1 | 1 |
| 152.6 | 8 | 2 | 5 | -3 | 7 | -4 |
| 154.0 | 5 | 2 | 4 | 3 | 5 | 3 |
| 162.1 | 49 | 10 | 1920 | 139 | -306 | -22 |
| 165.2 | 140 | 7 | 706 | 71 | 314 | 31 |
| 165.4 | 45 | 0 | 770 | -3 | -185 | 1 |
| 170.3 | 25 | 0 | 43 | 0 | 32 | 0 |
| 178.3 | 16 | 56 | 50 | -53 | 28 | -30 |
| 183.5 | 35 | 73 | 43 | -56 | 39 | -50 |
| 185.1 | 23 | 0 | 0 | 0 | -3 | -3 |
| 185.9 | 4 | 1 | 142 | -8 | 23 | -1 |
| 188.2 | 123 | 54 | 7 | 20 | 30 | 81 |
| 192.2 | 802 | 33 | 1 | -6 | 28 | -164 |
| 193.8 | 36 | 133 | 55 | 86 | 44 | 69 |
| 198.1 | 524 | 123 | 3 | -20 | -41 | 253 |
| 201.0 | 252 | 5 | 22 | 11 | -74 | -36 |
| 206.2 | 277 | 67 | 877 | 243 | -493 | -137 |
| 208.8 | 142 | 1 | 265 | -17 | -194 | 12 |
| 211.4 | 27 | 0 | 188 | 4 | 71 | 1 |
| 212.9 | 466 | 2 | 592 | -36 | 525 | -32 |
| 216.6 | 52 | 195 | 11 | 47 | 24 | 101 |
| 219.6 | 23 | 45 | 131 | 77 | -55 | -32 |
| 223.5 | 1 | 1493 | 264 | 628 | 18 | 42 |
| 226.9 | 0 | 2724 | 135 | -607 | 2 | -9 |
| 231.6 | 8 | 1202 | 3861 | -2155 | -173 | 96 |
| 233.9 | 23 | 653 | 1589 | 1019 | -190 | -122 |
| 237.0 | 1 | 1217 | 40 | -220 | 5 | -26 |
| 240.0 | 92 | 95 | 16 | 39 | -38 | -94 |
| 241.2 | 4781 | 3681 | 232 | -924 | 1053 | -4195 |
| 241.4 | 2220 | 5722 | 119 | 826 | 515 | 3564 |
| 244.6 | 21 | 0 | 4040 | -24 | 288 | -2 |
| 246.2 | 5238 | 312 | 188 | -242 | -992 | 1278 |
| 249.3 | 804 | 8514 | 6227 | 7281 | -2237 | -2616 |
| 249.7 | 3167 | 1764 | 1108 | 1398 | 1873 | 2364 |
| 251.0 | 10876 | 76 | 73 | -74 | 891 | -907 |
| 253.2 | 254 | 2679 | 6435 | -4152 | -1279 | 825 |
| 256.0 | 2 | 568 | 176 | -316 | 21 | -37 |
| 259.0 | 19 | 7153 | 730 | -2285 | -118 | 368 |
| 260.7 | 9 | 1869 | 83 | -395 | -28 | 132 |
| 265.4 | 477 | 859 | 213 | -428 | -319 | 640 |
| 266.0 | 7931 | 64 | 5 | -17 | -193 | 713 |
| 270.0 | 2631 | 2928 | 611 | -1338 | 1268 | -2775 |
| 272.9 | 1 | 8 | 367 | -54 | 17 | -3 |
| 274.8 | 181 | 280 | 3250 | -955 | 767 | -225 |
| 277.5 | 1 | 822 | 471 | 622 | 16 | 22 |
| 280.1 | 2176 | 649 | 1369 | 942 | 1726 | 1188 |
| 281.2 | 1065 | 30 | 2580 | 280 | 1658 | 180 |
| 282.2 | 406 | 1061 | 904 | -980 | -606 | 656 |
| 284.2 | 4399 | 289 | 2502 | 851 | -3318 | -1128 |
| 290.9 | 233 | 211 | 4272 | 950 | 997 | 222 |
| 294.3 | 556 | 30 | 4635 | 374 | -1606 | -130 |
| ε∞ | 2.645 | 2.676 | 2.655 | -0.001 | 0.000 | 0.000 |

Each line is a damped oscillator, which adds S/(ω₀² − ω² − iγω) to ε∞. A harmonic calculation gives no γ, so for drawing and tabulating the curves it is set to 3 cm⁻¹ plus 2% of ω₀, which is a setting and not a result. The peaks' heights rest on that, and their areas don't. With the complex index N = √ε, the reflectivity at normal incidence is |(N − 1)/(N + 1)|² and the absorption coefficient is 4πω Im N, with ω in cm⁻¹. Where a line is strong enough for its longitudinal frequency to lie well above it compared with the damping, the real part of the permittivity along its polarisation is negative over much of the range between the two, so light of that polarisation is strongly reflected there (a reststrahlen band), with a peak reflectivity that depends on the assumed damping. The permittivity has off-diagonal entries, which mix the polarisations, so these curves from its diagonal are approximate.

| cm⁻¹ | ε xx (real, imaginary) | ε yy (real, imaginary) | ε zz (real, imaginary) | Reflectivity along x, y, z (%) | Mean absorption (cm⁻¹) |
| --- | --- | --- | --- | --- | --- |
| 4 | 13.52, 0.31 | 6.69, 0.01 | 12.70, 0.20 | 32.8 19.6 31.6 | 1.22 |
| 8 | 14.23, 1.29 | 6.70, 0.02 | 13.27, 0.88 | 33.9 19.6 32.5 | 9.86 |
| 12 | 16.33, 2.11 | 6.73, 0.02 | 13.97, 1.08 | 36.6 19.7 33.5 | 20.6 |
| 16 | 19.52, 13.89 | 6.77, 0.03 | 16.54, 4.84 | 45.6 19.8 37.9 | 140 |
| 20 | 5.46, 6.33 | 6.82, 0.04 | 12.24, 4.22 | 28.1 19.9 32.5 | 151 |
| 24 | 5.56, 5.22 | 6.89, 0.06 | 13.12, 9.34 | 25.4 20.1 38.2 | 226 |
| 28 | 5.51, 4.09 | 6.94, 0.08 | 7.73, 10.06 | 22.5 20.2 36.3 | 283 |
| 32 | 7.07, 1.82 | 7.04, 0.09 | 6.15, 6.39 | 21.5 20.5 28.6 | 204 |
| 36 | 8.67, 2.21 | 7.13, 0.11 | 4.83, 4.30 | 25.3 20.7 22.2 | 196 |
| 40 | 10.20, 4.54 | 7.29, 0.12 | 7.78, 2.20 | 30.1 21.1 23.5 | 186 |
| 44 | 8.68, 3.51 | 7.46, 0.20 | 9.92, 5.22 | 26.6 21.6 30.5 | 263 |
| 48 | 11.86, 5.05 | 7.60, 0.30 | 9.56, 4.37 | 32.8 21.9 29.0 | 294 |
| 52 | 12.63, 14.14 | 7.79, 0.34 | 10.56, 11.48 | 43.0 22.3 39.3 | 746 |
| 56 | 0.70, 8.88 | 8.02, 0.51 | 1.69, 10.36 | 38.7 22.9 39.9 | 989 |
| 60 | 1.35, 5.55 | 8.12, 0.85 | 1.07, 5.01 | 28.2 23.2 27.0 | 767 |
| 64 | 2.42, 3.64 | 8.03, 0.59 | 3.16, 2.53 | 18.6 23.0 14.1 | 471 |
| 68 | 4.50, 3.01 | 8.58, 0.47 | 5.16, 2.20 | 18.0 24.1 17.5 | 350 |
| 72 | 4.75, 3.41 | 9.17, 0.64 | 6.45, 2.35 | 19.6 25.4 20.8 | 392 |
| 76 | 5.20, 3.27 | 9.60, 0.94 | 9.21, 3.66 | 20.0 26.4 27.7 | 456 |
| 80 | 6.65, 5.02 | 10.42, 1.06 | 7.65, 9.73 | 26.1 27.9 35.8 | 878 |
| 84 | 5.88, 7.14 | 10.94, 1.95 | 5.53, 6.83 | 30.2 29.2 29.3 | 1009 |
| 88 | 3.71, 4.95 | 11.98, 2.03 | 5.39, 8.41 | 23.5 30.9 32.9 | 1077 |
| 92 | 4.04, 6.49 | 13.59, 3.48 | 4.41, 7.66 | 28.3 33.8 31.3 | 1272 |
| 96 | 3.57, 6.61 | 14.62, 4.57 | 4.97, 10.54 | 28.8 35.7 37.4 | 1537 |
| 100 | 2.37, 4.77 | 18.68, 7.24 | -0.86, 12.44 | 23.5 41.0 47.3 | 1936 |
| 104 | 4.40, 6.46 | 20.49, 20.61 | -4.95, 7.24 | 28.2 50.2 55.9 | 2613 |
| 108 | 0.89, 8.04 | 5.10, 20.61 | -3.64, 3.24 | 36.4 50.8 57.8 | 3076 |
| 112 | -2.13, 6.09 | 3.52, 25.11 | -1.98, 1.98 | 43.4 55.2 49.6 | 3247 |
| 116 | -1.42, 3.28 | -11.78, 19.58 | -0.82, 1.39 | 37.6 67.0 34.9 | 3325 |
| 120 | -0.91, 2.68 | -10.47, 6.65 | 0.10, 1.36 | 32.3 74.4 16.1 | 2788 |
| 124 | -0.56, 1.67 | -5.74, 3.83 | 0.00, 1.48 | 28.1 67.7 18.1 | 2312 |
| 128 | 0.25, 0.95 | -4.23, 3.14 | 0.36, 0.81 | 11.6 62.6 8.9 | 1770 |
| 132 | 0.94, 0.69 | -2.98, 2.02 | 0.79, 0.51 | 2.7 61.0 2.1 | 1339 |
| 136 | 1.72, 0.66 | -1.85, 2.22 | 1.29, 0.33 | 3.1 45.9 0.9 | 1100 |
| 140 | 2.54, 1.24 | -1.90, 1.25 | 1.72, 0.29 | 7.8 58.2 2.1 | 1133 |
| 144 | 1.39, 2.77 | -0.95, 0.68 | 2.08, 0.30 | 15.5 53.1 3.5 | 1239 |
| 148 | 0.67, 1.03 | -0.23, 0.46 | 2.44, 0.30 | 6.8 33.5 5.0 | 768 |
| 152 | 1.30, 0.47 | 0.32, 0.36 | 2.85, 0.39 | 1.4 7.7 6.8 | 383 |
| 156 | 1.75, 0.32 | 0.77, 0.29 | 3.39, 0.68 | 2.3 1.1 9.3 | 306 |
| 160 | 2.11, 0.30 | 1.15, 0.26 | 3.88, 1.80 | 3.6 0.5 13.3 | 449 |
| 164 | 2.32, 0.38 | 1.47, 0.24 | 2.19, 2.74 | 4.6 1.1 14.4 | 711 |
| 168 | 2.41, 0.30 | 1.76, 0.22 | 1.22, 1.37 | 4.9 2.1 6.9 | 515 |
| 172 | 2.64, 0.23 | 2.03, 0.21 | 1.75, 0.59 | 5.7 3.2 3.0 | 262 |
| 176 | 2.88, 0.22 | 2.29, 0.23 | 2.21, 0.38 | 6.8 4.3 4.1 | 198 |
| 180 | 3.12, 0.25 | 2.50, 0.26 | 2.53, 0.33 | 7.8 5.2 5.4 | 194 |
| 184 | 3.38, 0.36 | 2.71, 0.29 | 2.78, 0.35 | 8.9 6.1 6.5 | 223 |
| 188 | 3.61, 0.58 | 2.92, 0.30 | 2.93, 0.33 | 10.0 7.0 7.0 | 263 |
| 192 | 3.53, 0.96 | 3.14, 0.36 | 3.19, 0.30 | 10.3 7.9 8.1 | 352 |
| 196 | 3.42, 0.84 | 3.29, 0.38 | 3.44, 0.33 | 9.7 8.6 9.1 | 344 |
| 200 | 3.37, 0.82 | 3.50, 0.37 | 3.77, 0.44 | 9.5 9.3 10.4 | 362 |
| 204 | 3.54, 0.66 | 3.82, 0.37 | 4.07, 0.81 | 9.8 10.6 11.9 | 401 |
| 208 | 3.72, 0.69 | 4.16, 0.44 | 3.83, 1.11 | 10.5 11.8 11.6 | 492 |
| 212 | 3.88, 0.73 | 4.61, 0.56 | 3.80, 1.07 | 11.1 13.5 11.4 | 521 |
| 216 | 4.01, 0.60 | 5.14, 0.88 | 3.94, 0.83 | 11.5 15.5 11.5 | 498 |
| 220 | 4.42, 0.53 | 5.76, 1.46 | 4.45, 0.87 | 12.8 17.9 13.3 | 583 |
| 224 | 4.93, 0.60 | 5.86, 2.69 | 5.00, 1.20 | 14.6 20.0 15.4 | 883 |
| 228 | 5.58, 0.80 | 5.12, 3.17 | 5.63, 2.07 | 16.7 19.6 18.4 | 1212 |
| 232 | 6.45, 1.26 | 5.40, 3.17 | 4.75, 3.58 | 19.5 20.1 20.1 | 1631 |
| 236 | 7.63, 2.41 | 6.11, 4.01 | 3.93, 2.70 | 23.4 23.2 16.1 | 1833 |
| 240 | 7.92, 5.35 | 5.74, 6.57 | 5.02, 2.74 | 28.2 28.8 18.4 | 2732 |
| 244 | 6.07, 6.83 | 3.22, 6.34 | 5.34, 4.58 | 29.5 28.2 23.5 | 3632 |
| 248 | 4.30, 8.79 | 3.17, 7.42 | 4.05, 6.26 | 34.0 31.3 27.6 | 4701 |
| 252 | -0.69, 8.38 | 0.22, 6.93 | 1.06, 6.49 | 41.1 35.4 31.9 | 5939 |
| 256 | -1.01, 4.13 | 0.09, 5.82 | -0.66, 4.02 | 34.7 33.0 32.0 | 5204 |
| 260 | 0.90, 3.12 | -1.56, 5.85 | 0.08, 2.28 | 19.2 40.4 20.3 | 4450 |
| 264 | 1.76, 4.58 | -2.01, 3.57 | 1.11, 1.63 | 23.6 42.8 9.0 | 4047 |
| 268 | -0.49, 4.87 | -1.33, 2.83 | 2.05, 1.73 | 33.0 37.1 9.0 | 4152 |
| 272 | -0.93, 3.12 | -1.42, 2.29 | 2.61, 2.47 | 32.7 39.6 13.2 | 4079 |
| 276 | 0.02, 2.41 | -0.96, 1.73 | 2.23, 3.26 | 21.5 35.1 16.9 | 3739 |
| 280 | 0.31, 3.14 | -0.79, 1.60 | 1.80, 3.78 | 22.4 32.7 20.0 | 4011 |
| 284 | -0.89, 3.26 | -0.86, 1.21 | 0.69, 3.66 | 32.5 38.1 22.8 | 4492 |
| 288 | -1.39, 1.87 | -0.57, 0.72 | 0.68, 3.22 | 41.7 39.6 20.7 | 4064 |
| 292 | -0.90, 1.12 | -0.25, 0.49 | -0.07, 3.70 | 40.2 33.2 27.1 | 3775 |
| 296 | -0.57, 0.75 | 0.03, 0.33 | -1.36, 2.70 | 38.3 22.2 37.7 | 3399 |
| 300 | -0.21, 0.46 | 0.27, 0.24 | -1.13, 1.29 | 32.3 9.5 43.1 | 2523 |
| 304 | 0.11, 0.32 | 0.47, 0.19 | -0.56, 0.70 | 17.3 3.7 39.4 | 1687 |
| 308 | 0.36, 0.24 | 0.64, 0.16 | -0.12, 0.45 | 6.6 1.4 27.4 | 1065 |
| 312 | 0.56, 0.19 | 0.78, 0.13 | 0.21, 0.32 | 2.4 0.5 12.0 | 644 |
| 316 | 0.72, 0.16 | 0.90, 0.11 | 0.45, 0.24 | 0.9 0.1 4.2 | 427 |
| 320 | 0.86, 0.13 | 1.01, 0.10 | 0.65, 0.19 | 0.3 0.1 1.5 | 316 |
| 324 | 0.98, 0.11 | 1.10, 0.09 | 0.81, 0.15 | 0.1 0.1 0.5 | 249 |
| 328 | 1.08, 0.10 | 1.19, 0.08 | 0.94, 0.13 | 0.1 0.2 0.1 | 204 |
| 332 | 1.17, 0.09 | 1.26, 0.07 | 1.06, 0.11 | 0.2 0.4 0.1 | 172 |
| 336 | 1.25, 0.08 | 1.33, 0.06 | 1.16, 0.10 | 0.3 0.5 0.2 | 148 |
| 340 | 1.32, 0.07 | 1.39, 0.06 | 1.24, 0.08 | 0.5 0.7 0.3 | 129 |
| 344 | 1.39, 0.06 | 1.45, 0.05 | 1.32, 0.07 | 0.7 0.9 0.5 | 115 |
| 348 | 1.45, 0.06 | 1.50, 0.05 | 1.39, 0.07 | 0.9 1.0 0.7 | 103 |
| 352 | 1.50, 0.05 | 1.55, 0.04 | 1.45, 0.06 | 1.0 1.2 0.9 | 92.6 |
| 356 | 1.55, 0.05 | 1.59, 0.04 | 1.51, 0.05 | 1.2 1.3 1.1 | 84.1 |
| 360 | 1.59, 0.04 | 1.63, 0.04 | 1.56, 0.05 | 1.4 1.5 1.2 | 77.0 |

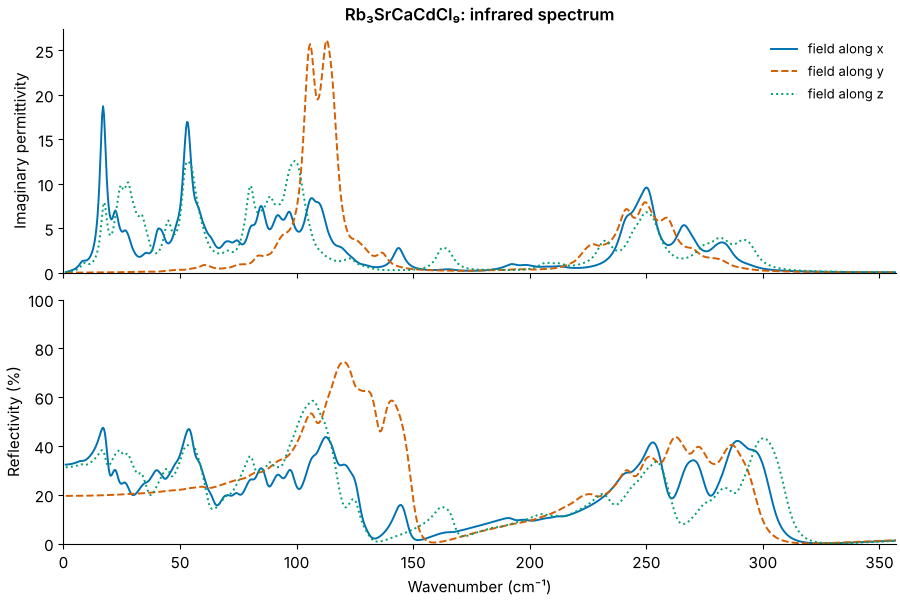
The imaginary permittivity (top) and the reflectivity at normal incidence (bottom) of ordering F4-294 (P1), for light polarised along each Cartesian axis. Each line has an assumed width of 3 cm⁻¹ plus 2% of its frequency.

Without damping, the widest bands of negative permittivity are 295–303 cm⁻¹ along x; 137–149 cm⁻¹ along y; 295–310 cm⁻¹ along z.

#### Error bars

The whole strength is 2186 ± 206 km/mol per formula unit. Worked out again, it changes by 205.9 with the Born charges raised by the program's estimate of their error. With the field's response in HSE06 instead it is 2207 km/mol per formula unit, which the error bar leaves out.

The error bars are numerical, and rounded up. They leave out the functional's own error, which is usually the larger, and all effects of temperature.

### Ordering F4-1518 (P1)

#### The lines

A vibration absorbs infrared light if it moves charge. Its dipole p is the sum over the atoms of the Born charge times the mass-weighted eigenvector over the root of the mass. The modes are from r²SCAN+rVV10 and the Born charges from r²SCAN, both in our DFT code. A line's strength, averaged over directions, is 974.88 |p|² in km/mol of cells, with p in e/√amu. For the strongest, at 248 cm⁻¹ (A), that is 974.88 × 0.68900 = 671.7 km/mol, or 167.9 for each of the cell's 4 formula units.

| cm⁻¹ | µm | Symmetry | Strength (km/mol per formula unit) | Share of all (%) | Share along x, y, z (%) | Kinetic energy and motion |
| --- | --- | --- | --- | --- | --- | --- |
| 14.5 | 689.9 | A | 1.79 | 0.1 | 93 6 1 | Rb 52%, Cl 44% |
| 16.7 | 599.4 | A | 0.671 | 0.0 | 63 6 31 | Rb 56%, Cl 38% |
| 17.9 | 558.3 | A | 1.55 | 0.1 | 5 1 94 | Rb 66%, Cl 29% |
| 20.3 | 493.8 | A | 1.24 | 0.1 | 69 0 31 | Rb 56%, Cl 41% |
| 20.9 | 477.7 | A | 0.297 | 0.0 | 3 33 64 | Rb 50%, Cl 47% |
| 22.2 | 450.0 | A | 2.43 | 0.1 | 87 13 0 | Rb 54%, Cl 36% |
| 26.0 | 384.3 | A | 0.210 | 0.0 | 46 18 36 | Rb 55%, Cl 41% |
| 27.3 | 366.1 | A | 0.838 | 0.0 | 4 1 95 | Rb 57%, Cl 36% |
| 28.0 | 356.7 | A | 0.863 | 0.0 | 93 6 1 | Cl 51%, Rb 40% |
| 30.3 | 329.5 | A | 2.41 | 0.1 | 66 2 32 | Rb 49%, Cl 44% |
| 32.5 | 307.3 | A | 0.728 | 0.0 | 4 5 91 | Rb 73%, Cl 21% |
| 33.0 | 303.0 | A | 0.689 | 0.0 | 46 10 44 | Rb 60%, Cl 29% |
| 34.1 | 293.2 | A | 2.15 | 0.1 | 0 9 91 | Rb 59%, Cl 30% |
| 35.3 | 283.6 | A | 0.517 | 0.0 | 34 9 57 | Rb 52%, Cl 37% |
| 36.8 | 272.0 | A | 1.95 | 0.1 | 37 5 58 | Rb 53%, Cl 37% |
| 37.5 | 266.6 | A | 0.706 | 0.0 | 52 16 32 | Rb 65%, Cl 29% |
| 37.7 | 265.2 | A | 3.56 | 0.2 | 51 0 48 | Rb 56%, Cl 37% |
| 38.9 | 257.0 | A | 9.27 | 0.4 | 41 0 59 | Rb 62%, Cl 29% |
| 39.6 | 252.3 | A | 5.94 | 0.3 | 3 3 94 | Rb 52%, Cl 41% |
| 40.6 | 246.6 | A | 1.13 | 0.1 | 33 2 65 | Rb 54%, Cl 32% |
| 42.0 | 238.1 | A | 2.63 | 0.1 | 2 0 98 | Rb 60%, Cl 27% |
| 43.7 | 229.0 | A | 1.70 | 0.1 | 16 19 65 | Rb 46%, Cl 40% |
| 44.3 | 225.5 | A | 0.293 | 0.0 | 1 0 99 | Rb 51%, Cl 39% |
| 44.5 | 224.8 | A | 4.73 | 0.2 | 72 19 9 | Rb 59%, Cl 32% |
| 45.7 | 218.9 | A | 0.453 | 0.0 | 1 5 94 | Rb 47%, Cl 36% |
| 47.7 | 209.8 | A | 1.05 | 0.0 | 5 0 95 | Rb 46%, Cl 38% |
| 48.6 | 206.0 | A | 0.308 | 0.0 | 40 10 50 | Cl 44%, Rb 43% |
| 48.7 | 205.4 | A | 0.967 | 0.0 | 24 1 75 | Rb 52%, Cl 40% |
| 49.2 | 203.3 | A | 0.967 | 0.0 | 22 29 49 | Rb 53%, Cl 35% |
| 50.2 | 199.0 | A | 1.66 | 0.1 | 97 1 1 | Rb 50%, Cl 38% |
| 50.4 | 198.5 | A | 0.341 | 0.0 | 86 9 5 | Rb 54%, Cl 36% |
| 50.6 | 197.5 | A | 3.58 | 0.2 | 74 0 26 | Rb 53%, Cl 41% |
| 51.7 | 193.3 | A | 1.46 | 0.1 | 16 5 78 | Rb 56%, Cl 35% |
| 52.6 | 190.2 | A | 0.913 | 0.0 | 88 2 10 | Rb 31%, Cd 28%, Cl 27% |
| 53.2 | 188.1 | A | 5.07 | 0.2 | 20 1 79 | Rb 56%, Cl 33% |
| 54.6 | 183.2 | A | 3.35 | 0.2 | 67 1 32 | Rb 50%, Cl 33% |
| 55.4 | 180.6 | A | 0.945 | 0.0 | 40 10 50 | Cl 40%, Rb 39% |
| 56.9 | 175.7 | A | 1.96 | 0.1 | 83 1 16 | Rb 48%, Cl 42% |
| 57.8 | 173.0 | A | 3.40 | 0.2 | 1 6 93 | Cl 38%, Rb 36% |
| 58.1 | 172.1 | A | 3.85 | 0.2 | 2 5 94 | Rb 44%, Cl 39% |
| 59.0 | 169.6 | A | 5.48 | 0.3 | 44 4 51 | Rb 43%, Cl 39% |
| 59.3 | 168.7 | A | 8.33 | 0.4 | 98 0 2 | Rb 46%, Cl 31% |
| 59.8 | 167.1 | A | 2.70 | 0.1 | 75 1 24 | Rb 45%, Cl 39% |
| 60.3 | 165.8 | A | 6.79 | 0.3 | 73 0 26 | Cl 48%, Rb 38% |
| 62.2 | 160.8 | A | 8.57 | 0.4 | 89 0 11 | Cl 43%, Rb 35% |
| 62.4 | 160.2 | A | 2.31 | 0.1 | 76 22 2 | Cl 53%, Rb 28% |
| 63.6 | 157.4 | A | 8.48 | 0.4 | 2 8 90 | Rb 43%, Cl 40% |
| 63.8 | 156.8 | A | 2.62 | 0.1 | 62 19 19 | Cl 54%, Rb 33% |
| 64.5 | 155.0 | A | 0.109 | 0.0 | 13 84 4 | Cl 48%, Rb 42% |
| 64.8 | 154.2 | A | 4.40 | 0.2 | 3 5 92 | Rb 44%, Cl 33% |
| 65.8 | 152.0 | A | 0.0509 | 0.0 | 82 1 18 | Cl 58%, Rb 28% |
| 67.1 | 149.1 | A | 0.852 | 0.0 | 2 4 94 | Cl 52%, Rb 33% |
| 70.0 | 142.8 | A | 1.79 | 0.1 | 99 1 0 | Cl 43%, Rb 41% |
| 70.9 | 141.1 | A | 0.904 | 0.0 | 61 31 8 | Cl 49%, Rb 24% |
| 71.5 | 139.9 | A | 5.21 | 0.2 | 66 10 24 | Cl 55%, Rb 24% |
| 72.3 | 138.3 | A | 1.90 | 0.1 | 45 4 51 | Cl 60%, Rb 26% |
| 73.5 | 136.1 | A | 9.73 | 0.4 | 85 10 4 | Cl 59%, Rb 27% |
| 74.3 | 134.6 | A | 27.6 | 1.3 | 97 1 2 | Cl 63%, Rb 19% |
| 75.0 | 133.4 | A | 2.78 | 0.1 | 85 8 7 | Cl 58%, Rb 26% |
| 75.6 | 132.3 | A | 1.19 | 0.1 | 41 58 1 | Cl 52%, Rb 30% |
| 76.4 | 130.8 | A | 9.81 | 0.4 | 68 6 26 | Cl 62%, Rb 24% |
| 76.9 | 130.1 | A | 0.921 | 0.0 | 66 26 8 | Cl 73%, Rb 19% |
| 79.1 | 126.4 | A | 25.6 | 1.2 | 19 1 80 | Cl 65%, Rb 22% |
| 79.6 | 125.7 | A | 15.2 | 0.7 | 23 0 77 | Cl 73% |
| 80.3 | 124.5 | A | 1.06 | 0.0 | 46 28 26 | Cl 68%, Rb 19% |
| 82.0 | 122.0 | A | 9.95 | 0.5 | 16 44 40 | Cl 76% |
| 82.9 | 120.6 | A | 11.5 | 0.5 | 6 11 83 | Cl 68% |
| 83.9 | 119.2 | A | 7.79 | 0.4 | 48 4 48 | Cl 59%, Rb 20% |
| 84.6 | 118.1 | A | 4.75 | 0.2 | 12 46 42 | Cl 76% |
| 85.1 | 117.5 | A | 13.5 | 0.6 | 1 4 96 | Cl 65%, Rb 15% |
| 87.1 | 114.8 | A | 2.89 | 0.1 | 15 17 67 | Cl 65%, Rb 18% |
| 89.0 | 112.4 | A | 19.4 | 0.9 | 13 1 86 | Cl 62%, Rb 22% |
| 89.4 | 111.9 | A | 5.43 | 0.2 | 17 29 54 | Cl 59%, Rb 33% |
| 90.5 | 110.5 | A | 14.8 | 0.7 | 17 1 82 | Cl 79% |
| 90.9 | 110.0 | A | 1.40 | 0.1 | 94 1 6 | Cl 72% |
| 92.3 | 108.4 | A | 1.34 | 0.1 | 0 1 99 | Cl 63%, Cd 16% |
| 92.8 | 107.8 | A | 22.5 | 1.0 | 52 47 1 | Cl 72%, Rb 16% |
| 93.5 | 106.9 | A | 3.32 | 0.2 | 28 35 37 | Cl 65%, Rb 19% |
| 94.1 | 106.2 | A | 7.11 | 0.3 | 22 1 77 | Cl 74% |
| 95.9 | 104.3 | A | 9.19 | 0.4 | 7 24 69 | Cl 67% |
| 96.2 | 103.9 | A | 18.7 | 0.9 | 35 62 3 | Cl 72% |
| 96.9 | 103.2 | A | 10.5 | 0.5 | 4 95 1 | Cl 73% |
| 97.3 | 102.8 | A | 5.49 | 0.3 | 99 0 1 | Cl 61%, Cd 21% |
| 97.9 | 102.1 | A | 1.32 | 0.1 | 57 2 41 | Cl 79% |
| 99.7 | 100.3 | A | 16.8 | 0.8 | 3 86 12 | Cl 75% |
| 100.2 | 99.8 | A | 9.71 | 0.4 | 55 44 1 | Cl 67%, Cd 16% |
| 101.7 | 98.4 | A | 6.83 | 0.3 | 1 41 58 | Cl 70% |
| 102.5 | 97.5 | A | 25.8 | 1.2 | 0 14 86 | Cl 76% |
| 103.1 | 97.0 | A | 54.0 | 2.5 | 66 11 24 | Cl 72% |
| 104.1 | 96.1 | A | 51.2 | 2.3 | 21 75 4 | Cl 67% |
| 104.3 | 95.9 | A | 23.1 | 1.1 | 0 95 4 | Cl 74%, Rb 15% |
| 105.8 | 94.5 | A | 19.2 | 0.9 | 86 10 3 | Cl 61% |
| 105.9 | 94.4 | A | 5.31 | 0.2 | 20 35 45 | Cl 71% |
| 106.4 | 93.9 | A | 6.47 | 0.3 | 63 1 36 | Cl 67%, Rb 16% |
| 107.7 | 92.9 | A | 5.16 | 0.2 | 0 95 5 | Cl 71% |
| 108.1 | 92.5 | A | 2.84 | 0.1 | 18 56 26 | Cl 73%, Rb 15% |
| 108.9 | 91.8 | A | 7.93 | 0.4 | 10 66 24 | Cl 69% |
| 109.4 | 91.4 | A | 4.00 | 0.2 | 89 10 1 | Cl 72% |
| 110.2 | 90.8 | A | 13.8 | 0.6 | 0 91 9 | Cl 80% |
| 112.1 | 89.2 | A | 5.79 | 0.3 | 80 19 1 | Cl 73% |
| 112.2 | 89.1 | A | 9.69 | 0.4 | 1 76 23 | Cl 70% |
| 113.0 | 88.5 | A | 8.03 | 0.4 | 56 6 38 | Cl 66%, Cd 16% |
| 113.2 | 88.3 | A | 0.925 | 0.0 | 31 68 0 | Cl 80% |
| 113.7 | 88.0 | A | 37.0 | 1.7 | 5 89 5 | Cl 74% |
| 115.0 | 86.9 | A | 10.8 | 0.5 | 1 98 0 | Cl 61%, Sr 27% |
| 115.6 | 86.5 | A | 5.05 | 0.2 | 54 12 33 | Cl 76% |
| 116.7 | 85.7 | A | 22.7 | 1.0 | 4 80 16 | Cl 75% |
| 117.0 | 85.5 | A | 6.13 | 0.3 | 27 68 5 | Cl 85% |
| 118.7 | 84.2 | A | 10.5 | 0.5 | 2 65 33 | Cl 81% |
| 120.9 | 82.7 | A | 8.74 | 0.4 | 0 100 0 | Cl 77% |
| 121.2 | 82.5 | A | 2.10 | 0.1 | 69 28 3 | Cl 71% |
| 122.0 | 81.9 | A | 5.73 | 0.3 | 18 82 0 | Cl 91% |
| 123.2 | 81.2 | A | 4.73 | 0.2 | 19 73 8 | Cl 80% |
| 123.4 | 81.1 | A | 2.99 | 0.1 | 39 18 43 | Cl 90% |
| 125.2 | 79.9 | A | 0.432 | 0.0 | 77 21 2 | Cl 84% |
| 126.9 | 78.8 | A | 2.41 | 0.1 | 9 76 15 | Cl 88% |
| 128.2 | 78.0 | A | 2.86 | 0.1 | 5 28 67 | Cl 82% |
| 128.8 | 77.6 | A | 0.567 | 0.0 | 19 74 8 | Cl 87% |
| 129.6 | 77.1 | A | 2.64 | 0.1 | 1 92 7 | Cl 88% |
| 130.1 | 76.9 | A | 14.2 | 0.6 | 0 100 0 | Cl 65%, Ca 23% |
| 132.6 | 75.4 | A | 8.34 | 0.4 | 0 99 1 | Cl 79% |
| 133.3 | 75.0 | A | 1.22 | 0.1 | 1 31 68 | Cl 68%, Ca 19% |
| 135.8 | 73.6 | A | 1.84 | 0.1 | 30 2 68 | Cl 80%, Cd 17% |
| 137.0 | 73.0 | A | 5.64 | 0.3 | 72 4 24 | Cl 50%, Sr 24%, Cd 16% |
| 138.0 | 72.5 | A | 8.99 | 0.4 | 18 16 65 | Cl 54%, Cd 41% |
| 139.5 | 71.7 | A | 2.86 | 0.1 | 38 61 1 | Cl 59%, Sr 18% |
| 146.8 | 68.1 | A | 3.51 | 0.2 | 83 12 5 | Cl 43%, Sr 28%, Cd 23% |
| 149.1 | 67.1 | A | 0.178 | 0.0 | 19 2 79 | Cl 98% |
| 151.8 | 65.9 | A | 0.221 | 0.0 | 87 11 2 | Cl 43%, Ca 42% |
| 155.1 | 64.5 | A | 0.200 | 0.0 | 84 3 13 | Sr 37%, Cd 31%, Cl 25% |
| 163.7 | 61.1 | A | 3.06 | 0.1 | 8 21 71 | Cl 79%; stretches Cd–Cl |
| 165.3 | 60.5 | A | 5.85 | 0.3 | 8 36 56 | Cl 42%, Sr 30%, Cd 26% |
| 169.9 | 58.9 | A | 5.10 | 0.2 | 76 7 17 | Cl 52%, Ca 27%, Cd 16%; stretches Cd–Cl |
| 175.8 | 56.9 | A | 2.73 | 0.1 | 75 0 25 | Cl 55%, Sr 36% |
| 185.9 | 53.8 | A | 2.52 | 0.1 | 3 2 95 | Ca 37%, Cl 36%, Cd 26%; stretches Cd–Cl |
| 187.0 | 53.5 | A | 0.879 | 0.0 | 12 66 22 | Cl 73%; stretches Cd–Cl |
| 187.5 | 53.3 | A | 3.73 | 0.2 | 19 0 80 | Sr 36%, Cl 32%, Ca 26% |
| 189.3 | 52.8 | A | 7.72 | 0.4 | 24 7 69 | Cl 46%, Sr 39% |
| 192.4 | 52.0 | A | 7.62 | 0.3 | 19 2 79 | Cl 51%, Sr 30%, Ca 18% |
| 197.2 | 50.7 | A | 0.592 | 0.0 | 2 43 55 | Cl 64%, Ca 27%; stretches Cd–Cl and Ca–Cl |
| 198.2 | 50.4 | A | 1.12 | 0.1 | 8 3 88 | Cl 82%; stretches Cd–Cl |
| 199.3 | 50.2 | A | 7.90 | 0.4 | 2 0 97 | Cl 80%; stretches Cd–Cl |
| 203.9 | 49.0 | A | 12.8 | 0.6 | 69 1 30 | Cl 46%, Ca 33%, Sr 20% |
| 207.0 | 48.3 | A | 8.12 | 0.4 | 86 2 12 | Cl 40%, Sr 37%, Ca 23% |
| 210.7 | 47.5 | A | 19.2 | 0.9 | 97 2 1 | Cl 83%; stretches Cd–Cl |
| 214.1 | 46.7 | A | 12.2 | 0.6 | 91 1 8 | Cl 89%; stretches Cd–Cl |
| 214.5 | 46.6 | A | 8.24 | 0.4 | 100 0 0 | Cl 92%; stretches Ca–Cl |
| 218.8 | 45.7 | A | 15.4 | 0.7 | 32 0 68 | Cl 81%; stretches Cd–Cl and Ca–Cl |
| 225.8 | 44.3 | A | 13.5 | 0.6 | 8 92 0 | Cl 64%, Ca 35%; stretches Ca–Cl |
| 229.1 | 43.7 | A | 4.94 | 0.2 | 9 91 0 | Cl 79% |
| 232.3 | 43.1 | A | 9.30 | 0.4 | 1 98 1 | Cl 83% |
| 234.4 | 42.7 | A | 25.5 | 1.2 | 0 11 89 | Cl 84%; stretches Cd–Cl |
| 235.5 | 42.5 | A | 12.2 | 0.6 | 0 82 17 | Cl 87% |
| 237.2 | 42.2 | A | 14.1 | 0.6 | 7 0 93 | Ca 71%, Cl 26%; stretches Ca–Cl |
| 239.0 | 41.8 | A | 28.7 | 1.3 | 0 86 14 | Cl 71%, Ca 22%; stretches Ca–Cl |
| 247.5 | 40.4 | A | 168 | 7.7 | 1 39 60 | Cl 77%; stretches Ca–Cl |
| 248.0 | 40.3 | A | 45.2 | 2.1 | 1 97 2 | Cl 82%; stretches Cd–Cl |
| 250.4 | 39.9 | A | 122 | 5.6 | 2 63 35 | Cl 72%, Ca 21%; stretches Ca–Cl |
| 251.9 | 39.7 | A | 42.8 | 2.0 | 61 39 1 | Cl 84%; stretches Cd–Cl |
| 253.9 | 39.4 | A | 52.4 | 2.4 | 82 6 12 | Cl 78% |
| 255.1 | 39.2 | A | 26.3 | 1.2 | 97 0 3 | Cl 81%, Sr 15% |
| 255.9 | 39.1 | A | 55.2 | 2.5 | 76 3 22 | Cl 62%, Ca 35%; stretches Ca–Cl |
| 256.5 | 39.0 | A | 33.0 | 1.5 | 22 54 24 | Cl 76%, Ca 15%; stretches Ca–Cl and Cd–Cl |
| 257.3 | 38.9 | A | 49.6 | 2.3 | 31 1 68 | Cl 78%; stretches Ca–Cl |
| 259.1 | 38.6 | A | 113 | 5.1 | 88 12 0 | Cl 65%, Ca 33%; stretches Ca–Cl |
| 262.4 | 38.1 | A | 64.2 | 2.9 | 8 90 2 | Cl 81% |
| 264.4 | 37.8 | A | 56.5 | 2.6 | 88 0 12 | Cl 71%, Ca 23%; stretches Ca–Cl |
| 267.3 | 37.4 | A | 24.4 | 1.1 | 59 40 1 | Cl 86%; stretches Cd–Cl and Ca–Cl |
| 269.7 | 37.1 | A | 57.0 | 2.6 | 9 61 30 | Cl 74%, Ca 21%; stretches Ca–Cl |
| 271.0 | 36.9 | A | 30.3 | 1.4 | 0 2 98 | Cl 88%; stretches Cd–Cl |
| 273.9 | 36.5 | A | 30.0 | 1.4 | 66 33 1 | Cl 70%, Ca 25%; stretches Ca–Cl |
| 275.4 | 36.3 | A | 31.4 | 1.4 | 0 28 72 | Cl 68%, Ca 29%; stretches Ca–Cl |
| 278.7 | 35.9 | A | 3.63 | 0.2 | 30 36 34 | Cl 86%; stretches Cd–Cl and Ca–Cl |
| 282.5 | 35.4 | A | 1.92 | 0.1 | 28 59 13 | Cl 88%; stretches Cd–Cl |
| 284.1 | 35.2 | A | 20.1 | 0.9 | 51 7 43 | Cl 66%, Ca 30%; stretches Ca–Cl |
| 288.7 | 34.6 | A | 8.75 | 0.4 | 22 78 0 | Cl 77%, Ca 21%; stretches Ca–Cl and Cd–Cl |
| 290.6 | 34.4 | A | 68.9 | 3.1 | 0 0 100 | Cl 56%, Ca 43%; stretches Ca–Cl |

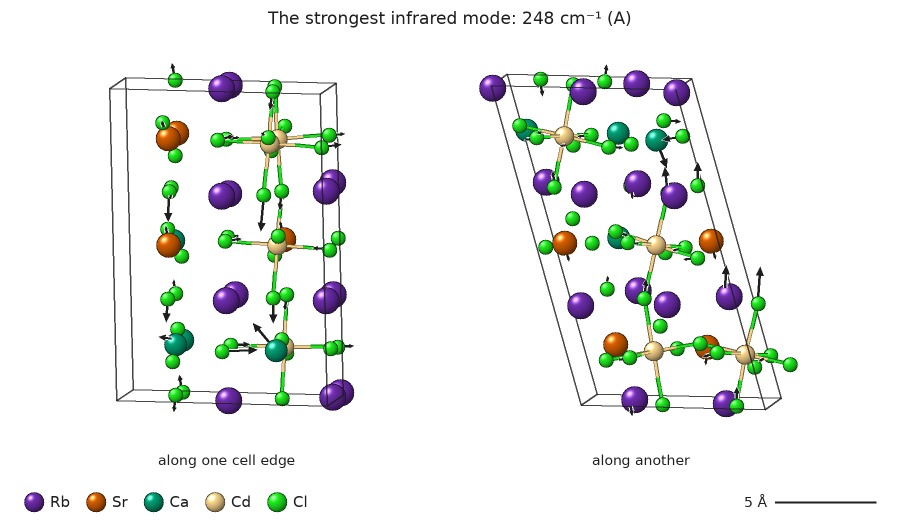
The strongest infrared mode of ordering F4-1518 (P1), at 248 cm⁻¹ (A). Its kinetic energy and motion: Cl 77%; stretches Ca–Cl. The arrows give the atoms' displacements, much enlarged and seen along two edges of the cell. Those under 15% of the largest are left out.

#### The spectrum

A line's oscillator tensor is S(αβ) = 4π(e²/4πε₀) p(α) p(β)/V, with e²/4πε₀ = 14.400 eV Å and V = 1795.04 Å³, times 521.47² to put it in cm⁻². With ε∞, from the permittivity's run, in the last row:

| cm⁻¹ | S xx | yy | zz | yz | xz | xy |
| --- | --- | --- | --- | --- | --- | --- |
| 14.5 | 186 | 12 | 2 | -5 | 21 | -48 |
| 16.7 | 47 | 5 | 23 | 11 | 33 | 15 |
| 17.9 | 9 | 1 | 164 | 13 | -39 | -3 |
| 20.3 | 96 | 0 | 43 | -1 | 64 | -1 |
| 20.9 | 1 | 11 | 21 | -15 | 4 | -3 |
| 22.2 | 238 | 35 | 0 | 3 | -8 | -91 |
| 26.0 | 11 | 4 | 8 | 6 | 10 | 7 |
| 27.3 | 4 | 1 | 90 | -8 | -18 | 2 |
| 28.0 | 90 | 6 | 1 | -2 | 7 | -24 |
| 30.3 | 178 | 5 | 87 | -22 | 125 | -31 |
| 32.5 | 3 | 4 | 75 | 18 | -15 | -4 |
| 33.0 | 36 | 8 | 34 | -16 | -35 | 16 |
| 34.1 | 0 | 22 | 219 | -70 | 7 | -2 |
| 35.3 | 20 | 5 | 33 | -13 | -26 | 10 |
| 36.8 | 81 | 11 | 127 | 38 | -102 | -30 |
| 37.5 | 41 | 13 | 26 | -18 | -33 | 23 |
| 37.7 | 206 | 0 | 194 | 6 | 200 | 7 |
| 38.9 | 429 | 1 | 612 | 30 | 512 | 25 |
| 39.6 | 21 | 22 | 625 | -116 | 115 | -21 |
| 40.6 | 42 | 3 | 82 | 14 | -59 | -10 |
| 42.0 | 6 | 1 | 290 | 13 | -42 | -2 |
| 43.7 | 30 | 37 | 124 | 68 | -61 | -33 |
| 44.3 | 0 | 0 | 33 | 2 | -3 | 0 |
| 44.5 | 384 | 100 | 48 | 69 | -136 | -196 |
| 45.7 | 0 | 3 | 48 | 11 | 5 | 1 |
| 47.7 | 5 | 0 | 113 | -2 | -25 | 0 |
| 48.6 | 14 | 4 | 17 | 8 | -15 | -7 |
| 48.7 | 26 | 1 | 82 | 10 | 46 | 6 |
| 49.2 | 24 | 32 | 53 | 41 | 36 | 27 |
| 50.2 | 182 | 3 | 3 | -3 | -22 | 22 |
| 50.4 | 33 | 3 | 2 | 3 | -8 | -11 |
| 50.6 | 297 | 1 | 105 | 8 | -176 | -14 |
| 51.7 | 27 | 9 | 129 | 34 | 59 | 16 |
| 52.6 | 90 | 2 | 10 | -4 | 31 | -13 |
| 53.2 | 114 | 7 | 450 | 55 | -226 | -28 |
| 54.6 | 254 | 2 | 120 | -15 | -175 | 22 |
| 55.4 | 43 | 11 | 53 | 24 | 47 | 21 |
| 56.9 | 182 | 3 | 35 | -10 | 80 | -23 |
| 57.8 | 3 | 24 | 356 | 92 | 33 | 9 |
| 58.1 | 7 | 20 | 407 | -90 | 52 | -12 |
| 59.0 | 274 | 27 | 316 | 91 | 294 | 85 |
| 59.3 | 916 | 1 | 19 | -4 | 133 | -27 |
| 59.8 | 229 | 2 | 73 | -13 | -129 | 22 |
| 60.3 | 561 | 1 | 202 | -14 | -336 | 24 |
| 62.2 | 858 | 1 | 105 | -12 | 300 | -34 |
| 62.4 | 198 | 57 | 4 | 16 | 30 | 106 |
| 63.6 | 21 | 75 | 859 | 254 | -133 | -39 |
| 63.8 | 182 | 57 | 56 | -57 | 101 | -102 |
| 64.5 | 2 | 10 | 0 | 2 | -1 | -4 |
| 64.8 | 15 | 24 | 455 | -105 | 84 | -19 |
| 65.8 | 5 | 0 | 1 | 0 | 2 | 0 |
| 67.1 | 2 | 4 | 90 | 18 | 14 | 3 |
| 70.0 | 199 | 3 | 0 | 0 | -3 | 24 |
| 70.9 | 62 | 32 | 8 | -16 | -22 | 44 |
| 71.5 | 387 | 57 | 142 | -90 | 235 | -149 |
| 72.3 | 96 | 8 | 109 | 30 | 102 | 29 |
| 73.5 | 933 | 112 | 49 | -74 | 214 | -324 |
| 74.3 | 3005 | 46 | 53 | 49 | 399 | 371 |
| 75.0 | 268 | 25 | 21 | -23 | 74 | -81 |
| 75.6 | 55 | 78 | 1 | -9 | -8 | 65 |
| 76.4 | 750 | 71 | 282 | -142 | -460 | 231 |
| 76.9 | 68 | 27 | 8 | -15 | 24 | -43 |
| 79.1 | 536 | 27 | 2319 | -248 | -1114 | 119 |
| 79.6 | 397 | 2 | 1308 | -51 | 721 | -28 |
| 80.3 | 55 | 33 | 31 | -32 | -41 | 43 |
| 82.0 | 181 | 489 | 450 | 469 | -285 | -297 |
| 82.9 | 78 | 145 | 1075 | -394 | -290 | 106 |
| 83.9 | 424 | 34 | 418 | -120 | 421 | -121 |
| 84.6 | 62 | 246 | 227 | 236 | 118 | 123 |
| 85.1 | 12 | 54 | 1455 | -282 | -130 | 25 |
| 87.1 | 50 | 56 | 219 | -111 | 104 | -53 |
| 89.0 | 290 | 24 | 1864 | -209 | -735 | 83 |
| 89.4 | 102 | 180 | 329 | -243 | -183 | 136 |
| 90.5 | 276 | 23 | 1362 | 175 | 613 | 79 |
| 90.9 | 147 | 1 | 9 | 3 | 36 | 14 |
| 92.3 | 0 | 1 | 150 | 11 | -1 | 0 |
| 92.8 | 1314 | 1193 | 28 | 181 | 190 | 1252 |
| 93.5 | 105 | 131 | 137 | 134 | 120 | 117 |
| 94.1 | 179 | 8 | 612 | 69 | 331 | 38 |
| 95.9 | 77 | 249 | 708 | -420 | -233 | 138 |
| 96.2 | 730 | 1299 | 71 | 303 | 227 | 974 |
| 96.9 | 53 | 1124 | 10 | 105 | -23 | -243 |
| 97.3 | 609 | 1 | 8 | 3 | 69 | 28 |
| 97.9 | 85 | 2 | 61 | -12 | 72 | -14 |
| 99.7 | 49 | 1619 | 223 | -600 | 105 | -282 |
| 100.2 | 604 | 477 | 11 | 73 | 82 | 537 |
| 101.7 | 5 | 318 | 445 | 376 | -47 | -40 |
| 102.5 | 2 | 404 | 2496 | -1004 | 65 | -26 |
| 103.1 | 3986 | 650 | 1437 | 966 | -2393 | -1610 |
| 104.1 | 1181 | 4323 | 254 | -1049 | 548 | -2260 |
| 104.3 | 12 | 2475 | 106 | 513 | 36 | 174 |
| 105.8 | 1866 | 225 | 69 | -124 | -358 | 648 |
| 105.9 | 119 | 210 | 267 | -237 | -179 | 159 |
| 106.4 | 461 | 5 | 262 | -36 | 348 | -48 |
| 107.7 | 1 | 550 | 30 | -129 | -5 | 23 |
| 108.1 | 57 | 180 | 82 | 122 | -68 | -101 |
| 108.9 | 92 | 588 | 212 | 353 | -140 | -233 |
| 109.4 | 401 | 46 | 4 | 13 | -40 | -135 |
| 110.2 | 2 | 1407 | 144 | -450 | 16 | -49 |
| 112.1 | 518 | 125 | 8 | 32 | 65 | 254 |
| 112.2 | 9 | 831 | 250 | -456 | -47 | 86 |
| 113.0 | 505 | 54 | 344 | 136 | 417 | 165 |
| 113.2 | 33 | 71 | 0 | 4 | 3 | 48 |
| 113.7 | 229 | 3720 | 214 | 892 | 221 | 923 |
| 115.0 | 17 | 1195 | 6 | -85 | -10 | 144 |
| 115.6 | 309 | 70 | 188 | -115 | 241 | -147 |
| 116.7 | 102 | 2031 | 418 | 922 | 206 | 455 |
| 117.0 | 186 | 472 | 32 | 123 | -77 | -296 |
| 118.7 | 23 | 765 | 394 | -549 | -95 | 132 |
| 120.9 | 1 | 982 | 0 | -14 | 0 | -22 |
| 121.2 | 163 | 66 | 6 | -21 | 32 | -104 |
| 122.0 | 117 | 527 | 0 | 9 | -4 | -249 |
| 123.2 | 99 | 389 | 44 | 131 | -66 | -196 |
| 123.4 | 132 | 59 | 145 | 93 | 139 | 88 |
| 125.2 | 37 | 10 | 1 | 3 | 6 | 20 |
| 126.9 | 24 | 207 | 40 | 91 | -31 | -70 |
| 128.2 | 16 | 91 | 215 | 140 | -59 | -38 |
| 128.8 | 12 | 47 | 5 | 15 | -8 | -24 |
| 129.6 | 2 | 273 | 21 | -77 | -7 | 25 |
| 130.1 | 0 | 1588 | 7 | -107 | -1 | 21 |
| 132.6 | 2 | 928 | 7 | 81 | -4 | -44 |
| 133.3 | 1 | 42 | 93 | -63 | -10 | 7 |
| 135.8 | 62 | 4 | 141 | 24 | 93 | 16 |
| 137.0 | 459 | 23 | 152 | 59 | 264 | 102 |
| 138.0 | 185 | 166 | 660 | 331 | -350 | -175 |
| 139.5 | 123 | 194 | 4 | 28 | -22 | -155 |
| 146.8 | 329 | 47 | 18 | 29 | -78 | -125 |
| 149.1 | 4 | 0 | 16 | 3 | 8 | 1 |
| 151.8 | 22 | 3 | 0 | -1 | 3 | -8 |
| 155.1 | 19 | 1 | 3 | -2 | -7 | 4 |
| 163.7 | 27 | 73 | 244 | 133 | -82 | -45 |
| 165.3 | 50 | 236 | 372 | 296 | -137 | -109 |
| 169.9 | 437 | 40 | 97 | -62 | 206 | -132 |
| 175.8 | 229 | 1 | 77 | -8 | 133 | -13 |
| 185.9 | 9 | 5 | 269 | 38 | 50 | 7 |
| 187.0 | 11 | 65 | 22 | 38 | -16 | -27 |
| 187.5 | 81 | 2 | 337 | 25 | -165 | -12 |
| 189.3 | 206 | 63 | 599 | -194 | -352 | 114 |
| 192.4 | 164 | 13 | 679 | -94 | 334 | -46 |
| 197.2 | 1 | 28 | 37 | -32 | -7 | 6 |
| 198.2 | 11 | 4 | 111 | -21 | -34 | 6 |
| 199.3 | 22 | 2 | 864 | -38 | -138 | 6 |
| 203.9 | 1000 | 13 | 430 | 74 | 656 | 112 |
| 207.0 | 785 | 21 | 107 | -47 | -290 | 129 |
| 210.7 | 2101 | 38 | 23 | 30 | 218 | 284 |
| 214.1 | 1247 | 17 | 103 | -42 | 359 | -145 |
| 214.5 | 925 | 0 | 1 | -1 | -33 | 19 |
| 218.8 | 558 | 0 | 1174 | -13 | -810 | 9 |
| 225.8 | 119 | 1398 | 6 | -88 | 26 | -407 |
| 229.1 | 50 | 506 | 0 | 2 | 1 | 159 |
| 232.3 | 9 | 1022 | 14 | 122 | -12 | -98 |
| 234.4 | 9 | 307 | 2556 | -886 | -151 | 52 |
| 235.5 | 4 | 1131 | 240 | 521 | 33 | 71 |
| 237.2 | 109 | 0 | 1478 | -2 | 402 | -1 |
| 239.0 | 1 | 2771 | 457 | 1126 | 19 | 46 |
| 247.5 | 209 | 7392 | 11286 | -9134 | -1536 | 1243 |
| 248.0 | 32 | 4945 | 104 | 718 | -57 | -396 |
| 250.4 | 336 | 8588 | 4750 | 6387 | 1264 | 1700 |
| 251.9 | 2914 | 1873 | 25 | 218 | -272 | -2337 |
| 253.9 | 4844 | 362 | 691 | 500 | 1829 | 1325 |
| 255.1 | 2863 | 14 | 78 | 33 | -472 | -198 |
| 255.9 | 4700 | 170 | 1345 | -478 | 2514 | -893 |
| 256.5 | 812 | 2013 | 881 | -1332 | -846 | 1279 |
| 257.3 | 1704 | 82 | 3795 | 556 | -2543 | -373 |
| 259.1 | 11139 | 1495 | 41 | 247 | -674 | -4081 |
| 262.4 | 596 | 6465 | 159 | 1014 | 308 | 1963 |
| 264.4 | 5569 | 17 | 767 | -114 | -2067 | 306 |
| 267.3 | 1633 | 1099 | 17 | -135 | -165 | 1340 |
| 269.7 | 587 | 3903 | 1921 | 2738 | 1062 | 1514 |
| 271.0 | 7 | 55 | 3350 | 428 | 154 | 20 |
| 273.9 | 2231 | 1120 | 19 | -145 | 204 | -1581 |
| 275.4 | 13 | 988 | 2526 | -1580 | 182 | -114 |
| 278.7 | 122 | 149 | 138 | -143 | -130 | 135 |
| 282.5 | 60 | 128 | 29 | 61 | -41 | -87 |
| 284.1 | 1144 | 148 | 968 | -379 | 1053 | -412 |
| 288.7 | 215 | 768 | 1 | 26 | -14 | -406 |
| 290.6 | 9 | 26 | 7710 | -446 | -270 | 16 |
| ε∞ | 2.655 | 2.668 | 2.656 | 0.000 | -0.002 | 0.001 |

Each line is a damped oscillator, which adds S/(ω₀² − ω² − iγω) to ε∞. A harmonic calculation gives no γ, so for drawing and tabulating the curves it is set to 3 cm⁻¹ plus 2% of ω₀, which is a setting and not a result. The peaks' heights rest on that, and their areas don't. With the complex index N = √ε, the reflectivity at normal incidence is |(N − 1)/(N + 1)|² and the absorption coefficient is 4πω Im N, with ω in cm⁻¹. Where a line is strong enough for its longitudinal frequency to lie well above it compared with the damping, the real part of the permittivity along its polarisation is negative over much of the range between the two, so light of that polarisation is strongly reflected there (a reststrahlen band), with a peak reflectivity that depends on the assumed damping. The permittivity has off-diagonal entries, which mix the polarisations, so these curves from its diagonal are approximate.

| cm⁻¹ | ε xx (real, imaginary) | ε yy (real, imaginary) | ε zz (real, imaginary) | Reflectivity along x, y, z (%) | Mean absorption (cm⁻¹) |
| --- | --- | --- | --- | --- | --- |
| 4 | 10.76, 0.13 | 6.92, 0.02 | 10.15, 0.07 | 28.4 20.2 27.3 | 0.560 |
| 8 | 11.26, 0.37 | 6.97, 0.04 | 10.40, 0.17 | 29.3 20.3 27.7 | 3.01 |
| 12 | 12.57, 1.58 | 7.10, 0.14 | 10.96, 0.42 | 31.6 20.7 28.8 | 15.7 |
| 16 | 9.51, 3.41 | 6.97, 0.31 | 11.97, 1.96 | 27.9 20.3 30.8 | 59.3 |
| 20 | 10.36, 3.39 | 7.15, 0.40 | 9.36, 2.29 | 29.2 20.8 26.6 | 81.0 |
| 24 | 7.87, 2.41 | 6.74, 0.36 | 10.40, 1.10 | 23.9 19.7 27.9 | 66.9 |
| 28 | 9.51, 2.40 | 6.97, 0.27 | 11.29, 2.07 | 27.0 20.3 29.8 | 87.2 |
| 32 | 9.13, 2.21 | 7.19, 0.35 | 12.54, 3.37 | 26.1 20.9 32.4 | 121 |
| 36 | 11.08, 3.37 | 7.18, 0.45 | 12.97, 5.83 | 30.3 20.9 34.7 | 207 |
| 40 | 7.61, 4.36 | 7.30, 0.50 | 6.26, 10.21 | 26.1 21.2 36.5 | 426 |
| 44 | 9.00, 3.76 | 7.33, 0.98 | 5.29, 4.51 | 27.4 21.5 23.3 | 314 |
| 48 | 9.98, 3.03 | 7.22, 0.53 | 7.51, 3.48 | 28.3 21.0 24.6 | 239 |
| 52 | 9.68, 4.55 | 7.47, 0.44 | 8.56, 4.58 | 29.4 21.6 27.8 | 338 |
| 56 | 11.04, 5.35 | 7.89, 0.52 | 8.67, 4.97 | 32.0 22.6 28.6 | 396 |
| 60 | 8.16, 10.68 | 8.15, 0.71 | 6.50, 6.12 | 37.4 23.3 28.2 | 717 |
| 64 | 4.19, 6.02 | 8.16, 1.11 | 5.53, 6.66 | 26.9 23.4 28.9 | 723 |
| 68 | 8.67, 4.14 | 8.67, 0.74 | 5.85, 3.01 | 27.4 24.4 20.6 | 403 |
| 72 | 11.47, 10.42 | 9.37, 1.28 | 8.83, 3.38 | 38.4 26.0 26.7 | 659 |
| 76 | 0.19, 12.03 | 9.58, 1.65 | 12.08, 6.15 | 45.0 26.6 34.1 | 1133 |
| 80 | 0.35, 6.36 | 10.69, 2.14 | 7.04, 13.27 | 33.6 28.9 41.4 | 1360 |
| 84 | 2.20, 4.25 | 10.36, 3.05 | 3.97, 11.65 | 21.5 28.9 40.0 | 1284 |
| 88 | 4.81, 3.89 | 11.94, 2.96 | 2.86, 10.55 | 21.0 31.3 38.9 | 1203 |
| 92 | 5.51, 6.29 | 14.07, 5.92 | -0.96, 8.04 | 28.0 36.0 41.3 | 1578 |
| 96 | 4.69, 6.79 | 13.40, 10.00 | 0.29, 6.02 | 29.0 39.1 32.8 | 1736 |
| 100 | 5.75, 7.88 | 11.92, 12.36 | 3.04, 6.77 | 31.8 40.9 29.6 | 1891 |
| 104 | 0.29, 13.62 | 6.16, 19.29 | -2.91, 9.11 | 47.0 49.0 48.7 | 3369 |
| 108 | -4.35, 6.99 | 1.69, 11.78 | -2.84, 4.15 | 53.6 42.4 48.5 | 3054 |
| 112 | -2.63, 4.60 | 2.54, 12.97 | -1.33, 3.19 | 46.3 43.4 36.7 | 2742 |
| 116 | -2.50, 3.01 | -3.50, 12.64 | -1.12, 2.73 | 49.0 52.6 34.8 | 2964 |
| 120 | -1.39, 1.75 | -4.64, 7.55 | -1.02, 1.73 | 42.6 54.5 36.4 | 2601 |
| 124 | -0.80, 1.33 | -3.81, 4.53 | -0.16, 1.13 | 35.2 54.2 20.9 | 2129 |
| 128 | -0.02, 0.78 | -1.56, 4.05 | 0.47, 1.01 | 18.2 38.7 8.5 | 1564 |
| 132 | 0.78, 0.67 | -2.80, 4.03 | 1.00, 0.86 | 3.2 48.4 3.7 | 1501 |
| 136 | 1.23, 1.16 | -2.34, 1.90 | 1.33, 1.30 | 5.3 55.1 6.2 | 1496 |
| 140 | 0.86, 0.91 | -1.42, 1.20 | 0.74, 0.97 | 4.6 50.5 5.8 | 1298 |
| 144 | 1.33, 0.59 | -0.57, 0.67 | 1.21, 0.43 | 2.0 40.8 1.1 | 782 |
| 148 | 1.42, 0.60 | 0.10, 0.49 | 1.63, 0.32 | 2.2 15.8 1.8 | 507 |
| 152 | 1.70, 0.35 | 0.63, 0.36 | 1.96, 0.26 | 2.1 2.4 3.0 | 282 |
| 156 | 2.02, 0.27 | 1.08, 0.31 | 2.28, 0.26 | 3.2 0.6 4.3 | 214 |
| 160 | 2.32, 0.25 | 1.47, 0.32 | 2.61, 0.37 | 4.4 1.3 5.8 | 222 |
| 164 | 2.60, 0.34 | 1.72, 0.48 | 2.68, 0.73 | 5.7 2.5 6.7 | 347 |
| 168 | 2.78, 0.53 | 1.76, 0.37 | 2.51, 0.54 | 6.7 2.4 5.6 | 327 |
| 172 | 2.67, 0.54 | 2.01, 0.25 | 2.74, 0.37 | 6.3 3.1 6.3 | 263 |
| 176 | 2.80, 0.47 | 2.27, 0.20 | 3.02, 0.36 | 6.7 4.2 7.4 | 229 |
| 180 | 2.99, 0.32 | 2.51, 0.20 | 3.34, 0.40 | 7.3 5.2 8.8 | 199 |
| 184 | 3.30, 0.34 | 2.74, 0.22 | 3.71, 0.71 | 8.6 6.2 10.5 | 267 |
| 188 | 3.52, 0.52 | 2.91, 0.28 | 3.58, 1.27 | 9.6 6.9 11.1 | 432 |
| 192 | 3.63, 0.56 | 3.07, 0.25 | 3.20, 1.27 | 10.0 7.5 9.9 | 453 |
| 196 | 3.95, 0.55 | 3.29, 0.24 | 3.28, 1.03 | 11.2 8.4 9.5 | 399 |
| 200 | 4.45, 0.86 | 3.51, 0.25 | 3.16, 1.17 | 13.2 9.3 9.5 | 498 |
| 204 | 4.60, 1.67 | 3.77, 0.28 | 3.17, 0.90 | 15.0 10.3 8.9 | 602 |
| 208 | 4.34, 2.25 | 4.05, 0.33 | 3.41, 0.65 | 15.6 11.4 9.3 | 681 |
| 212 | 3.45, 2.81 | 4.37, 0.40 | 3.85, 0.63 | 15.6 12.6 10.9 | 856 |
| 216 | 2.47, 2.13 | 4.78, 0.51 | 4.23, 0.92 | 11.4 14.0 12.6 | 876 |
| 220 | 2.63, 1.24 | 5.33, 0.78 | 4.10, 1.15 | 8.0 16.0 12.5 | 755 |
| 224 | 3.19, 0.80 | 5.86, 1.47 | 4.50, 0.89 | 8.7 18.1 13.4 | 686 |
| 228 | 3.73, 0.70 | 5.84, 2.03 | 5.27, 1.14 | 10.6 18.9 16.1 | 802 |
| 232 | 4.31, 0.71 | 6.21, 2.58 | 6.01, 2.17 | 12.6 20.6 19.5 | 1081 |
| 236 | 4.97, 0.87 | 6.41, 3.40 | 5.39, 3.30 | 14.9 22.5 20.4 | 1507 |
| 240 | 5.78, 1.17 | 6.51, 4.16 | 5.49, 3.17 | 17.6 24.1 20.3 | 1683 |
| 244 | 6.95, 1.88 | 7.85, 5.97 | 6.78, 4.91 | 21.3 29.2 26.0 | 2298 |
| 248 | 8.42, 3.72 | 5.10, 10.94 | 3.93, 8.55 | 26.4 38.1 33.7 | 4310 |
| 252 | 8.61, 7.88 | -0.66, 9.11 | 0.54, 6.51 | 33.1 42.2 33.4 | 5469 |
| 256 | 4.29, 11.53 | -0.78, 6.02 | 0.14, 5.37 | 39.6 37.0 31.5 | 5864 |
| 260 | -1.17, 10.26 | -0.40, 5.57 | -0.56, 3.62 | 45.2 34.3 30.3 | 6077 |
| 264 | -2.75, 7.13 | -1.54, 5.09 | 0.46, 2.69 | 46.9 39.4 19.2 | 5746 |
| 268 | -3.25, 4.57 | -1.54, 4.15 | 1.17, 3.10 | 50.5 38.7 18.1 | 5464 |
| 272 | -2.51, 3.01 | -2.11, 3.29 | 0.28, 3.52 | 49.1 44.3 24.3 | 5474 |
| 276 | -2.16, 2.08 | -2.06, 2.17 | -0.20, 2.72 | 51.1 49.0 24.8 | 5093 |
| 280 | -1.44, 1.37 | -1.52, 1.28 | 0.20, 1.89 | 48.1 51.0 17.2 | 4171 |
| 284 | -1.03, 1.20 | -0.94, 0.93 | 0.87, 2.01 | 42.2 45.2 12.6 | 3588 |
| 288 | -0.81, 0.81 | -0.60, 0.82 | 1.01, 2.91 | 44.5 37.7 17.6 | 3500 |
| 292 | -0.45, 0.51 | -0.42, 0.56 | -0.84, 3.10 | 42.3 38.7 31.8 | 3579 |
| 296 | -0.11, 0.35 | -0.11, 0.36 | -1.12, 1.46 | 31.1 30.9 40.5 | 2724 |
| 300 | 0.17, 0.26 | 0.16, 0.26 | -0.57, 0.75 | 14.5 15.1 38.7 | 1770 |
| 304 | 0.39, 0.21 | 0.38, 0.21 | -0.13, 0.46 | 5.5 5.9 27.9 | 1112 |
| 308 | 0.57, 0.17 | 0.56, 0.17 | 0.19, 0.32 | 2.2 2.4 12.7 | 673 |
| 312 | 0.73, 0.14 | 0.71, 0.14 | 0.44, 0.24 | 0.8 0.9 4.5 | 445 |
| 316 | 0.86, 0.12 | 0.84, 0.12 | 0.63, 0.19 | 0.3 0.3 1.6 | 328 |
| 320 | 0.97, 0.11 | 0.95, 0.11 | 0.79, 0.15 | 0.1 0.1 0.5 | 259 |
| 324 | 1.07, 0.09 | 1.05, 0.09 | 0.93, 0.13 | 0.1 0.1 0.1 | 212 |
| 328 | 1.16, 0.08 | 1.14, 0.08 | 1.04, 0.11 | 0.2 0.1 0.1 | 179 |
| 332 | 1.24, 0.07 | 1.22, 0.07 | 1.14, 0.09 | 0.3 0.3 0.2 | 154 |
| 336 | 1.31, 0.07 | 1.29, 0.07 | 1.23, 0.08 | 0.5 0.4 0.3 | 134 |
| 340 | 1.38, 0.06 | 1.36, 0.06 | 1.30, 0.07 | 0.7 0.6 0.5 | 119 |
| 344 | 1.44, 0.05 | 1.41, 0.05 | 1.37, 0.07 | 0.8 0.8 0.6 | 106 |
| 348 | 1.49, 0.05 | 1.47, 0.05 | 1.43, 0.06 | 1.0 0.9 0.8 | 95.8 |
| 352 | 1.54, 0.05 | 1.52, 0.05 | 1.49, 0.05 | 1.2 1.1 1.0 | 87.0 |
| 356 | 1.59, 0.04 | 1.57, 0.04 | 1.54, 0.05 | 1.3 1.3 1.2 | 79.5 |
| 360 | 1.63, 0.04 | 1.61, 0.04 | 1.59, 0.04 | 1.5 1.4 1.3 | 73.1 |

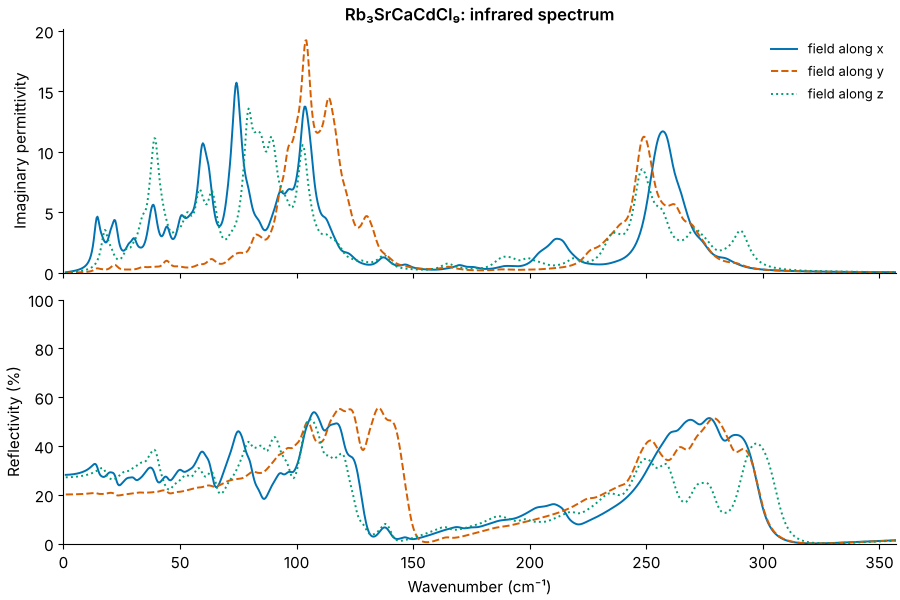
The imaginary permittivity (top) and the reflectivity at normal incidence (bottom) of ordering F4-1518 (P1), for light polarised along each Cartesian axis. Each line has an assumed width of 3 cm⁻¹ plus 2% of its frequency.

Without damping, the widest bands of negative permittivity are 284–298 cm⁻¹ along x; 276–287 cm⁻¹ along y; 291–306 cm⁻¹ along z.

#### Error bars

The whole strength is 2190 ± 204 km/mol per formula unit. Worked out again, it changes by 203.7 with the Born charges raised by the program's estimate of their error. With the field's response in HSE06 instead it is 2212 km/mol per formula unit, which the error bar leaves out.

The error bars are numerical, and rounded up. They leave out the functional's own error, which is usually the larger, and all effects of temperature.

### Ordering F4-916 (P1)

#### The lines

A vibration absorbs infrared light if it moves charge. Its dipole p is the sum over the atoms of the Born charge times the mass-weighted eigenvector over the root of the mass. The modes are from r²SCAN+rVV10 and the Born charges from r²SCAN, both in our DFT code. A line's strength, averaged over directions, is 974.88 |p|² in km/mol of cells, with p in e/√amu. For the strongest, at 256 cm⁻¹ (A), that is 974.88 × 0.58519 = 570.5 km/mol, or 142.6 for each of the cell's 4 formula units.

| cm⁻¹ | µm | Symmetry | Strength (km/mol per formula unit) | Share of all (%) | Share along x, y, z (%) | Kinetic energy and motion |
| --- | --- | --- | --- | --- | --- | --- |
| 12.7 | 784.8 | A | 1.70 | 0.1 | 66 0 33 | Rb 51%, Cl 47% |
| 13.5 | 742.0 | A | 0.474 | 0.0 | 90 4 7 | Cl 58%, Rb 40% |
| 16.5 | 604.6 | A | 3.01 | 0.1 | 99 0 1 | Rb 68%, Cl 30% |
| 17.5 | 573.0 | A | 0.244 | 0.0 | 4 9 87 | Rb 55%, Cl 39% |
| 20.8 | 480.3 | A | 0.506 | 0.0 | 3 1 96 | Rb 60%, Cl 37% |
| 22.3 | 449.3 | A | 1.52 | 0.1 | 46 0 54 | Cl 49%, Rb 43% |
| 22.8 | 438.3 | A | 1.50 | 0.1 | 0 3 97 | Rb 67%, Cl 30% |
| 24.8 | 403.4 | A | 0.302 | 0.0 | 65 0 35 | Rb 49%, Cl 45% |
| 27.7 | 361.2 | A | 0.362 | 0.0 | 94 0 6 | Rb 53%, Cl 40% |
| 28.8 | 347.6 | A | 1.49 | 0.1 | 1 0 99 | Rb 52%, Cl 37% |
| 30.1 | 332.7 | A | 0.401 | 0.0 | 35 2 62 | Rb 49%, Cl 41% |
| 30.9 | 323.1 | A | 4.81 | 0.2 | 54 1 45 | Rb 74%, Cl 23% |
| 31.5 | 317.4 | A | 6.93 | 0.3 | 3 0 96 | Rb 57%, Cl 34% |
| 32.4 | 308.2 | A | 2.34 | 0.1 | 5 0 95 | Rb 55%, Cl 29% |
| 33.6 | 297.4 | A | 7.34 | 0.3 | 0 0 100 | Rb 53%, Cl 42% |
| 34.6 | 288.6 | A | 2.28 | 0.1 | 77 0 23 | Rb 67%, Cl 25% |
| 35.7 | 279.8 | A | 3.24 | 0.1 | 94 1 6 | Rb 52%, Cl 43% |
| 36.3 | 275.4 | A | 0.497 | 0.0 | 38 0 62 | Rb 64%, Cl 31% |
| 37.5 | 266.7 | A | 2.92 | 0.1 | 78 0 22 | Rb 61%, Cl 32% |
| 39.7 | 252.2 | A | 0.610 | 0.0 | 0 0 100 | Rb 56%, Cl 31% |
| 40.9 | 244.7 | A | 1.85 | 0.1 | 7 1 91 | Rb 53%, Cl 39% |
| 42.0 | 238.1 | A | 1.78 | 0.1 | 26 9 64 | Rb 43%, Cl 42% |
| 42.3 | 236.6 | A | 0.565 | 0.0 | 67 33 0 | Rb 54%, Cl 32% |
| 43.6 | 229.5 | A | 2.76 | 0.1 | 0 0 100 | Cl 48%, Rb 41% |
| 44.9 | 222.5 | A | 0.237 | 0.0 | 6 21 73 | Rb 50%, Cl 36% |
| 45.4 | 220.2 | A | 0.602 | 0.0 | 91 0 9 | Cl 44%, Rb 41% |
| 46.2 | 216.4 | A | 3.00 | 0.1 | 15 0 85 | Rb 47%, Cl 39% |
| 48.0 | 208.4 | A | 5.22 | 0.2 | 24 0 76 | Rb 48%, Cl 43% |
| 48.4 | 206.5 | A | 1.12 | 0.1 | 0 0 100 | Rb 55%, Cl 37% |
| 48.7 | 205.2 | A | 13.2 | 0.6 | 97 0 3 | Rb 58%, Cl 36% |
| 49.1 | 203.6 | A | 0.358 | 0.0 | 73 9 18 | Rb 53%, Cl 36% |
| 49.9 | 200.6 | A | 0.736 | 0.0 | 52 42 6 | Rb 56%, Cl 36% |
| 51.1 | 195.7 | A | 8.43 | 0.4 | 94 1 5 | Rb 61%, Cl 25% |
| 52.0 | 192.3 | A | 2.98 | 0.1 | 52 0 48 | Cl 46%, Rb 36% |
| 52.4 | 190.7 | A | 0.376 | 0.0 | 1 60 39 | Rb 48%, Cl 41% |
| 53.2 | 187.8 | A | 1.40 | 0.1 | 64 6 30 | Rb 51%, Cl 26%, Cd 19% |
| 53.9 | 185.4 | A | 7.24 | 0.3 | 45 0 55 | Rb 49%, Cl 34% |
| 54.6 | 183.0 | A | 0.974 | 0.0 | 17 7 76 | Rb 49%, Cl 37% |
| 55.0 | 181.7 | A | 2.07 | 0.1 | 55 4 41 | Rb 37%, Cl 36% |
| 56.0 | 178.7 | A | 1.19 | 0.1 | 26 1 73 | Cl 47%, Rb 42% |
| 56.5 | 176.9 | A | 5.92 | 0.3 | 15 1 84 | Cl 45%, Rb 33% |
| 57.6 | 173.5 | A | 4.28 | 0.2 | 74 0 26 | Cl 43%, Rb 35% |
| 58.0 | 172.3 | A | 8.58 | 0.4 | 2 0 98 | Cl 54%, Rb 34% |
| 58.2 | 171.8 | A | 0.395 | 0.0 | 40 13 47 | Rb 48%, Cl 38% |
| 58.8 | 170.1 | A | 4.19 | 0.2 | 84 13 3 | Rb 37%, Cl 34%, Sr 17% |
| 59.0 | 169.5 | A | 5.57 | 0.3 | 98 2 0 | Cl 51%, Rb 31% |
| 60.7 | 164.9 | A | 2.15 | 0.1 | 72 0 27 | Cl 48%, Rb 42% |
| 60.7 | 164.7 | A | 0.939 | 0.0 | 4 17 79 | Rb 46%, Cl 44% |
| 61.5 | 162.6 | A | 0.419 | 0.0 | 0 45 55 | Rb 40%, Cl 34% |
| 62.2 | 160.7 | A | 8.09 | 0.4 | 28 1 71 | Cl 43%, Rb 39% |
| 63.0 | 158.6 | A | 5.45 | 0.2 | 88 1 11 | Cl 46%, Rb 39% |
| 65.6 | 152.5 | A | 1.64 | 0.1 | 86 5 9 | Cl 52%, Rb 35% |
| 67.0 | 149.3 | A | 12.9 | 0.6 | 98 2 0 | Cl 49%, Rb 26% |
| 68.1 | 146.9 | A | 1.29 | 0.1 | 19 3 78 | Cl 47%, Rb 37% |
| 69.4 | 144.2 | A | 1.11 | 0.1 | 89 7 4 | Cl 58%, Rb 32% |
| 71.0 | 140.9 | A | 5.06 | 0.2 | 87 2 11 | Cl 56%, Rb 31% |
| 71.8 | 139.2 | A | 0.669 | 0.0 | 9 70 22 | Cl 50%, Rb 32% |
| 72.8 | 137.3 | A | 2.01 | 0.1 | 42 55 3 | Rb 40%, Cl 32%, Cd 17% |
| 73.6 | 135.8 | A | 0.843 | 0.0 | 55 3 42 | Cl 68%, Rb 24% |
| 74.6 | 134.1 | A | 1.10 | 0.0 | 46 1 53 | Cl 57%, Rb 34% |
| 75.4 | 132.5 | A | 1.05 | 0.0 | 39 23 39 | Cl 62%, Rb 26% |
| 77.0 | 129.9 | A | 3.05 | 0.1 | 96 0 4 | Cl 82% |
| 77.6 | 128.9 | A | 25.8 | 1.2 | 29 1 70 | Cl 69% |
| 78.3 | 127.8 | A | 18.2 | 0.8 | 86 0 14 | Cl 79% |
| 79.7 | 125.5 | A | 2.05 | 0.1 | 45 1 53 | Cl 67% |
| 79.8 | 125.4 | A | 6.63 | 0.3 | 10 9 81 | Cl 65% |
| 81.7 | 122.4 | A | 7.70 | 0.4 | 97 3 0 | Cl 83% |
| 82.0 | 122.0 | A | 3.07 | 0.1 | 3 73 24 | Cl 72%, Rb 17% |
| 84.5 | 118.4 | A | 5.73 | 0.3 | 29 0 71 | Cl 69%, Rb 16% |
| 85.0 | 117.7 | A | 0.957 | 0.0 | 86 14 0 | Cl 61%, Rb 20%, Sr 15% |
| 86.1 | 116.1 | A | 9.77 | 0.4 | 30 1 70 | Cl 58%, Rb 31% |
| 87.2 | 114.7 | A | 8.13 | 0.4 | 55 7 38 | Cl 73% |
| 88.2 | 113.4 | A | 21.0 | 1.0 | 0 7 93 | Cl 76% |
| 88.5 | 112.9 | A | 8.96 | 0.4 | 85 8 7 | Cl 61%, Rb 18%, Cd 16% |
| 88.9 | 112.4 | A | 7.91 | 0.4 | 17 1 82 | Cl 67% |
| 89.6 | 111.6 | A | 6.16 | 0.3 | 46 23 30 | Cl 65%, Rb 26% |
| 91.6 | 109.1 | A | 8.56 | 0.4 | 81 10 9 | Cl 61%, Cd 22% |
| 93.0 | 107.5 | A | 17.5 | 0.8 | 10 0 89 | Cl 71% |
| 93.5 | 107.0 | A | 39.3 | 1.8 | 20 76 4 | Cl 74% |
| 94.2 | 106.1 | A | 7.14 | 0.3 | 45 1 54 | Cl 70%, Rb 22% |
| 94.4 | 105.9 | A | 5.18 | 0.2 | 3 90 6 | Cl 62%, Cd 21% |
| 95.9 | 104.3 | A | 14.4 | 0.7 | 93 1 6 | Cl 53%, Cd 26%, Rb 17% |
| 97.0 | 103.1 | A | 0.337 | 0.0 | 97 2 1 | Cl 75% |
| 97.5 | 102.6 | A | 22.0 | 1.0 | 1 1 98 | Cl 72% |
| 98.0 | 102.0 | A | 9.29 | 0.4 | 33 25 43 | Cl 70%, Rb 17% |
| 98.5 | 101.5 | A | 13.7 | 0.6 | 23 6 70 | Cl 76% |
| 99.6 | 100.4 | A | 4.28 | 0.2 | 37 24 40 | Cl 70%, Cd 16% |
| 100.5 | 99.5 | A | 53.8 | 2.4 | 9 87 4 | Cl 73% |
| 102.0 | 98.0 | A | 46.2 | 2.1 | 8 87 5 | Cl 68% |
| 102.8 | 97.3 | A | 2.53 | 0.1 | 40 19 41 | Cl 73% |
| 103.1 | 96.9 | A | 15.3 | 0.7 | 25 19 56 | Cl 73% |
| 104.2 | 96.0 | A | 4.57 | 0.2 | 3 53 45 | Cl 66%, Rb 16% |
| 105.2 | 95.0 | A | 9.81 | 0.4 | 0 89 10 | Cl 76% |
| 105.7 | 94.6 | A | 13.2 | 0.6 | 94 5 1 | Cl 69% |
| 106.1 | 94.2 | A | 17.5 | 0.8 | 21 70 10 | Cl 68% |
| 106.9 | 93.5 | A | 9.94 | 0.5 | 86 14 1 | Cl 74% |
| 107.7 | 92.9 | A | 25.3 | 1.2 | 7 92 1 | Cl 77% |
| 109.0 | 91.7 | A | 16.9 | 0.8 | 22 71 7 | Cl 64% |
| 109.7 | 91.1 | A | 1.18 | 0.1 | 64 24 11 | Cl 77% |
| 110.0 | 90.9 | A | 3.21 | 0.1 | 60 5 35 | Cl 67% |
| 111.1 | 90.0 | A | 29.6 | 1.3 | 0 99 1 | Cl 72% |
| 111.4 | 89.8 | A | 2.55 | 0.1 | 13 66 21 | Cl 79% |
| 112.1 | 89.2 | A | 32.5 | 1.5 | 11 88 1 | Cl 66%, Sr 19% |
| 113.2 | 88.4 | A | 5.55 | 0.3 | 1 84 15 | Cl 71%, Cd 17% |
| 113.6 | 88.0 | A | 2.51 | 0.1 | 14 84 2 | Cl 68%, Sr 19% |
| 114.9 | 87.0 | A | 21.0 | 1.0 | 18 81 2 | Cl 79% |
| 115.0 | 86.9 | A | 14.4 | 0.7 | 79 12 9 | Cl 75% |
| 116.8 | 85.6 | A | 8.00 | 0.4 | 43 6 51 | Cl 82% |
| 117.1 | 85.4 | A | 8.14 | 0.4 | 0 94 6 | Cl 76% |
| 119.0 | 84.0 | A | 0.0620 | 0.0 | 1 0 98 | Cl 47%, Sr 44% |
| 120.1 | 83.3 | A | 0.434 | 0.0 | 98 1 2 | Cl 84% |
| 120.2 | 83.2 | A | 4.42 | 0.2 | 26 39 36 | Cl 81% |
| 120.4 | 83.1 | A | 8.70 | 0.4 | 1 4 95 | Cl 84% |
| 121.8 | 82.1 | A | 7.05 | 0.3 | 16 10 74 | Cl 84% |
| 123.1 | 81.2 | A | 1.85 | 0.1 | 1 61 38 | Cl 84% |
| 124.4 | 80.4 | A | 1.37 | 0.1 | 35 58 7 | Cl 71% |
| 125.0 | 80.0 | A | 1.40 | 0.1 | 20 46 34 | Cl 83% |
| 126.4 | 79.1 | A | 1.98 | 0.1 | 30 29 42 | Cl 82% |
| 126.9 | 78.8 | A | 1.99 | 0.1 | 50 1 49 | Cl 82% |
| 127.9 | 78.2 | A | 1.92 | 0.1 | 48 0 52 | Cl 78% |
| 129.0 | 77.5 | A | 4.95 | 0.2 | 0 98 2 | Cl 84% |
| 129.8 | 77.0 | A | 5.57 | 0.3 | 0 80 20 | Cl 71% |
| 131.4 | 76.1 | A | 1.12 | 0.1 | 2 42 56 | Cl 71%, Cd 17% |
| 134.2 | 74.5 | A | 0.399 | 0.0 | 8 14 78 | Cl 94% |
| 138.0 | 72.5 | A | 5.87 | 0.3 | 3 8 89 | Cd 55%, Cl 42% |
| 147.6 | 67.7 | A | 1.90 | 0.1 | 86 0 14 | Cl 53%, Cd 25%, Ca 20% |
| 151.3 | 66.1 | A | 0.0849 | 0.0 | 94 4 2 | Cl 56%, Ca 41% |
| 152.3 | 65.7 | A | 0.137 | 0.0 | 64 8 28 | Cl 97% |
| 161.2 | 62.0 | A | 11.2 | 0.5 | 30 3 67 | Cl 41%, Sr 33%, Cd 23% |
| 162.4 | 61.6 | A | 10.6 | 0.5 | 34 0 65 | Cl 43%, Sr 33%, Cd 23% |
| 166.5 | 60.1 | A | 0.820 | 0.0 | 6 69 25 | Cl 66%; stretches Cd–Cl |
| 170.1 | 58.8 | A | 6.18 | 0.3 | 92 0 8 | Cl 52%, Ca 30%; stretches Cd–Cl |
| 171.5 | 58.3 | A | 2.37 | 0.1 | 17 82 1 | Cl 50%, Ca 34%; stretches Cd–Cl |
| 174.6 | 57.3 | A | 4.05 | 0.2 | 82 8 9 | Cl 52%, Sr 44% |
| 182.6 | 54.8 | A | 2.40 | 0.1 | 0 35 65 | Ca 40%, Cl 31%, Cd 24%; stretches Cd–Cl |
| 184.8 | 54.1 | A | 1.39 | 0.1 | 2 90 7 | Cl 37%, Ca 33%, Sr 21% |
| 188.9 | 52.9 | A | 2.67 | 0.1 | 86 14 0 | Cl 66%, Ca 23%; stretches Cd–Cl |
| 189.3 | 52.8 | A | 3.79 | 0.2 | 40 59 1 | Cl 38%, Sr 30%, Ca 27% |
| 190.0 | 52.6 | A | 6.07 | 0.3 | 41 30 29 | Sr 44%, Cl 38%, Ca 15% |
| 192.4 | 52.0 | A | 12.6 | 0.6 | 53 0 47 | Cl 43%, Sr 40%, Ca 15% |
| 193.0 | 51.8 | A | 2.04 | 0.1 | 8 62 30 | Cl 75%, Ca 17%; stretches Cd–Cl and Ca–Cl |
| 200.6 | 49.9 | A | 2.41 | 0.1 | 15 1 84 | Cl 88% |
| 204.7 | 48.8 | A | 0.390 | 0.0 | 26 5 70 | Cl 77%; stretches Cd–Cl |
| 209.0 | 47.8 | A | 5.76 | 0.3 | 60 1 39 | Cl 52%, Ca 26%, Sr 19% |
| 210.4 | 47.5 | A | 0.830 | 0.0 | 6 9 84 | Cl 58%, Sr 21%, Ca 20% |
| 216.8 | 46.1 | A | 37.9 | 1.7 | 97 2 2 | Cl 89%; stretches Cd–Cl |
| 218.1 | 45.9 | A | 10.5 | 0.5 | 79 3 18 | Cl 84%; stretches Cd–Cl |
| 222.8 | 44.9 | A | 6.95 | 0.3 | 2 25 72 | Cl 92%; stretches Cd–Cl |
| 228.0 | 43.9 | A | 0.653 | 0.0 | 53 1 46 | Cl 86%; stretches Ca–Cl |
| 230.2 | 43.4 | A | 7.23 | 0.3 | 2 83 15 | Cl 84%; stretches Ca–Cl and Cd–Cl |
| 230.7 | 43.3 | A | 16.3 | 0.7 | 3 0 97 | Cl 85%; stretches Cd–Cl and Ca–Cl |
| 235.0 | 42.6 | A | 81.3 | 3.7 | 9 89 2 | Cl 84%; stretches Cd–Cl |
| 235.5 | 42.5 | A | 63.8 | 2.9 | 52 47 1 | Cl 83%; stretches Cd–Cl |
| 236.3 | 42.3 | A | 22.4 | 1.0 | 46 49 5 | Cl 86%; stretches Cd–Cl |
| 240.3 | 41.6 | A | 9.21 | 0.4 | 5 92 4 | Cl 78%, Ca 16%; stretches Cd–Cl and Ca–Cl |
| 243.8 | 41.0 | A | 8.18 | 0.4 | 0 70 30 | Cl 84% |
| 247.1 | 40.5 | A | 82.0 | 3.7 | 16 2 82 | Cl 67%, Ca 23% |
| 248.2 | 40.3 | A | 39.7 | 1.8 | 0 2 98 | Ca 71%, Cl 24%; stretches Ca–Cl |
| 249.6 | 40.1 | A | 54.0 | 2.5 | 73 0 27 | Cl 67%, Ca 23%; stretches Ca–Cl |
| 250.7 | 39.9 | A | 30.5 | 1.4 | 61 0 39 | Cl 71%, Ca 23%; stretches Ca–Cl and Cd–Cl |
| 253.8 | 39.4 | A | 69.4 | 3.2 | 90 4 6 | Cl 75%, Sr 24% |
| 255.6 | 39.1 | A | 143 | 6.5 | 3 7 90 | Cl 82%; stretches Ca–Cl |
| 259.1 | 38.6 | A | 30.1 | 1.4 | 6 43 51 | Cl 86% |
| 263.5 | 38.0 | A | 21.1 | 1.0 | 13 87 1 | Cl 84%; stretches Cd–Cl |
| 265.4 | 37.7 | A | 33.9 | 1.5 | 0 94 5 | Cl 90% |
| 266.8 | 37.5 | A | 92.5 | 4.2 | 0 84 16 | Cl 77%, Ca 18%; stretches Ca–Cl |
| 267.0 | 37.5 | A | 7.61 | 0.3 | 2 98 1 | Cl 87% |
| 271.1 | 36.9 | A | 25.9 | 1.2 | 0 96 4 | Cl 82%; stretches Ca–Cl |
| 277.6 | 36.0 | A | 76.1 | 3.5 | 96 1 3 | Cl 51%, Ca 48%; stretches Ca–Cl |
| 278.7 | 35.9 | A | 60.4 | 2.7 | 16 47 37 | Cl 81%, Ca 15%; stretches Ca–Cl |
| 280.1 | 35.7 | A | 20.1 | 0.9 | 7 61 32 | Cl 74%, Ca 23%; stretches Ca–Cl |
| 281.0 | 35.6 | A | 17.8 | 0.8 | 6 0 94 | Cl 88%; stretches Cd–Cl |
| 284.3 | 35.2 | A | 14.3 | 0.6 | 5 4 92 | Cl 79%, Ca 19%; stretches Ca–Cl and Cd–Cl |
| 286.0 | 35.0 | A | 29.8 | 1.4 | 8 10 82 | Cl 63%, Ca 35%; stretches Ca–Cl |
| 287.4 | 34.8 | A | 91.8 | 4.2 | 96 0 4 | Cl 60%, Ca 40%; stretches Ca–Cl |
| 290.5 | 34.4 | A | 35.7 | 1.6 | 6 82 11 | Cl 64%, Ca 35%; stretches Ca–Cl |
| 295.6 | 33.8 | A | 38.0 | 1.7 | 1 80 19 | Cl 58%, Ca 40%; stretches Ca–Cl |

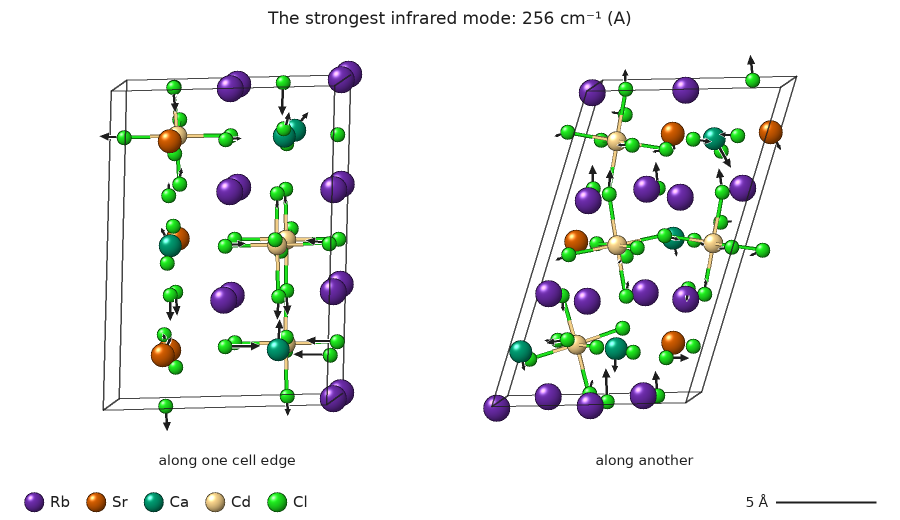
The strongest infrared mode of ordering F4-916 (P1), at 256 cm⁻¹ (A). Its kinetic energy and motion: Cl 82%; stretches Ca–Cl. The arrows give the atoms' displacements, much enlarged and seen along two edges of the cell. Those under 15% of the largest are left out.

#### The spectrum

A line's oscillator tensor is S(αβ) = 4π(e²/4πε₀) p(α) p(β)/V, with e²/4πε₀ = 14.400 eV Å and V = 1795.78 Å³, times 521.47² to put it in cm⁻². With ε∞, from the permittivity's run, in the last row:

| cm⁻¹ | S xx | yy | zz | yz | xz | xy |
| --- | --- | --- | --- | --- | --- | --- |
| 12.7 | 127 | 1 | 64 | 7 | 90 | 10 |
| 13.5 | 48 | 2 | 4 | 3 | -13 | -10 |
| 16.5 | 334 | 1 | 3 | -2 | 33 | -17 |
| 17.5 | 1 | 3 | 24 | 8 | 5 | 2 |
| 20.8 | 2 | 0 | 55 | -4 | -10 | 1 |
| 22.3 | 79 | 0 | 92 | 5 | -85 | -5 |
| 22.8 | 0 | 5 | 163 | 30 | 3 | 0 |
| 24.8 | 22 | 0 | 12 | 1 | -16 | -1 |
| 27.7 | 38 | 0 | 2 | 0 | 9 | 2 |
| 28.8 | 2 | 0 | 165 | 5 | -19 | -1 |
| 30.1 | 16 | 1 | 28 | 6 | 21 | 4 |
| 30.9 | 294 | 4 | 242 | 32 | -267 | -35 |
| 31.5 | 26 | 3 | 750 | -48 | 140 | -9 |
| 32.4 | 12 | 0 | 251 | -2 | -56 | 1 |
| 33.6 | 2 | 2 | 822 | -40 | 36 | -2 |
| 34.6 | 198 | 0 | 58 | -4 | 107 | -7 |
| 35.7 | 341 | 2 | 21 | -7 | -85 | 27 |
| 36.3 | 21 | 0 | 35 | 2 | -27 | -2 |
| 37.5 | 255 | 1 | 72 | -10 | 136 | -19 |
| 39.7 | 0 | 0 | 68 | 3 | -3 | 0 |
| 40.9 | 15 | 3 | 190 | -24 | -53 | 7 |
| 42.0 | 53 | 19 | 128 | 49 | 82 | 32 |
| 42.3 | 42 | 21 | 0 | -2 | -2 | 30 |
| 43.6 | 0 | 0 | 310 | 6 | 9 | 0 |
| 44.9 | 2 | 6 | 19 | 10 | -6 | -3 |
| 45.4 | 62 | 0 | 6 | 0 | -19 | 0 |
| 46.2 | 50 | 0 | 287 | 6 | 120 | 2 |
| 48.0 | 141 | 0 | 446 | 8 | 251 | 5 |
| 48.4 | 0 | 0 | 126 | -3 | 0 | 0 |
| 48.7 | 1438 | 0 | 44 | 4 | -251 | -23 |
| 49.1 | 29 | 4 | 7 | -5 | 15 | -10 |
| 49.9 | 43 | 35 | 5 | -13 | 15 | -39 |
| 51.1 | 892 | 13 | 43 | -24 | 196 | -109 |
| 52.0 | 173 | 1 | 162 | 10 | -167 | -10 |
| 52.4 | 1 | 25 | 16 | 20 | -3 | -4 |
| 53.2 | 101 | 10 | 46 | 22 | 68 | 32 |
| 53.9 | 366 | 3 | 445 | -35 | -404 | 32 |
| 54.6 | 19 | 8 | 83 | -25 | -39 | 12 |
| 55.0 | 127 | 9 | 96 | 30 | 110 | 35 |
| 56.0 | 35 | 1 | 98 | -9 | -59 | 5 |
| 56.5 | 102 | 8 | 556 | 65 | 238 | 28 |
| 57.6 | 354 | 1 | 126 | -14 | 211 | -23 |
| 58.0 | 17 | 3 | 944 | 56 | -127 | -7 |
| 58.2 | 18 | 6 | 21 | -11 | 19 | -10 |
| 58.8 | 394 | 63 | 13 | 29 | -72 | -158 |
| 59.0 | 615 | 10 | 1 | -4 | -29 | 78 |
| 60.7 | 175 | 0 | 66 | -5 | -108 | 8 |
| 60.7 | 4 | 18 | 83 | -39 | 19 | -9 |
| 61.5 | 0 | 21 | 26 | 23 | -2 | -2 |
| 62.2 | 255 | 6 | 649 | -64 | -406 | 40 |
| 63.0 | 537 | 6 | 70 | 21 | 194 | 57 |
| 65.6 | 159 | 10 | 16 | -12 | 50 | -39 |
| 67.0 | 1417 | 29 | 2 | -8 | 55 | -202 |
| 68.1 | 27 | 5 | 113 | -24 | -55 | 12 |
| 69.4 | 111 | 9 | 5 | 7 | 23 | 32 |
| 71.0 | 497 | 9 | 62 | 24 | -176 | -68 |
| 71.8 | 6 | 52 | 16 | -29 | 10 | -18 |
| 72.8 | 95 | 125 | 6 | -27 | -23 | 109 |
| 73.6 | 52 | 3 | 39 | 11 | -45 | -13 |
| 74.6 | 57 | 1 | 66 | -9 | 61 | -8 |
| 75.4 | 46 | 27 | 46 | 35 | -46 | -35 |
| 77.0 | 328 | 0 | 15 | -1 | -70 | 7 |
| 77.6 | 843 | 17 | 2043 | -185 | -1312 | 119 |
| 78.3 | 1761 | 1 | 281 | 12 | 704 | 31 |
| 79.7 | 104 | 3 | 123 | -20 | 113 | -18 |
| 79.8 | 71 | 68 | 606 | 204 | 207 | 70 |
| 81.7 | 836 | 25 | 4 | 10 | -57 | -145 |
| 82.0 | 11 | 252 | 83 | 144 | 30 | 52 |
| 84.5 | 184 | 0 | 460 | -8 | 291 | -5 |
| 85.0 | 92 | 15 | 0 | 1 | 2 | 37 |
| 86.1 | 324 | 7 | 767 | 73 | 499 | 48 |
| 87.2 | 501 | 63 | 350 | -149 | -419 | 178 |
| 88.2 | 0 | 168 | 2189 | -606 | 31 | -9 |
| 88.5 | 851 | 83 | 72 | 78 | -248 | -266 |
| 88.9 | 150 | 9 | 730 | -79 | -331 | 36 |
| 89.6 | 322 | 162 | 209 | -184 | 259 | -229 |
| 91.6 | 777 | 99 | 86 | -92 | -259 | 277 |
| 93.0 | 205 | 8 | 1750 | -116 | 599 | -40 |
| 93.5 | 883 | 3362 | 178 | -773 | -396 | 1723 |
| 94.2 | 363 | 9 | 430 | 64 | 395 | 59 |
| 94.4 | 20 | 526 | 36 | -138 | 27 | -101 |
| 95.9 | 1517 | 17 | 91 | -39 | 371 | -160 |
| 97.0 | 37 | 1 | 0 | 1 | 4 | 5 |
| 97.5 | 26 | 22 | 2424 | 229 | 249 | 24 |
| 98.0 | 340 | 257 | 448 | 339 | 390 | 296 |
| 98.5 | 358 | 99 | 1087 | 327 | -624 | -188 |
| 99.6 | 176 | 115 | 190 | -148 | 183 | -142 |
| 100.5 | 556 | 5268 | 223 | -1084 | 352 | -1711 |
| 102.0 | 427 | 4491 | 273 | 1108 | -342 | -1385 |
| 102.8 | 113 | 54 | 118 | 80 | -115 | -78 |
| 103.1 | 427 | 329 | 967 | -564 | -642 | 375 |
| 104.2 | 14 | 271 | 229 | 249 | -56 | -61 |
| 105.2 | 3 | 986 | 114 | 335 | 19 | 57 |
| 105.7 | 1395 | 67 | 18 | 34 | -157 | -306 |
| 106.1 | 409 | 1372 | 187 | 507 | 277 | 749 |
| 106.9 | 959 | 151 | 8 | 35 | -87 | -381 |
| 107.7 | 212 | 2616 | 21 | 233 | 66 | 744 |
| 109.0 | 415 | 1347 | 136 | 428 | 238 | 748 |
| 109.7 | 85 | 32 | 15 | -22 | -36 | 52 |
| 110.0 | 217 | 17 | 127 | 47 | 166 | 61 |
| 111.1 | 0 | 3313 | 19 | -250 | 2 | -22 |
| 111.4 | 38 | 188 | 61 | 107 | -48 | -85 |
| 112.1 | 405 | 3211 | 39 | -352 | 125 | -1140 |
| 113.2 | 5 | 524 | 94 | 222 | 22 | 53 |
| 113.6 | 39 | 238 | 5 | -35 | 14 | -96 |
| 114.9 | 417 | 1903 | 40 | 275 | 129 | 891 |
| 115.0 | 1285 | 192 | 140 | 164 | 424 | 497 |
| 116.8 | 384 | 57 | 458 | 162 | -419 | -148 |
| 117.1 | 1 | 862 | 52 | -211 | 7 | -28 |
| 119.0 | 0 | 0 | 7 | 0 | -1 | 0 |
| 120.1 | 48 | 0 | 1 | -1 | -6 | 4 |
| 120.2 | 127 | 192 | 178 | -185 | 150 | -156 |
| 120.4 | 7 | 44 | 928 | -202 | 78 | -17 |
| 121.8 | 123 | 83 | 586 | -221 | -269 | 101 |
| 123.1 | 2 | 126 | 79 | 100 | -14 | -18 |
| 124.4 | 54 | 89 | 11 | 31 | 24 | 69 |
| 125.0 | 32 | 73 | 53 | -62 | -41 | 48 |
| 126.4 | 66 | 63 | 92 | -76 | -78 | 65 |
| 126.9 | 112 | 3 | 109 | -19 | 110 | -19 |
| 127.9 | 103 | 0 | 113 | -1 | -108 | 1 |
| 129.0 | 2 | 545 | 10 | -72 | -5 | 36 |
| 129.8 | 0 | 500 | 126 | 251 | -4 | -7 |
| 131.4 | 3 | 53 | 71 | 61 | -14 | -12 |
| 134.2 | 3 | 6 | 35 | 15 | 11 | 5 |
| 138.0 | 17 | 54 | 590 | 178 | -99 | -30 |
| 147.6 | 183 | 1 | 29 | 5 | -73 | -13 |
| 151.3 | 9 | 0 | 0 | 0 | -1 | -2 |
| 152.3 | 10 | 1 | 4 | -2 | 7 | -4 |
| 161.2 | 377 | 38 | 847 | -180 | 565 | -120 |
| 162.4 | 411 | 2 | 780 | -36 | -566 | 26 |
| 166.5 | 5 | 64 | 23 | -38 | -11 | 19 |
| 170.1 | 636 | 1 | 58 | -7 | 191 | -24 |
| 171.5 | 45 | 220 | 2 | 23 | 10 | 99 |
| 174.6 | 375 | 38 | 43 | 40 | -127 | -119 |
| 182.6 | 0 | 95 | 175 | 129 | -3 | -2 |
| 184.8 | 4 | 141 | 11 | 40 | 6 | 23 |
| 188.9 | 259 | 40 | 1 | -6 | 14 | -102 |
| 189.3 | 172 | 252 | 3 | 26 | 21 | 208 |
| 190.0 | 280 | 206 | 197 | -201 | 235 | -240 |
| 192.4 | 750 | 1 | 666 | 27 | -707 | -29 |
| 193.0 | 18 | 142 | 69 | 99 | 35 | 51 |
| 200.6 | 40 | 3 | 228 | -24 | 96 | -10 |
| 204.7 | 11 | 2 | 31 | 8 | -19 | -5 |
| 209.0 | 388 | 9 | 250 | 48 | 311 | 59 |
| 210.4 | 6 | 9 | 79 | -26 | 21 | -7 |
| 216.8 | 4110 | 73 | 75 | -74 | 555 | -548 |
| 218.1 | 937 | 34 | 214 | -85 | -448 | 178 |
| 222.8 | 18 | 199 | 563 | -335 | 102 | -61 |
| 228.0 | 39 | 1 | 34 | 4 | -36 | -5 |
| 230.2 | 15 | 674 | 124 | 289 | 43 | 101 |
| 230.7 | 55 | 2 | 1781 | -57 | 312 | -10 |
| 235.0 | 819 | 8159 | 163 | -1153 | -365 | 2585 |
| 235.5 | 3731 | 3334 | 105 | 590 | -625 | -3527 |
| 236.3 | 1159 | 1240 | 124 | 393 | 380 | 1199 |
| 240.3 | 50 | 948 | 37 | -188 | 43 | -218 |
| 243.8 | 2 | 646 | 272 | 419 | 22 | 34 |
| 247.1 | 1454 | 172 | 7593 | -1144 | 3323 | -501 |
| 248.2 | 12 | 83 | 4365 | -601 | -233 | 32 |
| 249.6 | 4420 | 0 | 1652 | -2 | -2702 | 3 |
| 250.7 | 2104 | 0 | 1328 | 5 | -1672 | -6 |
| 253.8 | 7033 | 294 | 472 | 372 | -1822 | -1438 |
| 255.6 | 440 | 1157 | 14438 | 4086 | 2521 | 714 |
| 259.1 | 211 | 1442 | 1732 | 1580 | 605 | 552 |
| 263.5 | 299 | 2063 | 12 | -158 | -60 | 786 |
| 265.4 | 13 | 3593 | 207 | -861 | 52 | -218 |
| 266.8 | 1 | 8736 | 1661 | -3810 | -40 | 91 |
| 267.0 | 13 | 838 | 5 | -64 | 8 | -105 |
| 271.1 | 0 | 2798 | 108 | -551 | -5 | 26 |
| 277.6 | 8246 | 68 | 247 | 130 | -1426 | -749 |
| 278.7 | 1077 | 3222 | 2491 | 2833 | 1638 | 1862 |
| 280.1 | 160 | 1374 | 727 | -999 | -341 | 469 |
| 281.0 | 118 | 0 | 1886 | -31 | 472 | -8 |
| 284.3 | 76 | 57 | 1472 | -289 | 334 | -65 |
| 286.0 | 278 | 322 | 2749 | -941 | 874 | -299 |
| 287.4 | 9929 | 11 | 380 | 64 | -1941 | -325 |
| 290.5 | 250 | 3310 | 459 | -1232 | 338 | -909 |
| 295.6 | 37 | 3415 | 818 | 1672 | 174 | 355 |
| ε∞ | 2.654 | 2.665 | 2.649 | 0.000 | 0.000 | 0.000 |

Each line is a damped oscillator, which adds S/(ω₀² − ω² − iγω) to ε∞. A harmonic calculation gives no γ, so for drawing and tabulating the curves it is set to 3 cm⁻¹ plus 2% of ω₀, which is a setting and not a result. The peaks' heights rest on that, and their areas don't. With the complex index N = √ε, the reflectivity at normal incidence is |(N − 1)/(N + 1)|² and the absorption coefficient is 4πω Im N, with ω in cm⁻¹. Where a line is strong enough for its longitudinal frequency to lie well above it compared with the damping, the real part of the permittivity along its polarisation is negative over much of the range between the two, so light of that polarisation is strongly reflected there (a reststrahlen band), with a peak reflectivity that depends on the assumed damping. The permittivity has off-diagonal entries, which mix the polarisations, so these curves from its diagonal are approximate.

| cm⁻¹ | ε xx (real, imaginary) | ε yy (real, imaginary) | ε zz (real, imaginary) | Reflectivity along x, y, z (%) | Mean absorption (cm⁻¹) |
| --- | --- | --- | --- | --- | --- |
| 4 | 12.07, 0.21 | 6.80, 0.01 | 11.42, 0.12 | 30.6 19.9 29.5 | 0.817 |
| 8 | 12.92, 0.69 | 6.83, 0.02 | 11.86, 0.34 | 31.9 19.9 30.3 | 5.03 |
| 12 | 14.21, 4.18 | 6.88, 0.07 | 12.42, 1.72 | 35.0 20.1 31.4 | 40.5 |
| 16 | 10.81, 6.82 | 6.88, 0.09 | 12.17, 1.23 | 33.5 20.1 30.9 | 79.5 |
| 20 | 8.37, 2.04 | 6.92, 0.09 | 13.66, 2.48 | 24.5 20.2 33.5 | 58.6 |
| 24 | 9.48, 1.66 | 6.94, 0.11 | 11.82, 3.51 | 26.4 20.2 31.5 | 79.9 |
| 28 | 11.26, 2.13 | 7.07, 0.10 | 15.78, 5.21 | 29.8 20.6 37.3 | 115 |
| 32 | 10.51, 4.10 | 7.15, 0.16 | 10.10, 14.75 | 30.1 20.8 43.2 | 352 |
| 36 | 9.28, 5.81 | 7.29, 0.16 | 3.20, 6.02 | 30.5 21.1 27.2 | 345 |
| 40 | 9.17, 2.71 | 7.52, 0.26 | 7.00, 4.31 | 26.6 21.7 25.1 | 213 |
| 44 | 12.17, 3.26 | 7.48, 0.32 | 7.21, 5.02 | 31.8 21.6 26.7 | 260 |
| 48 | 13.66, 10.48 | 7.81, 0.36 | 6.70, 5.99 | 39.7 22.4 28.1 | 496 |
| 52 | 5.81, 9.40 | 7.87, 0.54 | 7.97, 5.09 | 35.0 22.6 27.8 | 562 |
| 56 | 6.85, 6.82 | 8.10, 0.53 | 7.03, 8.07 | 30.0 23.1 32.5 | 618 |
| 60 | 4.89, 7.59 | 8.21, 0.69 | 3.09, 5.94 | 31.1 23.4 27.0 | 729 |
| 64 | 5.41, 6.40 | 8.58, 0.54 | 2.85, 3.48 | 28.2 24.2 17.9 | 595 |
| 68 | 3.64, 6.97 | 9.16, 0.67 | 5.44, 2.16 | 29.8 25.4 18.1 | 575 |
| 72 | 5.00, 4.84 | 9.72, 1.11 | 7.83, 2.53 | 23.9 26.6 23.9 | 487 |
| 76 | 8.04, 7.22 | 10.27, 1.05 | 10.25, 6.38 | 31.6 27.7 32.3 | 731 |
| 80 | 2.31, 8.00 | 11.47, 1.62 | 4.87, 7.16 | 33.8 29.9 30.0 | 1123 |
| 84 | 3.55, 5.46 | 12.50, 2.09 | 7.84, 6.47 | 25.2 31.7 30.1 | 911 |
| 88 | 4.29, 7.19 | 14.94, 3.80 | 5.45, 11.73 | 30.1 35.6 39.3 | 1419 |
| 92 | 3.61, 7.68 | 17.23, 8.93 | 3.24, 9.24 | 31.7 40.9 35.8 | 1701 |
| 96 | 1.22, 8.05 | 13.46, 10.12 | 2.10, 9.87 | 35.8 39.2 38.4 | 2075 |
| 100 | 0.95, 6.25 | 15.07, 20.02 | -3.11, 8.22 | 31.5 48.8 48.8 | 2644 |
| 104 | 1.37, 6.65 | 2.91, 17.68 | -3.09, 5.32 | 31.7 49.1 48.6 | 2847 |
| 108 | -1.63, 6.46 | 1.38, 17.48 | -1.78, 2.70 | 41.4 50.2 42.6 | 2923 |
| 112 | -1.03, 4.40 | -5.03, 18.22 | -0.29, 2.08 | 35.3 58.1 23.9 | 2917 |
| 116 | -2.17, 4.32 | -9.34, 9.83 | 0.73, 2.47 | 43.3 66.7 16.3 | 3020 |
| 120 | -1.73, 1.99 | -6.87, 4.28 | 0.51, 3.35 | 45.9 70.6 22.2 | 2719 |
| 124 | -0.74, 1.22 | -4.21, 2.60 | -0.53, 2.05 | 35.0 66.1 27.2 | 2251 |
| 128 | -0.23, 0.93 | -2.64, 2.45 | 0.09, 1.34 | 23.7 53.7 16.2 | 1785 |
| 132 | 0.37, 0.50 | -2.63, 1.62 | 0.60, 0.90 | 7.1 62.0 6.3 | 1403 |
| 136 | 0.93, 0.36 | -1.52, 0.83 | 1.20, 0.94 | 0.9 61.5 3.9 | 1060 |
| 140 | 1.36, 0.31 | -0.71, 0.56 | 0.99, 0.81 | 1.0 50.8 3.4 | 828 |
| 144 | 1.76, 0.33 | -0.06, 0.40 | 1.45, 0.41 | 2.3 26.0 1.5 | 468 |
| 148 | 1.96, 0.44 | 0.45, 0.32 | 1.88, 0.35 | 3.3 4.6 2.8 | 316 |
| 152 | 2.21, 0.34 | 0.87, 0.27 | 2.28, 0.36 | 4.1 0.6 4.4 | 240 |
| 156 | 2.58, 0.40 | 1.23, 0.25 | 2.74, 0.55 | 5.7 0.6 6.5 | 261 |
| 160 | 2.86, 0.82 | 1.55, 0.26 | 2.93, 1.39 | 7.5 1.5 9.4 | 496 |
| 164 | 2.49, 0.84 | 1.82, 0.28 | 1.76, 1.24 | 6.3 2.4 5.9 | 554 |
| 168 | 2.79, 0.81 | 2.05, 0.34 | 2.03, 0.53 | 7.3 3.4 3.8 | 381 |
| 172 | 2.56, 0.91 | 2.16, 0.42 | 2.37, 0.36 | 6.7 4.0 4.8 | 387 |
| 176 | 2.55, 0.64 | 2.32, 0.31 | 2.65, 0.30 | 6.0 4.5 5.9 | 290 |
| 180 | 2.88, 0.41 | 2.60, 0.32 | 2.93, 0.34 | 6.9 5.7 7.1 | 240 |
| 184 | 3.29, 0.47 | 2.77, 0.46 | 3.09, 0.42 | 8.6 6.6 7.8 | 298 |
| 188 | 3.56, 0.91 | 2.87, 0.60 | 3.35, 0.54 | 10.3 7.2 8.9 | 442 |
| 192 | 3.14, 1.15 | 2.74, 0.55 | 3.24, 0.87 | 9.4 6.6 9.1 | 583 |
| 196 | 3.10, 0.66 | 2.91, 0.34 | 3.13, 0.56 | 8.1 7.0 8.1 | 364 |
| 200 | 3.54, 0.51 | 3.19, 0.27 | 3.39, 0.50 | 9.6 8.1 9.1 | 289 |
| 204 | 4.00, 0.59 | 3.47, 0.27 | 3.60, 0.44 | 11.4 9.2 9.8 | 288 |
| 208 | 4.48, 0.95 | 3.77, 0.31 | 3.86, 0.53 | 13.4 10.4 10.8 | 380 |
| 212 | 4.95, 1.55 | 4.11, 0.39 | 4.04, 0.53 | 15.8 11.6 11.5 | 507 |
| 216 | 4.49, 3.30 | 4.51, 0.54 | 4.41, 0.63 | 18.9 13.1 12.9 | 916 |
| 220 | 2.61, 2.32 | 4.98, 0.76 | 4.70, 0.83 | 12.5 14.9 14.0 | 946 |
| 224 | 3.29, 1.29 | 5.62, 1.17 | 4.96, 1.07 | 10.2 17.2 15.1 | 783 |
| 228 | 4.25, 1.35 | 6.58, 2.15 | 5.44, 1.47 | 13.3 20.8 17.0 | 1002 |
| 232 | 5.06, 2.37 | 7.07, 4.84 | 5.27, 1.92 | 17.6 26.2 17.2 | 1740 |
| 236 | 3.76, 3.83 | 2.60, 7.38 | 5.84, 1.82 | 19.7 31.8 18.6 | 2852 |
| 240 | 3.32, 2.51 | 0.70, 3.88 | 7.13, 2.51 | 14.3 23.7 22.5 | 2397 |
| 244 | 4.59, 2.78 | 1.47, 2.32 | 8.44, 5.18 | 17.6 12.6 28.6 | 2326 |
| 248 | 4.73, 5.03 | 2.45, 1.72 | 5.55, 9.06 | 24.2 9.5 34.3 | 3279 |
| 252 | 2.09, 6.28 | 3.53, 1.86 | 3.02, 8.44 | 29.2 12.5 34.1 | 3915 |
| 256 | -0.48, 4.46 | 4.21, 2.68 | -0.53, 9.45 | 31.9 16.5 42.5 | 4757 |
| 260 | 0.07, 2.25 | 4.71, 3.82 | -2.81, 5.25 | 20.3 20.7 47.0 | 4312 |
| 264 | 1.13, 1.56 | 4.28, 6.45 | -1.55, 3.02 | 8.5 28.1 39.2 | 3893 |
| 268 | 2.14, 1.48 | 0.15, 7.04 | -0.78, 2.34 | 7.8 35.9 30.7 | 4053 |
| 272 | 3.22, 2.17 | -1.03, 4.38 | 0.16, 1.84 | 12.9 35.2 17.4 | 3595 |
| 276 | 3.27, 4.28 | -0.30, 3.22 | 1.05, 2.34 | 21.1 27.2 14.0 | 3732 |
| 280 | 0.96, 4.45 | -0.56, 3.09 | 0.54, 3.30 | 25.2 29.2 21.8 | 4555 |
| 284 | 1.04, 4.12 | -0.33, 2.13 | -0.33, 3.15 | 23.5 24.6 27.2 | 4406 |
| 288 | -0.96, 4.79 | 0.25, 2.21 | -1.12, 2.34 | 35.5 18.3 35.3 | 4902 |
| 292 | -1.98, 2.44 | -0.15, 2.48 | -0.91, 1.39 | 46.2 23.5 37.1 | 4749 |
| 296 | -1.28, 1.18 | -0.76, 2.15 | -0.60, 0.97 | 48.2 30.5 34.8 | 4211 |
| 300 | -0.66, 0.68 | -0.85, 1.15 | -0.31, 0.58 | 43.8 38.7 33.4 | 3346 |
| 304 | -0.20, 0.45 | -0.40, 0.62 | 0.02, 0.37 | 32.5 36.0 21.4 | 2244 |
| 308 | 0.13, 0.32 | -0.02, 0.40 | 0.30, 0.27 | 15.9 23.5 8.5 | 1307 |
| 312 | 0.39, 0.25 | 0.27, 0.28 | 0.51, 0.20 | 5.8 9.7 3.1 | 755 |
| 316 | 0.59, 0.20 | 0.49, 0.22 | 0.68, 0.17 | 2.1 3.5 1.1 | 498 |
| 320 | 0.76, 0.16 | 0.67, 0.17 | 0.83, 0.14 | 0.7 1.3 0.4 | 364 |
| 324 | 0.89, 0.13 | 0.82, 0.14 | 0.95, 0.12 | 0.2 0.4 0.1 | 284 |
| 328 | 1.01, 0.11 | 0.94, 0.12 | 1.06, 0.10 | 0.1 0.1 0.1 | 230 |
| 332 | 1.12, 0.10 | 1.05, 0.10 | 1.15, 0.09 | 0.1 0.1 0.2 | 192 |
| 336 | 1.21, 0.09 | 1.15, 0.09 | 1.23, 0.08 | 0.3 0.2 0.3 | 164 |
| 340 | 1.29, 0.08 | 1.23, 0.08 | 1.31, 0.07 | 0.4 0.3 0.5 | 142 |
| 344 | 1.36, 0.07 | 1.31, 0.07 | 1.37, 0.06 | 0.6 0.5 0.6 | 125 |
| 348 | 1.42, 0.06 | 1.37, 0.06 | 1.43, 0.06 | 0.8 0.6 0.8 | 111 |
| 352 | 1.48, 0.05 | 1.43, 0.06 | 1.49, 0.05 | 1.0 0.8 1.0 | 100 |
| 356 | 1.53, 0.05 | 1.49, 0.05 | 1.54, 0.05 | 1.1 1.0 1.2 | 90.5 |
| 360 | 1.58, 0.05 | 1.54, 0.05 | 1.59, 0.04 | 1.3 1.2 1.3 | 82.4 |

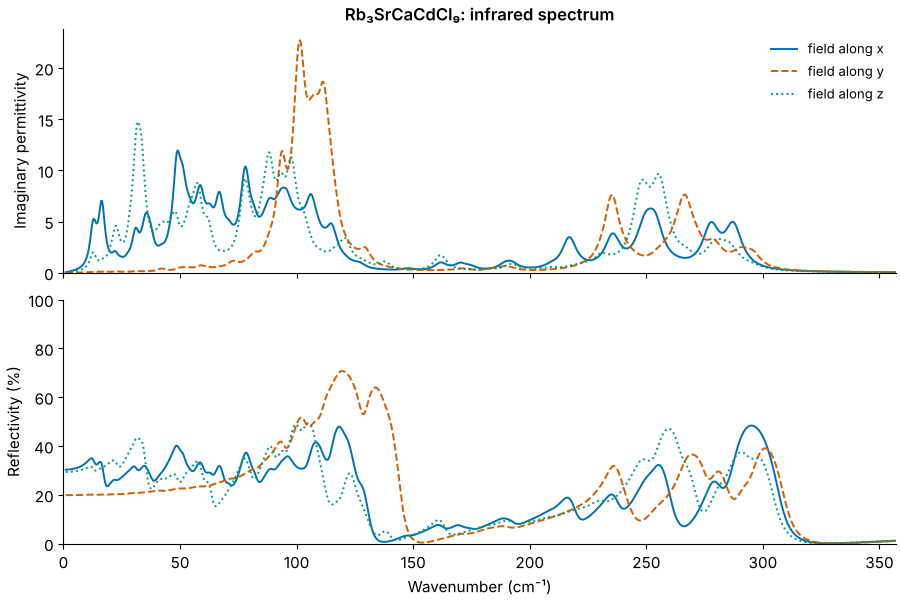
The imaginary permittivity (top) and the reflectivity at normal incidence (bottom) of ordering F4-916 (P1), for light polarised along each Cartesian axis. Each line has an assumed width of 3 cm⁻¹ plus 2% of its frequency.

Without damping, the widest bands of negative permittivity are 288–307 cm⁻¹ along x; 130–144 cm⁻¹ along y; 296–304 cm⁻¹ along z.

#### Error bars

The whole strength is 2197 ± 8 km/mol per formula unit. Worked out again, it changes by 7.8 with the Born charges raised by the program's estimate of their error. With the field's response in HSE06 instead it is 2218 km/mol per formula unit, which the error bar leaves out.

The error bars are numerical, and rounded up. They leave out the functional's own error, which is usually the larger, and all effects of temperature.

### The polymorph's average

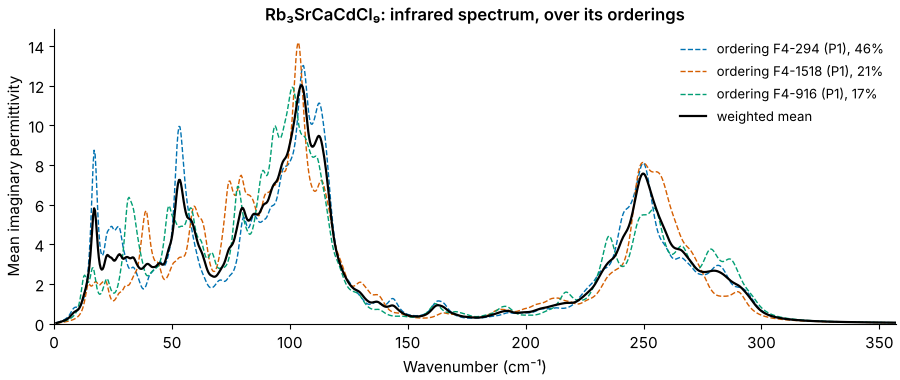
The infrared spectrum of each ordering that was calculated, with the share of the polymorph that it stands for at 300 K, and their mean, weighted by those shares alone. Real disorder would also widen the lines.

### Limits

Widths are assumed. Overtones, combinations, free carriers and the shifts that a powder's grains cause are left out.

## Raman spectrum: polymorph F4 of Rb3SrCaCdCl9

Polymorph F4 of Rb3SrCaCdCl9 has several orderings, and each that is calculated stands for those nearest to it. At 300 K, ordering F4-294 (P1) stands for 46%, ordering F4-1518 (P1) stands for 21% and ordering F4-916 (P1) stands for 17% of the polymorph. Orderings that stand for the other 16% weren't taken further.

### Ordering F4-294 (P1)

#### The Raman tensors

A vibration scatters light if it changes the polarisability. The modes are from r²SCAN+rVV10. Third-order perturbation theory in r²SCAN, in our DFT code, gives how a shift of each atom changes the cell's polarisability. It bounds its own error by the change between its k-meshes and by a sum rule.

It returned these slopes of the polarisability in Å², for a shift of each atom along each axis, and 0.196 Å² as its estimate of any one's error. They were then made to sum to zero over the atoms, and averaged over the symmetry.

| Atom | Shift | xx | yy | zz | yz | xz | xy |
| --- | --- | --- | --- | --- | --- | --- | --- |
| Cl1 | x | -0.0325 | -0.0656 | 0.0362 | 0.0201 | 0.0211 | -0.2160 |
| Cl1 | y | -0.1874 | 0.6639 | -0.0181 | -0.0553 | 0.0527 | -0.0478 |
| Cl1 | z | -0.0082 | -0.1326 | -0.0393 | -0.0814 | 0.0437 | -0.0249 |
| Cl2 | x | 0.0067 | -0.0956 | 0.0526 | -0.0027 | -0.0477 | 0.0658 |
| Cl2 | y | 0.0476 | 0.1224 | 0.0690 | 0.0862 | -0.0228 | -0.0955 |
| Cl2 | z | -0.0146 | 0.1783 | 0.0697 | 0.0703 | 0.0377 | 0.0144 |
| Cl3 | x | 0.0232 | 0.0684 | -0.0411 | -0.0048 | 0.0095 | 0.3682 |
| Cl3 | y | 0.9714 | 0.9131 | 0.9984 | 0.1204 | -0.0423 | 0.0573 |
| Cl3 | z | 0.0726 | 0.2221 | 0.1058 | 0.2528 | -0.0036 | 0.0147 |
| Cl4 | x | 1.1207 | 0.6509 | -1.2353 | 0.0120 | 0.0485 | 0.0273 |
| Cl4 | y | 0.0216 | 0.0842 | 0.0847 | 0.1076 | 0.0092 | 0.6095 |
| Cl4 | z | -0.0662 | -0.1494 | -0.2983 | 0.0246 | -0.9003 | -0.0028 |
| Cl5 | x | 1.9743 | 1.4225 | 1.5832 | 0.0528 | 0.9477 | -0.0802 |
| Cl5 | y | -0.0316 | -0.0179 | -0.0257 | -0.5640 | 0.0862 | 0.4346 |
| Cl5 | z | 0.6431 | -0.7504 | -0.9805 | 0.0136 | 0.3072 | 0.1280 |
| Cl6 | x | -2.1412 | -1.3864 | -1.5796 | 0.0209 | 1.1496 | 0.1070 |
| Cl6 | y | 0.1009 | 0.1559 | 0.0251 | -0.6629 | -0.0498 | -0.2993 |
| Cl6 | z | 0.8294 | -0.8743 | -1.0107 | 0.0023 | -0.4244 | -0.0302 |
| Cl7 | x | -1.1978 | -0.8669 | 0.9659 | 0.0149 | 0.5536 | 0.0453 |
| Cl7 | y | 0.0719 | 0.1861 | 0.1398 | 0.3264 | 0.0203 | -0.6305 |
| Cl7 | z | 1.1187 | 1.1418 | 1.1954 | 0.0629 | 1.1115 | 0.0182 |
| Cl8 | x | 2.2228 | 1.1561 | 1.5617 | -0.0467 | -1.1212 | -0.0710 |
| Cl8 | y | -0.0329 | 0.0265 | 0.0205 | 0.6480 | -0.0675 | 0.2877 |
| Cl8 | z | -0.7834 | 0.8053 | 1.0463 | -0.0027 | 0.4241 | -0.0783 |
| Cl9 | x | 0.3763 | 0.6075 | -0.9594 | 0.0189 | 0.0606 | -0.0314 |
| Cl9 | y | -0.0120 | -0.0055 | 0.0849 | 0.0773 | 0.0074 | 0.6129 |
| Cl9 | z | -0.0250 | -0.0043 | -0.3175 | 0.0252 | -1.0041 | 0.0133 |
| Cl10 | x | 0.0434 | -0.1671 | -0.0007 | -0.1334 | 0.0533 | -0.0312 |
| Cl10 | y | -0.1436 | -0.5573 | -0.2195 | -0.0055 | 0.0368 | -0.0807 |
| Cl10 | z | 0.0515 | 0.0228 | 0.0891 | 0.0284 | 0.0389 | 0.1634 |
| Cl11 | x | 0.0058 | 0.0504 | 0.0155 | -0.1208 | -0.0184 | 0.0609 |
| Cl11 | y | 0.0427 | -0.4334 | 0.0688 | 0.0696 | -0.0492 | 0.0392 |
| Cl11 | z | 0.0064 | 0.1190 | -0.0442 | 0.0581 | -0.0231 | 0.1165 |
| Cl12 | x | 0.0003 | -0.0054 | 0.0253 | 0.1267 | 0.0770 | 0.0256 |
| Cl12 | y | 0.0804 | -0.0649 | 0.0313 | 0.0350 | 0.0019 | -0.0059 |
| Cl12 | z | 0.0984 | 0.0761 | 0.0500 | -0.0246 | -0.0335 | -0.1233 |
| Cl13 | x | -0.1658 | -0.0614 | -0.0576 | -0.0303 | 0.9412 | -0.0099 |
| Cl13 | y | -0.0748 | -0.0212 | 0.0648 | -0.5132 | -0.0255 | -0.0012 |
| Cl13 | z | 0.9411 | -0.5050 | -0.6414 | 0.0537 | 0.0119 | -0.0419 |
| Cl14 | x | -0.1801 | 0.0063 | -0.0539 | -0.0173 | -0.9568 | -0.0160 |
| Cl14 | y | -0.0517 | -0.0268 | 0.0783 | 0.5597 | -0.0264 | 0.0723 |
| Cl14 | z | -0.9622 | 0.5756 | 0.9367 | 0.0578 | -0.0494 | -0.0226 |
| Cl15 | x | 1.1204 | 0.7616 | -0.6753 | -0.0132 | 0.4682 | -0.0173 |
| Cl15 | y | -0.0362 | -0.1995 | -0.0607 | 0.4714 | 0.0016 | 0.5998 |
| Cl15 | z | 1.1376 | 1.2705 | 1.3003 | -0.0425 | -0.9927 | 0.0125 |
| Cl16 | x | -1.4022 | -0.8698 | 0.8781 | 0.0132 | -0.4485 | -0.0822 |
| Cl16 | y | -0.1204 | -0.2162 | -0.1979 | -0.3610 | 0.0221 | -0.6274 |
| Cl16 | z | -1.1048 | -1.2480 | -1.5032 | -0.0244 | 1.1080 | 0.0193 |
| Cl17 | x | -0.8156 | -0.5079 | 0.8935 | 0.0003 | 0.0629 | 0.0397 |
| Cl17 | y | 0.0869 | -0.0554 | 0.1531 | 0.0339 | 0.0019 | -0.4898 |
| Cl17 | z | -0.0178 | 0.0303 | -0.2024 | 0.1534 | 0.8232 | 0.0043 |
| Cl18 | x | -2.0060 | -1.2816 | -1.2792 | -0.0337 | -1.0996 | -0.0587 |
| Cl18 | y | -0.0705 | -0.1978 | -0.0482 | 0.6735 | -0.1018 | -0.3080 |
| Cl18 | z | -0.8819 | 0.8877 | 1.2857 | -0.0390 | -0.4150 | -0.0803 |
| Cl19 | x | -0.1376 | -0.0686 | 0.0174 | -0.0214 | 0.0887 | 0.5388 |
| Cl19 | y | 1.4119 | 1.2525 | 1.6991 | 0.0001 | 0.0422 | 0.0023 |
| Cl19 | z | 0.1144 | 0.1150 | 0.0178 | 0.5026 | 0.0293 | -0.0181 |
| Cl20 | x | -0.1315 | -0.0326 | 0.0108 | -0.0112 | -0.1137 | 0.4110 |
| Cl20 | y | 0.9577 | 0.3936 | 1.1236 | 0.0143 | -0.0159 | 0.0155 |
| Cl20 | z | -0.1553 | -0.0386 | -0.1601 | 0.4093 | -0.0071 | 0.0116 |
| Cl21 | x | 0.0637 | 0.0338 | 0.0031 | -0.0247 | -0.0359 | -0.3303 |
| Cl21 | y | -0.8292 | -0.3629 | -0.8245 | -0.1163 | -0.0254 | 0.0107 |
| Cl21 | z | -0.0874 | -0.2065 | -0.0025 | -0.2920 | 0.0191 | 0.0238 |
| Cl22 | x | -0.3933 | -0.5723 | 0.9345 | 0.0260 | -0.0510 | -0.0763 |
| Cl22 | y | -0.0921 | -0.0525 | 0.0482 | -0.0424 | 0.0145 | -0.5797 |
| Cl22 | z | 0.0345 | 0.0521 | 0.2779 | 0.0802 | 0.9857 | 0.0290 |
| Cl23 | x | -1.9063 | -1.4521 | -1.5886 | 0.0123 | -0.9638 | 0.0046 |
| Cl23 | y | 0.0574 | -0.0196 | -0.0798 | 0.5896 | -0.0422 | -0.4835 |
| Cl23 | z | -0.6758 | 0.7704 | 0.9106 | -0.0341 | -0.3517 | -0.0049 |
| Cl24 | x | 2.0069 | 1.5269 | 1.2312 | -0.0605 | -0.9062 | 0.0570 |
| Cl24 | y | 0.1212 | 0.2601 | 0.1046 | 0.6165 | 0.0213 | 0.3832 |
| Cl24 | z | -0.7893 | 0.9930 | 1.4555 | 0.0388 | 0.3785 | 0.0371 |
| Cl25 | x | 1.1836 | 0.7882 | -0.9323 | 0.0104 | -0.5569 | -0.0642 |
| Cl25 | y | -0.1088 | 0.0188 | -0.0307 | -0.4265 | 0.0293 | 0.6130 |
| Cl25 | z | -1.0563 | -1.0552 | -1.2003 | 0.0460 | -1.0646 | 0.0123 |
| Cl26 | x | -2.0780 | -1.3199 | -1.1817 | -0.0391 | 0.8887 | 0.0429 |
| Cl26 | y | 0.0548 | -0.0718 | -0.1261 | -0.6511 | -0.0297 | -0.4028 |
| Cl26 | z | 0.7778 | -0.9504 | -1.4577 | -0.0915 | -0.3653 | -0.0553 |
| Cl27 | x | -1.1390 | -0.6128 | 1.1530 | -0.0068 | -0.0139 | 0.0650 |
| Cl27 | y | 0.0318 | 0.1140 | -0.2031 | 0.0169 | 0.0124 | -0.5738 |
| Cl27 | z | 0.0277 | 0.0148 | 0.5277 | -0.1456 | 0.8543 | -0.0141 |
| Cl28 | x | -0.0187 | 0.0756 | -0.0170 | 0.1318 | -0.0174 | -0.0069 |
| Cl28 | y | -0.0002 | -0.1678 | 0.0129 | -0.0349 | 0.0469 | 0.0779 |
| Cl28 | z | -0.0445 | -0.0908 | -0.0080 | 0.0025 | 0.0266 | -0.1208 |
| Cl29 | x | 0.0068 | 0.0616 | 0.0004 | 0.1394 | -0.0543 | -0.4194 |
| Cl29 | y | -1.3296 | -1.5794 | -1.5879 | 0.0548 | -0.0386 | 0.0293 |
| Cl29 | z | -0.0672 | -0.0239 | -0.1008 | -0.3792 | -0.0143 | -0.1197 |
| Cl30 | x | 0.0152 | 0.0611 | 0.0451 | -0.1330 | 0.0175 | -0.4611 |
| Cl30 | y | -1.0198 | -0.8086 | -1.2357 | -0.1413 | 0.0087 | -0.0040 |
| Cl30 | z | -0.0349 | -0.2215 | -0.0709 | -0.5037 | 0.0103 | 0.1095 |
| Cl31 | x | 0.2124 | 0.0235 | -0.1311 | 0.0644 | -0.8900 | 0.0576 |
| Cl31 | y | -0.0016 | -0.0148 | -0.0055 | 0.5263 | 0.1078 | -0.0518 |
| Cl31 | z | -0.8559 | 0.5255 | 0.6821 | -0.0143 | -0.1154 | 0.1017 |
| Cl32 | x | 0.2991 | 0.0104 | 0.1077 | -0.0264 | 1.0105 | 0.0297 |
| Cl32 | y | -0.0198 | 0.0112 | 0.0297 | -0.6234 | -0.0806 | -0.0992 |
| Cl32 | z | 0.9205 | -0.6266 | -0.9498 | 0.0168 | 0.0147 | -0.0641 |
| Cl33 | x | -0.6493 | -0.5695 | 0.9502 | 0.0445 | -0.1054 | 0.0564 |
| Cl33 | y | 0.0746 | 0.0685 | -0.0778 | 0.0370 | 0.0224 | -0.5945 |
| Cl33 | z | -0.1175 | -0.0232 | -0.0769 | -0.0676 | 0.9561 | 0.0442 |
| Cl34 | x | 0.9124 | 0.5594 | -0.9519 | -0.0005 | 0.1136 | 0.1175 |
| Cl34 | y | 0.1847 | -0.0329 | 0.0089 | -0.0669 | 0.0041 | 0.5663 |
| Cl34 | z | 0.1341 | -0.0042 | 0.1492 | -0.0220 | -1.0420 | -0.0012 |
| Cl35 | x | 0.8239 | 0.6114 | -1.0033 | 0.0150 | -0.0352 | -0.0590 |
| Cl35 | y | -0.0756 | 0.0060 | -0.1315 | -0.0866 | 0.0042 | 0.5978 |
| Cl35 | z | 0.0219 | -0.0115 | 0.2628 | 0.0308 | -1.0588 | 0.0189 |
| Cl36 | x | 1.9749 | 1.3692 | 1.1427 | -0.0252 | 0.9649 | -0.0779 |
| Cl36 | y | -0.1448 | -0.2371 | -0.0576 | -0.5881 | 0.0508 | 0.3746 |
| Cl36 | z | 0.8167 | -0.8949 | -1.3796 | -0.0375 | 0.4600 | 0.0572 |
| Ca1 | x | -0.0900 | -0.0547 | -0.0572 | -0.0311 | 0.0506 | -0.0254 |
| Ca1 | y | -0.2075 | 0.3310 | -0.1520 | 0.0020 | -0.0555 | -0.0720 |
| Ca1 | z | 0.0226 | -0.0645 | -0.0182 | -0.1824 | 0.1229 | -0.0587 |
| Ca2 | x | -0.0457 | -0.0040 | -0.0031 | 0.0364 | -0.0084 | 0.0759 |
| Ca2 | y | -0.0197 | -0.1613 | -0.0738 | 0.0134 | 0.0591 | 0.0291 |
| Ca2 | z | -0.0306 | -0.0231 | 0.0136 | -0.0201 | 0.0258 | -0.0151 |
| Ca3 | x | 0.0355 | 0.0903 | -0.0957 | 0.0215 | -0.0898 | 0.0204 |
| Ca3 | y | -0.1302 | 0.3247 | -0.0932 | -0.0477 | 0.0339 | 0.0080 |
| Ca3 | z | -0.0110 | -0.0421 | 0.2016 | -0.1212 | 0.1184 | 0.0229 |
| Ca4 | x | -0.0766 | -0.0250 | 0.1066 | 0.0553 | -0.0308 | -0.1000 |
| Ca4 | y | 0.0909 | -0.1994 | 0.0826 | 0.0099 | 0.0457 | 0.0769 |
| Ca4 | z | 0.0711 | -0.0028 | -0.1172 | -0.0102 | 0.0461 | -0.0060 |
| Rb1 | x | 0.0507 | 0.0869 | 0.0771 | 0.2805 | 0.0395 | -0.0147 |
| Rb1 | y | -0.0293 | -0.0947 | 0.0213 | -0.0114 | 0.2561 | 0.0052 |
| Rb1 | z | 0.0080 | -0.0076 | -0.0292 | -0.0077 | -0.0389 | 0.2680 |
| Rb2 | x | -0.1079 | -0.1588 | -0.0578 | -0.1260 | 0.0036 | -0.0021 |
| Rb2 | y | 0.1479 | 0.0986 | 0.0275 | 0.0279 | -0.1371 | -0.0457 |
| Rb2 | z | -0.0126 | 0.0475 | 0.0926 | -0.0532 | -0.0443 | -0.1291 |
| Rb3 | x | 0.2868 | 0.3512 | 0.1622 | -0.0395 | 0.0110 | 0.0087 |
| Rb3 | y | 0.1896 | 0.0749 | -0.0137 | -0.0090 | -0.0886 | 0.1470 |
| Rb3 | z | 0.0074 | -0.0239 | -0.0164 | -0.0827 | 0.0826 | -0.0225 |
| Rb4 | x | 0.2545 | 0.0813 | 0.0996 | 0.0113 | 0.0177 | -0.2784 |
| Rb4 | y | -0.7577 | -0.0518 | 0.6313 | -0.0426 | 0.0555 | -0.0587 |
| Rb4 | z | 0.0141 | -0.0380 | 0.0504 | 0.3889 | 0.0923 | -0.0059 |
| Rb5 | x | -0.2648 | -0.1988 | -0.1098 | -0.1121 | -0.0401 | -0.3262 |
| Rb5 | y | -0.8257 | -0.0977 | 0.7049 | 0.0888 | -0.0481 | 0.0290 |
| Rb5 | z | -0.0278 | -0.0189 | -0.0841 | 0.4288 | -0.0446 | -0.1138 |
| Rb6 | x | -0.1691 | -0.0858 | -0.0542 | -0.1274 | -0.0285 | 0.3901 |
| Rb6 | y | 0.7786 | 0.0674 | -0.7682 | -0.0433 | -0.1215 | 0.0335 |
| Rb6 | z | 0.0216 | 0.0610 | 0.0083 | -0.3509 | -0.0319 | -0.0899 |
| Rb7 | x | -0.1471 | -0.1659 | -0.0539 | -0.2421 | 0.0184 | -0.0605 |
| Rb7 | y | -0.0586 | -0.0724 | -0.0418 | -0.0386 | -0.1489 | -0.0441 |
| Rb7 | z | 0.0533 | -0.1049 | -0.1503 | -0.0461 | -0.0194 | -0.3087 |
| Rb8 | x | 0.0530 | 0.0824 | 0.0986 | 0.1375 | -0.0308 | -0.0625 |
| Rb8 | y | 0.0379 | 0.1411 | 0.1411 | 0.0252 | 0.0989 | 0.0015 |
| Rb8 | z | 0.0000 | 0.0262 | -0.0033 | -0.0348 | -0.0717 | 0.1168 |
| Rb9 | x | 0.0508 | -0.1132 | -0.2200 | 0.0429 | -0.0037 | -0.0698 |
| Rb9 | y | 0.0260 | 0.0717 | 0.1732 | 0.0038 | 0.0009 | -0.0036 |
| Rb9 | z | -0.0100 | -0.0008 | 0.0190 | -0.0421 | 0.0470 | 0.0182 |
| Rb10 | x | 0.0241 | -0.1809 | -0.0386 | 0.0025 | -0.0297 | 0.3883 |
| Rb10 | y | 0.5796 | -0.1197 | -0.7790 | 0.0533 | 0.0385 | -0.0412 |
| Rb10 | z | -0.0307 | 0.0656 | -0.0088 | -0.2874 | 0.1326 | 0.0022 |
| Rb11 | x | 0.1283 | 0.1934 | 0.1196 | 0.0970 | 0.0437 | 0.4249 |
| Rb11 | y | 0.6916 | -0.0815 | -0.8747 | -0.0424 | 0.0857 | -0.0383 |
| Rb11 | z | -0.0174 | -0.1840 | 0.0060 | -0.3290 | -0.0771 | 0.1271 |
| Rb12 | x | 0.0375 | 0.1372 | 0.0267 | 0.0636 | -0.0074 | -0.3396 |
| Rb12 | y | -0.7339 | 0.0638 | 0.8030 | 0.0071 | 0.0042 | 0.0009 |
| Rb12 | z | 0.0038 | 0.1959 | 0.0886 | 0.4362 | -0.0497 | 0.1459 |
| Sr1 | x | -0.0242 | 0.0315 | -0.2764 | -0.0501 | 0.0225 | -0.0724 |
| Sr1 | y | -0.0688 | 0.0338 | -0.0381 | -0.0707 | -0.0141 | 0.0694 |
| Sr1 | z | -0.0034 | -0.0418 | 0.0648 | -0.0744 | -0.1169 | 0.0122 |
| Sr2 | x | 0.0136 | -0.0086 | 0.2619 | 0.0015 | -0.0413 | -0.0953 |
| Sr2 | y | 0.0181 | 0.0447 | 0.0078 | 0.0566 | 0.0007 | -0.0420 |
| Sr2 | z | -0.0111 | 0.0974 | -0.0690 | -0.1653 | 0.0931 | 0.0225 |
| Sr3 | x | -0.0910 | -0.0556 | -0.0387 | -0.0520 | -0.0187 | 0.0199 |
| Sr3 | y | 0.1594 | -0.2193 | 0.0509 | -0.0298 | -0.0111 | -0.0036 |
| Sr3 | z | -0.0993 | 0.0412 | -0.0606 | 0.0337 | -0.0805 | 0.0034 |
| Sr4 | x | -0.0141 | -0.0463 | 0.0758 | 0.0025 | 0.0598 | 0.0777 |
| Sr4 | y | -0.0537 | -0.0843 | -0.0038 | -0.0351 | -0.0082 | -0.1025 |
| Sr4 | z | 0.0129 | -0.0252 | 0.0167 | 0.1772 | 0.0830 | 0.0090 |
| Cd1 | x | 0.2567 | 0.2024 | 0.3420 | 0.0329 | -0.0335 | 0.0931 |
| Cd1 | y | -0.3227 | -0.4696 | -0.3460 | 0.1108 | 0.0091 | 0.0601 |
| Cd1 | z | -0.1362 | -0.2687 | -0.4105 | 0.1173 | -0.0565 | -0.0611 |
| Cd2 | x | 0.0602 | 0.0623 | 0.0378 | 0.0402 | 0.0326 | -0.1023 |
| Cd2 | y | 0.3671 | 0.6692 | 0.3661 | -0.0246 | 0.0002 | 0.0518 |
| Cd2 | z | 0.0142 | 0.0813 | 0.2705 | -0.0934 | -0.0503 | -0.0497 |
| Cd3 | x | -0.2205 | -0.1569 | -0.3179 | 0.0044 | 0.0311 | 0.0337 |
| Cd3 | y | 0.0754 | 0.2907 | 0.1179 | -0.1211 | -0.0587 | -0.0477 |
| Cd3 | z | 0.1508 | 0.2741 | 0.3369 | 0.1381 | 0.0457 | -0.0431 |
| Cd4 | x | 0.0010 | 0.0260 | -0.0042 | -0.0218 | -0.0090 | 0.0051 |
| Cd4 | y | 0.1104 | 0.3064 | 0.1415 | -0.0076 | 0.0163 | -0.0218 |
| Cd4 | z | 0.0122 | -0.0331 | -0.1199 | 0.0527 | 0.0170 | 0.0080 |

Summing over the atoms with a mode's eigenvector, over the roots of the masses, gives its Raman tensor, in Å²/√amu. A degenerate mode has one for each partner.

| cm⁻¹ | Symmetry | xx | yy | zz | yz | xz | xy |
| --- | --- | --- | --- | --- | --- | --- | --- |
| 8.1 | A | -0.003 | -0.005 | 0.003 | 0.007 | -0.003 | 0.014 |
| 9.2 | A | 0.006 | -0.003 | -0.003 | -0.015 | -0.003 | -0.007 |
| 17.1 | A | -0.018 | -0.034 | -0.019 | 0.000 | -0.001 | 0.003 |
| 17.5 | A | -0.006 | -0.016 | -0.008 | 0.001 | 0.002 | -0.028 |
| 22.2 | A | 0.001 | 0.018 | -0.002 | -0.002 | 0.002 | -0.007 |
| 22.9 | A | 0.001 | 0.003 | -0.011 | -0.003 | 0.000 | 0.005 |
| 24.5 | A | 0.004 | -0.008 | 0.001 | 0.008 | -0.009 | 0.005 |
| 25.6 | A | 0.009 | 0.011 | 0.008 | 0.010 | 0.003 | -0.019 |
| 26.5 | A | -0.015 | 0.012 | -0.001 | -0.008 | 0.005 | -0.011 |
| 27.4 | A | 0.009 | -0.007 | 0.004 | 0.006 | -0.007 | -0.012 |
| 28.0 | A | 0.011 | 0.010 | -0.005 | -0.002 | 0.003 | -0.003 |
| 28.0 | A | -0.007 | 0.025 | 0.000 | 0.001 | -0.004 | -0.001 |
| 29.2 | A | 0.016 | 0.026 | 0.001 | 0.017 | -0.008 | -0.013 |
| 30.1 | A | -0.009 | -0.019 | 0.000 | -0.015 | 0.007 | -0.001 |
| 31.7 | A | -0.014 | -0.015 | 0.013 | 0.005 | -0.001 | -0.002 |
| 33.5 | A | -0.015 | 0.007 | 0.011 | 0.009 | 0.014 | -0.006 |
| 33.6 | A | -0.001 | -0.010 | -0.010 | -0.010 | 0.006 | 0.001 |
| 34.4 | A | -0.010 | -0.019 | -0.001 | -0.009 | -0.003 | 0.004 |
| 35.4 | A | 0.027 | 0.036 | 0.014 | 0.030 | -0.001 | 0.001 |
| 36.5 | A | 0.011 | 0.001 | 0.007 | 0.029 | 0.013 | 0.003 |
| 40.4 | A | -0.034 | -0.024 | -0.003 | 0.002 | -0.004 | 0.011 |
| 42.3 | A | 0.005 | -0.011 | -0.006 | -0.019 | 0.008 | 0.006 |
| 42.6 | A | 0.007 | -0.018 | -0.011 | -0.001 | -0.004 | -0.029 |
| 43.7 | A | -0.019 | -0.015 | -0.007 | 0.004 | 0.002 | -0.027 |
| 44.9 | A | -0.002 | -0.005 | 0.002 | 0.000 | -0.001 | -0.059 |
| 45.5 | A | -0.028 | 0.001 | -0.002 | 0.041 | -0.018 | 0.008 |
| 46.7 | A | -0.010 | -0.004 | 0.012 | -0.032 | -0.016 | 0.030 |
| 48.4 | A | -0.020 | 0.013 | 0.002 | -0.022 | -0.006 | -0.011 |
| 49.0 | A | 0.016 | -0.005 | -0.003 | 0.057 | 0.009 | 0.015 |
| 49.4 | A | -0.018 | 0.036 | 0.029 | 0.017 | 0.004 | -0.009 |
| 52.0 | A | -0.016 | 0.011 | 0.023 | 0.003 | 0.008 | 0.017 |
| 52.3 | A | -0.008 | 0.008 | 0.009 | -0.003 | 0.025 | 0.012 |
| 53.0 | A | -0.016 | 0.017 | 0.009 | 0.017 | -0.008 | 0.029 |
| 53.5 | A | -0.041 | 0.016 | 0.046 | 0.026 | 0.000 | -0.005 |
| 53.6 | A | -0.008 | -0.012 | 0.014 | 0.007 | -0.005 | 0.018 |
| 54.6 | A | 0.008 | -0.005 | -0.012 | -0.011 | 0.022 | 0.016 |
| 55.0 | A | -0.045 | -0.012 | 0.036 | -0.026 | 0.020 | -0.022 |
| 55.2 | A | -0.029 | -0.007 | 0.029 | 0.008 | -0.009 | -0.004 |
| 56.1 | A | 0.040 | 0.009 | -0.039 | 0.006 | 0.006 | -0.007 |
| 56.5 | A | 0.004 | -0.004 | -0.032 | -0.039 | 0.003 | -0.013 |
| 57.6 | A | -0.001 | -0.017 | -0.025 | 0.029 | 0.009 | 0.006 |
| 58.0 | A | 0.003 | 0.003 | 0.004 | 0.031 | 0.004 | -0.041 |
| 58.8 | A | 0.011 | 0.046 | -0.003 | 0.004 | 0.008 | 0.001 |
| 59.0 | A | 0.003 | 0.006 | -0.015 | -0.007 | -0.019 | -0.049 |
| 59.9 | A | 0.005 | 0.020 | 0.007 | -0.010 | -0.003 | 0.023 |
| 60.5 | A | 0.011 | -0.003 | -0.005 | 0.017 | 0.003 | 0.030 |
| 60.8 | A | 0.005 | 0.012 | -0.010 | 0.049 | 0.008 | 0.006 |
| 62.1 | A | -0.004 | -0.009 | -0.002 | 0.000 | 0.006 | 0.006 |
| 62.7 | A | -0.013 | -0.001 | 0.001 | -0.040 | 0.005 | 0.047 |
| 63.2 | A | -0.013 | 0.001 | -0.021 | -0.022 | 0.006 | 0.032 |
| 64.5 | A | 0.004 | -0.001 | 0.012 | -0.005 | 0.013 | -0.037 |
| 66.5 | A | -0.004 | 0.018 | -0.008 | 0.000 | 0.011 | -0.013 |
| 67.2 | A | 0.020 | 0.107 | 0.023 | 0.010 | 0.004 | 0.006 |
| 69.1 | A | 0.005 | -0.023 | -0.006 | -0.040 | 0.003 | 0.003 |
| 70.4 | A | 0.023 | 0.065 | 0.023 | -0.022 | -0.009 | 0.003 |
| 71.3 | A | 0.006 | 0.026 | 0.008 | -0.031 | -0.005 | -0.013 |
| 73.1 | A | -0.001 | -0.013 | 0.009 | 0.046 | 0.010 | -0.002 |
| 73.5 | A | -0.009 | -0.014 | -0.002 | -0.038 | -0.009 | -0.027 |
| 74.3 | A | -0.007 | 0.020 | 0.009 | 0.022 | 0.000 | -0.027 |
| 74.6 | A | -0.002 | 0.002 | -0.003 | 0.047 | 0.007 | 0.043 |
| 75.0 | A | 0.006 | 0.017 | 0.011 | -0.005 | -0.003 | -0.013 |
| 76.8 | A | 0.003 | 0.013 | 0.000 | -0.003 | 0.006 | -0.013 |
| 77.7 | A | 0.028 | 0.042 | 0.018 | -0.014 | 0.008 | -0.056 |
| 78.9 | A | 0.016 | 0.011 | 0.003 | 0.052 | -0.003 | -0.001 |
| 80.1 | A | 0.004 | -0.001 | 0.003 | -0.018 | -0.011 | 0.014 |
| 80.8 | A | 0.001 | -0.008 | 0.005 | -0.013 | 0.006 | -0.013 |
| 83.4 | A | 0.028 | -0.008 | 0.013 | 0.008 | 0.022 | 0.035 |
| 84.5 | A | -0.011 | -0.016 | -0.027 | 0.012 | -0.009 | -0.002 |
| 85.9 | A | 0.027 | 0.065 | 0.021 | 0.036 | -0.005 | 0.010 |
| 86.9 | A | 0.014 | 0.006 | -0.003 | 0.012 | 0.000 | -0.002 |
| 88.7 | A | -0.015 | -0.001 | 0.007 | 0.051 | -0.011 | -0.046 |
| 90.1 | A | -0.021 | 0.030 | 0.015 | -0.005 | 0.014 | 0.035 |
| 91.8 | A | 0.009 | -0.026 | 0.000 | 0.006 | -0.003 | 0.000 |
| 92.9 | A | 0.076 | 0.096 | 0.049 | 0.082 | 0.006 | 0.007 |
| 93.7 | A | 0.064 | -0.130 | -0.043 | 0.010 | 0.000 | -0.010 |
| 94.7 | A | -0.034 | 0.067 | -0.013 | 0.075 | 0.005 | 0.016 |
| 95.4 | A | -0.011 | 0.004 | -0.009 | -0.001 | -0.003 | 0.032 |
| 96.9 | A | 0.027 | -0.123 | -0.018 | 0.025 | 0.020 | 0.020 |
| 97.7 | A | 0.019 | -0.170 | 0.002 | -0.042 | 0.015 | -0.003 |
| 97.8 | A | -0.050 | 0.114 | -0.057 | -0.033 | 0.028 | -0.049 |
| 98.9 | A | -0.021 | -0.023 | 0.013 | -0.027 | -0.011 | 0.024 |
| 99.6 | A | -0.006 | 0.089 | -0.009 | -0.044 | 0.002 | 0.076 |
| 100.4 | A | -0.036 | -0.249 | -0.021 | 0.003 | 0.012 | -0.028 |
| 100.5 | A | 0.039 | 0.237 | -0.011 | -0.006 | -0.016 | -0.032 |
| 101.2 | A | 0.006 | -0.086 | -0.010 | -0.044 | -0.001 | 0.009 |
| 102.9 | A | -0.025 | -0.014 | 0.025 | -0.056 | 0.009 | 0.013 |
| 104.0 | A | 0.023 | -0.083 | -0.015 | 0.026 | -0.019 | -0.060 |
| 104.4 | A | -0.004 | -0.098 | 0.041 | 0.039 | 0.009 | 0.091 |
| 105.1 | A | -0.007 | -0.046 | -0.002 | 0.019 | -0.003 | -0.029 |
| 105.6 | A | -0.002 | 0.081 | 0.018 | -0.019 | 0.015 | 0.021 |
| 106.1 | A | 0.017 | -0.076 | -0.007 | -0.012 | -0.021 | 0.004 |
| 106.3 | A | 0.007 | -0.021 | 0.030 | 0.030 | -0.014 | 0.039 |
| 107.2 | A | 0.003 | 0.057 | 0.035 | 0.010 | 0.007 | -0.005 |
| 107.6 | A | 0.007 | -0.062 | -0.042 | -0.008 | -0.001 | 0.056 |
| 108.9 | A | 0.034 | -0.019 | -0.087 | -0.006 | -0.007 | 0.005 |
| 109.5 | A | 0.013 | 0.001 | 0.034 | 0.016 | 0.020 | 0.082 |
| 109.6 | A | 0.012 | 0.125 | 0.009 | -0.025 | 0.004 | 0.045 |
| 110.1 | A | -0.021 | 0.025 | 0.014 | 0.005 | -0.033 | 0.104 |
| 110.8 | A | -0.014 | -0.100 | -0.023 | -0.024 | -0.006 | -0.007 |
| 111.4 | A | -0.001 | -0.014 | 0.014 | -0.028 | -0.025 | -0.065 |
| 112.7 | A | 0.012 | 0.002 | -0.039 | -0.129 | -0.013 | 0.057 |
| 113.8 | A | 0.013 | 0.019 | 0.023 | 0.096 | -0.020 | -0.107 |
| 114.3 | A | -0.009 | -0.009 | 0.037 | -0.093 | -0.007 | -0.016 |
| 114.5 | A | -0.026 | 0.046 | 0.039 | -0.063 | 0.016 | -0.105 |
| 115.4 | A | -0.009 | -0.055 | -0.046 | -0.102 | 0.005 | -0.012 |
| 115.6 | A | -0.027 | -0.069 | 0.036 | -0.099 | -0.009 | -0.001 |
| 116.6 | A | -0.001 | 0.054 | 0.048 | -0.116 | 0.025 | -0.056 |
| 117.1 | A | -0.042 | 0.008 | 0.046 | 0.030 | 0.071 | 0.149 |
| 117.8 | A | -0.037 | -0.041 | -0.039 | -0.050 | 0.068 | 0.042 |
| 118.3 | A | 0.029 | 0.003 | -0.004 | -0.037 | -0.044 | 0.100 |
| 119.7 | A | 0.019 | 0.027 | 0.007 | 0.018 | -0.053 | 0.063 |
| 121.3 | A | -0.022 | -0.009 | -0.020 | 0.170 | 0.027 | -0.025 |
| 121.6 | A | -0.010 | -0.006 | -0.023 | -0.008 | 0.004 | 0.083 |
| 122.9 | A | 0.008 | -0.008 | 0.002 | -0.006 | 0.013 | 0.006 |
| 124.0 | A | 0.043 | 0.017 | -0.002 | 0.020 | -0.020 | 0.020 |
| 125.4 | A | 0.024 | 0.013 | 0.004 | -0.006 | -0.005 | 0.010 |
| 125.8 | A | -0.026 | 0.011 | -0.008 | -0.037 | 0.017 | -0.033 |
| 126.4 | A | -0.009 | 0.015 | 0.055 | 0.023 | -0.005 | -0.123 |
| 128.1 | A | -0.019 | -0.009 | -0.012 | 0.019 | -0.030 | 0.092 |
| 129.0 | A | 0.078 | 0.014 | -0.001 | -0.021 | 0.045 | 0.091 |
| 129.8 | A | 0.037 | -0.023 | -0.009 | -0.055 | -0.020 | -0.044 |
| 130.6 | A | -0.010 | -0.024 | -0.019 | 0.082 | -0.009 | 0.037 |
| 136.8 | A | -0.015 | -0.077 | -0.071 | -0.018 | 0.001 | -0.004 |
| 141.6 | A | 0.463 | -0.055 | -0.653 | -0.008 | -0.088 | -0.015 |
| 143.7 | A | 0.091 | 0.001 | -0.078 | 0.010 | 0.036 | 0.016 |
| 145.1 | A | -0.519 | 0.003 | 0.533 | 0.005 | -0.092 | 0.008 |
| 150.3 | A | -0.089 | 0.048 | 0.158 | -0.005 | -0.010 | 0.005 |
| 152.6 | A | 0.028 | 0.003 | -0.030 | 0.009 | 0.005 | 0.005 |
| 154.0 | A | -0.121 | -0.087 | -0.039 | 0.013 | -0.006 | 0.016 |
| 162.1 | A | -0.022 | 0.011 | 0.023 | 0.009 | 0.000 | 0.008 |
| 165.2 | A | 0.052 | -0.018 | -0.073 | 0.012 | -0.011 | 0.032 |
| 165.4 | A | 0.033 | 0.029 | -0.014 | 0.001 | 0.036 | 0.012 |
| 170.3 | A | 0.013 | 0.020 | -0.007 | -0.005 | -0.065 | 0.000 |
| 178.3 | A | -0.037 | -0.047 | -0.108 | 0.016 | -0.403 | 0.010 |
| 183.5 | A | 0.022 | 0.131 | 0.128 | -0.003 | 0.080 | 0.002 |
| 185.1 | A | 0.033 | 0.064 | 0.066 | 0.000 | 0.188 | 0.011 |
| 185.9 | A | 0.005 | 0.026 | 0.014 | -0.010 | 0.074 | -0.002 |
| 188.2 | A | 0.034 | 0.002 | -0.041 | 0.006 | 0.145 | -0.002 |
| 192.2 | A | -0.002 | 0.027 | 0.084 | -0.010 | -0.079 | 0.014 |
| 193.8 | A | 0.000 | -0.046 | -0.008 | 0.006 | -0.080 | -0.016 |
| 198.1 | A | -0.052 | 0.001 | 0.006 | -0.008 | -0.348 | 0.007 |
| 201.0 | A | -0.068 | -0.026 | -0.039 | -0.033 | 0.063 | 0.008 |
| 206.2 | A | -0.109 | -0.059 | -0.016 | 0.033 | 0.085 | 0.014 |
| 208.8 | A | -0.197 | -0.109 | -0.044 | 0.003 | -0.331 | -0.013 |
| 211.4 | A | 0.290 | 0.193 | 0.068 | -0.014 | -0.181 | -0.018 |
| 212.9 | A | -0.092 | -0.056 | -0.038 | 0.000 | -0.189 | 0.015 |
| 216.6 | A | 0.230 | 0.118 | 0.097 | -0.007 | -0.173 | 0.002 |
| 219.6 | A | -0.217 | -0.176 | -0.176 | 0.006 | 0.149 | 0.005 |
| 223.5 | A | 0.026 | -0.027 | 0.030 | 0.010 | 0.056 | 0.009 |
| 226.9 | A | -0.092 | -0.048 | -0.082 | -0.005 | 0.190 | 0.004 |
| 231.6 | A | -0.020 | -0.034 | 0.024 | -0.003 | 0.080 | 0.001 |
| 233.9 | A | 0.140 | 0.016 | 0.118 | 0.014 | 0.000 | 0.000 |
| 237.0 | A | -0.027 | 0.065 | 0.020 | -0.011 | -0.018 | -0.006 |
| 240.0 | A | 0.018 | 0.000 | -0.045 | -0.002 | 0.041 | 0.005 |
| 241.2 | A | -0.021 | -0.048 | -0.050 | 0.009 | 0.051 | -0.014 |
| 241.4 | A | 0.065 | 0.074 | 0.072 | -0.004 | -0.063 | -0.008 |
| 244.6 | A | 0.028 | 0.065 | 0.042 | -0.004 | 0.059 | -0.006 |
| 246.2 | A | 0.017 | 0.022 | 0.026 | 0.008 | 0.034 | 0.012 |
| 249.3 | A | 0.015 | 0.076 | 0.004 | -0.006 | -0.002 | 0.008 |
| 249.7 | A | -0.044 | -0.002 | -0.065 | -0.002 | 0.025 | 0.015 |
| 251.0 | A | -0.025 | 0.011 | -0.039 | 0.011 | 0.008 | -0.002 |
| 253.2 | A | 0.163 | 0.142 | 0.161 | -0.002 | -0.039 | -0.018 |
| 256.0 | A | -0.272 | -0.360 | -0.277 | -0.006 | -0.028 | 0.014 |
| 259.0 | A | 0.195 | 0.131 | 0.177 | -0.005 | 0.044 | -0.001 |
| 260.7 | A | 0.038 | 0.001 | 0.040 | -0.013 | 0.002 | 0.011 |
| 265.4 | A | -0.178 | -0.157 | -0.160 | -0.008 | -0.097 | -0.004 |
| 266.0 | A | -0.004 | -0.038 | -0.042 | 0.000 | 0.010 | 0.004 |
| 270.0 | A | 0.100 | 0.055 | 0.078 | 0.006 | 0.028 | -0.010 |
| 272.9 | A | 0.507 | 0.335 | 0.417 | 0.000 | -0.018 | -0.001 |
| 274.8 | A | -0.107 | -0.128 | -0.132 | 0.017 | -0.046 | 0.008 |
| 277.5 | A | -0.289 | -0.281 | -0.233 | -0.012 | 0.017 | -0.011 |
| 280.1 | A | 0.329 | 0.228 | 0.294 | -0.006 | 0.014 | -0.007 |
| 281.2 | A | 0.616 | 0.432 | 0.522 | 0.019 | -0.028 | 0.001 |
| 282.2 | A | 0.081 | 0.117 | 0.054 | 0.023 | -0.004 | -0.010 |
| 284.2 | A | -0.002 | 0.001 | 0.016 | 0.010 | -0.021 | -0.001 |
| 290.9 | A | 0.080 | 0.011 | 0.017 | 0.011 | -0.003 | -0.006 |
| 294.3 | A | 0.030 | 0.013 | 0.045 | -0.018 | 0.012 | -0.008 |

#### The lines of a powder

A powder sees only a tensor's mean a and its anisotropy γ, summed in squares over any partners. The activity, here for each primitive cell, is 45a² + 7γ², and the depolarisation ratio is 3γ²/(45a² + 4γ²), which is 0.75 unless the mode keeps the whole symmetry. For the strongest line, at 142 cm⁻¹ (A), a² = 0.0067 and γ² = 0.9608 Å⁴/amu, so 45a² + 7γ² = 7.03. A line's area is the activity times (ν₀ − ν)⁴ (n + 1)/ν, where ν₀ is the laser's 18,797 cm⁻¹ and n is the mode's occupation, here 1.028 at 300 K. These modes include polar ones. Light that is sent straight back makes a wave along its own path, whose field mixes those modes and moves some of their scattering to other frequencies. So the waves were found for 300 directions, and each one's scattering was shared among the modes that it is made of, with a weight of 1/(1 + (Δ/15 cm⁻¹)⁴) for its distance Δ from each. That usually lowers a polar line's activity, and mixing can raise it. The depolarisation ratios are those of the plain tensors. For this line the activity that is seen becomes 6.81. As the share of the light that is sent straight back, this line's is 3.84 × 10⁻⁹ per cm and steradian.

| cm⁻¹ | Symmetry | a² | γ² | Activity (Å⁴/amu) | Activity seen | Depolarisation | Area (strongest = 100) | Kinetic energy and motion |
| --- | --- | --- | --- | --- | --- | --- | --- | --- |
| 8.1 | A | 0 | 0.0008 | 0.0059 | 0.0058 | 0.72 | 19.9 | Rb 61%, Cl 37% |
| 9.2 | A | 0 | 0.0010 | 0.0067 | 0.0068 | 0.75 | 17.9 | Rb 60%, Cl 37% |
| 17.1 | A | 0.0006 | 0.0003 | 0.0271 | 0.0267 | 0.03 | 21.0 | Rb 71%, Cl 28% |
| 17.5 | A | 0.0001 | 0.0025 | 0.0217 | 0.0223 | 0.53 | 16.6 | Rb 81%, Cl 18% |
| 22.2 | A | 0 | 0.0005 | 0.0052 | 0.0050 | 0.42 | 2.4 | Cl 52%, Rb 41% |
| 22.9 | A | 0 | 0.0003 | 0.0021 | 0.0031 | 0.63 | 1.4 | Rb 48%, Cl 47% |
| 24.5 | A | 0 | 0.0006 | 0.0045 | 0.0053 | 0.74 | 2.0 | Rb 70%, Cl 27% |
| 25.6 | A | 0.0001 | 0.0014 | 0.0137 | 0.0136 | 0.45 | 4.8 | Rb 83%, Cl 16% |
| 26.5 | A | 0 | 0.0012 | 0.0083 | 0.0078 | 0.73 | 2.6 | Rb 70%, Cl 24% |
| 27.4 | A | 0 | 0.0009 | 0.0065 | 0.0063 | 0.71 | 2.0 | Rb 59%, Cl 33% |
| 28.0 | A | 0 | 0.0003 | 0.0035 | 0.0078 | 0.37 | 2.3 | Rb 53%, Cl 41% |
| 28.0 | A | 0 | 0.0009 | 0.0079 | 0.0095 | 0.51 | 2.8 | Rb 63%, Cl 28% |
| 29.2 | A | 0.0002 | 0.0021 | 0.0236 | 0.0210 | 0.37 | 5.8 | Rb 46%, Cl 43% |
| 30.1 | A | 0.0001 | 0.0012 | 0.0121 | 0.0121 | 0.41 | 3.1 | Rb 49%, Cl 42% |
| 31.7 | A | 0 | 0.0008 | 0.0068 | 0.0064 | 0.54 | 1.5 | Rb 55%, Cl 36% |
| 33.5 | A | 0 | 0.0015 | 0.0103 | 0.0105 | 0.75 | 2.2 | Cl 49%, Rb 41% |
| 33.6 | A | 0 | 0.0005 | 0.0053 | 0.0067 | 0.35 | 1.4 | Rb 56%, Cl 40% |
| 34.4 | A | 0.0001 | 0.0006 | 0.0087 | 0.0086 | 0.24 | 1.7 | Rb 57%, Cl 34% |
| 35.4 | A | 0.0007 | 0.0031 | 0.0509 | 0.0520 | 0.22 | 9.9 | Rb 56%, Cl 34% |
| 36.5 | A | 0 | 0.0031 | 0.0236 | 0.0213 | 0.65 | 3.8 | Rb 51%, Cl 40% |
| 40.4 | A | 0.0004 | 0.0012 | 0.0265 | 0.0271 | 0.15 | 4.0 | Rb 55%, Cl 33% |
| 42.3 | A | 0 | 0.0015 | 0.0114 | 0.0123 | 0.67 | 1.7 | Rb 53%, Cl 34% |
| 42.6 | A | 0.0001 | 0.0031 | 0.0242 | 0.0254 | 0.63 | 3.4 | Rb 56%, Cl 33% |
| 43.7 | A | 0.0002 | 0.0025 | 0.0256 | 0.0197 | 0.40 | 2.5 | Rb 48%, Cl 35% |
| 44.9 | A | 0 | 0.0106 | 0.0744 | 0.0567 | 0.75 | 6.8 | Cl 58%, Rb 22% |
| 45.5 | A | 0.0001 | 0.0069 | 0.0527 | 0.0612 | 0.65 | 7.2 | Cl 45%, Rb 41% |
| 46.7 | A | 0 | 0.0069 | 0.0486 | 0.0533 | 0.75 | 6.0 | Rb 50%, Cl 37% |
| 48.4 | A | 0 | 0.0028 | 0.0194 | 0.0234 | 0.74 | 2.4 | Rb 53%, Cl 32% |
| 49.0 | A | 0 | 0.0109 | 0.0763 | 0.0747 | 0.74 | 7.6 | Cl 48%, Rb 38% |
| 49.4 | A | 0.0002 | 0.0037 | 0.0365 | 0.0377 | 0.43 | 3.8 | Rb 53%, Cl 33% |
| 52.0 | A | 0 | 0.0022 | 0.0171 | 0.0252 | 0.63 | 2.3 | Rb 45%, Cl 39% |
| 52.3 | A | 0 | 0.0027 | 0.0192 | 0.0218 | 0.72 | 2.0 | Rb 59%, Cl 35% |
| 53.0 | A | 0 | 0.0045 | 0.0318 | 0.0403 | 0.73 | 3.5 | Rb 55%, Cl 35% |
| 53.5 | A | 0.0001 | 0.0080 | 0.0581 | 0.0388 | 0.70 | 3.3 | Rb 57%, Cl 34% |
| 53.6 | A | 0 | 0.0018 | 0.0125 | 0.0258 | 0.73 | 2.2 | Rb 49%, Cl 38% |
| 54.6 | A | 0 | 0.0028 | 0.0201 | 0.0244 | 0.73 | 2.0 | Rb 54%, Cl 31% |
| 55.0 | A | 0 | 0.0097 | 0.0696 | 0.0492 | 0.71 | 4.0 | Rb 54%, Cl 38% |
| 55.2 | A | 0 | 0.0031 | 0.0217 | 0.0360 | 0.73 | 2.9 | Rb 53%, Cl 34% |
| 56.1 | A | 0 | 0.0051 | 0.0362 | 0.0391 | 0.73 | 3.1 | Rb 57%, Cl 35% |
| 56.5 | A | 0.0001 | 0.0062 | 0.0483 | 0.0407 | 0.62 | 3.2 | Cl 56%, Rb 27% |
| 57.6 | A | 0.0002 | 0.0033 | 0.0321 | 0.0368 | 0.44 | 2.8 | Rb 45%, Cl 44% |
| 58.0 | A | 0 | 0.0080 | 0.0567 | 0.0530 | 0.74 | 3.9 | Cl 47%, Rb 28%, Cd 16% |
| 58.8 | A | 0.0003 | 0.0021 | 0.0296 | 0.0444 | 0.27 | 3.2 | Cl 50%, Rb 35% |
| 59.0 | A | 0 | 0.0089 | 0.0623 | 0.0501 | 0.75 | 3.6 | Cl 47%, Rb 38% |
| 59.9 | A | 0.0001 | 0.0021 | 0.0197 | 0.0205 | 0.47 | 1.4 | Cl 40%, Rb 31%, Cd 17% |
| 60.5 | A | 0 | 0.0038 | 0.0269 | 0.0357 | 0.75 | 2.4 | Cl 48%, Rb 27% |
| 60.8 | A | 0 | 0.0078 | 0.0549 | 0.0337 | 0.75 | 2.3 | Cl 49%, Rb 28% |
| 62.1 | A | 0 | 0.0002 | 0.0028 | 0.0069 | 0.33 | 0.5 | Cl 44%, Rb 34% |
| 62.7 | A | 0 | 0.0118 | 0.0832 | 0.0724 | 0.74 | 4.6 | Cl 42%, Rb 32% |
| 63.2 | A | 0.0001 | 0.0050 | 0.0404 | 0.0439 | 0.59 | 2.8 | Cl 48%, Rb 37% |
| 64.5 | A | 0 | 0.0049 | 0.0351 | 0.0401 | 0.71 | 2.4 | Cl 46%, Rb 23% |
| 66.5 | A | 0 | 0.0015 | 0.0105 | 0.0138 | 0.72 | 0.8 | Cl 60%, Rb 18% |
| 67.2 | A | 0.0025 | 0.0077 | 0.166 | 0.167 | 0.16 | 9.4 | Rb 48%, Cl 48% |
| 69.1 | A | 0.0001 | 0.0054 | 0.0403 | 0.0368 | 0.66 | 2.0 | Cl 66% |
| 70.4 | A | 0.0014 | 0.0035 | 0.0859 | 0.0685 | 0.14 | 3.5 | Cl 69%, Rb 17% |
| 71.3 | A | 0.0002 | 0.0038 | 0.0347 | 0.0482 | 0.50 | 2.4 | Cl 72%, Rb 18% |
| 73.1 | A | 0 | 0.0071 | 0.0501 | 0.0532 | 0.75 | 2.6 | Cl 71%, Rb 22% |
| 73.5 | A | 0.0001 | 0.0068 | 0.0504 | 0.0506 | 0.68 | 2.4 | Cl 42%, Rb 37% |
| 74.3 | A | 0.0001 | 0.0042 | 0.0315 | 0.0389 | 0.66 | 1.8 | Cl 51%, Rb 33% |
| 74.6 | A | 0 | 0.0124 | 0.0869 | 0.0748 | 0.75 | 3.5 | Cl 58%, Rb 30% |
| 75.0 | A | 0.0001 | 0.0006 | 0.0101 | 0.0140 | 0.24 | 0.6 | Cl 51%, Rb 39% |
| 76.8 | A | 0 | 0.0008 | 0.0067 | 0.0069 | 0.54 | 0.3 | Rb 44%, Cl 38% |
| 77.7 | A | 0.0009 | 0.0106 | 0.113 | 0.116 | 0.39 | 5.0 | Cl 73% |
| 78.9 | A | 0.0001 | 0.0084 | 0.0631 | 0.0598 | 0.67 | 2.5 | Cl 82% |
| 80.1 | A | 0 | 0.0020 | 0.0142 | 0.0126 | 0.73 | 0.5 | Cl 67%; bends Cd₄Cl₂₁ groups |
| 80.8 | A | 0 | 0.0013 | 0.0090 | 0.0139 | 0.74 | 0.6 | Cl 66%, Rb 16%; bends Cd₄Cl₂₁ groups |
| 83.4 | A | 0.0001 | 0.0062 | 0.0488 | 0.0453 | 0.62 | 1.7 | Cl 58%, Rb 15% |
| 84.5 | A | 0.0003 | 0.0009 | 0.0208 | 0.0407 | 0.15 | 1.5 | Cl 64% |
| 85.9 | A | 0.0014 | 0.0060 | 0.106 | 0.0760 | 0.21 | 2.7 | Cl 57%, Rb 19% |
| 86.9 | A | 0 | 0.0006 | 0.0058 | 0.0180 | 0.48 | 0.6 | Cl 65%, Rb 16% |
| 88.7 | A | 0 | 0.0148 | 0.104 | 0.0967 | 0.75 | 3.3 | Cl 60%, Cd 20% |
| 90.1 | A | 0.0001 | 0.0065 | 0.0482 | 0.0509 | 0.68 | 1.7 | Cl 67% |
| 91.8 | A | 0 | 0.0011 | 0.0093 | 0.0809 | 0.57 | 2.6 | Cl 62% |
| 92.9 | A | 0.0054 | 0.0219 | 0.396 | 0.346 | 0.20 | 10.7 | Cl 56%, Cd 24% |
| 93.7 | A | 0.0013 | 0.0289 | 0.263 | 0.220 | 0.49 | 6.7 | Cl 78%; bends Cd₄Cl₂₁ groups |
| 94.7 | A | 0 | 0.0263 | 0.186 | 0.190 | 0.74 | 5.7 | Cl 59%, Cd 16% |
| 95.4 | A | 0 | 0.0034 | 0.0250 | 0.0508 | 0.68 | 1.5 | Cl 68% |
| 96.9 | A | 0.0014 | 0.0220 | 0.218 | 0.237 | 0.43 | 6.8 | Cl 68% |
| 97.7 | A | 0.0024 | 0.0387 | 0.380 | 0.336 | 0.44 | 9.5 | Cl 65%, Rb 15% |
| 97.8 | A | 0 | 0.0410 | 0.287 | 0.336 | 0.75 | 9.5 | Cl 76% |
| 98.9 | A | 0.0001 | 0.0057 | 0.0444 | 0.125 | 0.62 | 3.5 | Cl 63% |
| 99.6 | A | 0.0006 | 0.0326 | 0.256 | 0.191 | 0.62 | 5.2 | Cl 66% |
| 100.4 | A | 0.0104 | 0.0518 | 0.833 | 0.836 | 0.23 | 22.5 | Cl 80% |
| 100.5 | A | 0.0077 | 0.0555 | 0.737 | 0.590 | 0.29 | 15.9 | Cl 72% |
| 101.2 | A | 0.0009 | 0.0133 | 0.134 | 0.223 | 0.42 | 5.9 | Cl 73% |
| 102.9 | A | 0 | 0.0124 | 0.0878 | 0.103 | 0.73 | 2.6 | Cl 69% |
| 104.0 | A | 0.0006 | 0.0228 | 0.188 | 0.172 | 0.57 | 4.4 | Cl 76%; bends Cd₄Cl₂₁ groups |
| 104.4 | A | 0.0004 | 0.0447 | 0.332 | 0.280 | 0.68 | 7.0 | Cl 77% |
| 105.1 | A | 0.0003 | 0.0053 | 0.0529 | 0.109 | 0.43 | 2.7 | Cl 64% |
| 105.6 | A | 0.0010 | 0.0088 | 0.109 | 0.121 | 0.32 | 3.0 | Cl 73% |
| 106.1 | A | 0.0005 | 0.0089 | 0.0840 | 0.0916 | 0.46 | 2.2 | Cl 71% |
| 106.3 | A | 0 | 0.0098 | 0.0695 | 0.0965 | 0.73 | 2.3 | Cl 72% |
| 107.2 | A | 0.0010 | 0.0027 | 0.0631 | 0.0660 | 0.15 | 1.6 | Cl 66% |
| 107.6 | A | 0.0010 | 0.0135 | 0.142 | 0.110 | 0.40 | 2.6 | Cl 71%, Rb 17% |
| 108.9 | A | 0.0006 | 0.0115 | 0.106 | 0.110 | 0.48 | 2.6 | Cl 75%, Rb 16% |
| 109.5 | A | 0.0003 | 0.0231 | 0.174 | 0.174 | 0.67 | 4.0 | Cl 70% |
| 109.6 | A | 0.0024 | 0.0211 | 0.255 | 0.185 | 0.33 | 4.3 | Cl 70% |
| 110.1 | A | 0 | 0.0374 | 0.264 | 0.309 | 0.74 | 7.1 | Cl 73% |
| 110.8 | A | 0.0021 | 0.0087 | 0.154 | 0.169 | 0.20 | 3.8 | Cl 70%, Rb 18% |
| 111.4 | A | 0 | 0.0176 | 0.123 | 0.195 | 0.75 | 4.4 | Cl 74% |
| 112.7 | A | 0.0001 | 0.0628 | 0.442 | 0.299 | 0.74 | 6.6 | Cl 76% |
| 113.8 | A | 0.0003 | 0.0635 | 0.460 | 0.578 | 0.71 | 12.5 | Cl 77% |
| 114.3 | A | 0 | 0.0289 | 0.204 | 0.288 | 0.74 | 6.2 | Cl 73% |
| 114.5 | A | 0.0004 | 0.0507 | 0.373 | 0.309 | 0.69 | 6.6 | Cl 75% |
| 115.4 | A | 0.0013 | 0.0336 | 0.296 | 0.289 | 0.52 | 6.1 | Cl 62%, Sr 20% |
| 115.6 | A | 0.0004 | 0.0382 | 0.286 | 0.194 | 0.67 | 4.1 | Cl 74%, Rb 16% |
| 116.6 | A | 0.0011 | 0.0545 | 0.432 | 0.495 | 0.61 | 10.2 | Cl 78% |
| 117.1 | A | 0 | 0.0903 | 0.633 | 0.626 | 0.75 | 12.8 | Cl 79% |
| 117.8 | A | 0.0015 | 0.0267 | 0.256 | 0.247 | 0.46 | 5.0 | Cl 72% |
| 118.3 | A | 0.0001 | 0.0408 | 0.289 | 0.277 | 0.73 | 5.6 | Cl 78% |
| 119.7 | A | 0.0003 | 0.0218 | 0.167 | 0.196 | 0.64 | 3.9 | Cl 84% |
| 121.3 | A | 0.0003 | 0.0906 | 0.647 | 0.509 | 0.72 | 9.8 | Cl 87%; bends Cd₄Cl₂₁ groups |
| 121.6 | A | 0.0002 | 0.0214 | 0.157 | 0.178 | 0.69 | 3.4 | Cl 86% |
| 122.9 | A | 0 | 0.0009 | 0.0066 | 0.0575 | 0.75 | 1.1 | Cl 80%; bends Cd₄Cl₂₁ groups |
| 124.0 | A | 0.0004 | 0.0051 | 0.0520 | 0.0660 | 0.41 | 1.2 | Cl 81% |
| 125.4 | A | 0.0002 | 0.0007 | 0.0135 | 0.0471 | 0.20 | 0.9 | Cl 82% |
| 125.8 | A | 0.0001 | 0.0091 | 0.0663 | 0.0598 | 0.70 | 1.1 | Cl 76%; bends Cd₄Cl₂₁ groups |
| 126.4 | A | 0.0004 | 0.0501 | 0.369 | 0.324 | 0.69 | 5.8 | Cl 84%; bends Cd₄Cl₂₁ groups |
| 128.1 | A | 0.0002 | 0.0292 | 0.212 | 0.207 | 0.70 | 3.6 | Cl 83%; bends Cd₄Cl₂₁ groups |
| 129.0 | A | 0.0009 | 0.0373 | 0.302 | 0.268 | 0.59 | 4.6 | Cl 81% |
| 129.8 | A | 0 | 0.0188 | 0.132 | 0.173 | 0.75 | 3.0 | Cl 88%; bends Cd₄Cl₂₁ groups |
| 130.6 | A | 0.0003 | 0.0247 | 0.187 | 0.153 | 0.66 | 2.6 | Cl 87%; bends Cd₄Cl₂₁ groups |
| 136.8 | A | 0.0030 | 0.0046 | 0.165 | 0.186 | 0.09 | 2.9 | Cl 44%, Ca 42% |
| 141.6 | A | 0.0067 | 0.961 | 7.03 | 6.81 | 0.70 | 100.0 | Cl 96%; bends Cd₄Cl₂₁ groups |
| 143.7 | A | 0 | 0.0264 | 0.186 | 0.637 | 0.74 | 9.1 | Cl 52%, Cd 43%; stretches Cd–Cl |
| 145.1 | A | 0 | 0.856 | 5.99 | 5.57 | 0.75 | 78.5 | Cl 95% |
| 150.3 | A | 0.0015 | 0.0464 | 0.393 | 0.390 | 0.55 | 5.2 | Cl 54%, Ca 25% |
| 152.6 | A | 0 | 0.0030 | 0.0213 | 0.0212 | 0.75 | 0.3 | Sr 44%, Cl 29%, Cd 16% |
| 154.0 | A | 0.0067 | 0.0065 | 0.349 | 0.351 | 0.06 | 4.5 | Cl 53%, Sr 21% |
| 162.1 | A | 0 | 0.0020 | 0.0147 | 0.0254 | 0.68 | 0.3 | Sr 39%, Cd 33%, Cl 24% |
| 165.2 | A | 0.0002 | 0.0156 | 0.117 | 0.0983 | 0.67 | 1.1 | Cl 41%, Sr 28%, Cd 23% |
| 165.4 | A | 0.0003 | 0.0064 | 0.0563 | 0.0670 | 0.52 | 0.8 | Cl 38%, Sr 31%, Cd 25% |
| 170.3 | A | 0.0001 | 0.0133 | 0.0967 | 0.102 | 0.71 | 1.1 | Sr 36%, Cl 33%, Cd 30% |
| 178.3 | A | 0.0041 | 0.493 | 3.63 | 3.64 | 0.69 | 36.2 | Cl 87%; stretches Cd–Cl |
| 183.5 | A | 0.0087 | 0.0308 | 0.608 | 0.586 | 0.18 | 5.6 | Cl 68%, Ca 20% |
| 185.1 | A | 0.0030 | 0.108 | 0.890 | 0.895 | 0.57 | 8.3 | Cl 60%, Ca 23% |
| 185.9 | A | 0.0002 | 0.0171 | 0.130 | 0.132 | 0.66 | 1.2 | Ca 40%, Cl 31%, Cd 27% |
| 188.2 | A | 0 | 0.0673 | 0.471 | 0.456 | 0.75 | 4.1 | Cl 67%, Ca 16% |
| 192.2 | A | 0.0013 | 0.0255 | 0.239 | 0.249 | 0.47 | 2.2 | Cl 53%, Ca 28%, Sr 18% |
| 193.8 | A | 0.0003 | 0.0220 | 0.169 | 0.154 | 0.64 | 1.3 | Cl 57%, Ca 21%, Sr 20% |
| 198.1 | A | 0.0002 | 0.368 | 2.58 | 2.60 | 0.74 | 21.7 | Cl 68%, Ca 19% |
| 201.0 | A | 0.0020 | 0.0168 | 0.205 | 0.235 | 0.32 | 1.9 | Cl 52%, Ca 39% |
| 206.2 | A | 0.0038 | 0.0323 | 0.395 | 0.475 | 0.32 | 3.7 | Cl 84%; stretches Cd–Cl out of phase |
| 208.8 | A | 0.0136 | 0.347 | 3.04 | 2.94 | 0.52 | 22.5 | Cl 63%, Ca 23% |
| 211.4 | A | 0.0337 | 0.137 | 2.48 | 2.44 | 0.20 | 18.3 | Cl 84%; stretches Cd–Cl out of phase |
| 212.9 | A | 0.0038 | 0.110 | 0.945 | 0.957 | 0.54 | 7.1 | Cl 44%, Sr 32%, Ca 23% |
| 216.6 | A | 0.0220 | 0.106 | 1.73 | 1.76 | 0.22 | 12.7 | Cl 85% |
| 219.6 | A | 0.0360 | 0.0689 | 2.10 | 2.07 | 0.11 | 14.6 | Cl 84%; stretches Cd–Cl out of phase |
| 223.5 | A | 0.0001 | 0.0130 | 0.0954 | 0.0797 | 0.70 | 0.5 | Cl 82% |
| 226.9 | A | 0.0055 | 0.110 | 1.01 | 0.949 | 0.48 | 6.4 | Cl 86%; stretches Cd–Cl out of phase |
| 231.6 | A | 0.0001 | 0.0220 | 0.158 | 0.250 | 0.71 | 1.6 | Cl 82% |
| 233.9 | A | 0.0083 | 0.0137 | 0.469 | 0.423 | 0.10 | 2.7 | Cl 82% |
| 237.0 | A | 0.0004 | 0.0078 | 0.0717 | 0.107 | 0.48 | 0.7 | Cl 77% |
| 240.0 | A | 0.0001 | 0.0082 | 0.0615 | 0.0531 | 0.67 | 0.3 | Ca 75%, Cl 24% |
| 241.2 | A | 0.0016 | 0.0094 | 0.137 | 0.164 | 0.26 | 1.0 | Cl 72%, Ca 23% |
| 241.4 | A | 0.0050 | 0.0122 | 0.310 | 0.253 | 0.13 | 1.5 | Cl 76%, Ca 17% |
| 244.6 | A | 0.0020 | 0.0116 | 0.172 | 0.199 | 0.25 | 1.2 | Cl 75%, Ca 18% |
| 246.2 | A | 0.0005 | 0.0042 | 0.0505 | 0.109 | 0.34 | 0.6 | Cl 82%; stretches Cd–Cl out of phase |
| 249.3 | A | 0.0010 | 0.0048 | 0.0788 | 0.220 | 0.22 | 1.3 | Cl 77%, Ca 15% |
| 249.7 | A | 0.0014 | 0.0057 | 0.102 | 0.138 | 0.20 | 0.8 | Cl 81%; stretches Cd–Cl out of phase |
| 251.0 | A | 0.0003 | 0.0026 | 0.0323 | 0.222 | 0.31 | 1.3 | Cl 82%; stretches Cd–Cl out of phase |
| 253.2 | A | 0.0241 | 0.0059 | 1.13 | 1.08 | 0.02 | 6.1 | Cl 76%, Ca 17% |
| 256.0 | A | 0.0918 | 0.0102 | 4.20 | 3.82 | 0.01 | 21.1 | Cl 89% |
| 259.0 | A | 0.0282 | 0.0092 | 1.33 | 0.800 | 0.02 | 4.3 | Cl 72%, Ca 21% |
| 260.7 | A | 0.0007 | 0.0024 | 0.0476 | 0.315 | 0.18 | 1.7 | Cl 78%, Ca 15% |
| 265.4 | A | 0.0272 | 0.0287 | 1.43 | 1.27 | 0.06 | 6.7 | Cl 90% |
| 266.0 | A | 0.0008 | 0.0016 | 0.0470 | 0.537 | 0.11 | 2.8 | Cl 65%, Ca 33% |
| 270.0 | A | 0.0060 | 0.0044 | 0.300 | 0.663 | 0.05 | 3.4 | Cl 82% |
| 272.9 | A | 0.176 | 0.0231 | 8.09 | 6.78 | 0.01 | 33.9 | Cl 87% |
| 274.8 | A | 0.0150 | 0.0080 | 0.732 | 2.04 | 0.03 | 10.1 | Cl 78%, Ca 20% |
| 277.5 | A | 0.0716 | 0.0044 | 3.25 | 2.21 | 0.00 | 10.8 | Cl 92%; stretches Cd–Cl |
| 280.1 | A | 0.0804 | 0.0088 | 3.68 | 6.31 | 0.01 | 30.3 | Cl 70%, Ca 28% |
| 281.2 | A | 0.274 | 0.0289 | 12.5 | 7.80 | 0.01 | 37.3 | Cl 77%, Ca 21% |
| 282.2 | A | 0.0071 | 0.0049 | 0.352 | 1.55 | 0.04 | 7.4 | Cl 80%, Ca 16%; stretches Cd–Cl |
| 284.2 | A | 0 | 0.0020 | 0.0149 | 0.744 | 0.65 | 3.5 | Cl 54%, Ca 45% |
| 290.9 | A | 0.0013 | 0.0049 | 0.0928 | 0.214 | 0.19 | 1.0 | Cl 57%, Ca 41% |
| 294.3 | A | 0.0009 | 0.0023 | 0.0557 | 0.0791 | 0.14 | 0.4 | Cl 55%, Ca 45% |

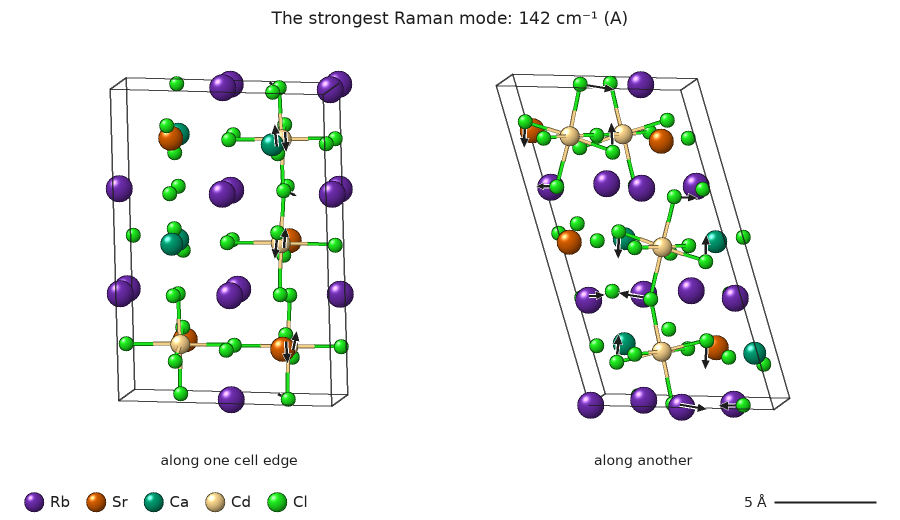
The strongest Raman mode of ordering F4-294 (P1), at 142 cm⁻¹ (A). Its kinetic energy and motion: Cl 96%; bends Cd₄Cl₂₁ groups. The arrows give the atoms' displacements, much enlarged and seen along two edges of the cell. Those under 15% of the largest are left out.

With each line a Lorentzian of 6 cm⁻¹, an assumed width, the spectrum's peaks are as follows, in % of the tallest.

| cm⁻¹ | Height |
| --- | --- |
| 9 | 28.4 |
| 17 | 31.0 |
| 28 | 20.5 |
| 35 | 19.9 |
| 46 | 26.3 |
| 55 | 27.5 |
| 67 | 18.8 |
| 73 | 17.0 |
| 100 | 58.4 |
| 115 | 53.4 |
| 126 | 24.0 |
| 142 | 100.0 |
| 165 | 6.9 |
| 178 | 28.9 |
| 198 | 20.5 |
| 210 | 31.1 |
| 226 | 9.8 |
| 242 | 6.0 |
| 256 | 21.7 |
| 274 | 40.2 |
| 280 | 57.4 |

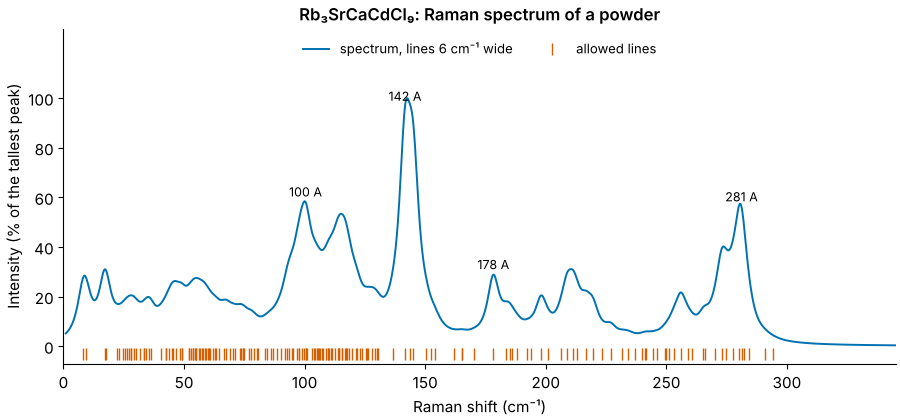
The Stokes Raman spectrum of a powder of ordering F4-294 (P1), for a laser at 532 nm and 300 K, with resonance left out, with an assumed width of 6 cm⁻¹. The ticks mark every real line that symmetry allows.

#### Error bars

The program's estimate of 0.196 Å² is 9% of the largest slope, 2.22 Å². An area goes as a slope's square, so the strongest lines' areas are within about 18%, and weak lines' less well.

The error bars are numerical, and rounded up. They leave out the functional's own error, which is usually the larger, and all effects of temperature.

### Ordering F4-1518 (P1)

#### The Raman tensors

A vibration scatters light if it changes the polarisability. The modes are from r²SCAN+rVV10. Third-order perturbation theory in r²SCAN, in our DFT code, gives how a shift of each atom changes the cell's polarisability. It bounds its own error by the change between its k-meshes and by a sum rule.

It returned these slopes of the polarisability in Å², for a shift of each atom along each axis, and 0.224 Å² as its estimate of any one's error. They were then made to sum to zero over the atoms, and averaged over the symmetry.

| Atom | Shift | xx | yy | zz | yz | xz | xy |
| --- | --- | --- | --- | --- | --- | --- | --- |
| Cl1 | x | -0.0486 | -0.1965 | 0.0812 | -0.0160 | -0.0200 | -0.0368 |
| Cl1 | y | 0.0361 | 0.6263 | 0.0126 | -0.2255 | 0.0007 | -0.1490 |
| Cl1 | z | -0.0302 | -0.1641 | 0.1967 | -0.0708 | 0.1447 | 0.0166 |
| Cl2 | x | -0.4526 | -0.0361 | -0.1029 | -0.0073 | -0.3845 | 0.5449 |
| Cl2 | y | 1.2976 | 1.7540 | 1.4149 | 0.2935 | -0.0627 | 0.2126 |
| Cl2 | z | -0.4408 | 0.2750 | -0.3431 | 0.5182 | -0.0271 | 0.0023 |
| Cl3 | x | 0.0012 | -0.1940 | 0.3354 | -0.0121 | 0.0699 | 0.2741 |
| Cl3 | y | 1.9711 | 2.7048 | 1.9935 | -0.1350 | -0.0044 | -0.2360 |
| Cl3 | z | 0.3119 | 0.1676 | 0.5560 | 0.4134 | 0.2521 | 0.0204 |
| Cl4 | x | 1.1313 | 0.5186 | -0.9472 | -0.0148 | 0.0392 | 0.0853 |
| Cl4 | y | 0.1331 | 0.0402 | -0.0523 | -0.1136 | -0.0548 | 0.4870 |
| Cl4 | z | 0.0660 | -0.2576 | -0.1272 | 0.0328 | -1.0702 | -0.0126 |
| Cl5 | x | -0.0266 | 0.0387 | -0.0117 | -0.0468 | -0.9722 | 0.0414 |
| Cl5 | y | 0.0023 | -0.1024 | -0.0753 | 0.5283 | -0.0133 | 0.0311 |
| Cl5 | z | -0.9035 | 0.4896 | 0.7572 | -0.0728 | -0.0027 | -0.0517 |
| Cl6 | x | -0.0219 | 0.1865 | -0.1153 | -0.0269 | -1.0304 | 0.0973 |
| Cl6 | y | 0.0598 | -0.0375 | -0.0687 | 0.6365 | -0.0003 | 0.1522 |
| Cl6 | z | -0.9291 | 0.6831 | 1.2491 | -0.0570 | -0.0604 | -0.0107 |
| Cl7 | x | -1.0313 | -0.5118 | 0.8619 | 0.0574 | 0.0920 | -0.0628 |
| Cl7 | y | -0.0821 | -0.2013 | 0.2865 | -0.0512 | 0.0384 | -0.4615 |
| Cl7 | z | 0.0175 | -0.0650 | -0.1672 | 0.3631 | 0.8740 | 0.0646 |
| Cl8 | x | -0.1822 | -0.0653 | -0.0951 | -0.0339 | 1.2576 | -0.1383 |
| Cl8 | y | -0.2100 | 0.0252 | 0.2015 | -0.5419 | -0.0251 | 0.0126 |
| Cl8 | z | 1.0380 | -0.5390 | -1.2025 | 0.1610 | -0.0712 | -0.0461 |
| Cl9 | x | 0.7279 | 0.5230 | -0.9571 | 0.0143 | 0.0844 | 0.1038 |
| Cl9 | y | 0.1651 | 0.0236 | -0.1523 | -0.0335 | -0.0324 | 0.5582 |
| Cl9 | z | 0.1301 | -0.0026 | 0.2721 | -0.0859 | -0.9181 | 0.0218 |
| Cl10 | x | 0.0445 | 0.2192 | -0.0251 | -0.1012 | 0.2482 | -0.2904 |
| Cl10 | y | -1.5353 | -2.4839 | -1.2330 | -0.2923 | -0.0517 | -0.0107 |
| Cl10 | z | 0.2547 | -0.2665 | 0.1786 | -0.2856 | -0.0507 | 0.1289 |
| Cl11 | x | 0.1002 | 0.0046 | 0.0089 | -0.1737 | 0.1580 | -0.5056 |
| Cl11 | y | -1.1888 | -1.1617 | -1.2754 | -0.1226 | 0.0460 | -0.0725 |
| Cl11 | z | 0.1015 | -0.2228 | 0.0350 | -0.4364 | -0.0128 | 0.0896 |
| Cl12 | x | 0.0210 | 0.0761 | -0.0525 | 0.0767 | 0.1885 | 0.0217 |
| Cl12 | y | -0.0522 | -0.4666 | 0.0876 | -0.1370 | -0.0108 | -0.0127 |
| Cl12 | z | 0.0717 | -0.3079 | -0.0677 | 0.0531 | -0.1456 | -0.1700 |
| Cl13 | x | 2.0896 | 1.0794 | 1.4075 | -0.1086 | -0.8467 | -0.4017 |
| Cl13 | y | -0.3226 | 0.4143 | 0.3081 | 0.5351 | -0.1392 | 0.1588 |
| Cl13 | z | -0.6734 | 0.7127 | 0.7285 | 0.2185 | 0.3954 | -0.1343 |
| Cl14 | x | -1.2395 | -1.0709 | -1.3981 | -0.0166 | 0.9041 | 0.1092 |
| Cl14 | y | 0.0933 | -0.1421 | -0.1510 | -0.4666 | 0.0351 | -0.4201 |
| Cl14 | z | 0.6053 | -0.5570 | -0.4416 | -0.1024 | -0.5108 | 0.0020 |
| Cl15 | x | 0.8164 | 0.7984 | -0.6846 | 0.0152 | -0.2125 | -0.2244 |
| Cl15 | y | -0.3416 | -0.3487 | 0.1795 | -0.4476 | 0.0546 | 0.5478 |
| Cl15 | z | -1.4204 | -1.2957 | -1.9419 | 0.1844 | -0.8505 | 0.0174 |
| Cl16 | x | -0.5936 | -0.6075 | 0.5200 | 0.0131 | 0.5292 | 0.1181 |
| Cl16 | y | 0.1861 | 0.1722 | -0.0787 | 0.4212 | -0.0521 | -0.4712 |
| Cl16 | z | 1.6648 | 1.1585 | 1.2423 | -0.2192 | 0.8712 | 0.0385 |
| Cl17 | x | -0.7981 | -0.6479 | 0.8378 | -0.0153 | 0.5910 | 0.0887 |
| Cl17 | y | 0.1064 | 0.1459 | 0.0391 | 0.2485 | -0.0544 | -0.5033 |
| Cl17 | z | 1.2258 | 1.0298 | 1.8524 | 0.0229 | 0.8657 | -0.0250 |
| Cl18 | x | 0.8922 | 0.4275 | 0.5336 | 0.1214 | 0.7993 | 0.1300 |
| Cl18 | y | 0.2795 | -0.1470 | -0.1718 | -0.4854 | 0.1288 | 0.1675 |
| Cl18 | z | 1.1835 | -0.5081 | -0.7001 | -0.1673 | -0.2014 | 0.0878 |
| Cl19 | x | -0.1766 | 0.0299 | -0.0882 | -0.0323 | -0.0958 | 0.5311 |
| Cl19 | y | 1.1922 | 1.3435 | 1.2916 | 0.2162 | -0.0392 | 0.1248 |
| Cl19 | z | -0.0259 | 0.2868 | 0.2180 | 0.4597 | -0.0296 | 0.0125 |
| Cl20 | x | 0.1886 | -0.5682 | 0.4771 | -0.0172 | -0.1059 | -0.0432 |
| Cl20 | y | 0.0312 | 0.6984 | 0.0386 | -0.1990 | -0.0274 | -0.7050 |
| Cl20 | z | -0.0846 | 0.0222 | 0.2945 | -0.0046 | 0.4207 | -0.0017 |
| Cl21 | x | -0.5363 | -0.0810 | -0.1886 | -0.0151 | -0.3312 | 0.2889 |
| Cl21 | y | 1.5810 | 2.6771 | 1.3666 | 0.2708 | 0.0832 | 0.1456 |
| Cl21 | z | -0.4352 | 0.2689 | -0.1459 | 0.3961 | -0.0342 | -0.0160 |
| Cl22 | x | -1.0560 | -0.5974 | 0.9103 | 0.0638 | 0.0126 | -0.0923 |
| Cl22 | y | -0.0914 | -0.0274 | -0.0081 | 0.0117 | 0.0492 | -0.5608 |
| Cl22 | z | 0.1110 | -0.1087 | -0.1349 | 0.0687 | 0.9739 | 0.0297 |
| Cl23 | x | -0.0111 | 0.0540 | -0.0398 | -0.0007 | 0.9013 | -0.0471 |
| Cl23 | y | -0.1034 | 0.0580 | 0.0927 | -0.4491 | 0.0293 | 0.0459 |
| Cl23 | z | 0.8696 | -0.4814 | -0.8272 | 0.0328 | 0.0012 | -0.0065 |
| Cl24 | x | -0.0460 | 0.2173 | -0.1133 | -0.0661 | 1.1694 | -0.1420 |
| Cl24 | y | -0.1819 | 0.1548 | 0.1440 | -0.6140 | -0.1240 | 0.1217 |
| Cl24 | z | 1.0615 | -0.6259 | -1.3692 | 0.1151 | -0.0536 | -0.1233 |
| Cl25 | x | 1.2292 | 0.6413 | -1.0801 | -0.0103 | 0.1567 | 0.0236 |
| Cl25 | y | 0.0609 | 0.1349 | -0.1878 | -0.1053 | -0.0142 | 0.6050 |
| Cl25 | z | 0.1342 | -0.1685 | -0.3742 | -0.0891 | -1.2357 | 0.0220 |
| Cl26 | x | 0.4055 | -0.0578 | -0.0714 | 0.0444 | -0.7797 | 0.1926 |
| Cl26 | y | 0.1482 | -0.1526 | -0.1331 | 0.5322 | 0.1213 | -0.1635 |
| Cl26 | z | -0.8477 | 0.5609 | 0.8921 | -0.1177 | -0.1057 | 0.0859 |
| Cl27 | x | -0.7945 | -0.5447 | 0.9414 | 0.0823 | 0.1019 | -0.0371 |
| Cl27 | y | -0.0265 | -0.1091 | -0.0412 | -0.1669 | 0.0486 | -0.5948 |
| Cl27 | z | 0.1844 | -0.0805 | 0.3966 | -0.0300 | 0.9249 | 0.0715 |
| Cl28 | x | -0.0560 | 0.2584 | -0.1206 | 0.1052 | -0.0035 | -0.4478 |
| Cl28 | y | -2.0563 | -3.0331 | -1.9681 | 0.1650 | 0.0321 | 0.2586 |
| Cl28 | z | -0.0197 | -0.0934 | -0.1136 | -0.4313 | -0.1700 | -0.1625 |
| Cl29 | x | 0.0460 | 0.2000 | 0.0052 | 0.1656 | 0.0383 | 0.0650 |
| Cl29 | y | -0.0035 | -0.6994 | -0.0720 | 0.0199 | -0.0093 | 0.1325 |
| Cl29 | z | -0.0376 | -0.1492 | -0.1815 | 0.0256 | -0.0184 | -0.0972 |
| Cl30 | x | 0.3094 | 0.1141 | 0.2913 | -0.0758 | 0.2405 | -0.3166 |
| Cl30 | y | -1.1148 | -2.0445 | -1.3989 | -0.3290 | 0.0240 | -0.1574 |
| Cl30 | z | 0.1513 | -0.4087 | 0.0211 | -0.4996 | 0.1255 | 0.1469 |
| Cl31 | x | -1.9846 | -1.3554 | -1.3259 | 0.0068 | 0.8917 | 0.3097 |
| Cl31 | y | 0.3373 | -0.4425 | -0.4802 | -0.5304 | 0.0751 | -0.4830 |
| Cl31 | z | 0.6917 | -0.8007 | -1.3491 | -0.3205 | -0.4247 | 0.0045 |
| Cl32 | x | 1.1394 | 1.2035 | 1.2762 | 0.0257 | -0.8377 | -0.0833 |
| Cl32 | y | 0.0102 | 0.1059 | 0.1219 | 0.5133 | -0.0252 | 0.4890 |
| Cl32 | z | -0.5971 | 0.6501 | 0.7841 | 0.1117 | 0.4691 | 0.0088 |
| Cl33 | x | -0.7646 | -0.5065 | 1.2055 | -0.0633 | 0.0140 | 0.2278 |
| Cl33 | y | 0.2070 | 0.2458 | -0.4595 | -0.1724 | -0.1133 | -0.4888 |
| Cl33 | z | -0.6683 | -0.3459 | -0.9952 | -0.3626 | 0.9004 | -0.0161 |
| Cl34 | x | 0.7672 | 0.4934 | -0.9745 | 0.0349 | -0.2264 | -0.1304 |
| Cl34 | y | -0.1242 | -0.1180 | 0.1805 | -0.1834 | 0.0551 | 0.4730 |
| Cl34 | z | 0.0779 | -0.1834 | -1.3813 | 0.1189 | -0.7080 | 0.0109 |
| Cl35 | x | 0.7264 | 0.6322 | -0.8095 | -0.0065 | -0.4663 | -0.1533 |
| Cl35 | y | -0.2641 | -0.1724 | 0.1143 | -0.4134 | 0.0275 | 0.5156 |
| Cl35 | z | -0.7761 | -0.7744 | -0.2569 | 0.1680 | -0.9220 | -0.0056 |
| Cl36 | x | -0.7501 | -0.3405 | -0.5099 | -0.0146 | -0.7372 | -0.1819 |
| Cl36 | y | -0.3751 | 0.1996 | 0.1470 | 0.4581 | -0.0317 | 0.1098 |
| Cl36 | z | -1.0262 | 0.5211 | 0.7619 | 0.1588 | 0.0060 | 0.0265 |
| Ca1 | x | 0.1113 | 0.0999 | -0.0433 | 0.0575 | -0.2373 | 0.0005 |
| Ca1 | y | -0.1305 | 0.2515 | -0.0829 | -0.0851 | 0.0854 | -0.0965 |
| Ca1 | z | -0.1262 | 0.0813 | 0.0246 | -0.1650 | -0.0020 | 0.0439 |
| Ca2 | x | -0.0148 | 0.0559 | -0.0057 | 0.0456 | -0.0455 | -0.0264 |
| Ca2 | y | 0.0456 | -0.2678 | 0.0113 | 0.1570 | -0.0089 | 0.1361 |
| Ca2 | z | -0.1001 | 0.1006 | 0.0487 | 0.0426 | -0.0787 | -0.0347 |
| Ca3 | x | -0.0951 | -0.1157 | 0.1216 | -0.0340 | -0.0967 | -0.0418 |
| Ca3 | y | -0.0112 | -0.0585 | 0.0144 | 0.0488 | 0.0202 | -0.0286 |
| Ca3 | z | -0.0415 | 0.0169 | -0.0485 | 0.0184 | -0.0367 | 0.0477 |
| Ca4 | x | 0.0034 | -0.0999 | 0.0875 | -0.0199 | 0.0251 | 0.0237 |
| Ca4 | y | -0.0695 | 0.3873 | 0.0015 | -0.0956 | 0.0030 | -0.1542 |
| Ca4 | z | -0.0363 | 0.1085 | 0.0562 | 0.0443 | 0.0954 | 0.0167 |
| Rb1 | x | 0.3362 | 0.2369 | -0.4231 | 0.0598 | -0.0005 | -0.1762 |
| Rb1 | y | 0.0143 | 0.2412 | 0.1669 | 0.0778 | 0.0294 | 0.0910 |
| Rb1 | z | -0.0621 | 0.1099 | -0.0209 | -0.1089 | -0.1419 | 0.0367 |
| Rb2 | x | -0.0907 | -0.2820 | 0.0044 | -0.0694 | 0.0708 | -0.1410 |
| Rb2 | y | 0.2095 | 0.2554 | 0.0120 | -0.0885 | -0.0906 | -0.1066 |
| Rb2 | z | 0.2087 | -0.1914 | -0.1987 | -0.1411 | -0.0118 | -0.0530 |
| Rb3 | x | -0.0004 | -0.1566 | -0.0597 | -0.1094 | 0.0646 | -0.1449 |
| Rb3 | y | -0.1143 | 0.0273 | -0.0732 | -0.1252 | -0.0846 | -0.0405 |
| Rb3 | z | 0.1496 | -0.3516 | -0.1918 | -0.0889 | -0.0397 | -0.1527 |
| Rb4 | x | -0.0559 | -0.1039 | 0.0636 | -0.2047 | -0.1097 | 0.4725 |
| Rb4 | y | 0.7541 | -0.0719 | -0.7293 | 0.0629 | -0.1841 | -0.0458 |
| Rb4 | z | -0.0267 | 0.2206 | 0.2725 | -0.2681 | 0.0264 | -0.1778 |
| Rb5 | x | -0.1130 | -0.1966 | 0.1654 | -0.0719 | 0.0220 | 0.4939 |
| Rb5 | y | 0.5547 | -0.2851 | -0.7233 | -0.0524 | -0.0451 | -0.1038 |
| Rb5 | z | -0.0124 | 0.0481 | 0.0530 | -0.1657 | 0.0165 | -0.0477 |
| Rb6 | x | 0.1508 | 0.0087 | 0.0899 | 0.1028 | -0.0901 | -0.1565 |
| Rb6 | y | -0.7407 | -0.3381 | 0.4827 | 0.0688 | 0.1248 | -0.0972 |
| Rb6 | z | -0.2556 | 0.2125 | 0.2284 | 0.4502 | 0.0933 | 0.1151 |
| Rb7 | x | 0.1555 | 0.0931 | 0.2743 | -0.0283 | 0.2329 | -0.0675 |
| Rb7 | y | 0.2231 | 0.2754 | -0.0104 | -0.0904 | -0.0522 | 0.0699 |
| Rb7 | z | 0.2443 | -0.3637 | -0.2277 | -0.1884 | 0.1006 | -0.0638 |
| Rb8 | x | 0.1883 | 0.2701 | -0.0362 | 0.0766 | -0.0093 | -0.1294 |
| Rb8 | y | 0.0170 | 0.2733 | 0.1184 | 0.0420 | 0.0615 | 0.0757 |
| Rb8 | z | -0.1061 | 0.1068 | -0.0936 | -0.1605 | -0.1168 | 0.0637 |
| Rb9 | x | 0.3770 | 0.3087 | -0.0500 | 0.1269 | -0.0658 | -0.0849 |
| Rb9 | y | -0.0273 | 0.0589 | 0.0331 | 0.1232 | 0.1343 | 0.1017 |
| Rb9 | z | -0.0313 | 0.2084 | 0.1677 | -0.0870 | -0.1137 | 0.1333 |
| Rb10 | x | -0.0397 | 0.0633 | -0.0130 | 0.1662 | -0.1543 | -0.2515 |
| Rb10 | y | -0.6741 | -0.0408 | 0.7695 | 0.1209 | 0.1366 | -0.0095 |
| Rb10 | z | -0.1029 | 0.3886 | 0.3122 | 0.5049 | -0.0063 | 0.2201 |
| Rb11 | x | -0.1277 | -0.0325 | -0.0254 | 0.0500 | -0.1277 | -0.2136 |
| Rb11 | y | -0.7809 | -0.2756 | 0.5612 | 0.0838 | 0.0864 | 0.0046 |
| Rb11 | z | -0.1101 | 0.2622 | -0.0393 | 0.4516 | 0.0097 | 0.0563 |
| Rb12 | x | -0.0491 | -0.2672 | 0.1143 | -0.0992 | -0.1777 | 0.4591 |
| Rb12 | y | 0.5697 | -0.3215 | -0.7094 | 0.1148 | -0.0874 | -0.0820 |
| Rb12 | z | -0.1348 | 0.1166 | 0.0540 | -0.1581 | 0.1628 | -0.1084 |
| Sr1 | x | -0.1427 | -0.1214 | 0.1101 | -0.0686 | -0.1067 | 0.0273 |
| Sr1 | y | -0.0197 | 0.1264 | -0.1160 | 0.3946 | -0.0479 | 0.0330 |
| Sr1 | z | -0.0779 | 0.1985 | -0.2258 | -0.3739 | 0.1247 | -0.1082 |
| Sr2 | x | -0.2476 | 0.1718 | -0.3203 | -0.0625 | -0.2134 | 0.0705 |
| Sr2 | y | 0.0937 | -0.1616 | -0.1223 | 0.2499 | -0.0158 | 0.5047 |
| Sr2 | z | -0.2131 | 0.0255 | -0.0816 | -0.1907 | -0.0432 | 0.0636 |
| Sr3 | x | 0.0324 | -0.3381 | 0.0739 | -0.0527 | -0.1319 | 0.0874 |
| Sr3 | y | 0.1244 | -0.0257 | -0.0226 | -0.2697 | -0.0560 | -0.4326 |
| Sr3 | z | -0.1687 | -0.0527 | 0.3262 | 0.0623 | 0.1731 | 0.0104 |
| Sr4 | x | -0.5453 | 0.0995 | 0.0072 | 0.0595 | -0.3101 | -0.1806 |
| Sr4 | y | -0.0504 | 0.1158 | 0.1478 | 0.4163 | 0.0129 | 0.5377 |
| Sr4 | z | -0.1449 | 0.1585 | -0.0589 | 0.1007 | 0.1421 | -0.0182 |
| Cd1 | x | 0.3402 | 0.1509 | 0.1664 | 0.0704 | 0.0478 | -0.0247 |
| Cd1 | y | -0.0075 | -0.0983 | -0.0266 | 0.1211 | -0.0193 | 0.0033 |
| Cd1 | z | -0.1148 | -0.1345 | -0.0397 | -0.0615 | 0.0177 | -0.0529 |
| Cd2 | x | 0.1068 | -0.0110 | 0.0587 | 0.0640 | -0.1097 | 0.0542 |
| Cd2 | y | 0.0494 | -0.0263 | 0.0339 | 0.0002 | 0.0728 | -0.1824 |
| Cd2 | z | -0.0804 | 0.0375 | 0.3328 | -0.0464 | 0.0387 | 0.0201 |
| Cd3 | x | -0.2042 | -0.0565 | -0.0076 | -0.0147 | 0.0682 | 0.0850 |
| Cd3 | y | 0.0282 | 0.1713 | 0.0829 | 0.1237 | 0.0042 | -0.0685 |
| Cd3 | z | 0.0117 | -0.0162 | 0.3504 | 0.1788 | 0.0465 | 0.0172 |
| Cd4 | x | -0.1413 | -0.1120 | -0.3347 | 0.0043 | 0.0175 | -0.0534 |
| Cd4 | y | 0.1175 | 0.1534 | 0.1674 | -0.0340 | -0.0433 | 0.0313 |
| Cd4 | z | 0.2948 | 0.2901 | 0.6838 | 0.0806 | -0.0582 | -0.0574 |

Summing over the atoms with a mode's eigenvector, over the roots of the masses, gives its Raman tensor, in Å²/√amu. A degenerate mode has one for each partner.

| cm⁻¹ | Symmetry | xx | yy | zz | yz | xz | xy |
| --- | --- | --- | --- | --- | --- | --- | --- |
| 14.5 | A | 0.008 | 0.000 | 0.005 | -0.023 | 0.003 | -0.030 |
| 16.7 | A | 0.007 | 0.018 | -0.025 | 0.019 | -0.008 | -0.011 |
| 17.9 | A | 0.014 | -0.007 | 0.016 | -0.012 | 0.008 | 0.014 |
| 20.3 | A | -0.017 | 0.011 | -0.031 | 0.001 | 0.009 | 0.007 |
| 20.9 | A | 0.020 | -0.006 | 0.053 | 0.011 | -0.001 | 0.004 |
| 22.2 | A | -0.014 | 0.025 | -0.012 | 0.019 | 0.032 | -0.026 |
| 26.0 | A | 0.025 | -0.007 | -0.009 | -0.004 | 0.003 | 0.005 |
| 27.3 | A | 0.007 | 0.013 | 0.014 | -0.028 | -0.005 | 0.005 |
| 28.0 | A | 0.053 | -0.023 | -0.004 | -0.005 | 0.000 | 0.001 |
| 30.3 | A | -0.003 | 0.013 | -0.024 | 0.008 | -0.025 | 0.000 |
| 32.5 | A | 0.005 | -0.026 | 0.020 | -0.024 | 0.011 | -0.002 |
| 33.0 | A | 0.016 | -0.030 | 0.028 | 0.017 | 0.011 | -0.003 |
| 34.1 | A | -0.040 | 0.039 | 0.009 | 0.003 | -0.008 | -0.005 |
| 35.3 | A | -0.006 | -0.001 | 0.011 | 0.016 | 0.002 | -0.005 |
| 36.8 | A | -0.019 | 0.034 | 0.006 | 0.007 | -0.002 | 0.022 |
| 37.5 | A | 0.000 | -0.061 | 0.010 | -0.023 | 0.006 | 0.005 |
| 37.7 | A | 0.002 | 0.054 | -0.028 | 0.015 | 0.011 | -0.012 |
| 38.9 | A | 0.005 | -0.020 | 0.004 | -0.011 | 0.016 | -0.001 |
| 39.6 | A | -0.047 | 0.095 | -0.014 | -0.006 | -0.017 | 0.002 |
| 40.6 | A | 0.013 | 0.005 | -0.011 | -0.027 | 0.011 | -0.036 |
| 42.0 | A | 0.002 | -0.030 | -0.019 | -0.010 | -0.001 | 0.001 |
| 43.7 | A | 0.006 | -0.005 | 0.013 | 0.034 | 0.018 | -0.002 |
| 44.3 | A | -0.010 | 0.024 | -0.011 | 0.000 | 0.019 | 0.025 |
| 44.5 | A | -0.001 | -0.003 | 0.013 | -0.013 | -0.003 | 0.003 |
| 45.7 | A | 0.004 | 0.016 | 0.001 | -0.004 | -0.012 | 0.007 |
| 47.7 | A | -0.007 | 0.038 | -0.013 | 0.007 | -0.015 | 0.017 |
| 48.6 | A | 0.019 | 0.076 | -0.030 | -0.021 | -0.002 | 0.028 |
| 48.7 | A | 0.054 | 0.005 | -0.039 | -0.015 | 0.002 | 0.003 |
| 49.2 | A | 0.005 | -0.027 | 0.009 | -0.040 | 0.022 | 0.003 |
| 50.2 | A | -0.020 | -0.021 | 0.018 | -0.028 | 0.005 | 0.008 |
| 50.4 | A | -0.042 | 0.072 | -0.001 | 0.005 | -0.020 | 0.042 |
| 50.6 | A | 0.037 | -0.010 | -0.031 | -0.016 | 0.015 | -0.042 |
| 51.7 | A | -0.001 | 0.006 | 0.006 | -0.035 | -0.005 | -0.036 |
| 52.6 | A | -0.003 | 0.003 | 0.021 | 0.014 | 0.007 | -0.033 |
| 53.2 | A | 0.026 | 0.020 | -0.011 | -0.049 | 0.002 | -0.017 |
| 54.6 | A | 0.004 | 0.101 | -0.024 | -0.008 | -0.026 | -0.007 |
| 55.4 | A | -0.011 | -0.058 | 0.025 | 0.020 | -0.001 | 0.045 |
| 56.9 | A | 0.028 | -0.060 | -0.018 | -0.004 | 0.006 | 0.022 |
| 57.8 | A | 0.008 | -0.011 | 0.004 | -0.025 | -0.012 | 0.016 |
| 58.1 | A | 0.053 | 0.062 | -0.021 | 0.049 | -0.022 | -0.046 |
| 59.0 | A | 0.008 | 0.027 | -0.003 | 0.002 | 0.013 | -0.021 |
| 59.3 | A | -0.028 | -0.025 | 0.027 | -0.020 | -0.003 | -0.026 |
| 59.8 | A | -0.030 | -0.026 | 0.037 | 0.021 | -0.016 | 0.009 |
| 60.3 | A | 0.015 | 0.026 | -0.041 | 0.056 | 0.005 | -0.025 |
| 62.2 | A | 0.044 | -0.082 | -0.047 | -0.061 | -0.019 | -0.007 |
| 62.4 | A | 0.009 | 0.012 | -0.023 | -0.005 | -0.010 | -0.011 |
| 63.6 | A | 0.000 | 0.025 | -0.022 | 0.003 | 0.011 | -0.001 |
| 63.8 | A | -0.027 | 0.055 | 0.008 | -0.001 | 0.013 | -0.060 |
| 64.5 | A | -0.023 | -0.069 | -0.040 | -0.010 | -0.007 | 0.009 |
| 64.8 | A | 0.004 | 0.003 | -0.031 | -0.009 | -0.013 | 0.013 |
| 65.8 | A | 0.007 | -0.064 | 0.059 | -0.030 | -0.017 | 0.050 |
| 67.1 | A | 0.017 | 0.041 | 0.057 | -0.016 | 0.014 | -0.027 |
| 70.0 | A | 0.007 | -0.039 | 0.000 | -0.011 | -0.022 | 0.022 |
| 70.9 | A | -0.021 | 0.006 | 0.010 | -0.029 | 0.007 | 0.039 |
| 71.5 | A | -0.002 | 0.028 | -0.009 | 0.035 | 0.008 | 0.050 |
| 72.3 | A | 0.008 | 0.038 | 0.047 | 0.035 | 0.023 | -0.023 |
| 73.5 | A | 0.022 | -0.012 | 0.037 | 0.033 | -0.002 | -0.018 |
| 74.3 | A | 0.009 | 0.017 | 0.019 | -0.013 | 0.004 | -0.041 |
| 75.0 | A | -0.056 | -0.021 | 0.004 | -0.004 | 0.028 | -0.050 |
| 75.6 | A | -0.025 | 0.018 | -0.024 | 0.043 | 0.047 | 0.000 |
| 76.4 | A | 0.000 | -0.007 | -0.064 | -0.048 | 0.005 | -0.030 |
| 76.9 | A | -0.074 | -0.014 | 0.052 | 0.050 | -0.008 | 0.027 |
| 79.1 | A | 0.006 | 0.003 | -0.038 | -0.043 | 0.001 | -0.024 |
| 79.6 | A | 0.024 | 0.058 | 0.010 | 0.004 | 0.012 | -0.015 |
| 80.3 | A | -0.025 | -0.066 | -0.058 | -0.066 | -0.074 | 0.025 |
| 82.0 | A | -0.021 | 0.052 | -0.010 | 0.018 | 0.040 | -0.031 |
| 82.9 | A | 0.001 | 0.032 | 0.040 | 0.066 | 0.010 | -0.007 |
| 83.9 | A | -0.044 | 0.002 | 0.002 | 0.001 | -0.002 | 0.023 |
| 84.6 | A | 0.034 | -0.024 | 0.018 | 0.020 | 0.041 | -0.051 |
| 85.1 | A | -0.012 | -0.002 | 0.024 | 0.036 | 0.019 | 0.023 |
| 87.1 | A | 0.034 | 0.000 | 0.000 | 0.001 | 0.054 | -0.047 |
| 89.0 | A | 0.038 | -0.032 | 0.052 | 0.041 | 0.004 | 0.024 |
| 89.4 | A | -0.027 | 0.104 | -0.016 | 0.038 | 0.038 | -0.023 |
| 90.5 | A | -0.039 | -0.005 | -0.054 | -0.001 | 0.014 | 0.012 |
| 90.9 | A | 0.007 | 0.016 | -0.011 | 0.013 | 0.004 | -0.024 |
| 92.3 | A | 0.000 | 0.000 | -0.031 | -0.056 | -0.010 | 0.007 |
| 92.8 | A | -0.017 | 0.031 | 0.033 | 0.033 | 0.028 | -0.036 |
| 93.5 | A | 0.053 | 0.019 | -0.021 | -0.034 | 0.006 | -0.038 |
| 94.1 | A | 0.047 | 0.033 | -0.029 | -0.020 | -0.024 | -0.070 |
| 95.9 | A | -0.019 | 0.032 | -0.023 | 0.020 | -0.004 | -0.057 |
| 96.2 | A | -0.035 | 0.012 | 0.008 | -0.019 | -0.024 | 0.001 |
| 96.9 | A | 0.003 | -0.045 | -0.022 | -0.031 | -0.020 | 0.008 |
| 97.3 | A | 0.013 | 0.017 | 0.008 | 0.026 | 0.024 | -0.028 |
| 97.9 | A | -0.007 | 0.015 | -0.032 | 0.037 | 0.006 | 0.004 |
| 99.7 | A | 0.022 | -0.051 | -0.043 | 0.008 | -0.003 | -0.042 |
| 100.2 | A | -0.008 | 0.012 | -0.043 | 0.022 | -0.031 | 0.042 |
| 101.7 | A | -0.052 | -0.013 | 0.015 | 0.075 | 0.014 | -0.024 |
| 102.5 | A | -0.013 | 0.006 | -0.063 | -0.013 | 0.014 | 0.017 |
| 103.1 | A | -0.028 | -0.069 | 0.007 | -0.055 | 0.006 | 0.007 |
| 104.1 | A | 0.057 | 0.030 | 0.042 | -0.019 | -0.016 | -0.001 |
| 104.3 | A | -0.027 | -0.031 | -0.006 | 0.032 | -0.009 | 0.012 |
| 105.8 | A | 0.025 | 0.003 | -0.019 | -0.031 | 0.015 | 0.050 |
| 105.9 | A | 0.022 | 0.019 | 0.026 | -0.018 | -0.019 | 0.055 |
| 106.4 | A | -0.061 | -0.031 | 0.027 | 0.003 | 0.009 | 0.068 |
| 107.7 | A | 0.002 | 0.061 | -0.074 | -0.010 | -0.019 | 0.042 |
| 108.1 | A | 0.007 | -0.010 | -0.030 | 0.045 | 0.002 | 0.013 |
| 108.9 | A | -0.027 | -0.051 | -0.065 | -0.017 | 0.008 | -0.022 |
| 109.4 | A | -0.038 | 0.012 | -0.025 | -0.032 | 0.005 | -0.002 |
| 110.2 | A | 0.036 | 0.061 | 0.049 | 0.065 | 0.026 | -0.099 |
| 112.1 | A | -0.081 | -0.070 | 0.000 | -0.038 | 0.010 | 0.072 |
| 112.2 | A | 0.024 | 0.030 | -0.014 | 0.062 | 0.005 | 0.084 |
| 113.0 | A | -0.019 | -0.020 | -0.084 | -0.028 | -0.015 | 0.004 |
| 113.2 | A | 0.039 | 0.077 | -0.036 | 0.118 | -0.015 | 0.079 |
| 113.7 | A | 0.039 | 0.080 | -0.013 | 0.003 | -0.004 | 0.028 |
| 115.0 | A | -0.028 | -0.071 | -0.011 | -0.035 | -0.011 | 0.012 |
| 115.6 | A | -0.036 | 0.027 | 0.068 | -0.024 | 0.015 | -0.016 |
| 116.7 | A | -0.011 | 0.060 | -0.012 | 0.003 | -0.020 | -0.090 |
| 117.0 | A | 0.022 | 0.127 | -0.024 | -0.003 | -0.044 | 0.084 |
| 118.7 | A | -0.057 | -0.107 | -0.054 | 0.041 | 0.006 | -0.036 |
| 120.9 | A | -0.005 | -0.216 | 0.007 | 0.058 | -0.017 | 0.046 |
| 121.2 | A | -0.016 | 0.071 | -0.007 | 0.043 | 0.032 | -0.039 |
| 122.0 | A | 0.062 | -0.044 | 0.044 | -0.209 | 0.045 | 0.125 |
| 123.2 | A | 0.052 | 0.068 | 0.042 | -0.089 | 0.030 | -0.022 |
| 123.4 | A | -0.021 | 0.132 | -0.009 | 0.103 | -0.074 | 0.123 |
| 125.2 | A | -0.015 | -0.145 | -0.103 | 0.024 | 0.034 | -0.039 |
| 126.9 | A | -0.013 | -0.045 | 0.043 | -0.022 | 0.035 | 0.044 |
| 128.2 | A | 0.044 | -0.049 | -0.011 | -0.003 | -0.001 | 0.022 |
| 128.8 | A | 0.043 | -0.064 | 0.051 | -0.006 | 0.039 | 0.066 |
| 129.6 | A | 0.038 | -0.155 | -0.037 | -0.034 | 0.004 | -0.073 |
| 130.1 | A | 0.056 | 0.016 | -0.047 | 0.014 | -0.021 | 0.012 |
| 132.6 | A | 0.017 | 0.049 | -0.045 | -0.024 | -0.018 | -0.004 |
| 133.3 | A | -0.003 | 0.005 | -0.022 | 0.003 | -0.035 | 0.003 |
| 135.8 | A | -0.379 | 0.007 | 0.371 | 0.047 | 0.163 | 0.063 |
| 137.0 | A | 0.182 | 0.086 | -0.127 | -0.029 | 0.002 | -0.030 |
| 138.0 | A | 0.168 | -0.021 | -0.121 | -0.004 | -0.081 | -0.029 |
| 139.5 | A | 0.115 | -0.092 | -0.274 | -0.051 | -0.038 | -0.038 |
| 146.8 | A | -0.053 | 0.000 | 0.005 | -0.019 | -0.003 | 0.021 |
| 149.1 | A | -0.562 | 0.025 | 0.593 | -0.031 | 0.003 | -0.018 |
| 151.8 | A | -0.027 | -0.072 | -0.090 | -0.021 | 0.021 | -0.016 |
| 155.1 | A | 0.016 | 0.022 | -0.017 | 0.004 | -0.009 | -0.012 |
| 163.7 | A | -0.096 | -0.068 | -0.054 | 0.022 | -0.319 | -0.038 |
| 165.3 | A | -0.049 | -0.017 | -0.037 | -0.001 | -0.215 | -0.031 |
| 169.9 | A | 0.070 | 0.006 | 0.105 | 0.021 | -0.043 | 0.016 |
| 175.8 | A | -0.069 | -0.014 | 0.099 | 0.007 | -0.016 | 0.018 |
| 185.9 | A | 0.008 | -0.011 | -0.002 | 0.018 | -0.051 | 0.007 |
| 187.0 | A | -0.011 | 0.030 | 0.045 | -0.100 | 0.082 | -0.047 |
| 187.5 | A | 0.042 | 0.092 | 0.089 | -0.003 | 0.075 | 0.019 |
| 189.3 | A | -0.059 | 0.045 | 0.046 | -0.026 | 0.065 | -0.023 |
| 192.4 | A | 0.116 | 0.028 | 0.011 | 0.019 | -0.063 | 0.003 |
| 197.2 | A | -0.038 | -0.096 | -0.080 | -0.027 | 0.076 | 0.003 |
| 198.2 | A | 0.046 | 0.111 | -0.038 | -0.008 | -0.185 | -0.034 |
| 199.3 | A | -0.060 | -0.029 | -0.141 | -0.040 | -0.061 | 0.001 |
| 203.9 | A | -0.040 | 0.027 | 0.018 | 0.004 | 0.094 | -0.003 |
| 207.0 | A | 0.005 | -0.004 | -0.016 | 0.010 | -0.066 | -0.003 |
| 210.7 | A | 0.080 | 0.062 | -0.006 | 0.034 | -0.062 | -0.014 |
| 214.1 | A | -0.099 | -0.040 | -0.043 | 0.038 | 0.320 | 0.039 |
| 214.5 | A | 0.047 | 0.040 | 0.020 | -0.006 | 0.376 | -0.043 |
| 218.8 | A | -0.194 | -0.061 | -0.162 | 0.100 | 0.019 | 0.096 |
| 225.8 | A | -0.063 | -0.018 | -0.021 | 0.005 | 0.214 | -0.016 |
| 229.1 | A | -0.086 | 0.098 | -0.033 | 0.000 | 0.056 | 0.011 |
| 232.3 | A | 0.038 | 0.059 | -0.035 | 0.037 | 0.097 | 0.057 |
| 234.4 | A | 0.164 | 0.323 | 0.260 | 0.023 | -0.068 | 0.037 |
| 235.5 | A | 0.032 | 0.052 | 0.058 | 0.014 | 0.170 | -0.023 |
| 237.2 | A | 0.014 | 0.089 | 0.076 | 0.015 | -0.001 | 0.016 |
| 239.0 | A | -0.044 | -0.096 | -0.073 | -0.036 | -0.030 | -0.016 |
| 247.5 | A | -0.048 | -0.044 | 0.018 | -0.010 | 0.060 | 0.015 |
| 248.0 | A | 0.087 | 0.110 | 0.096 | 0.003 | 0.010 | 0.000 |
| 250.4 | A | 0.006 | -0.016 | -0.053 | 0.012 | -0.025 | -0.003 |
| 251.9 | A | -0.128 | -0.302 | -0.143 | -0.016 | 0.046 | 0.034 |
| 253.9 | A | -0.212 | -0.278 | -0.146 | -0.013 | 0.031 | 0.031 |
| 255.1 | A | -0.244 | -0.345 | -0.300 | -0.018 | 0.007 | 0.048 |
| 255.9 | A | 0.104 | 0.078 | 0.033 | 0.021 | 0.006 | 0.022 |
| 256.5 | A | 0.042 | 0.101 | 0.003 | 0.011 | 0.032 | -0.001 |
| 257.3 | A | -0.050 | -0.189 | -0.184 | 0.011 | -0.055 | 0.035 |
| 259.1 | A | 0.033 | 0.098 | 0.073 | -0.003 | 0.023 | 0.005 |
| 262.4 | A | -0.158 | -0.152 | -0.124 | -0.036 | 0.019 | -0.047 |
| 264.4 | A | -0.289 | -0.379 | -0.192 | 0.011 | -0.051 | 0.064 |
| 267.3 | A | 0.534 | 0.676 | 0.439 | 0.008 | -0.009 | -0.027 |
| 269.7 | A | 0.179 | 0.174 | 0.162 | -0.011 | 0.045 | -0.030 |
| 271.0 | A | 0.211 | 0.079 | 0.200 | 0.001 | 0.005 | 0.029 |
| 273.9 | A | -0.076 | -0.069 | -0.032 | -0.001 | -0.062 | -0.028 |
| 275.4 | A | 0.019 | 0.032 | 0.020 | 0.033 | -0.006 | -0.020 |
| 278.7 | A | 0.202 | 0.088 | 0.310 | 0.025 | -0.013 | 0.012 |
| 282.5 | A | -0.408 | -0.427 | -0.459 | -0.024 | -0.016 | -0.015 |
| 284.1 | A | 0.087 | 0.055 | 0.070 | 0.013 | 0.039 | 0.025 |
| 288.7 | A | 0.328 | 0.225 | 0.273 | 0.007 | -0.042 | -0.005 |
| 290.6 | A | 0.097 | 0.119 | 0.035 | 0.021 | -0.020 | 0.000 |

#### The lines of a powder

A powder sees only a tensor's mean a and its anisotropy γ, summed in squares over any partners. The activity, here for each primitive cell, is 45a² + 7γ², and the depolarisation ratio is 3γ²/(45a² + 4γ²), which is 0.75 unless the mode keeps the whole symmetry. For the strongest line, at 149 cm⁻¹ (A), a² = 0.0004 and γ² = 1.0054 Å⁴/amu, so 45a² + 7γ² = 7.05. A line's area is the activity times (ν₀ − ν)⁴ (n + 1)/ν, where ν₀ is the laser's 18,797 cm⁻¹ and n is the mode's occupation, here 0.957 at 300 K. These modes include polar ones. Light that is sent straight back makes a wave along its own path, whose field mixes those modes and moves some of their scattering to other frequencies. So the waves were found for 300 directions, and each one's scattering was shared among the modes that it is made of, with a weight of 1/(1 + (Δ/15 cm⁻¹)⁴) for its distance Δ from each. That usually lowers a polar line's activity, and mixing can raise it. The depolarisation ratios are those of the plain tensors. For this line the activity that is seen becomes 7.01. As the share of the light that is sent straight back, this line's is 3.62 × 10⁻⁹ per cm and steradian.

| cm⁻¹ | Symmetry | a² | γ² | Activity (Å⁴/amu) | Activity seen | Depolarisation | Area (strongest = 100) | Kinetic energy and motion |
| --- | --- | --- | --- | --- | --- | --- | --- | --- |
| 14.5 | A | 0 | 0.0043 | 0.0307 | 0.0304 | 0.72 | 34.9 | Rb 52%, Cl 44% |
| 16.7 | A | 0 | 0.0031 | 0.0215 | 0.0219 | 0.75 | 19.1 | Rb 56%, Cl 38% |
| 17.9 | A | 0.0001 | 0.0017 | 0.0145 | 0.0152 | 0.54 | 11.5 | Rb 66%, Cl 29% |
| 20.3 | A | 0.0002 | 0.0018 | 0.0196 | 0.0200 | 0.38 | 11.9 | Rb 56%, Cl 41% |
| 20.9 | A | 0.0005 | 0.0030 | 0.0440 | 0.0478 | 0.26 | 26.7 | Rb 50%, Cl 47% |
| 22.2 | A | 0 | 0.0076 | 0.0536 | 0.0502 | 0.75 | 24.9 | Rb 54%, Cl 36% |
| 26.0 | A | 0 | 0.0013 | 0.0093 | 0.0095 | 0.70 | 3.5 | Rb 55%, Cl 41% |
| 27.3 | A | 0.0001 | 0.0025 | 0.0235 | 0.0231 | 0.48 | 7.7 | Rb 57%, Cl 36% |
| 28.0 | A | 0.0001 | 0.0048 | 0.0366 | 0.0363 | 0.64 | 11.5 | Cl 51%, Rb 40% |
| 30.3 | A | 0 | 0.0031 | 0.0229 | 0.0247 | 0.69 | 6.7 | Rb 49%, Cl 44% |
| 32.5 | A | 0 | 0.0037 | 0.0256 | 0.0225 | 0.75 | 5.3 | Rb 73%, Cl 21% |
| 33.0 | A | 0 | 0.0041 | 0.0296 | 0.0281 | 0.71 | 6.5 | Rb 60%, Cl 29% |
| 34.1 | A | 0 | 0.0051 | 0.0358 | 0.0319 | 0.74 | 6.9 | Rb 59%, Cl 30% |
| 35.3 | A | 0 | 0.0010 | 0.0074 | 0.0082 | 0.73 | 1.7 | Rb 52%, Cl 37% |
| 36.8 | A | 0.0001 | 0.0038 | 0.0289 | 0.0234 | 0.65 | 4.4 | Rb 53%, Cl 37% |
| 37.5 | A | 0.0003 | 0.0063 | 0.0565 | 0.0517 | 0.50 | 9.3 | Rb 65%, Cl 29% |
| 37.7 | A | 0.0001 | 0.0066 | 0.0499 | 0.0632 | 0.65 | 11.3 | Rb 56%, Cl 37% |
| 38.9 | A | 0 | 0.0018 | 0.0130 | 0.0303 | 0.68 | 5.1 | Rb 62%, Cl 29% |
| 39.6 | A | 0.0001 | 0.0174 | 0.128 | 0.0889 | 0.69 | 14.4 | Rb 52%, Cl 41% |
| 40.6 | A | 0 | 0.0069 | 0.0486 | 0.0602 | 0.74 | 9.3 | Rb 54%, Cl 32% |
| 42.0 | A | 0.0003 | 0.0011 | 0.0192 | 0.0367 | 0.21 | 5.3 | Rb 60%, Cl 27% |
| 43.7 | A | 0 | 0.0047 | 0.0338 | 0.0357 | 0.71 | 4.8 | Rb 46%, Cl 40% |
| 44.3 | A | 0 | 0.0042 | 0.0292 | 0.0296 | 0.75 | 3.9 | Rb 51%, Cl 39% |
| 44.5 | A | 0 | 0.0008 | 0.0060 | 0.0146 | 0.66 | 1.9 | Rb 59%, Cl 32% |
| 45.7 | A | 0 | 0.0008 | 0.0078 | 0.0060 | 0.45 | 0.7 | Rb 47%, Cl 36% |
| 47.7 | A | 0 | 0.0040 | 0.0299 | 0.0215 | 0.68 | 2.5 | Rb 46%, Cl 38% |
| 48.6 | A | 0.0005 | 0.0122 | 0.107 | 0.102 | 0.52 | 11.2 | Cl 44%, Rb 43% |
| 48.7 | A | 0 | 0.0071 | 0.0515 | 0.0563 | 0.70 | 6.2 | Rb 52%, Cl 40% |
| 49.2 | A | 0 | 0.0074 | 0.0523 | 0.0559 | 0.73 | 6.0 | Rb 53%, Cl 35% |
| 50.2 | A | 0.0001 | 0.0042 | 0.0319 | 0.0340 | 0.64 | 3.5 | Rb 50%, Cl 38% |
| 50.4 | A | 0.0001 | 0.0167 | 0.121 | 0.103 | 0.71 | 10.5 | Rb 54%, Cl 36% |
| 50.6 | A | 0 | 0.0104 | 0.0731 | 0.0738 | 0.75 | 7.5 | Rb 53%, Cl 41% |
| 51.7 | A | 0 | 0.0076 | 0.0539 | 0.0557 | 0.73 | 5.4 | Rb 56%, Cl 35% |
| 52.6 | A | 0 | 0.0044 | 0.0333 | 0.0335 | 0.67 | 3.2 | Rb 31%, Cd 28%, Cl 27% |
| 53.2 | A | 0.0001 | 0.0093 | 0.0715 | 0.0793 | 0.64 | 7.4 | Rb 56%, Cl 33% |
| 54.6 | A | 0.0007 | 0.0152 | 0.139 | 0.130 | 0.49 | 11.4 | Rb 50%, Cl 33% |
| 55.4 | A | 0.0002 | 0.0124 | 0.0966 | 0.0960 | 0.62 | 8.2 | Cl 40%, Rb 39% |
| 56.9 | A | 0.0003 | 0.0074 | 0.0642 | 0.0672 | 0.53 | 5.5 | Rb 48%, Cl 42% |
| 57.8 | A | 0 | 0.0034 | 0.0236 | 0.0517 | 0.75 | 4.1 | Cl 38%, Rb 36% |
| 58.1 | A | 0.0010 | 0.0212 | 0.192 | 0.157 | 0.50 | 12.3 | Rb 44%, Cl 39% |
| 59.0 | A | 0.0001 | 0.0025 | 0.0230 | 0.0348 | 0.49 | 2.7 | Rb 43%, Cl 39% |
| 59.3 | A | 0.0001 | 0.0060 | 0.0457 | 0.0526 | 0.66 | 4.0 | Rb 46%, Cl 31% |
| 59.8 | A | 0 | 0.0067 | 0.0486 | 0.0562 | 0.70 | 4.2 | Rb 45%, Cl 39% |
| 60.3 | A | 0 | 0.0151 | 0.106 | 0.116 | 0.75 | 8.5 | Cl 48%, Rb 38% |
| 62.2 | A | 0.0008 | 0.0251 | 0.213 | 0.143 | 0.55 | 9.9 | Cl 43%, Rb 35% |
| 62.4 | A | 0 | 0.0018 | 0.0129 | 0.0552 | 0.75 | 3.8 | Cl 53%, Rb 28% |
| 63.6 | A | 0 | 0.0021 | 0.0148 | 0.0406 | 0.74 | 2.7 | Rb 43%, Cl 40% |
| 63.8 | A | 0.0001 | 0.0164 | 0.121 | 0.0872 | 0.68 | 5.7 | Cl 54%, Rb 33% |
| 64.5 | A | 0.0019 | 0.0023 | 0.103 | 0.102 | 0.07 | 6.6 | Cl 48%, Rb 42% |
| 64.8 | A | 0.0001 | 0.0025 | 0.0200 | 0.0235 | 0.58 | 1.5 | Rb 44%, Cl 33% |
| 65.8 | A | 0 | 0.0224 | 0.157 | 0.152 | 0.75 | 9.4 | Cl 58%, Rb 28% |
| 67.1 | A | 0.0015 | 0.0049 | 0.1000 | 0.102 | 0.17 | 6.1 | Cl 52%, Rb 33% |
| 70.0 | A | 0.0001 | 0.0051 | 0.0407 | 0.0467 | 0.61 | 2.6 | Cl 43%, Rb 41% |
| 70.9 | A | 0 | 0.0081 | 0.0565 | 0.0538 | 0.75 | 2.9 | Cl 49%, Rb 24% |
| 71.5 | A | 0 | 0.0127 | 0.0902 | 0.0935 | 0.73 | 5.0 | Cl 55%, Rb 24% |
| 72.3 | A | 0.0010 | 0.0081 | 0.100 | 0.102 | 0.32 | 5.3 | Cl 60%, Rb 26% |
| 73.5 | A | 0.0002 | 0.0061 | 0.0537 | 0.0593 | 0.51 | 3.0 | Cl 59%, Rb 27% |
| 74.3 | A | 0.0002 | 0.0057 | 0.0500 | 0.0714 | 0.52 | 3.5 | Cl 63%, Rb 19% |
| 75.0 | A | 0.0006 | 0.0125 | 0.114 | 0.108 | 0.49 | 5.3 | Cl 58%, Rb 26% |
| 75.6 | A | 0.0001 | 0.0138 | 0.101 | 0.0998 | 0.69 | 4.8 | Cl 52%, Rb 30% |
| 76.4 | A | 0.0006 | 0.0136 | 0.120 | 0.0774 | 0.51 | 3.6 | Cl 62%, Rb 24% |
| 76.9 | A | 0.0001 | 0.0216 | 0.157 | 0.165 | 0.70 | 7.7 | Cl 73%, Rb 19% |
| 79.1 | A | 0.0001 | 0.0092 | 0.0687 | 0.0824 | 0.68 | 3.6 | Cl 65%, Rb 22% |
| 79.6 | A | 0.0009 | 0.0029 | 0.0628 | 0.0713 | 0.16 | 3.1 | Cl 73% |
| 80.3 | A | 0.0025 | 0.0329 | 0.342 | 0.282 | 0.41 | 12.1 | Cl 68%, Rb 19% |
| 82.0 | A | 0 | 0.0134 | 0.0960 | 0.0892 | 0.72 | 3.7 | Cl 76% |
| 82.9 | A | 0.0006 | 0.0148 | 0.130 | 0.154 | 0.52 | 6.3 | Cl 68% |
| 83.9 | A | 0.0002 | 0.0037 | 0.0335 | 0.0954 | 0.49 | 3.8 | Cl 59%, Rb 20% |
| 84.6 | A | 0.0001 | 0.0167 | 0.121 | 0.0980 | 0.71 | 3.8 | Cl 76% |
| 85.1 | A | 0 | 0.0076 | 0.0538 | 0.0619 | 0.74 | 2.4 | Cl 65%, Rb 15% |
| 87.1 | A | 0.0001 | 0.0165 | 0.121 | 0.111 | 0.69 | 4.1 | Cl 65%, Rb 18% |
| 89.0 | A | 0.0004 | 0.0127 | 0.106 | 0.113 | 0.56 | 4.0 | Cl 62%, Rb 22% |
| 89.4 | A | 0.0004 | 0.0262 | 0.202 | 0.176 | 0.64 | 6.2 | Cl 59%, Rb 33% |
| 90.5 | A | 0.0011 | 0.0029 | 0.0683 | 0.0811 | 0.15 | 2.8 | Cl 79% |
| 90.9 | A | 0 | 0.0028 | 0.0205 | 0.0304 | 0.71 | 1.0 | Cl 72% |
| 92.3 | A | 0.0001 | 0.0109 | 0.0813 | 0.0877 | 0.68 | 2.9 | Cl 63%, Cd 16% |
| 92.8 | A | 0.0002 | 0.0120 | 0.0950 | 0.107 | 0.61 | 3.5 | Cl 72%, Rb 16% |
| 93.5 | A | 0.0003 | 0.0120 | 0.0975 | 0.0726 | 0.59 | 2.4 | Cl 65%, Rb 19% |
| 94.1 | A | 0.0003 | 0.0227 | 0.172 | 0.145 | 0.66 | 4.7 | Cl 74% |
| 95.9 | A | 0 | 0.0139 | 0.0981 | 0.0827 | 0.74 | 2.6 | Cl 67% |
| 96.2 | A | 0 | 0.0049 | 0.0356 | 0.0664 | 0.71 | 2.1 | Cl 72% |
| 96.9 | A | 0.0005 | 0.0060 | 0.0627 | 0.0722 | 0.40 | 2.2 | Cl 73% |
| 97.3 | A | 0.0002 | 0.0061 | 0.0498 | 0.0599 | 0.58 | 1.8 | Cl 61%, Cd 21% |
| 97.9 | A | 0.0001 | 0.0060 | 0.0448 | 0.0631 | 0.67 | 1.9 | Cl 79% |
| 99.7 | A | 0.0006 | 0.0103 | 0.0983 | 0.0973 | 0.46 | 2.8 | Cl 75% |
| 100.2 | A | 0.0002 | 0.0119 | 0.0908 | 0.104 | 0.65 | 3.0 | Cl 67%, Cd 16% |
| 101.7 | A | 0.0003 | 0.0224 | 0.169 | 0.155 | 0.66 | 4.3 | Cl 70% |
| 102.5 | A | 0.0005 | 0.0057 | 0.0644 | 0.0927 | 0.36 | 2.6 | Cl 76% |
| 103.1 | A | 0.0009 | 0.0135 | 0.135 | 0.0933 | 0.43 | 2.5 | Cl 72% |
| 104.1 | A | 0.0018 | 0.0024 | 0.0997 | 0.103 | 0.08 | 2.8 | Cl 67% |
| 104.3 | A | 0.0005 | 0.0044 | 0.0515 | 0.0801 | 0.34 | 2.1 | Cl 74%, Rb 15% |
| 105.8 | A | 0 | 0.0125 | 0.0879 | 0.104 | 0.74 | 2.7 | Cl 61% |
| 105.9 | A | 0.0005 | 0.0114 | 0.102 | 0.107 | 0.50 | 2.8 | Cl 71% |
| 106.4 | A | 0.0005 | 0.0204 | 0.164 | 0.151 | 0.59 | 3.9 | Cl 67%, Rb 16% |
| 107.7 | A | 0 | 0.0205 | 0.144 | 0.142 | 0.74 | 3.6 | Cl 71% |
| 108.1 | A | 0.0001 | 0.0077 | 0.0591 | 0.0916 | 0.64 | 2.3 | Cl 73%, Rb 15% |
| 108.9 | A | 0.0023 | 0.0036 | 0.127 | 0.147 | 0.09 | 3.6 | Cl 69% |
| 109.4 | A | 0.0003 | 0.0051 | 0.0487 | 0.0966 | 0.46 | 2.4 | Cl 72% |
| 110.2 | A | 0.0024 | 0.0448 | 0.420 | 0.241 | 0.47 | 5.8 | Cl 80% |
| 112.1 | A | 0.0025 | 0.0258 | 0.294 | 0.266 | 0.36 | 6.3 | Cl 73% |
| 112.2 | A | 0.0002 | 0.0343 | 0.249 | 0.251 | 0.71 | 5.9 | Cl 70% |
| 113.0 | A | 0.0017 | 0.0073 | 0.127 | 0.187 | 0.21 | 4.3 | Cl 66%, Cd 16% |
| 113.2 | A | 0.0007 | 0.0708 | 0.528 | 0.476 | 0.67 | 11.0 | Cl 80% |
| 113.7 | A | 0.0012 | 0.0090 | 0.119 | 0.165 | 0.29 | 3.8 | Cl 74% |
| 115.0 | A | 0.0013 | 0.0073 | 0.111 | 0.133 | 0.25 | 3.0 | Cl 61%, Sr 27% |
| 115.6 | A | 0.0004 | 0.0114 | 0.0972 | 0.129 | 0.54 | 2.9 | Cl 76% |
| 116.7 | A | 0.0001 | 0.0308 | 0.222 | 0.219 | 0.71 | 4.8 | Cl 75% |
| 117.0 | A | 0.0017 | 0.0449 | 0.391 | 0.337 | 0.52 | 7.3 | Cl 85% |
| 118.7 | A | 0.0053 | 0.0118 | 0.319 | 0.266 | 0.12 | 5.6 | Cl 81% |
| 120.9 | A | 0.0051 | 0.0645 | 0.683 | 0.701 | 0.40 | 14.4 | Cl 77% |
| 121.2 | A | 0.0003 | 0.0200 | 0.151 | 0.296 | 0.65 | 6.0 | Cl 71% |
| 122.0 | A | 0.0004 | 0.194 | 1.38 | 0.935 | 0.73 | 18.9 | Cl 91% |
| 123.2 | A | 0.0029 | 0.0281 | 0.327 | 0.582 | 0.35 | 11.6 | Cl 80% |
| 123.4 | A | 0.0012 | 0.115 | 0.859 | 0.822 | 0.67 | 16.3 | Cl 90% |
| 125.2 | A | 0.0077 | 0.0227 | 0.504 | 0.494 | 0.16 | 9.5 | Cl 84% |
| 126.9 | A | 0 | 0.0168 | 0.119 | 0.138 | 0.74 | 2.6 | Cl 88% |
| 128.2 | A | 0 | 0.0081 | 0.0581 | 0.105 | 0.72 | 1.9 | Cl 82% |
| 128.8 | A | 0.0001 | 0.0301 | 0.215 | 0.181 | 0.72 | 3.3 | Cl 87% |
| 129.6 | A | 0.0026 | 0.0477 | 0.451 | 0.350 | 0.46 | 6.4 | Cl 88% |
| 130.1 | A | 0.0001 | 0.0104 | 0.0757 | 0.191 | 0.70 | 3.4 | Cl 65%, Ca 23% |
| 132.6 | A | 0.0001 | 0.0097 | 0.0706 | 0.162 | 0.71 | 2.8 | Cl 79% |
| 133.3 | A | 0 | 0.0043 | 0.0324 | 0.0606 | 0.67 | 1.0 | Cl 68%, Ca 19% |
| 135.8 | A | 0 | 0.520 | 3.64 | 3.27 | 0.75 | 54.7 | Cl 80%, Cd 17% |
| 137.0 | A | 0.0022 | 0.0799 | 0.659 | 0.896 | 0.57 | 14.8 | Cl 50%, Sr 24%, Cd 16% |
| 138.0 | A | 0.0001 | 0.0871 | 0.613 | 0.640 | 0.74 | 10.4 | Cl 54%, Cd 41% |
| 139.5 | A | 0.0070 | 0.130 | 1.23 | 1.02 | 0.47 | 16.3 | Cl 59%, Sr 18% |
| 146.8 | A | 0.0003 | 0.0055 | 0.0507 | 0.0818 | 0.49 | 1.2 | Cl 43%, Sr 28%, Cd 23% |
| 149.1 | A | 0.0004 | 1.01 | 7.05 | 7.01 | 0.75 | 100.0 | Cl 98% |
| 151.8 | A | 0.0040 | 0.0065 | 0.223 | 0.215 | 0.10 | 3.0 | Cl 43%, Ca 42% |
| 155.1 | A | 0 | 0.0021 | 0.0167 | 0.0180 | 0.60 | 0.2 | Sr 37%, Cd 31%, Cl 25% |
| 163.7 | A | 0.0053 | 0.312 | 2.42 | 2.67 | 0.63 | 32.5 | Cl 79%; stretches Cd–Cl |
| 165.3 | A | 0.0012 | 0.142 | 1.05 | 0.787 | 0.69 | 9.4 | Cl 42%, Sr 30%, Cd 26% |
| 169.9 | A | 0.0036 | 0.0151 | 0.269 | 0.260 | 0.20 | 3.0 | Cl 52%, Ca 27%, Cd 16%; stretches Cd–Cl |
| 175.8 | A | 0 | 0.0241 | 0.170 | 0.173 | 0.74 | 1.9 | Cl 55%, Sr 36% |
| 185.9 | A | 0 | 0.0090 | 0.0633 | 0.0650 | 0.75 | 0.6 | Ca 37%, Cl 36%, Cd 26%; stretches Cd–Cl |
| 187.0 | A | 0.0005 | 0.0596 | 0.438 | 0.457 | 0.69 | 4.4 | Cl 73%; stretches Cd–Cl |
| 187.5 | A | 0.0055 | 0.0202 | 0.389 | 0.362 | 0.18 | 3.5 | Sr 36%, Cl 32%, Ca 26% |
| 189.3 | A | 0.0001 | 0.0274 | 0.197 | 0.208 | 0.72 | 2.0 | Cl 46%, Sr 39% |
| 192.4 | A | 0.0027 | 0.0225 | 0.277 | 0.274 | 0.32 | 2.5 | Cl 51%, Sr 30%, Ca 18% |
| 197.2 | A | 0.0051 | 0.0220 | 0.383 | 0.383 | 0.21 | 3.4 | Cl 64%, Ca 27%; stretches Cd–Cl and Ca–Cl |
| 198.2 | A | 0.0016 | 0.123 | 0.931 | 0.901 | 0.66 | 8.0 | Cl 82%; stretches Cd–Cl |
| 199.3 | A | 0.0059 | 0.0261 | 0.448 | 0.454 | 0.21 | 4.0 | Cl 80%; stretches Cd–Cl |
| 203.9 | A | 0 | 0.0306 | 0.215 | 0.201 | 0.75 | 1.7 | Cl 46%, Ca 33%, Sr 20% |
| 207.0 | A | 0 | 0.0136 | 0.0966 | 0.122 | 0.73 | 1.0 | Cl 40%, Sr 37%, Ca 23% |
| 210.7 | A | 0.0021 | 0.0216 | 0.244 | 0.285 | 0.36 | 2.3 | Cl 83%; stretches Cd–Cl |
| 214.1 | A | 0.0037 | 0.319 | 2.40 | 2.92 | 0.66 | 22.8 | Cl 89%; stretches Cd–Cl |
| 214.5 | A | 0.0013 | 0.431 | 3.07 | 2.55 | 0.73 | 19.9 | Cl 92%; stretches Ca–Cl |
| 218.8 | A | 0.0193 | 0.0735 | 1.38 | 1.27 | 0.19 | 9.6 | Cl 81%; stretches Cd–Cl and Ca–Cl |
| 225.8 | A | 0.0012 | 0.140 | 1.03 | 1.05 | 0.69 | 7.5 | Cl 64%, Ca 35%; stretches Ca–Cl |
| 229.1 | A | 0 | 0.0368 | 0.259 | 0.243 | 0.74 | 1.7 | Cl 79% |
| 232.3 | A | 0.0004 | 0.0495 | 0.366 | 0.433 | 0.68 | 3.0 | Cl 83% |
| 234.4 | A | 0.0621 | 0.0388 | 3.07 | 2.76 | 0.04 | 18.6 | Cl 84%; stretches Cd–Cl |
| 235.5 | A | 0.0022 | 0.0891 | 0.724 | 0.735 | 0.58 | 4.9 | Cl 87% |
| 237.2 | A | 0.0036 | 0.0062 | 0.206 | 0.391 | 0.10 | 2.6 | Ca 71%, Cl 26%; stretches Ca–Cl |
| 239.0 | A | 0.0051 | 0.0095 | 0.295 | 0.393 | 0.11 | 2.6 | Cl 71%, Ca 22%; stretches Ca–Cl |
| 247.5 | A | 0.0006 | 0.0160 | 0.140 | 0.343 | 0.52 | 2.1 | Cl 77%; stretches Ca–Cl |
| 248.0 | A | 0.0095 | 0.0007 | 0.432 | 0.381 | 0.01 | 2.3 | Cl 82%; stretches Cd–Cl |
| 250.4 | A | 0.0004 | 0.0049 | 0.0542 | 0.435 | 0.38 | 2.6 | Cl 72%, Ca 21%; stretches Ca–Cl |
| 251.9 | A | 0.0364 | 0.0387 | 1.91 | 1.76 | 0.06 | 10.6 | Cl 84%; stretches Cd–Cl |
| 253.9 | A | 0.0450 | 0.0194 | 2.16 | 1.90 | 0.03 | 11.3 | Cl 78% |
| 255.1 | A | 0.0879 | 0.0156 | 4.06 | 3.23 | 0.01 | 19.0 | Cl 81%, Sr 15% |
| 255.9 | A | 0.0051 | 0.0067 | 0.278 | 1.02 | 0.08 | 6.0 | Cl 62%, Ca 35%; stretches Ca–Cl |
| 256.5 | A | 0.0024 | 0.0107 | 0.181 | 0.737 | 0.22 | 4.3 | Cl 76%, Ca 15%; stretches Ca–Cl and Cd–Cl |
| 257.3 | A | 0.0199 | 0.0319 | 1.12 | 0.925 | 0.09 | 5.4 | Cl 78%; stretches Ca–Cl |
| 259.1 | A | 0.0046 | 0.0050 | 0.243 | 0.613 | 0.07 | 3.5 | Cl 65%, Ca 33%; stretches Ca–Cl |
| 262.4 | A | 0.0209 | 0.0124 | 1.03 | 1.40 | 0.04 | 7.9 | Cl 81% |
| 264.4 | A | 0.0821 | 0.0468 | 4.02 | 3.03 | 0.04 | 16.9 | Cl 71%, Ca 23%; stretches Ca–Cl |
| 267.3 | A | 0.302 | 0.0451 | 13.9 | 11.6 | 0.01 | 63.5 | Cl 86%; stretches Cd–Cl and Ca–Cl |
| 269.7 | A | 0.0296 | 0.0095 | 1.40 | 2.83 | 0.02 | 15.3 | Cl 74%, Ca 21%; stretches Ca–Cl |
| 271.0 | A | 0.0266 | 0.0188 | 1.33 | 1.22 | 0.04 | 6.5 | Cl 88%; stretches Cd–Cl |
| 273.9 | A | 0.0035 | 0.0157 | 0.268 | 0.497 | 0.21 | 2.6 | Cl 70%, Ca 25%; stretches Ca–Cl |
| 275.4 | A | 0.0006 | 0.0047 | 0.0578 | 0.390 | 0.32 | 2.0 | Cl 68%, Ca 29%; stretches Ca–Cl |
| 278.7 | A | 0.0400 | 0.0399 | 2.08 | 1.84 | 0.06 | 9.5 | Cl 86%; stretches Cd–Cl and Ca–Cl |
| 282.5 | A | 0.186 | 0.0051 | 8.41 | 6.96 | 0.00 | 35.1 | Cl 88%; stretches Cd–Cl |
| 284.1 | A | 0.0050 | 0.0077 | 0.280 | 1.54 | 0.09 | 7.7 | Cl 66%, Ca 30%; stretches Ca–Cl |
| 288.7 | A | 0.0759 | 0.0134 | 3.51 | 2.69 | 0.01 | 13.1 | Cl 77%, Ca 21%; stretches Ca–Cl and Cd–Cl |
| 290.6 | A | 0.0070 | 0.0083 | 0.372 | 0.855 | 0.07 | 4.1 | Cl 56%, Ca 43%; stretches Ca–Cl |

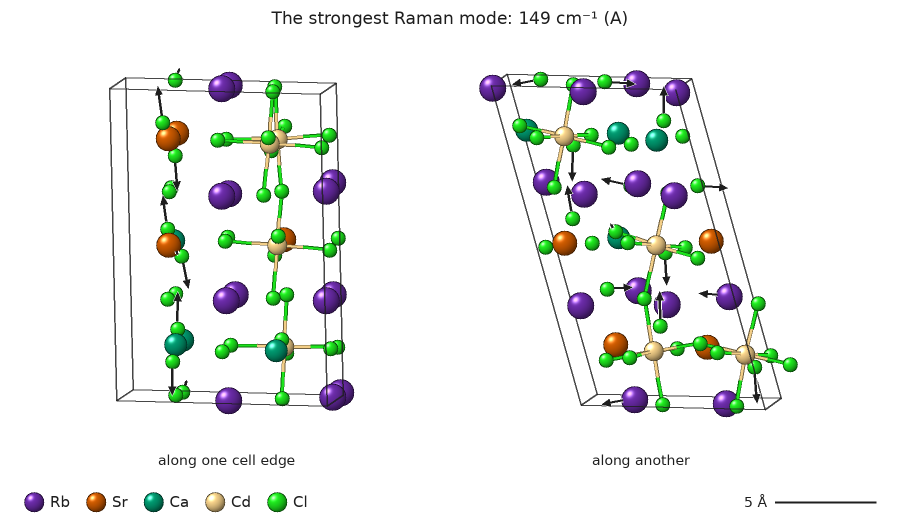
The strongest Raman mode of ordering F4-1518 (P1), at 149 cm⁻¹ (A). Its kinetic energy and motion: Cl 98%. The arrows give the atoms' displacements, much enlarged and seen along two edges of the cell. Those under 15% of the largest are left out.

With each line a Lorentzian of 6 cm⁻¹, an assumed width, the spectrum's peaks are as follows, in % of the tallest.

| cm⁻¹ | Height |
| --- | --- |
| 21 | 77.0 |
| 27 | 47.1 |
| 39 | 61.4 |
| 50 | 66.5 |
| 58 | 62.4 |
| 76 | 43.5 |
| 80 | 42.4 |
| 90 | 32.8 |
| 113 | 55.1 |
| 122 | 77.2 |
| 136 | 88.1 |
| 149 | 100.0 |
| 164 | 42.7 |
| 188 | 13.6 |
| 198 | 18.1 |
| 214 | 44.5 |
| 226 | 16.3 |
| 234 | 29.5 |
| 255 | 52.0 |
| 267 | 83.3 |
| 282 | 47.7 |

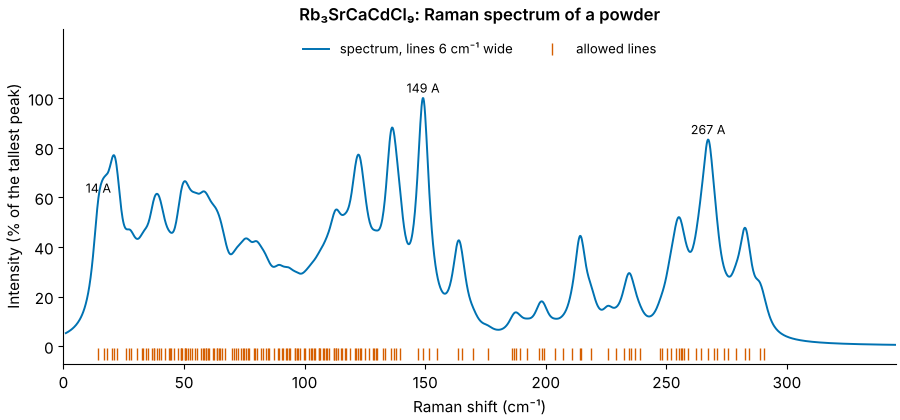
The Stokes Raman spectrum of a powder of ordering F4-1518 (P1), for a laser at 532 nm and 300 K, with resonance left out, with an assumed width of 6 cm⁻¹. The ticks mark every real line that symmetry allows.

#### Error bars

The program's estimate of 0.224 Å² is 7% of the largest slope, 3.03 Å². An area goes as a slope's square, so the strongest lines' areas are within about 15%, and weak lines' less well.

The error bars are numerical, and rounded up. They leave out the functional's own error, which is usually the larger, and all effects of temperature.

### Ordering F4-916 (P1)

#### The Raman tensors

A vibration scatters light if it changes the polarisability. The modes are from r²SCAN+rVV10. Third-order perturbation theory in r²SCAN, in our DFT code, gives how a shift of each atom changes the cell's polarisability. It also gives an estimate of its own error.

It returned these slopes of the polarisability in Å², for a shift of each atom along each axis, and 0.0301 Å² as its estimate of any one's error. They were then made to sum to zero over the atoms, and averaged over the symmetry.

| Atom | Shift | xx | yy | zz | yz | xz | xy |
| --- | --- | --- | --- | --- | --- | --- | --- |
| Cl1 | x | -0.2410 | 0.1772 | -0.3260 | -0.0009 | -0.0407 | 0.3773 |
| Cl1 | y | 1.3697 | 2.2088 | 1.4570 | -0.0629 | -0.0070 | 0.2652 |
| Cl1 | z | 0.0396 | 0.0870 | 0.1817 | 0.4140 | -0.2286 | 0.0511 |
| Cl2 | x | 0.0034 | -0.0674 | 0.1081 | 0.0180 | -0.0023 | 0.4974 |
| Cl2 | y | 1.8388 | 2.0043 | 1.7383 | 0.1425 | 0.0017 | -0.1197 |
| Cl2 | z | 0.1167 | 0.3132 | 0.2880 | 0.5509 | 0.0562 | -0.0053 |
| Cl3 | x | 0.0422 | 0.3329 | -0.1429 | -0.0078 | -0.0113 | 0.0075 |
| Cl3 | y | 0.0742 | 0.4541 | -0.0424 | -0.1037 | -0.0286 | 0.2902 |
| Cl3 | z | 0.0033 | 0.0040 | 0.1624 | -0.0529 | -0.1844 | 0.0130 |
| Cl4 | x | -0.2762 | -0.4159 | 0.8678 | 0.0258 | 0.1481 | -0.1086 |
| Cl4 | y | -0.1188 | -0.0496 | 0.2879 | -0.0332 | -0.0163 | -0.4247 |
| Cl4 | z | 0.1470 | -0.0332 | 0.1159 | 0.1967 | 0.7238 | 0.0154 |
| Cl5 | x | 1.2959 | 1.0790 | 1.2740 | -0.0332 | -0.6886 | -0.2794 |
| Cl5 | y | -0.2272 | 0.2695 | 0.2655 | 0.3737 | -0.0835 | 0.2913 |
| Cl5 | z | -0.5225 | 0.4900 | 0.5219 | 0.1889 | 0.4992 | -0.1132 |
| Cl6 | x | -0.1474 | -0.0018 | -0.0560 | 0.0288 | -0.7065 | -0.1040 |
| Cl6 | y | -0.0881 | 0.1215 | 0.1144 | 0.4818 | 0.0836 | 0.0539 |
| Cl6 | z | -0.7968 | 0.4571 | 0.2005 | 0.1191 | 0.0339 | 0.0617 |
| Cl7 | x | 0.8156 | 0.6098 | -0.5065 | 0.0097 | 0.4668 | 0.0540 |
| Cl7 | y | 0.0492 | 0.0153 | 0.0717 | 0.4843 | 0.0344 | 0.4725 |
| Cl7 | z | 1.5720 | 1.3406 | 1.4105 | -0.0300 | -0.7474 | 0.0122 |
| Cl8 | x | 0.1921 | 0.1030 | 0.2140 | 0.0420 | 0.7272 | 0.0445 |
| Cl8 | y | 0.1079 | -0.1140 | -0.1035 | -0.4376 | 0.0693 | -0.0034 |
| Cl8 | z | 1.0530 | -0.4126 | -0.5187 | -0.0897 | -0.0677 | 0.1014 |
| Cl9 | x | -0.6655 | -0.4461 | 0.9597 | -0.0239 | 0.1110 | -0.0454 |
| Cl9 | y | -0.1072 | -0.0432 | -0.0885 | -0.2283 | -0.0386 | -0.4308 |
| Cl9 | z | -0.7457 | -0.5186 | -1.7758 | -0.0461 | 0.7472 | -0.0398 |
| Cl10 | x | -0.0270 | -0.1936 | 0.0434 | -0.1244 | 0.1011 | 0.3998 |
| Cl10 | y | 0.8227 | -0.2808 | 0.9494 | -0.1244 | 0.0180 | -0.0625 |
| Cl10 | z | 0.0043 | -0.2017 | -0.1112 | 0.4788 | 0.0836 | 0.1135 |
| Cl11 | x | 0.2395 | -0.1758 | 0.2509 | -0.0826 | 0.0523 | -0.4961 |
| Cl11 | y | -1.4420 | -2.6014 | -1.5320 | -0.0177 | -0.0208 | -0.2658 |
| Cl11 | z | 0.0191 | -0.1956 | -0.0840 | -0.5225 | 0.2435 | 0.1380 |
| Cl12 | x | -0.0808 | 0.0960 | -0.0333 | 0.1363 | 0.0476 | -0.3173 |
| Cl12 | y | -1.6935 | -2.3495 | -1.5880 | -0.0366 | -0.0186 | 0.1465 |
| Cl12 | z | 0.0349 | -0.1409 | 0.0610 | -0.3531 | -0.0264 | -0.1248 |
| Cl13 | x | -0.1524 | -0.0230 | -0.0735 | 0.0105 | -1.0236 | 0.0301 |
| Cl13 | y | -0.0285 | -0.0658 | -0.0361 | 0.5323 | 0.0072 | 0.0461 |
| Cl13 | z | -0.9535 | 0.5303 | 0.9602 | -0.0323 | -0.0877 | 0.0122 |
| Cl14 | x | -0.0615 | -0.1609 | 0.0716 | 0.0031 | 1.2946 | -0.1057 |
| Cl14 | y | -0.1746 | 0.0602 | 0.1325 | -0.5949 | 0.0448 | -0.0876 |
| Cl14 | z | 1.1179 | -0.5812 | -1.4324 | 0.1066 | 0.0969 | 0.0109 |
| Cl15 | x | -1.5720 | -0.8284 | 0.7880 | 0.0203 | -0.4426 | 0.0424 |
| Cl15 | y | 0.0993 | 0.0677 | -0.0472 | -0.4824 | 0.0316 | -0.6310 |
| Cl15 | z | -0.9889 | -1.1265 | -1.3409 | -0.0368 | 1.0254 | 0.0024 |
| Cl16 | x | 1.4834 | 0.7606 | -0.9086 | -0.0004 | 0.5528 | -0.0362 |
| Cl16 | y | -0.0737 | -0.2006 | 0.0262 | 0.3897 | -0.0077 | 0.6089 |
| Cl16 | z | 1.1433 | 1.0207 | 1.7232 | 0.0693 | -1.0797 | -0.0182 |
| Cl17 | x | 1.2853 | 0.6760 | -1.0666 | -0.0199 | 0.0247 | -0.0751 |
| Cl17 | y | -0.0529 | 0.0184 | -0.0045 | -0.0257 | -0.0363 | 0.6241 |
| Cl17 | z | 0.0584 | -0.0778 | -0.1436 | 0.0717 | -1.2116 | 0.0063 |
| Cl18 | x | 1.9097 | 1.0733 | 1.1256 | -0.0090 | 1.0900 | -0.0477 |
| Cl18 | y | -0.0945 | 0.0786 | 0.1411 | -0.6241 | 0.0251 | 0.3703 |
| Cl18 | z | 0.8898 | -0.8420 | -1.5053 | 0.0768 | 0.5140 | 0.0159 |
| Cl19 | x | 0.3030 | -0.1600 | 0.1400 | -0.0163 | -0.2960 | -0.0858 |
| Cl19 | y | 0.0438 | 1.0077 | 0.0690 | 0.3540 | -0.0209 | -0.3284 |
| Cl19 | z | -0.2902 | 0.3905 | -0.0825 | -0.0781 | 0.0607 | 0.0064 |
| Cl20 | x | -0.1349 | 0.0650 | -0.0943 | -0.0260 | -0.0494 | 0.2663 |
| Cl20 | y | 1.5311 | 2.2716 | 1.3616 | -0.1275 | 0.0270 | 0.1250 |
| Cl20 | z | -0.0203 | -0.1110 | 0.2468 | 0.3729 | -0.0736 | -0.0044 |
| Cl21 | x | 0.2418 | -0.0183 | 0.0387 | -0.0090 | -0.1562 | -0.3446 |
| Cl21 | y | -0.7505 | 0.3446 | -0.8742 | 0.1439 | 0.0307 | -0.1113 |
| Cl21 | z | -0.2002 | 0.1339 | 0.0011 | -0.4202 | 0.0299 | 0.0111 |
| Cl22 | x | 0.6485 | 0.5155 | -0.6844 | 0.0358 | -0.4562 | 0.0890 |
| Cl22 | y | 0.0547 | 0.1167 | -0.2253 | -0.5552 | 0.0598 | 0.4356 |
| Cl22 | z | -0.9285 | -0.9979 | -0.5957 | -0.1480 | -0.7512 | 0.0206 |
| Cl23 | x | -1.3617 | -1.3429 | -1.2280 | -0.0639 | 0.8109 | 0.2306 |
| Cl23 | y | 0.1870 | -0.2787 | -0.3168 | -0.5091 | -0.0496 | -0.5421 |
| Cl23 | z | 0.6089 | -0.6768 | -0.8382 | -0.2522 | -0.4187 | -0.0125 |
| Cl24 | x | 0.0255 | 0.0605 | -0.0836 | 0.0011 | 0.6973 | 0.1352 |
| Cl24 | y | 0.1896 | -0.0449 | -0.1439 | -0.3918 | -0.0252 | 0.0253 |
| Cl24 | z | 0.7186 | -0.4012 | -0.3518 | -0.1281 | -0.0501 | -0.0113 |
| Cl25 | x | -0.7984 | -0.6227 | 0.5099 | -0.0026 | 0.3810 | -0.1162 |
| Cl25 | y | -0.1203 | -0.0258 | 0.0832 | 0.5252 | -0.0261 | -0.4619 |
| Cl25 | z | 1.5757 | 1.3996 | 1.7249 | 0.1474 | 0.7585 | 0.0082 |
| Cl26 | x | -0.2486 | -0.1937 | -0.2272 | 0.0083 | -0.7981 | -0.0654 |
| Cl26 | y | -0.0990 | 0.0851 | 0.0456 | 0.4647 | -0.0460 | -0.0167 |
| Cl26 | z | -1.0247 | 0.4949 | 0.7023 | 0.0697 | 0.0870 | -0.0384 |
| Cl27 | x | 0.5722 | 0.6268 | -0.4985 | 0.0112 | -0.4404 | 0.0652 |
| Cl27 | y | 0.1765 | 0.1313 | -0.0035 | -0.4734 | 0.0808 | 0.5103 |
| Cl27 | z | -1.6641 | -1.3483 | -1.6348 | -0.0857 | -0.7991 | -0.0088 |
| Cl28 | x | -0.1019 | -0.0017 | -0.0644 | 0.1461 | 0.1308 | -0.0108 |
| Cl28 | y | -0.0680 | -0.4994 | -0.0236 | -0.1270 | 0.0003 | 0.0695 |
| Cl28 | z | 0.0471 | -0.2281 | -0.0801 | 0.0334 | 0.0099 | -0.1016 |
| Cl29 | x | -0.0634 | -0.0215 | -0.0215 | 0.0823 | 0.1725 | 0.1980 |
| Cl29 | y | 0.0625 | -0.9596 | 0.0825 | -0.1740 | 0.0023 | 0.0634 |
| Cl29 | z | 0.1028 | -0.2626 | 0.0026 | 0.1463 | -0.0376 | -0.1404 |
| Cl30 | x | 0.0397 | -0.0681 | 0.0295 | -0.1208 | 0.0023 | -0.4800 |
| Cl30 | y | -1.6872 | -1.9805 | -1.4528 | 0.0548 | -0.0088 | -0.0802 |
| Cl30 | z | -0.0532 | -0.0250 | -0.1408 | -0.5319 | 0.0149 | 0.1276 |
| Cl31 | x | 0.2778 | -0.0249 | 0.1433 | -0.0510 | 1.0540 | -0.0126 |
| Cl31 | y | -0.0667 | 0.0837 | 0.0584 | -0.5231 | -0.0537 | -0.1163 |
| Cl31 | z | 0.9873 | -0.5346 | -1.0828 | 0.0168 | 0.0493 | -0.0553 |
| Cl32 | x | 0.1289 | -0.0831 | -0.0460 | -0.0029 | -1.0645 | 0.1085 |
| Cl32 | y | 0.0673 | -0.0589 | -0.0380 | 0.6745 | 0.0526 | -0.1284 |
| Cl32 | z | -0.9791 | 0.7181 | 1.2471 | -0.0487 | -0.0349 | 0.0290 |
| Cl33 | x | 0.9592 | 0.5850 | -0.9437 | -0.0341 | 0.1829 | -0.0021 |
| Cl33 | y | 0.0304 | -0.0216 | -0.0742 | -0.1680 | -0.0317 | 0.5858 |
| Cl33 | z | 0.2752 | -0.1287 | 0.3452 | -0.0532 | -1.0131 | -0.0127 |
| Cl34 | x | -1.1672 | -0.6087 | 1.1224 | 0.0323 | -0.0286 | 0.0663 |
| Cl34 | y | 0.1235 | 0.0555 | -0.1429 | -0.0664 | 0.0137 | -0.6488 |
| Cl34 | z | 0.0039 | -0.0354 | 0.0418 | -0.1214 | 1.2527 | 0.0108 |
| Cl35 | x | -1.1707 | -0.5174 | 0.9859 | 0.0674 | 0.0604 | 0.0347 |
| Cl35 | y | 0.0573 | -0.0025 | 0.0380 | 0.0322 | 0.0534 | -0.4680 |
| Cl35 | z | -0.0574 | -0.1132 | -0.6183 | 0.1105 | 1.0594 | 0.0590 |
| Cl36 | x | -1.8969 | -1.0114 | -1.0829 | -0.0340 | -1.1074 | 0.0901 |
| Cl36 | y | 0.0361 | -0.1461 | -0.0978 | 0.6100 | -0.0868 | -0.3543 |
| Cl36 | z | -0.9241 | 0.7219 | 1.4396 | -0.0629 | -0.3668 | -0.0901 |
| Ca1 | x | 0.1131 | 0.0411 | -0.0248 | 0.0758 | -0.1194 | 0.1014 |
| Ca1 | y | 0.0013 | 0.2512 | -0.0777 | 0.0762 | 0.0382 | -0.1132 |
| Ca1 | z | -0.0490 | -0.0270 | 0.1484 | -0.0632 | 0.1224 | -0.0352 |
| Ca2 | x | 0.0104 | -0.0736 | 0.1063 | -0.0246 | -0.0689 | -0.1288 |
| Ca2 | y | 0.0111 | -0.3327 | 0.0202 | -0.0393 | 0.0197 | -0.0048 |
| Ca2 | z | 0.0648 | 0.0315 | -0.0791 | -0.0286 | -0.0811 | 0.0527 |
| Ca3 | x | -0.0579 | 0.1332 | -0.2734 | -0.0869 | -0.0434 | -0.0295 |
| Ca3 | y | -0.0064 | 0.0153 | -0.0426 | -0.1415 | -0.0631 | 0.2384 |
| Ca3 | z | -0.0512 | 0.0332 | -0.0607 | -0.1255 | 0.0321 | -0.0157 |
| Ca4 | x | -0.0390 | 0.0262 | -0.1046 | 0.0158 | 0.0567 | -0.0340 |
| Ca4 | y | -0.0672 | 0.0221 | -0.0352 | -0.0194 | 0.0018 | 0.0994 |
| Ca4 | z | 0.0159 | 0.0865 | 0.1664 | -0.0972 | 0.0072 | -0.0467 |
| Rb1 | x | -0.1684 | -0.1872 | -0.0045 | 0.1275 | -0.0227 | -0.0857 |
| Rb1 | y | -0.0311 | 0.1723 | -0.0469 | 0.0540 | 0.0912 | -0.0424 |
| Rb1 | z | -0.0174 | 0.1672 | 0.0271 | -0.1254 | 0.0592 | 0.1120 |
| Rb2 | x | -0.2154 | -0.0421 | -0.1247 | -0.1699 | 0.1098 | -0.1486 |
| Rb2 | y | -0.1797 | 0.1713 | -0.0272 | -0.1172 | -0.1334 | 0.0402 |
| Rb2 | z | 0.1747 | -0.2873 | -0.2444 | -0.1005 | -0.0544 | -0.1816 |
| Rb3 | x | 0.1426 | 0.2872 | 0.1206 | -0.0713 | 0.1639 | -0.1329 |
| Rb3 | y | 0.1889 | 0.3676 | -0.0233 | -0.0766 | -0.0836 | 0.1712 |
| Rb3 | z | 0.1120 | -0.2900 | -0.1907 | -0.1651 | 0.0275 | -0.0902 |
| Rb4 | x | 0.0900 | -0.0264 | 0.0364 | 0.0435 | -0.0375 | -0.1539 |
| Rb4 | y | -0.6968 | -0.3228 | 0.5567 | 0.1248 | 0.0348 | -0.0585 |
| Rb4 | z | -0.1780 | 0.1851 | 0.0525 | 0.4669 | -0.0003 | 0.0622 |
| Rb5 | x | 0.0208 | 0.1695 | -0.0385 | -0.0442 | -0.0589 | -0.1941 |
| Rb5 | y | -0.5547 | -0.1704 | 0.7246 | 0.0583 | -0.0366 | 0.0635 |
| Rb5 | z | -0.1256 | 0.2918 | 0.3622 | 0.4944 | -0.1084 | -0.0130 |
| Rb6 | x | 0.1266 | 0.1178 | -0.0096 | 0.1132 | 0.0379 | 0.4813 |
| Rb6 | y | 0.7461 | -0.1765 | -0.6588 | -0.0277 | 0.0967 | 0.0115 |
| Rb6 | z | 0.0048 | 0.0730 | 0.1598 | -0.2294 | -0.0055 | 0.1346 |
| Rb7 | x | 0.0674 | 0.1075 | 0.0428 | -0.1113 | -0.0001 | -0.1420 |
| Rb7 | y | -0.0473 | 0.1457 | -0.0190 | -0.0646 | -0.1014 | 0.0128 |
| Rb7 | z | 0.1334 | -0.1173 | -0.1499 | -0.0986 | 0.0210 | -0.1237 |
| Rb8 | x | -0.1944 | -0.1490 | 0.2380 | 0.1728 | 0.0063 | -0.0963 |
| Rb8 | y | -0.0301 | 0.2042 | -0.0793 | 0.0776 | 0.1463 | -0.0891 |
| Rb8 | z | -0.0116 | 0.1927 | 0.0879 | -0.1328 | 0.0396 | 0.1504 |
| Rb9 | x | -0.0994 | -0.2168 | -0.0792 | 0.0948 | -0.0417 | -0.1768 |
| Rb9 | y | -0.0039 | 0.3230 | 0.0887 | 0.0087 | 0.0704 | -0.0632 |
| Rb9 | z | -0.1255 | -0.0312 | -0.1347 | -0.1689 | 0.0715 | 0.0696 |
| Rb10 | x | 0.1430 | 0.1093 | -0.0719 | -0.0477 | -0.0357 | 0.4803 |
| Rb10 | y | 0.5261 | -0.3725 | -0.6463 | 0.0000 | -0.0338 | 0.0314 |
| Rb10 | z | -0.0469 | -0.1139 | -0.0437 | -0.1256 | 0.0269 | -0.0458 |
| Rb11 | x | -0.1060 | 0.0962 | -0.1154 | -0.0103 | -0.1536 | 0.4441 |
| Rb11 | y | 0.7540 | -0.1937 | -0.6087 | 0.0820 | -0.0152 | 0.0834 |
| Rb11 | z | -0.0552 | 0.1268 | 0.0926 | -0.2106 | -0.1337 | 0.0371 |
| Rb12 | x | -0.0179 | -0.0851 | -0.0106 | -0.1247 | -0.1527 | -0.2314 |
| Rb12 | y | -0.6727 | -0.2070 | 0.7158 | 0.0865 | -0.0785 | -0.0201 |
| Rb12 | z | -0.0015 | 0.2344 | -0.0023 | 0.4408 | 0.0163 | -0.1293 |
| Sr1 | x | -0.2289 | 0.1562 | -0.0264 | 0.0922 | -0.1384 | -0.0098 |
| Sr1 | y | 0.0711 | -0.0666 | 0.0341 | -0.1478 | 0.0633 | 0.4606 |
| Sr1 | z | -0.0467 | -0.0885 | 0.1235 | 0.0317 | -0.0705 | 0.0180 |
| Sr2 | x | -0.0824 | -0.1672 | 0.0514 | -0.0335 | -0.0375 | 0.0273 |
| Sr2 | y | 0.0544 | -0.0044 | -0.0177 | 0.0836 | -0.0262 | -0.2179 |
| Sr2 | z | -0.2383 | 0.1232 | 0.0004 | 0.0247 | 0.0711 | 0.0144 |
| Sr3 | x | 0.2138 | 0.0812 | -0.0430 | 0.0480 | -0.2051 | 0.0091 |
| Sr3 | y | -0.0813 | 0.1597 | -0.0763 | 0.2994 | 0.0802 | -0.1622 |
| Sr3 | z | -0.0652 | 0.0320 | -0.0366 | -0.1765 | 0.0138 | 0.0522 |
| Sr4 | x | 0.2446 | -0.0452 | 0.0302 | -0.0736 | -0.0610 | -0.0191 |
| Sr4 | y | -0.0386 | 0.0121 | 0.0360 | 0.1441 | -0.0423 | -0.2059 |
| Sr4 | z | -0.0346 | 0.1030 | -0.0758 | 0.1593 | -0.0958 | -0.0038 |
| Cd1 | x | -0.2177 | -0.1169 | -0.1336 | -0.0392 | 0.0748 | -0.0299 |
| Cd1 | y | 0.1117 | 0.2972 | 0.1075 | 0.1027 | 0.0236 | -0.0492 |
| Cd1 | z | -0.1145 | -0.1713 | 0.0904 | -0.0235 | 0.0218 | 0.0492 |
| Cd2 | x | -0.1365 | 0.0196 | 0.0595 | 0.0073 | -0.0391 | -0.0322 |
| Cd2 | y | -0.0241 | 0.0768 | 0.0061 | -0.0944 | -0.0428 | 0.1055 |
| Cd2 | z | 0.0701 | 0.0997 | 0.1175 | -0.0518 | -0.0471 | -0.0208 |
| Cd3 | x | -0.0612 | -0.0913 | -0.1653 | -0.0119 | -0.0238 | 0.0290 |
| Cd3 | y | 0.0269 | 0.1673 | 0.0506 | 0.1026 | -0.0354 | 0.0174 |
| Cd3 | z | 0.1664 | 0.2505 | 0.5908 | 0.1830 | -0.1380 | -0.0694 |
| Cd4 | x | 0.1565 | 0.0825 | -0.0445 | 0.0420 | -0.0056 | 0.0685 |
| Cd4 | y | -0.0863 | -0.2109 | -0.0683 | 0.0512 | -0.0042 | -0.0105 |
| Cd4 | z | 0.0496 | -0.0129 | -0.0414 | 0.0467 | 0.0372 | -0.0270 |

Summing over the atoms with a mode's eigenvector, over the roots of the masses, gives its Raman tensor, in Å²/√amu. A degenerate mode has one for each partner.

| cm⁻¹ | Symmetry | xx | yy | zz | yz | xz | xy |
| --- | --- | --- | --- | --- | --- | --- | --- |
| 12.7 | A | 0.019 | -0.029 | 0.008 | -0.016 | 0.017 | -0.028 |
| 13.5 | A | 0.013 | -0.010 | 0.035 | 0.024 | -0.021 | -0.032 |
| 16.5 | A | -0.001 | -0.019 | -0.004 | 0.030 | -0.014 | -0.009 |
| 17.5 | A | 0.006 | -0.023 | 0.022 | -0.030 | -0.009 | 0.013 |
| 20.8 | A | -0.002 | -0.020 | -0.005 | 0.021 | -0.010 | -0.009 |
| 22.3 | A | -0.018 | 0.031 | -0.018 | -0.013 | -0.003 | 0.001 |
| 22.8 | A | 0.003 | 0.007 | -0.007 | 0.007 | -0.002 | -0.010 |
| 24.8 | A | -0.004 | 0.034 | -0.033 | -0.012 | 0.004 | -0.009 |
| 27.7 | A | 0.029 | -0.031 | 0.006 | 0.009 | -0.009 | -0.014 |
| 28.8 | A | -0.005 | 0.044 | -0.023 | 0.002 | 0.020 | -0.006 |
| 30.1 | A | 0.025 | -0.044 | 0.005 | 0.008 | -0.001 | 0.009 |
| 30.9 | A | 0.000 | -0.008 | -0.016 | -0.015 | 0.002 | -0.020 |
| 31.5 | A | -0.004 | 0.013 | -0.020 | -0.005 | 0.005 | 0.002 |
| 32.4 | A | 0.033 | -0.031 | 0.006 | -0.009 | -0.002 | -0.009 |
| 33.6 | A | 0.005 | -0.034 | -0.011 | 0.004 | 0.002 | 0.006 |
| 34.6 | A | 0.018 | -0.024 | 0.010 | 0.011 | -0.001 | -0.007 |
| 35.7 | A | -0.043 | 0.027 | -0.011 | 0.012 | 0.007 | 0.013 |
| 36.3 | A | 0.006 | -0.015 | -0.001 | -0.002 | 0.001 | -0.005 |
| 37.5 | A | -0.014 | 0.066 | -0.030 | -0.011 | -0.003 | -0.007 |
| 39.7 | A | 0.004 | 0.031 | -0.015 | 0.002 | 0.026 | 0.018 |
| 40.9 | A | 0.004 | -0.005 | -0.002 | 0.022 | -0.006 | -0.012 |
| 42.0 | A | -0.001 | 0.012 | -0.027 | -0.062 | 0.014 | -0.011 |
| 42.3 | A | -0.001 | -0.022 | 0.008 | -0.005 | -0.002 | 0.021 |
| 43.6 | A | 0.011 | -0.004 | 0.002 | -0.026 | -0.031 | 0.051 |
| 44.9 | A | -0.009 | 0.027 | 0.015 | 0.011 | -0.028 | 0.016 |
| 45.4 | A | -0.006 | 0.040 | -0.017 | -0.029 | 0.019 | -0.031 |
| 46.2 | A | -0.004 | 0.032 | -0.030 | -0.026 | -0.010 | -0.006 |
| 48.0 | A | 0.018 | 0.033 | -0.033 | -0.010 | 0.010 | 0.034 |
| 48.4 | A | 0.030 | 0.011 | -0.028 | 0.025 | -0.015 | -0.031 |
| 48.7 | A | 0.019 | -0.032 | -0.001 | 0.028 | 0.005 | 0.022 |
| 49.1 | A | -0.009 | -0.040 | -0.010 | 0.015 | 0.004 | -0.025 |
| 49.9 | A | 0.022 | -0.088 | -0.007 | -0.003 | -0.003 | 0.018 |
| 51.1 | A | -0.027 | 0.035 | 0.006 | 0.005 | 0.004 | -0.006 |
| 52.0 | A | 0.027 | -0.114 | 0.058 | -0.001 | -0.013 | 0.004 |
| 52.4 | A | -0.018 | 0.074 | -0.023 | 0.017 | 0.012 | 0.004 |
| 53.2 | A | 0.027 | -0.010 | 0.000 | -0.006 | 0.016 | 0.045 |
| 53.9 | A | 0.042 | 0.047 | -0.037 | -0.002 | 0.007 | -0.001 |
| 54.6 | A | -0.025 | -0.005 | 0.027 | 0.038 | -0.005 | -0.039 |
| 55.0 | A | 0.004 | -0.008 | -0.003 | -0.016 | -0.001 | 0.057 |
| 56.0 | A | 0.045 | -0.042 | -0.044 | -0.016 | -0.008 | -0.014 |
| 56.5 | A | 0.022 | -0.062 | 0.001 | -0.083 | 0.004 | -0.020 |
| 57.6 | A | 0.006 | 0.083 | -0.001 | 0.065 | -0.013 | 0.042 |
| 58.0 | A | -0.009 | -0.012 | 0.008 | 0.008 | 0.031 | 0.024 |
| 58.2 | A | 0.045 | -0.015 | -0.029 | 0.017 | 0.018 | 0.003 |
| 58.8 | A | 0.000 | -0.002 | -0.002 | -0.032 | -0.002 | 0.029 |
| 59.0 | A | -0.005 | -0.009 | -0.015 | -0.012 | -0.011 | 0.024 |
| 60.7 | A | -0.020 | 0.029 | 0.005 | 0.039 | -0.016 | 0.028 |
| 60.7 | A | 0.028 | -0.020 | -0.060 | 0.012 | 0.011 | 0.001 |
| 61.5 | A | 0.000 | -0.008 | -0.008 | -0.027 | 0.006 | 0.010 |
| 62.2 | A | -0.001 | 0.037 | 0.022 | -0.033 | -0.001 | 0.021 |
| 63.0 | A | 0.005 | -0.031 | -0.006 | -0.007 | 0.040 | 0.008 |
| 65.6 | A | 0.041 | 0.037 | 0.001 | 0.001 | -0.003 | -0.007 |
| 67.0 | A | -0.010 | -0.035 | -0.001 | -0.024 | 0.000 | 0.041 |
| 68.1 | A | 0.007 | -0.036 | -0.014 | 0.002 | 0.015 | -0.020 |
| 69.4 | A | 0.008 | 0.001 | -0.024 | -0.032 | 0.009 | 0.008 |
| 71.0 | A | -0.019 | -0.009 | -0.006 | 0.019 | 0.030 | -0.014 |
| 71.8 | A | -0.030 | -0.008 | -0.011 | 0.013 | 0.027 | -0.002 |
| 72.8 | A | -0.018 | -0.013 | -0.025 | -0.015 | 0.007 | 0.004 |
| 73.6 | A | 0.019 | -0.012 | -0.032 | -0.030 | 0.005 | 0.028 |
| 74.6 | A | 0.013 | 0.020 | 0.004 | 0.009 | 0.015 | 0.040 |
| 75.4 | A | -0.013 | -0.006 | 0.016 | -0.009 | 0.019 | -0.013 |
| 77.0 | A | 0.022 | -0.002 | -0.039 | -0.025 | -0.009 | -0.052 |
| 77.6 | A | -0.006 | -0.030 | -0.030 | -0.038 | 0.029 | 0.004 |
| 78.3 | A | -0.009 | -0.040 | 0.015 | 0.000 | 0.051 | -0.082 |
| 79.7 | A | 0.010 | -0.043 | 0.000 | -0.005 | 0.000 | 0.047 |
| 79.8 | A | 0.007 | -0.008 | -0.009 | -0.020 | -0.013 | -0.033 |
| 81.7 | A | 0.025 | 0.051 | 0.029 | 0.048 | 0.019 | -0.069 |
| 82.0 | A | 0.007 | 0.024 | 0.065 | 0.069 | -0.014 | 0.030 |
| 84.5 | A | 0.006 | -0.025 | -0.039 | -0.011 | 0.013 | 0.019 |
| 85.0 | A | -0.028 | 0.005 | -0.034 | 0.007 | 0.003 | -0.016 |
| 86.1 | A | 0.011 | -0.057 | -0.005 | -0.017 | -0.002 | 0.041 |
| 87.2 | A | -0.037 | 0.010 | -0.011 | -0.039 | -0.012 | 0.035 |
| 88.2 | A | -0.006 | -0.005 | -0.017 | 0.019 | -0.012 | 0.005 |
| 88.5 | A | 0.032 | -0.004 | 0.024 | -0.018 | 0.000 | 0.040 |
| 88.9 | A | 0.004 | -0.014 | -0.010 | 0.022 | -0.021 | -0.011 |
| 89.6 | A | -0.028 | 0.044 | -0.012 | 0.016 | -0.011 | -0.003 |
| 91.6 | A | 0.042 | 0.028 | 0.047 | 0.039 | 0.006 | 0.000 |
| 93.0 | A | -0.024 | 0.025 | 0.023 | 0.013 | 0.007 | 0.000 |
| 93.5 | A | -0.011 | -0.026 | -0.002 | 0.000 | 0.010 | -0.035 |
| 94.2 | A | -0.008 | -0.018 | 0.035 | 0.024 | -0.012 | -0.083 |
| 94.4 | A | 0.003 | 0.017 | 0.004 | -0.013 | 0.015 | 0.025 |
| 95.9 | A | 0.009 | -0.003 | -0.012 | 0.052 | -0.015 | 0.014 |
| 97.0 | A | -0.030 | -0.025 | -0.002 | -0.080 | 0.004 | -0.023 |
| 97.5 | A | -0.026 | -0.006 | 0.011 | 0.044 | 0.024 | -0.014 |
| 98.0 | A | 0.069 | 0.009 | -0.005 | 0.005 | -0.003 | -0.011 |
| 98.5 | A | -0.025 | -0.007 | 0.031 | 0.031 | -0.019 | -0.036 |
| 99.6 | A | -0.017 | 0.012 | 0.001 | -0.013 | -0.044 | -0.045 |
| 100.5 | A | 0.004 | -0.018 | -0.031 | -0.024 | -0.019 | 0.019 |
| 102.0 | A | -0.012 | 0.002 | -0.017 | 0.023 | 0.009 | 0.063 |
| 102.8 | A | 0.043 | 0.054 | 0.043 | -0.073 | -0.001 | 0.018 |
| 103.1 | A | 0.014 | 0.033 | -0.039 | -0.052 | 0.019 | -0.005 |
| 104.2 | A | -0.043 | -0.056 | -0.029 | -0.031 | 0.043 | -0.002 |
| 105.2 | A | -0.005 | 0.036 | 0.025 | -0.032 | 0.046 | -0.071 |
| 105.7 | A | -0.029 | -0.052 | 0.018 | 0.018 | -0.029 | 0.015 |
| 106.1 | A | -0.010 | 0.009 | 0.038 | -0.042 | 0.003 | -0.013 |
| 106.9 | A | 0.001 | 0.015 | 0.074 | 0.028 | 0.001 | 0.023 |
| 107.7 | A | -0.037 | 0.023 | -0.014 | -0.006 | -0.004 | 0.096 |
| 109.0 | A | -0.001 | -0.054 | 0.022 | -0.001 | 0.012 | 0.072 |
| 109.7 | A | -0.014 | -0.015 | 0.040 | -0.134 | -0.005 | -0.030 |
| 110.0 | A | -0.022 | -0.006 | 0.015 | -0.015 | -0.015 | -0.042 |
| 111.1 | A | -0.012 | 0.013 | -0.004 | 0.075 | -0.033 | 0.039 |
| 111.4 | A | 0.021 | -0.018 | -0.020 | 0.014 | -0.030 | -0.083 |
| 112.1 | A | -0.065 | -0.043 | -0.048 | -0.062 | -0.002 | -0.015 |
| 113.2 | A | 0.028 | -0.026 | 0.004 | -0.050 | 0.021 | -0.062 |
| 113.6 | A | -0.014 | -0.059 | -0.030 | -0.020 | 0.022 | -0.004 |
| 114.9 | A | 0.038 | 0.065 | -0.009 | 0.057 | -0.008 | -0.075 |
| 115.0 | A | -0.007 | 0.040 | 0.047 | 0.009 | -0.007 | -0.015 |
| 116.8 | A | 0.044 | -0.088 | 0.029 | 0.028 | 0.002 | -0.128 |
| 117.1 | A | 0.049 | 0.082 | 0.044 | 0.007 | 0.026 | -0.009 |
| 119.0 | A | -0.041 | -0.172 | -0.097 | 0.013 | -0.012 | -0.028 |
| 120.1 | A | -0.025 | -0.163 | 0.022 | -0.056 | 0.036 | 0.027 |
| 120.2 | A | -0.039 | -0.062 | 0.002 | 0.155 | -0.025 | -0.019 |
| 120.4 | A | -0.039 | 0.019 | -0.057 | 0.019 | 0.001 | 0.104 |
| 121.8 | A | 0.003 | 0.069 | 0.018 | -0.028 | 0.038 | 0.116 |
| 123.1 | A | 0.006 | 0.076 | 0.027 | 0.044 | 0.055 | -0.004 |
| 124.4 | A | 0.066 | 0.186 | 0.028 | 0.069 | 0.029 | -0.001 |
| 125.0 | A | -0.015 | 0.061 | 0.015 | -0.139 | -0.021 | -0.090 |
| 126.4 | A | -0.030 | 0.034 | 0.040 | -0.007 | -0.042 | 0.001 |
| 126.9 | A | 0.050 | -0.056 | -0.031 | -0.038 | 0.027 | 0.068 |
| 127.9 | A | -0.071 | -0.159 | -0.021 | 0.061 | 0.036 | -0.017 |
| 129.0 | A | 0.027 | 0.201 | 0.058 | -0.056 | 0.019 | -0.008 |
| 129.8 | A | 0.032 | 0.018 | -0.007 | 0.128 | -0.015 | 0.024 |
| 131.4 | A | -0.037 | 0.044 | 0.011 | -0.081 | 0.003 | 0.037 |
| 134.2 | A | 0.426 | 0.009 | -0.336 | -0.080 | -0.085 | 0.036 |
| 138.0 | A | 0.063 | -0.003 | -0.087 | -0.033 | -0.061 | -0.024 |
| 147.6 | A | 0.021 | -0.001 | 0.002 | -0.013 | -0.057 | 0.006 |
| 151.3 | A | 0.055 | -0.043 | -0.154 | 0.016 | 0.012 | -0.007 |
| 152.3 | A | -0.650 | -0.004 | 0.633 | -0.010 | -0.102 | 0.020 |
| 161.2 | A | 0.045 | 0.004 | -0.078 | 0.006 | 0.068 | -0.001 |
| 162.4 | A | -0.033 | -0.010 | 0.056 | 0.005 | 0.017 | -0.002 |
| 166.5 | A | 0.000 | -0.009 | -0.055 | -0.014 | 0.215 | 0.024 |
| 170.1 | A | 0.076 | 0.043 | 0.155 | -0.009 | -0.069 | 0.014 |
| 171.5 | A | 0.012 | 0.012 | -0.008 | 0.024 | 0.243 | 0.018 |
| 174.6 | A | 0.050 | -0.012 | -0.059 | -0.002 | 0.022 | -0.006 |
| 182.6 | A | 0.001 | 0.013 | -0.018 | -0.012 | 0.007 | -0.025 |
| 184.8 | A | 0.016 | 0.008 | 0.019 | -0.015 | -0.011 | -0.006 |
| 188.9 | A | 0.027 | 0.024 | 0.095 | 0.018 | -0.015 | 0.026 |
| 189.3 | A | -0.003 | -0.022 | -0.040 | -0.017 | 0.039 | 0.010 |
| 190.0 | A | 0.006 | 0.005 | 0.028 | 0.006 | -0.019 | -0.012 |
| 192.4 | A | -0.029 | 0.041 | 0.136 | 0.002 | -0.055 | 0.002 |
| 193.0 | A | -0.002 | 0.003 | 0.030 | -0.035 | -0.211 | 0.002 |
| 200.6 | A | -0.183 | -0.075 | -0.001 | 0.013 | -0.491 | -0.008 |
| 204.7 | A | -0.186 | -0.089 | -0.095 | -0.026 | -0.039 | 0.095 |
| 209.0 | A | -0.160 | -0.108 | -0.118 | 0.017 | 0.013 | 0.009 |
| 210.4 | A | 0.024 | 0.057 | 0.100 | -0.025 | -0.154 | 0.036 |
| 216.8 | A | -0.083 | -0.077 | -0.039 | 0.001 | -0.019 | -0.010 |
| 218.1 | A | 0.120 | 0.153 | 0.056 | -0.022 | 0.008 | 0.028 |
| 222.8 | A | 0.136 | 0.081 | 0.177 | 0.028 | 0.170 | -0.008 |
| 228.0 | A | -0.088 | -0.095 | -0.062 | 0.018 | 0.042 | -0.046 |
| 230.2 | A | -0.152 | -0.174 | -0.119 | -0.020 | 0.325 | 0.022 |
| 230.7 | A | -0.249 | -0.203 | -0.276 | -0.022 | 0.108 | 0.011 |
| 235.0 | A | 0.052 | 0.020 | -0.004 | 0.019 | -0.084 | -0.010 |
| 235.5 | A | -0.034 | -0.028 | -0.039 | -0.003 | -0.018 | -0.008 |
| 236.3 | A | -0.150 | -0.150 | -0.120 | -0.012 | 0.012 | -0.013 |
| 240.3 | A | -0.242 | -0.365 | -0.344 | -0.006 | -0.120 | 0.005 |
| 243.8 | A | -0.040 | -0.083 | -0.035 | -0.038 | -0.044 | 0.036 |
| 247.1 | A | 0.081 | 0.268 | 0.088 | 0.020 | 0.026 | -0.012 |
| 248.2 | A | 0.032 | 0.090 | 0.022 | 0.015 | 0.010 | 0.012 |
| 249.6 | A | 0.040 | 0.068 | 0.030 | -0.004 | 0.007 | 0.013 |
| 250.7 | A | 0.019 | 0.001 | 0.052 | -0.006 | 0.022 | -0.003 |
| 253.8 | A | -0.026 | -0.053 | -0.042 | 0.001 | -0.050 | -0.004 |
| 255.6 | A | -0.126 | -0.325 | -0.076 | -0.049 | -0.058 | 0.001 |
| 259.1 | A | -0.139 | -0.381 | -0.088 | -0.020 | 0.066 | -0.015 |
| 263.5 | A | -0.109 | -0.114 | -0.119 | -0.022 | 0.022 | 0.029 |
| 265.4 | A | -0.078 | -0.171 | -0.085 | -0.033 | 0.007 | 0.001 |
| 266.8 | A | -0.082 | -0.140 | -0.113 | -0.012 | 0.000 | 0.019 |
| 267.0 | A | -0.125 | 0.035 | -0.092 | 0.003 | -0.004 | 0.010 |
| 271.1 | A | 0.423 | 0.451 | 0.424 | -0.004 | -0.016 | -0.003 |
| 277.6 | A | -0.022 | -0.013 | -0.027 | -0.008 | 0.005 | 0.006 |
| 278.7 | A | 0.170 | 0.117 | 0.174 | -0.007 | 0.003 | 0.032 |
| 280.1 | A | 0.559 | 0.487 | 0.536 | -0.013 | 0.013 | 0.004 |
| 281.0 | A | -0.169 | -0.284 | -0.099 | 0.017 | 0.001 | -0.024 |
| 284.3 | A | -0.054 | -0.053 | -0.012 | -0.011 | 0.019 | -0.004 |
| 286.0 | A | -0.299 | -0.234 | -0.334 | 0.005 | 0.000 | 0.012 |
| 287.4 | A | 0.018 | 0.044 | 0.027 | -0.001 | 0.020 | -0.003 |
| 290.5 | A | 0.192 | 0.050 | 0.143 | -0.017 | -0.008 | 0.032 |
| 295.6 | A | 0.117 | 0.041 | 0.064 | 0.023 | -0.008 | -0.020 |

#### The lines of a powder

A powder sees only a tensor's mean a and its anisotropy γ, summed in squares over any partners. The activity, here for each primitive cell, is 45a² + 7γ², and the depolarisation ratio is 3γ²/(45a² + 4γ²), which is 0.75 unless the mode keeps the whole symmetry. For the strongest line, at 152 cm⁻¹ (A), a² = 0.0001 and γ² = 1.2682 Å⁴/amu, so 45a² + 7γ² = 8.88. A line's area is the activity times (ν₀ − ν)⁴ (n + 1)/ν, where ν₀ is the laser's 18,797 cm⁻¹ and n is the mode's occupation, here 0.930 at 300 K. These modes include polar ones. Light that is sent straight back makes a wave along its own path, whose field mixes those modes and moves some of their scattering to other frequencies. So the waves were found for 300 directions, and each one's scattering was shared among the modes that it is made of, with a weight of 1/(1 + (Δ/15 cm⁻¹)⁴) for its distance Δ from each. That usually lowers a polar line's activity, and mixing can raise it. The depolarisation ratios are those of the plain tensors. For this line the activity that is seen becomes 8.90. As the share of the light that is sent straight back, this line's is 4.43 × 10⁻⁹ per cm and steradian.

| cm⁻¹ | Symmetry | a² | γ² | Activity (Å⁴/amu) | Activity seen | Depolarisation | Area (strongest = 100) | Kinetic energy and motion |
| --- | --- | --- | --- | --- | --- | --- | --- | --- |
| 12.7 | A | 0 | 0.0060 | 0.0417 | 0.0452 | 0.75 | 54.6 | Rb 51%, Cl 47% |
| 13.5 | A | 0.0002 | 0.0077 | 0.0607 | 0.0604 | 0.61 | 65.4 | Cl 58%, Rb 40% |
| 16.5 | A | 0.0001 | 0.0039 | 0.0300 | 0.0290 | 0.63 | 21.0 | Rb 68%, Cl 30% |
| 17.5 | A | 0 | 0.0050 | 0.0348 | 0.0331 | 0.75 | 21.6 | Rb 55%, Cl 39% |
| 20.8 | A | 0.0001 | 0.0021 | 0.0181 | 0.0179 | 0.51 | 8.3 | Rb 60%, Cl 37% |
| 22.3 | A | 0 | 0.0030 | 0.0208 | 0.0199 | 0.74 | 8.0 | Cl 49%, Rb 43% |
| 22.8 | A | 0 | 0.0006 | 0.0042 | 0.0085 | 0.74 | 3.3 | Rb 67%, Cl 30% |
| 24.8 | A | 0 | 0.0041 | 0.0288 | 0.0275 | 0.75 | 9.0 | Rb 49%, Cl 45% |
| 27.7 | A | 0 | 0.0038 | 0.0269 | 0.0258 | 0.74 | 6.8 | Rb 53%, Cl 40% |
| 28.8 | A | 0 | 0.0049 | 0.0357 | 0.0314 | 0.70 | 7.7 | Rb 52%, Cl 37% |
| 30.1 | A | 0 | 0.0042 | 0.0303 | 0.0293 | 0.71 | 6.6 | Rb 49%, Cl 41% |
| 30.9 | A | 0.0001 | 0.0020 | 0.0170 | 0.0140 | 0.55 | 3.0 | Rb 74%, Cl 23% |
| 31.5 | A | 0 | 0.0010 | 0.0076 | 0.0125 | 0.64 | 2.6 | Rb 57%, Cl 34% |
| 32.4 | A | 0 | 0.0036 | 0.0253 | 0.0196 | 0.73 | 3.8 | Rb 55%, Cl 29% |
| 33.6 | A | 0.0002 | 0.0013 | 0.0171 | 0.0179 | 0.29 | 3.3 | Rb 53%, Cl 42% |
| 34.6 | A | 0 | 0.0020 | 0.0143 | 0.0173 | 0.75 | 3.0 | Rb 67%, Cl 25% |
| 35.7 | A | 0.0001 | 0.0047 | 0.0364 | 0.0331 | 0.64 | 5.4 | Rb 52%, Cl 43% |
| 36.3 | A | 0 | 0.0004 | 0.0037 | 0.0163 | 0.55 | 2.6 | Rb 64%, Cl 31% |
| 37.5 | A | 0.0001 | 0.0086 | 0.0626 | 0.0729 | 0.70 | 10.7 | Rb 61%, Cl 32% |
| 39.7 | A | 0 | 0.0046 | 0.0341 | 0.0300 | 0.68 | 4.0 | Rb 56%, Cl 31% |
| 40.9 | A | 0 | 0.0020 | 0.0143 | 0.0207 | 0.75 | 2.6 | Rb 53%, Cl 39% |
| 42.0 | A | 0 | 0.0138 | 0.0976 | 0.0843 | 0.73 | 10.0 | Rb 43%, Cl 42% |
| 42.3 | A | 0 | 0.0022 | 0.0165 | 0.0215 | 0.67 | 2.5 | Rb 54%, Cl 32% |
| 43.6 | A | 0 | 0.0128 | 0.0899 | 0.0825 | 0.74 | 9.1 | Cl 48%, Rb 41% |
| 44.9 | A | 0.0001 | 0.0045 | 0.0365 | 0.0365 | 0.58 | 3.8 | Rb 50%, Cl 36% |
| 45.4 | A | 0 | 0.0092 | 0.0656 | 0.0689 | 0.72 | 7.0 | Cl 44%, Rb 41% |
| 46.2 | A | 0 | 0.0053 | 0.0370 | 0.0352 | 0.75 | 3.5 | Rb 47%, Cl 39% |
| 48.0 | A | 0 | 0.0078 | 0.0558 | 0.0495 | 0.71 | 4.5 | Rb 48%, Cl 43% |
| 48.4 | A | 0 | 0.0080 | 0.0567 | 0.0543 | 0.73 | 4.9 | Rb 55%, Cl 37% |
| 48.7 | A | 0 | 0.0059 | 0.0424 | 0.0536 | 0.72 | 4.8 | Rb 58%, Cl 36% |
| 49.1 | A | 0.0004 | 0.0036 | 0.0419 | 0.0468 | 0.34 | 4.1 | Rb 53%, Cl 36% |
| 49.9 | A | 0.0006 | 0.0107 | 0.101 | 0.0956 | 0.46 | 8.2 | Rb 56%, Cl 36% |
| 51.1 | A | 0 | 0.0031 | 0.0228 | 0.0539 | 0.70 | 4.4 | Rb 61%, Cl 25% |
| 52.0 | A | 0.0001 | 0.0257 | 0.184 | 0.154 | 0.72 | 12.2 | Cl 46%, Rb 36% |
| 52.4 | A | 0.0001 | 0.0103 | 0.0775 | 0.0712 | 0.66 | 5.5 | Rb 48%, Cl 41% |
| 53.2 | A | 0 | 0.0081 | 0.0580 | 0.0602 | 0.72 | 4.5 | Rb 51%, Cl 26%, Cd 19% |
| 53.9 | A | 0.0003 | 0.0067 | 0.0604 | 0.0636 | 0.50 | 4.7 | Rb 49%, Cl 34% |
| 54.6 | A | 0 | 0.0110 | 0.0771 | 0.0728 | 0.75 | 5.2 | Rb 49%, Cl 37% |
| 55.0 | A | 0 | 0.0106 | 0.0742 | 0.0810 | 0.75 | 5.7 | Rb 37%, Cl 36% |
| 56.0 | A | 0.0002 | 0.0094 | 0.0743 | 0.0659 | 0.61 | 4.5 | Cl 47%, Rb 42% |
| 56.5 | A | 0.0002 | 0.0278 | 0.202 | 0.231 | 0.70 | 15.6 | Cl 45%, Rb 33% |
| 57.6 | A | 0.0009 | 0.0250 | 0.214 | 0.167 | 0.54 | 10.8 | Cl 43%, Rb 35% |
| 58.0 | A | 0 | 0.0052 | 0.0370 | 0.0543 | 0.72 | 3.5 | Cl 54%, Rb 34% |
| 58.2 | A | 0 | 0.0064 | 0.0449 | 0.0472 | 0.75 | 3.0 | Rb 48%, Cl 38% |
| 58.8 | A | 0 | 0.0056 | 0.0395 | 0.0346 | 0.75 | 2.2 | Rb 37%, Cl 34%, Sr 17% |
| 59.0 | A | 0.0001 | 0.0026 | 0.0223 | 0.0360 | 0.54 | 2.2 | Cl 51%, Rb 31% |
| 60.7 | A | 0 | 0.0096 | 0.0683 | 0.0590 | 0.73 | 3.5 | Cl 48%, Rb 42% |
| 60.7 | A | 0.0003 | 0.0065 | 0.0591 | 0.0622 | 0.49 | 3.7 | Rb 46%, Cl 44% |
| 61.5 | A | 0 | 0.0026 | 0.0194 | 0.0230 | 0.67 | 1.3 | Rb 40%, Cl 34% |
| 62.2 | A | 0.0004 | 0.0058 | 0.0573 | 0.0528 | 0.44 | 3.0 | Cl 43%, Rb 39% |
| 63.0 | A | 0.0001 | 0.0062 | 0.0482 | 0.0572 | 0.62 | 3.1 | Cl 46%, Rb 39% |
| 65.6 | A | 0.0007 | 0.0016 | 0.0428 | 0.0382 | 0.13 | 1.9 | Cl 52%, Rb 35% |
| 67.0 | A | 0.0002 | 0.0078 | 0.0652 | 0.0506 | 0.56 | 2.5 | Cl 49%, Rb 26% |
| 68.1 | A | 0.0002 | 0.0033 | 0.0324 | 0.0344 | 0.43 | 1.6 | Cl 47%, Rb 37% |
| 69.4 | A | 0 | 0.0043 | 0.0314 | 0.0301 | 0.70 | 1.4 | Cl 58%, Rb 32% |
| 71.0 | A | 0.0001 | 0.0046 | 0.0380 | 0.0418 | 0.57 | 1.8 | Cl 56%, Rb 31% |
| 71.8 | A | 0.0003 | 0.0031 | 0.0331 | 0.0314 | 0.39 | 1.4 | Cl 50%, Rb 32% |
| 72.8 | A | 0.0003 | 0.0010 | 0.0227 | 0.0235 | 0.15 | 1.0 | Rb 40%, Cl 32%, Cd 17% |
| 73.6 | A | 0.0001 | 0.0072 | 0.0534 | 0.0519 | 0.67 | 2.1 | Cl 68%, Rb 24% |
| 74.6 | A | 0.0002 | 0.0059 | 0.0484 | 0.0463 | 0.58 | 1.9 | Cl 57%, Rb 34% |
| 75.4 | A | 0 | 0.0025 | 0.0177 | 0.0177 | 0.75 | 0.7 | Cl 62%, Rb 26% |
| 77.0 | A | 0 | 0.0131 | 0.0931 | 0.0954 | 0.73 | 3.6 | Cl 82% |
| 77.6 | A | 0.0005 | 0.0075 | 0.0740 | 0.0974 | 0.44 | 3.6 | Cl 69% |
| 78.3 | A | 0.0001 | 0.0305 | 0.219 | 0.180 | 0.72 | 6.6 | Cl 79% |
| 79.7 | A | 0.0001 | 0.0089 | 0.0679 | 0.0856 | 0.65 | 3.0 | Cl 67% |
| 79.8 | A | 0 | 0.0052 | 0.0367 | 0.0702 | 0.73 | 2.5 | Cl 65% |
| 81.7 | A | 0.0012 | 0.0230 | 0.216 | 0.172 | 0.47 | 5.8 | Cl 83% |
| 82.0 | A | 0.0010 | 0.0204 | 0.189 | 0.184 | 0.48 | 6.2 | Cl 72%, Rb 17% |
| 84.5 | A | 0.0004 | 0.0036 | 0.0419 | 0.0368 | 0.35 | 1.2 | Cl 69%, Rb 16% |
| 85.0 | A | 0.0004 | 0.0022 | 0.0315 | 0.0387 | 0.27 | 1.2 | Cl 61%, Rb 20%, Sr 15% |
| 86.1 | A | 0.0003 | 0.0097 | 0.0808 | 0.0832 | 0.57 | 2.6 | Cl 58%, Rb 31% |
| 87.2 | A | 0.0002 | 0.0103 | 0.0792 | 0.0806 | 0.64 | 2.4 | Cl 73% |
| 88.2 | A | 0.0001 | 0.0018 | 0.0166 | 0.0368 | 0.48 | 1.1 | Cl 76% |
| 88.5 | A | 0.0003 | 0.0068 | 0.0616 | 0.0491 | 0.49 | 1.4 | Cl 61%, Rb 18%, Cd 16% |
| 88.9 | A | 0 | 0.0033 | 0.0252 | 0.0321 | 0.66 | 0.9 | Cl 67% |
| 89.6 | A | 0 | 0.0055 | 0.0386 | 0.0310 | 0.75 | 0.9 | Cl 65%, Rb 26% |
| 91.6 | A | 0.0015 | 0.0049 | 0.102 | 0.0901 | 0.17 | 2.5 | Cl 61%, Cd 22% |
| 93.0 | A | 0.0001 | 0.0030 | 0.0241 | 0.0429 | 0.60 | 1.2 | Cl 71% |
| 93.5 | A | 0.0002 | 0.0045 | 0.0386 | 0.0575 | 0.53 | 1.5 | Cl 74% |
| 94.2 | A | 0 | 0.0252 | 0.177 | 0.116 | 0.75 | 3.0 | Cl 70%, Rb 22% |
| 94.4 | A | 0.0001 | 0.0032 | 0.0250 | 0.0565 | 0.61 | 1.5 | Cl 62%, Cd 21% |
| 95.9 | A | 0 | 0.0097 | 0.0681 | 0.0735 | 0.75 | 1.9 | Cl 53%, Cd 26%, Rb 17% |
| 97.0 | A | 0.0004 | 0.0217 | 0.169 | 0.155 | 0.63 | 3.9 | Cl 75% |
| 97.5 | A | 0 | 0.0093 | 0.0673 | 0.0785 | 0.71 | 1.9 | Cl 72% |
| 98.0 | A | 0.0006 | 0.0052 | 0.0629 | 0.0667 | 0.33 | 1.6 | Cl 70%, Rb 17% |
| 98.5 | A | 0 | 0.0104 | 0.0729 | 0.0723 | 0.75 | 1.7 | Cl 76% |
| 99.6 | A | 0 | 0.0129 | 0.0901 | 0.0804 | 0.75 | 1.9 | Cl 70%, Cd 16% |
| 100.5 | A | 0.0002 | 0.0048 | 0.0437 | 0.0600 | 0.49 | 1.4 | Cl 73% |
| 102.0 | A | 0.0001 | 0.0139 | 0.101 | 0.0894 | 0.71 | 2.0 | Cl 68% |
| 102.8 | A | 0.0022 | 0.0171 | 0.218 | 0.194 | 0.31 | 4.4 | Cl 73% |
| 103.1 | A | 0 | 0.0134 | 0.0943 | 0.124 | 0.75 | 2.8 | Cl 73% |
| 104.2 | A | 0.0018 | 0.0089 | 0.144 | 0.130 | 0.23 | 2.8 | Cl 66%, Rb 16% |
| 105.2 | A | 0.0003 | 0.0260 | 0.197 | 0.207 | 0.65 | 4.4 | Cl 76% |
| 105.7 | A | 0.0005 | 0.0079 | 0.0760 | 0.122 | 0.46 | 2.6 | Cl 69% |
| 106.1 | A | 0.0002 | 0.0076 | 0.0602 | 0.120 | 0.61 | 2.5 | Cl 68% |
| 106.9 | A | 0.0009 | 0.0083 | 0.0980 | 0.138 | 0.34 | 2.9 | Cl 74% |
| 107.7 | A | 0.0001 | 0.0303 | 0.216 | 0.177 | 0.73 | 3.6 | Cl 77% |
| 109.0 | A | 0.0001 | 0.0208 | 0.151 | 0.137 | 0.70 | 2.8 | Cl 64% |
| 109.7 | A | 0 | 0.0593 | 0.416 | 0.360 | 0.75 | 7.2 | Cl 77% |
| 110.0 | A | 0 | 0.0078 | 0.0552 | 0.128 | 0.73 | 2.5 | Cl 67% |
| 111.1 | A | 0 | 0.0253 | 0.177 | 0.168 | 0.75 | 3.3 | Cl 72% |
| 111.4 | A | 0 | 0.0255 | 0.180 | 0.165 | 0.74 | 3.2 | Cl 79% |
| 112.1 | A | 0.0027 | 0.0127 | 0.210 | 0.155 | 0.22 | 3.0 | Cl 66%, Sr 19% |
| 113.2 | A | 0 | 0.0228 | 0.160 | 0.144 | 0.75 | 2.7 | Cl 71%, Cd 17% |
| 113.6 | A | 0.0012 | 0.0043 | 0.0831 | 0.139 | 0.18 | 2.6 | Cl 68%, Sr 19% |
| 114.9 | A | 0.0010 | 0.0310 | 0.260 | 0.180 | 0.56 | 3.3 | Cl 79% |
| 115.0 | A | 0.0007 | 0.0037 | 0.0576 | 0.141 | 0.24 | 2.6 | Cl 75% |
| 116.8 | A | 0 | 0.0673 | 0.472 | 0.322 | 0.75 | 5.7 | Cl 82% |
| 117.1 | A | 0.0034 | 0.0036 | 0.178 | 0.198 | 0.07 | 3.5 | Cl 76% |
| 119.0 | A | 0.0106 | 0.0164 | 0.594 | 0.581 | 0.09 | 10.0 | Cl 47%, Sr 44% |
| 120.1 | A | 0.0031 | 0.0430 | 0.440 | 0.471 | 0.41 | 8.0 | Cl 84% |
| 120.2 | A | 0.0011 | 0.0783 | 0.597 | 0.469 | 0.65 | 8.0 | Cl 81% |
| 120.4 | A | 0.0007 | 0.0380 | 0.295 | 0.338 | 0.63 | 5.7 | Cl 84% |
| 121.8 | A | 0.0009 | 0.0503 | 0.393 | 0.527 | 0.62 | 8.7 | Cl 84% |
| 123.1 | A | 0.0013 | 0.0189 | 0.192 | 0.196 | 0.42 | 3.2 | Cl 84% |
| 124.4 | A | 0.0088 | 0.0372 | 0.655 | 0.638 | 0.21 | 10.2 | Cl 71% |
| 125.0 | A | 0.0004 | 0.0884 | 0.637 | 0.535 | 0.71 | 8.5 | Cl 83% |
| 126.4 | A | 0.0002 | 0.0101 | 0.0800 | 0.178 | 0.61 | 2.8 | Cl 82% |
| 126.9 | A | 0.0001 | 0.0298 | 0.215 | 0.237 | 0.71 | 3.7 | Cl 82% |
| 127.9 | A | 0.0069 | 0.0305 | 0.527 | 0.393 | 0.21 | 6.0 | Cl 78% |
| 129.0 | A | 0.0090 | 0.0364 | 0.662 | 0.655 | 0.20 | 9.8 | Cl 84% |
| 129.8 | A | 0.0002 | 0.0530 | 0.380 | 0.469 | 0.72 | 7.0 | Cl 71% |
| 131.4 | A | 0 | 0.0285 | 0.201 | 0.237 | 0.74 | 3.4 | Cl 71%, Cd 17% |
| 134.2 | A | 0.0011 | 0.481 | 3.42 | 3.10 | 0.73 | 43.4 | Cl 94% |
| 138.0 | A | 0.0001 | 0.0331 | 0.236 | 0.274 | 0.73 | 3.6 | Cd 55%, Cl 42% |
| 147.6 | A | 0.0001 | 0.0109 | 0.0784 | 0.0767 | 0.71 | 0.9 | Cl 53%, Cd 25%, Ca 20% |
| 151.3 | A | 0.0022 | 0.0341 | 0.339 | 0.324 | 0.43 | 3.7 | Cl 56%, Ca 41% |
| 152.3 | A | 0.0001 | 1.27 | 8.88 | 8.90 | 0.75 | 100.0 | Cl 97% |
| 161.2 | A | 0.0001 | 0.0259 | 0.186 | 0.148 | 0.72 | 1.5 | Cl 41%, Sr 33%, Cd 23% |
| 162.4 | A | 0 | 0.0073 | 0.0519 | 0.0759 | 0.73 | 0.8 | Cl 43%, Sr 33%, Cd 23% |
| 166.5 | A | 0.0005 | 0.144 | 1.03 | 1.04 | 0.72 | 10.1 | Cl 66%; stretches Cd–Cl |
| 170.1 | A | 0.0083 | 0.0251 | 0.551 | 0.603 | 0.16 | 5.6 | Cl 52%, Ca 30%; stretches Cd–Cl |
| 171.5 | A | 0 | 0.181 | 1.27 | 1.17 | 0.75 | 10.8 | Cl 50%, Ca 34%; stretches Cd–Cl |
| 174.6 | A | 0 | 0.0105 | 0.0757 | 0.104 | 0.72 | 0.9 | Cl 52%, Sr 44% |
| 182.6 | A | 0 | 0.0033 | 0.0230 | 0.0242 | 0.75 | 0.2 | Ca 40%, Cl 31%, Cd 24%; stretches Cd–Cl |
| 184.8 | A | 0.0002 | 0.0012 | 0.0172 | 0.0188 | 0.26 | 0.2 | Cl 37%, Ca 33%, Sr 21% |
| 188.9 | A | 0.0024 | 0.0085 | 0.166 | 0.147 | 0.18 | 1.2 | Cl 66%, Ca 23%; stretches Cd–Cl |
| 189.3 | A | 0.0005 | 0.0068 | 0.0687 | 0.0766 | 0.42 | 0.6 | Cl 38%, Sr 30%, Ca 27% |
| 190.0 | A | 0.0002 | 0.0021 | 0.0225 | 0.0411 | 0.40 | 0.3 | Sr 44%, Cl 38%, Ca 15% |
| 192.4 | A | 0.0025 | 0.0298 | 0.319 | 0.405 | 0.39 | 3.1 | Cl 43%, Sr 40%, Ca 15% |
| 193.0 | A | 0.0001 | 0.138 | 0.970 | 0.871 | 0.74 | 6.6 | Cl 75%, Ca 17%; stretches Cd–Cl and Ca–Cl |
| 200.6 | A | 0.0075 | 0.748 | 5.57 | 5.53 | 0.67 | 39.1 | Cl 88% |
| 204.7 | A | 0.0152 | 0.0427 | 0.983 | 0.973 | 0.15 | 6.7 | Cl 77%; stretches Cd–Cl |
| 209.0 | A | 0.0165 | 0.0040 | 0.772 | 0.807 | 0.02 | 5.3 | Cl 52%, Ca 26%, Sr 19% |
| 210.4 | A | 0.0036 | 0.0812 | 0.732 | 0.695 | 0.50 | 4.6 | Cl 58%, Sr 21%, Ca 20% |
| 216.8 | A | 0.0044 | 0.0032 | 0.221 | 0.366 | 0.04 | 2.3 | Cl 89%; stretches Cd–Cl |
| 218.1 | A | 0.0121 | 0.0114 | 0.622 | 0.541 | 0.06 | 3.3 | Cl 84%; stretches Cd–Cl |
| 222.8 | A | 0.0173 | 0.0957 | 1.45 | 1.38 | 0.25 | 8.2 | Cl 92%; stretches Cd–Cl |
| 228.0 | A | 0.0066 | 0.0135 | 0.393 | 0.389 | 0.12 | 2.2 | Cl 86%; stretches Ca–Cl |
| 230.2 | A | 0.0220 | 0.322 | 3.25 | 3.49 | 0.42 | 19.8 | Cl 84%; stretches Ca–Cl and Cd–Cl |
| 230.7 | A | 0.0589 | 0.0410 | 2.94 | 2.67 | 0.04 | 15.1 | Cl 85%; stretches Cd–Cl and Ca–Cl |
| 235.0 | A | 0.0005 | 0.0247 | 0.197 | 0.572 | 0.60 | 3.1 | Cl 84%; stretches Cd–Cl |
| 235.5 | A | 0.0011 | 0.0013 | 0.0608 | 0.451 | 0.07 | 2.5 | Cl 83%; stretches Cd–Cl |
| 236.3 | A | 0.0196 | 0.0022 | 0.896 | 0.799 | 0.01 | 4.3 | Cl 86%; stretches Cd–Cl |
| 240.3 | A | 0.100 | 0.0565 | 4.91 | 4.06 | 0.04 | 21.5 | Cl 78%, Ca 16%; stretches Cd–Cl and Ca–Cl |
| 243.8 | A | 0.0028 | 0.0160 | 0.237 | 0.310 | 0.25 | 1.6 | Cl 84% |
| 247.1 | A | 0.0212 | 0.0373 | 1.21 | 0.811 | 0.10 | 4.1 | Cl 67%, Ca 23% |
| 248.2 | A | 0.0023 | 0.0055 | 0.141 | 0.433 | 0.13 | 2.2 | Ca 71%, Cl 24%; stretches Ca–Cl |
| 249.6 | A | 0.0021 | 0.0018 | 0.107 | 0.378 | 0.05 | 1.9 | Cl 67%, Ca 23%; stretches Ca–Cl |
| 250.7 | A | 0.0006 | 0.0036 | 0.0509 | 0.329 | 0.27 | 1.6 | Cl 71%, Ca 23%; stretches Ca–Cl and Cd–Cl |
| 253.8 | A | 0.0016 | 0.0082 | 0.131 | 0.521 | 0.23 | 2.5 | Cl 75%, Sr 24% |
| 255.6 | A | 0.0309 | 0.0693 | 1.87 | 1.25 | 0.12 | 6.0 | Cl 82%; stretches Ca–Cl |
| 259.1 | A | 0.0411 | 0.0884 | 2.47 | 2.37 | 0.12 | 11.2 | Cl 86% |
| 263.5 | A | 0.0130 | 0.0056 | 0.625 | 0.819 | 0.03 | 3.8 | Cl 84%; stretches Cd–Cl |
| 265.4 | A | 0.0124 | 0.0115 | 0.639 | 0.595 | 0.06 | 2.7 | Cl 90% |
| 266.8 | A | 0.0125 | 0.0041 | 0.589 | 1.61 | 0.02 | 7.2 | Cl 77%, Ca 18%; stretches Ca–Cl |
| 267.0 | A | 0.0037 | 0.0219 | 0.319 | 0.377 | 0.26 | 1.7 | Cl 87% |
| 271.1 | A | 0.187 | 0.0016 | 8.43 | 6.04 | 0.00 | 26.5 | Cl 82%; stretches Ca–Cl |
| 277.6 | A | 0.0004 | 0.0005 | 0.0226 | 1.10 | 0.08 | 4.7 | Cl 51%, Ca 48%; stretches Ca–Cl |
| 278.7 | A | 0.0235 | 0.0064 | 1.10 | 2.01 | 0.02 | 8.4 | Cl 81%, Ca 15%; stretches Ca–Cl |
| 280.1 | A | 0.278 | 0.0051 | 12.5 | 9.04 | 0.00 | 37.7 | Cl 74%, Ca 23%; stretches Ca–Cl |
| 281.0 | A | 0.0339 | 0.0289 | 1.73 | 3.50 | 0.05 | 14.5 | Cl 88%; stretches Cd–Cl |
| 284.3 | A | 0.0016 | 0.0031 | 0.0929 | 0.841 | 0.11 | 3.4 | Cl 79%, Ca 19%; stretches Ca–Cl and Cd–Cl |
| 286.0 | A | 0.0835 | 0.0083 | 3.81 | 2.44 | 0.01 | 9.9 | Cl 63%, Ca 35%; stretches Ca–Cl |
| 287.4 | A | 0.0009 | 0.0017 | 0.0509 | 0.773 | 0.11 | 3.1 | Cl 60%, Ca 40%; stretches Ca–Cl |
| 290.5 | A | 0.0165 | 0.0199 | 0.881 | 0.811 | 0.07 | 3.2 | Cl 64%, Ca 35%; stretches Ca–Cl |
| 295.6 | A | 0.0055 | 0.0076 | 0.299 | 0.411 | 0.08 | 1.6 | Cl 58%, Ca 40%; stretches Ca–Cl |

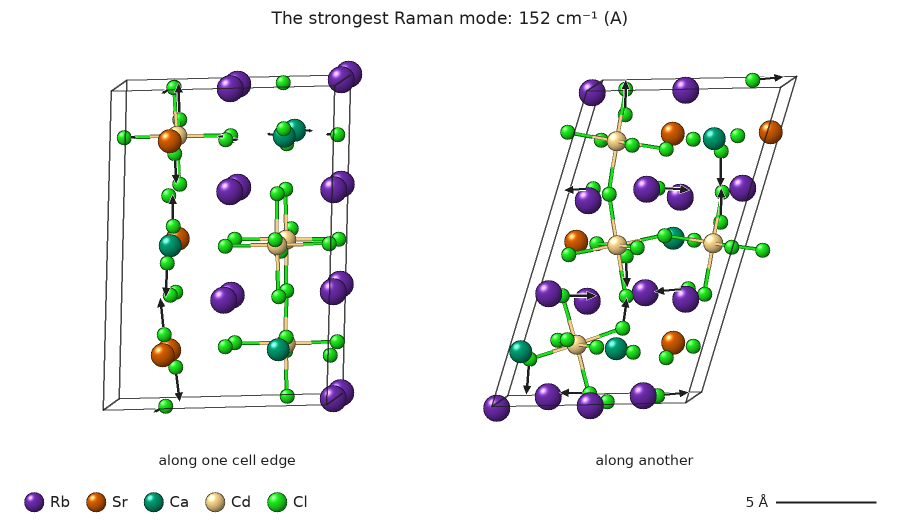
The strongest Raman mode of ordering F4-916 (P1), at 152 cm⁻¹ (A). Its kinetic energy and motion: Cl 97%. The arrows give the atoms' displacements, much enlarged and seen along two edges of the cell. Those under 15% of the largest are left out.

With each line a Lorentzian of 6 cm⁻¹, an assumed width, the spectrum's peaks are as follows, in % of the tallest.

| cm⁻¹ | Height |
| --- | --- |
| 14 | 100.0 |
| 29 | 32.4 |
| 37 | 31.4 |
| 56 | 51.0 |
| 79 | 23.2 |
| 111 | 30.4 |
| 120 | 44.4 |
| 128 | 39.1 |
| 134 | 44.4 |
| 152 | 76.9 |
| 167 | 16.3 |
| 170 | 17.4 |
| 194 | 13.4 |
| 201 | 32.8 |
| 230 | 31.3 |
| 240 | 22.9 |
| 247 | 12.7 |
| 259 | 16.2 |
| 271 | 28.6 |
| 280 | 49.0 |

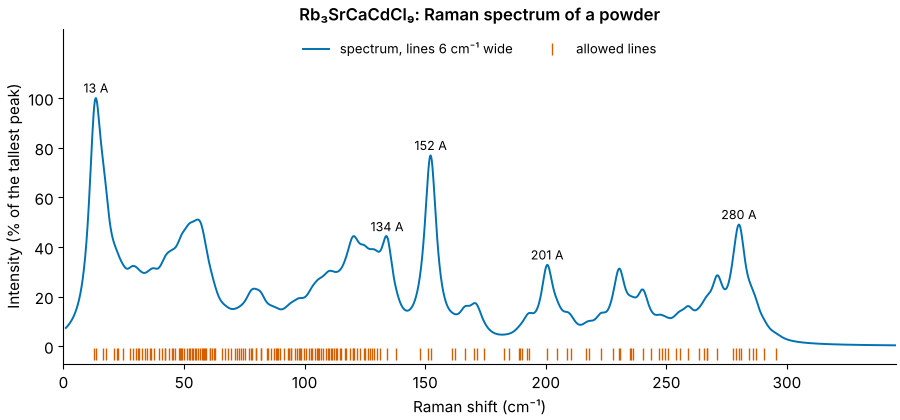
The Stokes Raman spectrum of a powder of ordering F4-916 (P1), for a laser at 532 nm and 300 K, with resonance left out, with an assumed width of 6 cm⁻¹. The ticks mark every real line that symmetry allows.

#### Error bars

The program's estimate of 0.0301 Å² is 1% of the largest slope, 2.6 Å². An area goes as a slope's square, so the strongest lines' areas are within about 3%, and weak lines' less well.

The error bars are numerical, and rounded up. They leave out the functional's own error, which is usually the larger, and all effects of temperature.

### The polymorph's average

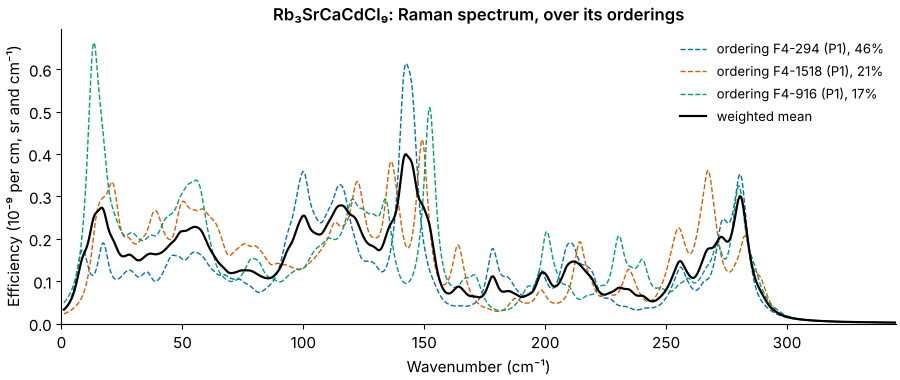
The Raman spectrum of each ordering that was calculated, with the share of the polymorph that it stands for at 300 K, and their mean, weighted by those shares alone. Real disorder would also widen the lines.

```
Our DFT code, r²SCAN, the Raman tensors by third-order perturbation theory: 60 atoms (P1 at rest), 2×2×1 k-points, 500 eV, 11.6 min on one NVIDIA GB200 GPU
Our DFT code, r²SCAN, the Raman tensors by third-order perturbation theory: 60 atoms (P1 at rest), 2×2×1 k-points, 500 eV, 11.3 min on one NVIDIA GB200 GPU
Our DFT code, r²SCAN, the Raman tensors by third-order perturbation theory: 60 atoms (P1 at rest), 2×2×1 k-points, 500 eV, 34 s on one NVIDIA H100 GPU
```

### Limits

The polarisability is the static one. Widths are assumed, and overtones and longitudinal lines are left out.

## Raman spectra of a single crystal: polymorph F4 of Rb3SrCaCdCl9

### Ordering F4-294 (P1)

It stands for 46% of the polymorph at 300 K. Its modes are its own, so what follows isn't averaged with other orderings.

The modes are from r²SCAN+rVV10, and the response to a field from r²SCAN, in our DFT code.

A single crystal shows a mode's Raman tensor entry by entry. With the laser polarised along i and the analyser along j, a line's area goes as the square of the entry ij, summed over a degenerate mode's partners, times (ν₀ − ν)⁴ (n + 1)/ν, as in a powder. The tensors are those calculated for the Raman spectrum, in the Cartesian axes of the relaxed cell, and are printed in its log.

The largest area is that of the mode at 142 cm⁻¹ (A) in the geometry zz, where the squared entry is 0.4267 Å⁴/amu. With that as 100, at 532 nm and 300 K, the areas are:

| cm⁻¹ | Symmetry | xx | yy | zz | yz | xz | xy |
| --- | --- | --- | --- | --- | --- | --- | --- |
| 8.1 | A | 0.5 | 1.5 | 0.5 | 2.5 | 0.5 | 11.0 |
| 9.2 | A | 1.7 | 0.3 | 0.3 | 9.9 | 0.3 | 2.1 |
| 17.1 | A | 4.1 | 14.1 | 4.8 | 0.0 | 0.0 | 0.1 |
| 17.5 | A | 0.4 | 3.0 | 0.7 | 0.0 | 0.1 | 9.5 |
| 22.2 | A | 0.0 | 2.5 | 0.0 | 0.0 | 0.0 | 0.3 |
| 22.9 | A | 0.0 | 0.1 | 0.8 | 0.0 | 0.0 | 0.2 |
| 24.5 | A | 0.1 | 0.4 | 0.0 | 0.4 | 0.5 | 0.2 |
| 25.6 | A | 0.4 | 0.7 | 0.4 | 0.6 | 0.1 | 2.0 |
| 26.5 | A | 1.2 | 0.7 | 0.0 | 0.4 | 0.2 | 0.6 |
| 27.4 | A | 0.4 | 0.3 | 0.1 | 0.2 | 0.2 | 0.7 |
| 28.0 | A | 0.6 | 0.5 | 0.1 | 0.0 | 0.1 | 0.0 |
| 28.0 | A | 0.2 | 3.0 | 0.0 | 0.0 | 0.1 | 0.0 |
| 29.2 | A | 1.1 | 2.9 | 0.0 | 1.3 | 0.3 | 0.8 |
| 30.1 | A | 0.3 | 1.5 | 0.0 | 1.0 | 0.2 | 0.0 |
| 31.7 | A | 0.7 | 0.8 | 0.6 | 0.1 | 0.0 | 0.0 |
| 33.5 | A | 0.8 | 0.2 | 0.4 | 0.3 | 0.6 | 0.1 |
| 33.6 | A | 0.0 | 0.3 | 0.3 | 0.3 | 0.1 | 0.0 |
| 34.4 | A | 0.3 | 1.2 | 0.0 | 0.3 | 0.0 | 0.0 |
| 35.4 | A | 2.1 | 3.9 | 0.6 | 2.7 | 0.0 | 0.0 |
| 36.5 | A | 0.3 | 0.0 | 0.2 | 2.4 | 0.5 | 0.0 |
| 40.4 | A | 2.7 | 1.3 | 0.0 | 0.0 | 0.0 | 0.3 |
| 42.3 | A | 0.1 | 0.3 | 0.1 | 0.7 | 0.1 | 0.1 |
| 42.6 | A | 0.1 | 0.7 | 0.2 | 0.0 | 0.0 | 1.8 |
| 43.7 | A | 0.7 | 0.5 | 0.1 | 0.0 | 0.0 | 1.5 |
| 44.9 | A | 0.0 | 0.0 | 0.0 | 0.0 | 0.0 | 6.8 |
| 45.5 | A | 1.4 | 0.0 | 0.0 | 3.1 | 0.6 | 0.1 |
| 46.7 | A | 0.2 | 0.0 | 0.2 | 1.9 | 0.5 | 1.6 |
| 48.4 | A | 0.7 | 0.3 | 0.0 | 0.8 | 0.1 | 0.2 |
| 49.0 | A | 0.4 | 0.0 | 0.0 | 5.2 | 0.1 | 0.3 |
| 49.4 | A | 0.5 | 2.0 | 1.3 | 0.5 | 0.0 | 0.1 |
| 52.0 | A | 0.4 | 0.2 | 0.8 | 0.0 | 0.1 | 0.4 |
| 52.3 | A | 0.1 | 0.1 | 0.1 | 0.0 | 0.9 | 0.2 |
| 53.0 | A | 0.4 | 0.4 | 0.1 | 0.4 | 0.1 | 1.2 |
| 53.5 | A | 2.3 | 0.4 | 2.9 | 1.0 | 0.0 | 0.0 |
| 53.6 | A | 0.1 | 0.2 | 0.3 | 0.1 | 0.0 | 0.4 |
| 54.6 | A | 0.1 | 0.0 | 0.2 | 0.1 | 0.6 | 0.3 |
| 55.0 | A | 2.6 | 0.2 | 1.7 | 0.9 | 0.5 | 0.6 |
| 55.2 | A | 1.1 | 0.1 | 1.1 | 0.1 | 0.1 | 0.0 |
| 56.1 | A | 2.0 | 0.1 | 1.9 | 0.0 | 0.0 | 0.1 |
| 56.5 | A | 0.0 | 0.0 | 1.3 | 1.9 | 0.0 | 0.2 |
| 57.6 | A | 0.0 | 0.3 | 0.7 | 1.0 | 0.1 | 0.0 |
| 58.0 | A | 0.0 | 0.0 | 0.0 | 1.2 | 0.0 | 2.0 |
| 58.8 | A | 0.1 | 2.4 | 0.0 | 0.0 | 0.1 | 0.0 |
| 59.0 | A | 0.0 | 0.0 | 0.3 | 0.1 | 0.4 | 2.8 |
| 59.9 | A | 0.0 | 0.4 | 0.1 | 0.1 | 0.0 | 0.6 |
| 60.5 | A | 0.1 | 0.0 | 0.0 | 0.3 | 0.0 | 1.0 |
| 60.8 | A | 0.0 | 0.1 | 0.1 | 2.6 | 0.1 | 0.0 |
| 62.1 | A | 0.0 | 0.1 | 0.0 | 0.0 | 0.0 | 0.0 |
| 62.7 | A | 0.2 | 0.0 | 0.0 | 1.6 | 0.0 | 2.3 |
| 63.2 | A | 0.2 | 0.0 | 0.4 | 0.5 | 0.0 | 1.0 |
| 64.5 | A | 0.0 | 0.0 | 0.1 | 0.0 | 0.2 | 1.3 |
| 66.5 | A | 0.0 | 0.3 | 0.1 | 0.0 | 0.1 | 0.2 |
| 67.2 | A | 0.4 | 10.2 | 0.5 | 0.1 | 0.0 | 0.0 |
| 69.1 | A | 0.0 | 0.4 | 0.0 | 1.3 | 0.0 | 0.0 |
| 70.4 | A | 0.4 | 3.5 | 0.4 | 0.4 | 0.1 | 0.0 |
| 71.3 | A | 0.0 | 0.5 | 0.0 | 0.8 | 0.0 | 0.1 |
| 73.1 | A | 0.0 | 0.1 | 0.1 | 1.6 | 0.1 | 0.0 |
| 73.5 | A | 0.1 | 0.1 | 0.0 | 1.1 | 0.1 | 0.5 |
| 74.3 | A | 0.0 | 0.3 | 0.1 | 0.4 | 0.0 | 0.5 |
| 74.6 | A | 0.0 | 0.0 | 0.0 | 1.6 | 0.0 | 1.4 |
| 75.0 | A | 0.0 | 0.2 | 0.1 | 0.0 | 0.0 | 0.1 |
| 76.8 | A | 0.0 | 0.1 | 0.0 | 0.0 | 0.0 | 0.1 |
| 77.7 | A | 0.5 | 1.2 | 0.2 | 0.1 | 0.0 | 2.2 |
| 78.9 | A | 0.2 | 0.1 | 0.0 | 1.8 | 0.0 | 0.0 |
| 80.1 | A | 0.0 | 0.0 | 0.0 | 0.2 | 0.1 | 0.1 |
| 80.8 | A | 0.0 | 0.0 | 0.0 | 0.1 | 0.0 | 0.1 |
| 83.4 | A | 0.5 | 0.0 | 0.1 | 0.0 | 0.3 | 0.7 |
| 84.5 | A | 0.1 | 0.2 | 0.4 | 0.1 | 0.1 | 0.0 |
| 85.9 | A | 0.4 | 2.4 | 0.2 | 0.7 | 0.0 | 0.1 |
| 86.9 | A | 0.1 | 0.0 | 0.0 | 0.1 | 0.0 | 0.0 |
| 88.7 | A | 0.1 | 0.0 | 0.0 | 1.4 | 0.1 | 1.1 |
| 90.1 | A | 0.2 | 0.5 | 0.1 | 0.0 | 0.1 | 0.6 |
| 91.8 | A | 0.0 | 0.3 | 0.0 | 0.0 | 0.0 | 0.0 |
| 92.9 | A | 2.8 | 4.5 | 1.2 | 3.3 | 0.0 | 0.0 |
| 93.7 | A | 2.0 | 8.3 | 0.9 | 0.1 | 0.0 | 0.0 |
| 94.7 | A | 0.6 | 2.2 | 0.1 | 2.7 | 0.0 | 0.1 |
| 95.4 | A | 0.1 | 0.0 | 0.0 | 0.0 | 0.0 | 0.5 |
| 96.9 | A | 0.3 | 6.9 | 0.1 | 0.3 | 0.2 | 0.2 |
| 97.7 | A | 0.2 | 13.0 | 0.0 | 0.8 | 0.1 | 0.0 |
| 97.8 | A | 1.1 | 5.9 | 1.4 | 0.5 | 0.4 | 1.1 |
| 98.9 | A | 0.2 | 0.2 | 0.1 | 0.3 | 0.1 | 0.3 |
| 99.6 | A | 0.0 | 3.5 | 0.0 | 0.8 | 0.0 | 2.5 |
| 100.4 | A | 0.6 | 26.8 | 0.2 | 0.0 | 0.1 | 0.3 |
| 100.5 | A | 0.6 | 24.1 | 0.1 | 0.0 | 0.1 | 0.4 |
| 101.2 | A | 0.0 | 3.2 | 0.0 | 0.8 | 0.0 | 0.0 |
| 102.9 | A | 0.3 | 0.1 | 0.3 | 1.3 | 0.0 | 0.1 |
| 104.0 | A | 0.2 | 2.8 | 0.1 | 0.3 | 0.1 | 1.5 |
| 104.4 | A | 0.0 | 3.9 | 0.7 | 0.6 | 0.0 | 3.3 |
| 105.1 | A | 0.0 | 0.8 | 0.0 | 0.1 | 0.0 | 0.3 |
| 105.6 | A | 0.0 | 2.6 | 0.1 | 0.1 | 0.1 | 0.2 |
| 106.1 | A | 0.1 | 2.3 | 0.0 | 0.1 | 0.2 | 0.0 |
| 106.3 | A | 0.0 | 0.2 | 0.3 | 0.3 | 0.1 | 0.6 |
| 107.2 | A | 0.0 | 1.2 | 0.5 | 0.0 | 0.0 | 0.0 |
| 107.6 | A | 0.0 | 1.5 | 0.7 | 0.0 | 0.0 | 1.2 |
| 108.9 | A | 0.4 | 0.1 | 2.8 | 0.0 | 0.0 | 0.0 |
| 109.5 | A | 0.1 | 0.0 | 0.4 | 0.1 | 0.1 | 2.5 |
| 109.6 | A | 0.1 | 5.8 | 0.0 | 0.2 | 0.0 | 0.7 |
| 110.1 | A | 0.2 | 0.2 | 0.1 | 0.0 | 0.4 | 3.9 |
| 110.8 | A | 0.1 | 3.6 | 0.2 | 0.2 | 0.0 | 0.0 |
| 111.4 | A | 0.0 | 0.1 | 0.1 | 0.3 | 0.2 | 1.5 |
| 112.7 | A | 0.1 | 0.0 | 0.5 | 5.8 | 0.1 | 1.2 |
| 113.8 | A | 0.1 | 0.1 | 0.2 | 3.2 | 0.1 | 4.0 |
| 114.3 | A | 0.0 | 0.0 | 0.5 | 2.9 | 0.0 | 0.1 |
| 114.5 | A | 0.2 | 0.7 | 0.5 | 1.3 | 0.1 | 3.8 |
| 115.4 | A | 0.0 | 1.0 | 0.7 | 3.5 | 0.0 | 0.0 |
| 115.6 | A | 0.2 | 1.6 | 0.4 | 3.3 | 0.0 | 0.0 |
| 116.6 | A | 0.0 | 0.9 | 0.8 | 4.5 | 0.2 | 1.0 |
| 117.1 | A | 0.6 | 0.0 | 0.7 | 0.3 | 1.6 | 7.3 |
| 117.8 | A | 0.4 | 0.6 | 0.5 | 0.8 | 1.5 | 0.6 |
| 118.3 | A | 0.3 | 0.0 | 0.0 | 0.4 | 0.6 | 3.2 |
| 119.7 | A | 0.1 | 0.2 | 0.0 | 0.1 | 0.9 | 1.3 |
| 121.3 | A | 0.1 | 0.0 | 0.1 | 8.8 | 0.2 | 0.2 |
| 121.6 | A | 0.0 | 0.0 | 0.2 | 0.0 | 0.0 | 2.1 |
| 122.9 | A | 0.0 | 0.0 | 0.0 | 0.0 | 0.1 | 0.0 |
| 124.0 | A | 0.5 | 0.1 | 0.0 | 0.1 | 0.1 | 0.1 |
| 125.4 | A | 0.2 | 0.1 | 0.0 | 0.0 | 0.0 | 0.0 |
| 125.8 | A | 0.2 | 0.0 | 0.0 | 0.4 | 0.1 | 0.3 |
| 126.4 | A | 0.0 | 0.1 | 0.9 | 0.1 | 0.0 | 4.3 |
| 128.1 | A | 0.1 | 0.0 | 0.0 | 0.1 | 0.2 | 2.4 |
| 129.0 | A | 1.7 | 0.1 | 0.0 | 0.1 | 0.6 | 2.3 |
| 129.8 | A | 0.4 | 0.1 | 0.0 | 0.8 | 0.1 | 0.5 |
| 130.6 | A | 0.0 | 0.2 | 0.1 | 1.8 | 0.0 | 0.4 |
| 136.8 | A | 0.1 | 1.5 | 1.3 | 0.1 | 0.0 | 0.0 |
| 141.6 | A | 50.3 | 0.7 | 100.0 | 0.0 | 1.8 | 0.1 |
| 143.7 | A | 1.9 | 0.0 | 1.4 | 0.0 | 0.3 | 0.1 |
| 145.1 | A | 60.5 | 0.0 | 63.9 | 0.0 | 1.9 | 0.0 |
| 150.3 | A | 1.7 | 0.5 | 5.3 | 0.0 | 0.0 | 0.0 |
| 152.6 | A | 0.2 | 0.0 | 0.2 | 0.0 | 0.0 | 0.0 |
| 154.0 | A | 3.0 | 1.5 | 0.3 | 0.0 | 0.0 | 0.0 |
| 162.1 | A | 0.1 | 0.0 | 0.1 | 0.0 | 0.0 | 0.0 |
| 165.2 | A | 0.5 | 0.1 | 1.0 | 0.0 | 0.0 | 0.2 |
| 165.4 | A | 0.2 | 0.1 | 0.0 | 0.0 | 0.2 | 0.0 |
| 170.3 | A | 0.0 | 0.1 | 0.0 | 0.0 | 0.7 | 0.0 |
| 178.3 | A | 0.2 | 0.3 | 1.9 | 0.0 | 25.7 | 0.0 |
| 183.5 | A | 0.1 | 2.6 | 2.5 | 0.0 | 1.0 | 0.0 |
| 185.1 | A | 0.2 | 0.6 | 0.7 | 0.0 | 5.3 | 0.0 |
| 185.9 | A | 0.0 | 0.1 | 0.0 | 0.0 | 0.8 | 0.0 |
| 188.2 | A | 0.2 | 0.0 | 0.2 | 0.0 | 3.0 | 0.0 |
| 192.2 | A | 0.0 | 0.1 | 1.0 | 0.0 | 0.9 | 0.0 |
| 193.8 | A | 0.0 | 0.3 | 0.0 | 0.0 | 0.9 | 0.0 |
| 198.1 | A | 0.4 | 0.0 | 0.0 | 0.0 | 16.2 | 0.0 |
| 201.0 | A | 0.6 | 0.1 | 0.2 | 0.1 | 0.5 | 0.0 |
| 206.2 | A | 1.5 | 0.4 | 0.0 | 0.1 | 0.9 | 0.0 |
| 208.8 | A | 4.7 | 1.5 | 0.2 | 0.0 | 13.4 | 0.0 |
| 211.4 | A | 10.0 | 4.5 | 0.6 | 0.0 | 3.9 | 0.0 |
| 212.9 | A | 1.0 | 0.4 | 0.2 | 0.0 | 4.2 | 0.0 |
| 216.6 | A | 6.1 | 1.6 | 1.1 | 0.0 | 3.5 | 0.0 |
| 219.6 | A | 5.3 | 3.5 | 3.5 | 0.0 | 2.5 | 0.0 |
| 223.5 | A | 0.1 | 0.1 | 0.1 | 0.0 | 0.3 | 0.0 |
| 226.9 | A | 0.9 | 0.2 | 0.7 | 0.0 | 3.8 | 0.0 |
| 231.6 | A | 0.0 | 0.1 | 0.1 | 0.0 | 0.7 | 0.0 |
| 233.9 | A | 2.0 | 0.0 | 1.4 | 0.0 | 0.0 | 0.0 |
| 237.0 | A | 0.1 | 0.4 | 0.0 | 0.0 | 0.0 | 0.0 |
| 240.0 | A | 0.0 | 0.0 | 0.2 | 0.0 | 0.2 | 0.0 |
| 241.2 | A | 0.0 | 0.2 | 0.2 | 0.0 | 0.2 | 0.0 |
| 241.4 | A | 0.4 | 0.5 | 0.5 | 0.0 | 0.4 | 0.0 |
| 244.6 | A | 0.1 | 0.4 | 0.2 | 0.0 | 0.3 | 0.0 |
| 246.2 | A | 0.0 | 0.0 | 0.1 | 0.0 | 0.1 | 0.0 |
| 249.3 | A | 0.0 | 0.5 | 0.0 | 0.0 | 0.0 | 0.0 |
| 249.7 | A | 0.2 | 0.0 | 0.4 | 0.0 | 0.1 | 0.0 |
| 251.0 | A | 0.1 | 0.0 | 0.1 | 0.0 | 0.0 | 0.0 |
| 253.2 | A | 2.4 | 1.8 | 2.3 | 0.0 | 0.1 | 0.0 |
| 256.0 | A | 6.5 | 11.4 | 6.8 | 0.0 | 0.1 | 0.0 |
| 259.0 | A | 3.3 | 1.5 | 2.7 | 0.0 | 0.2 | 0.0 |
| 260.7 | A | 0.1 | 0.0 | 0.1 | 0.0 | 0.0 | 0.0 |
| 265.4 | A | 2.6 | 2.1 | 2.1 | 0.0 | 0.8 | 0.0 |
| 266.0 | A | 0.0 | 0.1 | 0.1 | 0.0 | 0.0 | 0.0 |
| 270.0 | A | 0.8 | 0.2 | 0.5 | 0.0 | 0.1 | 0.0 |
| 272.9 | A | 20.5 | 9.0 | 13.9 | 0.0 | 0.0 | 0.0 |
| 274.8 | A | 0.9 | 1.3 | 1.4 | 0.0 | 0.2 | 0.0 |
| 277.5 | A | 6.5 | 6.1 | 4.2 | 0.0 | 0.0 | 0.0 |
| 280.1 | A | 8.3 | 4.0 | 6.6 | 0.0 | 0.0 | 0.0 |
| 281.2 | A | 29.0 | 14.2 | 20.8 | 0.0 | 0.1 | 0.0 |
| 282.2 | A | 0.5 | 1.0 | 0.2 | 0.0 | 0.0 | 0.0 |
| 284.2 | A | 0.0 | 0.0 | 0.0 | 0.0 | 0.0 | 0.0 |
| 290.9 | A | 0.5 | 0.0 | 0.0 | 0.0 | 0.0 | 0.0 |
| 294.3 | A | 0.1 | 0.0 | 0.1 | 0.0 | 0.0 | 0.0 |

The polar modes' values are for transverse waves, and a geometry that makes a longitudinal or an oblique wave would shift them.

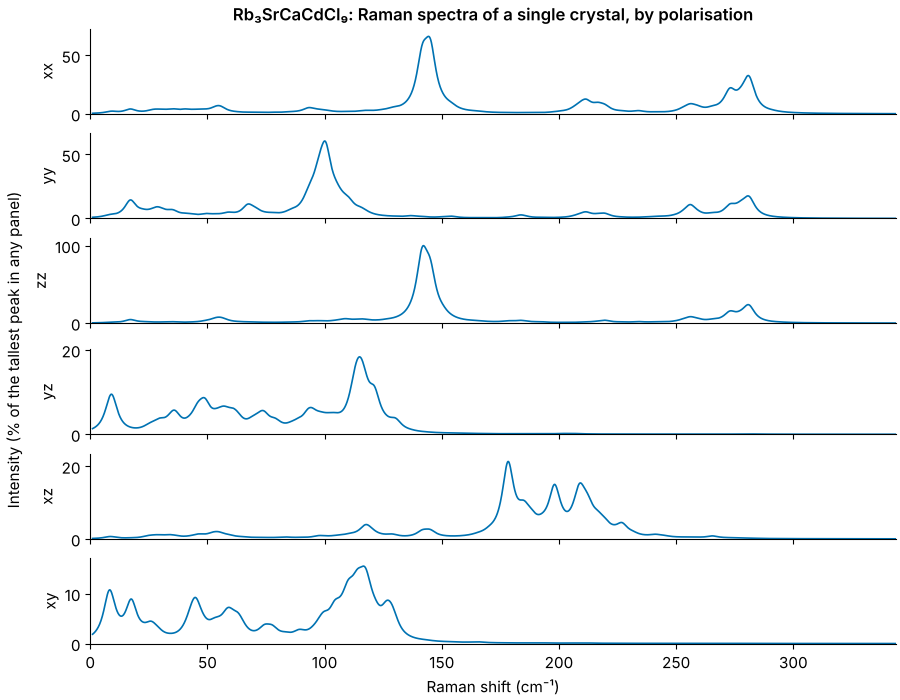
The Raman spectra of a single crystal of ordering F4-294 (P1) at 532 nm and 300 K, with resonance left out. Each panel's two letters are the Cartesian axes along which the incoming and the scattered light are polarised, and each has its own scale. Lines are drawn 6 cm⁻¹ wide.

### Ordering F4-1518 (P1)

It stands for 21% of the polymorph at 300 K. Its modes are its own, so what follows isn't averaged with other orderings.

The modes are from r²SCAN+rVV10, and the response to a field from r²SCAN, in our DFT code.

A single crystal shows a mode's Raman tensor entry by entry. With the laser polarised along i and the analyser along j, a line's area goes as the square of the entry ij, summed over a degenerate mode's partners, times (ν₀ − ν)⁴ (n + 1)/ν, as in a powder. The tensors are those calculated for the Raman spectrum, in the Cartesian axes of the relaxed cell, and are printed in its log.

The largest area is that of the mode at 149 cm⁻¹ (A) in the geometry zz, where the squared entry is 0.3518 Å⁴/amu. With that as 100, at 532 nm and 300 K, the areas are:

| cm⁻¹ | Symmetry | xx | yy | zz | yz | xz | xy |
| --- | --- | --- | --- | --- | --- | --- | --- |
| 14.5 | A | 1.4 | 0.0 | 0.6 | 12.1 | 0.2 | 19.9 |
| 16.7 | A | 0.9 | 5.4 | 10.7 | 6.3 | 1.1 | 1.9 |
| 17.9 | A | 2.9 | 0.7 | 3.9 | 2.0 | 1.1 | 3.0 |
| 20.3 | A | 3.6 | 1.6 | 11.6 | 0.0 | 1.0 | 0.5 |
| 20.9 | A | 4.6 | 0.4 | 31.5 | 1.3 | 0.0 | 0.2 |
| 22.2 | A | 2.0 | 6.2 | 1.4 | 3.6 | 10.0 | 6.9 |
| 26.0 | A | 4.6 | 0.4 | 0.6 | 0.1 | 0.1 | 0.2 |
| 27.3 | A | 0.3 | 1.1 | 1.3 | 5.1 | 0.2 | 0.2 |
| 28.0 | A | 17.4 | 3.4 | 0.1 | 0.2 | 0.0 | 0.0 |
| 30.3 | A | 0.1 | 0.9 | 3.2 | 0.3 | 3.4 | 0.0 |
| 32.5 | A | 0.1 | 3.2 | 1.9 | 2.6 | 0.5 | 0.0 |
| 33.0 | A | 1.2 | 4.2 | 3.6 | 1.4 | 0.5 | 0.0 |
| 34.1 | A | 7.0 | 6.5 | 0.4 | 0.0 | 0.3 | 0.1 |
| 35.3 | A | 0.1 | 0.0 | 0.5 | 1.0 | 0.0 | 0.1 |
| 36.8 | A | 1.3 | 4.4 | 0.2 | 0.2 | 0.0 | 1.9 |
| 37.5 | A | 0.0 | 13.3 | 0.4 | 1.9 | 0.1 | 0.1 |
| 37.7 | A | 0.0 | 10.3 | 2.8 | 0.8 | 0.4 | 0.5 |
| 38.9 | A | 0.1 | 1.4 | 0.0 | 0.4 | 0.9 | 0.0 |
| 39.6 | A | 7.0 | 28.9 | 0.6 | 0.1 | 1.0 | 0.0 |
| 40.6 | A | 0.5 | 0.1 | 0.3 | 2.2 | 0.4 | 4.1 |
| 42.0 | A | 0.0 | 2.7 | 1.1 | 0.3 | 0.0 | 0.0 |
| 43.7 | A | 0.1 | 0.1 | 0.5 | 3.1 | 0.8 | 0.0 |
| 44.3 | A | 0.3 | 1.4 | 0.3 | 0.0 | 0.9 | 1.7 |
| 44.5 | A | 0.0 | 0.0 | 0.4 | 0.5 | 0.0 | 0.0 |
| 45.7 | A | 0.0 | 0.6 | 0.0 | 0.0 | 0.3 | 0.1 |
| 47.7 | A | 0.1 | 3.4 | 0.4 | 0.1 | 0.5 | 0.6 |
| 48.6 | A | 0.8 | 12.8 | 2.0 | 1.0 | 0.0 | 1.7 |
| 48.7 | A | 6.3 | 0.0 | 3.3 | 0.5 | 0.0 | 0.0 |
| 49.2 | A | 0.1 | 1.6 | 0.2 | 3.3 | 1.0 | 0.0 |
| 50.2 | A | 0.8 | 0.9 | 0.7 | 1.6 | 0.1 | 0.1 |
| 50.4 | A | 3.7 | 10.6 | 0.0 | 0.0 | 0.9 | 3.6 |
| 50.6 | A | 2.7 | 0.2 | 1.9 | 0.5 | 0.4 | 3.7 |
| 51.7 | A | 0.0 | 0.1 | 0.1 | 2.4 | 0.0 | 2.5 |
| 52.6 | A | 0.0 | 0.0 | 0.8 | 0.4 | 0.1 | 2.0 |
| 53.2 | A | 1.2 | 0.8 | 0.2 | 4.5 | 0.0 | 0.5 |
| 54.6 | A | 0.0 | 17.9 | 1.0 | 0.1 | 1.2 | 0.1 |
| 55.4 | A | 0.2 | 5.9 | 1.0 | 0.7 | 0.0 | 3.4 |
| 56.9 | A | 1.3 | 5.9 | 0.5 | 0.0 | 0.1 | 0.8 |
| 57.8 | A | 0.1 | 0.2 | 0.0 | 1.0 | 0.2 | 0.4 |
| 58.1 | A | 4.3 | 6.0 | 0.7 | 3.7 | 0.8 | 3.3 |
| 59.0 | A | 0.1 | 1.1 | 0.0 | 0.0 | 0.2 | 0.7 |
| 59.3 | A | 1.2 | 0.9 | 1.1 | 0.6 | 0.0 | 1.0 |
| 59.8 | A | 1.4 | 1.0 | 2.0 | 0.7 | 0.4 | 0.1 |
| 60.3 | A | 0.3 | 1.0 | 2.4 | 4.5 | 0.0 | 0.9 |
| 62.2 | A | 2.6 | 9.3 | 3.1 | 5.1 | 0.5 | 0.1 |
| 62.4 | A | 0.1 | 0.2 | 0.7 | 0.0 | 0.1 | 0.2 |
| 63.6 | A | 0.0 | 0.8 | 0.6 | 0.0 | 0.2 | 0.0 |
| 63.8 | A | 0.9 | 4.0 | 0.1 | 0.0 | 0.2 | 4.7 |
| 64.5 | A | 0.7 | 6.1 | 2.1 | 0.1 | 0.1 | 0.1 |
| 64.8 | A | 0.0 | 0.0 | 1.2 | 0.1 | 0.2 | 0.2 |
| 65.8 | A | 0.1 | 5.1 | 4.2 | 1.1 | 0.4 | 3.0 |
| 67.1 | A | 0.3 | 2.0 | 3.9 | 0.3 | 0.2 | 0.9 |
| 70.0 | A | 0.1 | 1.7 | 0.0 | 0.1 | 0.5 | 0.5 |
| 70.9 | A | 0.5 | 0.0 | 0.1 | 0.9 | 0.1 | 1.6 |
| 71.5 | A | 0.0 | 0.8 | 0.1 | 1.3 | 0.1 | 2.7 |
| 72.3 | A | 0.1 | 1.5 | 2.3 | 1.3 | 0.6 | 0.6 |
| 73.5 | A | 0.5 | 0.1 | 1.4 | 1.1 | 0.0 | 0.3 |
| 74.3 | A | 0.1 | 0.3 | 0.4 | 0.2 | 0.0 | 1.7 |
| 75.0 | A | 3.0 | 0.4 | 0.0 | 0.0 | 0.7 | 2.4 |
| 75.6 | A | 0.6 | 0.3 | 0.5 | 1.8 | 2.1 | 0.0 |
| 76.4 | A | 0.0 | 0.0 | 3.9 | 2.2 | 0.0 | 0.9 |
| 76.9 | A | 5.0 | 0.2 | 2.5 | 2.3 | 0.1 | 0.7 |
| 79.1 | A | 0.0 | 0.0 | 1.3 | 1.7 | 0.0 | 0.5 |
| 79.6 | A | 0.5 | 2.9 | 0.1 | 0.0 | 0.1 | 0.2 |
| 80.3 | A | 0.5 | 3.8 | 2.9 | 3.7 | 4.7 | 0.5 |
| 82.0 | A | 0.4 | 2.3 | 0.1 | 0.3 | 1.3 | 0.8 |
| 82.9 | A | 0.0 | 0.8 | 1.3 | 3.5 | 0.1 | 0.0 |
| 83.9 | A | 1.5 | 0.0 | 0.0 | 0.0 | 0.0 | 0.4 |
| 84.6 | A | 0.9 | 0.4 | 0.2 | 0.3 | 1.3 | 2.0 |
| 85.1 | A | 0.1 | 0.0 | 0.4 | 1.0 | 0.3 | 0.4 |
| 87.1 | A | 0.8 | 0.0 | 0.0 | 0.0 | 2.1 | 1.6 |
| 89.0 | A | 1.0 | 0.7 | 1.9 | 1.2 | 0.0 | 0.4 |
| 89.4 | A | 0.5 | 7.7 | 0.2 | 1.0 | 1.0 | 0.4 |
| 90.5 | A | 1.0 | 0.0 | 2.0 | 0.0 | 0.1 | 0.1 |
| 90.9 | A | 0.0 | 0.2 | 0.1 | 0.1 | 0.0 | 0.4 |
| 92.3 | A | 0.0 | 0.0 | 0.6 | 2.1 | 0.1 | 0.0 |
| 92.8 | A | 0.2 | 0.6 | 0.7 | 0.7 | 0.5 | 0.8 |
| 93.5 | A | 1.8 | 0.2 | 0.3 | 0.7 | 0.0 | 0.9 |
| 94.1 | A | 1.4 | 0.7 | 0.5 | 0.3 | 0.4 | 3.2 |
| 95.9 | A | 0.2 | 0.6 | 0.3 | 0.3 | 0.0 | 2.0 |
| 96.2 | A | 0.8 | 0.1 | 0.0 | 0.2 | 0.4 | 0.0 |
| 96.9 | A | 0.0 | 1.3 | 0.3 | 0.6 | 0.2 | 0.0 |
| 97.3 | A | 0.1 | 0.2 | 0.0 | 0.4 | 0.3 | 0.5 |
| 97.9 | A | 0.0 | 0.1 | 0.6 | 0.8 | 0.0 | 0.0 |
| 99.7 | A | 0.3 | 1.5 | 1.1 | 0.0 | 0.0 | 1.0 |
| 100.2 | A | 0.0 | 0.1 | 1.0 | 0.3 | 0.5 | 1.0 |
| 101.7 | A | 1.5 | 0.1 | 0.1 | 3.1 | 0.1 | 0.3 |
| 102.5 | A | 0.1 | 0.0 | 2.2 | 0.1 | 0.1 | 0.2 |
| 103.1 | A | 0.4 | 2.6 | 0.0 | 1.6 | 0.0 | 0.0 |
| 104.1 | A | 1.7 | 0.5 | 0.9 | 0.2 | 0.1 | 0.0 |
| 104.3 | A | 0.4 | 0.5 | 0.0 | 0.6 | 0.0 | 0.1 |
| 105.8 | A | 0.3 | 0.0 | 0.2 | 0.5 | 0.1 | 1.3 |
| 105.9 | A | 0.3 | 0.2 | 0.4 | 0.2 | 0.2 | 1.6 |
| 106.4 | A | 1.9 | 0.5 | 0.4 | 0.0 | 0.0 | 2.4 |
| 107.7 | A | 0.0 | 1.9 | 2.8 | 0.1 | 0.2 | 0.9 |
| 108.1 | A | 0.0 | 0.0 | 0.4 | 1.0 | 0.0 | 0.1 |
| 108.9 | A | 0.4 | 1.3 | 2.1 | 0.1 | 0.0 | 0.2 |
| 109.4 | A | 0.7 | 0.1 | 0.3 | 0.5 | 0.0 | 0.0 |
| 110.2 | A | 0.6 | 1.8 | 1.2 | 2.0 | 0.3 | 4.8 |
| 112.1 | A | 3.0 | 2.3 | 0.0 | 0.7 | 0.0 | 2.4 |
| 112.2 | A | 0.3 | 0.4 | 0.1 | 1.8 | 0.0 | 3.3 |
| 113.0 | A | 0.2 | 0.2 | 3.3 | 0.4 | 0.1 | 0.0 |
| 113.2 | A | 0.7 | 2.7 | 0.6 | 6.4 | 0.1 | 2.9 |
| 113.7 | A | 0.7 | 2.9 | 0.1 | 0.0 | 0.0 | 0.4 |
| 115.0 | A | 0.3 | 2.2 | 0.1 | 0.5 | 0.1 | 0.1 |
| 115.6 | A | 0.6 | 0.3 | 2.1 | 0.3 | 0.1 | 0.1 |
| 116.7 | A | 0.1 | 1.6 | 0.1 | 0.0 | 0.2 | 3.5 |
| 117.0 | A | 0.2 | 7.0 | 0.3 | 0.0 | 0.8 | 3.0 |
| 118.7 | A | 1.4 | 4.9 | 1.2 | 0.7 | 0.0 | 0.5 |
| 120.9 | A | 0.0 | 19.2 | 0.0 | 1.4 | 0.1 | 0.9 |
| 121.2 | A | 0.1 | 2.0 | 0.0 | 0.8 | 0.4 | 0.6 |
| 122.0 | A | 1.5 | 0.8 | 0.8 | 17.6 | 0.8 | 6.3 |
| 123.2 | A | 1.1 | 1.8 | 0.7 | 3.1 | 0.4 | 0.2 |
| 123.4 | A | 0.2 | 6.9 | 0.0 | 4.2 | 2.2 | 6.0 |
| 125.2 | A | 0.1 | 8.1 | 4.1 | 0.2 | 0.4 | 0.6 |
| 126.9 | A | 0.1 | 0.8 | 0.7 | 0.2 | 0.4 | 0.7 |
| 128.2 | A | 0.7 | 0.9 | 0.0 | 0.0 | 0.0 | 0.2 |
| 128.8 | A | 0.7 | 1.5 | 1.0 | 0.0 | 0.6 | 1.6 |
| 129.6 | A | 0.5 | 8.7 | 0.5 | 0.4 | 0.0 | 1.9 |
| 130.1 | A | 1.1 | 0.1 | 0.8 | 0.1 | 0.2 | 0.1 |
| 132.6 | A | 0.1 | 0.9 | 0.7 | 0.2 | 0.1 | 0.0 |
| 133.3 | A | 0.0 | 0.0 | 0.2 | 0.0 | 0.4 | 0.0 |
| 135.8 | A | 48.1 | 0.0 | 45.9 | 0.7 | 8.9 | 1.3 |
| 137.0 | A | 10.8 | 2.5 | 5.3 | 0.3 | 0.0 | 0.3 |
| 138.0 | A | 9.2 | 0.1 | 4.8 | 0.0 | 2.1 | 0.3 |
| 139.5 | A | 4.2 | 2.7 | 24.0 | 0.8 | 0.5 | 0.5 |
| 146.8 | A | 0.8 | 0.0 | 0.0 | 0.1 | 0.0 | 0.1 |
| 149.1 | A | 89.9 | 0.2 | 100.0 | 0.3 | 0.0 | 0.1 |
| 151.8 | A | 0.2 | 1.4 | 2.2 | 0.1 | 0.1 | 0.1 |
| 155.1 | A | 0.1 | 0.1 | 0.1 | 0.0 | 0.0 | 0.0 |
| 163.7 | A | 2.2 | 1.1 | 0.7 | 0.1 | 24.7 | 0.3 |
| 165.3 | A | 0.6 | 0.1 | 0.3 | 0.0 | 11.0 | 0.2 |
| 169.9 | A | 1.1 | 0.0 | 2.5 | 0.1 | 0.4 | 0.1 |
| 175.8 | A | 1.0 | 0.0 | 2.1 | 0.0 | 0.1 | 0.1 |
| 185.9 | A | 0.0 | 0.0 | 0.0 | 0.1 | 0.5 | 0.0 |
| 187.0 | A | 0.0 | 0.2 | 0.4 | 1.9 | 1.3 | 0.4 |
| 187.5 | A | 0.3 | 1.6 | 1.5 | 0.0 | 1.1 | 0.1 |
| 189.3 | A | 0.7 | 0.4 | 0.4 | 0.1 | 0.8 | 0.1 |
| 192.4 | A | 2.5 | 0.1 | 0.0 | 0.1 | 0.7 | 0.0 |
| 197.2 | A | 0.3 | 1.6 | 1.2 | 0.1 | 1.0 | 0.0 |
| 198.2 | A | 0.4 | 2.2 | 0.3 | 0.0 | 6.0 | 0.2 |
| 199.3 | A | 0.6 | 0.1 | 3.5 | 0.3 | 0.7 | 0.0 |
| 203.9 | A | 0.3 | 0.1 | 0.1 | 0.0 | 1.5 | 0.0 |
| 207.0 | A | 0.0 | 0.0 | 0.0 | 0.0 | 0.7 | 0.0 |
| 210.7 | A | 1.0 | 0.6 | 0.0 | 0.2 | 0.6 | 0.0 |
| 214.1 | A | 1.5 | 0.2 | 0.3 | 0.2 | 15.9 | 0.2 |
| 214.5 | A | 0.3 | 0.3 | 0.1 | 0.0 | 21.9 | 0.3 |
| 218.8 | A | 5.6 | 0.6 | 3.9 | 1.5 | 0.1 | 1.4 |
| 225.8 | A | 0.6 | 0.0 | 0.1 | 0.0 | 6.5 | 0.0 |
| 229.1 | A | 1.0 | 1.4 | 0.1 | 0.0 | 0.4 | 0.0 |
| 232.3 | A | 0.2 | 0.5 | 0.2 | 0.2 | 1.3 | 0.4 |
| 234.4 | A | 3.6 | 14.1 | 9.1 | 0.1 | 0.6 | 0.2 |
| 235.5 | A | 0.1 | 0.4 | 0.4 | 0.0 | 3.8 | 0.1 |
| 237.2 | A | 0.0 | 1.1 | 0.8 | 0.0 | 0.0 | 0.0 |
| 239.0 | A | 0.3 | 1.2 | 0.7 | 0.2 | 0.1 | 0.0 |
| 247.5 | A | 0.3 | 0.2 | 0.0 | 0.0 | 0.4 | 0.0 |
| 248.0 | A | 0.9 | 1.5 | 1.1 | 0.0 | 0.0 | 0.0 |
| 250.4 | A | 0.0 | 0.0 | 0.3 | 0.0 | 0.1 | 0.0 |
| 251.9 | A | 2.0 | 10.9 | 2.4 | 0.0 | 0.3 | 0.1 |
| 253.9 | A | 5.3 | 9.2 | 2.5 | 0.0 | 0.1 | 0.1 |
| 255.1 | A | 7.0 | 14.0 | 10.6 | 0.0 | 0.0 | 0.3 |
| 255.9 | A | 1.3 | 0.7 | 0.1 | 0.1 | 0.0 | 0.1 |
| 256.5 | A | 0.2 | 1.2 | 0.0 | 0.0 | 0.1 | 0.0 |
| 257.3 | A | 0.3 | 4.1 | 3.9 | 0.0 | 0.4 | 0.1 |
| 259.1 | A | 0.1 | 1.1 | 0.6 | 0.0 | 0.1 | 0.0 |
| 262.4 | A | 2.8 | 2.6 | 1.7 | 0.1 | 0.0 | 0.2 |
| 264.4 | A | 9.3 | 16.0 | 4.1 | 0.0 | 0.3 | 0.5 |
| 267.3 | A | 31.2 | 49.9 | 21.1 | 0.0 | 0.0 | 0.1 |
| 269.7 | A | 3.5 | 3.3 | 2.8 | 0.0 | 0.2 | 0.1 |
| 271.0 | A | 4.7 | 0.7 | 4.3 | 0.0 | 0.0 | 0.1 |
| 273.9 | A | 0.6 | 0.5 | 0.1 | 0.0 | 0.4 | 0.1 |
| 275.4 | A | 0.0 | 0.1 | 0.0 | 0.1 | 0.0 | 0.0 |
| 278.7 | A | 4.2 | 0.8 | 9.9 | 0.1 | 0.0 | 0.0 |
| 282.5 | A | 16.8 | 18.3 | 21.1 | 0.1 | 0.0 | 0.0 |
| 284.1 | A | 0.8 | 0.3 | 0.5 | 0.0 | 0.2 | 0.1 |
| 288.7 | A | 10.5 | 4.9 | 7.3 | 0.0 | 0.2 | 0.0 |
| 290.6 | A | 0.9 | 1.4 | 0.1 | 0.0 | 0.0 | 0.0 |

The polar modes' values are for transverse waves, and a geometry that makes a longitudinal or an oblique wave would shift them.

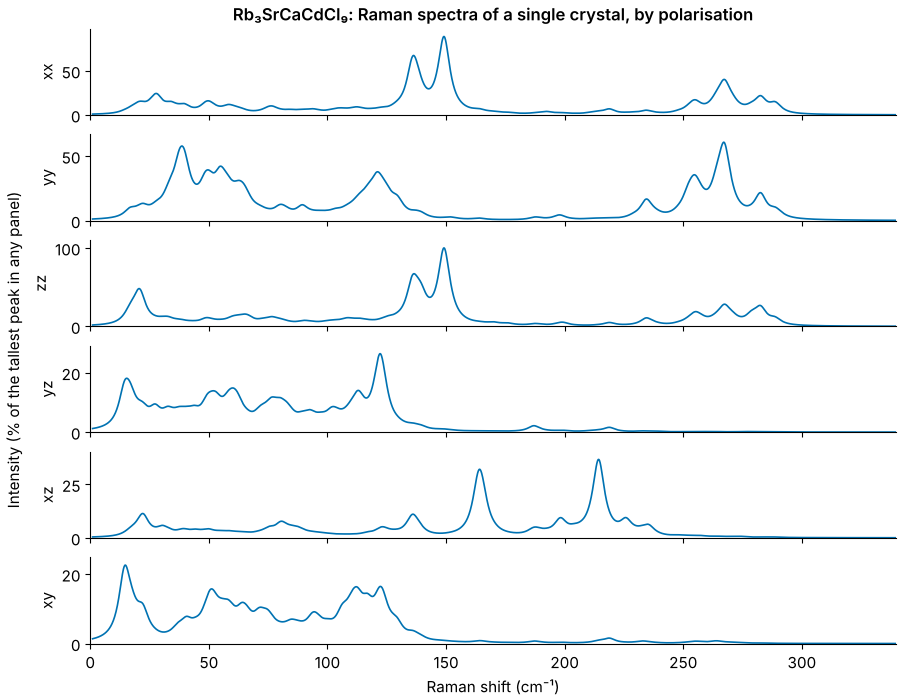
The Raman spectra of a single crystal of ordering F4-1518 (P1) at 532 nm and 300 K, with resonance left out. Each panel's two letters are the Cartesian axes along which the incoming and the scattered light are polarised, and each has its own scale. Lines are drawn 6 cm⁻¹ wide.

### Ordering F4-916 (P1)

It stands for 17% of the polymorph at 300 K. Its modes are its own, so what follows isn't averaged with other orderings.

The modes are from r²SCAN+rVV10, and the response to a field from r²SCAN, in our DFT code.

A single crystal shows a mode's Raman tensor entry by entry. With the laser polarised along i and the analyser along j, a line's area goes as the square of the entry ij, summed over a degenerate mode's partners, times (ν₀ − ν)⁴ (n + 1)/ν, as in a powder. The tensors are those calculated for the Raman spectrum, in the Cartesian axes of the relaxed cell, and are printed in its log.

The largest area is that of the mode at 152 cm⁻¹ (A) in the geometry xx, where the squared entry is 0.4229 Å⁴/amu. With that as 100, at 532 nm and 300 K, the areas are:

| cm⁻¹ | Symmetry | xx | yy | zz | yz | xz | xy |
| --- | --- | --- | --- | --- | --- | --- | --- |
| 12.7 | A | 9.2 | 21.2 | 1.6 | 6.8 | 7.5 | 20.3 |
| 13.5 | A | 3.7 | 2.5 | 27.8 | 13.0 | 9.6 | 24.0 |
| 16.5 | A | 0.0 | 5.5 | 0.3 | 14.0 | 3.1 | 1.2 |
| 17.5 | A | 0.4 | 7.4 | 6.5 | 12.0 | 1.1 | 2.4 |
| 20.8 | A | 0.1 | 4.0 | 0.2 | 4.1 | 0.9 | 0.7 |
| 22.3 | A | 2.8 | 8.2 | 2.9 | 1.4 | 0.1 | 0.0 |
| 22.8 | A | 0.1 | 0.4 | 0.4 | 0.4 | 0.0 | 0.8 |
| 24.8 | A | 0.1 | 8.1 | 7.5 | 1.0 | 0.1 | 0.6 |
| 27.7 | A | 4.7 | 5.2 | 0.2 | 0.5 | 0.5 | 1.2 |
| 28.8 | A | 0.1 | 10.2 | 2.7 | 0.0 | 2.0 | 0.2 |
| 30.1 | A | 2.9 | 9.2 | 0.1 | 0.3 | 0.0 | 0.4 |
| 30.9 | A | 0.0 | 0.3 | 1.1 | 1.0 | 0.0 | 1.7 |
| 31.5 | A | 0.1 | 0.7 | 1.8 | 0.1 | 0.1 | 0.0 |
| 32.4 | A | 4.4 | 3.9 | 0.2 | 0.4 | 0.0 | 0.3 |
| 33.6 | A | 0.1 | 4.4 | 0.5 | 0.1 | 0.0 | 0.1 |
| 34.6 | A | 1.1 | 2.1 | 0.3 | 0.5 | 0.0 | 0.2 |
| 35.7 | A | 6.1 | 2.6 | 0.4 | 0.5 | 0.2 | 0.5 |
| 36.3 | A | 0.1 | 0.8 | 0.0 | 0.0 | 0.0 | 0.1 |
| 37.5 | A | 0.6 | 13.7 | 2.9 | 0.4 | 0.0 | 0.1 |
| 39.7 | A | 0.0 | 2.6 | 0.6 | 0.0 | 1.9 | 0.9 |
| 40.9 | A | 0.0 | 0.1 | 0.0 | 1.3 | 0.1 | 0.4 |
| 42.0 | A | 0.0 | 0.4 | 1.8 | 9.7 | 0.5 | 0.3 |
| 42.3 | A | 0.0 | 1.2 | 0.2 | 0.1 | 0.0 | 1.1 |
| 43.6 | A | 0.3 | 0.0 | 0.0 | 1.5 | 2.2 | 6.0 |
| 44.9 | A | 0.2 | 1.6 | 0.5 | 0.3 | 1.7 | 0.6 |
| 45.4 | A | 0.1 | 3.4 | 0.6 | 1.8 | 0.7 | 2.0 |
| 46.2 | A | 0.0 | 2.2 | 1.8 | 1.4 | 0.2 | 0.1 |
| 48.0 | A | 0.6 | 2.1 | 2.1 | 0.2 | 0.2 | 2.3 |
| 48.4 | A | 1.7 | 0.2 | 1.5 | 1.1 | 0.4 | 1.8 |
| 48.7 | A | 0.7 | 2.0 | 0.0 | 1.5 | 0.1 | 0.9 |
| 49.1 | A | 0.1 | 2.9 | 0.2 | 0.4 | 0.0 | 1.2 |
| 49.9 | A | 0.9 | 13.8 | 0.1 | 0.0 | 0.0 | 0.6 |
| 51.1 | A | 1.3 | 2.1 | 0.1 | 0.0 | 0.0 | 0.1 |
| 52.0 | A | 1.2 | 21.6 | 5.6 | 0.0 | 0.3 | 0.0 |
| 52.4 | A | 0.5 | 9.0 | 0.9 | 0.5 | 0.2 | 0.0 |
| 53.2 | A | 1.1 | 0.2 | 0.0 | 0.0 | 0.4 | 3.3 |
| 53.9 | A | 2.7 | 3.4 | 2.1 | 0.0 | 0.1 | 0.0 |
| 54.6 | A | 0.9 | 0.0 | 1.1 | 2.2 | 0.0 | 2.3 |
| 55.0 | A | 0.0 | 0.1 | 0.0 | 0.4 | 0.0 | 4.8 |
| 56.0 | A | 2.9 | 2.6 | 2.8 | 0.4 | 0.1 | 0.3 |
| 56.5 | A | 0.7 | 5.5 | 0.0 | 9.8 | 0.0 | 0.6 |
| 57.6 | A | 0.1 | 9.4 | 0.0 | 5.8 | 0.2 | 2.4 |
| 58.0 | A | 0.1 | 0.2 | 0.1 | 0.1 | 1.3 | 0.8 |
| 58.2 | A | 2.7 | 0.3 | 1.1 | 0.4 | 0.4 | 0.0 |
| 58.8 | A | 0.0 | 0.0 | 0.0 | 1.3 | 0.0 | 1.1 |
| 59.0 | A | 0.0 | 0.1 | 0.3 | 0.2 | 0.2 | 0.7 |
| 60.7 | A | 0.5 | 1.1 | 0.0 | 1.9 | 0.3 | 1.0 |
| 60.7 | A | 0.9 | 0.5 | 4.4 | 0.2 | 0.1 | 0.0 |
| 61.5 | A | 0.0 | 0.1 | 0.1 | 0.9 | 0.1 | 0.1 |
| 62.2 | A | 0.0 | 1.6 | 0.6 | 1.3 | 0.0 | 0.5 |
| 63.0 | A | 0.0 | 1.1 | 0.0 | 0.1 | 1.9 | 0.1 |
| 65.6 | A | 1.8 | 1.5 | 0.0 | 0.0 | 0.0 | 0.0 |
| 67.0 | A | 0.1 | 1.3 | 0.0 | 0.6 | 0.0 | 1.7 |
| 68.1 | A | 0.0 | 1.3 | 0.2 | 0.0 | 0.2 | 0.4 |
| 69.4 | A | 0.1 | 0.0 | 0.6 | 1.0 | 0.1 | 0.1 |
| 71.0 | A | 0.3 | 0.1 | 0.0 | 0.3 | 0.9 | 0.2 |
| 71.8 | A | 0.8 | 0.1 | 0.1 | 0.2 | 0.6 | 0.0 |
| 72.8 | A | 0.3 | 0.2 | 0.5 | 0.2 | 0.0 | 0.0 |
| 73.6 | A | 0.3 | 0.1 | 0.9 | 0.8 | 0.0 | 0.7 |
| 74.6 | A | 0.1 | 0.3 | 0.0 | 0.1 | 0.2 | 1.4 |
| 75.4 | A | 0.1 | 0.0 | 0.2 | 0.1 | 0.3 | 0.1 |
| 77.0 | A | 0.4 | 0.0 | 1.2 | 0.5 | 0.1 | 2.1 |
| 77.6 | A | 0.0 | 0.7 | 0.7 | 1.1 | 0.7 | 0.0 |
| 78.3 | A | 0.1 | 1.2 | 0.2 | 0.0 | 2.0 | 5.3 |
| 79.7 | A | 0.1 | 1.4 | 0.0 | 0.0 | 0.0 | 1.6 |
| 79.8 | A | 0.0 | 0.1 | 0.1 | 0.3 | 0.1 | 0.8 |
| 81.7 | A | 0.5 | 1.9 | 0.6 | 1.7 | 0.3 | 3.4 |
| 82.0 | A | 0.0 | 0.4 | 3.0 | 3.4 | 0.1 | 0.6 |
| 84.5 | A | 0.0 | 0.4 | 1.0 | 0.1 | 0.1 | 0.3 |
| 85.0 | A | 0.5 | 0.0 | 0.8 | 0.0 | 0.0 | 0.2 |
| 86.1 | A | 0.1 | 2.1 | 0.0 | 0.2 | 0.0 | 1.1 |
| 87.2 | A | 0.9 | 0.1 | 0.1 | 1.0 | 0.1 | 0.8 |
| 88.2 | A | 0.0 | 0.0 | 0.2 | 0.2 | 0.1 | 0.0 |
| 88.5 | A | 0.6 | 0.0 | 0.4 | 0.2 | 0.0 | 1.0 |
| 88.9 | A | 0.0 | 0.1 | 0.1 | 0.3 | 0.3 | 0.1 |
| 89.6 | A | 0.5 | 1.2 | 0.1 | 0.2 | 0.1 | 0.0 |
| 91.6 | A | 1.0 | 0.4 | 1.3 | 0.9 | 0.0 | 0.0 |
| 93.0 | A | 0.3 | 0.4 | 0.3 | 0.1 | 0.0 | 0.0 |
| 93.5 | A | 0.1 | 0.4 | 0.0 | 0.0 | 0.1 | 0.7 |
| 94.2 | A | 0.0 | 0.2 | 0.7 | 0.3 | 0.1 | 3.8 |
| 94.4 | A | 0.0 | 0.2 | 0.0 | 0.1 | 0.1 | 0.3 |
| 95.9 | A | 0.0 | 0.0 | 0.1 | 1.4 | 0.1 | 0.1 |
| 97.0 | A | 0.5 | 0.3 | 0.0 | 3.4 | 0.0 | 0.3 |
| 97.5 | A | 0.3 | 0.0 | 0.1 | 1.0 | 0.3 | 0.1 |
| 98.0 | A | 2.5 | 0.0 | 0.0 | 0.0 | 0.0 | 0.1 |
| 98.5 | A | 0.3 | 0.0 | 0.5 | 0.5 | 0.2 | 0.7 |
| 99.6 | A | 0.1 | 0.1 | 0.0 | 0.1 | 0.9 | 1.0 |
| 100.5 | A | 0.0 | 0.2 | 0.5 | 0.3 | 0.2 | 0.2 |
| 102.0 | A | 0.1 | 0.0 | 0.1 | 0.3 | 0.0 | 1.9 |
| 102.8 | A | 0.9 | 1.4 | 0.9 | 2.5 | 0.0 | 0.1 |
| 103.1 | A | 0.1 | 0.5 | 0.7 | 1.3 | 0.2 | 0.0 |
| 104.2 | A | 0.9 | 1.4 | 0.4 | 0.4 | 0.8 | 0.0 |
| 105.2 | A | 0.0 | 0.6 | 0.3 | 0.5 | 1.0 | 2.3 |
| 105.7 | A | 0.4 | 1.2 | 0.1 | 0.1 | 0.4 | 0.1 |
| 106.1 | A | 0.0 | 0.0 | 0.6 | 0.8 | 0.0 | 0.1 |
| 106.9 | A | 0.0 | 0.1 | 2.4 | 0.3 | 0.0 | 0.2 |
| 107.7 | A | 0.6 | 0.2 | 0.1 | 0.0 | 0.0 | 4.0 |
| 109.0 | A | 0.0 | 1.2 | 0.2 | 0.0 | 0.1 | 2.2 |
| 109.7 | A | 0.1 | 0.1 | 0.7 | 7.5 | 0.0 | 0.4 |
| 110.0 | A | 0.2 | 0.0 | 0.1 | 0.1 | 0.1 | 0.7 |
| 111.1 | A | 0.1 | 0.1 | 0.0 | 2.3 | 0.4 | 0.6 |
| 111.4 | A | 0.2 | 0.1 | 0.2 | 0.1 | 0.4 | 2.8 |
| 112.1 | A | 1.7 | 0.7 | 0.9 | 1.6 | 0.0 | 0.1 |
| 113.2 | A | 0.3 | 0.3 | 0.0 | 1.0 | 0.2 | 1.5 |
| 113.6 | A | 0.1 | 1.4 | 0.4 | 0.2 | 0.2 | 0.0 |
| 114.9 | A | 0.5 | 1.6 | 0.0 | 1.3 | 0.0 | 2.2 |
| 115.0 | A | 0.0 | 0.6 | 0.9 | 0.0 | 0.0 | 0.1 |
| 116.8 | A | 0.7 | 2.9 | 0.3 | 0.3 | 0.0 | 6.2 |
| 117.1 | A | 0.9 | 2.5 | 0.7 | 0.0 | 0.2 | 0.0 |
| 119.0 | A | 0.6 | 10.7 | 3.4 | 0.1 | 0.1 | 0.3 |
| 120.1 | A | 0.2 | 9.5 | 0.2 | 1.1 | 0.5 | 0.3 |
| 120.2 | A | 0.5 | 1.4 | 0.0 | 8.6 | 0.2 | 0.1 |
| 120.4 | A | 0.5 | 0.1 | 1.1 | 0.1 | 0.0 | 3.8 |
| 121.8 | A | 0.0 | 1.6 | 0.1 | 0.3 | 0.5 | 4.7 |
| 123.1 | A | 0.0 | 2.0 | 0.3 | 0.7 | 1.0 | 0.0 |
| 124.4 | A | 1.5 | 11.6 | 0.3 | 1.6 | 0.3 | 0.0 |
| 125.0 | A | 0.1 | 1.3 | 0.1 | 6.5 | 0.2 | 2.7 |
| 126.4 | A | 0.3 | 0.4 | 0.5 | 0.0 | 0.6 | 0.0 |
| 126.9 | A | 0.8 | 1.0 | 0.3 | 0.5 | 0.2 | 1.5 |
| 127.9 | A | 1.6 | 8.0 | 0.1 | 1.2 | 0.4 | 0.1 |
| 129.0 | A | 0.2 | 12.7 | 1.1 | 1.0 | 0.1 | 0.0 |
| 129.8 | A | 0.3 | 0.1 | 0.0 | 5.1 | 0.1 | 0.2 |
| 131.4 | A | 0.4 | 0.6 | 0.0 | 2.0 | 0.0 | 0.4 |
| 134.2 | A | 53.4 | 0.0 | 33.1 | 1.9 | 2.1 | 0.4 |
| 138.0 | A | 1.1 | 0.0 | 2.1 | 0.3 | 1.0 | 0.2 |
| 147.6 | A | 0.1 | 0.0 | 0.0 | 0.0 | 0.8 | 0.0 |
| 151.3 | A | 0.7 | 0.4 | 5.7 | 0.1 | 0.0 | 0.0 |
| 152.3 | A | 100.0 | 0.0 | 94.8 | 0.0 | 2.5 | 0.1 |
| 161.2 | A | 0.4 | 0.0 | 1.3 | 0.0 | 1.0 | 0.0 |
| 162.4 | A | 0.2 | 0.0 | 0.7 | 0.0 | 0.1 | 0.0 |
| 166.5 | A | 0.0 | 0.0 | 0.6 | 0.0 | 9.4 | 0.1 |
| 170.1 | A | 1.1 | 0.4 | 4.7 | 0.0 | 0.9 | 0.0 |
| 171.5 | A | 0.0 | 0.0 | 0.0 | 0.1 | 11.5 | 0.1 |
| 174.6 | A | 0.5 | 0.0 | 0.6 | 0.0 | 0.1 | 0.0 |
| 182.6 | A | 0.0 | 0.0 | 0.1 | 0.0 | 0.0 | 0.1 |
| 184.8 | A | 0.0 | 0.0 | 0.1 | 0.0 | 0.0 | 0.0 |
| 188.9 | A | 0.1 | 0.1 | 1.5 | 0.1 | 0.0 | 0.1 |
| 189.3 | A | 0.0 | 0.1 | 0.3 | 0.0 | 0.3 | 0.0 |
| 190.0 | A | 0.0 | 0.0 | 0.1 | 0.0 | 0.1 | 0.0 |
| 192.4 | A | 0.1 | 0.3 | 3.0 | 0.0 | 0.5 | 0.0 |
| 193.0 | A | 0.0 | 0.0 | 0.1 | 0.2 | 7.1 | 0.0 |
| 200.6 | A | 5.0 | 0.8 | 0.0 | 0.0 | 35.9 | 0.0 |
| 204.7 | A | 5.0 | 1.1 | 1.3 | 0.1 | 0.2 | 1.3 |
| 209.0 | A | 3.6 | 1.6 | 1.9 | 0.0 | 0.0 | 0.0 |
| 210.4 | A | 0.1 | 0.4 | 1.4 | 0.1 | 3.3 | 0.2 |
| 216.8 | A | 0.9 | 0.8 | 0.2 | 0.0 | 0.0 | 0.0 |
| 218.1 | A | 1.9 | 3.0 | 0.4 | 0.1 | 0.0 | 0.1 |
| 222.8 | A | 2.3 | 0.8 | 3.9 | 0.1 | 3.6 | 0.0 |
| 228.0 | A | 0.9 | 1.1 | 0.5 | 0.0 | 0.2 | 0.3 |
| 230.2 | A | 2.8 | 3.6 | 1.7 | 0.0 | 12.6 | 0.1 |
| 230.7 | A | 7.4 | 4.9 | 9.0 | 0.1 | 1.4 | 0.0 |
| 235.0 | A | 0.3 | 0.0 | 0.0 | 0.0 | 0.8 | 0.0 |
| 235.5 | A | 0.1 | 0.1 | 0.2 | 0.0 | 0.0 | 0.0 |
| 236.3 | A | 2.6 | 2.6 | 1.7 | 0.0 | 0.0 | 0.0 |
| 240.3 | A | 6.5 | 14.8 | 13.2 | 0.0 | 1.6 | 0.0 |
| 243.8 | A | 0.2 | 0.7 | 0.1 | 0.2 | 0.2 | 0.1 |
| 247.1 | A | 0.7 | 7.6 | 0.8 | 0.0 | 0.1 | 0.0 |
| 248.2 | A | 0.1 | 0.9 | 0.0 | 0.0 | 0.0 | 0.0 |
| 249.6 | A | 0.2 | 0.5 | 0.1 | 0.0 | 0.0 | 0.0 |
| 250.7 | A | 0.0 | 0.0 | 0.3 | 0.0 | 0.0 | 0.0 |
| 253.8 | A | 0.1 | 0.3 | 0.2 | 0.0 | 0.3 | 0.0 |
| 255.6 | A | 1.6 | 10.7 | 0.6 | 0.2 | 0.3 | 0.0 |
| 259.1 | A | 1.9 | 14.4 | 0.8 | 0.0 | 0.4 | 0.0 |
| 263.5 | A | 1.1 | 1.3 | 1.4 | 0.0 | 0.0 | 0.1 |
| 265.4 | A | 0.6 | 2.8 | 0.7 | 0.1 | 0.0 | 0.0 |
| 266.8 | A | 0.6 | 1.9 | 1.2 | 0.0 | 0.0 | 0.0 |
| 267.0 | A | 1.5 | 0.1 | 0.8 | 0.0 | 0.0 | 0.0 |
| 271.1 | A | 16.5 | 18.7 | 16.6 | 0.0 | 0.0 | 0.0 |
| 277.6 | A | 0.0 | 0.0 | 0.1 | 0.0 | 0.0 | 0.0 |
| 278.7 | A | 2.5 | 1.2 | 2.7 | 0.0 | 0.0 | 0.1 |
| 280.1 | A | 27.4 | 20.8 | 25.2 | 0.0 | 0.0 | 0.0 |
| 281.0 | A | 2.5 | 7.1 | 0.9 | 0.0 | 0.0 | 0.1 |
| 284.3 | A | 0.2 | 0.2 | 0.0 | 0.0 | 0.0 | 0.0 |
| 286.0 | A | 7.6 | 4.6 | 9.5 | 0.0 | 0.0 | 0.0 |
| 287.4 | A | 0.0 | 0.2 | 0.1 | 0.0 | 0.0 | 0.0 |
| 290.5 | A | 3.1 | 0.2 | 1.7 | 0.0 | 0.0 | 0.1 |
| 295.6 | A | 1.1 | 0.1 | 0.3 | 0.0 | 0.0 | 0.0 |

The polar modes' values are for transverse waves, and a geometry that makes a longitudinal or an oblique wave would shift them.

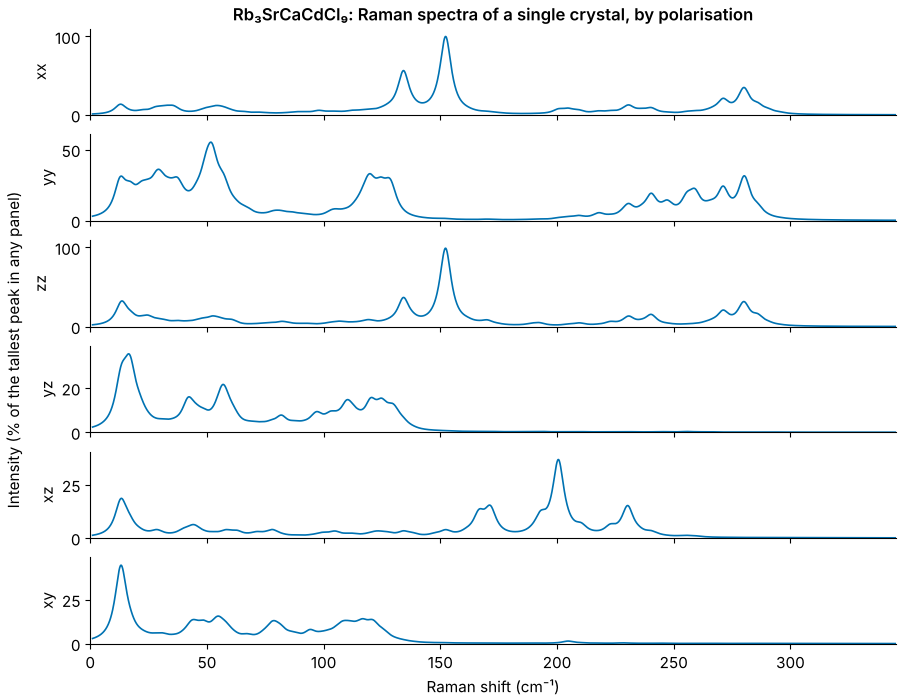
The Raman spectra of a single crystal of ordering F4-916 (P1) at 532 nm and 300 K, with resonance left out. Each panel's two letters are the Cartesian axes along which the incoming and the scattered light are polarised, and each has its own scale. Lines are drawn 6 cm⁻¹ wide.

## Isotope shifts of the vibrations: polymorph F4 of Rb3SrCaCdCl9

### Ordering F4-294 (P1)

It stands for 46% of the polymorph at 300 K. Its modes are its own, so what follows isn't averaged with other orderings.

The modes are from r²SCAN+rVV10, in our DFT code.

Changing an isotope changes the masses and leaves the force constants alone, so the shifts show which atoms each line belongs to. The dynamical matrix was built again from the force constants that were calculated for the vibrations at Γ, with each of the elements below in turn given another mass, and modes were paired by the overlap of their eigenvectors. A star marks a pair whose squared overlap is under 0.7, where the new mass mixes neighbouring modes and the shift means little. The masses are physical constants.

| Element | Usual mass (amu) | Substituted mass (amu) |
| --- | --- | --- |
| Cl | 35.450 | 36.966 |
| Ca | 40.078 | 43.955 |
| Rb | 85.468 | 86.909 |
| Sr | 87.620 | 85.909 |
| Cd | 112.414 | 115.905 |

| cm⁻¹ | Symmetry | Cl's share (%), and shift with ³⁷Cl (cm⁻¹) | Ca's share (%), and shift with ⁴⁴Ca (cm⁻¹) | Rb's share (%), and shift with ⁸⁷Rb (cm⁻¹) | Sr's share (%), and shift with ⁸⁶Sr (cm⁻¹) | Cd's share (%), and shift with ¹¹⁶Cd (cm⁻¹) |
| --- | --- | --- | --- | --- | --- | --- |
| 8.1 | A | 37, -0.06 | 0, 0.00 | 61, -0.04 | 0, 0.00 | 0, 0.00 |
| 9.2 | A | 37, -0.07 | 1, 0.00 | 60, -0.05 | 1, 0.00 | 1, 0.00 |
| 17.1 | A | 28, -0.10 | 0, 0.00 | 71, -0.10 | 0, 0.00 | 1, 0.00 |
| 17.5 | A | 18, -0.07 | 0, 0.00 | 81, -0.12 | 1, 0.00 | 1, 0.00 |
| 22.2 | A | 52, -0.25 | 1, -0.01 | 41, -0.08 | 3, 0.01 | 3, -0.01 |
| 22.9 | A | 47, -0.22 | 1, -0.01 | 48, -0.09 | 3, 0.01 | 2, -0.01 |
| 24.5 | A | 27, -0.14 | 1, -0.01 | 70, -0.14 | 1, 0.00 | 1, 0.00 |
| 25.6 | A | 16, -0.09 | 0, 0.00 | 83, -0.18 | 1, 0.00 | 0, 0.00 |
| 26.5 | A | 24, -0.14 | 1, -0.02 | 70, -0.16 | 2, 0.00 | 3, -0.01 |
| 27.4 | A | 33, -0.19 | 1, -0.01 | 59, -0.13 | 4, 0.01 | 4, -0.02 |
| 28.0 | A | 41, -0.25 | 1, -0.01 | 53, -0.13 | 3, 0.01 | 3, -0.01 |
| 28.0 | A | 28, -0.16 | 1, -0.01 | 63, -0.14 | 4, 0.01 | 4, -0.02 |
| 29.2 | A | 43, -0.26 | 1, -0.01 | 46, -0.11 | 5, 0.01 | 5, -0.02 |
| 30.1 | A | 42, -0.27 | 1, -0.01 | 49, -0.13 | 5, 0.01 | 4, -0.02 |
| 31.7 | A | 36, -0.24 | 1, -0.01 | 55, -0.15 | 4, 0.01 | 4, -0.02 |
| 33.5 | A | 49, -0.34 | 1, -0.01 | 41, -0.12 | 3, 0.01 | 6, -0.03 |
| 33.6 | A | 40, -0.29 | 1, -0.01 | 56, -0.16 | 1, 0.00 | 1, -0.01 |
| 34.4 | A | 34, -0.25 | 2, -0.03 | 57, -0.16 | 2, 0.01 | 5, -0.03 |
| 35.4 | A | 34, -0.25 | 1, -0.02 | 56, -0.16 | 3, 0.01 | 7, -0.04 |
| 36.5 | A | 40, -0.31 | 1, -0.02 | 51, -0.15 | 2, 0.01 | 5, -0.03 |
| 40.4 | A | 33, -0.28 | 1, -0.03 | 55, -0.19 | 3, 0.01 | 7, -0.05 |
| 42.3 | A | 34, -0.32 | 2, -0.04 | 53, -0.19 | 3, 0.01 | 8, -0.05 |
| 42.6 | A | 33, -0.30 | 2, -0.03 | 56, -0.20 | 5, 0.02 | 5, -0.03 |
| 43.7 | A | 35, -0.32 | 1, -0.03 | 48, -0.18 | 6, 0.03 | 9, -0.06 |
| 44.9 | A | 58, -0.54 | 1, -0.02 | 22, -0.08 | 9, 0.04 | 10, -0.07 |
| 45.5 | A | 45, -0.45 | 3, -0.06 | 41, -0.16 | 5, 0.02 | 6, -0.05 |
| 46.7 | A | 37, -0.37 | 3, -0.06 | 50, -0.20 | 2, 0.01 | 8, -0.06 |
| 48.4 | A | 32, -0.33 | 0, -0.01 | 53, -0.22 | 11, 0.05 | 4, -0.03 |
| 49.0 | A | 48, -0.49 | 2, -0.05 | 38, -0.15 | 2, 0.01 | 10, -0.08 |
| 49.4 | A | 33, -0.35 | 1, -0.02 | 53, -0.22 | 9, 0.04 | 4, -0.03 |
| 52.0 | A | 39, -0.44 | 2, -0.04 | 45, -0.20 | 4, 0.02 | 10, -0.08 |
| 52.3 | A | 35, -0.40 | 1, -0.02 | 59, -0.26 | 2, 0.01 | 3, -0.03 |
| 53.0 | A | 35, -0.41 | 0, -0.01 | 55, -0.25 | 3, 0.01 | 6, -0.05 |
| 53.5 | A | 34, -0.42* | 2, -0.05 | 57, -0.25 | 2, 0.01 | 5, -0.07* |
| 53.6 | A | 38, -0.39* | 1, -0.02 | 49, -0.22 | 2, 0.01 | 10, -0.06* |
| 54.6 | A | 31, -0.36 | 1, -0.02 | 54, -0.25 | 4, 0.02 | 11, -0.09 |
| 55.0 | A | 38, -0.47 | 1, -0.03 | 54, -0.25 | 1, 0.01 | 5, -0.05 |
| 55.2 | A | 34, -0.39 | 1, -0.02 | 53, -0.24 | 4, 0.02 | 8, -0.07 |
| 56.1 | A | 35, -0.47 | 1, -0.02 | 57, -0.27 | 2, 0.01 | 5, -0.04 |
| 56.5 | A | 56, -0.58 | 2, -0.05 | 27, -0.12 | 2, 0.01 | 13, -0.11 |
| 57.6 | A | 44, -0.54 | 2, -0.07 | 45, -0.21 | 2, 0.01 | 7, -0.06 |
| 58.0 | A | 47, -0.56 | 1, -0.02 | 28, -0.13 | 9, 0.05 | 16, -0.14 |
| 58.8 | A | 50, -0.60 | 1, -0.03 | 35, -0.17 | 9, 0.05 | 5, -0.05 |
| 59.0 | A | 47, -0.56 | 2, -0.06 | 38, -0.18 | 4, 0.02 | 10, -0.09 |
| 59.9 | A | 40, -0.52 | 1, -0.04 | 31, -0.16 | 10, 0.06 | 17, -0.16 |
| 60.5 | A | 48, -0.60 | 4, -0.12 | 27, -0.13 | 7, 0.04 | 13, -0.12 |
| 60.8 | A | 49, -0.61 | 2, -0.06 | 28, -0.14 | 12, 0.07 | 9, -0.09 |
| 62.1 | A | 44, -0.57 | 2, -0.05 | 34, -0.18 | 10, 0.06 | 10, -0.10 |
| 62.7 | A | 42, -0.58 | 4, -0.13 | 32, -0.17 | 10, 0.06 | 11, -0.11 |
| 63.2 | A | 48, -0.58 | 4, -0.13 | 37, -0.19 | 5, 0.03 | 5, -0.05 |
| 64.5 | A | 46, -0.62 | 9, -0.26 | 23, -0.13 | 10, 0.06 | 12, -0.12 |
| 66.5 | A | 60, -0.86 | 5, -0.18 | 18, -0.10 | 8, 0.05 | 9, -0.10 |
| 67.2 | A | 48, -0.69 | 1, -0.04 | 48, -0.27 | 1, 0.01 | 2, -0.02 |
| 69.1 | A | 66, -0.93 | 4, -0.15 | 15, -0.09 | 5, 0.04 | 10, -0.10 |
| 70.4 | A | 69, -1.02 | 5, -0.15 | 17, -0.10 | 3, 0.02 | 7, -0.08 |
| 71.3 | A | 72, -1.08 | 2, -0.06 | 18, -0.11 | 4, 0.03 | 4, -0.05 |
| 73.1 | A | 71, -1.20 | 1, -0.02 | 22, -0.15 | 3, 0.02 | 4, -0.06 |
| 73.5 | A | 42, -0.63 | 2, -0.06 | 37, -0.22 | 5, 0.03 | 14, -0.16 |
| 74.3 | A | 51, -0.80 | 3, -0.09 | 33, -0.20 | 5, 0.04 | 8, -0.10 |
| 74.6 | A | 58, -0.79 | 2, -0.08 | 30, -0.18 | 3, 0.02 | 7, -0.07 |
| 75.0 | A | 51, -0.78 | 2, -0.07 | 39, -0.25 | 3, 0.02 | 4, -0.05 |
| 76.8 | A | 38, -0.64 | 2, -0.09 | 44, -0.28 | 5, 0.04 | 11, -0.12 |
| 77.7 | A | 73, -1.13 | 3, -0.09 | 13, -0.08 | 1, 0.01 | 10, -0.12 |
| 78.9 | A | 82, -1.33 | 2, -0.09 | 8, -0.05 | 2, 0.02 | 5, -0.06 |
| 80.1 | A | 67, -1.10 | 2, -0.07 | 13, -0.08 | 11, 0.08 | 8, -0.10 |
| 80.8 | A | 66, -1.10 | 1, -0.04 | 16, -0.10 | 10, 0.08 | 7, -0.09 |
| 83.4 | A | 58, -1.02 | 2, -0.07 | 15, -0.11 | 14, 0.11 | 12, -0.15 |
| 84.5 | A | 64, -1.10 | 2, -0.08 | 13, -0.09 | 6, 0.05 | 15, -0.19 |
| 85.9 | A | 57, -1.02 | 2, -0.10 | 19, -0.13 | 8, 0.06 | 15, -0.20 |
| 86.9 | A | 65, -1.16 | 5, -0.20 | 16, -0.12 | 6, 0.05 | 8, -0.10 |
| 88.7 | A | 60, -1.11 | 2, -0.07 | 12, -0.09 | 7, 0.06 | 20, -0.27 |
| 90.1 | A | 67, -1.25 | 4, -0.16 | 10, -0.08 | 5, 0.05 | 14, -0.21 |
| 91.8 | A | 62, -1.20 | 2, -0.11 | 15, -0.11 | 8, 0.08 | 13, -0.18 |
| 92.9 | A | 56, -1.15 | 1, -0.04 | 13, -0.10 | 6, 0.06 | 24, -0.36 |
| 93.7 | A | 78, -1.50 | 1, -0.07 | 6, -0.04 | 5, 0.04 | 10, -0.14 |
| 94.7 | A | 59, -1.21 | 2, -0.12 | 10, -0.08 | 12, 0.11 | 16, -0.25 |
| 95.4 | A | 68, -1.35 | 4, -0.16 | 11, -0.09 | 4, 0.03 | 14, -0.19 |
| 96.9 | A | 68, -1.39 | 1, -0.06 | 12, -0.10 | 5, 0.04 | 14, -0.20 |
| 97.7 | A | 65, -1.33 | 2, -0.09 | 15, -0.13 | 8, 0.07 | 10, -0.14 |
| 97.8 | A | 76, -1.53 | 2, -0.10 | 10, -0.08 | 8, 0.08 | 5, -0.06 |
| 98.9 | A | 63, -1.35 | 2, -0.10 | 13, -0.11 | 10, 0.08 | 13, -0.19 |
| 99.6 | A | 66, -1.38 | 2, -0.09 | 10, -0.08 | 9, 0.10 | 13, -0.21 |
| 100.4 | A | 80, -1.68 | 3, -0.16 | 8, -0.06 | 5, 0.04 | 4, -0.08 |
| 100.5 | A | 72, -1.49 | 3, -0.14 | 10, -0.08 | 8, 0.09 | 7, -0.09 |
| 101.2 | A | 73, -1.51 | 3, -0.16 | 10, -0.08 | 5, 0.06 | 8, -0.12 |
| 102.9 | A | 69, -1.47 | 2, -0.10 | 15, -0.13 | 6, 0.06 | 8, -0.13 |
| 104.0 | A | 76, -1.64 | 3, -0.17 | 15, -0.13 | 4, 0.04 | 3, -0.05 |
| 104.4 | A | 77, -1.66 | 3, -0.15 | 12, -0.11 | 7, 0.07 | 2, -0.03 |
| 105.1 | A | 64, -1.39 | 2, -0.14 | 14, -0.12 | 10, 0.10 | 10, -0.17 |
| 105.6 | A | 73, -1.59 | 6, -0.34 | 12, -0.10 | 4, 0.04 | 6, -0.10 |
| 106.1 | A | 71, -1.56 | 6, -0.23 | 14, -0.13 | 3, 0.03 | 6, -0.09 |
| 106.3 | A | 72, -1.57 | 3, -0.12 | 15, -0.12 | 6, 0.06 | 5, -0.08 |
| 107.2 | A | 66, -1.46 | 4, -0.17 | 11, -0.10 | 10, 0.10 | 9, -0.15 |
| 107.6 | A | 71, -1.59 | 5, -0.21 | 17, -0.15 | 4, 0.04 | 3, -0.06 |
| 108.9 | A | 75, -1.70 | 0, -0.02 | 16, -0.15 | 3, 0.03 | 6, -0.10 |
| 109.5 | A | 70, -1.62 | 2, -0.11 | 14, -0.12 | 6, 0.06 | 8, -0.12 |
| 109.6 | A | 70, -1.59 | 5, -0.23 | 14, -0.13 | 7, 0.08 | 4, -0.06 |
| 110.1 | A | 73, -1.61 | 1, -0.08 | 10, -0.09 | 9, 0.10 | 7, -0.11 |
| 110.8 | A | 70, -1.61 | 1, -0.06 | 18, -0.16 | 9, 0.10 | 2, -0.03 |
| 111.4 | A | 74, -1.71 | 2, -0.13 | 14, -0.13 | 6, 0.06 | 4, -0.06 |
| 112.7 | A | 76, -1.79 | 1, -0.08 | 13, -0.13 | 1, 0.01 | 9, -0.15 |
| 113.8 | A | 77, -1.82 | 3, -0.13 | 8, -0.07 | 5, 0.06 | 8, -0.14 |
| 114.3 | A | 73, -1.79 | 2, -0.12 | 8, -0.10 | 10, 0.10 | 7, -0.12 |
| 114.5 | A | 75, -1.75 | 1, -0.08 | 14, -0.12 | 6, 0.07 | 3, -0.06 |
| 115.4 | A | 62, -1.43* | 3, -0.16 | 7, -0.07 | 20, 0.24 | 9, -0.14 |
| 115.6 | A | 74, -1.83* | 2, -0.08 | 16, -0.15 | 5, 0.06 | 2, -0.04 |
| 116.6 | A | 78, -1.80 | 1, -0.08 | 5, -0.04 | 10, 0.12 | 6, -0.10 |
| 117.1 | A | 79, -1.91 | 1, -0.05 | 8, -0.07 | 10, 0.12 | 3, -0.04 |
| 117.8 | A | 72, -1.78 | 3, -0.19 | 6, -0.06 | 12, 0.15 | 6, -0.11 |
| 118.3 | A | 78, -1.89 | 2, -0.09 | 6, -0.06 | 7, 0.09 | 6, -0.10 |
| 119.7 | A | 84, -2.08 | 1, -0.05 | 7, -0.07 | 6, 0.08 | 2, -0.03 |
| 121.3 | A | 87, -2.16 | 1, -0.08 | 8, -0.08 | 4, 0.04 | 1, -0.02 |
| 121.6 | A | 86, -2.18 | 2, -0.13 | 5, -0.05 | 2, 0.02 | 4, -0.08 |
| 122.9 | A | 80, -2.03 | 4, -0.30 | 4, -0.04 | 6, 0.08 | 5, -0.09 |
| 124.0 | A | 81, -2.08 | 8, -0.44 | 6, -0.06 | 4, 0.05 | 1, -0.03 |
| 125.4 | A | 82, -2.13 | 2, -0.12 | 11, -0.11 | 3, 0.04 | 3, -0.07 |
| 125.8 | A | 76, -1.99 | 2, -0.14 | 5, -0.05 | 9, 0.11 | 7, -0.12 |
| 126.4 | A | 84, -2.19 | 1, -0.07 | 10, -0.10 | 3, 0.04 | 2, -0.03 |
| 128.1 | A | 83, -2.19 | 3, -0.26 | 10, -0.11 | 3, 0.03 | 2, -0.03 |
| 129.0 | A | 81, -2.17 | 10, -0.51 | 4, -0.04 | 3, 0.03 | 2, -0.04 |
| 129.8 | A | 88, -2.35 | 2, -0.11 | 3, -0.03 | 6, 0.08 | 1, -0.02 |
| 130.6 | A | 87, -2.34 | 3, -0.22 | 5, -0.06 | 3, 0.03 | 2, -0.03 |
| 136.8 | A | 44, -1.25 | 42, -2.61 | 2, -0.02 | 9, 0.13 | 3, -0.07 |
| 141.6 | A | 96, -2.82 | 0, -0.02 | 1, -0.01 | 2, 0.02 | 1, -0.03 |
| 143.7 | A | 52, -1.84* | 0, -0.03 | 1, -0.01 | 5, 0.07 | 43, -0.93 |
| 145.1 | A | 95, -2.53* | 0, -0.01 | 1, -0.01 | 1, 0.01 | 3, -0.04 |
| 150.3 | A | 54, -1.75 | 25, -2.45 | 1, -0.02 | 12, 0.15 | 8, -0.19 |
| 152.6 | A | 29, -0.94 | 9, -0.44 | 2, -0.02 | 44, 0.66 | 16, -0.36 |
| 154.0 | A | 53, -1.64 | 12, -0.45 | 1, -0.01 | 21, 0.34 | 13, -0.28 |
| 162.1 | A | 24, -0.79 | 3, -0.30 | 0, 0.00 | 39, 0.63 | 33, -0.82 |
| 165.2 | A | 41, -1.62 | 8, -0.86 | 1, -0.01 | 28, 0.40 | 23, -0.67 |
| 165.4 | A | 38, -1.08 | 5, -0.18 | 0, -0.01 | 31, 0.56 | 25, -0.53 |
| 170.3 | A | 33, -1.13 | 1, -0.07 | 1, -0.01 | 36, 0.61 | 30, -0.76 |
| 178.3 | A | 87, -3.21 | 2, -0.22 | 0, -0.01 | 5, 0.09 | 5, -0.13 |
| 183.5 | A | 68, -2.90 | 20, -2.34 | 1, -0.01 | 7, 0.12 | 4, -0.13 |
| 185.1 | A | 60, -2.19 | 23, -1.58* | 1, -0.01 | 10, 0.20 | 6, -0.22 |
| 185.9 | A | 31, -1.17 | 40, -3.60 | 1, -0.01 | 2, 0.04 | 27, -0.69 |
| 188.2 | A | 67, -2.60 | 16, -1.56 | 0, -0.01 | 13, 0.24 | 4, -0.12 |
| 192.2 | A | 53, -2.23 | 28, -2.60 | 0, 0.00 | 18, 0.34 | 1, -0.02 |
| 193.8 | A | 57, -2.26 | 21, -1.81 | 0, 0.00 | 20, 0.39 | 2, -0.07 |
| 198.1 | A | 68, -2.80 | 19, -2.44 | 0, -0.01 | 10, 0.19 | 3, -0.09 |
| 201.0 | A | 52, -2.20 | 39, -3.19 | 0, -0.01 | 6, 0.12 | 3, -0.09 |
| 206.2 | A | 84, -3.59 | 8, -1.00 | 0, -0.01 | 4, 0.08 | 4, -0.13 |
| 208.8 | A | 63, -2.80 | 23, -1.99 | 0, 0.00 | 12, 0.24 | 1, -0.04 |
| 211.4 | A | 84, -3.65 | 13, -1.20 | 0, 0.00 | 2, 0.04 | 1, -0.04 |
| 212.9 | A | 44, -1.84 | 23, -2.30 | 0, 0.00 | 32, 0.70 | 0, -0.01 |
| 216.6 | A | 85, -3.78 | 6, -0.63 | 0, 0.00 | 8, 0.18 | 0, -0.02 |
| 219.6 | A | 84, -3.76 | 6, -0.59 | 0, 0.00 | 9, 0.19 | 1, -0.04 |
| 223.5 | A | 82, -3.79 | 9, -0.74 | 0, 0.00 | 7, 0.15 | 2, -0.08 |
| 226.9 | A | 86, -4.02 | 3, -0.37 | 0, 0.00 | 6, 0.14 | 4, -0.15 |
| 231.6 | A | 82, -3.91 | 8, -0.40* | 0, 0.00 | 8, 0.19 | 3, -0.09 |
| 233.9 | A | 82, -3.93 | 12, -1.11 | 0, 0.00 | 4, 0.11 | 2, -0.08 |
| 237.0 | A | 77, -3.90 | 13, -0.56 | 0, 0.00 | 7, 0.17 | 2, -0.08 |
| 240.0 | A | 24, -1.21 | 75, -9.98* | 0, -0.01 | 1, 0.03 | 0, -0.01 |
| 241.2 | A | 72, -3.20* | 23, -3.10* | 0, 0.00 | 2, 0.04 | 2, -0.07 |
| 241.4 | A | 76, -4.45* | 17, -0.95* | 0, 0.00 | 5, 0.13 | 2, -0.07 |
| 244.6 | A | 75, -3.42 | 18, -1.48 | 0, 0.00 | 4, 0.11 | 2, -0.09 |
| 246.2 | A | 82, -4.14 | 2, -0.15 | 0, 0.00 | 9, 0.22 | 7, -0.25 |
| 249.3 | A | 77, -4.04 | 15, -2.01 | 0, 0.00 | 4, 0.08 | 4, -0.15 |
| 249.7 | A | 81, -4.15 | 2, -0.05 | 0, 0.00 | 9, 0.23 | 8, -0.27 |
| 251.0 | A | 82, -4.25 | 0, -0.02 | 0, 0.00 | 9, 0.24 | 9, -0.32 |
| 253.2 | A | 76, -3.99 | 17, -2.07 | 0, 0.00 | 6, 0.15 | 1, -0.04 |
| 256.0 | A | 89, -4.72 | 9, -1.34 | 1, -0.01 | 1, 0.02 | 1, -0.02 |
| 259.0 | A | 72, -3.77 | 21, -1.88 | 0, 0.00 | 6, 0.17 | 1, -0.03 |
| 260.7 | A | 78, -4.18 | 15, -1.76 | 0, 0.00 | 6, 0.16 | 1, -0.02 |
| 265.4 | A | 90, -5.02 | 4, -0.20 | 0, -0.01 | 4, 0.11 | 1, -0.06 |
| 266.0 | A | 65, -3.61 | 33, -4.46 | 0, 0.00 | 2, 0.04 | 0, 0.00 |
| 270.0 | A | 82, -4.44 | 11, -0.95 | 0, 0.00 | 7, 0.18 | 0, -0.01 |
| 272.9 | A | 87, -4.91 | 7, -1.24* | 0, 0.00 | 5, 0.14 | 0, -0.02 |
| 274.8 | A | 78, -4.41 | 20, -2.01* | 0, 0.00 | 2, 0.07 | 0, -0.01 |
| 277.5 | A | 92, -5.30 | 3, -0.48 | 0, 0.00 | 4, 0.12 | 1, -0.05 |
| 280.1 | A | 70, -4.34 | 28, -3.96* | 0, 0.00 | 2, 0.05 | 0, -0.02 |
| 281.2 | A | 77, -4.07 | 21, -1.72 | 0, 0.00 | 1, 0.04 | 1, -0.02 |
| 282.2 | A | 80, -4.65 | 16, -1.39 | 0, 0.00 | 3, 0.09 | 0, -0.02 |
| 284.2 | A | 54, -3.05 | 45, -5.46* | 0, 0.00 | 1, 0.04 | 0, -0.01 |
| 290.9 | A | 57, -3.41 | 41, -5.14 | 0, -0.01 | 1, 0.02 | 0, -0.01 |
| 294.3 | A | 55, -3.28 | 45, -5.57 | 0, 0.00 | 0, 0.01 | 0, -0.01 |

For a small change of mass, or a mode that the element dominates, and unless the mode mixes with a near one of its own symmetry, a shift is close to ω[√(1 − s(1 − m/m′)) − 1], where m and m′ are the two masses and s is the element's share of the kinetic energy. That is exact for a diatomic molecule, and for any mode to first order in the change of mass. For the mode at 294 cm⁻¹ (A) with ⁴⁴Ca that is 294.3 × [√(1 − 0.445 × 0.0882) − 1] = -5.84 cm⁻¹, against -5.57 from the whole matrix. The shifts are harmonic, and leave out the change of volume and the disorder of a mixture of isotopes.

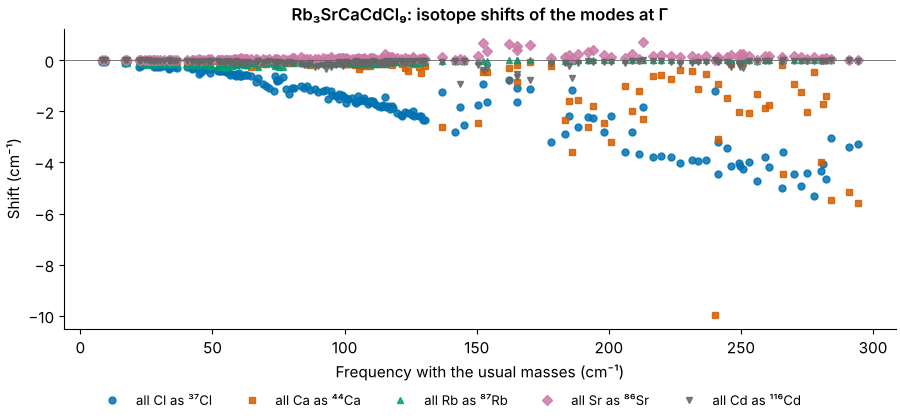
How far each real mode at Γ of ordering F4-294 (P1) moves when all atoms of one element are given another isotope's mass.

### Ordering F4-1518 (P1)

It stands for 21% of the polymorph at 300 K. Its modes are its own, so what follows isn't averaged with other orderings.

The modes are from r²SCAN+rVV10, in our DFT code.

Changing an isotope changes the masses and leaves the force constants alone, so the shifts show which atoms each line belongs to. The dynamical matrix was built again from the force constants that were calculated for the vibrations at Γ, with each of the elements below in turn given another mass, and modes were paired by the overlap of their eigenvectors. A star marks a pair whose squared overlap is under 0.7, where the new mass mixes neighbouring modes and the shift means little. The masses are physical constants.

| Element | Usual mass (amu) | Substituted mass (amu) |
| --- | --- | --- |
| Cl | 35.450 | 36.966 |
| Ca | 40.078 | 43.955 |
| Rb | 85.468 | 86.909 |
| Sr | 87.620 | 85.909 |
| Cd | 112.414 | 115.905 |

| cm⁻¹ | Symmetry | Cl's share (%), and shift with ³⁷Cl (cm⁻¹) | Ca's share (%), and shift with ⁴⁴Ca (cm⁻¹) | Rb's share (%), and shift with ⁸⁷Rb (cm⁻¹) | Sr's share (%), and shift with ⁸⁶Sr (cm⁻¹) | Cd's share (%), and shift with ¹¹⁶Cd (cm⁻¹) |
| --- | --- | --- | --- | --- | --- | --- |
| 14.5 | A | 44, -0.14 | 1, -0.01 | 52, -0.06 | 2, 0.00 | 1, 0.00 |
| 16.7 | A | 38, -0.14 | 1, -0.01 | 56, -0.08 | 2, 0.00 | 4, -0.01 |
| 17.9 | A | 29, -0.11 | 1, 0.00 | 66, -0.10 | 2, 0.00 | 2, -0.01 |
| 20.3 | A | 41, -0.18 | 1, -0.01 | 56, -0.09 | 1, 0.00 | 1, 0.00 |
| 20.9 | A | 47, -0.21 | 1, -0.01 | 50, -0.09 | 2, 0.00 | 1, 0.00 |
| 22.2 | A | 36, -0.17 | 1, -0.01 | 54, -0.10 | 5, 0.01 | 4, -0.01 |
| 26.0 | A | 41, -0.23 | 1, -0.01 | 55, -0.12 | 1, 0.00 | 2, -0.01 |
| 27.3 | A | 36, -0.21 | 2, -0.02 | 57, -0.13 | 2, 0.01 | 3, -0.01 |
| 28.0 | A | 51, -0.30 | 1, -0.01 | 40, -0.09 | 4, 0.01 | 4, -0.02 |
| 30.3 | A | 44, -0.28 | 2, -0.02 | 49, -0.12 | 2, 0.01 | 4, -0.02 |
| 32.5 | A | 21, -0.15 | 1, -0.01 | 73, -0.20 | 3, 0.01 | 2, -0.01 |
| 33.0 | A | 29, -0.20 | 1, -0.01 | 60, -0.17 | 6, 0.02 | 4, -0.02 |
| 34.1 | A | 30, -0.22 | 2, -0.04 | 59, -0.17 | 5, 0.02 | 3, -0.02 |
| 35.3 | A | 37, -0.28 | 1, -0.02 | 52, -0.15 | 6, 0.02 | 4, -0.02 |
| 36.8 | A | 37, -0.29 | 2, -0.03 | 53, -0.16 | 5, 0.02 | 4, -0.02 |
| 37.5 | A | 29, -0.24 | 1, -0.02 | 65, -0.21 | 2, 0.01 | 2, -0.01 |
| 37.7 | A | 37, -0.29 | 2, -0.03 | 56, -0.17 | 2, 0.01 | 4, -0.02 |
| 38.9 | A | 29, -0.24 | 1, -0.02 | 62, -0.20 | 3, 0.01 | 4, -0.03 |
| 39.6 | A | 41, -0.34 | 0, -0.01 | 52, -0.17 | 2, 0.01 | 5, -0.03 |
| 40.6 | A | 32, -0.28 | 1, -0.01 | 54, -0.19 | 4, 0.02 | 9, -0.05 |
| 42.0 | A | 27, -0.24 | 1, -0.02 | 60, -0.21 | 2, 0.01 | 10, -0.07 |
| 43.7 | A | 40, -0.37 | 1, -0.02 | 46, -0.17 | 10, 0.04 | 3, -0.02 |
| 44.3 | A | 39, -0.37 | 1, -0.02 | 51, -0.19 | 4, 0.02 | 5, -0.04 |
| 44.5 | A | 32, -0.30 | 1, -0.02 | 59, -0.22 | 3, 0.01 | 5, -0.04 |
| 45.7 | A | 36, -0.34 | 2, -0.04 | 47, -0.18 | 5, 0.02 | 11, -0.08 |
| 47.7 | A | 38, -0.39 | 1, -0.03 | 46, -0.19 | 3, 0.02 | 11, -0.08 |
| 48.6 | A | 44, -0.45 | 1, -0.03 | 43, -0.17 | 7, 0.03 | 5, -0.04 |
| 48.7 | A | 40, -0.41 | 1, -0.03 | 52, -0.21 | 3, 0.02 | 4, -0.03 |
| 49.2 | A | 35, -0.37 | 1, -0.03 | 53, -0.22 | 4, 0.02 | 6, -0.04 |
| 50.2 | A | 38, -0.42 | 1, -0.02 | 50, -0.21 | 5, 0.02 | 6, -0.05 |
| 50.4 | A | 36, -0.38 | 1, -0.02 | 54, -0.23 | 5, 0.02 | 4, -0.03 |
| 50.6 | A | 41, -0.45 | 2, -0.04 | 53, -0.22 | 2, 0.01 | 2, -0.02 |
| 51.7 | A | 35, -0.38 | 1, -0.02 | 56, -0.25 | 3, 0.02 | 5, -0.04 |
| 52.6 | A | 27, -0.30 | 0, -0.01 | 31, -0.14 | 13, 0.06 | 28, -0.22 |
| 53.2 | A | 33, -0.36 | 1, -0.04 | 56, -0.24 | 5, 0.03 | 4, -0.03 |
| 54.6 | A | 33, -0.39 | 1, -0.04 | 50, -0.23 | 8, 0.04 | 8, -0.07 |
| 55.4 | A | 40, -0.47 | 2, -0.06 | 39, -0.18 | 6, 0.03 | 12, -0.11 |
| 56.9 | A | 42, -0.51 | 1, -0.04 | 48, -0.23 | 5, 0.03 | 4, -0.03 |
| 57.8 | A | 38, -0.48 | 4, -0.12 | 36, -0.17 | 11, 0.06 | 10, -0.10 |
| 58.1 | A | 39, -0.47 | 2, -0.05 | 44, -0.22 | 4, 0.02 | 10, -0.08 |
| 59.0 | A | 39, -0.48 | 2, -0.06 | 43, -0.21 | 6, 0.04 | 10, -0.09 |
| 59.3 | A | 31, -0.40 | 2, -0.06 | 46, -0.22 | 8, 0.04 | 13, -0.12 |
| 59.8 | A | 39, -0.47 | 1, -0.04 | 45, -0.22 | 6, 0.04 | 9, -0.08 |
| 60.3 | A | 48, -0.60 | 1, -0.04 | 38, -0.19 | 7, 0.04 | 5, -0.05 |
| 62.2 | A | 43, -0.58 | 3, -0.10 | 35, -0.18 | 13, 0.08 | 6, -0.06 |
| 62.4 | A | 53, -0.68 | 3, -0.09 | 28, -0.15 | 6, 0.04 | 10, -0.10 |
| 63.6 | A | 40, -0.55 | 3, -0.10 | 43, -0.23 | 8, 0.05 | 6, -0.06 |
| 63.8 | A | 54, -0.68 | 1, -0.03 | 33, -0.17 | 4, 0.03 | 7, -0.08 |
| 64.5 | A | 48, -0.65 | 2, -0.06 | 42, -0.23 | 3, 0.02 | 6, -0.06 |
| 64.8 | A | 33, -0.46 | 2, -0.08 | 44, -0.24 | 6, 0.04 | 15, -0.15 |
| 65.8 | A | 58, -0.78 | 4, -0.11 | 28, -0.15 | 4, 0.03 | 6, -0.06 |
| 67.1 | A | 52, -0.73 | 4, -0.14 | 33, -0.18 | 8, 0.05 | 3, -0.03 |
| 70.0 | A | 43, -0.64 | 2, -0.10 | 41, -0.24 | 4, 0.03 | 10, -0.11 |
| 70.9 | A | 49, -0.72 | 10, -0.39 | 24, -0.15 | 6, 0.04 | 12, -0.13 |
| 71.5 | A | 55, -0.83 | 6, -0.14 | 24, -0.14 | 5, 0.04 | 10, -0.11 |
| 72.3 | A | 60, -0.89 | 1, -0.04 | 26, -0.16 | 5, 0.03 | 8, -0.09 |
| 73.5 | A | 59, -0.91 | 2, -0.07 | 27, -0.17 | 4, 0.03 | 8, -0.09 |
| 74.3 | A | 63, -1.00 | 3, -0.09 | 19, -0.12 | 6, 0.04 | 10, -0.12 |
| 75.0 | A | 58, -0.93 | 2, -0.08 | 26, -0.16 | 4, 0.03 | 10, -0.12 |
| 75.6 | A | 52, -0.77 | 4, -0.15 | 30, -0.18 | 2, 0.01 | 13, -0.14 |
| 76.4 | A | 62, -1.00 | 2, -0.06 | 24, -0.16 | 3, 0.02 | 9, -0.10 |
| 76.9 | A | 73, -1.12 | 1, -0.02 | 19, -0.12 | 4, 0.03 | 3, -0.04 |
| 79.1 | A | 65, -1.05 | 1, -0.03 | 22, -0.14 | 5, 0.04 | 8, -0.10 |
| 79.6 | A | 73, -1.20 | 0, -0.01 | 13, -0.09 | 7, 0.05 | 7, -0.08 |
| 80.3 | A | 68, -1.13 | 1, -0.03 | 19, -0.13 | 4, 0.03 | 8, -0.09 |
| 82.0 | A | 76, -1.30 | 1, -0.06 | 11, -0.07 | 7, 0.05 | 5, -0.06 |
| 82.9 | A | 68, -1.19 | 2, -0.06 | 14, -0.10 | 8, 0.06 | 8, -0.11 |
| 83.9 | A | 59, -1.06 | 0, -0.02 | 20, -0.14 | 9, 0.07 | 11, -0.15 |
| 84.6 | A | 76, -1.36 | 1, -0.03 | 13, -0.09 | 5, 0.04 | 5, -0.07 |
| 85.1 | A | 65, -1.10 | 1, -0.05 | 15, -0.10 | 10, 0.09 | 8, -0.10 |
| 87.1 | A | 65, -1.13 | 0, -0.02 | 18, -0.13 | 7, 0.06 | 10, -0.13 |
| 89.0 | A | 62, -1.15 | 2, -0.10 | 22, -0.18 | 10, 0.08 | 5, -0.07 |
| 89.4 | A | 59, -1.08 | 1, -0.04 | 33, -0.23 | 5, 0.05 | 2, -0.03 |
| 90.5 | A | 79, -1.48 | 2, -0.09 | 11, -0.08 | 4, 0.03 | 5, -0.07 |
| 90.9 | A | 72, -1.34 | 3, -0.14 | 13, -0.10 | 4, 0.04 | 7, -0.10 |
| 92.3 | A | 63, -1.22 | 3, -0.16 | 13, -0.10 | 4, 0.04 | 16, -0.25 |
| 92.8 | A | 72, -1.37 | 2, -0.09 | 16, -0.12 | 3, 0.02 | 8, -0.10 |
| 93.5 | A | 65, -1.28 | 2, -0.08 | 19, -0.15 | 7, 0.07 | 7, -0.10 |
| 94.1 | A | 74, -1.46 | 2, -0.09 | 11, -0.09 | 2, 0.02 | 10, -0.15 |
| 95.9 | A | 67, -1.34 | 2, -0.10 | 14, -0.11 | 5, 0.05 | 13, -0.19 |
| 96.2 | A | 72, -1.45 | 2, -0.09 | 14, -0.11 | 1, 0.01 | 11, -0.16 |
| 96.9 | A | 73, -1.46 | 3, -0.12 | 13, -0.10 | 4, 0.04 | 8, -0.12 |
| 97.3 | A | 61, -1.30 | 3, -0.17 | 11, -0.09 | 3, 0.03 | 21, -0.34 |
| 97.9 | A | 79, -1.53 | 1, -0.06 | 6, -0.05 | 3, 0.03 | 11, -0.14 |
| 99.7 | A | 75, -1.57 | 2, -0.11 | 11, -0.09 | 5, 0.05 | 7, -0.12 |
| 100.2 | A | 67, -1.38 | 2, -0.12 | 11, -0.09 | 3, 0.04 | 16, -0.25 |
| 101.7 | A | 70, -1.50 | 4, -0.21 | 15, -0.12 | 3, 0.03 | 8, -0.11 |
| 102.5 | A | 76, -1.61 | 1, -0.07 | 9, -0.08 | 9, 0.09 | 4, -0.07 |
| 103.1 | A | 72, -1.55 | 5, -0.28 | 9, -0.07 | 7, 0.07 | 7, -0.12 |
| 104.1 | A | 67, -1.52* | 3, -0.18 | 13, -0.11 | 3, 0.04 | 13, -0.21 |
| 104.3 | A | 74, -1.51* | 1, -0.04 | 15, -0.13 | 2, 0.02 | 8, -0.10 |
| 105.8 | A | 61, -1.33* | 5, -0.31* | 13, -0.11 | 9, 0.09 | 12, -0.20 |
| 105.9 | A | 71, -1.63 | 4, -0.12* | 15, -0.13 | 4, 0.05 | 5, -0.09 |
| 106.4 | A | 67, -1.46 | 1, -0.07 | 16, -0.14 | 10, 0.10 | 6, -0.09 |
| 107.7 | A | 71, -1.59 | 3, -0.13 | 11, -0.10 | 11, 0.11 | 5, -0.10 |
| 108.1 | A | 73, -1.63 | 2, -0.09 | 15, -0.13 | 3, 0.03 | 7, -0.11 |
| 108.9 | A | 69, -1.64 | 1, -0.07 | 14, -0.12 | 8, 0.08 | 8, -0.14 |
| 109.4 | A | 72, -1.59 | 3, -0.13 | 11, -0.10 | 6, 0.07 | 8, -0.12 |
| 110.2 | A | 80, -1.81 | 2, -0.09 | 6, -0.06 | 5, 0.05 | 7, -0.13 |
| 112.1 | A | 73, -1.74 | 3, -0.19 | 15, -0.14 | 5, 0.05 | 3, -0.06 |
| 112.2 | A | 70, -1.67 | 1, -0.07 | 9, -0.08 | 13, 0.13 | 8, -0.14 |
| 113.0 | A | 66, -1.53 | 3, -0.20 | 9, -0.08 | 6, 0.07 | 16, -0.27 |
| 113.2 | A | 80, -1.86 | 2, -0.10 | 6, -0.05 | 2, 0.02 | 11, -0.18 |
| 113.7 | A | 74, -1.68 | 3, -0.14 | 6, -0.06 | 13, 0.15 | 5, -0.06 |
| 115.0 | A | 61, -1.53 | 2, -0.15 | 5, -0.05 | 27, 0.29 | 4, -0.07 |
| 115.6 | A | 76, -1.79 | 2, -0.11 | 8, -0.08 | 6, 0.09 | 7, -0.12 |
| 116.7 | A | 75, -1.65* | 1, -0.07 | 7, -0.07 | 11, 0.13 | 6, -0.10 |
| 117.0 | A | 85, -2.14* | 1, -0.06 | 6, -0.06 | 4, 0.06 | 4, -0.07 |
| 118.7 | A | 81, -1.99 | 3, -0.19 | 10, -0.10 | 4, 0.05 | 2, -0.03 |
| 120.9 | A | 77, -1.99 | 1, -0.09 | 7, -0.07 | 4, 0.05 | 10, -0.24 |
| 121.2 | A | 71, -1.76 | 2, -0.09 | 5, -0.05 | 13, 0.16 | 9, -0.10 |
| 122.0 | A | 91, -2.25 | 1, -0.06 | 4, -0.04 | 3, 0.04 | 1, -0.02 |
| 123.2 | A | 80, -1.94* | 3, -0.23 | 7, -0.08 | 6, 0.06 | 4, -0.07 |
| 123.4 | A | 90, -2.36* | 1, -0.06 | 5, -0.05 | 4, 0.05 | 1, -0.01 |
| 125.2 | A | 84, -2.20 | 2, -0.13 | 7, -0.07 | 5, 0.06 | 1, -0.02 |
| 126.9 | A | 88, -2.33 | 2, -0.16 | 6, -0.06 | 2, 0.03 | 1, -0.03 |
| 128.2 | A | 82, -2.20 | 5, -0.40 | 4, -0.04 | 7, 0.08 | 2, -0.03 |
| 128.8 | A | 87, -2.36 | 3, 0.18* | 4, -0.05 | 2, 0.03 | 3, -0.06 |
| 129.6 | A | 88, -2.38 | 3, -0.08 | 4, -0.04 | 4, 0.05 | 1, -0.03 |
| 130.1 | A | 65, -1.81 | 23, -1.97* | 3, -0.03 | 1, 0.01 | 8, -0.15 |
| 132.6 | A | 79, -2.07 | 9, -0.29* | 5, -0.05 | 2, 0.02 | 5, -0.10 |
| 133.3 | A | 68, -1.88 | 19, -1.27* | 1, -0.01 | 10, 0.13 | 2, -0.04 |
| 135.8 | A | 80, -2.40 | 0, -0.03 | 2, -0.02 | 1, 0.01 | 17, -0.47 |
| 137.0 | A | 50, -1.41 | 8, -0.63 | 2, -0.02 | 24, 0.30 | 16, -0.32 |
| 138.0 | A | 54, -1.41 | 1, -0.07 | 1, -0.02 | 3, 0.04 | 41, -0.76 |
| 139.5 | A | 59, -1.62 | 7, -0.40 | 2, -0.03 | 18, 0.27 | 14, -0.25 |
| 146.8 | A | 43, -1.32 | 3, -0.52 | 2, -0.02 | 28, 0.41 | 23, -0.52 |
| 149.1 | A | 98, -3.04 | 1, -0.04 | 1, -0.01 | 0, 0.01 | 0, 0.00 |
| 151.8 | A | 43, -1.39 | 42, -2.92 | 2, -0.02 | 8, 0.12 | 5, -0.14 |
| 155.1 | A | 25, -0.77 | 4, -0.20 | 2, -0.02 | 37, 0.58 | 31, -0.72 |
| 163.7 | A | 79, -2.97 | 1, -0.06 | 1, -0.01 | 10, 0.14 | 9, -0.29 |
| 165.3 | A | 42, -1.13 | 1, -0.16 | 1, -0.01 | 30, 0.52 | 26, -0.58 |
| 169.9 | A | 52, -1.85 | 27, -2.18 | 1, -0.01 | 4, 0.07 | 16, -0.41 |
| 175.8 | A | 55, -2.02 | 8, -0.67 | 0, -0.01 | 36, 0.62 | 1, -0.02 |
| 185.9 | A | 36, -1.24 | 37, -3.37 | 1, -0.01 | 1, 0.02 | 26, -0.73 |
| 187.0 | A | 73, -3.21 | 9, -0.55 | 0, 0.00 | 12, 0.22 | 5, -0.14 |
| 187.5 | A | 32, -1.20 | 26, -2.79 | 1, -0.01 | 36, 0.63 | 6, -0.17 |
| 189.3 | A | 46, -1.79 | 12, -1.08 | 0, -0.01 | 39, 0.74 | 2, -0.05 |
| 192.4 | A | 51, -1.99 | 18, -1.46 | 0, 0.00 | 30, 0.63 | 1, -0.02 |
| 197.2 | A | 64, -2.83 | 27, -3.08 | 0, -0.01 | 1, 0.03 | 7, -0.21 |
| 198.2 | A | 82, -3.38 | 11, -1.14 | 0, 0.00 | 4, 0.09 | 2, -0.06 |
| 199.3 | A | 80, -3.18 | 10, -0.71 | 0, 0.00 | 6, 0.11 | 4, -0.12 |
| 203.9 | A | 46, -1.98 | 33, -3.31 | 0, 0.00 | 20, 0.41 | 0, -0.01 |
| 207.0 | A | 40, -1.71 | 23, -2.30 | 0, -0.01 | 37, 0.76 | 0, -0.01 |
| 210.7 | A | 83, -3.62 | 10, -0.98 | 0, 0.00 | 3, 0.06 | 3, -0.11 |
| 214.1 | A | 89, -3.91 | 6, -0.55 | 0, 0.00 | 2, 0.04 | 4, -0.12 |
| 214.5 | A | 92, -4.06 | 6, -0.62 | 0, 0.00 | 1, 0.02 | 1, -0.03 |
| 218.8 | A | 81, -3.62 | 15, -1.34 | 0, 0.00 | 3, 0.06 | 2, -0.07 |
| 225.8 | A | 64, -3.04 | 35, -3.44 | 0, 0.00 | 0, 0.01 | 0, -0.01 |
| 229.1 | A | 79, -3.72 | 13, -1.86* | 0, 0.00 | 4, 0.10 | 3, -0.10 |
| 232.3 | A | 83, -3.98 | 10, -0.76 | 0, 0.00 | 4, 0.10 | 2, -0.07 |
| 234.4 | A | 84, -4.12 | 7, -0.52 | 0, -0.01 | 4, 0.09 | 5, -0.18 |
| 235.5 | A | 87, -4.32 | 8, -0.44 | 0, 0.00 | 2, 0.04 | 3, -0.11 |
| 237.2 | A | 26, -0.17* | 71, -8.82* | 0, -0.01 | 2, 0.05 | 1, -0.04 |
| 239.0 | A | 71, -4.41* | 22, -1.07 | 0, 0.00 | 4, 0.10 | 3, -0.09 |
| 247.5 | A | 77, -3.98 | 15, -1.84 | 0, 0.00 | 7, 0.17 | 2, -0.08 |
| 248.0 | A | 82, -4.18 | 3, -0.92* | 0, 0.00 | 7, 0.18 | 8, -0.26 |
| 250.4 | A | 72, -3.71 | 21, -1.74* | 0, 0.00 | 5, 0.13 | 2, -0.08 |
| 251.9 | A | 84, -4.37 | 4, -0.70 | 0, 0.00 | 7, 0.18 | 5, -0.20 |
| 253.9 | A | 78, -4.20 | 8, -0.89 | 0, 0.00 | 11, 0.26 | 3, -0.11 |
| 255.1 | A | 81, -4.21 | 3, -0.30 | 0, 0.00 | 15, 0.35 | 1, -0.05 |
| 255.9 | A | 62, -3.34* | 35, -4.11 | 0, 0.00 | 2, 0.04 | 1, -0.04 |
| 256.5 | A | 76, -4.16* | 15, -0.78* | 0, 0.00 | 6, 0.17 | 4, -0.13 |
| 257.3 | A | 78, -3.96 | 11, -0.18* | 0, -0.01 | 9, 0.24 | 2, -0.08 |
| 259.1 | A | 65, -3.37 | 33, -5.38* | 0, 0.00 | 1, 0.04 | 1, -0.04 |
| 262.4 | A | 81, -4.42 | 10, -1.35 | 0, 0.00 | 6, 0.14 | 3, -0.13 |
| 264.4 | A | 71, -3.97 | 23, -2.80 | 0, -0.01 | 6, 0.15 | 1, -0.03 |
| 267.3 | A | 86, -4.68 | 10, -1.97* | 0, -0.01 | 2, 0.06 | 1, -0.06 |
| 269.7 | A | 74, -4.15 | 21, -1.98* | 0, 0.00 | 4, 0.11 | 0, -0.02 |
| 271.0 | A | 88, -4.95 | 7, -1.01 | 0, 0.00 | 2, 0.05 | 2, -0.09 |
| 273.9 | A | 70, -3.81 | 25, -2.39* | 0, 0.00 | 4, 0.12 | 1, -0.04 |
| 275.4 | A | 68, -3.78 | 29, -2.79* | 0, -0.01 | 2, 0.07 | 0, -0.02 |
| 278.7 | A | 86, -4.92 | 11, -1.16 | 0, -0.01 | 3, 0.07 | 1, -0.02 |
| 282.5 | A | 88, -5.13 | 9, -0.91 | 0, 0.00 | 2, 0.07 | 0, -0.01 |
| 284.1 | A | 66, -3.84 | 30, -3.50 | 0, 0.00 | 2, 0.07 | 1, -0.04 |
| 288.7 | A | 77, -4.63 | 21, -1.82 | 0, 0.00 | 1, 0.03 | 0, -0.01 |
| 290.6 | A | 56, -3.24 | 43, -5.95 | 0, -0.01 | 1, 0.02 | 0, 0.00 |

For a small change of mass, or a mode that the element dominates, and unless the mode mixes with a near one of its own symmetry, a shift is close to ω[√(1 − s(1 − m/m′)) − 1], where m and m′ are the two masses and s is the element's share of the kinetic energy. That is exact for a diatomic molecule, and for any mode to first order in the change of mass. For the mode at 291 cm⁻¹ (A) with ⁴⁴Ca that is 290.6 × [√(1 − 0.431 × 0.0882) − 1] = -5.58 cm⁻¹, against -5.95 from the whole matrix. The shifts are harmonic, and leave out the change of volume and the disorder of a mixture of isotopes.

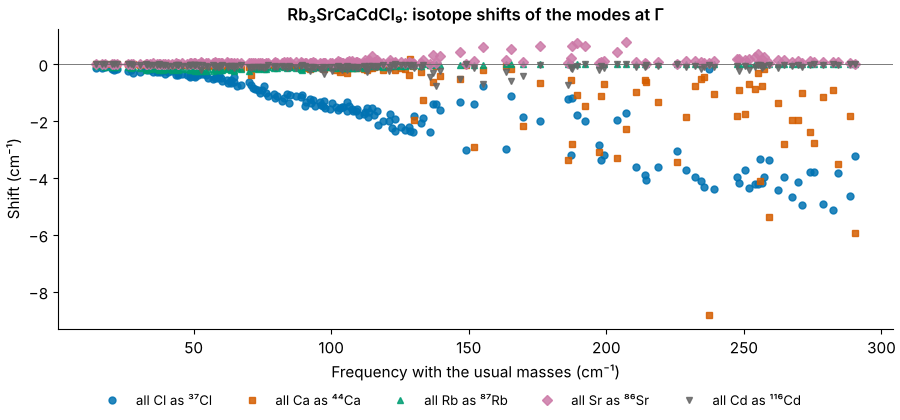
How far each real mode at Γ of ordering F4-1518 (P1) moves when all atoms of one element are given another isotope's mass.

### Ordering F4-916 (P1)

It stands for 17% of the polymorph at 300 K. Its modes are its own, so what follows isn't averaged with other orderings.

The modes are from r²SCAN+rVV10, in our DFT code.

Changing an isotope changes the masses and leaves the force constants alone, so the shifts show which atoms each line belongs to. The dynamical matrix was built again from the force constants that were calculated for the vibrations at Γ, with each of the elements below in turn given another mass, and modes were paired by the overlap of their eigenvectors. A star marks a pair whose squared overlap is under 0.7, where the new mass mixes neighbouring modes and the shift means little. The masses are physical constants.

| Element | Usual mass (amu) | Substituted mass (amu) |
| --- | --- | --- |
| Cl | 35.450 | 36.966 |
| Ca | 40.078 | 43.955 |
| Rb | 85.468 | 86.909 |
| Sr | 87.620 | 85.909 |
| Cd | 112.414 | 115.905 |

| cm⁻¹ | Symmetry | Cl's share (%), and shift with ³⁷Cl (cm⁻¹) | Ca's share (%), and shift with ⁴⁴Ca (cm⁻¹) | Rb's share (%), and shift with ⁸⁷Rb (cm⁻¹) | Sr's share (%), and shift with ⁸⁶Sr (cm⁻¹) | Cd's share (%), and shift with ¹¹⁶Cd (cm⁻¹) |
| --- | --- | --- | --- | --- | --- | --- |
| 12.7 | A | 47, -0.13 | 0, 0.00 | 51, -0.05 | 1, 0.00 | 0, 0.00 |
| 13.5 | A | 58, -0.16 | 0, 0.00 | 40, -0.04 | 1, 0.00 | 1, 0.00 |
| 16.5 | A | 30, -0.11 | 0, 0.00 | 68, -0.09 | 1, 0.00 | 1, 0.00 |
| 17.5 | A | 39, -0.14 | 1, -0.01 | 55, -0.08 | 3, 0.01 | 1, 0.00 |
| 20.8 | A | 37, -0.17 | 1, -0.01 | 60, -0.10 | 1, 0.00 | 1, 0.00 |
| 22.3 | A | 49, -0.23 | 1, -0.01 | 43, -0.08 | 3, 0.01 | 4, -0.01 |
| 22.8 | A | 30, -0.14 | 1, -0.01 | 67, -0.13 | 2, 0.00 | 2, -0.01 |
| 24.8 | A | 45, -0.23 | 1, -0.01 | 49, -0.10 | 3, 0.01 | 2, -0.01 |
| 27.7 | A | 40, -0.24 | 1, -0.01 | 53, -0.12 | 2, 0.01 | 4, -0.02 |
| 28.8 | A | 37, -0.23 | 1, -0.01 | 52, -0.12 | 3, 0.01 | 8, -0.03 |
| 30.1 | A | 41, -0.26 | 1, -0.01 | 49, -0.12 | 5, 0.02 | 4, -0.02 |
| 30.9 | A | 23, -0.15 | 0, 0.00 | 74, -0.19 | 2, 0.00 | 1, 0.00 |
| 31.5 | A | 34, -0.22 | 1, -0.02 | 57, -0.15 | 3, 0.01 | 4, -0.02 |
| 32.4 | A | 29, -0.20 | 2, -0.03 | 55, -0.15 | 5, 0.02 | 8, -0.04 |
| 33.6 | A | 42, -0.29 | 1, -0.01 | 53, -0.15 | 2, 0.00 | 3, -0.02 |
| 34.6 | A | 25, -0.18 | 1, -0.01 | 67, -0.19 | 5, 0.02 | 2, -0.01 |
| 35.7 | A | 43, -0.32 | 1, -0.01 | 52, -0.15 | 2, 0.01 | 3, -0.02 |
| 36.3 | A | 31, -0.24 | 1, -0.01 | 64, -0.20 | 3, 0.01 | 2, -0.01 |
| 37.5 | A | 32, -0.25 | 1, -0.02 | 61, -0.19 | 2, 0.01 | 4, -0.02 |
| 39.7 | A | 31, -0.26 | 1, -0.02 | 56, -0.19 | 7, 0.03 | 5, -0.03 |
| 40.9 | A | 39, -0.33 | 1, -0.02 | 53, -0.18 | 3, 0.01 | 4, -0.03 |
| 42.0 | A | 42, -0.38 | 1, -0.02 | 43, -0.15 | 7, 0.03 | 8, -0.05 |
| 42.3 | A | 32, -0.27 | 1, -0.01 | 54, -0.19 | 7, 0.03 | 7, -0.04 |
| 43.6 | A | 48, -0.45 | 2, -0.05 | 41, -0.15 | 3, 0.01 | 5, -0.04 |
| 44.9 | A | 36, -0.36 | 1, -0.02 | 50, -0.19 | 3, 0.01 | 10, -0.07 |
| 45.4 | A | 44, -0.42 | 3, -0.06 | 41, -0.16 | 6, 0.03 | 6, -0.04 |
| 46.2 | A | 39, -0.38 | 1, -0.03 | 47, -0.18 | 5, 0.02 | 8, -0.05 |
| 48.0 | A | 43, -0.43 | 2, -0.04 | 48, -0.19 | 5, 0.02 | 2, -0.01 |
| 48.4 | A | 37, -0.38 | 1, -0.02 | 55, -0.22 | 5, 0.02 | 2, -0.01 |
| 48.7 | A | 36, -0.38 | 1, -0.02 | 58, -0.24 | 3, 0.01 | 1, -0.01 |
| 49.1 | A | 36, -0.37 | 2, -0.04 | 53, -0.22 | 5, 0.03 | 3, -0.02 |
| 49.9 | A | 36, -0.38 | 1, -0.02 | 56, -0.23 | 3, 0.01 | 4, -0.03 |
| 51.1 | A | 25, -0.28 | 0, -0.01 | 61, -0.26 | 5, 0.02 | 9, -0.07 |
| 52.0 | A | 46, -0.50 | 1, -0.03 | 36, -0.16 | 6, 0.03 | 10, -0.09 |
| 52.4 | A | 41, -0.46 | 1, -0.01 | 48, -0.21 | 7, 0.04 | 4, -0.03 |
| 53.2 | A | 26, -0.29 | 0, -0.01 | 51, -0.23 | 4, 0.02 | 19, -0.16 |
| 53.9 | A | 34, -0.40 | 1, -0.02 | 49, -0.22 | 5, 0.03 | 12, -0.10 |
| 54.6 | A | 37, -0.43 | 1, -0.02 | 49, -0.23 | 5, 0.03 | 8, -0.06 |
| 55.0 | A | 36, -0.41 | 2, -0.05 | 37, -0.16 | 12, 0.07 | 13, -0.11 |
| 56.0 | A | 47, -0.55 | 1, -0.03 | 42, -0.20 | 5, 0.03 | 5, -0.04 |
| 56.5 | A | 45, -0.54 | 2, -0.04 | 33, -0.15 | 8, 0.05 | 12, -0.10 |
| 57.6 | A | 43, -0.53 | 2, -0.05 | 35, -0.17 | 8, 0.04 | 13, -0.12 |
| 58.0 | A | 54, -0.65 | 2, -0.06 | 34, -0.17 | 2, 0.01 | 8, -0.07 |
| 58.2 | A | 38, -0.45 | 2, -0.05 | 48, -0.22 | 7, 0.04 | 6, -0.05 |
| 58.8 | A | 34, -0.40* | 3, -0.09 | 37, -0.19 | 17, 0.09 | 9, -0.08 |
| 59.0 | A | 51, -0.63* | 2, -0.05 | 31, -0.14 | 9, 0.05 | 7, -0.06 |
| 60.7 | A | 48, -0.62 | 2, -0.05 | 42, -0.22 | 4, 0.03 | 5, -0.05 |
| 60.7 | A | 44, -0.55 | 2, -0.06 | 46, -0.23 | 3, 0.02 | 5, -0.04 |
| 61.5 | A | 34, -0.44 | 4, -0.11 | 40, -0.21 | 8, 0.05 | 14, -0.13 |
| 62.2 | A | 43, -0.55 | 3, -0.08 | 39, -0.20 | 6, 0.04 | 9, -0.08 |
| 63.0 | A | 46, -0.60 | 3, -0.09 | 39, -0.20 | 4, 0.02 | 8, -0.08 |
| 65.6 | A | 52, -0.71 | 3, -0.08 | 35, -0.19 | 3, 0.02 | 8, -0.08 |
| 67.0 | A | 49, -0.69 | 8, -0.27 | 26, -0.15 | 7, 0.05 | 10, -0.10 |
| 68.1 | A | 47, -0.67 | 4, -0.12 | 37, -0.21 | 5, 0.03 | 7, -0.07 |
| 69.4 | A | 58, -0.86 | 1, -0.03 | 32, -0.19 | 5, 0.03 | 4, -0.05 |
| 71.0 | A | 56, -0.90 | 2, -0.08 | 31, -0.19 | 5, 0.03 | 6, -0.07 |
| 71.8 | A | 50, -0.73 | 1, -0.04 | 32, -0.19 | 4, 0.03 | 12, -0.14 |
| 72.8 | A | 32, -0.48 | 4, -0.12 | 40, -0.24 | 7, 0.05 | 17, -0.19 |
| 73.6 | A | 68, -1.00 | 2, -0.06 | 24, -0.14 | 2, 0.02 | 4, -0.05 |
| 74.6 | A | 57, -0.90 | 1, -0.04 | 34, -0.22 | 4, 0.03 | 3, -0.04 |
| 75.4 | A | 62, -0.94 | 1, -0.05 | 26, -0.16 | 5, 0.04 | 5, -0.06 |
| 77.0 | A | 82, -1.32 | 1, -0.05 | 8, -0.05 | 4, 0.03 | 5, -0.07 |
| 77.6 | A | 69, -1.09 | 1, -0.04 | 12, -0.07 | 4, 0.03 | 15, -0.18 |
| 78.3 | A | 79, -1.28 | 1, -0.05 | 7, -0.04 | 3, 0.02 | 10, -0.12 |
| 79.7 | A | 67, -1.10 | 3, -0.10 | 14, -0.10 | 6, 0.05 | 10, -0.14 |
| 79.8 | A | 65, -1.05 | 2, -0.08 | 13, -0.07 | 11, 0.09 | 9, -0.09 |
| 81.7 | A | 83, -1.44 | 1, -0.04 | 8, -0.06 | 2, 0.02 | 5, -0.06 |
| 82.0 | A | 72, -1.18 | 1, -0.02 | 17, -0.11 | 4, 0.03 | 7, -0.09 |
| 84.5 | A | 69, -1.22 | 4, -0.16 | 16, -0.11 | 6, 0.05 | 6, -0.08 |
| 85.0 | A | 61, -1.06 | 2, -0.08 | 20, -0.14 | 15, 0.13 | 2, -0.02 |
| 86.1 | A | 58, -1.06 | 1, -0.04 | 31, -0.23 | 7, 0.06 | 3, -0.04 |
| 87.2 | A | 73, -1.32 | 5, -0.20 | 13, -0.10 | 4, 0.04 | 5, -0.07 |
| 88.2 | A | 76, -1.40 | 1, -0.06 | 9, -0.07 | 2, 0.02 | 12, -0.16 |
| 88.5 | A | 61, -1.22 | 1, -0.04 | 18, -0.13 | 4, 0.03 | 16, -0.25 |
| 88.9 | A | 67, -1.13 | 1, -0.06 | 15, -0.11 | 2, 0.02 | 15, -0.17 |
| 89.6 | A | 65, -1.19 | 2, -0.07 | 26, -0.18 | 5, 0.05 | 3, -0.03 |
| 91.6 | A | 61, -1.20 | 2, -0.09 | 10, -0.08 | 5, 0.04 | 22, -0.34 |
| 93.0 | A | 71, -1.38 | 1, -0.05 | 14, -0.11 | 8, 0.07 | 6, -0.09 |
| 93.5 | A | 74, -1.43 | 2, -0.09 | 14, -0.11 | 3, 0.03 | 7, -0.10 |
| 94.2 | A | 70, -1.35 | 1, -0.04 | 22, -0.17 | 3, 0.03 | 4, -0.05 |
| 94.4 | A | 62, -1.23 | 1, -0.05 | 12, -0.09 | 4, 0.04 | 21, -0.33 |
| 95.9 | A | 53, -1.06 | 2, -0.09 | 17, -0.14 | 2, 0.02 | 26, -0.36 |
| 97.0 | A | 75, -1.52 | 3, -0.13 | 8, -0.06 | 11, 0.10 | 4, -0.07 |
| 97.5 | A | 72, -1.45 | 1, -0.05 | 12, -0.10 | 8, 0.08 | 7, -0.10 |
| 98.0 | A | 70, -1.46 | 1, -0.06 | 17, -0.14 | 3, 0.03 | 9, -0.14 |
| 98.5 | A | 76, -1.50 | 2, -0.08 | 13, -0.11 | 2, 0.02 | 6, -0.10 |
| 99.6 | A | 70, -1.44 | 1, -0.07 | 10, -0.08 | 2, 0.02 | 16, -0.23 |
| 100.5 | A | 73, -1.53 | 1, -0.08 | 14, -0.11 | 5, 0.04 | 7, -0.11 |
| 102.0 | A | 68, -1.45 | 2, -0.12 | 14, -0.12 | 6, 0.05 | 10, -0.17 |
| 102.8 | A | 73, -1.58 | 2, -0.09 | 12, -0.11 | 6, 0.06 | 7, -0.13 |
| 103.1 | A | 73, -1.54 | 3, -0.17 | 11, -0.10 | 2, 0.02 | 11, -0.15 |
| 104.2 | A | 66, -1.42 | 4, -0.20 | 16, -0.14 | 5, 0.05 | 10, -0.16 |
| 105.2 | A | 76, -1.67 | 1, -0.12 | 10, -0.09 | 2, 0.02 | 11, -0.19 |
| 105.7 | A | 69, -1.52 | 5, -0.30 | 12, -0.10 | 3, 0.03 | 11, -0.17 |
| 106.1 | A | 68, -1.50 | 3, -0.11 | 13, -0.11 | 8, 0.08 | 8, -0.13 |
| 106.9 | A | 74, -1.65 | 3, -0.18 | 12, -0.11 | 6, 0.06 | 5, -0.07 |
| 107.7 | A | 77, -1.72 | 7, -0.31 | 5, -0.05 | 8, 0.08 | 3, -0.05 |
| 109.0 | A | 64, -1.47 | 6, -0.32 | 12, -0.11 | 8, 0.08 | 10, -0.17 |
| 109.7 | A | 77, -1.76 | 2, -0.09 | 8, -0.07 | 6, 0.06 | 7, -0.12 |
| 110.0 | A | 67, -1.49 | 3, -0.15 | 10, -0.09 | 14, 0.16 | 7, -0.11 |
| 111.1 | A | 72, -1.65 | 2, -0.16 | 7, -0.06 | 5, 0.05 | 15, -0.25 |
| 111.4 | A | 79, -1.83 | 3, -0.13 | 9, -0.08 | 4, 0.04 | 5, -0.09 |
| 112.1 | A | 66, -1.52 | 5, -0.23 | 8, -0.07 | 19, 0.21 | 3, -0.04 |
| 113.2 | A | 71, -1.63 | 2, -0.10 | 5, -0.05 | 4, 0.04 | 17, -0.28 |
| 113.6 | A | 68, -1.60 | 2, -0.09 | 4, -0.04 | 19, 0.22 | 7, -0.11 |
| 114.9 | A | 79, -1.89 | 3, -0.22 | 9, -0.09 | 4, 0.03 | 5, -0.10 |
| 115.0 | A | 75, -1.77 | 4, -0.12 | 8, -0.07 | 9, 0.12 | 5, -0.07 |
| 116.8 | A | 82, -2.07 | 1, -0.07 | 7, -0.06 | 8, 0.06 | 2, -0.04 |
| 117.1 | A | 76, -1.83 | 1, -0.05 | 5, -0.05 | 15, 0.19 | 3, -0.06 |
| 119.0 | A | 47, -1.33* | 1, -0.08 | 4, -0.04 | 44, 0.52 | 4, -0.07 |
| 120.1 | A | 84, -2.01 | 1, -0.06 | 4, -0.03 | 6, 0.08 | 5, -0.10 |
| 120.2 | A | 81, -1.93* | 5, -0.60* | 6, -0.06 | 5, 0.07 | 2, -0.04 |
| 120.4 | A | 84, -2.10* | 5, -0.13* | 4, -0.04 | 5, 0.06 | 2, -0.03 |
| 121.8 | A | 84, -2.06 | 7, -0.29 | 4, -0.04 | 3, 0.03 | 3, -0.06 |
| 123.1 | A | 84, -2.17 | 3, -0.17 | 6, -0.06 | 6, 0.06 | 2, -0.03 |
| 124.4 | A | 71, -1.95 | 3, -0.22 | 3, -0.03 | 9, 0.11 | 14, -0.26 |
| 125.0 | A | 83, -2.13 | 2, -0.13 | 5, -0.05 | 8, 0.10 | 3, -0.05 |
| 126.4 | A | 82, -2.19 | 3, -0.18 | 4, -0.04 | 8, 0.10 | 3, -0.05 |
| 126.9 | A | 82, -2.14 | 4, -0.23 | 6, -0.07 | 5, 0.07 | 3, -0.05 |
| 127.9 | A | 78, -2.08 | 5, -0.33 | 5, -0.05 | 9, 0.12 | 3, -0.06 |
| 129.0 | A | 84, -2.27 | 2, -0.15 | 6, -0.06 | 4, 0.05 | 4, -0.08 |
| 129.8 | A | 71, -1.79 | 9, -0.56 | 3, -0.03 | 12, 0.16 | 4, -0.08 |
| 131.4 | A | 71, -1.82 | 7, -0.42 | 2, -0.02 | 3, 0.04 | 17, -0.31 |
| 134.2 | A | 94, -2.63 | 0, -0.02 | 2, -0.02 | 0, 0.00 | 4, -0.11 |
| 138.0 | A | 42, -1.14 | 1, -0.08 | 1, -0.01 | 0, 0.00 | 55, -1.09 |
| 147.6 | A | 53, -1.62 | 20, -1.39 | 1, -0.02 | 1, 0.01 | 25, -0.56 |
| 151.3 | A | 56, -1.65 | 41, -3.02 | 1, -0.02 | 1, 0.01 | 1, -0.03 |
| 152.3 | A | 97, -3.20 | 1, -0.03 | 0, -0.01 | 1, 0.01 | 0, -0.01 |
| 161.2 | A | 41, -1.44 | 3, -0.25 | 0, 0.00 | 33, 0.52 | 23, -0.58 |
| 162.4 | A | 43, -1.34 | 1, -0.12 | 0, -0.01 | 33, 0.53 | 23, -0.55 |
| 166.5 | A | 66, -2.47 | 11, -1.34 | 1, -0.01 | 10, 0.17 | 12, -0.30 |
| 170.1 | A | 52, -1.87 | 30, -2.45 | 1, -0.02 | 4, 0.06 | 14, -0.36 |
| 171.5 | A | 50, -1.63 | 34, -2.30 | 1, -0.01 | 2, 0.03 | 13, -0.31 |
| 174.6 | A | 52, -1.89 | 2, -0.21 | 0, 0.00 | 44, 0.76 | 1, -0.04 |
| 182.6 | A | 31, -1.19 | 40, -3.48 | 1, -0.01 | 4, 0.06 | 24, -0.68 |
| 184.8 | A | 37, -1.47 | 33, -2.88 | 1, -0.02 | 21, 0.39 | 9, -0.23 |
| 188.9 | A | 66, -2.59 | 23, -2.29 | 1, -0.01 | 4, 0.06 | 6, -0.17 |
| 189.3 | A | 38, -1.55 | 27, -2.62 | 0, 0.00 | 30, 0.56 | 5, -0.14 |
| 190.0 | A | 38, -1.47 | 15, -1.52 | 0, 0.00 | 44, 0.81 | 3, -0.07 |
| 192.4 | A | 43, -1.60 | 15, -1.32* | 0, 0.00 | 40, 0.96* | 2, -0.05 |
| 193.0 | A | 75, -3.06 | 17, -1.15* | 0, 0.00 | 6, -0.03* | 2, -0.06 |
| 200.6 | A | 88, -3.65 | 2, -0.23 | 0, 0.00 | 9, 0.18 | 0, -0.01 |
| 204.7 | A | 77, -3.33 | 12, -1.33 | 0, 0.00 | 8, 0.15 | 2, -0.07 |
| 209.0 | A | 52, -2.51 | 26, -2.37 | 0, 0.00 | 19, 0.30 | 3, -0.10 |
| 210.4 | A | 58, -2.17 | 20, -1.80 | 0, -0.01 | 21, 0.53 | 2, -0.05 |
| 216.8 | A | 89, -4.01 | 4, -0.72 | 0, 0.00 | 1, 0.02 | 6, -0.21 |
| 218.1 | A | 84, -3.76 | 10, -0.68 | 0, 0.00 | 2, 0.05 | 4, -0.11 |
| 222.8 | A | 92, -4.26 | 1, -0.13 | 0, 0.00 | 0, 0.01 | 6, -0.20 |
| 228.0 | A | 86, -4.07 | 6, -0.76 | 0, 0.00 | 8, 0.18 | 0, -0.01 |
| 230.2 | A | 84, -4.13 | 13, -1.48 | 0, 0.00 | 2, 0.04 | 1, -0.04 |
| 230.7 | A | 85, -3.91 | 10, -0.64 | 0, 0.00 | 3, 0.08 | 2, -0.08 |
| 235.0 | A | 84, -4.09 | 6, -0.68 | 0, 0.00 | 6, 0.13 | 4, -0.16 |
| 235.5 | A | 83, -4.01 | 2, -0.11 | 0, 0.00 | 9, 0.21 | 7, -0.24 |
| 236.3 | A | 86, -4.20 | 2, -0.20 | 0, 0.00 | 6, 0.15 | 6, -0.19 |
| 240.3 | A | 78, -3.90 | 16, -1.53 | 0, 0.00 | 4, 0.10 | 2, -0.07 |
| 243.8 | A | 84, -4.18 | 9, -0.90 | 0, 0.00 | 4, 0.10 | 3, -0.12 |
| 247.1 | A | 67, -3.89 | 23, 0.34* | 0, -0.01 | 7, 0.15 | 3, -0.11 |
| 248.2 | A | 24, -0.21* | 71, -10.72* | 0, -0.01 | 4, 0.10 | 1, -0.03 |
| 249.6 | A | 67, -3.96 | 23, -3.97* | 0, 0.00 | 8, 0.20 | 2, -0.07 |
| 250.7 | A | 71, -3.70 | 23, -1.43* | 0, 0.00 | 3, 0.10 | 3, -0.10 |
| 253.8 | A | 75, -3.92 | 1, -0.35 | 0, 0.00 | 24, 0.59 | 0, -0.01 |
| 255.6 | A | 82, -4.34 | 13, -1.28 | 0, -0.01 | 4, 0.11 | 1, -0.04 |
| 259.1 | A | 86, -4.56 | 5, -0.53 | 0, -0.01 | 6, 0.17 | 2, -0.08 |
| 263.5 | A | 84, -4.59 | 6, -1.17 | 0, 0.00 | 4, 0.12 | 5, -0.21 |
| 265.4 | A | 90, -5.00 | 4, 0.01 | 0, 0.00 | 3, 0.08 | 3, -0.12 |
| 266.8 | A | 77, -4.23 | 18, -3.17* | 0, 0.00 | 3, 0.07 | 2, -0.06 |
| 267.0 | A | 87, -4.96 | 6, -0.38 | 0, -0.01 | 6, 0.16 | 1, -0.04 |
| 271.1 | A | 82, -4.46 | 15, -1.28 | 0, 0.00 | 2, 0.04 | 1, -0.05 |
| 277.6 | A | 51, -2.89 | 48, -5.76 | 0, 0.00 | 2, 0.04 | 0, 0.00 |
| 278.7 | A | 81, -4.73 | 15, -2.06* | 0, 0.00 | 3, 0.07 | 0, -0.02 |
| 280.1 | A | 74, -4.53* | 23, -2.78 | 0, -0.01 | 2, 0.05 | 1, -0.03 |
| 281.0 | A | 88, -4.67* | 9, -0.80 | 0, 0.00 | 2, 0.06 | 0, -0.02 |
| 284.3 | A | 79, -4.60 | 19, -1.88 | 0, 0.00 | 2, 0.06 | 0, -0.01 |
| 286.0 | A | 63, -3.68 | 35, -4.53* | 0, -0.01 | 2, 0.05 | 0, 0.00 |
| 287.4 | A | 60, -3.54 | 40, -4.86 | 0, 0.00 | 0, 0.01 | 0, 0.00 |
| 290.5 | A | 64, -3.77 | 35, -4.06 | 0, 0.00 | 1, 0.02 | 0, 0.00 |
| 295.6 | A | 58, -3.52 | 40, -5.08 | 0, 0.00 | 0, 0.01 | 0, -0.02 |

For a small change of mass, or a mode that the element dominates, and unless the mode mixes with a near one of its own symmetry, a shift is close to ω[√(1 − s(1 − m/m′)) − 1], where m and m′ are the two masses and s is the element's share of the kinetic energy. That is exact for a diatomic molecule, and for any mode to first order in the change of mass. For the mode at 278 cm⁻¹ (A) with ⁴⁴Ca that is 277.6 × [√(1 − 0.478 × 0.0882) − 1] = -5.92 cm⁻¹, against -5.76 from the whole matrix. The shifts are harmonic, and leave out the change of volume and the disorder of a mixture of isotopes.

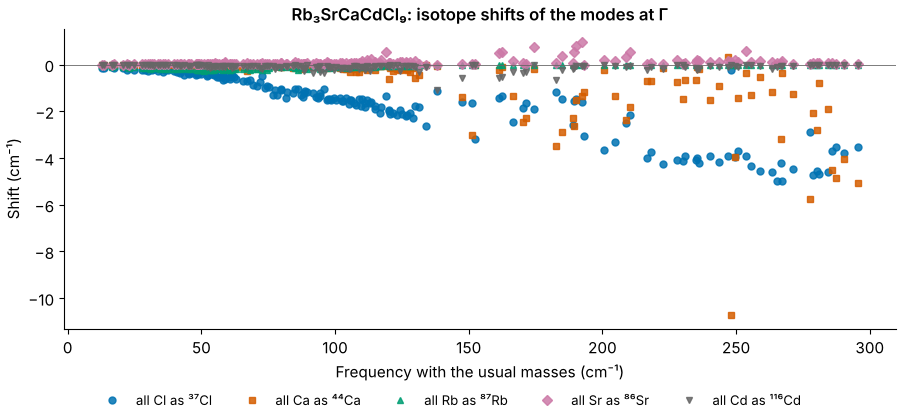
How far each real mode at Γ of ordering F4-916 (P1) moves when all atoms of one element are given another isotope's mass.
